# Simulated properties of Sn5PbCO4, polymorph S52 (part 1 of 2)

The nominal charges in Sn5PbCO4 are Sn +2, Pb +2, C -4 and O -2. A structure search gave the polymorphs and their orderings their names. “The learned potential” is the interatomic potential of that search. PET-MAD and PET-OMat are open learned potentials, and are named wherever they're used. Our DFT code, like VASP, is a plane-wave DFT code. These logs supplement a report on the compound, whose other calculations supply the inputs that aren't derived here.

S52, an ordered state, as partly relaxed in r²SCAN+rVV10 with no U, in fractional coordinates:
P1; a 7.476, b 9.041, c 14.177, α 77.0, β 87.1, γ 89.0
Sn 0.856 0.851 0.847
Sn 0.383 0.962 0.893
Sn 0.123 0.379 0.151
Sn 0.633 0.327 0.136
Sn 0.615 0.654 0.633
Sn 0.135 0.241 0.433
Sn 0.887 0.950 0.561
Sn 0.676 0.295 0.427
Sn 0.953 0.008 0.342
Sn 0.164 0.724 0.657
Sn 0.452 0.084 0.343
Sn 0.019 0.435 0.860
Sn 0.560 0.580 0.857
Sn 0.685 0.955 0.088
Sn 0.229 0.871 0.147
Sn 0.415 0.976 0.562
Sn 0.643 0.786 0.417
Sn 0.402 0.447 0.550
Sn 0.941 0.501 0.564
Sn 0.197 0.751 0.439
Pb 0.664 0.185 0.654
Pb 0.922 0.565 0.335
Pb 0.137 0.200 0.660
Pb 0.407 0.533 0.306
C 0.723 0.658 0.068
C 0.671 0.227 0.931
C 0.074 0.145 0.045
C 0.165 0.655 0.001
O 0.698 0.084 0.933
O 0.697 0.543 0.032
O 0.572 0.264 0.999
O 0.200 0.174 0.097
O 0.734 0.328 0.859
O 0.793 0.782 0.011
O 0.387 0.412 0.164
O 0.577 0.820 0.852
O 0.135 0.516 0.995
O 0.056 0.005 0.038
O 0.152 0.679 0.087
O 0.683 0.662 0.155
O 0.201 0.756 0.925
O 0.966 0.248 0.007
O 0.435 0.901 0.042
O 0.844 0.618 0.847
Sn has 0 to 4 O at 2.02–2.41 Å; Pb has 0 or 2 O at 2.51–3.76 Å (uncounted ones from 3.50); C–O contacts of 1.26–1.32 Å.
By those neighbours, the Sn polyhedra share corners and edges with one another and form isolated groups; the Pb polyhedra share corners with one another and form isolated groups. All the bonds between cations and anions together form isolated groups and chains.

A calculation below may use another cell or other axes, or relax the structure again.

## Elastic constants of Sn5PbCO4, polymorph S52

The elastic tensor says how hard the crystal is to deform in each way, and so whether it is mechanically stable, how stiff a polycrystal or a film of it would be, and how fast sound travels in it. It is found here by straining the cell a little, relaxing the atoms and reading the stress.

### The set-up

The calculations are in VASP, with the projector augmented-wave method, plane waves up to 600 eV and r²SCAN+rVV10. The cell has 44 atoms, and its k-mesh is 6×5×3, centred on Γ. Since it is treated as a metal, as this cell has no gap at rest in this functional without spin polarisation, the levels are filled by linear tetrahedra, without Blöchl's correction and ignoring SIGMA, and the strains are twice the usual ones. Both lessen the swing of the shear constants with the mesh. There is no spin polarisation or spin–orbit coupling. Every distorted cell keeps that mesh and the same Fourier grids, of which the finer is 108×144×216, so that the errors of the grids cancel between cells. VASP calculates one fixed geometry at a time, which is called a point, and a quasi-Newton optimiser outside it moves the atoms between points, with a first guess at the curvatures that it corrects as it goes. The first point of a run starts from rough orbitals in PBE.

These settings move the minimum a little, so the cell was relaxed again, from where an earlier relaxation had ended, and then the atoms alone. The points' volumes were 932.25, 951.00, 933.82, 933.82, 915.26, 937.66, 939.90, 939.62, 940.03, 943.07, 943.35, 942.92, 943.04, 944.41, 944.41, 925.63, 944.21, 943.66, 943.66, 924.90, 944.17, 943.86, 943.86, 943.86, 943.86, 943.86, 943.86, 943.86, 943.86, 943.86, 943.86, 943.86, 943.86, 943.86, 943.86, 943.86, 943.86, 943.86 and 943.86 Å³. The second is a deliberate change, which tests the stress against the energy. A soft crystal's stress depends strongly on where its atoms sit, so the limit on forces is 3 meV/Å, or 6 after eight points. A relaxation that never meets its limits ends by calculating its best geometry again. VASP's input for the last of these points was:

```
ENCUT = 600
PREC = Normal
LASPH = True
GGA_COMPAT = False
LMAXMIX = 6
LREAL = False
ISIF = 2
ALGO = Normal
EDIFF = 2.2e-06
NELM = 100
NELMIN = 14
NBANDS = 268
ISMEAR = -4
SIGMA = 0.03
NGXF = 108
NGYF = 144
NGZF = 216
NGX = 48
NGY = 60
NGZ = 90
AMIX = 0.4
AMIX_MAG = 0.6
BMIX_MAG = 0.3
AMIN = 0.1
METAGGA = R2SCAN
LUSE_VDW = True
IVDW_NL = 2
BPARAM = 11.95
CPARAM = 0.0093
```

The run was last resumed at point 34, which starts the electrons afresh. There they settled in these cycles, whose columns are the step, the energy in eV, its change, the change of the band energy, the number of evaluations, and the residuals of the orbitals and of the density:

```
DAV:   1    -0.875630457320E+03   -0.87563E+03   -0.11101E+01 44730   0.285E+01    0.259E+00
DAV:   2    -0.875774121760E+03   -0.14366E+00   -0.15248E+00 49035   0.168E+01    0.193E+00
DAV:   3    -0.875836934698E+03   -0.62813E-01   -0.32854E-01 49125   0.461E+00    0.118E+00
DAV:   4    -0.875868944507E+03   -0.32010E-01   -0.11640E-01 49125   0.342E+00    0.342E-01
DAV:   5    -0.875870451409E+03   -0.15069E-02   -0.19348E-02 48780   0.157E+00    0.143E-01
DAV:   6    -0.875870220888E+03    0.23052E-03   -0.67083E-03 49680   0.654E-01    0.876E-02
DAV:   7    -0.875869985744E+03    0.23514E-03   -0.13232E-03 49350   0.348E-01    0.596E-02
DAV:   8    -0.875869400222E+03    0.58552E-03   -0.70581E-04 47610   0.206E-01    0.234E-02
DAV:   9    -0.875869385524E+03    0.14698E-04   -0.17140E-04 49305   0.130E-01    0.131E-02
DAV:  10    -0.875869234013E+03    0.15151E-03   -0.55406E-05 33720   0.589E-02    0.645E-03
DAV:  11    -0.875869310721E+03   -0.76708E-04   -0.21599E-05 30240   0.451E-02    0.401E-03
DAV:  12    -0.875869290904E+03    0.19817E-04   -0.57095E-06 23700   0.298E-02    0.204E-03
DAV:  13    -0.875869291634E+03   -0.73001E-06   -0.23348E-06 21120   0.224E-02    0.139E-03
DAV:  14    -0.875869294353E+03   -0.27198E-05   -0.11617E-06 18630   0.220E-02    0.689E-04
DAV:  15    -0.875869293922E+03    0.43157E-06   -0.98793E-07 18630   0.164E-02
```

For each point the next listing has VASP's last cycle, its energy in eV and its stress, and then the largest force. The stress is in kbar, in the order xx, yy, zz, xy, yz, zx, and is positive in compression. Below, stresses are multiplied by −0.1, to be in GPa and positive in tension, and are put in the order xx, yy, zz, yz, xz, xy.

```
point 1
DAV:  16    -0.875731187842E+03   -0.10760E-05   -0.94133E-07 18630   0.146E-02
   1 F= -.87573119E+03 E0= -.87573119E+03  d E =0.000000E+00
  in kB      -3.37966    -0.23444    -2.48469     1.80683    -0.11410    -0.09135
  largest force 164.1 meV/Å
point 2
DAV:  14    -0.875707843440E+03    0.49699E-06   -0.29921E-06 21075   0.250E-02
   1 F= -.87570784E+03 E0= -.87570784E+03  d E =0.000000E+00
  in kB      -7.53955    -4.51472    -6.83191     1.84393    -0.13614     0.00896
  largest force 176.9 meV/Å
point 3
DAV:  14    -0.875775728196E+03    0.25931E-06   -0.11609E-05 22890   0.369E-02
   1 F= -.87577573E+03 E0= -.87577573E+03  d E =0.000000E+00
  in kB      -1.43958    -1.59955    -2.42198     0.58058    -0.19286    -0.33593
  largest force 136.9 meV/Å
point 4
DAV:  13    -0.875775727543E+03   -0.11945E-05   -0.23952E-06 21135   0.224E-02
   1 F= -.87577573E+03 E0= -.87577573E+03  d E =0.000000E+00
  in kB      -1.43423    -1.58788    -2.41854     0.57783    -0.19131    -0.33644
  largest force 137.5 meV/Å
point 5
DAV:  13    -0.875740955373E+03    0.69250E-06   -0.94958E-06 23430   0.334E-02
   1 F= -.87574096E+03 E0= -.87574096E+03  d E =0.000000E+00
  in kB       3.32713     3.17416     2.38800     0.37676    -0.24967    -0.51458
  largest force 141.1 meV/Å
point 6
DAV:  15    -0.875795430062E+03    0.23328E-06   -0.64698E-06 21915   0.300E-02
   1 F= -.87579543E+03 E0= -.87579543E+03  d E =0.000000E+00
  in kB      -2.99179    -3.54994    -3.35734    -0.24657    -0.34376    -1.31622
  largest force 586.0 meV/Å
point 7
DAV:  17    -0.875823709838E+03   -0.86268E-06   -0.31085E-06 19800   0.223E-02
   1 F= -.87582371E+03 E0= -.87582371E+03  d E =0.000000E+00
  in kB      -1.77609    -2.85735    -2.74720    -1.02704    -0.51736    -0.66434
  largest force 189.3 meV/Å
point 8
DAV:  13    -0.875844059674E+03   -0.19422E-05   -0.18564E-05 25545   0.424E-02
   1 F= -.87584406E+03 E0= -.87584406E+03  d E =0.000000E+00
  in kB      -1.23413    -2.07274    -1.16965    -0.72369     0.17695     0.60032
  largest force 257.7 meV/Å
point 9
DAV:  13    -0.875858480880E+03   -0.19590E-05   -0.17867E-05 22320   0.366E-02
   1 F= -.87585848E+03 E0= -.87585848E+03  d E =0.000000E+00
  in kB      -1.54693    -0.97110    -1.06300    -0.20648     0.27096     0.30651
  largest force 161.9 meV/Å
point 10
DAV:  13    -0.875860060455E+03   -0.77956E-06   -0.64294E-06 23985   0.232E-02
   1 F= -.87586006E+03 E0= -.87586006E+03  d E =0.000000E+00
  in kB      -1.87786    -2.40946    -2.94693     0.16747    -0.44579    -0.28638
  largest force 206.4 meV/Å
point 11
DAV:  11    -0.875863754922E+03    0.13108E-05   -0.16512E-05 25695   0.413E-02
   1 F= -.87586375E+03 E0= -.87586375E+03  d E =0.000000E+00
  in kB      -1.77950    -2.14130    -2.26501     0.27682    -0.40707    -0.08629
  largest force 149.0 meV/Å
point 12
DAV:  12    -0.875861101767E+03   -0.91969E-06   -0.91718E-06 25350   0.391E-02
   1 F= -.87586110E+03 E0= -.87586110E+03  d E =0.000000E+00
  in kB      -2.10091    -1.48564    -1.21922    -0.28355     0.30014     0.14020
  largest force 168.5 meV/Å
point 13
DAV:  12    -0.875866860275E+03    0.15099E-05   -0.70937E-06 24555   0.310E-02
   1 F= -.87586686E+03 E0= -.87586686E+03  d E =0.000000E+00
  in kB      -1.41506    -1.73891    -1.62983    -0.03830     0.16106     0.06497
  largest force 87.5 meV/Å
point 14
DAV:  11    -0.875866348668E+03   -0.11418E-05   -0.86184E-06 24825   0.395E-02
   1 F= -.87586635E+03 E0= -.87586635E+03  d E =0.000000E+00
  in kB      -2.42093    -1.73922    -1.90896    -0.15346     0.05407    -0.09186
  largest force 111.7 meV/Å
point 15
DAV:  13    -0.875866350027E+03   -0.99587E-06   -0.23017E-06 21180   0.216E-02
   1 F= -.87586635E+03 E0= -.87586635E+03  d E =0.000000E+00
  in kB      -2.43245    -1.77244    -1.95651    -0.15619     0.05833    -0.10522
  largest force 110.8 meV/Å
point 16
DAV:  15    -0.875839094349E+03   -0.15455E-05   -0.47766E-06 20700   0.224E-02
   1 F= -.87583909E+03 E0= -.87583909E+03  d E =0.000000E+00
  in kB       2.15667     2.22469     1.88075     0.27226     0.02171    -0.10220
  largest force 108.7 meV/Å
point 17
DAV:  15    -0.875863285933E+03    0.17972E-05   -0.24536E-06 21555   0.173E-02
   1 F= -.87586329E+03 E0= -.87586329E+03  d E =0.000000E+00
  in kB      -1.80040    -2.61090    -2.65600     0.17673    -0.12231    -0.01894
  largest force 123.6 meV/Å
point 18
DAV:  13    -0.875868901240E+03    0.13713E-05   -0.15342E-05 30645   0.400E-02
   1 F= -.87586890E+03 E0= -.87586890E+03  d E =0.000000E+00
  in kB      -1.72663    -1.76124    -1.69029    -0.03718     0.01877     0.01812
  largest force 32.8 meV/Å
point 19
DAV:  16    -0.875868895708E+03   -0.32176E-06   -0.83848E-07 18630   0.144E-02
   1 F= -.87586890E+03 E0= -.87586890E+03  d E =0.000000E+00
  in kB      -1.70842    -1.75927    -1.67936    -0.03108     0.01969     0.01213
  largest force 31.0 meV/Å
point 20
DAV:  15    -0.875838914369E+03   -0.17483E-05   -0.49926E-06 20700   0.227E-02
   1 F= -.87583891E+03 E0= -.87583891E+03  d E =0.000000E+00
  in kB       2.76011     2.14285     2.12330     0.49223    -0.03857    -0.03277
  largest force 53.2 meV/Å
point 21
DAV:  15    -0.875868714593E+03   -0.35790E-07   -0.24258E-06 20700   0.185E-02
   1 F= -.87586871E+03 E0= -.87586871E+03  d E =0.000000E+00
  in kB      -1.92874    -2.03367    -2.00074     0.00694    -0.02408    -0.00043
  largest force 17.1 meV/Å
point 22
DAV:  11    -0.875869202455E+03   -0.97181E-06   -0.13368E-05 32505   0.265E-02
   1 F= -.87586920E+03 E0= -.87586920E+03  d E =0.000000E+00
  in kB      -1.95733    -1.84967    -1.88967    -0.03187    -0.01321     0.02163
  largest force 9.5 meV/Å
point 23
DAV:   5    -0.875869198686E+03    0.13424E-07   -0.66434E-07 16560   0.125E-02
   1 F= -.87586920E+03 E0= -.87586920E+03  d E =0.000000E+00
  in kB      -1.90805    -1.80705    -1.84547    -0.02826    -0.01675     0.01881
  largest force 7.2 meV/Å
point 24
DAV:  13    -0.875869195677E+03    0.56738E-07   -0.22692E-06 21120   0.233E-02
   1 F= -.87586920E+03 E0= -.87586920E+03  d E =0.000000E+00
  in kB      -1.94515    -1.84828    -1.88920    -0.02699    -0.01535     0.01575
  largest force 8.4 meV/Å
point 25
DAV:  11    -0.875869057073E+03   -0.38417E-07   -0.47364E-06 22275   0.272E-02
   1 F= -.87586906E+03 E0= -.87586906E+03  d E =0.000000E+00
  in kB      -2.04095    -1.90548    -1.78541    -0.00373    -0.02180    -0.00350
  largest force 13.5 meV/Å
point 26
DAV:  10    -0.875869282166E+03    0.43152E-06   -0.65650E-06 23355   0.231E-02
   1 F= -.87586928E+03 E0= -.87586928E+03  d E =0.000000E+00
  in kB      -1.93343    -1.81726    -1.82388    -0.01862    -0.02117     0.02515
  largest force 8.0 meV/Å
point 27
DAV:  10    -0.875869225017E+03    0.11531E-05   -0.27733E-06 17850   0.241E-02
   1 F= -.87586923E+03 E0= -.87586923E+03  d E =0.000000E+00
  in kB      -1.95370    -1.82283    -1.78387    -0.00119    -0.04574     0.03639
  largest force 20.4 meV/Å
point 28
DAV:  14    -0.875869292664E+03   -0.18928E-06   -0.79260E-07 16560   0.122E-02
   1 F= -.87586929E+03 E0= -.87586929E+03  d E =0.000000E+00
  in kB      -1.92080    -1.82634    -1.81396    -0.00846    -0.02208     0.02664
  largest force 5.5 meV/Å
point 29
DAV:  14    -0.875869219741E+03   -0.60245E-08   -0.71414E-07 16560   0.147E-02
   1 F= -.87586922E+03 E0= -.87586922E+03  d E =0.000000E+00
  in kB      -1.89566    -1.80617    -1.83517    -0.02270    -0.03484     0.04354
  largest force 8.7 meV/Å
point 30
DAV:  14    -0.875869311963E+03    0.95526E-07   -0.71066E-07 16560   0.136E-02
   1 F= -.87586931E+03 E0= -.87586931E+03  d E =0.000000E+00
  in kB      -1.90884    -1.80969    -1.83180    -0.00294    -0.04044     0.00456
  largest force 7.5 meV/Å
point 31
DAV:  14    -0.875869200439E+03   -0.22985E-06   -0.81472E-07 16560   0.184E-02
   1 F= -.87586920E+03 E0= -.87586920E+03  d E =0.000000E+00
  in kB      -1.87674    -1.82199    -1.80227    -0.03721    -0.02312     0.03765
  largest force 8.8 meV/Å
point 32
DAV:  14    -0.875869346655E+03   -0.75241E-07   -0.96686E-07 16560   0.160E-02
   1 F= -.87586935E+03 E0= -.87586935E+03  d E =0.000000E+00
  in kB      -1.87597    -1.79825    -1.82029    -0.02952    -0.04585     0.04781
  largest force 7.4 meV/Å
point 33
DAV:  14    -0.875869327713E+03   -0.95402E-07   -0.86829E-07 15795   0.125E-02
   1 F= -.87586933E+03 E0= -.87586933E+03  d E =0.000000E+00
  in kB      -1.88107    -1.81922    -1.83031    -0.03204    -0.04282     0.00049
  largest force 12.6 meV/Å
point 34
DAV:  15    -0.875869293922E+03    0.43157E-06   -0.98793E-07 18630   0.164E-02
   1 F= -.87586929E+03 E0= -.87586929E+03  d E =0.000000E+00
  in kB      -1.94601    -1.85555    -1.83908    -0.00870    -0.02281     0.02465
  largest force 5.7 meV/Å
point 35
DAV:  14    -0.875869322152E+03   -0.60500E-07   -0.11090E-06 16560   0.123E-02
   1 F= -.87586932E+03 E0= -.87586932E+03  d E =0.000000E+00
  in kB      -1.89936    -1.81113    -1.83675    -0.03271    -0.06320     0.03089
  largest force 6.0 meV/Å
point 36
DAV:  14    -0.875869332385E+03   -0.74142E-08   -0.65467E-07 16560   0.130E-02
   1 F= -.87586933E+03 E0= -.87586933E+03  d E =0.000000E+00
  in kB      -1.90725    -1.81996    -1.84732    -0.02232    -0.04230     0.01068
  largest force 6.2 meV/Å
point 37
DAV:  14    -0.875869321644E+03    0.28827E-07   -0.91101E-07 16560   0.185E-02
   1 F= -.87586932E+03 E0= -.87586932E+03  d E =0.000000E+00
  in kB      -1.87155    -1.78910    -1.79183    -0.01774    -0.03656     0.03048
  largest force 5.5 meV/Å
point 38
DAV:  14    -0.875869372414E+03   -0.39799E-07   -0.51397E-07 15930   0.134E-02
   1 F= -.87586937E+03 E0= -.87586937E+03  d E =0.000000E+00
  in kB      -1.87282    -1.76841    -1.83247    -0.01905    -0.07106     0.02445
  largest force 4.6 meV/Å
point 39
DAV:  14    -0.875869372545E+03   -0.59517E-08   -0.88090E-08 14490   0.449E-03
   1 F= -.87586937E+03 E0= -.87586937E+03  d E =0.000000E+00
  in kB      -1.87592    -1.76957    -1.83530    -0.01895    -0.06967     0.02507
  largest force 2.6 meV/Å
```

The last point's cell, and its atoms' positions in Å and forces in eV/Å, follow. The atoms are in the order 4 C, 16 O, 20 Sn and 4 Pb.

```
  volume of cell :      943.86
      direct lattice vectors                 reciprocal lattice vectors
     7.597273100 -0.006957700 -0.089198400     0.131566607 -0.002161184 -0.004904977
     0.146368400  9.061693300 -0.066625200    -0.000191759  0.110174478 -0.024926538
     0.560911900  3.096278400 13.681133600     0.000856856  0.000522444  0.072939990

 POSITION                                       TOTAL-FORCE (eV/Angst)
 -----------------------------------------------------------------------------------
      5.67911      6.26058      0.91061         0.000534     -0.000161      0.000158
      5.65071      4.97007     12.64908         0.000046     -0.000518     -0.000047
      0.62478      1.49451      0.56069        -0.000762      0.000477      0.000317
      1.94810      9.06535     13.61368        -0.000190     -0.000266      0.000221
      5.78650      3.67989     12.70772         0.000202      0.000557      0.000360
      5.55506      5.06873      0.48063         0.000897     -0.000238      0.000031
      5.01475      5.57013     13.59469        -0.000570      0.000081     -0.000524
      1.65506      1.91119      1.22646         0.000611      0.000068      0.000410
      6.08257      5.61473     11.63032         0.000165      0.000073      0.000078
      6.14938      7.19025      0.09066        -0.000269     -0.000117     -0.000066
      3.20989      4.29650      2.15562         0.000220      0.000457     -0.001013
      4.95868     10.06594     11.57799         0.000267      0.000381     -0.000500
      1.73664      7.78204     13.53076         0.000274     -0.000369      0.000006
      0.44899      0.21242      0.47612        -0.000138      0.000139     -0.000821
      1.34179      6.46465      1.11764        -0.001149      0.000227      0.000009
      5.37546      6.64725      2.07455         0.001403     -0.001306      0.000488
      2.15584      9.73704     12.55832         0.001098     -0.000496     -0.000540
      7.39112      2.30620     -0.03119        -0.000925      0.000455      0.001508
      3.45642      8.34589      0.48315        -0.000019     -0.000424      0.000466
      6.92552      8.22990     11.54360         0.000319      0.000107     -0.000055
      7.04716     10.33901     11.51812         0.000394      0.000461      0.000078
      3.54563     11.48228     12.10263        -0.000494      0.000086     -0.000638
      1.23249      3.95132      1.98790        -0.001433      0.000299      0.000745
      5.00747      3.42077      1.83435         0.000724      0.000029      0.000109
      5.08191      7.69080      8.56815         0.000124     -0.000134      0.000307
      1.35474      3.31190      5.85833        -0.000315      0.000092      0.000654
      7.31420     10.61463      7.41591        -0.000213      0.000000     -0.000214
      5.22927      3.95486      5.77858        -0.000058      0.000193      0.000649
      7.57751      9.95066      4.46636         0.000230      0.000223     -0.000170
      1.47205      8.71579      8.92633        -0.000755      0.000272     -0.000391
      3.56525      1.77529      4.62365        -0.000045     -0.000654      0.000164
      0.61377      6.61770     11.72318         0.000354     -0.000205      0.000062
      4.80234      7.90233     11.61543         0.000000      0.000609     -0.000339
      5.36466      9.00256      1.11476         0.000771      0.000156      0.000439
      1.96011      8.41806      1.90261        -0.000286     -0.000397      0.001079
      3.66457     10.22492      7.58261        -0.000313     -0.000128     -0.000892
      5.24923      8.43353      5.60406        -0.000305     -0.000763     -0.000453
      3.37198      5.63511      7.41519         0.000373      0.000526     -0.000161
      7.47231      6.33054      7.64856        -0.000022     -0.001241     -0.000175
      1.70346      7.97080      5.97655        -0.000869      0.000842     -0.000284
      5.21566      3.45706      8.89565        -0.000818      0.000580      0.000316
      7.39488      5.70523      4.51948        -0.000420     -0.000138     -0.001735
      1.34699      3.96344      8.99806         0.002512     -0.000446      0.000293
      3.57199      6.05760      4.10424        -0.001151      0.000612      0.000073
 -----------------------------------------------------------------------------------
    total drift:                               -0.005969     -0.013453      0.001280
```

This is the unstrained structure of polymorph S52. Reduced by its symmetry, with the conventional cell in Å and degrees and one atom of each site, it is:

```
P1; a 7.598, b 9.063, c 14.038, α 77.6, β 88.4, γ 89.1
Sn 0.848 0.851 0.852
Sn 0.382 0.963 0.892
Sn 0.144 0.386 0.148
Sn 0.642 0.330 0.140
Sn 0.610 0.633 0.633
Sn 0.142 0.219 0.430
Sn 0.903 0.983 0.553
Sn 0.651 0.291 0.428
Sn 0.954 0.984 0.337
Sn 0.131 0.737 0.657
Sn 0.443 0.080 0.341
Sn 0.009 0.437 0.859
Sn 0.558 0.580 0.855
Sn 0.681 0.963 0.091
Sn 0.230 0.880 0.145
Sn 0.423 0.937 0.562
Sn 0.645 0.788 0.418
Sn 0.395 0.435 0.547
Sn 0.932 0.505 0.568
Sn 0.178 0.729 0.442
Pb 0.635 0.158 0.655
Pb 0.938 0.514 0.339
Pb 0.125 0.212 0.660
Pb 0.437 0.564 0.306
C 0.729 0.666 0.075
C 0.671 0.231 0.930
C 0.076 0.151 0.042
C 0.170 0.659 0.999
O 0.691 0.088 0.934
O 0.718 0.545 0.042
O 0.581 0.274 0.999
O 0.208 0.180 0.092
O 0.731 0.328 0.856
O 0.793 0.789 0.016
O 0.402 0.419 0.162
O 0.574 0.819 0.854
O 0.145 0.520 0.992
O 0.056 0.011 0.035
O 0.157 0.684 0.086
O 0.683 0.680 0.159
O 0.201 0.759 0.923
O 0.968 0.253 0.005
O 0.434 0.907 0.043
O 0.837 0.618 0.852
Sn has 0 to 4 O at 2.01–2.43 Å; Pb has 0 to 3 C/O at 2.65–4.03 Å; C–O contacts of 1.26–1.33 Å.
```

Tensors and directions refer to the Cartesian frame of the conventional cell's vectors. In it the conventional cell's vectors, in Å, are:

```
a = 7.5973 -0.0070 -0.0892
b = 0.1464 9.0617 -0.0666
c = 0.5609 3.0963 13.6811
```

### The strained cells

Hooke's law in Voigt's notation is σ = C ε, where the indices 1 to 6 stand for xx, yy, zz, yz, xz and xy, and a shear is the engineering strain, twice the tensor's entry. The symmetry of this cell leaves 21 independent constants. Each strain gives six stresses, and 6 strains fix them all. Each is taken with both signs, and half the difference of the two stresses is used, which cancels the stress at rest and the term of second order. In each run the first point has the atoms carried along by the strain, and the later ones relax them at a fixed cell. The last geometry is calculated again, from its own orbitals, since the stress settles later than the energy. The forces' change between such repeats is their noise, and can take them a little over the limit.

Strain 1 is ε₄ = 3%.

```
point 1
DAV:  13    -0.875734882466E+03    0.11165E-05   -0.34800E-06 22830   0.241E-02
   1 F= -.87573488E+03 E0= -.87573488E+03  d E =0.000000E+00
  in kB      -1.26320    -1.45087    -1.25235    -0.16292   -15.16050    -0.19390
  largest force 1009.4 meV/Å
point 2
DAV:  15    -0.875834429890E+03    0.50434E-06   -0.12248E-05 28290   0.406E-02
   1 F= -.87583443E+03 E0= -.87583443E+03  d E =0.000000E+00
  in kB      -1.61842    -2.17281    -1.72671     0.21636    -2.58454     0.28539
  largest force 127.3 meV/Å
point 3
DAV:  15    -0.875829331313E+03    0.84736E-06   -0.80584E-06 27675   0.326E-02
   1 F= -.87582933E+03 E0= -.87582933E+03  d E =0.000000E+00
  in kB      -2.30521    -1.81812    -1.31127     0.07051    -2.62456     0.38864
  largest force 150.2 meV/Å
point 4
DAV:  15    -0.875840725574E+03    0.83592E-06   -0.17978E-06 19065   0.221E-02
   1 F= -.87584073E+03 E0= -.87584073E+03  d E =0.000000E+00
  in kB      -1.67081    -1.81496    -1.47703    -0.01625    -3.21179     0.39543
  largest force 59.9 meV/Å
point 5
DAV:  14    -0.875840944698E+03    0.13453E-06   -0.13542E-06 16560   0.219E-02
   1 F= -.87584094E+03 E0= -.87584094E+03  d E =0.000000E+00
  in kB      -1.96412    -2.24937    -1.87824     0.03415    -3.21586     0.38956
  largest force 39.0 meV/Å
point 6
DAV:  14    -0.875840467078E+03    0.85684E-06   -0.29831E-06 18825   0.243E-02
   1 F= -.87584047E+03 E0= -.87584047E+03  d E =0.000000E+00
  in kB      -2.27503    -2.43971    -1.93132     0.21945    -3.14134     0.34684
  largest force 78.1 meV/Å
point 7
DAV:  14    -0.875841312232E+03    0.20118E-06   -0.84485E-07 16560   0.177E-02
   1 F= -.87584131E+03 E0= -.87584131E+03  d E =0.000000E+00
  in kB      -2.02633    -2.02146    -1.67065     0.13246    -3.08575     0.35531
  largest force 23.4 meV/Å
point 8
DAV:  14    -0.875841385901E+03   -0.81309E-07   -0.91121E-07 16560   0.172E-02
   1 F= -.87584139E+03 E0= -.87584139E+03  d E =0.000000E+00
  in kB      -2.02727    -1.93791    -1.59309     0.18088    -3.04884     0.38093
  largest force 29.9 meV/Å
point 9
DAV:  14    -0.875841444887E+03   -0.63068E-07   -0.79229E-07 16560   0.126E-02
   1 F= -.87584144E+03 E0= -.87584144E+03  d E =0.000000E+00
  in kB      -2.01865    -2.05191    -1.64482     0.10666    -3.10010     0.38013
  largest force 7.0 meV/Å
point 10
DAV:  14    -0.875841470727E+03   -0.18721E-07   -0.88026E-07 16515   0.136E-02
   1 F= -.87584147E+03 E0= -.87584147E+03  d E =0.000000E+00
  in kB      -2.00131    -2.03430    -1.66900     0.10957    -3.11030     0.38978
  largest force 14.1 meV/Å
point 11
DAV:  14    -0.875841494406E+03   -0.35936E-07   -0.67735E-07 16380   0.122E-02
   1 F= -.87584149E+03 E0= -.87584149E+03  d E =0.000000E+00
  in kB      -1.99884    -1.96823    -1.56545     0.12467    -3.07210     0.40275
  largest force 13.2 meV/Å
point 12
DAV:  15    -0.875841445666E+03    0.16645E-05   -0.11267E-06 18630   0.154E-02
   1 F= -.87584145E+03 E0= -.87584145E+03  d E =0.000000E+00
  in kB      -2.01969    -2.05247    -1.64625     0.10561    -3.09773     0.37823
  largest force 7.1 meV/Å
point 13
DAV:  14    -0.875841467724E+03   -0.50684E-07   -0.10035E-06 16560   0.148E-02
   1 F= -.87584147E+03 E0= -.87584147E+03  d E =0.000000E+00
  in kB      -2.02411    -2.03857    -1.66818     0.13026    -3.08368     0.38630
  largest force 8.2 meV/Å
point 14
DAV:  14    -0.875841501477E+03    0.49768E-07   -0.70910E-07 16560   0.943E-03
   1 F= -.87584150E+03 E0= -.87584150E+03  d E =0.000000E+00
  in kB      -1.98855    -1.97707    -1.60124     0.10240    -3.09677     0.39564
  largest force 6.6 meV/Å
point 15
DAV:  14    -0.875841484696E+03   -0.68751E-07   -0.72611E-07 16200   0.105E-02
   1 F= -.87584148E+03 E0= -.87584148E+03  d E =0.000000E+00
  in kB      -2.02022    -2.04139    -1.62036     0.10355    -3.08637     0.38473
  largest force 7.6 meV/Å
point 16
DAV:  14    -0.875841517057E+03   -0.79097E-07   -0.91045E-07 15660   0.131E-02
   1 F= -.87584152E+03 E0= -.87584152E+03  d E =0.000000E+00
  in kB      -1.98621    -1.97533    -1.59512     0.10162    -3.08239     0.39697
  largest force 7.0 meV/Å
point 17
DAV:  14    -0.875841441582E+03   -0.77205E-07   -0.49310E-07 16560   0.186E-02
   1 F= -.87584144E+03 E0= -.87584144E+03  d E =0.000000E+00
  in kB      -2.05054    -2.00677    -1.63141     0.11796    -3.10316     0.38394
  largest force 11.1 meV/Å
point 18
DAV:  14    -0.875841523600E+03    0.57829E-07   -0.65355E-07 16515   0.184E-02
   1 F= -.87584152E+03 E0= -.87584152E+03  d E =0.000000E+00
  in kB      -2.00628    -1.98834    -1.59984     0.10397    -3.08698     0.38114
  largest force 3.4 meV/Å
point 19
DAV:  14    -0.875841524500E+03   -0.11321E-07   -0.11836E-07 14490   0.489E-03
   1 F= -.87584152E+03 E0= -.87584152E+03  d E =0.000000E+00
  in kB      -2.03353    -2.01942    -1.62987     0.10600    -3.08851     0.38022
  largest force 3.3 meV/Å
```

The last point's cell, positions and forces are:

```
  volume of cell :      943.65
      direct lattice vectors                 reciprocal lattice vectors
     7.597273100 -0.008295700 -0.089302800     0.131566607 -0.002088079 -0.004873656
     0.146368400  9.060693900  0.069300200    -0.000191759  0.110573256 -0.026585137
     0.560911900  3.301495400 13.727577800     0.000856856 -0.000571785  0.072948567

 POSITION                                       TOTAL-FORCE (eV/Angst)
 -----------------------------------------------------------------------------------
      5.65815      6.24125      0.97424         0.000043      0.000731     -0.000583
      5.63079      5.19249     12.75241         0.000349      0.000421     -0.000897
      0.60663      1.53352      0.61365         0.000340     -0.000399      0.000246
      1.93508      9.30535     13.75184        -0.000375      0.000034      0.000538
      5.80751      3.90616     12.77114        -0.000915      0.000433     -0.000201
      5.47883      5.06885      0.50300        -0.001713      0.000390     -0.000666
      4.41282      2.43782     -0.01183         0.000503      0.000798      0.000435
      1.63509      1.94688      1.28286         0.000446     -0.000477      0.000360
      6.04905      5.88072     11.75771        -0.000440      0.000983      0.001000
      6.13570      7.18527      0.17821        -0.000553      0.000553     -0.000675
      3.17300      4.32359      2.24132         0.000562     -0.000086      0.000693
      4.95178     10.29766     11.70070        -0.000243      0.000094     -0.000414
      1.70686      8.02588     13.66022         0.000864     -0.000750      0.000108
      0.45179      0.25183      0.48495        -0.000372      0.000111      0.000170
      1.32940      6.49430      1.21130        -0.000382     -0.000319      0.000057
      5.39922      6.58348      2.16126         0.001892     -0.000756      0.001151
      2.15595      9.98028     12.70054        -0.000286     -0.000450     -0.000169
      7.35484      2.34651      0.05662         0.000082     -0.000282     -0.000747
      3.46507      8.35044      0.60890         0.000270     -0.000241      0.000468
      6.91852      8.46103     11.64135         0.000209      0.000878      0.000600
      7.04132     10.56359     11.65225        -0.000350      0.000129     -0.000471
      3.55282     11.71642     12.27232        -0.000220     -0.000847      0.000388
      1.19179      3.97785      2.06973        -0.000817      0.001110     -0.000301
      4.96498      3.43585      1.89417        -0.000827      0.000176     -0.000281
      5.11093      7.72322      8.70185        -0.001348     -0.000527      0.000551
      1.38324      3.40274      5.90790         0.000663     -0.001170      0.000469
      7.33691     10.67243      7.56525        -0.000155      0.000485     -0.000014
      5.25424      4.03042      5.80116         0.000202     -0.000174     -0.000194
      7.59236     10.05305      4.61523         0.000146     -0.001091     -0.000116
      1.49722      8.77758      9.05858         0.000189      0.000185      0.000213
      3.56977      1.84184      4.66205         0.000932      0.000308     -0.000426
      0.60317      6.84526     11.84028        -0.000080      0.000002     -0.000739
      4.79286      8.12533     11.74829         0.001160      0.001038      0.000312
      5.37902      8.99298      1.24490        -0.000060     -0.000530      0.000217
      1.96539      8.43106      2.02590        -0.000265     -0.000487     -0.000015
      3.71638     10.26965      7.74122         0.000191     -0.000443     -0.000013
      5.26796      8.47715      5.72880         0.000134     -0.000407     -0.000404
      3.39939      5.70427      7.47699        -0.000511     -0.001322     -0.000216
      7.51408      6.40972      7.74179        -0.000210      0.001359      0.000237
      1.75233      8.07380      6.09503         0.001060      0.000062      0.000588
      5.25078      3.52296      8.90889        -0.001881     -0.000924     -0.001814
      7.42663      5.82424      4.60236         0.001099      0.002494      0.001938
      1.37459      4.01021      9.04603        -0.000338     -0.000469     -0.000649
      3.55086      6.08996      4.16043         0.001004     -0.000623     -0.000732
 -----------------------------------------------------------------------------------
    total drift:                                0.004101      0.005417     -0.000869
```

Strain 1 reversed is ε₄ = −3%.

```
point 1
DAV:  13    -0.875737449018E+03   -0.45734E-06   -0.22058E-06 20940   0.233E-02
   1 F= -.87573745E+03 E0= -.87573745E+03  d E =0.000000E+00
  in kB      -1.79834    -0.74455    -1.10194     0.15732    14.97738     0.10364
  largest force 906.2 meV/Å
point 2
DAV:  14    -0.875836546436E+03   -0.15406E-05   -0.14905E-05 24930   0.396E-02
   1 F= -.87583655E+03 E0= -.87583655E+03  d E =0.000000E+00
  in kB      -1.33220    -0.76298    -0.80342    -0.15356     2.22792    -0.53197
  largest force 112.6 meV/Å
point 3
DAV:  14    -0.875823101746E+03   -0.16760E-05   -0.13766E-05 26295   0.399E-02
   1 F= -.87582310E+03 E0= -.87582310E+03  d E =0.000000E+00
  in kB      -1.79496    -2.17796    -1.22742     0.13778     1.73502    -0.31301
  largest force 398.3 meV/Å
point 4
DAV:  15    -0.875842723509E+03    0.44260E-06   -0.11948E-05 31320   0.249E-02
   1 F= -.87584272E+03 E0= -.87584272E+03  d E =0.000000E+00
  in kB      -1.43862    -0.91936    -0.97023     0.11160     3.00645    -0.58024
  largest force 77.3 meV/Å
point 5
DAV:  14    -0.875843963005E+03    0.56691E-06   -0.14740E-06 17340   0.245E-02
   1 F= -.87584396E+03 E0= -.87584396E+03  d E =0.000000E+00
  in kB      -1.42032    -1.17789    -1.08554    -0.02318     3.10151    -0.41725
  largest force 63.2 meV/Å
point 6
DAV:  15    -0.875844594746E+03    0.20103E-05   -0.18111E-06 16665   0.381E-02
   1 F= -.87584459E+03 E0= -.87584459E+03  d E =0.000000E+00
  in kB      -1.37126    -1.43899    -1.19518    -0.00533     2.85516    -0.37223
  largest force 36.5 meV/Å
point 7
DAV:  14    -0.875842855595E+03    0.44872E-06   -0.13123E-06 18495   0.200E-02
   1 F= -.87584286E+03 E0= -.87584286E+03  d E =0.000000E+00
  in kB      -1.32894    -1.41787    -1.42366    -0.11880     2.25668    -0.44052
  largest force 132.1 meV/Å
point 8
DAV:  14    -0.875845152553E+03    0.58251E-06   -0.92108E-07 17460   0.169E-02
   1 F= -.87584515E+03 E0= -.87584515E+03  d E =0.000000E+00
  in kB      -1.35177    -1.18677    -1.17931    -0.05034     2.78953    -0.46134
  largest force 23.6 meV/Å
point 9
DAV:  14    -0.875845583225E+03   -0.52489E-07   -0.78920E-07 16560   0.137E-02
   1 F= -.87584558E+03 E0= -.87584558E+03  d E =0.000000E+00
  in kB      -1.33073    -1.20486    -1.28002    -0.08858     2.72793    -0.44548
  largest force 28.5 meV/Å
point 10
DAV:  14    -0.875845855435E+03   -0.65636E-07   -0.11559E-06 16860   0.164E-02
   1 F= -.87584586E+03 E0= -.87584586E+03  d E =0.000000E+00
  in kB      -1.37248    -1.26505    -1.42786    -0.12711     2.71445    -0.43107
  largest force 55.4 meV/Å
point 11
DAV:  14    -0.875846040053E+03    0.14062E-06   -0.91595E-07 16740   0.190E-02
   1 F= -.87584604E+03 E0= -.87584604E+03  d E =0.000000E+00
  in kB      -1.33380    -1.43057    -1.56383    -0.19553     2.68211    -0.42378
  largest force 92.2 meV/Å
point 12
DAV:  14    -0.875846042292E+03   -0.14189E-05   -0.10957E-06 18630   0.203E-02
   1 F= -.87584604E+03 E0= -.87584604E+03  d E =0.000000E+00
  in kB      -1.35397    -1.45308    -1.58273    -0.19591     2.68105    -0.42538
  largest force 93.2 meV/Å
point 13
DAV:  14    -0.875846261258E+03   -0.11220E-06   -0.96597E-07 16560   0.141E-02
   1 F= -.87584626E+03 E0= -.87584626E+03  d E =0.000000E+00
  in kB      -1.30186    -1.15078    -1.30789    -0.16474     2.66489    -0.53401
  largest force 12.3 meV/Å
point 14
DAV:  14    -0.875846374857E+03   -0.84474E-07   -0.97781E-07 16560   0.134E-02
   1 F= -.87584637E+03 E0= -.87584637E+03  d E =0.000000E+00
  in kB      -1.28275    -1.07093    -1.32379    -0.21032     2.68088    -0.49831
  largest force 15.5 meV/Å
point 15
DAV:  14    -0.875846414362E+03   -0.25204E-07   -0.86917E-07 16560   0.141E-02
   1 F= -.87584641E+03 E0= -.87584641E+03  d E =0.000000E+00
  in kB      -1.29776    -1.09671    -1.35738    -0.19763     2.66554    -0.52113
  largest force 7.3 meV/Å
point 16
DAV:  14    -0.875846416086E+03   -0.18467E-06   -0.55175E-07 16560   0.117E-02
   1 F= -.87584642E+03 E0= -.87584642E+03  d E =0.000000E+00
  in kB      -1.24835    -1.09982    -1.34915    -0.18966     2.68404    -0.48509
  largest force 6.8 meV/Å
point 17
DAV:  14    -0.875846430229E+03    0.24520E-08   -0.70132E-07 16020   0.102E-02
   1 F= -.87584643E+03 E0= -.87584643E+03  d E =0.000000E+00
  in kB      -1.27090    -1.08428    -1.32859    -0.21498     2.65895    -0.50454
  largest force 7.7 meV/Å
point 18
DAV:  14    -0.875846437129E+03    0.46704E-07   -0.70746E-07 15480   0.119E-02
   1 F= -.87584644E+03 E0= -.87584644E+03  d E =0.000000E+00
  in kB      -1.26325    -1.04831    -1.33710    -0.19985     2.66445    -0.50286
  largest force 11.7 meV/Å
point 19
DAV:  14    -0.875846408940E+03   -0.42872E-06   -0.56452E-07 16560   0.171E-02
   1 F= -.87584641E+03 E0= -.87584641E+03  d E =0.000000E+00
  in kB      -1.22776    -1.10556    -1.34142    -0.17688     2.68487    -0.49050
  largest force 7.3 meV/Å
point 20
DAV:  14    -0.875846443841E+03   -0.20787E-07   -0.72405E-07 16470   0.121E-02
   1 F= -.87584644E+03 E0= -.87584644E+03  d E =0.000000E+00
  in kB      -1.23167    -1.05886    -1.33835    -0.21711     2.64760    -0.49242
  largest force 7.4 meV/Å
point 21
DAV:  14    -0.875846444619E+03   -0.94115E-07   -0.89434E-07 16515   0.117E-02
   1 F= -.87584644E+03 E0= -.87584644E+03  d E =0.000000E+00
  in kB      -1.26119    -1.06192    -1.34255    -0.19397     2.66655    -0.50227
  largest force 7.3 meV/Å
point 22
DAV:  14    -0.875846416224E+03    0.13184E-07   -0.63736E-07 16380   0.896E-03
   1 F= -.87584642E+03 E0= -.87584642E+03  d E =0.000000E+00
  in kB      -1.26278    -1.11001    -1.36131    -0.19092     2.68293    -0.48567
  largest force 7.0 meV/Å
point 23
DAV:  14    -0.875846416524E+03   -0.86584E-08   -0.91225E-08 14490   0.438E-03
   1 F= -.87584642E+03 E0= -.87584642E+03  d E =0.000000E+00
  in kB      -1.25429    -1.10470    -1.35411    -0.19025     2.68212    -0.48703
  largest force 6.9 meV/Å
```

The last point's cell, positions and forces are:

```
  volume of cell :      943.65
      direct lattice vectors                 reciprocal lattice vectors
     7.597273100 -0.005619700 -0.089094000     0.131566607 -0.002235262 -0.004938506
     0.146368400  9.062692700 -0.202550600    -0.000191759  0.109825291 -0.023279159
     0.560911900  2.891061400 13.634689400     0.000856855  0.001616907  0.072964244

 POSITION                                       TOTAL-FORCE (eV/Angst)
 -----------------------------------------------------------------------------------
      5.72362      6.28910      0.86747         0.000779     -0.001209      0.000404
      5.68476      4.75446     12.54575         0.000100      0.001101      0.000694
      0.65021      1.46832      0.50785         0.001430     -0.000721     -0.000461
      1.97305      8.83176     13.47753        -0.000804     -0.000432     -0.000389
      5.76385      3.46317     12.65671        -0.000463      0.001257      0.000645
      5.70707      5.07475      0.50187        -0.000080      0.006633      0.001759
      5.08487      5.42837     13.46431         0.002386     -0.001279      0.000678
      1.69093      1.88424      1.15940        -0.001699     -0.000276      0.001109
      6.13339      5.33591     11.49516        -0.000644     -0.001415      0.000182
      6.17545      7.20576      0.01912        -0.001409     -0.000379     -0.000360
      3.27890      4.27934      2.05654         0.000224      0.000477     -0.000054
      4.96764      9.83794     11.47503        -0.000980      0.000423     -0.001050
      1.79261      7.54369     13.40227         0.000578     -0.000268     -0.001601
      0.44848      0.18880      0.46661         0.000235      0.001833     -0.001216
      1.36409      6.44150      1.02613        -0.001432      0.000554      0.000536
      5.33819      6.72649      1.99116         0.003690     -0.002723     -0.000543
      2.15633      9.50360     12.41773        -0.000206      0.000362     -0.000597
      7.43161      2.28082     -0.10846         0.002192     -0.001322     -0.003516
      3.44619      8.34948      0.35913         0.000031     -0.000659      0.001215
      6.92639      8.00101     11.45736        -0.000214     -0.000109      0.000714
      7.05714     10.11678     11.40190        -0.001813     -0.001935     -0.002336
      3.54106     11.25711     11.93593         0.000158      0.000612      0.000280
      1.30249      3.93148      1.90316         0.001332      0.001551     -0.001930
      5.07993      3.40017      1.78063         0.000678     -0.000015      0.000435
      5.04321      7.65719      8.42450         0.002634      0.004341      0.003222
      1.29650      3.19023      5.80340         0.000412     -0.000764      0.000838
      7.25267     10.52926      7.25972        -0.000349     -0.000493     -0.000529
      5.17913      3.88057      5.76312        -0.000895     -0.000536     -0.000345
      7.54848      9.82865      4.30509        -0.001316     -0.000184     -0.000316
      1.42791      8.63870      8.77452        -0.000178     -0.000580      0.000493
      3.54979      1.70706      4.57638         0.000246     -0.000212     -0.000164
      0.62180      6.39367     11.61039         0.000140     -0.000190      0.000305
      4.80739      7.68719     11.46201        -0.002002      0.000039      0.001040
      5.34458      9.01705      0.99586        -0.000428      0.000336      0.000340
      1.95232      8.41597      1.77885        -0.000396     -0.000684      0.000234
      3.58286     10.18375      7.41564         0.000380      0.000816     -0.000132
      5.21064      8.39266      5.47771        -0.000251     -0.000219      0.000335
      3.32196      5.57335      7.35362         0.000029      0.000031     -0.000637
      7.40750      6.22141      7.55325        -0.000519     -0.000336     -0.000127
      1.62509      7.83610      5.84539        -0.001153     -0.000339     -0.000148
      5.16028      3.38497      8.87838        -0.000302      0.000086      0.000342
      7.34791      5.55794      4.42796        -0.000143     -0.000331      0.000055
      1.31554      3.88876      8.93472         0.000648     -0.000099      0.000219
      3.59218      6.01392      4.03339        -0.000624     -0.002743      0.000376
 -----------------------------------------------------------------------------------
    total drift:                                0.008680     -0.002840     -0.006430
```

Strain 2 is ε₅ = 3%.

```
point 1
DAV:  13    -0.875775104196E+03    0.16429E-06   -0.24782E-06 21585   0.227E-02
   1 F= -.87577510E+03 E0= -.87577510E+03  d E =0.000000E+00
  in kB      -1.62393    -1.12176     2.74433     0.19693    -0.25333   -10.66272
  largest force 834.3 meV/Å
point 2
DAV:  14    -0.875835477322E+03    0.58410E-06   -0.21738E-05 29925   0.346E-02
   1 F= -.87583548E+03 E0= -.87583548E+03  d E =0.000000E+00
  in kB      -1.21371    -1.74936    -1.29748     0.12309     0.16295    -1.81695
  largest force 153.5 meV/Å
point 3
DAV:  16    -0.875825629986E+03   -0.88334E-06   -0.71977E-06 27570   0.237E-02
   1 F= -.87582563E+03 E0= -.87582563E+03  d E =0.000000E+00
  in kB      -2.39326    -2.17859    -1.72559     0.86389     0.75961    -1.56023
  largest force 235.3 meV/Å
point 4
DAV:  14    -0.875845281087E+03    0.12461E-05   -0.20845E-05 34185   0.436E-02
   1 F= -.87584528E+03 E0= -.87584528E+03  d E =0.000000E+00
  in kB      -1.55156    -1.29837    -0.93527     0.41851     0.33204    -2.57017
  largest force 67.6 meV/Å
point 5
DAV:  14    -0.875844356455E+03    0.44869E-06   -0.37361E-06 19395   0.217E-02
   1 F= -.87584436E+03 E0= -.87584436E+03  d E =0.000000E+00
  in kB      -1.87491    -1.78649    -1.08908     0.43530     0.33272    -2.77697
  largest force 63.1 meV/Å
point 6
DAV:  14    -0.875846463671E+03   -0.33349E-06   -0.86559E-06 22785   0.225E-02
   1 F= -.87584646E+03 E0= -.87584646E+03  d E =0.000000E+00
  in kB      -1.87650    -1.76571    -1.26758     0.41077     0.32058    -2.61189
  largest force 14.6 meV/Å
point 7
DAV:  14    -0.875846598402E+03   -0.12211E-06   -0.68276E-07 16560   0.138E-02
   1 F= -.87584660E+03 E0= -.87584660E+03  d E =0.000000E+00
  in kB      -1.96144    -1.79206    -1.33852     0.41425     0.28787    -2.61095
  largest force 6.5 meV/Å
point 8
DAV:  14    -0.875846627827E+03   -0.62428E-08   -0.75604E-07 16470   0.102E-02
   1 F= -.87584663E+03 E0= -.87584663E+03  d E =0.000000E+00
  in kB      -1.98277    -1.84296    -1.38800     0.40884     0.34172    -2.59776
  largest force 8.3 meV/Å
point 9
DAV:  14    -0.875846676841E+03   -0.87712E-07   -0.95073E-07 15525   0.108E-02
   1 F= -.87584668E+03 E0= -.87584668E+03  d E =0.000000E+00
  in kB      -1.93498    -1.81620    -1.34144     0.42806     0.34603    -2.59003
  largest force 11.0 meV/Å
point 10
DAV:  14    -0.875846681369E+03   -0.68379E-07   -0.84015E-07 15390   0.140E-02
   1 F= -.87584668E+03 E0= -.87584668E+03  d E =0.000000E+00
  in kB      -1.93653    -1.81343    -1.32635     0.42494     0.33570    -2.59825
  largest force 13.4 meV/Å
point 11
DAV:  14    -0.875846662293E+03   -0.18546E-07   -0.87419E-07 16425   0.106E-02
   1 F= -.87584666E+03 E0= -.87584666E+03  d E =0.000000E+00
  in kB      -1.93238    -1.79956    -1.34035     0.40080     0.33136    -2.59932
  largest force 7.8 meV/Å
point 12
DAV:  15    -0.875846597108E+03    0.85646E-06   -0.99780E-07 18630   0.168E-02
   1 F= -.87584660E+03 E0= -.87584660E+03  d E =0.000000E+00
  in kB      -1.99517    -1.82648    -1.37231     0.41404     0.28975    -2.61124
  largest force 6.5 meV/Å
point 13
DAV:  14    -0.875846633732E+03   -0.16826E-06   -0.97691E-07 16560   0.195E-02
   1 F= -.87584663E+03 E0= -.87584663E+03  d E =0.000000E+00
  in kB      -1.93066    -1.84118    -1.33910     0.40161     0.35027    -2.55179
  largest force 9.2 meV/Å
point 14
DAV:  14    -0.875846699202E+03   -0.45766E-07   -0.93688E-07 16560   0.159E-02
   1 F= -.87584670E+03 E0= -.87584670E+03  d E =0.000000E+00
  in kB      -1.88902    -1.79532    -1.33431     0.42240     0.34312    -2.56662
  largest force 7.5 meV/Å
point 15
DAV:  14    -0.875846668766E+03   -0.32414E-07   -0.86523E-07 16560   0.125E-02
   1 F= -.87584667E+03 E0= -.87584667E+03  d E =0.000000E+00
  in kB      -1.92358    -1.80708    -1.31386     0.41469     0.31120    -2.61025
  largest force 8.9 meV/Å
point 16
DAV:  14    -0.875846706164E+03   -0.26543E-07   -0.95317E-07 16560   0.158E-02
   1 F= -.87584671E+03 E0= -.87584671E+03  d E =0.000000E+00
  in kB      -1.84537    -1.79476    -1.31048     0.38967     0.31616    -2.55299
  largest force 8.9 meV/Å
point 17
DAV:  14    -0.875846704809E+03    0.17961E-06   -0.74960E-07 16560   0.105E-02
   1 F= -.87584670E+03 E0= -.87584670E+03  d E =0.000000E+00
  in kB      -1.90934    -1.80339    -1.30093     0.43167     0.32431    -2.57749
  largest force 7.7 meV/Å
point 18
DAV:  14    -0.875846661313E+03   -0.14213E-06   -0.83351E-07 16560   0.117E-02
   1 F= -.87584666E+03 E0= -.87584666E+03  d E =0.000000E+00
  in kB      -1.89273    -1.80966    -1.34476     0.41264     0.33941    -2.59166
  largest force 9.3 meV/Å
point 19
DAV:  14    -0.875846721524E+03    0.76921E-07   -0.93876E-07 16560   0.114E-02
   1 F= -.87584672E+03 E0= -.87584672E+03  d E =0.000000E+00
  in kB      -1.84921    -1.75509    -1.27926     0.39568     0.31341    -2.57659
  largest force 8.1 meV/Å
point 20
DAV:  14    -0.875846598469E+03   -0.16100E-06   -0.14516E-06 16560   0.202E-02
   1 F= -.87584660E+03 E0= -.87584660E+03  d E =0.000000E+00
  in kB      -1.96797    -1.80005    -1.34898     0.41541     0.28868    -2.61102
  largest force 13.9 meV/Å
point 21
DAV:  14    -0.875846598981E+03    0.30705E-08   -0.16004E-07 14490   0.724E-03
   1 F= -.87584660E+03 E0= -.87584660E+03  d E =0.000000E+00
  in kB      -1.97180    -1.80256    -1.34879     0.41556     0.28887    -2.61052
  largest force 8.0 meV/Å
```

The last point's cell, positions and forces are:

```
  volume of cell :      943.65
      direct lattice vectors                 reciprocal lattice vectors
     7.595935100 -0.006957700  0.024760700     0.131669808 -0.002161184 -0.006880024
     0.145369000  9.061693300 -0.064429700     0.000182180  0.110174478 -0.024929271
     0.766128900  3.096278400 13.689547300    -0.000237298  0.000522444  0.072943549

 POSITION                                       TOTAL-FORCE (eV/Angst)
 -----------------------------------------------------------------------------------
      5.70902      6.24404      0.98907        -0.000174     -0.001900      0.003468
      5.87816      4.95883     12.73877         0.000270     -0.001319      0.001395
      0.63626      1.49033      0.57207         0.000014      0.000278     -0.000132
      2.14858      9.06969     13.64579        -0.001692      0.001048      0.000057
      6.01970      3.66965     12.78788        -0.000218      0.003339      0.000464
      5.59664      5.05006      0.56301        -0.003820      0.000593     -0.002172
      4.46906      2.45067     -0.00218         0.004770     -0.001159     -0.000347
      1.66380      1.91364      1.23823         0.002398      0.000305      0.003134
      6.31095      5.61482     11.72781        -0.003363     -0.002549      0.003837
      6.16012      7.17713      0.16376        -0.002629      0.000576     -0.002223
      3.21854      4.29838      2.19221        -0.002902      0.001590      0.000381
      5.17078     10.07016     11.64088         0.002548     -0.001160      0.001788
      1.93153      7.78838     13.55937         0.002413      0.000430     -0.001072
      0.46414      0.20580      0.49840         0.001289      0.000891     -0.001628
      1.33814      6.46650      1.14282        -0.001443      0.000382     -0.000060
      5.41005      6.62989      2.15504         0.004194     -0.005072     -0.004572
      2.36383      9.74268     12.59206         0.005344     -0.000777     -0.000915
      7.40087      2.29289      0.08228         0.000459      0.000005     -0.000083
      3.46850      8.33305      0.53197         0.001395     -0.001632      0.001074
      7.12316      8.22810     11.62230         0.001515     -0.000447      0.000779
      7.26047     10.33866     11.59952         0.000890     -0.000083     -0.001981
      3.75623     11.48642     12.16235         0.001158      0.001729     -0.001421
      1.24106      3.94784      2.00836         0.003839     -0.000123     -0.002267
      5.01883      3.40691      1.90871        -0.001446     -0.001438      0.003034
      5.14206      7.69419      8.65563         0.000216     -0.000102      0.003422
      1.44778      3.33366      5.88445         0.000587      0.000449      0.000125
      7.39274     10.62605      7.54217        -0.003085      0.001624     -0.003209
      5.31422      3.95887      5.83851        -0.001142      0.001819      0.000171
      7.66783      9.97205      4.60037        -0.001069      0.002321     -0.002108
      1.54833      8.72397      8.94380         0.000294     -0.001733      0.001656
      3.65978      1.76393      4.68755        -0.002099      0.001045      0.000298
      0.82484      6.62394     11.72629         0.001821     -0.000032     -0.001446
      5.00679      7.90792     11.71561        -0.001601     -0.001461     -0.000239
      5.37276      8.98967      1.18550         0.000069      0.001326     -0.000080
      1.96153      8.41232      1.93775         0.000995     -0.000668     -0.001241
      3.75618     10.23033      7.64275         0.000817      0.000132      0.000806
      5.33496      8.41655      5.67900         0.000335     -0.000729      0.002390
      3.44717      5.64819      7.46129        -0.000561      0.002126      0.001296
      7.55372      6.34824      7.76797        -0.001536     -0.000000     -0.000488
      1.80087      7.99500      5.99973        -0.002284      0.000682     -0.000038
      5.27563      3.47967      8.96597        -0.005969     -0.003928      0.001111
      7.48726      5.73215      4.63862        -0.001052      0.001013     -0.000880
      1.40684      3.97682      9.02763        -0.001918      0.001568      0.000537
      3.62719      6.03512      4.14073         0.002371      0.001042     -0.002619
 -----------------------------------------------------------------------------------
    total drift:                                0.004155     -0.007192     -0.005224
```

Strain 2 reversed is ε₅ = −3%.

```
point 1
DAV:  15    -0.875774486460E+03    0.25528E-06   -0.94237E-07 18630   0.166E-02
   1 F= -.87577449E+03 E0= -.87577449E+03  d E =0.000000E+00
  in kB      -1.53035    -1.78247    -5.49778    -0.24925     0.03747    10.72641
  largest force 902.3 meV/Å
point 2
DAV:  14    -0.875843584876E+03   -0.95986E-06   -0.10954E-05 22905   0.313E-02
   1 F= -.87584358E+03 E0= -.87584358E+03  d E =0.000000E+00
  in kB      -1.74557    -1.79320    -1.90425    -0.50421    -0.49790     1.93145
  largest force 92.6 meV/Å
point 3
DAV:  14    -0.875843040267E+03    0.37083E-06   -0.65033E-06 24375   0.392E-02
   1 F= -.87584304E+03 E0= -.87584304E+03  d E =0.000000E+00
  in kB      -1.56030    -1.22525    -1.20477    -0.51401    -0.87042     1.86894
  largest force 92.8 meV/Å
point 4
DAV:  13    -0.875847683494E+03   -0.14762E-06   -0.76913E-06 25530   0.341E-02
   1 F= -.87584768E+03 E0= -.87584768E+03  d E =0.000000E+00
  in kB      -1.70643    -1.38119    -1.61110    -0.40563    -0.54092     2.34923
  largest force 17.3 meV/Å
point 5
DAV:  14    -0.875847722641E+03    0.53381E-06   -0.60959E-06 21060   0.209E-02
   1 F= -.87584772E+03 E0= -.87584772E+03  d E =0.000000E+00
  in kB      -1.76177    -1.40844    -1.71183    -0.45973    -0.67966     2.44439
  largest force 24.6 meV/Å
point 6
DAV:  16    -0.875847681399E+03   -0.18303E-05   -0.86001E-07 18630   0.139E-02
   1 F= -.87584768E+03 E0= -.87584768E+03  d E =0.000000E+00
  in kB      -1.74675    -1.42930    -1.66389    -0.40911    -0.54453     2.34865
  largest force 18.8 meV/Å
point 7
DAV:  14    -0.875847499609E+03    0.44502E-06   -0.17305E-06 17280   0.232E-02
   1 F= -.87584750E+03 E0= -.87584750E+03  d E =0.000000E+00
  in kB      -1.73918    -1.51709    -1.78882    -0.47314    -0.62466     2.43173
  largest force 24.8 meV/Å
point 8
DAV:  14    -0.875848075059E+03   -0.10989E-06   -0.95880E-07 16560   0.147E-02
   1 F= -.87584808E+03 E0= -.87584808E+03  d E =0.000000E+00
  in kB      -1.76752    -1.50122    -1.75542    -0.44590    -0.58433     2.37293
  largest force 5.0 meV/Å
point 9
DAV:  14    -0.875848147266E+03    0.59117E-07   -0.15114E-06 16560   0.221E-02
   1 F= -.87584815E+03 E0= -.87584815E+03  d E =0.000000E+00
  in kB      -1.77456    -1.59828    -1.76565    -0.42537    -0.61279     2.42135
  largest force 15.3 meV/Å
point 10
DAV:  14    -0.875848206549E+03   -0.10470E-06   -0.10017E-06 16560   0.152E-02
   1 F= -.87584821E+03 E0= -.87584821E+03  d E =0.000000E+00
  in kB      -1.76510    -1.53495    -1.76374    -0.46392    -0.61498     2.37864
  largest force 7.0 meV/Å
point 11
DAV:  14    -0.875848225015E+03   -0.43474E-07   -0.92190E-07 16560   0.146E-02
   1 F= -.87584823E+03 E0= -.87584823E+03  d E =0.000000E+00
  in kB      -1.80721    -1.51926    -1.76324    -0.45598    -0.60545     2.40675
  largest force 6.5 meV/Å
point 12
DAV:  14    -0.875848251356E+03   -0.22897E-07   -0.87451E-07 16560   0.141E-02
   1 F= -.87584825E+03 E0= -.87584825E+03  d E =0.000000E+00
  in kB      -1.80232    -1.51658    -1.78705    -0.46329    -0.60848     2.37266
  largest force 10.9 meV/Å
point 13
DAV:  14    -0.875848240167E+03   -0.67783E-07   -0.81261E-07 16290   0.123E-02
   1 F= -.87584824E+03 E0= -.87584824E+03  d E =0.000000E+00
  in kB      -1.79389    -1.55050    -1.77252    -0.45723    -0.61488     2.36333
  largest force 9.3 meV/Å
point 14
DAV:  14    -0.875848249528E+03    0.62573E-07   -0.76626E-07 16560   0.144E-02
   1 F= -.87584825E+03 E0= -.87584825E+03  d E =0.000000E+00
  in kB      -1.77447    -1.50059    -1.74836    -0.48313    -0.63673     2.38786
  largest force 9.6 meV/Å
point 15
DAV:  14    -0.875848279810E+03   -0.51245E-07   -0.89908E-07 16560   0.147E-02
   1 F= -.87584828E+03 E0= -.87584828E+03  d E =0.000000E+00
  in kB      -1.81290    -1.52603    -1.77745    -0.46680    -0.60231     2.35937
  largest force 6.6 meV/Å
point 16
DAV:  14    -0.875848262084E+03    0.42062E-07   -0.97477E-07 16560   0.143E-02
   1 F= -.87584826E+03 E0= -.87584826E+03  d E =0.000000E+00
  in kB      -1.80728    -1.51943    -1.77787    -0.45851    -0.62495     2.35528
  largest force 7.6 meV/Å
point 17
DAV:  14    -0.875848279015E+03   -0.77212E-07   -0.97524E-07 16335   0.102E-02
   1 F= -.87584828E+03 E0= -.87584828E+03  d E =0.000000E+00
  in kB      -1.78043    -1.51681    -1.78353    -0.49088    -0.62360     2.37986
  largest force 5.7 meV/Å
point 18
DAV:  14    -0.875848279542E+03   -0.14086E-07   -0.12589E-07 14490   0.544E-03
   1 F= -.87584828E+03 E0= -.87584828E+03  d E =0.000000E+00
  in kB      -1.79039    -1.52706    -1.79211    -0.49043    -0.62326     2.38017
  largest force 4.0 meV/Å
```

The last point's cell, positions and forces are:

```
  volume of cell :      943.65
      direct lattice vectors                 reciprocal lattice vectors
     7.598611100 -0.006957700 -0.203157500     0.131522625 -0.002161185 -0.002932138
     0.147367800  9.061693300 -0.068820700    -0.000565784  0.110174478 -0.024935025
     0.355694900  3.096278400 13.672719900     0.001951394  0.000522444  0.072969261

 POSITION                                       TOTAL-FORCE (eV/Angst)
 -----------------------------------------------------------------------------------
      5.65261      6.28510      0.84893         0.000163     -0.001665     -0.000701
      5.41689      4.98469     12.55270         0.000202     -0.000450     -0.001240
      0.60567      1.49636      0.54360         0.000355      0.000422      0.000253
      1.74328      9.05429     13.58085         0.000248      0.000362      0.000167
      5.53508      3.69321     12.63112        -0.000728      0.000112      0.000161
      5.54783      5.08976      0.42814        -0.001610      0.003162      0.001921
      4.79752      5.61317     13.49063        -0.000758      0.001404     -0.002438
      1.64519      1.90493      1.19937        -0.001608      0.000236      0.002070
      5.85045      5.60461     11.51886         0.000166     -0.000677     -0.000979
      6.13061      7.21211      0.02804         0.000649     -0.001483      0.000946
      3.21219      4.29155      2.11230         0.000691     -0.001091      0.000729
      4.73360     10.06042     11.51998        -0.000493     -0.000366      0.000208
      1.54956      7.76789     13.50103        -0.001894      0.000061      0.000775
      0.41866      0.21728      0.45683         0.001524      0.000421     -0.002377
      1.33700      6.45677      1.09147         0.002449      0.000452      0.001250
      5.32672      6.68347      2.00337         0.000646      0.000060     -0.000553
      1.93625      9.72695     12.52357        -0.000899     -0.000247      0.000474
      7.37394      2.31765     -0.15002        -0.000698      0.000303      0.000496
      3.42851      8.35846      0.43437        -0.000414      0.000608     -0.000247
      6.71462      8.23231     11.48046        -0.000259     -0.000151      0.001329
      6.82087     10.34101     11.44961         0.000070      0.000120      0.000143
      3.31755     11.47449     12.04446        -0.000584      0.000249      0.000260
      1.23381      3.94805      1.96569         0.000230      0.000592     -0.000148
      5.00617      3.42596      1.76011         0.000359     -0.000648      0.000513
      5.03533      7.68802      8.47520        -0.000144     -0.000435     -0.000701
      1.26863      3.28831      5.83396        -0.000534      0.001125     -0.000399
      7.24304     10.60251      7.29319        -0.000120      0.000434     -0.000243
      5.15356      3.95218      5.71646        -0.000681     -0.000745     -0.000340
      7.49427      9.93045      4.33475        -0.001159      0.000976     -0.000877
      1.40671      8.70549      8.90273         0.000301      0.000747     -0.000138
      3.47846      1.78679      4.56249         0.000108     -0.000291      0.000010
      0.39033      6.61279     11.71995         0.000043     -0.000438      0.000377
      4.58559      7.89717     11.49921         0.000413     -0.000702     -0.000356
      5.33700      9.02064      1.04842         0.000333     -0.000085      0.001019
      1.94427      8.41973      1.86789        -0.000215     -0.000563     -0.000307
      3.58835     10.22314      7.52552        -0.000173      0.000075      0.000490
      5.16786      8.44870      5.52324         0.000493     -0.000300     -0.000030
      3.30838      5.62471      7.36571        -0.000222     -0.000251     -0.000537
      7.40370      6.30966      7.52617         0.000014     -0.000181     -0.000095
      1.61686      7.94741      5.95032         0.000372      0.000039      0.000416
      5.17375      3.44543      8.82543         0.001777      0.000569      0.000238
      7.31151      5.67638      4.39782        -0.000879     -0.000171      0.000155
      1.30203      3.94967      8.96754         0.000880     -0.001349      0.000901
      3.51480      6.06975      4.06074         0.001587     -0.000243     -0.002599
 -----------------------------------------------------------------------------------
    total drift:                               -0.002502     -0.000993     -0.007271
```

Strain 3 is ε₆ = 3%.

```
point 1
DAV:  14    -0.875745587382E+03   -0.30597E-06   -0.10292E-06 18660   0.183E-02
   1 F= -.87574559E+03 E0= -.87574559E+03  d E =0.000000E+00
  in kB      -0.82481    -1.70646    -1.61351   -14.02796    -0.25242     0.22590
  largest force 828.5 meV/Å
point 2
DAV:  15    -0.875806318064E+03    0.11722E-05   -0.65162E-06 25455   0.274E-02
   1 F= -.87580632E+03 E0= -.87580632E+03  d E =0.000000E+00
  in kB      -2.90585    -3.12510    -1.57393    -4.36985     0.04357     0.50669
  largest force 144.0 meV/Å
point 3
DAV:  15    -0.875809605452E+03    0.35814E-06   -0.77186E-06 29040   0.335E-02
   1 F= -.87580961E+03 E0= -.87580961E+03  d E =0.000000E+00
  in kB      -2.47490    -2.21078    -1.53683    -4.03504    -0.01151     0.50635
  largest force 140.0 meV/Å
point 4
DAV:  13    -0.875816971782E+03    0.17179E-05   -0.67424E-06 23010   0.387E-02
   1 F= -.87581697E+03 E0= -.87581697E+03  d E =0.000000E+00
  in kB      -2.31014    -2.72015    -1.38103    -5.62038     0.07942     0.17459
  largest force 92.1 meV/Å
point 5
DAV:  15    -0.875803354851E+03    0.85438E-06   -0.35661E-06 22170   0.241E-02
   1 F= -.87580335E+03 E0= -.87580335E+03  d E =0.000000E+00
  in kB      -3.04673    -3.31239    -1.69940    -6.10187    -0.19053     0.40791
  largest force 215.1 meV/Å
point 6
DAV:  15    -0.875821008105E+03    0.66622E-06   -0.42231E-06 22650   0.241E-02
   1 F= -.87582101E+03 E0= -.87582101E+03  d E =0.000000E+00
  in kB      -2.12935    -2.38363    -1.47577    -5.34855     0.01614     0.54019
  largest force 89.1 meV/Å
point 7
DAV:  14    -0.875820000579E+03    0.40214E-07   -0.80828E-06 25155   0.206E-02
   1 F= -.87582000E+03 E0= -.87582000E+03  d E =0.000000E+00
  in kB      -2.71950    -2.67497    -1.34944    -5.16993    -0.03714     0.46241
  largest force 52.1 meV/Å
point 8
DAV:  14    -0.875821720787E+03   -0.69231E-07   -0.46391E-06 23265   0.203E-02
   1 F= -.87582172E+03 E0= -.87582172E+03  d E =0.000000E+00
  in kB      -2.45935    -2.64096    -1.52613    -5.27828     0.01018     0.48184
  largest force 11.2 meV/Å
point 9
DAV:  14    -0.875821792563E+03   -0.16800E-07   -0.76877E-07 16560   0.130E-02
   1 F= -.87582179E+03 E0= -.87582179E+03  d E =0.000000E+00
  in kB      -2.55044    -2.73140    -1.53444    -5.30771     0.03226     0.46338
  largest force 8.9 meV/Å
point 10
DAV:  14    -0.875821754779E+03   -0.73131E-07   -0.98003E-07 16515   0.136E-02
   1 F= -.87582175E+03 E0= -.87582175E+03  d E =0.000000E+00
  in kB      -2.52106    -2.74325    -1.53542    -5.32277     0.03075     0.47384
  largest force 11.7 meV/Å
point 11
DAV:  14    -0.875821772337E+03   -0.45911E-07   -0.10843E-06 16560   0.146E-02
   1 F= -.87582177E+03 E0= -.87582177E+03  d E =0.000000E+00
  in kB      -2.50554    -2.65644    -1.53214    -5.26513     0.03726     0.47640
  largest force 9.3 meV/Å
point 12
DAV:  14    -0.875821805157E+03   -0.64822E-07   -0.92946E-07 16560   0.165E-02
   1 F= -.87582181E+03 E0= -.87582181E+03  d E =0.000000E+00
  in kB      -2.49609    -2.72964    -1.53329    -5.29486    -0.00585     0.45063
  largest force 7.3 meV/Å
point 13
DAV:  14    -0.875821770454E+03   -0.74018E-07   -0.60528E-07 16560   0.119E-02
   1 F= -.87582177E+03 E0= -.87582177E+03  d E =0.000000E+00
  in kB      -2.50129    -2.67928    -1.48599    -5.31803     0.04958     0.46241
  largest force 5.8 meV/Å
point 14
DAV:  14    -0.875821815783E+03   -0.11492E-06   -0.86144E-07 16470   0.141E-02
   1 F= -.87582182E+03 E0= -.87582182E+03  d E =0.000000E+00
  in kB      -2.53311    -2.72665    -1.53528    -5.29094     0.01527     0.45439
  largest force 8.5 meV/Å
point 15
DAV:  14    -0.875821788797E+03   -0.84168E-07   -0.80513E-07 16470   0.132E-02
   1 F= -.87582179E+03 E0= -.87582179E+03  d E =0.000000E+00
  in kB      -2.52676    -2.70751    -1.55984    -5.29520     0.00138     0.44139
  largest force 9.7 meV/Å
point 16
DAV:  15    -0.875821770895E+03    0.89001E-06   -0.96248E-07 18630   0.160E-02
   1 F= -.87582177E+03 E0= -.87582177E+03  d E =0.000000E+00
  in kB      -2.54387    -2.72033    -1.52814    -5.32128     0.05239     0.46140
  largest force 4.1 meV/Å
point 17
DAV:  14    -0.875821770076E+03   -0.27612E-07   -0.79138E-07 16560   0.158E-02
   1 F= -.87582177E+03 E0= -.87582177E+03  d E =0.000000E+00
  in kB      -2.52922    -2.75012    -1.54356    -5.26843     0.01970     0.45875
  largest force 8.3 meV/Å
point 18
DAV:  14    -0.875821809007E+03   -0.90746E-07   -0.79364E-07 16560   0.117E-02
   1 F= -.87582181E+03 E0= -.87582181E+03  d E =0.000000E+00
  in kB      -2.53989    -2.73835    -1.55233    -5.28723     0.02538     0.44985
  largest force 5.9 meV/Å
point 19
DAV:  14    -0.875821809427E+03   -0.16531E-07   -0.14441E-07 14490   0.509E-03
   1 F= -.87582181E+03 E0= -.87582181E+03  d E =0.000000E+00
  in kB      -2.53520    -2.73388    -1.54620    -5.28661     0.02618     0.44999
  largest force 2.8 meV/Å
```

The last point's cell, positions and forces are:

```
  volume of cell :      943.65
      direct lattice vectors                 reciprocal lattice vectors
     7.597168700  0.107001400 -0.089198400     0.131628642 -0.004135614 -0.004904977
     0.282293800  9.063888800 -0.066625200    -0.001844791  0.110202150 -0.024926538
     0.607356100  3.104692100 13.681133600     0.000849210  0.000509706  0.072939990

 POSITION                                       TOTAL-FORCE (eV/Angst)
 -----------------------------------------------------------------------------------
      5.75611      6.32588      0.88278         0.000128     -0.000274      0.000630
      5.73788      5.05341     12.64745         0.000186     -0.000844     -0.000222
      0.64203      1.53409      0.59833        -0.000060      0.000072      0.000511
      2.09659      9.12120     13.61832        -0.000499      0.000273      0.001447
      5.86764      3.76417     12.71014        -0.000043      0.000311      0.000312
      5.57377      5.14650      0.43322         0.000317     -0.000483      0.000846
      5.09294      5.65483     13.58894         0.000124     -0.000436     -0.001947
      1.67548      1.95058      1.25541         0.000283      0.000687      0.000709
      6.18274      5.69820     11.63469         0.000576      0.000335     -0.000338
      6.25672      7.25044      0.07389         0.000624     -0.000889      0.000140
      3.26509      4.33320      2.17524        -0.000778     -0.000419      0.000053
      5.08566     10.15374     11.56553         0.000324      0.000015      0.000199
      1.84943      7.84485     13.53368        -0.002210      0.000881      0.001383
      0.45013      0.25363      0.52849         0.001248     -0.000774     -0.000183
      1.46895      6.51183      1.12379         0.001042      0.000889      0.000373
      5.47944      6.69781      2.05674        -0.001385      0.000433     -0.002106
      2.31660      9.79092     12.56311         0.000743     -0.000766      0.000247
      7.41700      2.46219     -0.00942        -0.001051      0.000301      0.000321
      3.58721      8.41329      0.48154         0.000112     -0.000085     -0.000586
      7.03959      8.31275     11.51441        -0.000467     -0.000142      0.000322
      7.17097     10.42052     11.48957        -0.000751     -0.000471      0.000659
      3.66984     11.55456     12.11653        -0.000087     -0.000727      0.000708
      1.28256      4.01488      1.99278         0.000211      0.000032     -0.000294
      5.07651      3.49502      1.81163        -0.001917      0.000802     -0.001610
      5.16246      7.73747      8.57505        -0.000147     -0.000686     -0.000349
      1.38135      3.30948      5.84327         0.000098      0.000374     -0.001154
      7.47605     10.70535      7.40718         0.000617      0.000071      0.000653
      5.31732      3.98348      5.76881         0.000164     -0.000294     -0.001107
      7.68801     10.07516      4.46097         0.000877     -0.000124     -0.000526
      1.65640      8.72428      8.93309        -0.000380     -0.000294     -0.000416
      3.61545      1.82070      4.60031         0.000081     -0.000678     -0.000312
      0.72348      6.59580     11.73322        -0.000884     -0.000084     -0.000289
      4.91465      7.98823     11.62345         0.001306      0.000602     -0.001286
      5.49831      9.07269      1.10614        -0.000047     -0.000147     -0.001376
      2.11631      8.45048      1.93062         0.000111      0.000483     -0.000840
      3.82279     10.29759      7.56898        -0.000194      0.000262      0.000741
      5.38448      8.47513      5.60674         0.000129      0.000013     -0.000597
      3.45922      5.66381      7.41298        -0.000083     -0.000034      0.000739
      7.61609      6.48275      7.66885        -0.000126     -0.000121      0.000961
      1.84327      8.00750      5.96969        -0.000009      0.000373     -0.001099
      5.25504      3.52697      8.91105        -0.000073      0.001413      0.001953
      7.45152      5.86548      4.55219         0.002061     -0.001324      0.000731
      1.42237      3.94596      8.97459        -0.000400      0.000386      0.002034
      3.65816      6.07220      4.09778         0.000228      0.001085     -0.000036
 -----------------------------------------------------------------------------------
    total drift:                                0.004965     -0.001564      0.012640
```

Strain 3 reversed is ε₆ = −3%.

```
point 1
DAV:  13    -0.875748422216E+03    0.31149E-06   -0.29228E-06 21690   0.228E-02
   1 F= -.87574842E+03 E0= -.87574842E+03  d E =0.000000E+00
  in kB      -1.95155    -0.17541    -1.32928    13.50548     0.07357    -0.18775
  largest force 745.8 meV/Å
point 2
DAV:  15    -0.875808542722E+03    0.57738E-06   -0.90824E-06 27930   0.290E-02
   1 F= -.87580854E+03 E0= -.87580854E+03  d E =0.000000E+00
  in kB      -0.57231    -0.13122    -2.10343     4.44170    -0.44350    -0.32793
  largest force 143.2 meV/Å
point 3
DAV:  14    -0.875807118314E+03    0.15936E-05   -0.87291E-06 25695   0.321E-02
   1 F= -.87580712E+03 E0= -.87580712E+03  d E =0.000000E+00
  in kB      -0.28088    -0.12068    -1.92149     4.77069    -0.25171    -0.50846
  largest force 178.0 meV/Å
point 4
DAV:  13    -0.875817980778E+03   -0.15971E-05   -0.12925E-05 27915   0.419E-02
   1 F= -.87581798E+03 E0= -.87581798E+03  d E =0.000000E+00
  in kB      -0.74150     0.14244    -1.85095     5.56844    -0.06066    -0.45622
  largest force 76.8 meV/Å
point 5
DAV:  14    -0.875819692461E+03   -0.55260E-06   -0.20476E-05 29970   0.362E-02
   1 F= -.87581969E+03 E0= -.87581969E+03  d E =0.000000E+00
  in kB      -0.87182    -0.23116    -2.13183     5.67762    -0.24556    -0.35730
  largest force 40.1 meV/Å
point 6
DAV:  15    -0.875819692694E+03   -0.39644E-06   -0.10112E-06 18630   0.165E-02
   1 F= -.87581969E+03 E0= -.87581969E+03  d E =0.000000E+00
  in kB      -0.89063    -0.24585    -2.14776     5.67429    -0.24215    -0.35756
  largest force 41.1 meV/Å
point 7
DAV:  14    -0.875819724520E+03    0.18327E-06   -0.89205E-07 16605   0.174E-02
   1 F= -.87581972E+03 E0= -.87581972E+03  d E =0.000000E+00
  in kB      -1.10827    -0.42959    -2.18185     5.64461    -0.15456    -0.51437
  largest force 11.3 meV/Å
point 8
DAV:  14    -0.875820108440E+03   -0.37107E-09   -0.94463E-07 16560   0.157E-02
   1 F= -.87582011E+03 E0= -.87582011E+03  d E =0.000000E+00
  in kB      -1.02139    -0.26763    -2.22998     5.61081    -0.20415    -0.49221
  largest force 8.8 meV/Å
point 9
DAV:  14    -0.875820147552E+03   -0.70497E-07   -0.80441E-07 16560   0.116E-02
   1 F= -.87582015E+03 E0= -.87582015E+03  d E =0.000000E+00
  in kB      -1.01652    -0.26605    -2.21580     5.63934    -0.21970    -0.45044
  largest force 8.7 meV/Å
point 10
DAV:  14    -0.875820215424E+03   -0.11332E-06   -0.91871E-07 16560   0.140E-02
   1 F= -.87582022E+03 E0= -.87582022E+03  d E =0.000000E+00
  in kB      -0.99711    -0.30949    -2.24410     5.62595    -0.22040    -0.44944
  largest force 7.7 meV/Å
point 11
DAV:  14    -0.875820274865E+03   -0.77955E-07   -0.76683E-07 16560   0.115E-02
   1 F= -.87582027E+03 E0= -.87582027E+03  d E =0.000000E+00
  in kB      -1.04229    -0.28740    -2.25980     5.61195    -0.24693    -0.49404
  largest force 6.6 meV/Å
point 12
DAV:  14    -0.875820291486E+03   -0.16946E-07   -0.80098E-07 16560   0.155E-02
   1 F= -.87582029E+03 E0= -.87582029E+03  d E =0.000000E+00
  in kB      -0.99610    -0.26494    -2.27378     5.62099    -0.25302    -0.48690
  largest force 6.8 meV/Å
point 13
DAV:  14    -0.875820336827E+03   -0.11267E-06   -0.64119E-07 16110   0.105E-02
   1 F= -.87582034E+03 E0= -.87582034E+03  d E =0.000000E+00
  in kB      -0.99284    -0.26740    -2.23290     5.62085    -0.26466    -0.48160
  largest force 7.8 meV/Å
point 14
DAV:  14    -0.875820284173E+03   -0.39856E-06   -0.74262E-07 16575   0.148E-02
   1 F= -.87582028E+03 E0= -.87582028E+03  d E =0.000000E+00
  in kB      -0.99606    -0.23324    -2.26386     5.61105    -0.25720    -0.49409
  largest force 9.8 meV/Å
point 15
DAV:  14    -0.875820320485E+03    0.62828E-07   -0.64702E-07 16560   0.108E-02
   1 F= -.87582032E+03 E0= -.87582032E+03  d E =0.000000E+00
  in kB      -1.02780    -0.26340    -2.27940     5.61728    -0.23839    -0.48221
  largest force 6.4 meV/Å
point 16
DAV:  14    -0.875820366090E+03   -0.30326E-07   -0.78234E-07 16470   0.125E-02
   1 F= -.87582037E+03 E0= -.87582037E+03  d E =0.000000E+00
  in kB      -0.99582    -0.26597    -2.25867     5.61850    -0.27704    -0.46887
  largest force 8.2 meV/Å
point 17
DAV:  14    -0.875820335573E+03   -0.71013E-07   -0.62124E-07 15705   0.914E-03
   1 F= -.87582034E+03 E0= -.87582034E+03  d E =0.000000E+00
  in kB      -1.02224    -0.25592    -2.25748     5.59404    -0.24854    -0.49462
  largest force 5.7 meV/Å
point 18
DAV:  14    -0.875820335770E+03   -0.71450E-08   -0.79474E-08 14490   0.364E-03
   1 F= -.87582034E+03 E0= -.87582034E+03  d E =0.000000E+00
  in kB      -1.02013    -0.25358    -2.25389     5.59405    -0.24933    -0.49408
  largest force 4.5 meV/Å
```

The last point's cell, positions and forces are:

```
  volume of cell :      943.65
      direct lattice vectors                 reciprocal lattice vectors
     7.597377500 -0.120916800 -0.089198400     0.131563791 -0.000187727 -0.004904977
     0.010443000  9.059497800 -0.066625200     0.001461187  0.110196396 -0.024926538
     0.514467700  3.087864700 13.681133600     0.000864887  0.000535417  0.072939990

 POSITION                                       TOTAL-FORCE (eV/Angst)
 -----------------------------------------------------------------------------------
      5.61630      6.19503      0.95322         0.000462      0.000638     -0.000262
      5.57443      4.88439     12.64829         0.000144      0.000222     -0.000495
      0.61942      1.45897      0.51765        -0.000347     -0.000304     -0.000318
      1.79925      9.01465     13.61226         0.000799     -0.000082      0.000097
      5.71030      3.59300     12.71095        -0.000634     -0.000870      0.001284
      5.58025      4.98864      0.55902         0.001023      0.000063      0.000395
      4.95820      5.49505     13.59705        -0.002017      0.003374     -0.002295
      1.64619      1.87600      1.19318         0.001662      0.000440     -0.000866
      5.98887      5.51784     11.61488         0.000815     -0.000253     -0.001650
      6.03905      7.12821      0.11280         0.000644     -0.000396      0.000665
      3.17275      4.26096      2.12950         0.000811     -0.000692      0.000115
      4.82094      9.97298     11.59679         0.000122     -0.000297     -0.000428
      1.63973      7.72472     13.52753         0.000629     -0.000475      0.000281
      0.45902      0.17592      0.42112        -0.001533     -0.000782      0.000059
      1.21364      6.42065      1.11528         0.000609     -0.000045      0.000241
      5.27361      6.60324      2.10144        -0.003488      0.001229     -0.000011
      1.98145      9.69353     12.55686         0.000970     -0.000918     -0.000070
      7.37879      2.15367     -0.06117        -0.000665     -0.000133      0.000531
      3.32339      8.27958      0.48639        -0.000145      0.001364     -0.000621
      6.79983      8.14155     11.58070         0.001403      0.000142      0.000097
      6.91467     10.25182     11.55106        -0.000561     -0.000121     -0.001107
      3.41246     11.40921     12.09124         0.000043     -0.000062     -0.000175
      1.19756      3.89012      1.97680         0.000223      0.000632     -0.000062
      4.95520      3.33847      1.86441         0.000795      0.000243     -0.002253
      5.00061      7.65150      8.55336        -0.001282     -0.000664     -0.001334
      1.30924      3.30123      5.87706        -0.000787      0.000090      0.000194
      7.13084     10.50457      7.42989         0.000072     -0.000283      0.000621
      5.12514      3.94149      5.79183         0.000530      0.000510      0.000231
      7.45826      9.82362      4.46885         0.000018     -0.000896      0.000914
      1.28961      8.69811      8.91431        -0.002211      0.001295     -0.001742
      3.51201      1.73590      4.64552        -0.000240      0.000013     -0.000042
      0.49878      6.63963     11.70252        -0.000994     -0.000280      0.001618
      4.68021      7.81308     11.59477         0.003465     -0.000080      0.001973
      5.22757      8.93034      1.12653        -0.000440     -0.000237      0.000468
      1.80528      8.38933      1.87833         0.000182     -0.000195      0.000403
      3.49604     10.17023      7.59851        -0.000649      0.000255      0.000160
      5.09345      8.39733      5.59811         0.000679      0.000305     -0.001028
      3.26397      5.62693      7.41653        -0.001139     -0.001274      0.000174
      7.32260      6.16631      7.62791         0.000339     -0.000370      0.000505
      1.55336      7.92451      5.97958         0.001459     -0.001574      0.001578
      5.17267      3.40117      8.88258         0.000440     -0.000671      0.000872
      7.34089      5.54141      4.47945        -0.000529      0.000377     -0.000116
      1.27252      3.96445      9.01746        -0.001080      0.000123      0.001355
      3.48008      6.03045      4.09144         0.000400      0.000637      0.000046
 -----------------------------------------------------------------------------------
    total drift:                               -0.007237     -0.005523      0.002606
```

Strain 4 is ε₁ = 2%.

```
point 1
DAV:  16    -0.875739894482E+03   -0.85908E-06   -0.86909E-07 18630   0.139E-02
   1 F= -.87573989E+03 E0= -.87573989E+03  d E =0.000000E+00
  in kB     -22.82063   -10.57979    -8.87313     0.42613     0.10819    -0.03545
  largest force 834.9 meV/Å
point 2
DAV:  15    -0.875802002776E+03   -0.14081E-05   -0.61324E-06 22230   0.220E-02
   1 F= -.87580200E+03 E0= -.87580200E+03  d E =0.000000E+00
  in kB      -7.25425    -3.71903    -2.53687    -0.79839    -0.99557    -0.04307
  largest force 167.4 meV/Å
point 3
DAV:  15    -0.875798599159E+03   -0.13692E-05   -0.41453E-06 22770   0.207E-02
   1 F= -.87579860E+03 E0= -.87579860E+03  d E =0.000000E+00
  in kB      -7.14695    -3.88786    -2.42201    -0.03711     0.82442     0.34806
  largest force 243.8 meV/Å
point 4
DAV:  13    -0.875817138002E+03   -0.21035E-05   -0.19756E-05 24975   0.306E-02
   1 F= -.87581714E+03 E0= -.87581714E+03  d E =0.000000E+00
  in kB      -9.47635    -4.25039    -3.24598    -0.37057    -0.50420    -0.00456
  largest force 40.5 meV/Å
point 5
DAV:  14    -0.875820650255E+03    0.41206E-06   -0.91211E-07 17640   0.166E-02
   1 F= -.87582065E+03 E0= -.87582065E+03  d E =0.000000E+00
  in kB      -9.45718    -4.42152    -3.12555    -0.13134    -0.25800    -0.07401
  largest force 21.8 meV/Å
point 6
DAV:  14    -0.875820117342E+03    0.28127E-06   -0.91804E-07 16740   0.177E-02
   1 F= -.87582012E+03 E0= -.87582012E+03  d E =0.000000E+00
  in kB      -9.52068    -4.51690    -3.33494    -0.16698    -0.07203     0.10557
  largest force 32.1 meV/Å
point 7
DAV:  14    -0.875821262893E+03    0.17897E-06   -0.13359E-06 16605   0.216E-02
   1 F= -.87582126E+03 E0= -.87582126E+03  d E =0.000000E+00
  in kB      -9.61561    -4.56435    -3.38919    -0.11757    -0.19645    -0.03843
  largest force 11.7 meV/Å
point 8
DAV:  14    -0.875821259801E+03   -0.70642E-07   -0.10865E-06 16560   0.192E-02
   1 F= -.87582126E+03 E0= -.87582126E+03  d E =0.000000E+00
  in kB      -9.70283    -4.58529    -3.47937    -0.20233    -0.22847    -0.00093
  largest force 14.2 meV/Å
point 9
DAV:  14    -0.875821399444E+03   -0.13750E-06   -0.72418E-07 16560   0.120E-02
   1 F= -.87582140E+03 E0= -.87582140E+03  d E =0.000000E+00
  in kB      -9.54623    -4.48320    -3.32687    -0.16971    -0.20948    -0.02343
  largest force 7.7 meV/Å
point 10
DAV:  14    -0.875821340416E+03    0.32684E-07   -0.44425E-07 16560   0.222E-02
   1 F= -.87582134E+03 E0= -.87582134E+03  d E =0.000000E+00
  in kB      -9.47907    -4.39601    -3.30169    -0.17466    -0.26387    -0.08116
  largest force 13.0 meV/Å
point 11
DAV:  14    -0.875821505834E+03    0.10147E-06   -0.92151E-07 16560   0.187E-02
   1 F= -.87582151E+03 E0= -.87582151E+03  d E =0.000000E+00
  in kB      -9.58437    -4.50203    -3.38985    -0.19226    -0.23572    -0.03073
  largest force 6.1 meV/Å
point 12
DAV:  16    -0.875821507863E+03   -0.96861E-06   -0.75130E-07 18630   0.146E-02
   1 F= -.87582151E+03 E0= -.87582151E+03  d E =0.000000E+00
  in kB      -9.60561    -4.52177    -3.40939    -0.19220    -0.23513    -0.03332
  largest force 3.6 meV/Å
point 13
DAV:  16    -0.875821507928E+03   -0.90495E-06   -0.75195E-07 18630   0.146E-02
   1 F= -.87582151E+03 E0= -.87582151E+03  d E =0.000000E+00
  in kB      -9.60570    -4.52182    -3.40947    -0.19220    -0.23513    -0.03331
  largest force 3.6 meV/Å
point 14
DAV:  14    -0.875821508715E+03   -0.12864E-07   -0.32556E-07 16560   0.569E-03
   1 F= -.87582151E+03 E0= -.87582151E+03  d E =0.000000E+00
  in kB      -9.59936    -4.51729    -3.40478    -0.19231    -0.23559    -0.03244
  largest force 4.6 meV/Å
```

The last point's cell, positions and forces are:

```
  volume of cell :      962.74
      direct lattice vectors                 reciprocal lattice vectors
     7.749218600 -0.006957700 -0.089198400     0.128986869 -0.002161185 -0.004904977
     0.149295800  9.061693300 -0.066625200    -0.000187999  0.110174478 -0.024926538
     0.572130100  3.096278400 13.681133600     0.000840054  0.000522444  0.072939990

 POSITION                                       TOTAL-FORCE (eV/Angst)
 -----------------------------------------------------------------------------------
      5.79612      6.27093      0.92231         0.000586     -0.000689     -0.000291
      5.79452      4.97503     12.67085        -0.000269      0.000351      0.000322
      0.64711      1.51531      0.55318        -0.000116     -0.000299     -0.000832
      2.03136      9.08560     13.58012         0.000574      0.000395     -0.000897
      5.93537      3.68577     12.72133         0.000707     -0.000949     -0.000078
      5.68440      5.07836      0.48863         0.001188      0.002248      0.001684
      4.58147      2.46707     -0.06051        -0.000758      0.001070     -0.000146
      1.69234      1.93784      1.19488        -0.000083      0.000040      0.000881
      6.22562      5.62990     11.65839         0.000954      0.000332     -0.001811
      6.27290      7.20373      0.10885         0.000108      0.000678      0.000699
      3.28620      4.31490      2.10899        -0.000733      0.000658     -0.000040
      5.09667     10.07559     11.58708        -0.000909      0.000537     -0.000678
      1.78894      7.80625     13.50444        -0.000163      0.001074      0.000564
      0.48553      0.23235      0.46428        -0.000823     -0.000041      0.002778
      1.40705      6.49617      1.07942         0.000418     -0.000287     -0.000882
      5.47320      6.65350      2.08153         0.000234      0.000215      0.000383
      2.27686      9.74181     12.52330         0.000093      0.000058      0.001979
      7.54672      2.32360     -0.01395         0.000980     -0.000303      0.000077
      3.54699      8.37281      0.47687         0.000118      0.000292      0.000241
      7.06644      8.23878     11.54654        -0.000130      0.000050     -0.000894
      7.18267     10.35025     11.54048         0.001197      0.000816      0.000439
      3.66279     11.48263     12.09156        -0.001116      0.000618     -0.001385
      1.31027      3.97948      1.96044         0.003836     -0.000105     -0.001878
      5.09352      3.45487      1.85147         0.001915     -0.000221      0.000583
      5.16586      7.66545      8.56574         0.000308      0.000408     -0.000078
      1.33951      3.25270      5.85718        -0.000503     -0.000122     -0.000001
      7.45140     10.60418      7.44268        -0.001304     -0.001034      0.000306
      5.26898      3.96980      5.79548        -0.000135      0.000111     -0.000522
      7.70399      9.90616      4.48424        -0.000051     -0.000976      0.000614
      1.47360      8.68202      8.90321         0.000349     -0.001053      0.000937
      3.61855      1.78822      4.63705        -0.000519      0.001024     -0.000259
      0.60160      6.62256     11.73252         0.000881     -0.000037     -0.000499
      4.94354      7.90718     11.63063        -0.001641     -0.000574     -0.000340
      5.45858      9.01447      1.12444        -0.000028     -0.000186      0.000450
      2.02223      8.44726      1.87145         0.000306      0.000503     -0.001643
      3.69005     10.18081      7.58420        -0.000265     -0.000309     -0.000563
      5.33026      8.45464      5.61068        -0.000204      0.000648     -0.000734
      3.41318      5.62906      7.43723        -0.000799      0.001286      0.000569
      7.56759      6.29231      7.65276         0.000252     -0.002680      0.000594
      1.64238      7.88184      5.96371        -0.001129     -0.000778     -0.000795
      5.26015      3.38206      8.88338         0.000031     -0.000760     -0.000591
      7.51318      5.60970      4.50597        -0.002896     -0.002738      0.002272
      1.35269      3.96247      8.98713        -0.001469      0.001098     -0.001170
      3.65761      6.11772      4.14044         0.001008     -0.000369      0.000634
 -----------------------------------------------------------------------------------
    total drift:                               -0.000505     -0.005679      0.012165
```

Strain 4 reversed is ε₁ = −2%.

```
point 1
DAV:  14    -0.875733227848E+03    0.19403E-05   -0.11190E-06 18630   0.211E-02
   1 F= -.87573323E+03 E0= -.87573323E+03  d E =0.000000E+00
  in kB      22.23070     8.65685     6.20433    -0.27076    -0.23534     0.00639
  largest force 931.8 meV/Å
point 2
DAV:  15    -0.875804146447E+03    0.22628E-07   -0.71929E-06 22725   0.288E-02
   1 F= -.87580415E+03 E0= -.87580415E+03  d E =0.000000E+00
  in kB       5.03777     1.39870    -0.11056     1.23649     0.90851    -0.16510
  largest force 155.7 meV/Å
point 3
DAV:  15    -0.875806663674E+03    0.32948E-06   -0.53016E-06 26670   0.178E-02
   1 F= -.87580666E+03 E0= -.87580666E+03  d E =0.000000E+00
  in kB       3.60694     1.11129    -1.65307     0.87817    -0.40166    -0.09723
  largest force 204.8 meV/Å
point 4
DAV:  14    -0.875820194682E+03    0.26544E-06   -0.96572E-06 25020   0.468E-02
   1 F= -.87582019E+03 E0= -.87582019E+03  d E =0.000000E+00
  in kB       6.52282     2.78419     0.06600     0.72138    -0.06708     0.34338
  largest force 69.6 meV/Å
point 5
DAV:  15    -0.875810877189E+03    0.48136E-06   -0.57778E-06 26460   0.263E-02
   1 F= -.87581088E+03 E0= -.87581088E+03  d E =0.000000E+00
  in kB       6.98780     1.88743     0.65264     0.69164     0.83338     0.02820
  largest force 159.6 meV/Å
point 6
DAV:  15    -0.875825293813E+03    0.31654E-06   -0.50559E-06 24135   0.236E-02
   1 F= -.87582529E+03 E0= -.87582529E+03  d E =0.000000E+00
  in kB       6.17170     2.52677    -0.02404     0.74955     0.08683     0.20479
  largest force 41.7 meV/Å
point 7
DAV:  14    -0.875826192144E+03   -0.67543E-07   -0.32891E-06 18720   0.234E-02
   1 F= -.87582619E+03 E0= -.87582619E+03  d E =0.000000E+00
  in kB       5.66389     2.02221    -0.06898     0.84842     0.21247     0.06703
  largest force 18.3 meV/Å
point 8
DAV:  14    -0.875826492211E+03    0.13657E-06   -0.10797E-06 16560   0.198E-02
   1 F= -.87582649E+03 E0= -.87582649E+03  d E =0.000000E+00
  in kB       5.58740     2.05064    -0.13569     0.77332     0.34398     0.07968
  largest force 19.8 meV/Å
point 9
DAV:  14    -0.875826734898E+03   -0.14222E-06   -0.91326E-07 16560   0.145E-02
   1 F= -.87582673E+03 E0= -.87582673E+03  d E =0.000000E+00
  in kB       5.78714     2.19557    -0.07400     0.79572     0.24806     0.08060
  largest force 11.4 meV/Å
point 10
DAV:  14    -0.875826840150E+03   -0.89458E-07   -0.10815E-06 16560   0.168E-02
   1 F= -.87582684E+03 E0= -.87582684E+03  d E =0.000000E+00
  in kB       5.67461     2.12233    -0.04411     0.80103     0.22177     0.05302
  largest force 8.1 meV/Å
point 11
DAV:  14    -0.875826773009E+03   -0.60812E-07   -0.75876E-07 16560   0.154E-02
   1 F= -.87582677E+03 E0= -.87582677E+03  d E =0.000000E+00
  in kB       5.67620     2.17687    -0.04642     0.77849     0.26400     0.05826
  largest force 6.8 meV/Å
point 12
DAV:  14    -0.875826775017E+03   -0.20169E-05   -0.11497E-06 18630   0.198E-02
   1 F= -.87582678E+03 E0= -.87582678E+03  d E =0.000000E+00
  in kB       5.66425     2.16212    -0.06074     0.77754     0.26615     0.05651
  largest force 8.0 meV/Å
point 13
DAV:  14    -0.875826752673E+03   -0.26630E-08   -0.72338E-07 16560   0.194E-02
   1 F= -.87582675E+03 E0= -.87582675E+03  d E =0.000000E+00
  in kB       5.59594     2.02704    -0.05524     0.81954     0.23073     0.04694
  largest force 6.4 meV/Å
point 14
DAV:  14    -0.875826914874E+03   -0.75255E-07   -0.60209E-07 16560   0.120E-02
   1 F= -.87582691E+03 E0= -.87582691E+03  d E =0.000000E+00
  in kB       5.64251     2.12068    -0.07270     0.82420     0.24878     0.05945
  largest force 4.2 meV/Å
point 15
DAV:  14    -0.875826917101E+03   -0.18854E-05   -0.11644E-06 18630   0.199E-02
   1 F= -.87582692E+03 E0= -.87582692E+03  d E =0.000000E+00
  in kB       5.63559     2.11177    -0.08152     0.82378     0.24939     0.05752
  largest force 3.8 meV/Å
point 16
DAV:  14    -0.875826828331E+03   -0.67586E-07   -0.91178E-07 16560   0.164E-02
   1 F= -.87582683E+03 E0= -.87582683E+03  d E =0.000000E+00
  in kB       5.57730     2.09001    -0.04445     0.78426     0.27058     0.03652
  largest force 11.8 meV/Å
point 17
DAV:  14    -0.875826944435E+03    0.17615E-07   -0.68689E-07 16560   0.141E-02
   1 F= -.87582694E+03 E0= -.87582694E+03  d E =0.000000E+00
  in kB       5.63545     2.10404    -0.04725     0.82121     0.26331     0.05753
  largest force 4.5 meV/Å
point 18
DAV:  14    -0.875826946800E+03   -0.12825E-05   -0.12439E-06 18690   0.200E-02
   1 F= -.87582695E+03 E0= -.87582695E+03  d E =0.000000E+00
  in kB       5.62378     2.09323    -0.06166     0.82174     0.26370     0.05611
  largest force 1.9 meV/Å
point 19
DAV:  14    -0.875826947496E+03    0.68627E-07   -0.28791E-07 16560   0.106E-02
   1 F= -.87582695E+03 E0= -.87582695E+03  d E =0.000000E+00
  in kB       5.63044     2.09961    -0.05358     0.82113     0.26249     0.05688
  largest force 1.7 meV/Å
```

The last point's cell, positions and forces are:

```
  volume of cell :      924.98
      direct lattice vectors                 reciprocal lattice vectors
     7.445327600 -0.006957700 -0.089198400     0.134251641 -0.002161184 -0.004904978
     0.143441000  9.061693300 -0.066625200    -0.000195673  0.110174478 -0.024926538
     0.549693700  3.096278400 13.681133600     0.000874342  0.000522444  0.072939990

 POSITION                                       TOTAL-FORCE (eV/Angst)
 -----------------------------------------------------------------------------------
      5.55063      6.24406      0.89885        -0.000346     -0.000237     -0.000015
      5.50780      4.95828     12.62365        -0.000371     -0.000175      0.000868
      0.60249      1.47268      0.56824         0.000322     -0.000221      0.000150
      1.32247      5.94217     -0.03797         0.000407      0.000248     -0.000478
      5.64084      3.66795     12.69660        -0.000243      0.000128      0.000265
      5.40827      5.05461      0.46892         0.000198      0.000443      0.000426
      4.87380      5.57369     13.56051         0.000300      0.000065      0.000364
      1.61256      1.88628      1.26257        -0.000980     -0.000245      0.001349
      5.94093      5.58876     11.59644         0.000286     -0.000468     -0.000415
      6.01778      7.17101      0.07528        -0.000181     -0.000355     -0.000863
      3.12406      4.27229      2.19491        -0.000646     -0.000020      0.000012
      4.82209     10.05047     11.56938         0.000107      0.000264      0.000074
      1.68778      7.75242     13.55613         0.000163     -0.000199     -0.000338
      0.41580      0.19116      0.48604         0.000513     -0.000070     -0.000466
      1.27698      6.43225      1.14880         0.000258     -0.000209     -0.000334
      5.26856      6.63107      2.06884        -0.000257     -0.000203      0.000241
      2.05244      9.71865     12.58769        -0.000225      0.000543      0.000408
      7.23617      2.28570     -0.05099         0.000215      0.000055     -0.000297
      3.36335      8.31824      0.48680         0.000018      0.000105     -0.000185
      6.78581      8.21345     11.54433        -0.000180      0.000092     -0.000062
      6.91124     10.32055     11.49714        -0.000391     -0.000479      0.000425
      3.42842     11.47594     12.11066         0.000309     -0.000754      0.000177
      1.14283      3.92465      2.01567         0.000222     -0.000194     -0.000686
      4.90979      3.37984      1.81280        -0.000682      0.000620      0.000310
      5.01382      7.74171      8.56748         0.001089      0.000718      0.000879
      1.35467      3.37791      5.86556         0.000103      0.000023     -0.000600
      7.16307     10.60764      7.39653         0.000217      0.000178      0.001170
      5.18278      3.96107      5.75890         0.000318     -0.000304     -0.000503
      7.45961      9.99793      4.44844        -0.000242      0.000684      0.000074
      1.48541      8.74598      8.94323         0.000008     -0.000287      0.000062
      3.50675      1.77123      4.61665         0.000093      0.000156     -0.000040
      0.62892      6.60701     11.71117        -0.000565      0.000458      0.000673
      4.66241      7.89242     11.59714         0.000773      0.000346     -0.000105
      5.26632      8.98586      1.10650        -0.000596     -0.000505     -0.001225
      1.89945      8.38668      1.93477        -0.000811     -0.000079     -0.001267
      3.65172     10.31315      7.59736         0.000312     -0.000159      0.001085
      5.14676      8.42092      5.59733         0.000198     -0.000402     -0.000690
      3.33391      5.66152      7.41046         0.000498      0.000979      0.001101
      7.38309      6.35167      7.64862         0.000129     -0.000069      0.000198
      1.77122      8.06056      5.98983        -0.000785      0.000879     -0.001222
      5.21417      3.58207      8.91553        -0.000100      0.000434     -0.000473
      7.27597      5.82734      4.52888        -0.000332     -0.001437     -0.000834
      1.36078      3.94166      9.01384         0.000731      0.000057      0.000487
      3.46647      5.98264      4.06113         0.000147     -0.000404      0.000301
 -----------------------------------------------------------------------------------
    total drift:                                0.000001     -0.005539     -0.000391
```

Strain 5 is ε₂ = 2%.

```
point 1
DAV:  16    -0.875674901729E+03   -0.93260E-06   -0.73733E-07 18630   0.124E-02
   1 F= -.87567490E+03 E0= -.87567490E+03  d E =0.000000E+00
  in kB     -11.01651   -33.99724   -10.70631    -0.47179    -0.28439     0.25487
  largest force 1129.2 meV/Å
point 2
DAV:  14    -0.875793845071E+03    0.21881E-06   -0.83873E-06 24090   0.293E-02
   1 F= -.87579385E+03 E0= -.87579385E+03  d E =0.000000E+00
  in kB      -4.22774   -10.91785    -3.98612    -0.99578    -0.95404    -0.04491
  largest force 99.0 meV/Å
point 3
DAV:  14    -0.875789044417E+03   -0.13687E-05   -0.92102E-06 22635   0.288E-02
   1 F= -.87578904E+03 E0= -.87578904E+03  d E =0.000000E+00
  in kB      -5.32992   -11.28541    -3.58925    -0.50048     0.70461     0.11729
  largest force 176.2 meV/Å
point 4
DAV:  13    -0.875802661688E+03    0.12063E-05   -0.11920E-05 24405   0.314E-02
   1 F= -.87580266E+03 E0= -.87580266E+03  d E =0.000000E+00
  in kB      -4.86845   -12.84297    -4.13870    -0.75281    -0.48902    -0.17758
  largest force 24.0 meV/Å
point 5
DAV:  14    -0.875803570857E+03    0.24973E-06   -0.92003E-07 16560   0.182E-02
   1 F= -.87580357E+03 E0= -.87580357E+03  d E =0.000000E+00
  in kB      -4.87279   -12.83062    -4.07967    -0.76259    -0.21903    -0.02981
  largest force 14.7 meV/Å
point 6
DAV:  14    -0.875803571663E+03   -0.10731E-06   -0.82110E-07 16560   0.166E-02
   1 F= -.87580357E+03 E0= -.87580357E+03  d E =0.000000E+00
  in kB      -4.90478   -12.81617    -4.08695    -0.69839    -0.28141    -0.12375
  largest force 12.1 meV/Å
point 7
DAV:  14    -0.875803721848E+03   -0.17826E-08   -0.11207E-06 16560   0.170E-02
   1 F= -.87580372E+03 E0= -.87580372E+03  d E =0.000000E+00
  in kB      -4.92844   -12.87508    -4.17839    -0.73702    -0.32746    -0.09552
  largest force 10.0 meV/Å
point 8
DAV:  14    -0.875803922597E+03   -0.96436E-07   -0.12145E-06 16560   0.195E-02
   1 F= -.87580392E+03 E0= -.87580392E+03  d E =0.000000E+00
  in kB      -4.75208   -12.83799    -4.14301    -0.79722    -0.35350    -0.11023
  largest force 8.9 meV/Å
point 9
DAV:  14    -0.875803903570E+03    0.26317E-07   -0.69183E-07 16560   0.129E-02
   1 F= -.87580390E+03 E0= -.87580390E+03  d E =0.000000E+00
  in kB      -4.86190   -12.81548    -4.13928    -0.75244    -0.33630    -0.12445
  largest force 9.4 meV/Å
point 10
DAV:  14    -0.875803978705E+03   -0.45962E-07   -0.84463E-07 16560   0.175E-02
   1 F= -.87580398E+03 E0= -.87580398E+03  d E =0.000000E+00
  in kB      -4.82633   -12.78821    -4.15540    -0.75380    -0.32252    -0.09996
  largest force 8.1 meV/Å
point 11
DAV:  14    -0.875803977339E+03   -0.12903E-05   -0.11927E-06 18630   0.191E-02
   1 F= -.87580398E+03 E0= -.87580398E+03  d E =0.000000E+00
  in kB      -4.82609   -12.78889    -4.15366    -0.75322    -0.32156    -0.10159
  largest force 5.2 meV/Å
point 12
DAV:  14    -0.875804124730E+03   -0.83048E-07   -0.15242E-06 16560   0.209E-02
   1 F= -.87580412E+03 E0= -.87580412E+03  d E =0.000000E+00
  in kB      -4.74235   -12.71338    -4.10435    -0.80264    -0.38619    -0.12812
  largest force 16.9 meV/Å
point 13
DAV:  14    -0.875804089741E+03   -0.69129E-07   -0.12575E-06 16560   0.188E-02
   1 F= -.87580409E+03 E0= -.87580409E+03  d E =0.000000E+00
  in kB      -4.78387   -12.81078    -4.16635    -0.78416    -0.33458    -0.11117
  largest force 10.5 meV/Å
point 14
DAV:  14    -0.875803947041E+03   -0.29926E-07   -0.10130E-06 16560   0.177E-02
   1 F= -.87580395E+03 E0= -.87580395E+03  d E =0.000000E+00
  in kB      -4.85993   -12.78377    -4.15251    -0.71978    -0.36023    -0.13776
  largest force 12.3 meV/Å
point 15
DAV:  14    -0.875804144852E+03   -0.14310E-06   -0.12001E-06 16560   0.162E-02
   1 F= -.87580414E+03 E0= -.87580414E+03  d E =0.000000E+00
  in kB      -4.75419   -12.77049    -4.15890    -0.78275    -0.33747    -0.11474
  largest force 8.4 meV/Å
point 16
DAV:  14    -0.875804148485E+03   -0.43656E-09   -0.79078E-07 14535   0.120E-02
   1 F= -.87580415E+03 E0= -.87580415E+03  d E =0.000000E+00
  in kB      -4.75605   -12.73968    -4.13834    -0.76879    -0.34585    -0.12319
  largest force 7.8 meV/Å
point 17
DAV:  14    -0.875804194578E+03   -0.10067E-06   -0.76633E-07 14490   0.102E-02
   1 F= -.87580419E+03 E0= -.87580419E+03  d E =0.000000E+00
  in kB      -4.76703   -12.75628    -4.16177    -0.77961    -0.36094    -0.11804
  largest force 3.8 meV/Å
point 18
DAV:  14    -0.875804194648E+03   -0.12202E-07   -0.10302E-07 14490   0.491E-03
   1 F= -.87580419E+03 E0= -.87580419E+03  d E =0.000000E+00
  in kB      -4.75960   -12.74664    -4.15422    -0.77934    -0.36034    -0.11763
  largest force 3.4 meV/Å
```

The last point's cell, positions and forces are:

```
  volume of cell :      962.74
      direct lattice vectors                 reciprocal lattice vectors
     7.597273100 -0.007096900 -0.089198400     0.131566607 -0.002118808 -0.004904977
     0.146368400  9.242927200 -0.066625200    -0.000191758  0.108014194 -0.024926538
     0.560911900  3.158204000 13.681133600     0.000856856  0.000512200  0.072939990

 POSITION                                       TOTAL-FORCE (eV/Angst)
 -----------------------------------------------------------------------------------
      5.67063      6.42674      0.92375         0.000848      0.000308     -0.000242
      5.67878      5.09706     12.65789        -0.000101      0.000346     -0.000361
      0.66021      1.54729      0.57084         0.000327      0.000187      0.000274
      1.39514      6.09490     -0.04951         0.000685      0.000153     -0.000745
      5.80389      3.80631     12.68764         0.000706      0.000211      0.001750
      5.55880      5.22954      0.50009         0.001094     -0.001165     -0.000406
      4.49466      2.52746     -0.05933        -0.001818      0.001007     -0.000185
      1.68702      1.95824      1.24504        -0.000276      0.000045      0.000406
      6.11159      5.76357     11.65125         0.000023     -0.000407      0.000611
      6.14380      7.35285      0.09444         0.001220      0.000124      0.001016
      3.23765      4.38559      2.16317         0.000471      0.000480     -0.000742
      4.96038     10.23139     11.57965        -0.000074      0.000893      0.000047
      1.74934      7.96802     13.55784         0.000587     -0.000405      0.000324
      0.47743      0.26492      0.47238         0.000866     -0.000300     -0.000617
      1.35754      6.61226      1.12480         0.000903      0.000139      0.000567
      5.35888      6.82172      2.08055        -0.001515      0.000104     -0.000569
      2.15270      9.91324     12.56276         0.000429     -0.000246      0.000861
      7.43314      2.36672     -0.02037        -0.000684      0.000141      0.000800
      3.45787      8.52686      0.43972         0.000224     -0.000598      0.000761
      6.93061      8.39161     11.55535         0.000090      0.000383     -0.001062
      7.05198     10.49759     11.52373         0.000097     -0.000052     -0.000219
      3.53110     11.64876     12.06494         0.000043      0.000281     -0.001068
      1.26661      4.00961      1.98630         0.000303      0.000276     -0.000640
      5.04597      3.53685      1.82635         0.000888      0.000843     -0.000577
      5.06348      7.83367      8.55609         0.000040      0.000703     -0.001184
      1.31425      3.30605      5.86624        -0.001239      0.000566     -0.000646
      7.28805     10.78947      7.43407        -0.001343     -0.001598      0.000733
      5.18217      4.05925      5.79715        -0.000123     -0.001229      0.001343
      7.56481     10.10641      4.48139         0.000363     -0.001225      0.000444
      1.45647      8.85423      8.89028        -0.000406     -0.000210     -0.000461
      3.57379      1.83759      4.62666        -0.001144      0.001480     -0.000226
      0.61674      6.77120     11.73340         0.000985     -0.000379     -0.000873
      4.81007      8.06611     11.61869         0.001017      0.000172      0.000486
      5.36121      9.20741      1.06936         0.000405      0.000151     -0.000802
      1.97170      8.58861      1.87296         0.000452      0.000055     -0.000998
      3.62993     10.41571      7.57783        -0.001292      0.001479      0.000109
      5.20698      8.63213      5.60638        -0.001375      0.003095      0.000572
      3.34877      5.75791      7.42706        -0.000668      0.001070      0.001868
      7.43252      6.41853      7.64734        -0.001499     -0.001203      0.000542
      1.64435      8.04819      5.95802         0.000080     -0.002122     -0.000076
      5.18602      3.47253      8.88215        -0.000751     -0.001509     -0.000315
      7.39601      5.73174      4.51788        -0.000076     -0.001248     -0.001232
      1.32819      4.04878      8.97612        -0.000028     -0.000409      0.000618
      3.59297      6.19517      4.09120         0.001266     -0.000387      0.000114
 -----------------------------------------------------------------------------------
    total drift:                               -0.003381     -0.004997      0.000464
```

Strain 5 reversed is ε₂ = −2%.

```
point 1
DAV:  14    -0.875652319877E+03   -0.12819E-05   -0.94967E-07 18630   0.173E-02
   1 F= -.87565232E+03 E0= -.87565232E+03  d E =0.000000E+00
  in kB       8.15426    35.82790     8.27839     0.61228     0.20108    -0.18496
  largest force 1326.2 meV/Å
point 2
DAV:  16    -0.875751225113E+03    0.13499E-05   -0.25900E-06 21180   0.204E-02
   1 F= -.87575123E+03 E0= -.87575123E+03  d E =0.000000E+00
  in kB       1.13274     8.68864    -0.27346     1.49525     1.08906     0.35840
  largest force 505.1 meV/Å
point 3
DAV:  15    -0.875781497782E+03    0.21533E-06   -0.86678E-06 29775   0.294E-02
   1 F= -.87578150E+03 E0= -.87578150E+03  d E =0.000000E+00
  in kB       1.08617     8.03820    -0.39109     1.00002     0.58394    -0.17161
  largest force 249.2 meV/Å
point 4
DAV:  11    -0.875788669574E+03   -0.27118E-06   -0.21489E-05 27570   0.420E-02
   1 F= -.87578867E+03 E0= -.87578867E+03  d E =0.000000E+00
  in kB       2.05426    11.92909     0.88792     1.12336     0.15597     0.05396
  largest force 71.3 meV/Å
point 5
DAV:  14    -0.875789845208E+03    0.52305E-06   -0.18538E-06 19890   0.237E-02
   1 F= -.87578985E+03 E0= -.87578985E+03  d E =0.000000E+00
  in kB       1.80303    12.14742     0.70553     0.85460     0.20539     0.00100
  largest force 57.3 meV/Å
point 6
DAV:  14    -0.875788991229E+03   -0.22344E-06   -0.11623E-06 17430   0.206E-02
   1 F= -.87578899E+03 E0= -.87578899E+03  d E =0.000000E+00
  in kB       1.65299    11.12600     0.74771     0.93841     0.36356     0.25447
  largest force 39.8 meV/Å
point 7
DAV:  14    -0.875791705310E+03   -0.15111E-06   -0.85261E-06 23850   0.251E-02
   1 F= -.87579171E+03 E0= -.87579171E+03  d E =0.000000E+00
  in kB       1.74576    11.24608     0.64484     0.93216     0.22560    -0.02251
  largest force 15.5 meV/Å
point 8
DAV:  14    -0.875791580667E+03   -0.11155E-06   -0.95944E-07 16560   0.149E-02
   1 F= -.87579158E+03 E0= -.87579158E+03  d E =0.000000E+00
  in kB       1.67168    11.22786     0.67455     0.95915     0.26695     0.12910
  largest force 18.4 meV/Å
point 9
DAV:  14    -0.875791933518E+03   -0.38519E-07   -0.86953E-07 16560   0.140E-02
   1 F= -.87579193E+03 E0= -.87579193E+03  d E =0.000000E+00
  in kB       1.79822    11.53307     0.72613     0.95713     0.26300     0.12074
  largest force 13.4 meV/Å
point 10
DAV:  14    -0.875791895024E+03    0.13970E-07   -0.10052E-06 16560   0.204E-02
   1 F= -.87579190E+03 E0= -.87579190E+03  d E =0.000000E+00
  in kB       1.76926    11.42608     0.69030     0.95588     0.23542     0.03621
  largest force 12.9 meV/Å
point 11
DAV:  14    -0.875791991375E+03   -0.46566E-09   -0.83721E-07 16560   0.155E-02
   1 F= -.87579199E+03 E0= -.87579199E+03  d E =0.000000E+00
  in kB       1.69875    11.29384     0.65237     0.93909     0.24415     0.07116
  largest force 9.5 meV/Å
point 12
DAV:  14    -0.875791935991E+03   -0.46850E-07   -0.10935E-06 16560   0.131E-02
   1 F= -.87579194E+03 E0= -.87579194E+03  d E =0.000000E+00
  in kB       1.78699    11.41612     0.71429     0.98142     0.24922     0.08845
  largest force 12.6 meV/Å
point 13
DAV:  15    -0.875791989907E+03    0.11145E-05   -0.99562E-07 18630   0.167E-02
   1 F= -.87579199E+03 E0= -.87579199E+03  d E =0.000000E+00
  in kB       1.68740    11.28396     0.64031     0.93832     0.24420     0.07146
  largest force 5.5 meV/Å
point 14
DAV:  14    -0.875791894920E+03    0.47134E-07   -0.92411E-07 16560   0.201E-02
   1 F= -.87579189E+03 E0= -.87579189E+03  d E =0.000000E+00
  in kB       1.70539    11.33316     0.64576     0.98378     0.27544     0.04919
  largest force 14.5 meV/Å
point 15
DAV:  14    -0.875792019145E+03   -0.69835E-07   -0.87492E-07 16560   0.135E-02
   1 F= -.87579202E+03 E0= -.87579202E+03  d E =0.000000E+00
  in kB       1.71323    11.34690     0.67036     0.95981     0.26026     0.08852
  largest force 8.6 meV/Å
point 16
DAV:  14    -0.875791996790E+03    0.51550E-07   -0.62835E-07 16335   0.123E-02
   1 F= -.87579200E+03 E0= -.87579200E+03  d E =0.000000E+00
  in kB       1.73039    11.38991     0.69155     0.96442     0.24972     0.05745
  largest force 8.9 meV/Å
point 17
DAV:  14    -0.875791995488E+03   -0.48778E-07   -0.62345E-07 16560   0.151E-02
   1 F= -.87579200E+03 E0= -.87579200E+03  d E =0.000000E+00
  in kB       1.77758    11.37444     0.72071     0.97069     0.26225     0.06558
  largest force 4.8 meV/Å
point 18
DAV:  14    -0.875792022439E+03   -0.76718E-07   -0.83276E-07 16110   0.128E-02
   1 F= -.87579202E+03 E0= -.87579202E+03  d E =0.000000E+00
  in kB       1.77767    11.41579     0.71389     0.96441     0.25513     0.08123
  largest force 6.2 meV/Å
point 19
DAV:  14    -0.875792029345E+03    0.43634E-07   -0.79775E-07 14760   0.141E-02
   1 F= -.87579203E+03 E0= -.87579203E+03  d E =0.000000E+00
  in kB       1.72418    11.37949     0.68360     0.97318     0.26244     0.06735
  largest force 3.5 meV/Å
point 20
DAV:  14    -0.875792029817E+03   -0.15963E-07   -0.12531E-07 14490   0.414E-03
   1 F= -.87579203E+03 E0= -.87579203E+03  d E =0.000000E+00
  in kB       1.71311    11.37086     0.67199     0.97289     0.26263     0.06801
  largest force 2.2 meV/Å
```

The last point's cell, positions and forces are:

```
  volume of cell :      924.98
      direct lattice vectors                 reciprocal lattice vectors
     7.597273100 -0.006818500 -0.089198400     0.131566607 -0.002205290 -0.004904977
     0.146368400  8.880459400 -0.066625200    -0.000191760  0.112422937 -0.024926538
     0.560911900  3.034352800 13.681133600     0.000856856  0.000533106  0.072939990

 POSITION                                       TOTAL-FORCE (eV/Angst)
 -----------------------------------------------------------------------------------
      5.69607      6.09600      0.89826         0.000153     -0.000976     -0.000548
      5.63135      4.85309     12.64732         0.000105     -0.000976      0.001169
      0.59825      1.44547      0.55130         0.000327     -0.000357      0.000338
      1.94673      8.88040     13.59519        -0.000114      0.000381     -0.001271
      5.78287      3.56587     12.73603         0.001316     -0.000766     -0.000283
      5.56363      4.90936      0.46338         0.001370     -0.000739     -0.000045
      4.98105      5.46286     13.57333         0.000351     -0.000959      0.001539
      1.63511      1.86530      1.20677        -0.000518     -0.000375      0.000944
      6.05851      5.47498     11.61428        -0.000644      0.000574      0.000632
      6.15761      7.03029      0.08650         0.000056     -0.000518     -0.000663
      3.19092      4.21330      2.14974         0.000441      0.000070     -0.000549
      4.95598      9.90106     11.57328        -0.000062     -0.000224      0.001322
      1.73304      7.59940     13.50382         0.000252      0.000318     -0.001426
      0.42626      0.16463      0.48257        -0.000707      0.000346      0.001039
      1.33400      6.32195      1.10847         0.000377      0.000304     -0.000232
      5.40148      6.47276      2.07062        -0.002072     -0.000481     -0.000485
      2.16197      9.56265     12.55138        -0.000408      0.001058     -0.000335
      7.35984      2.25191     -0.03908         0.000964      0.000139     -0.001688
      3.45964      8.16854      0.52200        -0.000384      0.000769     -0.000377
      6.92146      8.07143     11.53136        -0.000302      0.000186     -0.000873
      7.04135     10.18279     11.51221         0.000074     -0.000114      0.000898
      3.55624     11.31250     12.13903         0.000613      0.000135      0.000410
      1.20784      3.89304      1.98759         0.001478     -0.000238     -0.001413
      4.97912      3.31194      1.84763        -0.001693      0.000326     -0.000150
      5.10045      7.55610      8.57766         0.000175      0.000644      0.001286
      1.37259      3.28769      5.85626        -0.000134     -0.000930     -0.000245
      7.31049     10.40370      7.39925         0.000730     -0.000562      0.000958
      5.25573      3.86697      5.76797        -0.000872      0.000508     -0.000321
      7.57983      9.78288      4.44371        -0.000221     -0.000153      0.000631
      1.48729      8.56133      8.95196         0.000388     -0.000893     -0.000248
      3.55558      1.71906      4.62029        -0.001548      0.000193     -0.000803
      0.61326      6.46806     11.70846         0.000105      0.000068      0.000726
      4.79471      7.74049     11.60726         0.000090     -0.000363     -0.000330
      5.37217      8.79987      1.16075        -0.000065      0.000225     -0.000001
      1.95720      8.25435      1.93248        -0.000227     -0.000465     -0.000075
      3.67957     10.05423      7.58834         0.001174      0.000933      0.000556
      5.27864      8.24402      5.60845        -0.000590     -0.000610      0.001038
      3.37709      5.53394      7.41057        -0.000473      0.000998     -0.000201
      7.49435      6.21149      7.65075        -0.000746     -0.000240     -0.000189
      1.73365      7.86697      5.99143        -0.000885      0.000808     -0.000972
      5.24729      3.44614      8.90622        -0.000270      0.000649     -0.000041
      7.39080      5.65486      4.51302         0.000877      0.000354      0.000635
      1.37401      3.85588      9.01297         0.000700      0.000566     -0.000373
      3.55097      5.92308      4.11095         0.000818      0.000386      0.000013
 -----------------------------------------------------------------------------------
    total drift:                               -0.001855      0.002625     -0.002545
```

Strain 6 is ε₃ = 2%.

```
point 1
DAV:  26    -0.875698662299E+03    0.14528E-06   -0.23831E-06 20655   0.207E-02
   1 F= -.87569866E+03 E0= -.87569866E+03  d E =0.000000E+00
  in kB      -8.93921   -10.59217   -29.86032    -0.09278    -0.11525     2.51157
  largest force 1177.4 meV/Å
point 2
DAV:  13    -0.875698661528E+03    0.54736E-06   -0.19466E-06 20835   0.217E-02
   1 F= -.87569866E+03 E0= -.87569866E+03  d E =0.000000E+00
  in kB      -9.01299   -10.66121   -29.93365    -0.09351    -0.11369     2.51059
  largest force 1177.3 meV/Å
point 3
DAV:  13    -0.875826247325E+03   -0.12853E-05   -0.19790E-05 23445   0.358E-02
   1 F= -.87582625E+03 E0= -.87582625E+03  d E =0.000000E+00
  in kB      -2.95579    -3.53140    -5.89288     0.17709    -0.42929     0.17935
  largest force 86.5 meV/Å
point 4
DAV:  14    -0.875831097943E+03    0.12538E-05   -0.13277E-05 31590   0.273E-02
   1 F= -.87583110E+03 E0= -.87583110E+03  d E =0.000000E+00
  in kB      -2.89228    -3.55153    -7.40867     0.17915     0.00592     0.06923
  largest force 59.9 meV/Å
point 5
DAV:  10    -0.875832616213E+03   -0.98597E-07   -0.19063E-05 35460   0.364E-02
   1 F= -.87583262E+03 E0= -.87583262E+03  d E =0.000000E+00
  in kB      -3.16359    -3.97249    -8.12781     0.18086    -0.26143     0.02306
  largest force 21.0 meV/Å
point 6
DAV:  14    -0.875832836476E+03    0.10261E-06   -0.98922E-07 16560   0.160E-02
   1 F= -.87583284E+03 E0= -.87583284E+03  d E =0.000000E+00
  in kB      -3.18366    -3.93203    -7.85931     0.21331    -0.13131     0.25346
  largest force 29.0 meV/Å
point 7
DAV:  14    -0.875833115910E+03    0.40018E-08   -0.89582E-07 16560   0.177E-02
   1 F= -.87583312E+03 E0= -.87583312E+03  d E =0.000000E+00
  in kB      -3.11177    -3.87790    -7.68896     0.19916    -0.13895     0.12574
  largest force 9.5 meV/Å
point 8
DAV:  14    -0.875833080399E+03   -0.83754E-07   -0.11843E-06 16560   0.186E-02
   1 F= -.87583308E+03 E0= -.87583308E+03  d E =0.000000E+00
  in kB      -3.13081    -3.89437    -7.68061     0.21904    -0.16472     0.10631
  largest force 9.4 meV/Å
point 9
DAV:  14    -0.875833141421E+03   -0.67070E-07   -0.72008E-07 16560   0.152E-02
   1 F= -.87583314E+03 E0= -.87583314E+03  d E =0.000000E+00
  in kB      -3.13024    -3.89774    -7.73620     0.21948    -0.13119     0.14725
  largest force 8.0 meV/Å
point 10
DAV:  14    -0.875833162970E+03   -0.93758E-07   -0.94700E-07 16560   0.160E-02
   1 F= -.87583316E+03 E0= -.87583316E+03  d E =0.000000E+00
  in kB      -3.11569    -3.93611    -7.70972     0.22647    -0.12399     0.18391
  largest force 19.1 meV/Å
point 11
DAV:  14    -0.875833190341E+03   -0.12980E-07   -0.86622E-07 16380   0.144E-02
   1 F= -.87583319E+03 E0= -.87583319E+03  d E =0.000000E+00
  in kB      -3.10535    -3.87721    -7.66103     0.22442    -0.13759     0.11878
  largest force 5.0 meV/Å
point 12
DAV:  15    -0.875833190934E+03    0.20338E-06   -0.10850E-06 18630   0.164E-02
   1 F= -.87583319E+03 E0= -.87583319E+03  d E =0.000000E+00
  in kB      -3.13067    -3.90065    -7.68858     0.22188    -0.13539     0.11745
  largest force 3.9 meV/Å
point 13
DAV:  14    -0.875833192686E+03   -0.34357E-07   -0.32468E-07 16560   0.741E-03
   1 F= -.87583319E+03 E0= -.87583319E+03  d E =0.000000E+00
  in kB      -3.11740    -3.88905    -7.67700     0.22287    -0.13653     0.11851
  largest force 4.0 meV/Å
```

The last point's cell, positions and forces are:

```
  volume of cell :      962.74
      direct lattice vectors                 reciprocal lattice vectors
     7.597273100 -0.006957700 -0.090982400     0.131566607 -0.002161184 -0.004808801
     0.146368400  9.061693300 -0.067957700    -0.000191759  0.110174478 -0.024437782
     0.560911900  3.096278400 13.954756300     0.000856856  0.000522444  0.071509794

 POSITION                                       TOTAL-FORCE (eV/Angst)
 -----------------------------------------------------------------------------------
      5.66210      6.25865      0.88906        -0.000421     -0.002063     -0.002475
      5.64716      4.97765     12.94131        -0.000450     -0.000501      0.001183
      0.62476      1.50292      0.59224        -0.000656      0.000591      0.000743
      1.94575      9.06215     13.88957        -0.000204     -0.001001     -0.000612
      5.79216      3.68812     12.98749         0.000621     -0.002021     -0.000310
      5.49370      5.07675      0.43681        -0.001822      0.000138     -0.000850
      4.43992      2.46697     -0.06765        -0.001580     -0.000857      0.002036
      1.63527      1.92503      1.28244        -0.000147     -0.000608      0.000475
      6.08557      5.63514     11.93125         0.001162      0.000854     -0.003304
      6.13896      7.19049      0.07206         0.000229     -0.000201     -0.000157
      3.18916      4.30400      2.20065        -0.000353     -0.000240      0.000288
      4.95774     10.06629     11.82868         0.000024     -0.000217     -0.000559
      1.72402      7.77990     13.81742        -0.000026     -0.000001     -0.000560
      0.45770      0.21866      0.50290         0.000311     -0.000589     -0.000406
      1.33897      6.46976      1.11675        -0.000001      0.000164      0.000839
      5.39397      6.62532      2.06455        -0.000736      0.001479      0.003589
      2.16269      9.72423     12.82976         0.000541      0.000289     -0.001520
      7.39783      2.30707     -0.02416         0.000038     -0.000011      0.000871
      3.45801      8.34781      0.48245         0.000173     -0.000490     -0.000070
      6.93384      8.23439     11.78294         0.000403      0.000288     -0.001336
      7.04511     10.34512     11.77720        -0.000448      0.000141     -0.002037
      3.54302     11.47861     12.37290        -0.000123     -0.000271     -0.000300
      1.21931      3.97826      2.02266        -0.001832      0.000041      0.000650
      4.98467      3.46198      1.84375        -0.000167     -0.000754     -0.000231
      5.09690      7.69076      8.74366         0.000852      0.000479      0.000949
      1.37375      3.31581      5.96570         0.001262      0.000033      0.000162
      7.34922     10.63655      7.54583         0.000604     -0.000527     -0.000325
      5.23969      3.93857      5.90598         0.000546     -0.000547      0.000255
      7.57006      9.95698      4.59047         0.000353      0.001016     -0.000229
      1.46522      8.69434      9.05262         0.000809     -0.000860      0.001346
      3.57829      1.76680      4.73396         0.001063     -0.000024     -0.000230
      0.61130      6.61048     12.00892        -0.000494      0.000811     -0.000061
      4.81471      7.90168     11.84293         0.000505      0.000728      0.000891
      5.36973      8.99968      1.11358         0.000735      0.001158     -0.001079
      1.97051      8.40969      1.91203         0.000741      0.001077      0.000354
      3.65942     10.19324      7.69566         0.000744      0.000469      0.000352
      5.26996      8.42439      5.75074         0.000675      0.000071      0.000470
      3.40290      5.63699      7.54261         0.000471      0.000341     -0.000940
      7.46570      6.32143      7.75968         0.000083      0.000963      0.000201
      1.68945      7.96100      6.08458         0.001062     -0.000515     -0.000014
      5.19879      3.41210      9.02376        -0.001217      0.000207      0.000620
      7.39104      5.68530      4.61960        -0.001045      0.000329      0.000920
      1.36547      3.97391      9.11156        -0.000609      0.000427      0.000097
      3.59163      6.08816      4.26276        -0.001674      0.000204      0.000312
 -----------------------------------------------------------------------------------
    total drift:                               -0.000407     -0.004916     -0.000736
```

Strain 6 reversed is ε₃ = −2%.

```
point 1
DAV:  13    -0.875681352740E+03    0.69912E-06   -0.18382E-06 20940   0.206E-02
   1 F= -.87568135E+03 E0= -.87568135E+03  d E =0.000000E+00
  in kB       6.04759     8.34323    30.95690     0.08728    -0.01809    -3.00762
  largest force 1365.7 meV/Å
point 2
DAV:  14    -0.875806872588E+03    0.22315E-06   -0.18334E-05 26805   0.291E-02
   1 F= -.87580687E+03 E0= -.87580687E+03  d E =0.000000E+00
  in kB       0.00707     0.49618     5.74444    -0.38714     0.46876    -0.41830
  largest force 219.6 meV/Å
point 3
DAV:  14    -0.875820024671E+03    0.18369E-05   -0.86312E-06 29715   0.305E-02
   1 F= -.87582002E+03 E0= -.87582002E+03  d E =0.000000E+00
  in kB      -0.11342     0.51551     4.28076    -0.28939     0.29873     0.03661
  largest force 164.0 meV/Å
point 4
DAV:  15    -0.875822937127E+03   -0.14524E-06   -0.11688E-05 31605   0.277E-02
   1 F= -.87582294E+03 E0= -.87582294E+03  d E =0.000000E+00
  in kB       0.45894     1.04379     6.11211    -0.17775    -0.00629    -0.19149
  largest force 45.1 meV/Å
point 5
DAV:  14    -0.875823458877E+03    0.14799E-06   -0.33220E-06 20820   0.265E-02
   1 F= -.87582346E+03 E0= -.87582346E+03  d E =0.000000E+00
  in kB       0.38081     1.23323     6.67173    -0.28273     0.29210    -0.17439
  largest force 56.3 meV/Å
point 6
DAV:  14    -0.875824288171E+03   -0.45948E-07   -0.19230E-05 27780   0.337E-02
   1 F= -.87582429E+03 E0= -.87582429E+03  d E =0.000000E+00
  in kB       0.18157     0.77974     5.91490    -0.16976     0.31302    -0.28708
  largest force 39.0 meV/Å
point 7
DAV:  14    -0.875824719918E+03   -0.50398E-06   -0.98830E-06 24210   0.260E-02
   1 F= -.87582472E+03 E0= -.87582472E+03  d E =0.000000E+00
  in kB       0.07659     0.85564     5.35423    -0.30478    -0.01186    -0.17528
  largest force 34.9 meV/Å
point 8
DAV:  14    -0.875825317736E+03   -0.21247E-06   -0.10574E-06 16560   0.161E-02
   1 F= -.87582532E+03 E0= -.87582532E+03  d E =0.000000E+00
  in kB       0.24206     0.96098     5.85753    -0.29023     0.16850    -0.15743
  largest force 16.9 meV/Å
point 9
DAV:  14    -0.875825195704E+03   -0.13963E-06   -0.11041E-06 16560   0.185E-02
   1 F= -.87582520E+03 E0= -.87582520E+03  d E =0.000000E+00
  in kB       0.40260     1.02316     6.11350    -0.26001     0.14442    -0.25951
  largest force 34.0 meV/Å
point 10
DAV:  14    -0.875825678451E+03   -0.63017E-07   -0.11348E-06 16560   0.178E-02
   1 F= -.87582568E+03 E0= -.87582568E+03  d E =0.000000E+00
  in kB       0.32068     0.89987     5.87779    -0.30860     0.11936    -0.21879
  largest force 26.0 meV/Å
point 11
DAV:  14    -0.875825275540E+03   -0.22010E-07   -0.74985E-07 16560   0.134E-02
   1 F= -.87582528E+03 E0= -.87582528E+03  d E =0.000000E+00
  in kB       0.25564     1.05407     5.50890    -0.26492     0.03367    -0.14601
  largest force 34.4 meV/Å
point 12
DAV:  16    -0.875825677183E+03   -0.84490E-06   -0.84850E-07 18630   0.139E-02
   1 F= -.87582568E+03 E0= -.87582568E+03  d E =0.000000E+00
  in kB       0.30723     0.89037     5.86560    -0.30941     0.12165    -0.22003
  largest force 24.3 meV/Å
point 13
DAV:  14    -0.875825781566E+03    0.20329E-06   -0.92125E-07 16560   0.152E-02
   1 F= -.87582578E+03 E0= -.87582578E+03  d E =0.000000E+00
  in kB       0.26075     1.00642     5.84224    -0.29680     0.00148    -0.22327
  largest force 7.7 meV/Å
point 14
DAV:  14    -0.875825851472E+03    0.24665E-08   -0.99130E-07 16560   0.163E-02
   1 F= -.87582585E+03 E0= -.87582585E+03  d E =0.000000E+00
  in kB       0.27144     1.00048     5.80212    -0.29751     0.08457    -0.17996
  largest force 11.5 meV/Å
point 15
DAV:  14    -0.875825781604E+03    0.13418E-06   -0.55495E-07 16560   0.404E-02
   1 F= -.87582578E+03 E0= -.87582578E+03  d E =0.000000E+00
  in kB       0.28747     1.02222     5.77852    -0.32097     0.10331    -0.21344
  largest force 7.2 meV/Å
point 16
DAV:  14    -0.875825882868E+03   -0.38846E-07   -0.10498E-06 16560   0.145E-02
   1 F= -.87582588E+03 E0= -.87582588E+03  d E =0.000000E+00
  in kB       0.33589     1.03304     5.80485    -0.29866     0.02546    -0.22719
  largest force 10.5 meV/Å
point 17
DAV:  14    -0.875825851799E+03   -0.56280E-07   -0.92756E-07 16560   0.136E-02
   1 F= -.87582585E+03 E0= -.87582585E+03  d E =0.000000E+00
  in kB       0.26600     0.99796     5.82514    -0.31362     0.06756    -0.19407
  largest force 8.4 meV/Å
point 18
DAV:  14    -0.875825831463E+03   -0.19791E-07   -0.96379E-07 16560   0.146E-02
   1 F= -.87582583E+03 E0= -.87582583E+03  d E =0.000000E+00
  in kB       0.30540     1.01406     5.78276    -0.31085     0.09594    -0.22213
  largest force 6.2 meV/Å
point 19
DAV:  14    -0.875825893587E+03   -0.11550E-06   -0.12121E-06 16470   0.141E-02
   1 F= -.87582589E+03 E0= -.87582589E+03  d E =0.000000E+00
  in kB       0.28449     0.99616     5.77588    -0.31553     0.07098    -0.22088
  largest force 8.5 meV/Å
point 20
DAV:  14    -0.875825853907E+03   -0.90367E-08   -0.93393E-07 16560   0.128E-02
   1 F= -.87582585E+03 E0= -.87582585E+03  d E =0.000000E+00
  in kB       0.25286     0.99994     5.80511    -0.29950     0.05554    -0.19848
  largest force 9.4 meV/Å
point 21
DAV:  14    -0.875825853207E+03    0.56702E-07   -0.56387E-07 16560   0.150E-02
   1 F= -.87582585E+03 E0= -.87582585E+03  d E =0.000000E+00
  in kB       0.35821     1.06524     5.83040    -0.31569     0.09822    -0.21343
  largest force 6.2 meV/Å
point 22
DAV:  14    -0.875825854188E+03   -0.11358E-07   -0.10676E-07 14490   0.401E-03
   1 F= -.87582585E+03 E0= -.87582585E+03  d E =0.000000E+00
  in kB       0.30668     1.01524     5.77937    -0.31651     0.09857    -0.21385
  largest force 5.3 meV/Å
```

The last point's cell, positions and forces are:

```
  volume of cell :      924.98
      direct lattice vectors                 reciprocal lattice vectors
     7.597273100 -0.006957700 -0.087414400     0.131566607 -0.002161184 -0.005005079
     0.146368400  9.061693300 -0.065292700    -0.000191759  0.110174478 -0.025435243
     0.560911900  3.096278400 13.407510900     0.000856855  0.000522444  0.074428561

 POSITION                                       TOTAL-FORCE (eV/Angst)
 -----------------------------------------------------------------------------------
      5.71141      6.26398      0.93026         0.000066      0.001048     -0.000102
      5.66073      4.96610     12.36200         0.000447      0.000539     -0.000520
      0.63198      1.48566      0.52377         0.001403     -0.001086      0.000290
      1.95578      9.07052     13.33625         0.000586      0.000339     -0.000853
      5.78743      3.67499     12.42895        -0.000818      0.000113      0.000307
      5.63971      5.06230      0.52683         0.001254     -0.001385     -0.000867
      5.03883      5.57745     13.31055         0.000527      0.002692     -0.001534
      1.68523      1.89573      1.15920         0.000128     -0.000654      0.000828
      6.08247      5.60060     11.33494         0.000715     -0.001116     -0.001135
      6.17133      7.19298      0.10685        -0.001712      0.000677     -0.000940
      3.24275      4.29314      2.09213         0.000783     -0.000351      0.000230
      4.96569     10.06982     11.32972        -0.000241     -0.000485     -0.000563
      1.75214      7.78677     13.24180         0.002514     -0.000757     -0.001726
      0.44807      0.20563      0.44283        -0.002802     -0.000418      0.004521
      1.34886      6.46173      1.11631         0.001290     -0.001234      0.000241
      5.36794      6.66905      2.07989        -0.000667      0.001188     -0.000662
      2.15810      9.75083     12.28546        -0.002361      0.001531      0.000512
      7.38944      2.30551     -0.03657         0.001955      0.000068     -0.003040
      3.46322      8.34258      0.48328        -0.000394      0.000390      0.000410
      6.92049      8.22929     11.30460         0.001068     -0.000261     -0.000271
      7.05537     10.33701     11.26050         0.000422      0.000076     -0.001145
      3.55384     11.48947     11.83410         0.000870     -0.000096     -0.000505
      1.26100      3.92004      1.94859         0.000525      0.000422     -0.001021
      5.04317      3.38743      1.82985        -0.000245      0.000628     -0.000479
      5.05568      7.69157      8.39203        -0.000455      0.001117      0.000225
      1.31979      3.30156      5.75716        -0.000093      0.000572      0.000097
      7.25968     10.58863      7.28542        -0.000906     -0.001125      0.002172
      5.20342      3.96922      5.66045        -0.000172      0.000209      0.000460
      7.57279      9.94387      4.33879        -0.000009     -0.000336      0.001713
      1.46417      8.72792      8.78478         0.000778     -0.000567      0.000394
      3.53774      1.78373      4.51704        -0.000382      0.000928      0.000358
      0.62270      6.63127     11.43862         0.000792     -0.000463     -0.000326
      4.79650      7.90826     11.39907         0.000354     -0.000565      0.000332
      5.36702      9.00639      1.11559         0.000159     -0.000624      0.000518
      1.95632      8.42756      1.88919        -0.000711     -0.000771      0.000130
      3.65308     10.25704      7.47016        -0.000169      0.001285     -0.000137
      5.22130      8.44796      5.46100        -0.001441     -0.000021     -0.000343
      3.32728      5.63098      7.29900        -0.000295      0.000878      0.000531
      7.45403      6.32264      7.52629         0.000114     -0.000404     -0.000475
      1.68953      7.96880      5.86185        -0.000818     -0.000766     -0.000116
      5.21954      3.49841      8.77239        -0.000455     -0.000218      0.001013
      7.38739      5.70484      4.40847        -0.001282     -0.000650      0.002017
      1.31434      3.94833      8.88922        -0.000831      0.000705     -0.000054
      3.54872      6.04183      3.97055         0.000509     -0.001052     -0.000486
 -----------------------------------------------------------------------------------
    total drift:                                0.001143     -0.007893     -0.000006
```

### From the stresses to their changes

With a finite basis, VASP's normal stresses carry an offset, which its energies don't, and which falls as one over the volume. It can be read from any strain that changes the volume, provided that both its cells settled and stayed in the same state. Between the two signs, Simpson's rule gives the work per volume as (σ₊ + 4σ₀ + σ₋)·ε/3, and the excess of that over the rise in energy per volume, divided by the change in relative volume, is the offset.

| strain | work (MPa) | rise in energy (MPa) | change in relative volume | offset (GPa) |
| --- | --- | --- | --- | --- |
| 4 | 7.65 | 0.92 | 0.040 | 0.168 |
| 5 | 5.64 | -2.06 | 0.040 | 0.193 |
| 6 | 6.16 | -1.25 | 0.040 | 0.185 |

Their median, 0.185 GPa, times the unstrained volume over the cell's own, is taken off every normal stress from here on. The values span 0.024 GPa. That leaves the unstrained cell with a stress of 0.002 -0.008 -0.002 0.007 -0.003 0.002 GPa.

Strain 1. Less the offset, the relaxed stress is 0.018 0.017 -0.022 0.309 -0.038 -0.011 GPa, and the opposite strain's -0.060 -0.075 -0.050 -0.268 0.049 0.019. Half their difference is 0.039 0.046 0.014 0.289 -0.043 -0.015 GPa. From the first points, with the atoms clamped, it is -0.027 0.035 0.008 1.507 0.015 0.016 GPa. The atoms relaxed away from where the strain put them. Taking half the difference between the two signs, the root mean square and the largest shift of each element are, in mÅ: C 49.9 and 64.2; O 71.0 and 137.2; Sn 60.3 and 104.0; Pb 73.3 and 86.8.

Strain 2. Less the offset, the relaxed stress is 0.012 -0.005 -0.050 -0.029 0.261 -0.042 GPa, and the opposite strain's -0.006 -0.032 -0.006 0.062 -0.238 0.049. Half their difference is 0.009 0.014 -0.022 -0.046 0.250 -0.045 GPa. From the first points, with the atoms clamped, it is 0.005 -0.033 -0.412 0.015 1.069 -0.022 GPa. The atoms relaxed away from where the strain put them. Taking half the difference between the two signs, the root mean square and the largest shift of each element are, in mÅ: C 27.0 and 43.7; O 34.2 and 57.6; Sn 39.5 and 76.5; Pb 63.3 and 84.6.

Strain 3. Less the offset, the relaxed stress is 0.068 0.088 -0.031 -0.003 -0.045 0.529 GPa, and the opposite strain's -0.083 -0.160 0.040 0.025 0.049 -0.559. Half their difference is 0.076 0.124 -0.035 -0.014 -0.047 0.544 GPa. From the first points, with the atoms clamped, it is -0.056 0.077 0.014 0.016 -0.021 1.377 GPa. The atoms relaxed away from where the strain put them. Taking half the difference between the two signs, the root mean square and the largest shift of each element are, in mÅ: C 37.3 and 50.5; O 43.1 and 101.3; Sn 41.7 and 72.3; Pb 44.9 and 69.6.

Strain 4. Less the offset, the relaxed stress is 0.778 0.270 0.159 0.024 0.003 0.019 GPa, and the opposite strain's -0.752 -0.399 -0.184 -0.026 -0.006 -0.082. Half their difference is 0.765 0.335 0.171 0.025 0.004 0.051 GPa. From the first points, with the atoms clamped, it is 2.256 0.966 0.758 -0.017 0.002 -0.035 GPa. The atoms relaxed away from where the strain put them. Taking half the difference between the two signs, the root mean square and the largest shift of each element are, in mÅ: C 37.9 and 56.6; O 41.9 and 77.1; Sn 57.1 and 133.6; Pb 97.0 and 129.9.

Strain 5. Less the offset, the relaxed stress is 0.294 1.093 0.234 0.036 0.012 0.078 GPa, and the opposite strain's -0.360 -1.326 -0.256 -0.026 -0.007 -0.097. Half their difference is 0.327 1.210 0.245 0.031 0.009 0.088 GPa. From the first points, with the atoms clamped, it is 0.962 3.495 0.953 0.024 -0.022 0.054 GPa. The atoms relaxed away from where the strain put them. Taking half the difference between the two signs, the root mean square and the largest shift of each element are, in mÅ: C 35.0 and 44.0; O 39.7 and 61.6; Sn 44.9 and 83.7; Pb 54.5 and 75.7.

Strain 6. Less the offset, the relaxed stress is 0.130 0.207 0.586 0.014 -0.012 -0.022 GPa, and the opposite strain's -0.220 -0.290 -0.767 -0.010 0.021 0.032. Half their difference is 0.175 0.249 0.677 0.012 -0.017 -0.027 GPa. From the first points, with the atoms clamped, it is 0.753 0.950 3.045 0.005 -0.276 0.009 GPa. The atoms relaxed away from where the strain put them. Taking half the difference between the two signs, the root mean square and the largest shift of each element are, in mÅ: C 32.5 and 46.1; O 38.6 and 91.5; Sn 37.1 and 55.9; Pb 62.6 and 74.5.

### Checks

The energies give a second estimate of each strain's stiffness, ε·Cε/|ε|², which owes nothing to the stresses. It can be much noisier, since the number of plane waves changes in steps with the cell, and so is only a check against gross errors. The sag is the work done on a cell, by the trapezoid rule, less its rise in energy, as a mean over the two signs. It is near zero if the response is linear, and large if the atoms or electrons fell into another state.

| strain | stiffness from the stresses (GPa) | from the energies (GPa) | mean sag (meV/atom) | largest shift of an atom (mÅ) | largest stress that the fit misses (GPa) |
| --- | --- | --- | --- | --- | --- |
| 1 | 9.6 | 9.6 | 0.002 | 181.0 | 0.001 |
| 2 | 8.3 | 8.3 | 0.003 | 92.6 | 0.001 |
| 3 | 18.1 | 18.2 | -0.005 | 128.1 | 0.002 |
| 4 | 38.3 | 38.3 | -0.001 | 163.1 | 0.004 |
| 5 | 60.5 | 60.5 | 0.000 | 102.8 | 0.004 |
| 6 | 33.8 | 33.8 | 0.000 | 101.6 | 0.002 |

To test the strain's size, strain 3 was repeated at half of it.

For ε₆ = 1.5%, the points were:

```
point 1
DAV:  14    -0.875838397034E+03   -0.32532E-06   -0.14062E-06 19050   0.183E-02
   1 F= -.87583840E+03 E0= -.87583840E+03  d E =0.000000E+00
  in kB      -1.46763    -1.96773    -1.82387    -6.99895    -0.15447     0.13039
  largest force 403.6 meV/Å
point 2
DAV:  14    -0.875854552570E+03    0.14643E-05   -0.43605E-06 21540   0.214E-02
   1 F= -.87585455E+03 E0= -.87585455E+03  d E =0.000000E+00
  in kB      -2.41120    -2.55317    -1.69194    -2.33409     0.00200     0.17648
  largest force 62.8 meV/Å
point 3
DAV:  15    -0.875854973515E+03    0.59911E-06   -0.75817E-06 27825   0.256E-02
   1 F= -.87585497E+03 E0= -.87585497E+03  d E =0.000000E+00
  in kB      -2.15193    -2.17568    -1.82514    -2.36035    -0.04984     0.28562
  largest force 47.6 meV/Å
point 4
DAV:  12    -0.875856729676E+03   -0.17724E-05   -0.20221E-05 38985   0.304E-02
   1 F= -.87585673E+03 E0= -.87585673E+03  d E =0.000000E+00
  in kB      -2.02029    -2.29481    -1.57423    -2.80795    -0.06782     0.20943
  largest force 14.6 meV/Å
point 5
DAV:  14    -0.875856609440E+03   -0.14034E-05   -0.60717E-07 16560   0.199E-02
   1 F= -.87585661E+03 E0= -.87585661E+03  d E =0.000000E+00
  in kB      -2.07129    -2.16755    -1.49476    -2.78063    -0.05590     0.20312
  largest force 24.7 meV/Å
point 6
DAV:  14    -0.875857052696E+03   -0.40468E-06   -0.23630E-06 16995   0.181E-02
   1 F= -.87585705E+03 E0= -.87585705E+03  d E =0.000000E+00
  in kB      -2.09354    -2.30369    -1.65649    -2.70809    -0.02286     0.22644
  largest force 8.2 meV/Å
point 7
DAV:  14    -0.875856049232E+03    0.60150E-07   -0.64186E-07 16560   0.112E-02
   1 F= -.87585605E+03 E0= -.87585605E+03  d E =0.000000E+00
  in kB      -2.07208    -2.40511    -1.66475    -2.71476    -0.05554     0.33663
  largest force 22.8 meV/Å
point 8
DAV:  14    -0.875856982112E+03   -0.50932E-09   -0.81043E-07 16560   0.165E-02
   1 F= -.87585698E+03 E0= -.87585698E+03  d E =0.000000E+00
  in kB      -2.09219    -2.34355    -1.65233    -2.73564    -0.04520     0.25837
  largest force 15.4 meV/Å
point 9
DAV:  14    -0.875857031220E+03    0.16489E-06   -0.61802E-07 16560   0.134E-02
   1 F= -.87585703E+03 E0= -.87585703E+03  d E =0.000000E+00
  in kB      -2.10430    -2.32972    -1.65410    -2.74599    -0.06411     0.24322
  largest force 6.7 meV/Å
point 10
DAV:  14    -0.875857092772E+03    0.44754E-07   -0.87836E-07 16560   0.164E-02
   1 F= -.87585709E+03 E0= -.87585709E+03  d E =0.000000E+00
  in kB      -2.12051    -2.32386    -1.66150    -2.71229    -0.00559     0.23521
  largest force 9.1 meV/Å
point 11
DAV:  14    -0.875857093794E+03   -0.11795E-05   -0.12692E-06 16380   0.161E-02
   1 F= -.87585709E+03 E0= -.87585709E+03  d E =0.000000E+00
  in kB      -2.15687    -2.38467    -1.72540    -2.71593    -0.01234     0.23671
  largest force 23.0 meV/Å
point 12
DAV:  14    -0.875857031955E+03   -0.14785E-05   -0.10965E-06 18630   0.187E-02
   1 F= -.87585703E+03 E0= -.87585703E+03  d E =0.000000E+00
  in kB      -2.10974    -2.33645    -1.66087    -2.74597    -0.06278     0.24248
  largest force 6.9 meV/Å
point 13
DAV:  14    -0.875857009932E+03   -0.80370E-07   -0.75218E-07 16560   0.125E-02
   1 F= -.87585701E+03 E0= -.87585701E+03  d E =0.000000E+00
  in kB      -2.18704    -2.35777    -1.67464    -2.65860    -0.02674     0.23153
  largest force 11.0 meV/Å
point 14
DAV:  14    -0.875857109563E+03   -0.87879E-07   -0.11066E-06 16560   0.165E-02
   1 F= -.87585711E+03 E0= -.87585711E+03  d E =0.000000E+00
  in kB      -2.16078    -2.36322    -1.68216    -2.71612    -0.03738     0.22643
  largest force 8.9 meV/Å
point 15
DAV:  14    -0.875857083498E+03   -0.17957E-07   -0.88085E-07 16470   0.121E-02
   1 F= -.87585708E+03 E0= -.87585708E+03  d E =0.000000E+00
  in kB      -2.13914    -2.31279    -1.65973    -2.72492    -0.02785     0.25069
  largest force 9.9 meV/Å
point 16
DAV:  14    -0.875857047183E+03   -0.79854E-07   -0.74708E-07 16560   0.159E-02
   1 F= -.87585705E+03 E0= -.87585705E+03  d E =0.000000E+00
  in kB      -2.12525    -2.32158    -1.65038    -2.67309    -0.01269     0.24546
  largest force 7.8 meV/Å
point 17
DAV:  14    -0.875857104579E+03   -0.37049E-07   -0.80619E-07 16560   0.150E-02
   1 F= -.87585710E+03 E0= -.87585710E+03  d E =0.000000E+00
  in kB      -2.18078    -2.34133    -1.66573    -2.69601    -0.01909     0.22591
  largest force 7.2 meV/Å
point 18
DAV:  14    -0.875857092195E+03   -0.40549E-07   -0.88281E-07 16290   0.116E-02
   1 F= -.87585709E+03 E0= -.87585709E+03  d E =0.000000E+00
  in kB      -2.12757    -2.33806    -1.68364    -2.72702    -0.02449     0.25949
  largest force 10.1 meV/Å
point 19
DAV:  14    -0.875857078234E+03    0.28747E-07   -0.78400E-07 16470   0.925E-03
   1 F= -.87585708E+03 E0= -.87585708E+03  d E =0.000000E+00
  in kB      -2.16610    -2.33477    -1.65508    -2.69336    -0.03158     0.24238
  largest force 9.9 meV/Å
point 20
DAV:  14    -0.875857092028E+03   -0.12871E-07   -0.65593E-07 16560   0.147E-02
   1 F= -.87585709E+03 E0= -.87585709E+03  d E =0.000000E+00
  in kB      -2.19466    -2.35954    -1.69925    -2.70179    -0.02392     0.23384
  largest force 7.9 meV/Å
point 21
DAV:  14    -0.875857102286E+03    0.20227E-08   -0.89367E-07 16560   0.138E-02
   1 F= -.87585710E+03 E0= -.87585710E+03  d E =0.000000E+00
  in kB      -2.13928    -2.32037    -1.66108    -2.72375    -0.03818     0.24527
  largest force 7.6 meV/Å
point 22
DAV:  14    -0.875857030875E+03    0.17637E-07   -0.87746E-07 16560   0.143E-02
   1 F= -.87585703E+03 E0= -.87585703E+03  d E =0.000000E+00
  in kB      -2.10204    -2.32791    -1.65342    -2.74560    -0.06482     0.24469
  largest force 10.7 meV/Å
point 23
DAV:  14    -0.875857031365E+03   -0.14676E-07   -0.14334E-07 14490   0.425E-03
   1 F= -.87585703E+03 E0= -.87585703E+03  d E =0.000000E+00
  in kB      -2.10909    -2.33473    -1.65966    -2.74560    -0.06377     0.24412
  largest force 7.5 meV/Å
```

For ε₆ = −1.5%, the points were:

```
point 1
DAV:  15    -0.875838880051E+03    0.88491E-06   -0.10547E-06 18630   0.144E-02
   1 F= -.87583888E+03 E0= -.87583888E+03  d E =0.000000E+00
  in kB      -2.03998    -1.16343    -1.69251     6.87849     0.00790    -0.08617
  largest force 382.5 meV/Å
point 2
DAV:  14    -0.875854641459E+03    0.19611E-05   -0.16500E-05 30330   0.264E-02
   1 F= -.87585464E+03 E0= -.87585464E+03  d E =0.000000E+00
  in kB      -1.28968    -0.95406    -1.98329     2.27308    -0.19834    -0.13894
  largest force 57.1 meV/Å
point 3
DAV:  14    -0.875850115991E+03    0.33558E-06   -0.55401E-06 26835   0.261E-02
   1 F= -.87585012E+03 E0= -.87585012E+03  d E =0.000000E+00
  in kB      -1.22553    -1.23364    -2.04595     2.13146    -0.16808    -0.29585
  largest force 164.0 meV/Å
point 4
DAV:  14    -0.875856907193E+03    0.13891E-05   -0.30698E-06 21465   0.245E-02
   1 F= -.87585691E+03 E0= -.87585691E+03  d E =0.000000E+00
  in kB      -1.39234    -0.93296    -1.82767     2.82403    -0.04096    -0.25532
  largest force 34.9 meV/Å
point 5
DAV:  14    -0.875857049272E+03   -0.10170E-06   -0.97843E-07 16560   0.160E-02
   1 F= -.87585705E+03 E0= -.87585705E+03  d E =0.000000E+00
  in kB      -1.45055    -1.07033    -2.05645     2.89779    -0.11958    -0.12770
  largest force 28.2 meV/Å
point 6
DAV:  14    -0.875857098437E+03   -0.11891E-06   -0.88665E-07 16560   0.159E-02
   1 F= -.87585710E+03 E0= -.87585710E+03  d E =0.000000E+00
  in kB      -1.57400    -1.23203    -2.15034     2.76449    -0.14975    -0.20060
  largest force 16.4 meV/Å
point 7
DAV:  14    -0.875857242299E+03   -0.49840E-08   -0.68452E-07 16560   0.143E-02
   1 F= -.87585724E+03 E0= -.87585724E+03  d E =0.000000E+00
  in kB      -1.51746    -1.13232    -2.01695     2.66991    -0.16006    -0.25441
  largest force 21.6 meV/Å
point 8
DAV:  14    -0.875857272896E+03   -0.25786E-07   -0.81607E-07 16560   0.130E-02
   1 F= -.87585727E+03 E0= -.87585727E+03  d E =0.000000E+00
  in kB      -1.48711    -1.05042    -2.03945     2.75725    -0.15938    -0.26295
  largest force 11.7 meV/Å
point 9
DAV:  14    -0.875857304610E+03   -0.64181E-07   -0.91201E-07 16560   0.141E-02
   1 F= -.87585730E+03 E0= -.87585730E+03  d E =0.000000E+00
  in kB      -1.51845    -1.07637    -2.07885     2.81136    -0.14531    -0.22433
  largest force 10.6 meV/Å
point 10
DAV:  14    -0.875857262422E+03   -0.54089E-07   -0.86015E-07 16560   0.166E-02
   1 F= -.87585726E+03 E0= -.87585726E+03  d E =0.000000E+00
  in kB      -1.50811    -1.10235    -2.07245     2.75131    -0.19751    -0.26011
  largest force 10.6 meV/Å
point 11
DAV:  14    -0.875857338489E+03   -0.69340E-07   -0.83340E-07 16560   0.147E-02
   1 F= -.87585734E+03 E0= -.87585734E+03  d E =0.000000E+00
  in kB      -1.47496    -1.05725    -2.01870     2.72983    -0.15304    -0.23579
  largest force 11.3 meV/Å
point 12
DAV:  14    -0.875857320967E+03   -0.65964E-07   -0.81249E-07 16560   0.128E-02
   1 F= -.87585732E+03 E0= -.87585732E+03  d E =0.000000E+00
  in kB      -1.49989    -1.07588    -2.07867     2.75500    -0.19800    -0.22956
  largest force 8.7 meV/Å
point 13
DAV:  15    -0.875857322334E+03    0.47674E-06   -0.93403E-07 18630   0.159E-02
   1 F= -.87585732E+03 E0= -.87585732E+03  d E =0.000000E+00
  in kB      -1.51670    -1.09008    -2.09673     2.75283    -0.19787    -0.23017
  largest force 6.7 meV/Å
point 14
DAV:  14    -0.875857265158E+03   -0.52321E-07   -0.95820E-07 16560   0.142E-02
   1 F= -.87585727E+03 E0= -.87585727E+03  d E =0.000000E+00
  in kB      -1.52484    -1.12398    -2.08807     2.75299    -0.12456    -0.23017
  largest force 11.9 meV/Å
point 15
DAV:  14    -0.875857352339E+03    0.23158E-06   -0.72789E-07 16560   0.154E-02
   1 F= -.87585735E+03 E0= -.87585735E+03  d E =0.000000E+00
  in kB      -1.49826    -1.07189    -2.08111     2.75538    -0.17653    -0.23839
  largest force 3.7 meV/Å
point 16
DAV:  14    -0.875857351892E+03   -0.19223E-07   -0.10938E-07 14625   0.456E-03
   1 F= -.87585735E+03 E0= -.87585735E+03  d E =0.000000E+00
  in kB      -1.51156    -1.08505    -2.09411     2.75560    -0.17740    -0.23837
  largest force 2.4 meV/Å
```

Less the offset, the relaxed stress is 0.026 0.048 -0.019 0.006 -0.024 0.275 GPa, and the opposite strain's -0.034 -0.077 0.024 0.018 0.024 -0.276. Half their difference is 0.030 0.062 -0.022 -0.006 -0.024 0.275 GPa. Doubled, that is 0.060 0.125 -0.043 -0.011 -0.048 0.550 GPa, against the whole strain's 0.076 0.124 -0.035 -0.014 -0.047 0.544. The difference has a part of 0.0077 GPa that is common to the three normal stresses, and at most 0.0087 GPa besides. The first is read as noise in the pressure, which any strain would have, and over a normal strain of 2% it is 0.39 GPa in a constant. The second holds noise as well as any curvature, and over the whole strain's smallest component, 3%, it is 0.29 GPa.

### The tensor

A least-squares fit of a tensor with the crystal's symmetry to all these stresses has 15 to spare. It leaves at most 0.18 GPa unexplained in a constant, and a standard deviation of 0.11 GPa. With the atoms relaxed it is, in GPa:

```
    38.3     16.5      8.7      1.3      0.3      2.5
    16.5     60.5     12.3      1.5      0.5      4.2
     8.7     12.3     33.8      0.5     -0.8     -1.2
     1.3      1.5      0.5      9.6     -1.5     -0.5
     0.3      0.5     -0.8     -1.5      8.3     -1.5
     2.5      4.2     -1.2     -0.5     -1.5     18.1
```

With the atoms clamped it is:

```
   112.8     48.2     37.8     -0.9      0.1     -1.8
    48.2    174.7     47.6      1.2     -1.1      2.6
    37.8     47.6    152.2      0.2    -13.8      0.5
    -0.9      1.2      0.2     50.2      0.5      0.5
     0.1     -1.1    -13.8      0.5     35.6     -0.7
    -1.8      2.6      0.5      0.5     -0.7     45.9
```

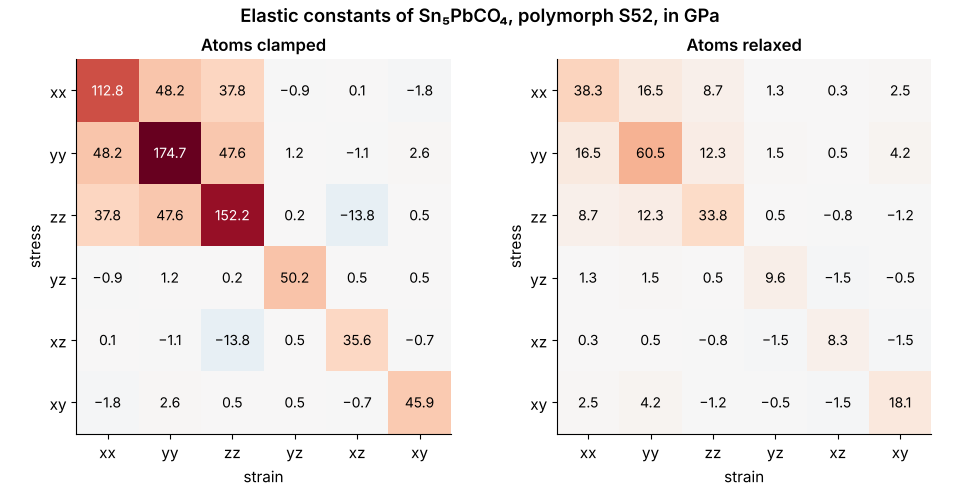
The elastic constants of polymorph S52 in GPa, with the atoms carried along by the strain (left) and after they relax (right). The atoms' own relaxation lowers the six diagonal constants by 60 to 81%.

The error bar of a constant is taken as the root of the summed squares of the fit's scatter and the change with the size of the strain, which is √(0.11² + 0.29²) = 0.31 GPa. A constant with an index of 1, 2 or 3 also has the noise in the pressure, which makes √(0.31² + 0.39²) = 0.49 GPa. It covers those alone, as far as the runs here test them. It leaves out the k-mesh, which wasn't tested, the cutoff, the Fourier grids, the limit on forces, the stress left in the unstrained cell, the functional's error and the effect of temperature.

A crystal is mechanically stable if every strain costs energy, which needs all six eigenvalues to be positive in Kelvin's form, where each shear's row and column is multiplied by √2. They are 13.9, 21.0, 26.3, 30.3, 37.5 and 75.8 GPa. It is mechanically stable, since the tensor's least eigenvalue is 13.9 GPa, for a strain in the proportions ε₁ = −0.07, ε₂ = −0.05, ε₃ = 0.1, ε₄ = 0.63, ε₅ = 1, ε₆ = 0.21. This tests uniform strains only. The atoms relax within each strained cell's own size and symmetry, so an unstable vibration need not show.

In 3 of the 15 cells the relaxation stopped above the limit on forces, at up to 8 meV/Å.

### A polycrystal's moduli

The compliance is the tensor's inverse. In 1/TPa it is:

```
   30.73    -6.96    -5.44    -3.23    -2.33    -3.32
   -6.96    19.99    -5.70    -2.59    -2.67    -4.35
   -5.44    -5.70    33.30     0.85     4.60     4.76
   -3.23    -2.59     0.85   108.25    20.69     5.71
   -2.33    -2.67     4.60    20.69   126.90    12.59
   -3.32    -4.35     4.76     5.71    12.59    58.16
```

Voigt's bound gives every grain the same strain. With A = C₁₁ + C₂₂ + C₃₃ = 132.6, B = C₁₂ + C₁₃ + C₂₃ = 37.5 and D = C₄₄ + C₅₅ + C₆₆ = 36.1 GPa, the bulk modulus is (A + 2B)/9 = 23.1 GPa and the shear modulus (A − B + 3D)/15 = 13.5 GPa. Reuss's bound gives every grain the same stress. The same sums of the compliance are A′ = 84.02, B′ = -18.11 and D′ = 293.30 per TPa, so the bulk modulus is 1/(A′ + 2B′) = 20.9 GPa and the shear modulus 15/(4A′ − 4B′ + 3D′) = 11.6 GPa.

Hill's means of the two bounds are K = 22.0 GPa and G = 12.6 GPa. Young's modulus is then 9KG/(3K + G) = 31.7 GPa, and Poisson's ratio (3K − 2G)/(6K + 2G) = 0.260. The universal index of anisotropy comes from the ratios of the bounds, as 5 × 13.548/11.642 + 23.074/20.918 − 6 = 0.92, where an isotropic solid has 0.

Pugh's ratio K/G is 1.75. The larger it is, the more easily the crystal shears for its resistance to compression.

### How it depends on direction

Written with four indices, C_ijkl is the entry of Voigt's matrix, and S_ijkl is that of the compliance above, halved for each of its two pairs of indices that is a shear. Along a unit vector n, Young's modulus is 1/(S_ijkl n_i n_j n_k n_l), and the linear compressibility, by which a pressure shortens that direction, is S_ijkk n_i n_j. The shear modulus and Poisson's ratio also depend on a second direction at right angles, so the table has their ranges. The squares of the three sound speeds are the eigenvalues of C_ijkl n_j n_l over the density. The directions are those of the conventional cell.

| direction | Young's modulus (GPa) | linear compressibility (1/TPa) | shear modulus (GPa) | Poisson's ratio | sound speeds (km/s) |
| --- | --- | --- | --- | --- | --- |
| [1 0 0] | 32.5 | 18.32 | 7.8 to 17.9 | 0.14 to 0.26 | 1.15, 1.71, 2.50 |
| [0 1 0] | 50.3 | 7.32 | 9.1 to 17.4 | 0.24 to 0.39 | 1.24, 1.70, 3.15 |
| [0 0 1] | 27.9 | 20.32 | 7.5 to 10.9 | 0.17 to 0.27 | 1.14, 1.38, 2.35 |
| [1 1 0] | 52.6 | 10.59 | 7.3 to 15.4 | 0.13 to 0.31 | 1.11, 1.59, 3.13 |
| [1 −1 0] | 37.6 | 13.18 | 10.5 to 15.6 | 0.05 to 0.45 | 1.31, 1.61, 2.76 |
| [1 0 1] | 20.3 | 19.38 | 11.5 to 13.0 | 0.21 to 0.39 | 1.39, 1.56, 2.19 |
| [1 0 −1] | 27.4 | 20.38 | 8.6 to 12.0 | 0.13 to 0.31 | 1.25, 1.42, 2.34 |
| [0 1 1] | 26.1 | 13.03 | 9.2 to 16.1 | 0.19 to 0.47 | 1.29, 1.65, 2.60 |
| [0 1 −1] | 27.4 | 21.64 | 8.7 to 12.3 | 0.12 to 0.29 | 1.32, 1.47, 2.31 |
| [1 1 1] | 21.6 | 13.12 | 11.8 to 16.9 | 0.23 to 0.49 | 1.40, 1.61, 2.60 |
| [1 1 −1] | 23.2 | 20.72 | 11.4 to 14.2 | 0.05 to 0.46 | 1.39, 1.64, 2.29 |
| [1 −1 1] | 26.5 | 21.20 | 8.8 to 13.2 | 0.07 to 0.37 | 1.27, 1.47, 2.32 |
| [1 −1 −1] | 30.0 | 14.53 | 8.9 to 14.7 | 0.17 to 0.39 | 1.30, 1.57, 2.56 |

Over all directions, given as Cartesian unit vectors, Young's modulus runs from 19.5 GPa along (0.57, 0.33, 0.76) to 56.3 GPa along (0.42, 0.91, 0.00), and the linear compressibility runs from 6.74 per TPa along (0.13, 0.98, 0.16) to 22.56 per TPa along (0.01, -0.16, 0.99). The shear modulus runs from 7.1 to 17.9 GPa, and Poisson's ratio from 0.03 to 0.54.

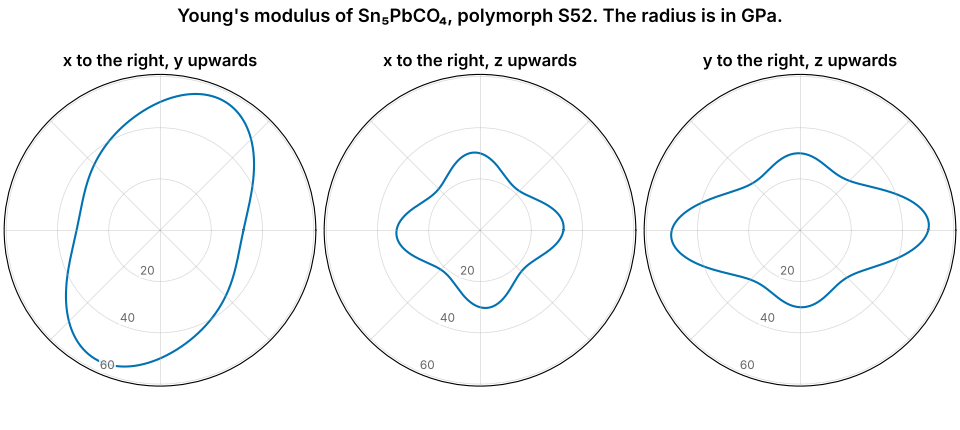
Young's modulus of polymorph S52 along each direction in the three Cartesian planes. An isotropic solid would give three equal circles. Over all directions, in these planes or not, it runs from 19.5 to 56.3 GPa.

### Sound and the Debye temperature

With the standard atomic masses, the cell's 3507.03 u in 943.86 Å³ make a density ρ of 6.170 g/cm³. In a polycrystal the longitudinal speed is √((K + 4G/3)/ρ) = 2.507 km/s and the transverse √(G/ρ) = 1.429 km/s. With these as v_l and v_t, Debye's mean speed is v = [(2/v_t³ + 1/v_l³)/3]^(−1/3) = 1.588 km/s. Averaging the single crystal's own 1/v³ over directions gives 1.560 km/s instead. With 44 atoms in the cell, Debye's wave number is k_D = (6π² N/V)^(1/3) = 1.4028 per Å, and the Debye temperature is ħ k_D v/k_B = 170 K. It governs the lattice's heat capacity at low temperatures, and ignores the optical branches.

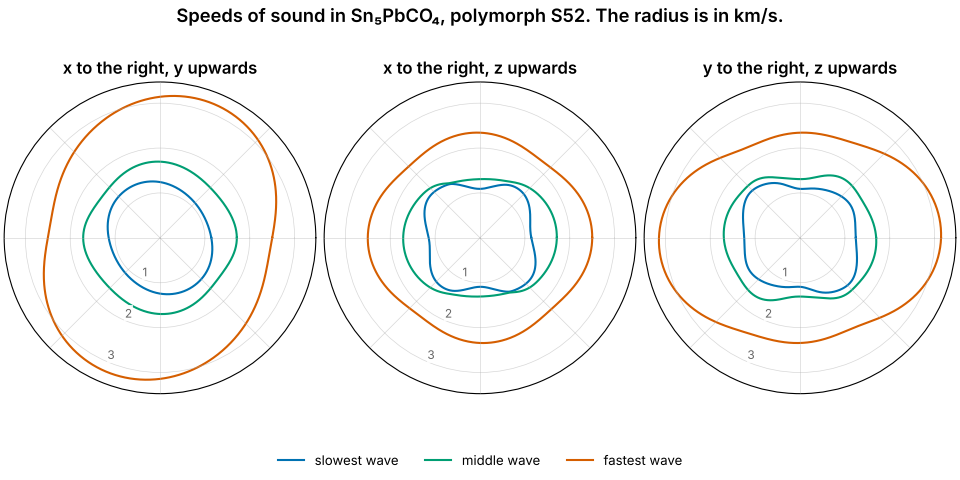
The phase speeds of the three sound waves of polymorph S52 along each direction in the three Cartesian planes. In these planes the slowest falls to 1.09 km/s, and the fastest reaches 3.21 km/s.

For error bars, the working above was repeated on 1,000 tensors. In each, every independent constant was shifted by a Gaussian draw with a standard deviation of 0.31 GPa. The noise in the pressure, 0.39 GPa, was drawn once for all the constants whose indices are both at most 3, and separately for each that has one such index. Half the range that holds the middle 68% of the results gives K = 22.0 ± 0.4 GPa, G = 12.6 ± 0.2 GPa, a Young's modulus of 31.7 ± 0.3 GPa, a Poisson's ratio of 0.260 ± 0.005, a longitudinal speed of 2.51 ± 0.02 km/s, a transverse speed of 1.43 ± 0.01 km/s and a Debye temperature of 170 ± 1 K. These leave out the uncertainty of Hill's mean itself, which the bounds put within ±1.1 GPa for K and ±1.0 GPa for G.

### Films

A film that is held to a substrate has an equal strain e in its plane and no stress on its faces. Its energy per volume is M e², where M is the plane's biaxial modulus, and its strain along the normal is proportional to e. The tensor gives these for the low-index planes:

| plane | biaxial modulus (GPa) | normal strain over e | energy at a misfit of 2% (meV/atom) |
| --- | --- | --- | --- |
| (1 0 0) | 51.1 | -0.66 | 2.7 |
| (0 1 0) | 37.9 | -0.54 | 2.0 |
| (0 0 1) | 58.6 | -0.63 | 3.1 |
| (1 1 0) | 46.8 | -0.44 | 2.5 |
| (1 0 1) | 46.2 | -0.86 | 2.5 |
| (1 0 −1) | 46.9 | -0.87 | 2.5 |
| (1 −1 0) | 48.3 | -0.56 | 2.6 |
| (0 1 1) | 34.6 | -0.63 | 1.9 |
| (0 1 −1) | 38.6 | -0.77 | 2.1 |
| (1 1 1) | 40.0 | -0.62 | 2.1 |
| (1 1 −1) | 43.0 | -0.73 | 2.3 |
| (1 −1 1) | 50.2 | -0.62 | 2.7 |
| (1 −1 −1) | 45.0 | -0.66 | 2.4 |

### How far to trust it

These are the constants of a perfect crystal at 0 K without vibrations. Warming usually softens a crystal, and pores soften a polycrystal much more. No error bar here covers the functional's own error.

## Compression and biaxial strain of Sn5PbCO4, polymorph S52

The elastic constants hold for small strains. These calculations go further, to see how the crystal stiffens under pressure, which of its bonds give way, and what it would cost to hold it to a substrate.

### The set-up

The settings and the unstrained structure are those of the elastic constants: VASP with plane waves up to 600 eV and r²SCAN+rVV10, in a cell of 44 atoms with a 6×5×3 k-mesh. In this calculation the cell at rest has no gap, so every cell's levels are filled by linear tetrahedra, whether or not its distortion opens one. There is no spin polarisation or spin–orbit coupling. Normal stresses first have the finite basis's offset taken off, which the strained cells put at 0.185 GPa, with tension positive, times the unstrained volume over the cell's own. The unstrained cell keeps a stress of 0.002 -0.008 -0.002 0.007 -0.003 0.002 GPa, with tension positive and in the order xx, yy, zz, yz, xz, xy. All pressures, stresses and energies here are counted from the unstrained cell's. A relaxation starts from a guess in the open learned potential PET-OMat, as far as that stays near the start, and DFT takes it to forces under 10 meV/Å, or 20 after eight points. One that doesn't get there may end by repeating its best geometry. For each point the listings have VASP's last cycle, its energy in eV and its stress, and then the largest force. The stress is in kbar, in the order xx, yy, zz, xy, yz, zx, and is positive in compression, so a tenth of the mean of the first three is a pressure in GPa. The unstrained cell's last point was:

```
DAV:  14    -0.875869372545E+03   -0.59517E-08   -0.88090E-08 14490   0.449E-03
   1 F= -.87586937E+03 E0= -.87586937E+03  d E =0.000000E+00
  in kB      -1.87592    -1.76957    -1.83530    -0.01895    -0.06967     0.02507
```

### Under pressure

At each pressure the cell and the atoms relax to the least enthalpy, E + PV. The cell keeps its atoms and whatever symmetry it has, so a transition that needs a larger or less symmetric one would not show. Space groups are those found within 0.01 Å.

At a target of 0.75 GPa the points were:

```
point 1
DAV:  15    -0.875512651896E+03    0.20244E-05   -0.10687E-06 18630   0.164E-02
   1 F= -.87551265E+03 E0= -.87551265E+03  d E =0.000000E+00
  in kB       4.75491     3.40186     1.48887     2.33044    -1.28632    -1.31069
  largest force 575.5 meV/Å
point 2
DAV:  13    -0.875657838687E+03    0.10724E-05   -0.10214E-05 26955   0.373E-02
   1 F= -.87565784E+03 E0= -.87565784E+03  d E =0.000000E+00
  in kB       6.60003     4.64372     4.43755     1.45098    -0.03530    -0.45124
  largest force 230.8 meV/Å
point 3
DAV:  14    -0.875733684463E+03   -0.11409E-05   -0.56606E-06 23550   0.313E-02
   1 F= -.87573368E+03 E0= -.87573368E+03  d E =0.000000E+00
  in kB       6.44737     4.96351     4.27153     0.26620     0.09445     0.32067
  largest force 129.7 meV/Å
point 4
DAV:  14    -0.875760897243E+03    0.17282E-05   -0.18851E-05 30060   0.409E-02
   1 F= -.87576090E+03 E0= -.87576090E+03  d E =0.000000E+00
  in kB       4.49113     4.03255     4.66477    -0.82088    -0.44901    -0.51755
  largest force 487.7 meV/Å
point 5
DAV:  14    -0.875765299946E+03   -0.45725E-06   -0.12820E-05 24885   0.323E-02
   1 F= -.87576530E+03 E0= -.87576530E+03  d E =0.000000E+00
  in kB       6.58600     6.45045     7.14252    -0.06716     0.64722     1.27985
  largest force 766.2 meV/Å
point 6
DAV:  14    -0.875785277089E+03    0.72502E-06   -0.16617E-05 31725   0.282E-02
   1 F= -.87578528E+03 E0= -.87578528E+03  d E =0.000000E+00
  in kB       6.00597     4.79848     4.71189    -0.27292    -0.66162     0.70781
  largest force 350.1 meV/Å
point 7
DAV:  15    -0.875734575218E+03   -0.42461E-06   -0.90897E-06 25815   0.261E-02
   1 F= -.87573458E+03 E0= -.87573458E+03  d E =0.000000E+00
  in kB       3.91307     7.38030     5.97384    -0.71171     0.22626    -2.08861
  largest force 1334.5 meV/Å
point 8
DAV:  14    -0.875790569798E+03    0.12748E-05   -0.95021E-06 27060   0.320E-02
   1 F= -.87579057E+03 E0= -.87579057E+03  d E =0.000000E+00
  in kB       5.57788     5.53485     5.49300    -0.09989    -0.13275     0.00297
  largest force 91.0 meV/Å
point 9
DAV:  11    -0.875796787762E+03   -0.19639E-05   -0.12019E-05 24900   0.347E-02
   1 F= -.87579679E+03 E0= -.87579679E+03  d E =0.000000E+00
  in kB       5.28227     6.17314     5.91582    -0.04237    -0.01346    -0.37012
  largest force 132.6 meV/Å
point 10
DAV:  12    -0.875799198406E+03   -0.80989E-06   -0.13065E-05 30870   0.308E-02
   1 F= -.87579920E+03 E0= -.87579920E+03  d E =0.000000E+00
  in kB       5.53719     5.66398     5.25094    -0.40088    -0.56630     0.03502
  largest force 170.5 meV/Å
point 11
DAV:  13    -0.875799196914E+03   -0.11400E-05   -0.20478E-06 20820   0.233E-02
   1 F= -.87579920E+03 E0= -.87579920E+03  d E =0.000000E+00
  in kB       5.44631     5.56419     5.15647    -0.39636    -0.58292     0.02757
  largest force 167.7 meV/Å
point 12
DAV:  12    -0.875795126675E+03    0.81101E-06   -0.99336E-06 25125   0.331E-02
   1 F= -.87579513E+03 E0= -.87579513E+03  d E =0.000000E+00
  in kB       5.67596     5.19568     5.63932     0.23796    -0.30455     0.04062
  largest force 95.3 meV/Å
point 13
DAV:  13    -0.875799796522E+03   -0.48155E-06   -0.42622E-06 22920   0.331E-02
   1 F= -.87579980E+03 E0= -.87579980E+03  d E =0.000000E+00
  in kB       5.59032     5.86825     5.70279    -0.06004     0.03110     0.00240
  largest force 42.3 meV/Å
point 14
DAV:  11    -0.875801646036E+03   -0.12781E-05   -0.98100E-06 29085   0.325E-02
   1 F= -.87580165E+03 E0= -.87580165E+03  d E =0.000000E+00
  in kB       5.62137     5.64068     5.58064     0.01978    -0.10117     0.01799
  largest force 13.2 meV/Å
```

The last point's cell, positions and forces are:

```
  volume of cell :      913.70
      direct lattice vectors                 reciprocal lattice vectors
     7.487272293  0.006685290 -0.084443506     0.133505385 -0.002422198 -0.005033188
     0.162024159  9.019704019 -0.042996311    -0.000386914  0.110753596 -0.025537868
     0.565852814  3.116971211 13.509226109     0.000833284  0.000337359  0.073910743

 POSITION                                       TOTAL-FORCE (eV/Angst)
 -----------------------------------------------------------------------------------
      5.59770      6.21094      0.90453         0.002232     -0.003247     -0.005932
      5.55983      4.97239     12.46257        -0.001157      0.000471     -0.000839
      0.60297      1.46667      0.55591        -0.003659      0.004985     -0.000917
      1.34737      5.93579     -0.03232         0.000546     -0.003227     -0.002398
      5.70512      3.68303     12.53097         0.000788      0.002315     -0.000851
      5.43727      5.02762      0.46338         0.004177      0.008367      0.009344
      4.91876      5.57274     13.40503        -0.000272     -0.001117     -0.003215
      1.62992      1.88089      1.22603         0.003166      0.002152      0.002462
      5.98345      5.61207     11.43984         0.001170     -0.000439      0.000302
      6.07531      7.14030      0.09428         0.000711     -0.000635      0.001584
      3.14349      4.25718      2.16590         0.003075      0.000528     -0.001975
      4.88382     10.06303     11.42445        -0.001035      0.001087      0.001537
      1.70635      7.77023     13.38019         0.000281      0.001819      0.000344
      0.41910      0.18594      0.47648         0.001336     -0.006788     -0.006320
      1.30894      6.41622      1.15804        -0.001368      0.001525      0.000467
      5.32056      6.58602      2.08001         0.000022     -0.005291      0.005803
      2.10869      9.73653     12.42736        -0.000549     -0.001634     -0.000483
      7.26577      2.29455     -0.03611        -0.002825      0.002885      0.004366
      3.41522      8.28816      0.51667        -0.001106     -0.000510     -0.000905
      6.84255      8.22640     11.39008         0.000353     -0.000995     -0.000470
      6.97187     10.33188     11.34471        -0.001035      0.000767     -0.001989
      3.49221     11.48508     11.97206         0.000716      0.000638     -0.001058
      1.15875      3.90679      2.00295        -0.003626     -0.000601     -0.000551
      4.93800      3.36274      1.82092         0.002505     -0.003365      0.000294
      5.04795      7.71302      8.48309        -0.000177     -0.004684     -0.002164
      1.36258      3.37636      5.80155        -0.000857     -0.001074      0.000841
      7.21907     10.57637      7.34587        -0.000300      0.000512     -0.001128
      5.22286      3.96265      5.68711         0.002507      0.002858     -0.001348
      7.51891      9.97988      4.40034        -0.005031      0.002267     -0.001085
      1.53089      8.72838      8.88260        -0.000774      0.002556     -0.002399
      3.52200      1.78494      4.55347         0.000444     -0.001428      0.000538
      0.65457      6.61940     11.54529        -0.000702     -0.000766      0.001716
      4.71651      7.90366     11.49372         0.000128      0.000269     -0.000918
      5.32178      8.94984      1.13669        -0.001133      0.000197      0.002145
      1.93841      8.36702      1.95171        -0.001394      0.000756      0.001331
      3.70181     10.29122      7.54972        -0.000203      0.001152      0.001161
      5.19387      8.40147      5.52996         0.001039      0.000540     -0.001294
      3.35152      5.64238      7.34584        -0.002467     -0.003497     -0.001937
      7.44522      6.36070      7.59249         0.000638      0.000326      0.001793
      1.79949      8.04777      5.93746         0.002517      0.000892      0.001399
      5.25409      3.60078      8.83882         0.002511     -0.001906      0.001194
      7.32426      5.84148      4.47834         0.000964     -0.001126      0.000876
      1.36944      3.92988      8.94924        -0.000168     -0.000630     -0.000515
      3.48243      5.96708      4.00819        -0.001988      0.003097      0.001195
 -----------------------------------------------------------------------------------
    total drift:                                0.000590     -0.004911     -0.001262
```

At a target of 2.00 GPa the points were:

```
point 1
DAV:  16    -0.875256589616E+03   -0.16976E-05   -0.81549E-07 18630   0.159E-02
   1 F= -.87525659E+03 E0= -.87525659E+03  d E =0.000000E+00
  in kB      15.20129    13.79199    15.99878     1.74345    -0.29454    -1.34762
  largest force 328.7 meV/Å
point 2
DAV:  14    -0.875361718805E+03   -0.55080E-06   -0.78958E-06 24930   0.292E-02
   1 F= -.87536172E+03 E0= -.87536172E+03  d E =0.000000E+00
  in kB      18.42641    16.72023    16.37729     1.36566     0.05656    -0.30238
  largest force 236.7 meV/Å
point 3
DAV:  14    -0.875407655843E+03    0.57743E-06   -0.51109E-06 21165   0.312E-02
   1 F= -.87540766E+03 E0= -.87540766E+03  d E =0.000000E+00
  in kB      20.08643    18.83956    18.05617     0.73566     0.23423     0.77335
  largest force 227.7 meV/Å
point 4
DAV:  14    -0.875417725348E+03    0.70213E-07   -0.13553E-05 26355   0.397E-02
   1 F= -.87541773E+03 E0= -.87541773E+03  d E =0.000000E+00
  in kB      14.88978    15.40772    16.97934    -1.08455    -0.29274    -1.00108
  largest force 1030.0 meV/Å
point 5
DAV:  15    -0.875441550328E+03    0.11628E-05   -0.27219E-06 22305   0.261E-02
   1 F= -.87544155E+03 E0= -.87544155E+03  d E =0.000000E+00
  in kB      18.87697    18.14367    17.98885    -0.08865     0.11094     0.17140
  largest force 183.2 meV/Å
point 6
DAV:  12    -0.875467621299E+03   -0.18920E-05   -0.64811E-06 24855   0.352E-02
   1 F= -.87546762E+03 E0= -.87546762E+03  d E =0.000000E+00
  in kB      17.90617    17.98231    17.92770     0.03338    -0.07668    -0.23967
  largest force 107.3 meV/Å
point 7
DAV:  12    -0.875471969589E+03   -0.95124E-06   -0.14353E-05 25350   0.366E-02
   1 F= -.87547197E+03 E0= -.87547197E+03  d E =0.000000E+00
  in kB      17.58435    16.73351    17.10309    -0.36186    -0.54087     0.29832
  largest force 242.8 meV/Å
point 8
DAV:  13    -0.875467670306E+03    0.10226E-06   -0.89556E-06 24915   0.309E-02
   1 F= -.87546767E+03 E0= -.87546767E+03  d E =0.000000E+00
  in kB      18.13760    18.33656    18.20674    -0.11438    -0.00954    -0.14558
  largest force 61.8 meV/Å
point 9
DAV:  12    -0.875471050761E+03   -0.79547E-06   -0.41216E-06 21675   0.236E-02
   1 F= -.87547105E+03 E0= -.87547105E+03  d E =0.000000E+00
  in kB      18.07770    17.79639    17.79005    -0.04100    -0.19024     0.17265
  largest force 95.5 meV/Å
point 10
DAV:  12    -0.875477201267E+03   -0.97555E-06   -0.14514E-06 18450   0.277E-02
   1 F= -.87547720E+03 E0= -.87547720E+03  d E =0.000000E+00
  in kB      18.00740    18.04613    18.00831    -0.13076    -0.17551    -0.03477
  largest force 48.2 meV/Å
point 11
DAV:  11    -0.875477155347E+03    0.23143E-06   -0.42097E-06 21165   0.228E-02
   1 F= -.87547716E+03 E0= -.87547716E+03  d E =0.000000E+00
  in kB      17.92817    18.20811    18.07256    -0.10172    -0.15262    -0.00987
  largest force 49.6 meV/Å
point 12
DAV:  16    -0.875477152063E+03   -0.10242E-05   -0.83936E-07 18630   0.134E-02
   1 F= -.87547715E+03 E0= -.87547715E+03  d E =0.000000E+00
  in kB      17.94857    18.21286    18.07613    -0.10355    -0.15711    -0.01221
  largest force 49.4 meV/Å
point 13
DAV:  12    -0.875482223455E+03   -0.11682E-05   -0.77153E-06 27060   0.237E-02
   1 F= -.87548222E+03 E0= -.87548222E+03  d E =0.000000E+00
  in kB      18.20972    18.12056    18.02702    -0.08530    -0.15977     0.09082
  largest force 22.7 meV/Å
point 14
DAV:  11    -0.875479104837E+03    0.73112E-06   -0.64056E-06 24405   0.314E-02
   1 F= -.87547910E+03 E0= -.87547910E+03  d E =0.000000E+00
  in kB      17.97915    18.06784    17.99695    -0.01565    -0.06176     0.00377
  largest force 5.5 meV/Å
```

The last point's cell, positions and forces are:

```
  volume of cell :      875.35
      direct lattice vectors                 reciprocal lattice vectors
     7.326879549  0.027801142 -0.073279018     0.136441594 -0.002841049 -0.005292876
     0.185882367  8.972655165 -0.024497756    -0.000684305  0.111392483 -0.026160045
     0.581153430  3.127579173 13.302390085     0.000750357  0.000189491  0.075097127

 POSITION                                       TOTAL-FORCE (eV/Angst)
 -----------------------------------------------------------------------------------
      5.49976      6.15906      0.89109         0.000900     -0.000771     -0.000284
      5.44848      4.96623     12.23815         0.000132      0.000902     -0.000204
      0.58704      1.43769      0.54310         0.000548      0.000277      0.000369
      1.30846      5.89591      0.00097         0.000271     -0.000403      0.000449
      5.60236      3.67846     12.32329         0.000737     -0.002420      0.000160
      5.30572      4.98505      0.44012         0.000543     -0.000375      0.000807
      4.80563      5.57486     13.17236        -0.001812      0.003246      0.000699
      1.60545      1.84758      1.22430         0.002149      0.002452      0.002253
      5.86218      5.59357     11.20539         0.001069      0.000786     -0.001682
      5.97578      7.09015      0.08835         0.000596      0.001348      0.001532
      3.07093      4.22428      2.14686        -0.001448      0.000348     -0.001684
      4.80167     10.04684     11.23150         0.000391      0.000292      0.000645
      1.68987      7.74151     13.19501         0.000645      0.004475     -0.000241
      0.39421      0.15850      0.46521        -0.000846     -0.000841     -0.002428
      1.26617      6.36485      1.19358         0.000174     -0.000465     -0.001599
      5.25481      6.51870      2.07903         0.001024      0.003002      0.000751
      2.07959      9.71466     12.25793         0.001011     -0.004492      0.002740
      7.09942      2.29050     -0.04641         0.000709     -0.000385      0.000020
      3.36511      8.21716      0.55006         0.000436      0.001538     -0.000154
      6.74809      8.20718     11.19770         0.001459      0.000997      0.001477
      6.88717     10.30994     11.12931         0.001608      0.000154      0.001506
      3.44326     11.47777     11.81159         0.001307      0.000362      0.000080
      1.08541      3.85836      2.01817         0.001269     -0.000209      0.000493
      4.85403      3.30174      1.80127         0.000232      0.000132     -0.000904
      4.98266      7.78374      8.36106        -0.002305     -0.004389     -0.002427
      1.32787      3.44410      5.75319        -0.001118     -0.001739     -0.001889
      7.04811     10.49203      7.29108        -0.000283      0.002688     -0.000543
      5.18444      3.96563      5.60481         0.000397     -0.000082     -0.001853
      7.20956      1.06612      4.34659        -0.000141     -0.003460     -0.000116
      1.62513      8.69626      8.80005        -0.001999      0.000752      0.000067
      3.44597      1.80623      4.46324         0.000294      0.001433      0.000217
      0.74521      6.60779     11.33169        -0.001505      0.000791      0.000829
      4.62270      7.89332     11.34418         0.003023      0.000728     -0.003145
      5.26413      8.88873      1.16135         0.000400      0.000302      0.001873
      1.91347      8.30714      2.00380        -0.000350      0.001016     -0.001130
      3.69303     10.42495      7.48608        -0.000454     -0.003286      0.001004
      5.09787      8.37063      5.42806        -0.001756      0.001067     -0.002068
      3.30402      5.66173      7.29123        -0.003393     -0.001981      0.001199
      7.36300      6.35147      7.51920        -0.002119      0.001454      0.001795
      1.86351      8.11615      5.86416         0.001866     -0.002685      0.001137
      5.28612      3.78744      8.80140        -0.001731     -0.003178      0.000860
      7.18147      5.98300      4.40708        -0.000785     -0.002097      0.001796
      1.41865      3.84975      8.91220        -0.002296      0.000796     -0.000394
      3.37273      5.88446      3.93769         0.001150      0.001918     -0.002016
 -----------------------------------------------------------------------------------
    total drift:                               -0.007599     -0.007141     -0.001207
```

At a target of 4.00 GPa the points were:

```
point 1
DAV:  11    -0.874505485332E+03   -0.21002E-05   -0.12219E-05 24744   0.360E-02
   1 F= -.87450549E+03 E0= -.87450549E+03  d E =0.000000E+00
  in kB      35.51963    34.99790    37.17772     1.47418    -0.12541     0.01146
  largest force 274.3 meV/Å
point 2
DAV:  14    -0.874634166628E+03    0.19501E-05   -0.17012E-05 25332   0.399E-02
   1 F= -.87463417E+03 E0= -.87463417E+03  d E =0.000000E+00
  in kB      38.13623    36.51838    36.35764     1.01603     0.02188     0.60817
  largest force 253.5 meV/Å
point 3
DAV:  14    -0.874640971270E+03   -0.17605E-05   -0.21057E-05 28296   0.382E-02
   1 F= -.87464097E+03 E0= -.87464097E+03  d E =0.000000E+00
  in kB      39.16925    38.59180    38.20632     0.55755     0.51956     0.50177
  largest force 163.0 meV/Å
point 4
DAV:  14    -0.874647423012E+03    0.16385E-07   -0.68789E-06 23328   0.360E-02
   1 F= -.87464742E+03 E0= -.87464742E+03  d E =0.000000E+00
  in kB      37.97502    36.50009    37.73829    -0.44099     0.30324     0.15799
  largest force 361.5 meV/Å
point 5
DAV:  14    -0.874676573131E+03    0.91111E-06   -0.60766E-06 22872   0.350E-02
   1 F= -.87467657E+03 E0= -.87467657E+03  d E =0.000000E+00
  in kB      37.89518    38.67861    38.17902     0.04030    -0.40126    -0.46108
  largest force 179.9 meV/Å
point 6
DAV:  12    -0.874690114953E+03    0.10962E-05   -0.97596E-06 23184   0.372E-02
   1 F= -.87469011E+03 E0= -.87469011E+03  d E =0.000000E+00
  in kB      38.17868    38.04035    37.71579     0.34718    -0.10555     0.38891
  largest force 83.0 meV/Å
point 7
DAV:  13    -0.874685582909E+03   -0.14103E-05   -0.19849E-05 34812   0.520E-02
   1 F= -.87468558E+03 E0= -.87468558E+03  d E =0.000000E+00
  in kB      37.69259    37.63086    37.85820    -0.12846     0.00063    -0.22863
  largest force 119.0 meV/Å
point 8
DAV:  15    -0.874691282797E+03   -0.13604E-05   -0.11252E-05 23292   0.301E-02
   1 F= -.87469128E+03 E0= -.87469128E+03  d E =0.000000E+00
  in kB      38.09120    37.97686    37.98462     0.02120    -0.04468     0.00792
  largest force 35.3 meV/Å
point 9
DAV:  14    -0.874692164778E+03    0.20389E-06   -0.80886E-06 21624   0.243E-02
   1 F= -.87469216E+03 E0= -.87469216E+03  d E =0.000000E+00
  in kB      37.96555    38.02517    38.08369    -0.06862    -0.03694    -0.10929
  largest force 54.7 meV/Å
point 10
DAV:   9    -0.874696399750E+03    0.20950E-05   -0.13406E-05 27456   0.411E-02
   1 F= -.87469640E+03 E0= -.87469640E+03  d E =0.000000E+00
  in kB      37.99095    37.99672    38.02358    -0.04156    -0.13136    -0.00569
  largest force 18.3 meV/Å
```

The last point's cell, positions and forces are:

```
  volume of cell :      832.95
      direct lattice vectors                 reciprocal lattice vectors
     7.162451800  0.029312481 -0.050692443     0.139587795 -0.002913365 -0.005810384
     0.185023361  8.902736245 -0.018917447    -0.000648528  0.112281747 -0.026706051
     0.608227015  3.108257816 13.053452581     0.000541142  0.000151408  0.076546817

 POSITION                                       TOTAL-FORCE (eV/Angst)
 -----------------------------------------------------------------------------------
      5.37441      6.07481      0.86359        -0.002585     -0.005666      0.000806
      5.34536      4.91457     11.98863        -0.002902      0.001290      0.001355
      0.57874      1.40147      0.51043         0.000222      0.001699     -0.001544
      1.27482      5.83473      0.03493        -0.001410     -0.006158     -0.001678
      5.52511      3.63128     12.08787         0.000237     -0.011794      0.000295
      5.13604      4.91493      0.39626        -0.001373      0.003087      0.003195
      4.68700      5.52002     12.91120         0.000141     -0.000186      0.001456
      1.58220      1.80972      1.20989         0.001529     -0.000404     -0.000562
      5.74386      5.53792     10.95012        -0.006206      0.006309     -0.002649
      5.86271      7.00727      0.07992         0.000785      0.002609     -0.005350
      2.98071      4.18465      2.11726         0.001352      0.000068      0.003702
      4.74237      9.96726     10.99367        -0.000890     -0.004430     -0.001356
      1.67726      7.66280     12.97372         0.007136      0.016052      0.005226
      0.38564      0.12307      0.43161        -0.003882     -0.002625     -0.004145
      1.21786      6.30039      1.22384        -0.002364     -0.005123     -0.003123
      5.15911      6.41019      2.06388        -0.003379      0.003456     -0.000565
      2.08763      9.62824     12.04218        -0.002606     -0.008587      0.005674
      7.54411      5.36481     12.98726         0.001397     -0.003965     -0.001204
      3.30831      8.12116      0.58490         0.001138     -0.000699     -0.002900
      6.67685      8.12586     10.96487        -0.003222      0.000547     -0.001803
      6.82259     10.22761     10.88048         0.001862     -0.001920     -0.000375
      3.41896     11.40326     11.61112        -0.008140     -0.002834     -0.004127
      1.00309      3.79023      2.03910         0.007348     -0.003621      0.000785
      4.74123      3.22873      1.78759         0.010319      0.005571      0.002744
      4.92550      7.85645      8.17773        -0.003376     -0.002781      0.002730
      1.30070      3.54406      5.71760        -0.003389     -0.000789      0.000684
      6.89362     10.36857      7.24239        -0.001038     -0.002808      0.000125
      5.13085      3.89672      5.50712        -0.000748      0.002193      0.003772
      7.02692      1.19180      4.26204        -0.004415      0.003596     -0.002322
      1.73104      8.59075      8.66771         0.002056     -0.000917     -0.000276
      3.30332      1.79078      4.34503         0.007487      0.004813      0.000014
      0.88253      6.56915     11.07835        -0.002040     -0.001660      0.002846
      4.55844      7.81412     11.14767         0.002023      0.000032      0.003502
      5.19913      8.79345      1.19214        -0.000888     -0.001166     -0.002519
      1.87151      8.24157      2.04657         0.000793     -0.000831      0.002553
      3.59600     10.50886      7.36789        -0.000352      0.002478      0.001336
      4.97724      8.31329      5.26621         0.004948      0.002223     -0.001624
      3.24463      5.66462      7.23720         0.000028     -0.005577     -0.001933
      7.23066      6.25376      7.40756         0.004249      0.008724     -0.000102
      1.83190      8.13294      5.74127        -0.000502      0.004608     -0.001019
      5.24088      3.86128      8.72653         0.006092      0.002315      0.001595
      6.98437      6.04854      4.28997        -0.001782     -0.000219     -0.001034
      1.46235      3.78262      8.91556        -0.002052      0.000036     -0.002012
      3.25715      5.79879      3.90221        -0.001603      0.003054     -0.000170
 -----------------------------------------------------------------------------------
    total drift:                                0.023073      0.023649      0.000932
```

Together, the points are:

| pressure (GPa) | volume (Å³/atom) | energy (meV/atom) | a, b, c (Å) | space group | Pb–O (Å) | Sn–O (Å) |
| --- | --- | --- | --- | --- | --- | --- |
| 0.000 | 21.451 | 0.00 | 7.5978, 9.0631, 14.0383 | P1 | 2.7149 | 2.1860 |
| 0.750 | 20.766 | 1.54 | 7.4878, 9.0213, 13.8757 | P1 | 2.6356 | 2.1871 |
| 1.999 | 19.894 | 8.87 | 7.3273, 8.9746, 13.6775 | P1 | 2.5903 | 2.1876 |
| 4.008 | 18.931 | 26.66 | 7.1627, 8.9047, 13.4322 | P1 | 2.5686 | 2.1875 |

By 4.01 GPa the crystal's lengths have changed by -4.08% on average, and its mean bond lengths by -5.39% for Pb–O and +0.07% for Sn–O. The columns of bonds follow the same pairs of atoms at every pressure, those that at rest are within 1.2 times an atom's nearest distance and under 1 Å longer than the sum of the covalent radii, or else under 1.1 times that sum, counting only a cation's distances to anions.

The Birch–Murnaghan equation of third order is P = (3K/2)(x⁷ − x⁵)[1 + (3/4)(K′ − 4)(x² − 1)], with x = (V₀/V)^(1/3). With V₀ held at 21.451 Å³/atom, a fit to 4 points gives K = 20.0 ± 0.4 GPa and K′ = 7.81 ± 0.43, where the error bars are the standard errors of the fit. It returns the pressures 0.000 0.736 2.009 4.005 GPa, and misses none by more than 0.014. A single crystal under pressure has the same stress everywhere, so K should equal Reuss's bound from the elastic tensor, which is 20.9 GPa.

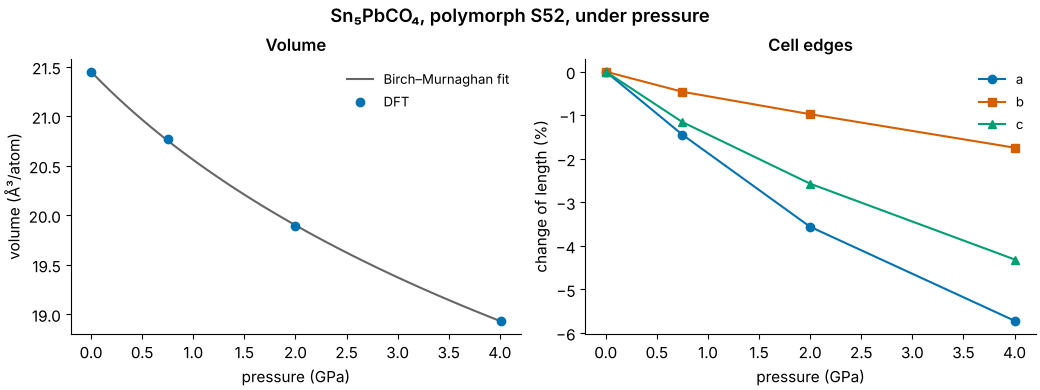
The volume of polymorph S52 against pressure (left), and the change in its cell's edges (right). That is the conventional P1 cell of these runs, whose a, b and c at rest are 7.60, 9.06 and 14.04 Å. At 4.01 GPa the volume is 11.8% smaller than at rest.

### As a strained film

The (0 0 1) planes are the lattice's most widely spaced, with the normal (0.01, 0.01, 1.00), and are the one orientation tried for a film. That plane is stretched or squeezed equally in all directions, as a substrate would hold it, with a positive misfit for a stretch, while the atoms, the thickness and the tilt of the cell's third axis relax. The cell is bulk crystal, with no surface or interface.

At a misfit of -2.0% the points were:

```
point 1
DAV:  16    -0.875392115818E+03   -0.16850E-05   -0.92232E-07 18216   0.143E-02
   1 F= -.87539212E+03 E0= -.87539212E+03  d E =0.000000E+00
  in kB      34.04347    47.64604    16.95526     0.20108    -0.13170    -0.35820
  largest force 1522.7 meV/Å
point 2
DAV:  14    -0.875692604171E+03   -0.11997E-05   -0.11455E-05 24864   0.361E-02
   1 F= -.87569260E+03 E0= -.87569260E+03  d E =0.000000E+00
  in kB      10.41675    14.85842    -1.47591     1.97262     0.37235    -0.19565
  largest force 136.2 meV/Å
point 3
DAV:  17    -0.875675243106E+03    0.78784E-07   -0.10525E-06 18000   0.163E-02
   1 F= -.87567524E+03 E0= -.87567524E+03  d E =0.000000E+00
  in kB       8.48614    12.41674    -3.97001     2.02569    -0.95220    -0.37748
  largest force 268.8 meV/Å
point 4
DAV:  15    -0.875711660888E+03    0.20441E-06   -0.15352E-05 33120   0.328E-02
   1 F= -.87571166E+03 E0= -.87571166E+03  d E =0.000000E+00
  in kB       9.92636    14.57157    -1.64726     1.72057    -0.00204    -0.07851
  largest force 99.0 meV/Å
point 5
DAV:  14    -0.875711301888E+03    0.99326E-06   -0.49270E-06 21456   0.274E-02
   1 F= -.87571130E+03 E0= -.87571130E+03  d E =0.000000E+00
  in kB       9.34336    13.98671    -1.61107     1.83190    -0.33753    -0.40060
  largest force 84.8 meV/Å
point 6
DAV:  13    -0.875715433234E+03    0.44540E-06   -0.51055E-06 24168   0.460E-02
   1 F= -.87571543E+03 E0= -.87571543E+03  d E =0.000000E+00
  in kB       8.96257    14.19284    -2.02301     2.02275    -0.24569    -0.12916
  largest force 70.7 meV/Å
point 7
DAV:  13    -0.875716373279E+03   -0.19016E-06   -0.38477E-06 22068   0.312E-02
   1 F= -.87571637E+03 E0= -.87571637E+03  d E =0.000000E+00
  in kB       9.44169    13.85314    -1.95570     1.93060    -0.12969     0.03867
  largest force 47.1 meV/Å
point 8
DAV:  12    -0.875718439756E+03    0.24449E-06   -0.98878E-06 27264   0.271E-02
   1 F= -.87571844E+03 E0= -.87571844E+03  d E =0.000000E+00
  in kB       9.10238    14.15419    -1.91394     1.88314    -0.19118    -0.17308
  largest force 39.7 meV/Å
point 9
DAV:  11    -0.875718507644E+03    0.78984E-06   -0.12090E-05 27468   0.351E-02
   1 F= -.87571851E+03 E0= -.87571851E+03  d E =0.000000E+00
  in kB       8.99558    13.96162    -1.88765     2.04850    -0.26274    -0.02339
  largest force 27.5 meV/Å
point 10
DAV:  11    -0.875719351087E+03   -0.10668E-05   -0.19488E-05 34572   0.431E-02
   1 F= -.87571935E+03 E0= -.87571935E+03  d E =0.000000E+00
  in kB       9.06522    13.97329    -1.94198     1.90563    -0.17070    -0.11194
  largest force 20.0 meV/Å
point 11
DAV:  12    -0.875719126259E+03   -0.59570E-06   -0.50660E-06 22380   0.229E-02
   1 F= -.87571913E+03 E0= -.87571913E+03  d E =0.000000E+00
  in kB       9.07344    13.91866    -1.92603     2.04941    -0.13489    -0.14090
  largest force 45.6 meV/Å
point 12
DAV:  11    -0.875719776227E+03    0.45326E-06   -0.45625E-06 22116   0.308E-02
   1 F= -.87571978E+03 E0= -.87571978E+03  d E =0.000000E+00
  in kB       8.99867    13.97844    -1.90588     1.94600    -0.17253    -0.10222
  largest force 10.4 meV/Å
```

The last point's cell, positions and forces are:

```
  volume of cell :      917.61
      direct lattice vectors                 reciprocal lattice vectors
     7.445478538 -0.006726470 -0.074565747     0.134256441 -0.002198089 -0.005119807
     0.143679111  8.880604582 -0.045023423    -0.000147772  0.112481087 -0.024901965
     0.578659116  3.068480238 13.856757187     0.000721978  0.000353646  0.072058495

 POSITION                                       TOTAL-FORCE (eV/Angst)
 -----------------------------------------------------------------------------------
      5.56569      6.08254      0.90322        -0.002339     -0.002951      0.001069
      5.52023      4.88432     12.82524        -0.001131     -0.000496      0.000472
      0.57886      1.44024      0.58582         0.000175      0.001425      0.001693
      1.32538      5.82496     -0.03965        -0.000507      0.000627      0.001432
      5.67710      3.59743     12.91394         0.000187     -0.000850      0.000138
      5.39829      4.90233      0.45890        -0.004967      0.004781     -0.000319
      4.86527      5.49442     13.74683        -0.002128      0.001042     -0.002394
      1.58565      1.85911      1.28235        -0.004042      0.000131      0.001141
      5.95135      5.50538     11.79193        -0.001340      0.000699      0.000769
      6.02053      7.01610      0.08704        -0.000091      0.000649      0.001906
      3.10138      4.20624      2.24009        -0.000186     -0.002052      0.000527
      4.85407      9.92718     11.74381        -0.000054      0.001003      0.000022
      1.71940      7.60956     13.72781        -0.001839     -0.002755      0.000134
      0.40297      0.15863      0.51082         0.002533     -0.000547     -0.001841
      1.26415      6.30137      1.15432         0.000342      0.001557      0.004887
      5.31144      6.44984      2.08732         0.002311     -0.005295     -0.008641
      2.09756      9.57958     12.77088         0.001828      0.000463     -0.001223
      7.20783      2.24359     -0.02434         0.000428      0.000472      0.001152
      3.37001      8.14448      0.54825        -0.000076      0.001006      0.000740
      6.81889      8.09681     11.71297         0.000472      0.000685     -0.002583
      6.93958     10.20588     11.68493        -0.003260      0.000029     -0.000830
      3.47417     11.34477     12.34274        -0.001860      0.000877      0.001285
      1.11881      3.89049      2.04891        -0.001985      0.001786      0.001201
      4.87326      3.29450      1.85411        -0.003364      0.001576     -0.001338
      5.04252      7.61241      8.72158         0.000188      0.000318     -0.000686
      1.38947      3.34946      5.94109         0.001241      0.002144      0.000609
      7.17898     10.40328      7.50772         0.002615      0.000415      0.001909
      5.22107      3.88600      5.84573         0.001368     -0.000413      0.000310
      7.46172      9.84272      4.54476         0.001124      0.001430      0.003118
      1.50781      8.58026      9.06945         0.000786     -0.000598      0.000343
      3.52350      1.72528      4.69231        -0.000506      0.001443     -0.000505
      0.65757      6.48976     11.88942         0.000213      0.002082     -0.000367
      4.69424      7.76943     11.76110        -0.001420     -0.001963     -0.002309
      5.27735      8.78359      1.18261         0.002226     -0.000057     -0.001153
      1.90353      8.22141      1.99115         0.000648     -0.000124      0.003085
      3.66987     10.13558      7.70679         0.000238      0.000183     -0.001298
      5.19055      8.23279      5.72771         0.000147      0.000649     -0.001554
      3.35677      5.58077      7.50190         0.002053      0.000216      0.000388
      7.40240      6.23605      7.75489         0.000990     -0.000777     -0.000070
      1.79619      7.95059      6.09088         0.001054     -0.000927     -0.000299
      5.24354      3.55278      9.01647         0.003753     -0.004935     -0.002120
      7.28837      5.76771      4.61154         0.000165      0.001743     -0.000684
      1.40346      3.84440      9.10477         0.002033      0.000398      0.000964
      3.46632      5.87067      4.16743         0.001975     -0.005087      0.000918
 -----------------------------------------------------------------------------------
    total drift:                                0.024609     -0.008820     -0.016711
```

At a misfit of +2.0% the points were:

```
point 1
DAV:  12    -0.875442203814E+03    0.31449E-06   -0.39017E-06 21240   0.260E-02
   1 F= -.87544220E+03 E0= -.87544220E+03  d E =0.000000E+00
  in kB     -30.42749   -41.61771   -17.30342    -0.17815     0.02442     0.38007
  largest force 1279.4 meV/Å
point 2
DAV:  16    -0.875722892831E+03   -0.53430E-06   -0.52951E-06 20685   0.193E-02
   1 F= -.87572289E+03 E0= -.87572289E+03  d E =0.000000E+00
  in kB     -10.51774   -13.28185    -1.10708    -1.39760    -0.10934     0.35602
  largest force 99.6 meV/Å
point 3
DAV:  13    -0.875723866649E+03   -0.14017E-05   -0.83737E-06 22575   0.274E-02
   1 F= -.87572387E+03 E0= -.87572387E+03  d E =0.000000E+00
  in kB     -11.01975   -12.90890    -1.10803    -0.87140     0.05883    -0.49368
  largest force 92.3 meV/Å
point 4
DAV:  13    -0.875733009941E+03   -0.95179E-06   -0.32235E-06 20700   0.301E-02
   1 F= -.87573301E+03 E0= -.87573301E+03  d E =0.000000E+00
  in kB     -11.63960   -14.49410    -2.05282    -1.10201     0.01146     0.19281
  largest force 37.6 meV/Å
point 5
DAV:  11    -0.875737000417E+03    0.10516E-05   -0.38170E-06 23055   0.311E-02
   1 F= -.87573700E+03 E0= -.87573700E+03  d E =0.000000E+00
  in kB     -11.46818   -14.22332    -1.99129    -1.06229     0.00568     0.03335
  largest force 34.5 meV/Å
point 6
DAV:  11    -0.875740022724E+03    0.15012E-05   -0.60740E-06 23595   0.306E-02
   1 F= -.87574002E+03 E0= -.87574002E+03  d E =0.000000E+00
  in kB     -11.07315   -13.69425    -1.76580    -1.07326    -0.03003     0.07047
  largest force 32.8 meV/Å
point 7
DAV:  11    -0.875743724001E+03    0.10632E-05   -0.99750E-06 24840   0.306E-02
   1 F= -.87574372E+03 E0= -.87574372E+03  d E =0.000000E+00
  in kB     -10.73995   -13.48405    -1.86577    -1.10178     0.01712     0.17965
  largest force 22.7 meV/Å
point 8
DAV:  17    -0.875750409261E+03   -0.10868E-05   -0.18974E-06 19395   0.217E-02
   1 F= -.87575041E+03 E0= -.87575041E+03  d E =0.000000E+00
  in kB      -9.90697   -12.75421    -2.09937    -1.24496    -0.05066     0.41371
  largest force 87.4 meV/Å
point 9
DAV:  17    -0.875758035823E+03   -0.14807E-05   -0.17515E-06 19440   0.225E-02
   1 F= -.87575804E+03 E0= -.87575804E+03  d E =0.000000E+00
  in kB      -9.21713   -12.05258    -2.26682    -1.01849    -0.11138     0.50752
  largest force 175.9 meV/Å
point 10
DAV:  15    -0.875766558965E+03   -0.94079E-06   -0.40793E-06 21330   0.227E-02
   1 F= -.87576656E+03 E0= -.87576656E+03  d E =0.000000E+00
  in kB      -8.80852   -10.78174    -1.74072    -1.07792     0.22375     0.11147
  largest force 95.8 meV/Å
point 11
DAV:  14    -0.875769106499E+03    0.13351E-06   -0.68526E-06 24780   0.264E-02
   1 F= -.87576911E+03 E0= -.87576911E+03  d E =0.000000E+00
  in kB      -8.27452   -10.70554    -2.24234    -0.99500    -0.28860     0.29001
  largest force 274.6 meV/Å
point 12
DAV:  16    -0.875769105487E+03   -0.16120E-05   -0.81782E-07 18630   0.139E-02
   1 F= -.87576911E+03 E0= -.87576911E+03  d E =0.000000E+00
  in kB      -8.28442   -10.71525    -2.25706    -0.99576    -0.28888     0.28806
  largest force 274.2 meV/Å
point 13
DAV:  11    -0.875772506626E+03    0.10114E-05   -0.19420E-05 32475   0.485E-02
   1 F= -.87577251E+03 E0= -.87577251E+03  d E =0.000000E+00
  in kB      -8.02411   -10.04462    -1.85303    -1.11424    -0.06176     0.25092
  largest force 22.8 meV/Å
point 14
DAV:  11    -0.875772680792E+03   -0.71924E-06   -0.16724E-05 28965   0.451E-02
   1 F= -.87577268E+03 E0= -.87577268E+03  d E =0.000000E+00
  in kB      -8.00496    -9.61653    -1.71514    -1.15619     0.11988    -0.03364
  largest force 59.7 meV/Å
point 15
DAV:  12    -0.875773311362E+03   -0.52293E-06   -0.26677E-06 20490   0.228E-02
   1 F= -.87577331E+03 E0= -.87577331E+03  d E =0.000000E+00
  in kB      -8.09158   -10.01685    -1.85623    -1.11873    -0.03434     0.15625
  largest force 8.6 meV/Å
```

The last point's cell, positions and forces are:

```
  volume of cell :      965.81
      direct lattice vectors                 reciprocal lattice vectors
     7.748637836 -0.007465730 -0.140002668     0.128978509 -0.002133585 -0.004116461
     0.148454445  9.242392226 -0.138954248    -0.000338363  0.107834525 -0.024477530
     0.479159716  3.050483951 13.432129921     0.001340839  0.001093301  0.074152233

 POSITION                                       TOTAL-FORCE (eV/Angst)
 -----------------------------------------------------------------------------------
      5.90800      6.50552      0.90881        -0.001582      0.000335     -0.000357
      5.79742      5.02018     12.33741        -0.000506      0.000061      0.001650
      0.75090      1.58995      0.49501        -0.000183      0.001395      0.000146
      2.01593      9.18385     13.27932         0.000407      0.000012      0.000032
      5.87121      3.72786     12.41873         0.000688     -0.001533     -0.001222
      5.96411      5.28506      0.56325        -0.000739      0.002752      0.001949
      5.21941      5.68033     13.28305        -0.000947     -0.002748      0.001869
      1.83367      1.99958      1.08495        -0.001561     -0.001051      0.000464
      6.22995      5.62528     11.29319         0.000470      0.000267      0.000868
      6.34393      7.42814      0.05172         0.001918      0.000725     -0.000846
      3.47959      4.44974      1.95816        -0.000502     -0.000885      0.001164
      5.04995     10.15870     11.29782         0.000888     -0.000267      0.001057
      1.82711      7.89600     13.21040         0.002809     -0.002023      0.000099
      0.55296      0.30953      0.43429        -0.000998     -0.000208     -0.000398
      1.47951      6.66111      1.01765         0.000291     -0.001180      0.001681
      5.47462      6.94555      2.01168        -0.001032     -0.002437     -0.000798
      2.21831      9.83789     12.20829        -0.004776      0.003164     -0.002322
      7.65212      2.41164     -0.10058         0.000313      0.002165      0.000602
      3.58147      8.57844      0.34552        -0.000824      0.000394     -0.000922
      7.00449      8.30445     11.28649         0.000713      0.000296      0.000376
      7.14352     10.41357     11.23415         0.000890     -0.000300      0.000449
      3.59444     11.57101     11.72411        -0.000417     -0.001464     -0.002948
      1.51718      4.03792      1.85016         0.000055      0.001187     -0.002918
      5.28255      3.56691      1.76405        -0.000203      0.000731      0.000003
      5.04011      7.80541      8.28194         0.003003     -0.001129      0.000497
      1.07324      3.01612      5.81521         0.005624     -0.004615      0.004620
      7.14077     10.51188      7.26710        -0.000887      0.000905      0.000829
      5.02728      4.14142      5.78862        -0.000590     -0.001678     -0.000025
      7.60014      9.84860      4.26704        -0.004649      0.004571     -0.003455
      1.37051      8.65044      8.56911        -0.000381     -0.000306     -0.000061
      3.52852      1.91150      4.51564         0.000727     -0.000993     -0.001414
      0.54176      6.68620     11.42758         0.001586     -0.000557     -0.000002
      4.88205      7.99753     11.31754         0.000401     -0.001967     -0.000516
      5.47766      9.26102      0.98936        -0.002189      0.000371     -0.001332
      2.06855      8.64827      1.75046        -0.001667      0.000624     -0.002934
      3.36607     10.47303      7.39684         0.004118      0.001140      0.003031
      5.08449      8.73701      5.43673        -0.000969     -0.000585      0.001254
      3.14463      5.79320      7.37697        -0.002368      0.003007     -0.000879
      7.16138      6.02753      7.38664         0.001434     -0.003344     -0.001582
      1.27229      7.60606      5.74496        -0.004642      0.002696     -0.002164
      5.13140      3.30704      8.76070         0.000349      0.000221      0.000448
      7.38783      5.32593      4.20796         0.002311     -0.001686      0.001305
      1.20998      3.94283      8.83921         0.002636      0.000198      0.001742
      3.65042      6.27912      3.98951         0.000982      0.003742      0.000959
 -----------------------------------------------------------------------------------
    total drift:                                0.000755     -0.000621      0.007083
```

The stress that the unstrained cell keeps does work on any strain, which would favour one sign. So the strain energy is the energy less V₀ σ₀:ε, where ε is the whole strain of the relaxed cell. Together, the points are:

| misfit (%) | energy (meV/atom) | strain energy (meV/atom) | from the elastic tensor (meV/atom) | mean tension in the plane (GPa) | strain along the normal (%) | space group |
| --- | --- | --- | --- | --- | --- | --- |
| -2.0 | 3.40 | 3.38 | 3.14 | -1.337 | 1.23 | P1 |
| 0.0 | 0.00 | 0.00 | 0.00 | 0.000 | 0.00 | P1 |
| 2.0 | 2.18 | 2.21 | 3.14 | 0.727 | -1.65 | P1 |

The elastic tensor gives this plane a biaxial modulus M of 58.6 GPa, an energy of M e² per volume, and a strain along the normal of -0.63 e. The strain energies depart from that as the response stops being linear.

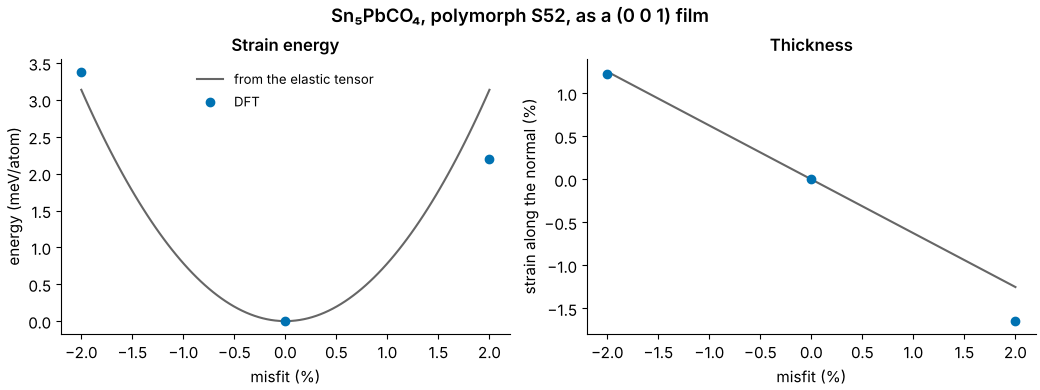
The strain energy of polymorph S52 when its (0 0 1) plane is stretched or squeezed equally in all directions (left), and its strain along the normal (right). The grey lines are what the elastic tensor predicts.

### How far to trust it

The error bars are those of the fits, and leave out the functional's error and the effect of temperature. These runs follow this polymorph alone, in its own cell and symmetry, so they would miss most transitions.

## Vibrations at the zone centre, in DFT: polymorph S52 of Sn5PbCO4

### The relaxed cell

Frequencies are curvatures of the energy at its minimum, and a low one moves a lot with a small error in the structure. So the cell and the atoms were relaxed again with the settings that give the forces: r²SCAN+rVV10 in our DFT code, with projector-augmented waves up to 500 eV and a mesh of 5×4×3 k-points through Γ. All the runs here are without spin polarisation or spin–orbit coupling, so what follows holds for the unpolarised crystal only. Our DFT code's steps follow, between which the energy can also shift slightly as the basis follows the cell. The aim was forces under 0.004 eV/Å and stresses under 0.01 GPa.

| Step | Energy above the lowest (meV/atom) | Largest force component (eV/Å) | Pressure (GPa) |
| --- | --- | --- | --- |
| 1 | 1.920 | 0.1276 | -0.291 |
| 2 | 1.381 | 0.0674 | 0.114 |
| 3 | 1.250 | 0.1230 | 0.058 |
| 4 | 1.177 | 0.1449 | -0.023 |
| 5 | 1.102 | 0.1166 | -0.015 |
| 6 | 0.936 | 0.0703 | 0.021 |
| 7 | 0.819 | 0.1156 | 0.028 |
| 8 | 0.495 | 0.1626 | -0.008 |
| 9 | 0.322 | 0.1629 | 0.016 |
| 10 | 0.119 | 0.0710 | -0.020 |
| 11 | 0.054 | 0.0530 | -0.007 |
| 12 | 0.047 | 0.1079 | 0.008 |
| 13 | 0.033 | 0.0272 | 0.005 |
| 14 | 0.023 | 0.0150 | -0.003 |
| 15 | 0.020 | 0.0138 | -0.001 |
| 16 | 0.018 | 0.0109 | -0.003 |
| 17 | 0.016 | 0.0084 | 0.001 |
| 18 | 0.016 | 0.0061 | -0.001 |
| 19 | 0.016 | 0.0054 | -0.001 |
| 20 | 0.016 | 0.0059 | 0.000 |
| 21 | 0.016 | 0.0021 | 0.000 |
| 22 | 0.000 | 0.0021 | 0.001 |

The volume went from 21.187 to 21.269 Å³ per atom. The total energy at rest is -4056.7257 eV per atom, which compares only with runs of the same build and settings. The space group is P1 and the point group 1. The primitive cell that it returned, averaged over that symmetry, has these vectors, as rows in Å. They fix the Cartesian axes x, y and z of every tensor below:

```
 7.5215   0.0061  -0.0803
 0.1605   9.0748  -0.0543
 0.5761   3.1193  13.6868
```

| Atom | Fractional coordinates in the primitive cell |
| --- | --- |
| C1 | 0.72645 0.66457 0.07426 |
| C2 | 0.66874 0.23088 0.92954 |
| C3 | 0.07496 0.14958 0.04287 |
| C4 | 0.16688 0.65722 0.00066 |
| O1 | 0.68913 0.08744 0.93366 |
| O2 | 0.71492 0.54404 0.04266 |
| O3 | 0.57833 0.27439 0.99802 |
| O4 | 0.20588 0.17811 0.09341 |
| O5 | 0.73008 0.32679 0.85567 |
| O6 | 0.79123 0.78698 0.01512 |
| O7 | 0.39985 0.41600 0.16388 |
| O8 | 0.57037 0.81790 0.85370 |
| O9 | 0.14338 0.51823 0.99387 |
| O10 | 0.05426 0.01072 0.03619 |
| O11 | 0.15430 0.68218 0.08721 |
| O12 | 0.67905 0.67864 0.15896 |
| O13 | 0.19644 0.75793 0.92403 |
| O14 | 0.96658 0.25304 0.00469 |
| O15 | 0.43160 0.90556 0.04176 |
| O16 | 0.83563 0.61605 0.85262 |
| Sn1 | 0.84714 0.84840 0.85088 |
| Sn2 | 0.37737 0.96113 0.89150 |
| Sn3 | 0.13827 0.38327 0.14919 |
| Sn4 | 0.64231 0.32732 0.13883 |
| Sn5 | 0.61375 0.63441 0.63310 |
| Sn6 | 0.14239 0.22238 0.43042 |
| Sn7 | 0.90106 0.98011 0.55175 |
| Sn8 | 0.65760 0.29249 0.42645 |
| Sn9 | 0.95705 -0.01372 0.33687 |
| Sn10 | 0.13607 0.74022 0.65774 |
| Sn11 | 0.44471 0.08048 0.34197 |
| Sn12 | 0.00971 0.43570 0.85915 |
| Sn13 | 0.55422 0.58002 0.85377 |
| Sn14 | 0.67950 0.96132 0.08981 |
| Sn15 | 0.22848 0.87686 0.14557 |
| Sn16 | 0.43318 0.94225 0.56353 |
| Sn17 | 0.64228 0.78659 0.41643 |
| Sn18 | 0.39808 0.43658 0.54636 |
| Sn19 | 0.94049 0.50820 0.56733 |
| Sn20 | 0.19029 0.73753 0.44264 |
| Pb1 | 0.64782 0.16960 0.65535 |
| Pb2 | 0.94325 0.52589 0.34012 |
| Pb3 | 0.12596 0.20889 0.65931 |
| Pb4 | 0.43117 0.55685 0.30245 |

On the 5×4×3 k-mesh, r²SCAN+rVV10 gives this structure no gap. The levels are filled as a metal's, with a Gaussian smearing of 0.1 eV, and the frequencies can depend on both that width and the mesh. The response to an electric field wasn't calculated, as that is done here only for gaps above 0.3 eV.

### Displaced cells and force constants

Each atom that symmetry doesn't relate to an earlier one was moved by 0.015 Å, in as many directions as its site's symmetry needs, and in both senses unless symmetry turns one into the other. That takes 264 cells, where there would be 264 without symmetry. Our DFT code returned these energies in eV (at zero smearing) and forces along x, y and z in eV/Å, with the shifts in Å:

```
at rest; energy -178495.931566
C1 -0.00032 0.00157 0.00032
C2 -0.00145 0.00112 0.00210
C3 0.00134 0.00064 0.00067
C4 0.00070 -0.00173 -0.00186
O1 0.00075 -0.00148 -0.00115
O2 0.00040 -0.00129 -0.00127
O3 0.00005 0.00039 -0.00114
O4 -0.00037 -0.00032 -0.00059
O5 0.00029 -0.00085 -0.00011
O6 0.00049 -0.00060 -0.00013
O7 -0.00003 -0.00004 0.00033
O8 0.00057 -0.00043 0.00010
O9 -0.00035 0.00058 0.00071
O10 -0.00043 0.00028 -0.00036
O11 -0.00011 0.00067 0.00043
O12 -0.00005 0.00006 0.00121
O13 -0.00009 0.00061 0.00116
O14 -0.00056 -0.00076 0.00007
O15 0.00001 0.00033 -0.00048
O16 0.00008 0.00071 0.00011
Sn1 0.00015 -0.00015 -0.00054
Sn2 -0.00036 0.00022 -0.00015
Sn3 0.00027 0.00007 0.00036
Sn4 -0.00014 0.00036 0.00038
Sn5 -0.00003 -0.00008 -0.00020
Sn6 0.00000 -0.00003 0.00003
Sn7 -0.00027 -0.00016 0.00001
Sn8 0.00003 -0.00010 0.00003
Sn9 0.00029 -0.00011 -0.00021
Sn10 -0.00001 -0.00011 -0.00011
Sn11 -0.00021 0.00002 0.00002
Sn12 -0.00048 0.00019 -0.00057
Sn13 0.00018 -0.00031 0.00007
Sn14 -0.00001 0.00066 0.00028
Sn15 -0.00024 -0.00012 0.00054
Sn16 -0.00001 0.00017 -0.00021
Sn17 -0.00013 -0.00006 -0.00001
Sn18 -0.00004 0.00020 0.00007
Sn19 -0.00015 -0.00017 0.00001
Sn20 0.00018 0.00020 -0.00003
Pb1 0.00031 0.00028 0.00024
Pb2 0.00009 -0.00002 0.00000
Pb3 -0.00029 -0.00015 0.00010
Pb4 -0.00005 -0.00026 -0.00030

C1 moved by 0.01500 0.00001 -0.00016; energy -178495.928458
C1 -0.41340 -0.07422 0.17835
C2 -0.00164 0.00488 0.00318
C3 0.00099 0.00287 0.00046
C4 0.00680 -0.00547 -0.00647
O1 0.00176 -0.00735 -0.00292
O2 0.11665 0.03707 0.00756
O3 0.00016 -0.00059 -0.00269
O4 -0.00094 -0.00103 -0.00078
O5 0.00026 -0.00187 0.00022
O6 0.13808 0.05198 -0.06965
O7 -0.00413 -0.00217 0.00151
O8 0.00629 0.00212 0.00359
O9 -0.00059 0.00312 0.00058
O10 -0.00066 -0.00158 -0.00107
O11 -0.00499 0.00168 0.00067
O12 0.15080 -0.02591 -0.11362
O13 -0.00146 0.00031 0.00263
O14 0.00046 -0.00204 0.00020
O15 0.00264 0.00261 -0.00247
O16 0.00143 0.00518 0.00015
Sn1 0.00464 -0.00155 -0.02302
Sn2 -0.00098 0.00116 0.00120
Sn3 0.00382 -0.00214 0.00257
Sn4 0.00279 0.01312 -0.00107
Sn5 0.00010 -0.00029 0.00012
Sn6 0.00007 -0.00033 0.00033
Sn7 -0.00019 -0.00023 0.00015
Sn8 0.00017 -0.00006 0.00013
Sn9 0.00023 -0.00007 0.00013
Sn10 0.00012 -0.00022 -0.00026
Sn11 -0.00026 -0.00007 0.00014
Sn12 -0.00069 -0.00105 -0.00054
Sn13 0.00028 -0.00081 0.00397
Sn14 -0.01536 0.00129 0.02198
Sn15 0.00406 0.00097 0.00223
Sn16 -0.00009 0.00012 -0.00019
Sn17 -0.00017 -0.00013 -0.00014
Sn18 -0.00004 0.00037 0.00034
Sn19 -0.00002 -0.00008 0.00060
Sn20 0.00010 0.00028 0.00040
Pb1 0.00022 0.00039 -0.00054
Pb2 -0.00109 0.00059 -0.00106
Pb3 -0.00019 -0.00012 -0.00009
Pb4 0.00402 -0.00074 -0.00689

C1 moved by -0.01500 -0.00001 0.00016; energy -178495.928481
C1 0.40845 0.06948 -0.17563
C2 -0.00130 -0.00266 0.00107
C3 0.00166 -0.00154 0.00086
C4 -0.00531 0.00189 0.00254
O1 -0.00031 0.00448 0.00056
O2 -0.11482 -0.03644 -0.00885
O3 -0.00011 0.00133 0.00036
O4 0.00022 0.00038 -0.00039
O5 0.00033 0.00021 -0.00048
O6 -0.13671 -0.04875 0.06491
O7 0.00405 0.00217 -0.00091
O8 -0.00521 -0.00296 -0.00337
O9 -0.00010 -0.00188 0.00086
O10 -0.00018 0.00209 0.00035
O11 0.00474 -0.00031 0.00023
O12 -0.14835 0.02621 0.11722
O13 0.00126 0.00088 -0.00023
O14 -0.00154 0.00049 -0.00004
O15 -0.00263 -0.00210 0.00148
O16 -0.00123 -0.00379 0.00004
Sn1 -0.00441 0.00142 0.02209
Sn2 0.00031 -0.00067 -0.00160
Sn3 -0.00330 0.00221 -0.00180
Sn4 -0.00277 -0.01238 0.00174
Sn5 -0.00016 0.00013 -0.00050
Sn6 -0.00007 0.00027 -0.00028
Sn7 -0.00034 -0.00010 -0.00012
Sn8 -0.00011 -0.00013 -0.00009
Sn9 0.00034 -0.00014 -0.00056
Sn10 -0.00014 0.00000 0.00005
Sn11 -0.00015 0.00011 -0.00011
Sn12 -0.00033 0.00142 -0.00061
Sn13 0.00018 0.00015 -0.00375
Sn14 0.01553 -0.00008 -0.02140
Sn15 -0.00457 -0.00110 -0.00103
Sn16 0.00007 0.00022 -0.00023
Sn17 -0.00010 0.00002 0.00012
Sn18 -0.00005 0.00004 -0.00021
Sn19 -0.00028 -0.00025 -0.00057
Sn20 0.00027 0.00011 -0.00046
Pb1 0.00041 0.00016 0.00102
Pb2 0.00124 -0.00061 0.00101
Pb3 -0.00039 -0.00019 0.00030
Pb4 -0.00405 0.00025 0.00636

C1 moved by 0.00027 0.01500 -0.00009; energy -178495.923987
C1 -0.08257 -1.00431 -0.12676
C2 -0.00602 0.01610 0.00731
C3 0.00041 0.01155 -0.00039
C4 0.00086 -0.01879 -0.00222
O1 0.00302 -0.01317 0.00037
O2 0.03276 0.46175 0.13756
O3 0.00138 -0.01075 -0.00921
O4 -0.00128 -0.00576 -0.00254
O5 0.00010 -0.00389 -0.00072
O6 0.06663 0.22856 -0.10302
O7 -0.01191 0.00237 0.01059
O8 0.00948 0.00620 0.00593
O9 0.00428 0.00723 0.00016
O10 -0.00159 -0.00841 -0.00065
O11 -0.00423 0.00682 0.00164
O12 -0.02800 0.17397 0.12267
O13 -0.00118 0.00505 -0.00038
O14 0.00298 -0.00628 0.00099
O15 0.01109 -0.00316 -0.00120
O16 0.00333 0.01251 -0.01020
Sn1 0.00326 -0.01105 -0.04405
Sn2 -0.00426 0.00232 -0.00539
Sn3 -0.00021 0.00227 0.00119
Sn4 0.01980 0.06617 -0.03876
Sn5 0.00110 0.00113 -0.00190
Sn6 0.00003 0.00049 0.00066
Sn7 -0.00088 -0.00044 0.00025
Sn8 0.00011 -0.00111 -0.00051
Sn9 0.00016 0.00008 -0.00046
Sn10 0.00026 -0.00058 -0.00012
Sn11 0.00002 0.00018 -0.00202
Sn12 -0.00367 0.00300 0.00610
Sn13 0.00868 -0.00580 0.02747
Sn14 -0.01630 0.08944 0.01666
Sn15 -0.00174 0.00166 0.00686
Sn16 0.00033 -0.00058 -0.00024
Sn17 -0.00036 0.00010 0.00102
Sn18 0.00001 0.00043 -0.00025
Sn19 -0.00038 -0.00031 -0.00047
Sn20 0.00059 0.00034 -0.00047
Pb1 -0.00022 0.00056 -0.00081
Pb2 0.00189 -0.00147 0.00128
Pb3 -0.00057 0.00067 -0.00081
Pb4 -0.00720 -0.00508 0.00478

C1 moved by -0.00027 -0.01500 0.00009; energy -178495.923738
C1 0.07978 1.04985 0.16602
C2 0.00313 -0.01391 -0.00317
C3 0.00231 -0.01033 0.00174
C4 0.00058 0.01546 -0.00148
O1 -0.00156 0.01031 -0.00267
O2 -0.03912 -0.52389 -0.16471
O3 -0.00134 0.01142 0.00696
O4 0.00055 0.00515 0.00137
O5 0.00046 0.00220 0.00052
O6 -0.05495 -0.21198 0.08495
O7 0.01197 -0.00250 -0.01002
O8 -0.00837 -0.00704 -0.00575
O9 -0.00501 -0.00612 0.00125
O10 0.00076 0.00903 -0.00007
O11 0.00403 -0.00550 -0.00080
O12 0.02723 -0.17512 -0.11711
O13 0.00102 -0.00387 0.00271
O14 -0.00413 0.00478 -0.00084
O15 -0.01100 0.00393 0.00023
O16 -0.00319 -0.01112 0.01071
Sn1 -0.00284 0.01109 0.04276
Sn2 0.00353 -0.00189 0.00505
Sn3 0.00069 -0.00212 -0.00045
Sn4 -0.02061 -0.06705 0.04028
Sn5 -0.00117 -0.00130 0.00152
Sn6 -0.00004 -0.00055 -0.00062
Sn7 0.00035 0.00011 -0.00023
Sn8 -0.00004 0.00093 0.00056
Sn9 0.00042 -0.00029 0.00004
Sn10 -0.00030 0.00037 -0.00008
Sn11 -0.00042 -0.00012 0.00200
Sn12 0.00278 -0.00270 -0.00730
Sn13 -0.00845 0.00518 -0.02730
Sn14 0.01587 -0.08630 -0.01595
Sn15 0.00124 -0.00194 -0.00573
Sn16 -0.00035 0.00093 -0.00017
Sn17 0.00010 -0.00020 -0.00104
Sn18 -0.00010 -0.00004 0.00039
Sn19 0.00008 -0.00001 0.00051
Sn20 -0.00023 0.00005 0.00042
Pb1 0.00086 -0.00002 0.00130
Pb2 -0.00176 0.00146 -0.00136
Pb3 0.00000 -0.00099 0.00102
Pb4 0.00725 0.00464 -0.00555

C1 moved by 0.00062 0.00333 0.01461; energy -178495.923881
C1 0.13856 -0.38647 -0.97943
C2 -0.00241 0.00554 0.00324
C3 0.00106 0.00044 -0.00006
C4 -0.00375 -0.00457 -0.00507
O1 0.00169 -0.00055 0.00704
O2 0.01986 0.21659 0.21408
O3 0.00075 -0.00281 -0.00224
O4 0.00084 0.00021 0.00078
O5 -0.00028 -0.00252 -0.00093
O6 -0.04856 -0.02887 0.19787
O7 -0.00369 0.00616 0.00568
O8 -0.00430 0.00091 -0.00675
O9 0.00239 0.00153 0.00194
O10 0.00080 0.00269 0.00152
O11 0.00219 0.00211 0.00466
O12 -0.11409 0.15659 0.57003
O13 0.00111 0.00129 0.00131
O14 0.00025 -0.00152 0.00064
O15 0.00114 -0.00286 0.00911
O16 0.00090 -0.00310 -0.00881
Sn1 -0.00776 -0.01053 0.02913
Sn2 0.00301 -0.00544 -0.00118
Sn3 -0.00074 0.00075 -0.00363
Sn4 0.01136 0.01574 -0.02910
Sn5 0.00047 0.00103 -0.00150
Sn6 -0.00010 0.00106 -0.00028
Sn7 -0.00073 -0.00027 0.00016
Sn8 -0.00051 -0.00095 -0.00151
Sn9 0.00034 0.00003 -0.00148
Sn10 -0.00014 -0.00011 0.00051
Sn11 0.00011 0.00028 -0.00170
Sn12 -0.00441 0.00523 0.00496
Sn13 0.00931 0.00760 0.01781
Sn14 0.01240 0.03098 -0.05366
Sn15 -0.00497 0.00177 -0.00289
Sn16 0.00037 -0.00050 -0.00028
Sn17 -0.00041 0.00036 0.00077
Sn18 -0.00008 0.00053 -0.00160
Sn19 -0.00039 -0.00040 -0.00170
Sn20 0.00064 -0.00002 -0.00147
Pb1 0.00025 0.00013 0.00114
Pb2 0.00607 -0.00272 0.00801
Pb3 -0.00059 0.00009 0.00021
Pb4 -0.01794 -0.00540 0.02461

C1 moved by -0.00062 -0.00333 -0.01461; energy -178495.924153
C1 -0.12194 0.37768 0.92449
C2 -0.00055 -0.00326 0.00103
C3 0.00164 0.00079 0.00140
C4 0.00514 0.00117 0.00142
O1 -0.00019 -0.00238 -0.00926
O2 -0.02017 -0.23720 -0.21959
O3 -0.00069 0.00350 -0.00013
O4 -0.00157 -0.00083 -0.00193
O5 0.00086 0.00084 0.00068
O6 0.05364 0.03450 -0.20327
O7 0.00361 -0.00622 -0.00501
O8 0.00547 -0.00182 0.00697
O9 -0.00310 -0.00039 -0.00054
O10 -0.00163 -0.00206 -0.00223
O11 -0.00236 -0.00079 -0.00381
O12 0.09401 -0.13381 -0.50341
O13 -0.00128 -0.00008 0.00098
O14 -0.00136 0.00001 -0.00051
O15 -0.00119 0.00353 -0.01007
O16 -0.00082 0.00457 0.00925
Sn1 0.00826 0.01062 -0.03027
Sn2 -0.00375 0.00590 0.00092
Sn3 0.00123 -0.00059 0.00432
Sn4 -0.01161 -0.01535 0.02982
Sn5 -0.00054 -0.00119 0.00113
Sn6 0.00009 -0.00111 0.00033
Sn7 0.00019 -0.00006 -0.00015
Sn8 0.00057 0.00074 0.00157
Sn9 0.00023 -0.00024 0.00105
Sn10 0.00012 -0.00011 -0.00072
Sn11 -0.00050 -0.00022 0.00169
Sn12 0.00350 -0.00493 -0.00605
Sn13 -0.00913 -0.00834 -0.01785
Sn14 -0.01247 -0.02921 0.05363
Sn15 0.00448 -0.00202 0.00394
Sn16 -0.00040 0.00085 -0.00012
Sn17 0.00015 -0.00046 -0.00079
Sn18 0.00000 -0.00014 0.00174
Sn19 0.00008 0.00007 0.00173
Sn20 -0.00026 0.00041 0.00138
Pb1 0.00038 0.00042 -0.00065
Pb2 -0.00587 0.00267 -0.00799
Pb3 0.00001 -0.00040 0.00000
Pb4 0.01772 0.00493 -0.02515

C2 moved by 0.01500 0.00001 -0.00016; energy -178495.927876
C1 -0.00047 -0.00303 0.00041
C2 -0.48677 0.03422 0.26147
C3 0.01760 -0.01231 0.01122
C4 0.00032 -0.00184 0.00002
O1 0.11408 -0.03607 -0.00950
O2 0.00194 0.00458 -0.00074
O3 0.20165 -0.07165 -0.10662
O4 -0.01083 -0.00027 -0.00606
O5 0.16307 0.05932 -0.11466
O6 0.00124 0.00002 -0.00285
O7 -0.00692 0.00259 0.00293
O8 0.00041 -0.00230 0.00094
O9 -0.00112 -0.00009 -0.00126
O10 -0.00242 0.00567 -0.00393
O11 -0.00014 0.00095 -0.00077
O12 -0.00019 0.00080 0.00193
O13 0.00016 0.00079 0.00013
O14 -0.00632 0.00430 -0.00567
O15 0.00246 0.00009 -0.00370
O16 -0.00030 -0.00704 0.00112
Sn1 0.00126 0.00122 0.00066
Sn2 -0.00283 0.00492 0.00113
Sn3 0.00463 0.00272 0.00364
Sn4 -0.00354 -0.01502 -0.02914
Sn5 0.00006 0.00024 -0.00102
Sn6 0.00003 0.00001 0.00040
Sn7 -0.00033 -0.00015 0.00054
Sn8 -0.00007 -0.00027 0.00081
Sn9 0.00032 0.00010 0.00006
Sn10 0.00008 -0.00019 -0.00002
Sn11 0.00043 0.00060 -0.00049
Sn12 0.02443 0.01986 -0.01218
Sn13 -0.00729 0.00580 0.00747
Sn14 -0.00572 0.00597 0.00683
Sn15 0.00144 -0.00092 0.00148
Sn16 0.00008 0.00047 0.00060
Sn17 -0.00020 0.00011 0.00012
Sn18 -0.00005 0.00033 0.00052
Sn19 -0.00008 -0.00020 -0.00002
Sn20 0.00030 -0.00004 0.00018
Pb1 -0.00065 -0.00150 -0.00256
Pb2 -0.00005 -0.00024 -0.00044
Pb3 -0.00010 -0.00040 -0.00035
Pb4 0.00041 -0.00213 -0.00274

C2 moved by -0.01500 -0.00001 0.00016; energy -178495.927883
C1 -0.00013 0.00620 0.00022
C2 0.49065 -0.04511 -0.26320
C3 -0.01453 0.01259 -0.00954
C4 0.00110 -0.00150 -0.00378
O1 -0.11376 0.03505 0.00704
O2 -0.00112 -0.00716 -0.00179
O3 -0.20564 0.08018 0.11681
O4 0.00984 -0.00026 0.00454
O5 -0.16371 -0.05803 0.10878
O6 -0.00023 -0.00131 0.00263
O7 0.00673 -0.00265 -0.00222
O8 0.00069 0.00139 -0.00077
O9 0.00038 0.00112 0.00262
O10 0.00148 -0.00477 0.00311
O11 -0.00008 0.00036 0.00162
O12 0.00007 -0.00072 0.00049
O13 -0.00036 0.00037 0.00225
O14 0.00464 -0.00548 0.00562
O15 -0.00256 0.00058 0.00277
O16 0.00056 0.00851 -0.00092
Sn1 -0.00107 -0.00135 -0.00166
Sn2 0.00232 -0.00449 -0.00148
Sn3 -0.00401 -0.00236 -0.00273
Sn4 0.00317 0.01570 0.02991
Sn5 -0.00012 -0.00040 0.00065
Sn6 -0.00003 -0.00006 -0.00035
Sn7 -0.00021 -0.00018 -0.00052
Sn8 0.00013 0.00008 -0.00078
Sn9 0.00024 -0.00031 -0.00049
Sn10 -0.00010 -0.00005 -0.00019
Sn11 -0.00083 -0.00054 0.00049
Sn12 -0.02536 -0.01890 0.01063
Sn13 0.00778 -0.00660 -0.00737
Sn14 0.00572 -0.00446 -0.00661
Sn15 -0.00184 0.00056 -0.00032
Sn16 -0.00010 -0.00013 -0.00101
Sn17 -0.00007 -0.00022 -0.00014
Sn18 -0.00003 0.00006 -0.00039
Sn19 -0.00023 -0.00013 0.00004
Sn20 0.00006 0.00043 -0.00024
Pb1 0.00128 0.00211 0.00314
Pb2 0.00022 0.00020 0.00043
Pb3 -0.00047 0.00009 0.00055
Pb4 -0.00048 0.00159 0.00211

C2 moved by 0.00027 0.01500 -0.00009; energy -178495.924627
C1 0.00347 0.01639 0.00122
C2 0.02653 -0.91807 0.07442
C3 -0.00302 -0.01756 -0.00176
C4 0.00195 0.00836 -0.00592
O1 -0.04271 0.40107 0.00895
O2 -0.00120 -0.01325 -0.00352
O3 -0.09037 0.20214 0.11589
O4 0.00255 0.00533 -0.00112
O5 0.06833 0.20979 -0.16567
O6 -0.00030 -0.00915 0.00587
O7 0.00310 -0.00325 -0.00133
O8 -0.00095 -0.01975 -0.00266
O9 -0.00154 -0.00777 -0.00140
O10 0.00370 0.00792 0.00404
O11 -0.00119 -0.00342 0.00072
O12 -0.00017 -0.00942 0.00064
O13 -0.00265 -0.00899 0.00785
O14 -0.00312 0.01329 -0.00263
O15 -0.01452 -0.00537 0.01010
O16 -0.00071 -0.01549 0.00385
Sn1 -0.00573 0.02848 0.00663
Sn2 0.02860 0.02781 0.00450
Sn3 -0.00191 0.00123 0.00114
Sn4 0.00209 0.01877 0.02916
Sn5 -0.00059 -0.00024 0.00006
Sn6 -0.00012 -0.00030 -0.00001
Sn7 0.00011 0.00020 0.00046
Sn8 -0.00022 0.00066 -0.00005
Sn9 0.00006 -0.00032 -0.00057
Sn10 -0.00011 0.00014 0.00032
Sn11 -0.00054 -0.00026 0.00134
Sn12 0.02987 0.02146 -0.00301
Sn13 -0.00604 0.04285 -0.01260
Sn14 0.00303 0.02849 -0.06984
Sn15 0.00422 -0.00093 -0.00672
Sn16 -0.00032 0.00104 0.00035
Sn17 -0.00007 0.00006 -0.00057
Sn18 -0.00018 0.00019 -0.00052
Sn19 -0.00019 0.00019 -0.00021
Sn20 0.00012 -0.00030 0.00022
Pb1 0.00023 -0.00221 0.00160
Pb2 -0.00026 0.00041 -0.00058
Pb3 0.00021 -0.00158 0.00143
Pb4 0.00057 0.00139 -0.00017

C2 moved by -0.00027 -0.01500 0.00009; energy -178495.924314
C1 -0.00405 -0.01327 -0.00068
C2 -0.03567 0.97525 -0.06983
C3 0.00574 0.01897 0.00313
C4 -0.00057 -0.01190 0.00229
O1 0.05156 -0.46717 -0.00817
O2 0.00200 0.01066 0.00097
O3 0.08405 -0.19788 -0.10903
O4 -0.00332 -0.00602 -0.00004
O5 -0.06221 -0.20601 0.15174
O6 0.00131 0.00773 -0.00606
O7 -0.00324 0.00327 0.00207
O8 0.00203 0.01879 0.00285
O9 0.00086 0.00900 0.00282
O10 -0.00458 -0.00742 -0.00480
O11 0.00098 0.00479 0.00012
O12 0.00006 0.00967 0.00179
O13 0.00249 0.01028 -0.00560
O14 0.00193 -0.01490 0.00274
O15 0.01467 0.00607 -0.01113
O16 0.00082 0.01691 -0.00359
Sn1 0.00606 -0.02876 -0.00769
Sn2 -0.02958 -0.02753 -0.00493
Sn3 0.00249 -0.00110 -0.00041
Sn4 -0.00244 -0.01826 -0.02820
Sn5 0.00052 0.00007 -0.00042
Sn6 0.00012 0.00025 0.00005
Sn7 -0.00064 -0.00053 -0.00043
Sn8 0.00030 -0.00086 0.00009
Sn9 0.00051 0.00009 0.00012
Sn10 0.00009 -0.00036 -0.00051
Sn11 0.00013 0.00030 -0.00132
Sn12 -0.03057 -0.02123 0.00167
Sn13 0.00619 -0.04304 0.01246
Sn14 -0.00293 -0.02778 0.07175
Sn15 -0.00476 0.00071 0.00790
Sn16 0.00029 -0.00069 -0.00077
Sn17 -0.00020 -0.00016 0.00055
Sn18 0.00009 0.00020 0.00066
Sn19 -0.00012 -0.00052 0.00024
Sn20 0.00025 0.00070 -0.00029
Pb1 0.00039 0.00280 -0.00110
Pb2 0.00044 -0.00045 0.00058
Pb3 -0.00078 0.00128 -0.00121
Pb4 -0.00068 -0.00194 -0.00045

C2 moved by 0.00062 0.00333 0.01461; energy -178495.925354
C1 0.00157 0.00984 0.00039
C2 0.24099 -0.16580 -0.82846
C3 -0.00151 -0.00908 0.00164
C4 0.00095 -0.00230 -0.00555
O1 -0.00638 0.08997 0.13312
O2 -0.00213 -0.01201 -0.00259
O3 -0.15974 0.17232 0.32289
O4 0.00496 0.00194 -0.00537
O5 -0.06537 -0.07379 0.31407
O6 -0.00131 -0.00422 0.00724
O7 0.00811 -0.00555 -0.00557
O8 0.00155 0.00653 0.00008
O9 0.00101 0.00152 0.00703
O10 -0.00054 0.00575 0.00067
O11 -0.00002 0.00146 0.00297
O12 -0.00012 -0.00108 -0.00083
O13 -0.00083 -0.00008 0.00360
O14 -0.00167 0.00050 0.01112
O15 -0.00185 0.00158 0.00441
O16 0.00156 0.01815 -0.00134
Sn1 0.00037 -0.00309 -0.00270
Sn2 0.00492 0.00186 -0.00409
Sn3 -0.00446 0.00385 0.00145
Sn4 0.00273 0.02916 0.05881
Sn5 -0.00045 -0.00093 0.00152
Sn6 0.00000 -0.00009 -0.00061
Sn7 -0.00019 -0.00014 -0.00098
Sn8 -0.00002 0.00010 -0.00127
Sn9 0.00023 -0.00039 -0.00035
Sn10 -0.00025 0.00000 -0.00026
Sn11 -0.00084 -0.00053 0.00074
Sn12 -0.03907 -0.02196 -0.01094
Sn13 0.01190 -0.01936 -0.01041
Sn14 0.00553 -0.02829 -0.00397
Sn15 -0.00022 -0.00339 0.00341
Sn16 -0.00019 -0.00023 -0.00148
Sn17 -0.00004 -0.00033 -0.00059
Sn18 0.00004 0.00007 -0.00075
Sn19 -0.00013 -0.00012 -0.00002
Sn20 0.00000 0.00066 -0.00057
Pb1 0.00150 0.00425 0.00724
Pb2 0.00026 0.00038 0.00101
Pb3 -0.00039 0.00036 0.00101
Pb4 -0.00048 0.00250 0.00420

C2 moved by -0.00062 -0.00333 -0.01461; energy -178495.925377
C1 -0.00214 -0.00659 0.00016
C2 -0.23119 0.12961 0.82150
C3 0.00427 0.01000 -0.00018
C4 0.00045 -0.00115 0.00179
O1 0.00799 -0.09179 -0.13459
O2 0.00295 0.00939 0.00008
O3 0.13587 -0.15084 -0.29619
O4 -0.00578 -0.00254 0.00412
O5 0.07754 0.08823 -0.33394
O6 0.00229 0.00288 -0.00739
O7 -0.00817 0.00554 0.00636
O8 -0.00042 -0.00748 0.00010
O9 -0.00171 -0.00036 -0.00555
O10 -0.00031 -0.00511 -0.00136
O11 -0.00020 -0.00012 -0.00207
O12 0.00000 0.00121 0.00328
O13 0.00063 0.00126 -0.00123
O14 0.00023 -0.00182 -0.01100
O15 0.00177 -0.00097 -0.00524
O16 -0.00139 -0.01663 0.00157
Sn1 -0.00012 0.00295 0.00169
Sn2 -0.00549 -0.00126 0.00383
Sn3 0.00504 -0.00366 -0.00076
Sn4 -0.00327 -0.02798 -0.05725
Sn5 0.00039 0.00076 -0.00189
Sn6 0.00000 0.00004 0.00065
Sn7 -0.00034 -0.00018 0.00100
Sn8 0.00009 -0.00029 0.00131
Sn9 0.00034 0.00017 -0.00008
Sn10 0.00022 -0.00025 0.00009
Sn11 0.00042 0.00058 -0.00071
Sn12 0.03820 0.02236 0.00959
Sn13 -0.01161 0.01880 0.01060
Sn14 -0.00554 0.02930 0.00442
Sn15 -0.00023 0.00312 -0.00238
Sn16 0.00017 0.00058 0.00107
Sn17 -0.00023 0.00022 0.00057
Sn18 -0.00013 0.00032 0.00088
Sn19 -0.00017 -0.00021 0.00004
Sn20 0.00036 -0.00027 0.00050
Pb1 -0.00089 -0.00375 -0.00683
Pb2 -0.00007 -0.00042 -0.00103
Pb3 -0.00017 -0.00066 -0.00077
Pb4 0.00038 -0.00302 -0.00483

C3 moved by 0.01500 0.00001 -0.00016; energy -178495.925637
C1 -0.00065 0.00066 0.00025
C2 0.01446 -0.00352 -0.00067
C3 -0.79772 0.02938 -0.30887
C4 0.00341 -0.00289 -0.00685
O1 -0.00548 -0.00241 -0.00077
O2 0.00022 -0.00068 -0.00057
O3 -0.00878 0.00315 0.00393
O4 0.36768 0.07647 0.14608
O5 -0.00501 -0.00033 -0.00016
O6 0.00176 0.00054 -0.00031
O7 -0.01000 -0.00391 -0.00484
O8 -0.00124 0.00092 0.00035
O9 0.00502 0.00591 0.00503
O10 0.13651 0.05928 0.02160
O11 -0.00059 -0.00153 0.00944
O12 -0.00026 -0.00087 0.00183
O13 -0.00008 0.00012 0.00247
O14 0.29889 -0.15765 0.10072
O15 -0.00270 0.00345 -0.00030
O16 -0.00568 0.00680 0.00082
Sn1 0.00021 -0.00132 -0.00011
Sn2 0.00113 -0.00221 -0.00322
Sn3 -0.01797 0.04970 0.00621
Sn4 0.01423 -0.00354 -0.00426
Sn5 -0.00012 -0.00005 -0.00060
Sn6 -0.00018 0.00012 -0.00003
Sn7 0.00006 0.00030 -0.00077
Sn8 0.00004 -0.00047 -0.00024
Sn9 0.00014 0.00012 -0.00058
Sn10 0.00008 0.00052 -0.00077
Sn11 0.00007 0.00023 0.00058
Sn12 -0.00029 -0.02933 0.03212
Sn13 0.00399 -0.00163 0.00076
Sn14 0.01414 0.01026 -0.00273
Sn15 -0.00512 -0.03925 0.00295
Sn16 -0.00041 0.00031 -0.00066
Sn17 -0.00007 -0.00043 -0.00064
Sn18 -0.00005 0.00020 -0.00010
Sn19 -0.00007 -0.00057 -0.00162
Sn20 0.00034 0.00108 -0.00143
Pb1 0.00029 0.00046 0.00069
Pb2 -0.00017 0.00078 0.00295
Pb3 -0.00044 0.00052 0.00107
Pb4 0.00043 0.00132 0.00122

C3 moved by -0.01500 -0.00001 0.00016; energy -178495.925667
C1 0.00002 0.00250 0.00038
C2 -0.01737 0.00581 0.00451
C3 0.78601 -0.06376 0.30066
C4 -0.00199 -0.00045 0.00316
O1 0.00706 -0.00054 -0.00147
O2 0.00058 -0.00191 -0.00196
O3 0.00878 -0.00235 -0.00612
O4 -0.33993 -0.06325 -0.12375
O5 0.00542 -0.00146 -0.00001
O6 -0.00082 -0.00174 0.00007
O7 0.01007 0.00389 0.00548
O8 0.00239 -0.00179 -0.00014
O9 -0.00570 -0.00478 -0.00367
O10 -0.13604 -0.05722 -0.02259
O11 0.00039 0.00276 -0.00855
O12 0.00016 0.00102 0.00058
O13 -0.00007 0.00108 -0.00017
O14 -0.31470 0.17647 -0.11479
O15 0.00279 -0.00269 -0.00070
O16 0.00582 -0.00536 -0.00061
Sn1 0.00014 0.00101 -0.00098
Sn2 -0.00197 0.00264 0.00288
Sn3 0.01840 -0.04929 -0.00502
Sn4 -0.01457 0.00439 0.00518
Sn5 0.00006 -0.00011 0.00020
Sn6 0.00018 -0.00018 0.00007
Sn7 -0.00061 -0.00062 0.00078
Sn8 0.00002 0.00027 0.00031
Sn9 0.00045 -0.00032 0.00012
Sn10 -0.00010 -0.00077 0.00060
Sn11 -0.00051 -0.00018 -0.00057
Sn12 -0.00064 0.02963 -0.03325
Sn13 -0.00361 0.00103 -0.00064
Sn14 -0.01429 -0.00916 0.00343
Sn15 0.00420 0.03875 -0.00171
Sn16 0.00039 0.00005 0.00025
Sn17 -0.00020 0.00032 0.00063
Sn18 -0.00003 0.00018 0.00023
Sn19 -0.00024 0.00023 0.00166
Sn20 0.00004 -0.00069 0.00135
Pb1 0.00034 0.00009 -0.00021
Pb2 0.00037 -0.00085 -0.00303
Pb3 -0.00012 -0.00082 -0.00084
Pb4 -0.00055 -0.00181 -0.00184

C3 moved by 0.00027 0.01500 -0.00009; energy -178495.924021
C1 0.00184 0.01243 -0.00242
C2 -0.01368 -0.01689 -0.00306
C3 0.04940 -0.99957 0.05572
C4 0.00254 0.01999 0.00069
O1 0.00288 0.01125 -0.00228
O2 -0.00037 -0.00839 -0.00229
O3 0.00208 0.00455 -0.00010
O4 0.10024 0.18580 0.05591
O5 0.00948 0.00131 0.00387
O6 -0.00356 -0.00617 0.00252
O7 -0.00257 -0.00183 -0.00024
O8 0.00413 -0.00929 -0.00055
O9 -0.00340 -0.01490 -0.00150
O10 0.06002 0.42270 0.04730
O11 -0.00024 -0.01197 -0.00063
O12 0.00029 -0.00286 0.00210
O13 -0.00022 -0.00846 0.00264
O14 -0.18812 0.29717 -0.11643
O15 0.00749 -0.00089 -0.00752
O16 0.00599 -0.00948 -0.00016
Sn1 0.00223 0.00716 0.00383
Sn2 -0.01393 0.00810 0.01198
Sn3 0.02009 0.04628 0.03153
Sn4 -0.00519 0.00528 0.00658
Sn5 -0.00014 -0.00027 -0.00078
Sn6 0.00043 -0.00037 0.00038
Sn7 -0.00060 0.00033 0.00001
Sn8 -0.00028 0.00045 0.00107
Sn9 0.00055 -0.00075 -0.00002
Sn10 -0.00010 -0.00009 -0.00059
Sn11 -0.00002 0.00021 0.00098
Sn12 -0.00742 0.03296 -0.03577
Sn13 -0.00146 0.00609 -0.00112
Sn14 0.02024 -0.00170 0.00056
Sn15 -0.04898 0.03121 -0.05457
Sn16 0.00024 0.00123 0.00075
Sn17 -0.00039 -0.00025 -0.00051
Sn18 0.00071 -0.00099 -0.00016
Sn19 -0.00062 -0.00046 0.00001
Sn20 0.00055 -0.00025 -0.00007
Pb1 0.00005 -0.00043 0.00100
Pb2 -0.00034 0.00084 0.00089
Pb3 0.00053 -0.00153 0.00070
Pb4 -0.00034 0.00242 -0.00031

C3 moved by -0.00027 -0.01500 0.00009; energy -178495.923760
C1 -0.00249 -0.00933 0.00309
C2 0.01084 0.01940 0.00733
C3 -0.02208 1.04903 -0.04143
C4 -0.00113 -0.02340 -0.00435
O1 -0.00132 -0.01435 -0.00002
O2 0.00118 0.00583 -0.00025
O3 -0.00202 -0.00381 -0.00223
O4 -0.09703 -0.18683 -0.05442
O5 -0.00905 -0.00305 -0.00421
O6 0.00452 0.00493 -0.00284
O7 0.00250 0.00182 0.00092
O8 -0.00300 0.00850 0.00075
O9 0.00269 0.01596 0.00283
O10 -0.07052 -0.48501 -0.05274
O11 0.00004 0.01319 0.00142
O12 -0.00038 0.00300 0.00030
O13 0.00003 0.00964 -0.00031
O14 0.16713 -0.28309 0.10404
O15 -0.00750 0.00152 0.00655
O16 -0.00586 0.01098 0.00037
Sn1 -0.00194 -0.00751 -0.00493
Sn2 0.01325 -0.00766 -0.01235
Sn3 -0.01931 -0.04562 -0.03002
Sn4 0.00492 -0.00465 -0.00583
Sn5 0.00008 0.00011 0.00038
Sn6 -0.00043 0.00031 -0.00034
Sn7 0.00007 -0.00065 0.00001
Sn8 0.00036 -0.00065 -0.00102
Sn9 0.00001 0.00055 -0.00042
Sn10 0.00007 -0.00015 0.00041
Sn11 -0.00042 -0.00018 -0.00098
Sn12 0.00642 -0.03263 0.03432
Sn13 0.00183 -0.00678 0.00127
Sn14 -0.02038 0.00310 0.00019
Sn15 0.04950 -0.03238 0.05707
Sn16 -0.00026 -0.00090 -0.00117
Sn17 0.00012 0.00015 0.00051
Sn18 -0.00081 0.00140 0.00030
Sn19 0.00032 0.00013 0.00003
Sn20 -0.00018 0.00064 0.00000
Pb1 0.00058 0.00098 -0.00052
Pb2 0.00053 -0.00090 -0.00093
Pb3 -0.00110 0.00123 -0.00048
Pb4 0.00022 -0.00288 -0.00037

C3 moved by 0.00062 0.00333 0.01461; energy -178495.927018
C1 -0.00005 0.00292 -0.00080
C2 0.00656 -0.00559 0.00202
C3 -0.33229 -0.17963 -0.57129
C4 0.00249 0.00082 -0.00321
O1 -0.00283 0.00057 -0.00119
O2 -0.00007 -0.00231 -0.00068
O3 -0.00755 0.00308 0.00271
O4 0.20369 0.09725 0.22517
O5 0.00044 0.00035 0.00140
O6 -0.00028 -0.00122 0.00050
O7 -0.00688 -0.00351 -0.00394
O8 0.00149 -0.00266 -0.00010
O9 0.00286 0.00096 0.00251
O10 0.03668 0.12846 0.13989
O11 0.00019 -0.00277 0.00558
O12 -0.00005 -0.00073 0.00217
O13 -0.00097 -0.00073 0.00264
O14 0.09367 -0.06014 0.17550
O15 -0.00098 0.00194 -0.00183
O16 -0.00150 0.00174 -0.00024
Sn1 -0.00015 0.00099 0.00066
Sn2 -0.00440 0.00441 0.00165
Sn3 -0.00241 0.05436 0.01547
Sn4 0.00902 -0.00020 -0.00279
Sn5 -0.00005 -0.00003 -0.00067
Sn6 0.00025 0.00000 0.00013
Sn7 -0.00030 0.00029 -0.00064
Sn8 -0.00017 -0.00010 0.00006
Sn9 0.00009 -0.00068 0.00102
Sn10 -0.00005 0.00000 -0.00047
Sn11 0.00009 0.00027 0.00089
Sn12 0.00178 -0.01380 0.01609
Sn13 0.00199 0.00056 0.00061
Sn14 0.00762 0.00250 -0.00194
Sn15 -0.00788 -0.02944 -0.00868
Sn16 -0.00004 0.00055 -0.00022
Sn17 -0.00029 -0.00031 -0.00055
Sn18 0.00027 -0.00030 -0.00003
Sn19 -0.00029 -0.00037 -0.00084
Sn20 0.00028 0.00043 -0.00068
Pb1 0.00014 0.00026 0.00084
Pb2 -0.00024 0.00069 0.00175
Pb3 -0.00003 -0.00020 0.00092
Pb4 0.00017 0.00129 0.00059

C3 moved by -0.00062 -0.00333 -0.01461; energy -178495.927061
C1 -0.00059 0.00023 0.00139
C2 -0.00946 0.00792 0.00238
C3 0.31695 0.17271 0.55993
C4 -0.00108 -0.00428 -0.00042
O1 0.00433 -0.00358 -0.00114
O2 0.00086 -0.00028 -0.00184
O3 0.00760 -0.00231 -0.00505
O4 -0.18318 -0.09052 -0.21736
O5 0.00013 -0.00206 -0.00170
O6 0.00120 -0.00003 -0.00076
O7 0.00682 0.00355 0.00467
O8 -0.00034 0.00183 0.00028
O9 -0.00354 0.00027 -0.00111
O10 -0.03862 -0.13032 -0.13839
O11 -0.00037 0.00398 -0.00470
O12 -0.00005 0.00086 0.00028
O13 0.00079 0.00199 -0.00037
O14 -0.09727 0.06096 -0.17370
O15 0.00104 -0.00134 0.00080
O16 0.00166 -0.00028 0.00041
Sn1 0.00043 -0.00130 -0.00169
Sn2 0.00372 -0.00397 -0.00186
Sn3 0.00311 -0.05341 -0.01468
Sn4 -0.00925 0.00083 0.00343
Sn5 -0.00001 -0.00013 0.00027
Sn6 -0.00025 -0.00005 -0.00007
Sn7 -0.00023 -0.00061 0.00066
Sn8 0.00023 -0.00010 0.00000
Sn9 0.00048 0.00047 -0.00146
Sn10 0.00003 -0.00023 0.00026
Sn11 -0.00052 -0.00023 -0.00087
Sn12 -0.00279 0.01438 -0.01711
Sn13 -0.00161 -0.00121 -0.00042
Sn14 -0.00743 -0.00108 0.00251
Sn15 0.00736 0.02904 0.00951
Sn16 0.00002 -0.00020 -0.00019
Sn17 0.00001 0.00020 0.00053
Sn18 -0.00035 0.00068 0.00017
Sn19 -0.00002 0.00004 0.00087
Sn20 0.00009 -0.00004 0.00061
Pb1 0.00048 0.00029 -0.00035
Pb2 0.00042 -0.00075 -0.00179
Pb3 -0.00054 -0.00011 -0.00071
Pb4 -0.00027 -0.00181 -0.00127

C4 moved by 0.01500 0.00001 -0.00016; energy -178495.928759
C1 0.00566 0.00153 -0.00438
C2 -0.00185 0.00243 0.00211
C3 0.00413 0.00244 0.00201
C4 -0.37407 -0.11658 0.07598
O1 0.00082 -0.00258 -0.00157
O2 -0.00230 -0.00206 -0.00052
O3 0.00016 -0.00002 -0.00151
O4 -0.00150 -0.00170 -0.00062
O5 -0.00108 -0.00091 -0.00005
O6 -0.00127 0.00109 0.00071
O7 0.00220 0.00100 0.00102
O8 0.00307 0.00186 -0.00035
O9 0.11849 0.05259 0.01319
O10 -0.00084 -0.00072 -0.00152
O11 0.11271 0.00314 -0.01697
O12 -0.00107 0.00052 0.00344
O13 0.12937 0.04973 -0.06083
O14 -0.00118 0.00110 -0.00056
O15 -0.00162 -0.00241 -0.00305
O16 -0.00241 0.00208 -0.00206
Sn1 -0.00096 -0.00639 0.00846
Sn2 0.00566 0.01006 -0.00747
Sn3 -0.00415 0.00381 -0.01180
Sn4 0.00051 0.00091 -0.00002
Sn5 -0.00010 -0.00029 0.00029
Sn6 -0.00002 0.00000 0.00019
Sn7 -0.00023 -0.00016 0.00026
Sn8 0.00008 -0.00007 0.00013
Sn9 0.00035 -0.00015 -0.00019
Sn10 -0.00002 -0.00023 -0.00033
Sn11 -0.00021 -0.00012 0.00006
Sn12 0.00336 0.00507 0.00377
Sn13 0.00680 -0.00439 -0.00306
Sn14 0.00239 -0.00063 0.00018
Sn15 -0.00085 -0.00041 0.00530
Sn16 -0.00004 0.00026 -0.00020
Sn17 -0.00014 0.00008 0.00007
Sn18 -0.00007 0.00025 0.00016
Sn19 -0.00012 -0.00020 0.00030
Sn20 0.00020 0.00027 -0.00001
Pb1 0.00031 0.00041 0.00001
Pb2 0.00011 -0.00025 -0.00026
Pb3 -0.00037 0.00016 0.00009
Pb4 0.00011 -0.00054 -0.00046

C4 moved by -0.01500 -0.00001 0.00016; energy -178495.928735
C1 -0.00644 0.00154 0.00519
C2 -0.00103 -0.00021 0.00209
C3 -0.00140 -0.00113 -0.00065
C4 0.37584 0.11420 -0.07811
O1 0.00070 -0.00039 -0.00071
O2 0.00315 -0.00047 -0.00203
O3 -0.00007 0.00081 -0.00075
O4 0.00075 0.00105 -0.00055
O5 0.00160 -0.00078 -0.00016
O6 0.00230 -0.00235 -0.00101
O7 -0.00221 -0.00106 -0.00038
O8 -0.00190 -0.00274 0.00056
O9 -0.11785 -0.05048 -0.01161
O10 -0.00004 0.00132 0.00080
O11 -0.11242 -0.00308 0.01493
O12 0.00100 -0.00041 -0.00111
O13 -0.13164 -0.04941 0.06455
O14 -0.00003 -0.00265 0.00070
O15 0.00173 0.00302 0.00208
O16 0.00252 -0.00060 0.00231
Sn1 0.00134 0.00614 -0.00965
Sn2 -0.00657 -0.00942 0.00704
Sn3 0.00472 -0.00350 0.01225
Sn4 -0.00078 -0.00026 0.00081
Sn5 0.00003 0.00012 -0.00065
Sn6 0.00002 -0.00005 -0.00015
Sn7 -0.00030 -0.00017 -0.00023
Sn8 -0.00002 -0.00013 -0.00007
Sn9 0.00023 -0.00007 -0.00025
Sn10 0.00001 0.00000 0.00012
Sn11 -0.00022 0.00017 -0.00001
Sn12 -0.00410 -0.00477 -0.00488
Sn13 -0.00645 0.00373 0.00317
Sn14 -0.00244 0.00207 0.00041
Sn15 0.00020 0.00005 -0.00417
Sn16 0.00001 0.00009 -0.00021
Sn17 -0.00013 -0.00018 -0.00009
Sn18 -0.00002 0.00014 -0.00003
Sn19 -0.00018 -0.00013 -0.00027
Sn20 0.00016 0.00012 -0.00006
Pb1 0.00031 0.00014 0.00048
Pb2 0.00008 0.00020 0.00024
Pb3 -0.00020 -0.00047 0.00014
Pb4 -0.00023 0.00004 -0.00013

C4 moved by 0.00027 0.01500 -0.00009; energy -178495.924463
C1 -0.00382 -0.01544 0.00134
C2 -0.00168 0.01125 -0.00075
C3 0.00013 0.02240 -0.00159
C4 -0.11694 -0.93382 0.06295
O1 -0.00075 -0.00892 -0.00093
O2 -0.00232 0.00676 0.00050
O3 0.00081 -0.00192 -0.00113
O4 -0.00355 -0.00735 0.00207
O5 -0.00656 -0.00491 0.00316
O6 0.00659 0.00339 -0.00273
O7 0.00877 0.00411 0.00816
O8 -0.00493 0.00670 0.00259
O9 0.03877 0.39871 0.03201
O10 0.00016 -0.01632 -0.00201
O11 0.00291 0.19765 0.13037
O12 0.00089 0.00294 0.00067
O13 0.05135 0.25145 -0.20161
O14 0.00145 -0.01418 0.00459
O15 -0.01054 -0.01026 -0.00723
O16 -0.00833 0.01157 -0.00568
Sn1 -0.01633 -0.00623 -0.00642
Sn2 0.02492 0.03674 -0.01880
Sn3 -0.00184 0.01386 -0.06943
Sn4 -0.00299 0.00250 -0.00104
Sn5 0.00034 0.00012 -0.00084
Sn6 -0.00011 0.00038 0.00032
Sn7 0.00008 -0.00052 0.00005
Sn8 0.00023 -0.00051 -0.00032
Sn9 0.00027 0.00012 -0.00023
Sn10 -0.00028 -0.00055 -0.00036
Sn11 -0.00043 0.00010 -0.00069
Sn12 0.02943 0.02387 0.03839
Sn13 0.00448 -0.01171 0.00170
Sn14 0.00417 0.00580 0.00300
Sn15 0.00530 0.03353 0.03016
Sn16 -0.00003 0.00012 -0.00061
Sn17 -0.00018 -0.00004 0.00047
Sn18 -0.00053 0.00055 0.00047
Sn19 0.00023 -0.00006 0.00061
Sn20 0.00019 0.00051 0.00038
Pb1 0.00036 0.00090 -0.00070
Pb2 0.00103 -0.00168 -0.00024
Pb3 -0.00099 0.00133 -0.00035
Pb4 0.00025 -0.00292 -0.00033

C4 moved by -0.00027 -0.01500 0.00009; energy -178495.924256
C1 0.00323 0.01866 -0.00071
C2 -0.00121 -0.00907 0.00499
C3 0.00250 -0.02104 0.00289
C4 0.12578 0.98395 -0.05258
O1 0.00223 0.00599 -0.00137
O2 0.00314 -0.00939 -0.00305
O3 -0.00073 0.00272 -0.00115
O4 0.00285 0.00667 -0.00325
O5 0.00720 0.00325 -0.00340
O6 -0.00568 -0.00458 0.00249
O7 -0.00888 -0.00428 -0.00757
O8 0.00616 -0.00755 -0.00242
O9 -0.05016 -0.45813 -0.03549
O10 -0.00104 0.01680 0.00123
O11 -0.00329 -0.19559 -0.12227
O12 -0.00100 -0.00283 0.00175
O13 -0.04809 -0.24287 0.18635
O14 -0.00262 0.01246 -0.00438
O15 0.01052 0.01091 0.00626
O16 0.00847 -0.01019 0.00590
Sn1 0.01675 0.00594 0.00533
Sn2 -0.02539 -0.03629 0.01815
Sn3 0.00234 -0.01422 0.07161
Sn4 0.00278 -0.00179 0.00181
Sn5 -0.00041 -0.00027 0.00046
Sn6 0.00012 -0.00045 -0.00031
Sn7 -0.00062 0.00020 -0.00002
Sn8 -0.00018 0.00032 0.00038
Sn9 0.00031 -0.00034 -0.00022
Sn10 0.00026 0.00033 0.00018
Sn11 0.00001 -0.00006 0.00073
Sn12 -0.03072 -0.02389 -0.03990
Sn13 -0.00422 0.01120 -0.00153
Sn14 -0.00418 -0.00450 -0.00242
Sn15 -0.00568 -0.03375 -0.02859
Sn16 0.00001 0.00023 0.00020
Sn17 -0.00010 -0.00007 -0.00048
Sn18 0.00044 -0.00016 -0.00034
Sn19 -0.00054 -0.00027 -0.00058
Sn20 0.00018 -0.00013 -0.00047
Pb1 0.00027 -0.00036 0.00119
Pb2 -0.00085 0.00164 0.00019
Pb3 0.00042 -0.00164 0.00060
Pb4 -0.00036 0.00244 -0.00029

C4 moved by 0.00062 0.00333 0.01461; energy -178495.923579
C1 -0.00532 -0.00257 -0.00265
C2 0.00032 -0.00065 -0.00135
C3 -0.00375 0.00814 -0.00158
C4 0.02262 -0.19301 -1.05680
O1 0.00324 0.00003 0.00421
O2 -0.00010 0.00132 0.00027
O3 -0.00046 0.00179 0.00265
O4 -0.00017 -0.00216 0.00727
O5 0.00061 -0.00420 0.00161
O6 0.00631 -0.00111 0.00460
O7 -0.00358 0.00741 -0.00239
O8 0.00453 -0.00452 0.00040
O9 0.02674 0.12591 0.15207
O10 -0.00031 -0.00849 0.00126
O11 -0.01722 0.18329 0.47869
O12 0.00016 0.00010 0.00242
O13 -0.03002 -0.11016 0.36367
O14 0.00281 -0.00829 0.00462
O15 -0.00757 -0.00523 0.01769
O16 -0.00240 -0.00134 -0.00278
Sn1 0.01890 -0.00650 -0.00092
Sn2 -0.03344 -0.03409 -0.00316
Sn3 -0.00413 -0.04759 -0.00843
Sn4 0.00158 -0.00207 -0.00208
Sn5 0.00029 0.00101 -0.00177
Sn6 0.00002 0.00058 -0.00059
Sn7 -0.00011 -0.00051 -0.00117
Sn8 -0.00032 -0.00014 -0.00195
Sn9 -0.00030 0.00024 0.00006
Sn10 -0.00018 -0.00021 0.00172
Sn11 -0.00050 -0.00004 -0.00056
Sn12 0.00361 0.01789 0.00698
Sn13 -0.00752 0.00720 0.00404
Sn14 0.00021 0.00567 -0.00216
Sn15 0.02373 0.07273 0.02795
Sn16 0.00018 -0.00068 -0.00083
Sn17 -0.00003 -0.00048 -0.00031
Sn18 -0.00062 0.00072 -0.00066
Sn19 0.00004 0.00054 -0.00093
Sn20 -0.00005 0.00006 -0.00023
Pb1 0.00003 0.00046 0.00172
Pb2 0.00063 -0.00048 0.00198
Pb3 -0.00008 -0.00066 0.00084
Pb4 0.00166 0.00010 0.00651

C4 moved by -0.00062 -0.00333 -0.01461; energy -178495.923876
C1 0.00466 0.00561 0.00325
C2 -0.00321 0.00286 0.00559
C3 0.00639 -0.00671 0.00285
C4 -0.02409 0.14344 1.01507
O1 -0.00171 -0.00298 -0.00649
O2 0.00086 -0.00388 -0.00279
O3 0.00055 -0.00099 -0.00493
O4 -0.00058 0.00151 -0.00834
O5 -0.00003 0.00252 -0.00184
O6 -0.00528 -0.00008 -0.00483
O7 0.00356 -0.00744 0.00310
O8 -0.00330 0.00364 -0.00023
O9 -0.02778 -0.12712 -0.14959
O10 -0.00060 0.00897 -0.00206
O11 0.01399 -0.15462 -0.41600
O12 -0.00026 0.00003 0.00003
O13 0.03588 0.13218 -0.38691
O14 -0.00396 0.00659 -0.00443
O15 0.00750 0.00577 -0.01869
O16 0.00252 0.00278 0.00295
Sn1 -0.01867 0.00628 -0.00019
Sn2 0.03284 0.03477 0.00256
Sn3 0.00466 0.04708 0.00901
Sn4 -0.00183 0.00279 0.00280
Sn5 -0.00035 -0.00117 0.00139
Sn6 -0.00001 -0.00064 0.00061
Sn7 -0.00042 0.00018 0.00120
Sn8 0.00038 -0.00006 0.00199
Sn9 0.00090 -0.00047 -0.00053
Sn10 0.00015 -0.00001 -0.00192
Sn11 0.00007 0.00007 0.00057
Sn12 -0.00459 -0.01766 -0.00790
Sn13 0.00789 -0.00781 -0.00388
Sn14 -0.00019 -0.00431 0.00274
Sn15 -0.02397 -0.07197 -0.02590
Sn16 -0.00020 0.00102 0.00041
Sn17 -0.00024 0.00038 0.00029
Sn18 0.00053 -0.00033 0.00080
Sn19 -0.00035 -0.00086 0.00097
Sn20 0.00042 0.00033 0.00016
Pb1 0.00058 0.00009 -0.00119
Pb2 -0.00044 0.00045 -0.00201
Pb3 -0.00048 0.00035 -0.00060
Pb4 -0.00177 -0.00060 -0.00715

O1 moved by 0.01500 0.00001 -0.00016; energy -178495.930785
C1 0.00076 0.00385 0.00059
C2 0.11308 -0.04926 -0.00054
C3 -0.00502 0.00280 -0.00327
C4 0.00079 -0.00317 0.00093
O1 -0.10460 0.07351 0.05208
O2 -0.00057 -0.00489 -0.00218
O3 -0.01368 -0.06064 -0.03385
O4 0.00255 0.00016 0.00151
O5 -0.02847 0.02791 -0.01351
O6 0.00009 -0.00287 0.00243
O7 0.00117 -0.00055 -0.00039
O8 -0.00191 0.00413 0.00069
O9 0.00012 0.00305 -0.00004
O10 0.00449 -0.00219 0.00293
O11 0.00066 0.00121 -0.00060
O12 -0.00001 -0.00249 0.00080
O13 0.00299 0.00560 -0.00301
O14 0.00845 0.00604 0.00400
O15 0.00920 0.00742 -0.01456
O16 -0.00070 -0.00264 0.00095
Sn1 0.00339 0.00137 -0.00255
Sn2 -0.00127 -0.00975 0.00235
Sn3 -0.00092 -0.00146 -0.00017
Sn4 0.00136 0.00212 0.00767
Sn5 -0.00009 -0.00014 0.00007
Sn6 0.00008 0.00000 0.00021
Sn7 -0.00013 -0.00026 0.00016
Sn8 0.00008 -0.00004 0.00009
Sn9 0.00016 -0.00015 -0.00027
Sn10 -0.00007 -0.00004 -0.00002
Sn11 -0.00038 -0.00016 0.00025
Sn12 -0.00212 -0.00214 0.00084
Sn13 0.00142 -0.00404 -0.00128
Sn14 0.01239 0.00451 -0.00461
Sn15 -0.00355 0.00234 0.00250
Sn16 -0.00008 0.00025 -0.00030
Sn17 -0.00015 0.00002 -0.00022
Sn18 -0.00008 0.00025 0.00006
Sn19 -0.00009 -0.00029 0.00006
Sn20 0.00036 0.00009 -0.00004
Pb1 0.00077 0.00033 0.00046
Pb2 0.00006 -0.00001 0.00003
Pb3 -0.00066 -0.00002 -0.00035
Pb4 0.00013 0.00023 0.00001

O1 moved by -0.01500 -0.00001 0.00016; energy -178495.930772
C1 -0.00134 -0.00064 -0.00005
C2 -0.11494 0.04820 0.00437
C3 0.00762 -0.00162 0.00454
C4 0.00061 -0.00020 -0.00471
O1 0.10447 -0.07223 -0.05456
O2 0.00135 0.00224 -0.00034
O3 0.01462 0.06145 0.03167
O4 -0.00324 -0.00075 -0.00265
O5 0.02863 -0.03048 0.01371
O6 0.00091 0.00148 -0.00258
O7 -0.00120 0.00045 0.00104
O8 0.00304 -0.00516 -0.00051
O9 -0.00083 -0.00197 0.00146
O10 -0.00520 0.00276 -0.00352
O11 -0.00088 0.00010 0.00148
O12 -0.00010 0.00266 0.00165
O13 -0.00325 -0.00454 0.00544
O14 -0.00937 -0.00731 -0.00375
O15 -0.00942 -0.00703 0.01386
O16 0.00085 0.00395 -0.00073
Sn1 -0.00319 -0.00155 0.00152
Sn2 0.00044 0.01037 -0.00279
Sn3 0.00144 0.00159 0.00086
Sn4 -0.00159 -0.00132 -0.00675
Sn5 0.00002 -0.00002 -0.00046
Sn6 -0.00008 -0.00005 -0.00016
Sn7 -0.00040 -0.00006 -0.00014
Sn8 -0.00002 -0.00015 -0.00003
Sn9 0.00041 -0.00007 -0.00016
Sn10 0.00005 -0.00018 -0.00020
Sn11 -0.00005 0.00021 -0.00021
Sn12 0.00132 0.00258 -0.00193
Sn13 -0.00109 0.00363 0.00139
Sn14 -0.01226 -0.00324 0.00465
Sn15 0.00309 -0.00258 -0.00150
Sn16 0.00006 0.00010 -0.00011
Sn17 -0.00012 -0.00013 0.00021
Sn18 -0.00001 0.00014 0.00007
Sn19 -0.00021 -0.00004 -0.00005
Sn20 0.00001 0.00030 -0.00002
Pb1 -0.00015 0.00021 0.00002
Pb2 0.00012 -0.00003 -0.00004
Pb3 0.00010 -0.00031 0.00058
Pb4 -0.00022 -0.00074 -0.00062

O1 moved by 0.00027 0.01500 -0.00009; energy -178495.926243
C1 -0.00608 -0.01004 0.00396
C2 -0.03904 0.46630 -0.00450
C3 0.00034 0.01352 -0.00011
C4 -0.00035 -0.00921 0.00146
O1 0.07688 -0.72135 0.02986
O2 0.00321 0.00972 0.00016
O3 -0.05492 0.12487 0.08429
O4 -0.00135 -0.00409 0.00055
O5 0.02987 0.12954 -0.08441
O6 0.00140 0.01320 -0.01140
O7 -0.00279 0.00258 0.00296
O8 0.00299 0.01727 0.00353
O9 0.00050 0.00707 0.00174
O10 -0.00248 -0.00564 -0.00274
O11 0.00073 0.00362 -0.00014
O12 0.00072 0.00475 0.00048
O13 0.00115 0.00752 -0.00413
O14 0.00664 -0.00330 0.00297
O15 0.01683 0.00537 -0.01498
O16 0.00255 0.01870 -0.00225
Sn1 0.00278 -0.01758 -0.00322
Sn2 -0.01623 -0.01130 -0.00239
Sn3 0.00223 -0.00121 -0.00044
Sn4 -0.00498 -0.01081 -0.02420
Sn5 0.00027 0.00011 -0.00020
Sn6 0.00009 0.00016 0.00016
Sn7 -0.00061 -0.00031 -0.00025
Sn8 0.00006 -0.00055 0.00006
Sn9 0.00036 0.00004 -0.00006
Sn10 0.00001 -0.00019 -0.00040
Sn11 0.00003 0.00023 -0.00090
Sn12 -0.01795 -0.01338 -0.00045
Sn13 0.00355 -0.02579 0.00468
Sn14 -0.00187 0.00820 0.01466
Sn15 -0.00428 0.00142 0.00590
Sn16 0.00019 -0.00035 -0.00053
Sn17 -0.00027 -0.00008 0.00043
Sn18 0.00009 0.00023 0.00037
Sn19 -0.00015 -0.00030 0.00030
Sn20 0.00024 0.00054 -0.00010
Pb1 0.00042 0.00195 0.00048
Pb2 0.00036 -0.00036 0.00031
Pb3 -0.00065 0.00078 -0.00067
Pb4 -0.00045 -0.00184 -0.00089

O1 moved by -0.00027 -0.01500 0.00009; energy -178495.926629
C1 0.00559 0.01312 -0.00361
C2 0.02912 -0.40140 0.00530
C3 0.00247 -0.01219 0.00153
C4 0.00175 0.00568 -0.00514
O1 -0.06665 0.65014 -0.02902
O2 -0.00241 -0.01225 -0.00260
O3 0.05279 -0.12071 -0.08409
O4 0.00055 0.00341 -0.00175
O5 -0.02852 -0.12737 0.08121
O6 -0.00027 -0.01500 0.01144
O7 0.00268 -0.00263 -0.00225
O8 -0.00199 -0.01839 -0.00344
O9 -0.00120 -0.00585 -0.00031
O10 0.00158 0.00620 0.00197
O11 -0.00094 -0.00225 0.00100
O12 -0.00087 -0.00437 0.00206
O13 -0.00129 -0.00621 0.00638
O14 -0.00784 0.00165 -0.00283
O15 -0.01691 -0.00462 0.01419
O16 -0.00237 -0.01719 0.00247
Sn1 -0.00253 0.01739 0.00217
Sn2 0.01563 0.01149 0.00211
Sn3 -0.00164 0.00137 0.00116
Sn4 0.00463 0.01141 0.02463
Sn5 -0.00032 -0.00026 -0.00018
Sn6 -0.00010 -0.00021 -0.00011
Sn7 0.00007 -0.00003 0.00027
Sn8 0.00000 0.00035 -0.00001
Sn9 0.00022 -0.00026 -0.00037
Sn10 -0.00004 -0.00003 0.00020
Sn11 -0.00045 -0.00019 0.00092
Sn12 0.01672 0.01367 -0.00076
Sn13 -0.00310 0.02490 -0.00450
Sn14 0.00187 -0.00750 -0.01339
Sn15 0.00375 -0.00166 -0.00474
Sn16 -0.00021 0.00069 0.00011
Sn17 0.00000 -0.00003 -0.00044
Sn18 -0.00018 0.00017 -0.00023
Sn19 -0.00015 -0.00003 -0.00028
Sn20 0.00013 -0.00015 0.00003
Pb1 0.00020 -0.00139 -0.00003
Pb2 -0.00018 0.00031 -0.00031
Pb3 0.00008 -0.00108 0.00088
Pb4 0.00035 0.00131 0.00027

O1 moved by 0.00062 0.00333 0.01461; energy -178495.929942
C1 -0.00317 0.00069 0.00907
C2 -0.01148 0.10391 0.13272
C3 0.00122 0.00242 0.00055
C4 0.00011 -0.00316 0.00428
O1 0.06285 -0.12320 -0.19609
O2 0.00126 -0.00114 -0.00409
O3 -0.03373 0.09192 0.00853
O4 -0.00101 -0.00069 0.00014
O5 -0.01244 -0.07240 -0.00027
O6 0.00059 0.00445 -0.00417
O7 -0.00215 0.00082 0.00187
O8 -0.00008 0.00328 0.00052
O9 -0.00017 0.00242 -0.00162
O10 0.00073 -0.00089 -0.00110
O11 -0.00015 -0.00007 -0.00227
O12 0.00068 -0.00938 -0.00113
O13 0.00132 0.00560 -0.00439
O14 0.00306 0.00245 -0.00083
O15 -0.00499 -0.00305 -0.00403
O16 0.00043 0.00188 -0.00030
Sn1 -0.00128 -0.00266 0.00381
Sn2 -0.00705 -0.00813 0.00629
Sn3 0.00125 -0.00074 0.00078
Sn4 -0.00158 -0.00336 -0.00821
Sn5 0.00005 0.00001 -0.00050
Sn6 0.00014 -0.00017 0.00075
Sn7 -0.00024 0.00019 0.00046
Sn8 0.00018 -0.00022 0.00077
Sn9 -0.00004 0.00026 -0.00049
Sn10 0.00016 -0.00012 -0.00002
Sn11 -0.00019 0.00002 0.00021
Sn12 0.00723 0.00146 0.00104
Sn13 -0.00379 -0.00015 0.00225
Sn14 0.00081 0.00692 0.05948
Sn15 0.00137 0.00084 -0.00024
Sn16 0.00002 0.00056 0.00020
Sn17 -0.00026 0.00025 -0.00005
Sn18 0.00004 0.00027 0.00068
Sn19 -0.00019 -0.00039 0.00036
Sn20 0.00037 0.00018 0.00034
Pb1 -0.00022 -0.00020 -0.00195
Pb2 -0.00012 -0.00007 -0.00018
Pb3 -0.00033 0.00006 -0.00099
Pb4 0.00078 -0.00067 -0.00221

O1 moved by -0.00062 -0.00333 -0.01461; energy -178495.929996
C1 0.00257 0.00255 -0.00839
C2 0.00845 -0.10321 -0.12945
C3 0.00148 -0.00124 0.00079
C4 0.00129 -0.00024 -0.00802
O1 -0.06092 0.12214 0.19041
O2 -0.00048 -0.00155 0.00153
O3 0.03286 -0.08970 -0.01167
O4 0.00028 0.00007 -0.00132
O5 0.01318 0.07015 0.00097
O6 0.00038 -0.00576 0.00403
O7 0.00212 -0.00094 -0.00123
O8 0.00119 -0.00435 -0.00038
O9 -0.00054 -0.00131 0.00302
O10 -0.00157 0.00150 0.00040
O11 -0.00006 0.00139 0.00313
O12 -0.00079 0.00937 0.00355
O13 -0.00152 -0.00445 0.00675
O14 -0.00415 -0.00389 0.00096
O15 0.00505 0.00373 0.00306
O16 -0.00027 -0.00057 0.00053
Sn1 0.00154 0.00247 -0.00479
Sn2 0.00656 0.00871 -0.00666
Sn3 -0.00071 0.00089 -0.00006
Sn4 0.00132 0.00419 0.00918
Sn5 -0.00011 -0.00016 0.00010
Sn6 -0.00015 0.00012 -0.00069
Sn7 -0.00029 -0.00051 -0.00043
Sn8 -0.00012 0.00004 -0.00073
Sn9 0.00060 -0.00049 0.00005
Sn10 -0.00019 -0.00011 -0.00019
Sn11 -0.00023 0.00002 -0.00018
Sn12 -0.00798 -0.00093 -0.00217
Sn13 0.00409 -0.00026 -0.00211
Sn14 -0.00076 -0.00696 -0.05497
Sn15 -0.00184 -0.00108 0.00134
Sn16 -0.00005 -0.00021 -0.00061
Sn17 -0.00001 -0.00036 0.00003
Sn18 -0.00013 0.00013 -0.00055
Sn19 -0.00012 0.00006 -0.00034
Sn20 0.00000 0.00020 -0.00040
Pb1 0.00085 0.00075 0.00247
Pb2 0.00029 0.00004 0.00017
Pb3 -0.00024 -0.00038 0.00121
Pb4 -0.00086 0.00017 0.00160

O2 moved by 0.01500 0.00001 -0.00016; energy -178495.930989
C1 0.11494 0.03193 0.00548
C2 0.00004 -0.00047 -0.00018
C3 0.00116 -0.00009 0.00036
C4 -0.00203 -0.00449 -0.00162
O1 -0.00019 0.00131 -0.00081
O2 -0.07685 -0.08327 0.03344
O3 -0.00031 0.00324 0.00065
O4 0.00023 -0.00034 -0.00060
O5 0.00004 -0.00062 -0.00043
O6 -0.01655 0.05356 -0.00593
O7 0.01103 0.00554 -0.00817
O8 -0.00037 -0.00092 -0.00032
O9 0.00333 0.00092 0.00123
O10 -0.00005 0.00066 -0.00014
O11 0.00039 0.00083 0.00138
O12 -0.03832 -0.01024 -0.00837
O13 0.00025 0.00144 0.00017
O14 -0.00058 -0.00035 0.00071
O15 -0.00198 0.00084 -0.00079
O16 -0.00036 0.00055 -0.00817
Sn1 0.00028 -0.00106 0.00459
Sn2 -0.00052 0.00019 0.00065
Sn3 -0.00464 0.00064 -0.00248
Sn4 0.01001 0.00354 -0.00539
Sn5 -0.00081 -0.00082 0.00191
Sn6 -0.00017 0.00004 -0.00004
Sn7 -0.00017 -0.00007 0.00019
Sn8 0.00002 -0.00006 0.00001
Sn9 0.00025 -0.00005 -0.00028
Sn10 -0.00003 -0.00010 0.00020
Sn11 -0.00002 -0.00031 0.00059
Sn12 -0.00154 0.00226 0.00187
Sn13 0.00215 0.00003 -0.00593
Sn14 0.00199 -0.00537 -0.00372
Sn15 -0.00035 -0.00034 -0.00086
Sn16 -0.00019 0.00025 -0.00024
Sn17 -0.00018 0.00013 -0.00046
Sn18 -0.00002 0.00012 0.00000
Sn19 -0.00014 -0.00015 0.00033
Sn20 0.00017 0.00022 -0.00005
Pb1 0.00042 0.00025 0.00053
Pb2 -0.00023 -0.00008 -0.00042
Pb3 -0.00036 -0.00018 0.00032
Pb4 0.00028 0.00087 0.00067

O2 moved by -0.01500 -0.00001 0.00016; energy -178495.930968
C1 -0.11652 -0.03322 -0.00661
C2 -0.00297 0.00279 0.00441
C3 0.00154 0.00144 0.00097
C4 0.00343 0.00090 -0.00206
O1 0.00172 -0.00434 -0.00144
O2 0.07912 0.08623 -0.03353
O3 0.00038 -0.00262 -0.00300
O4 -0.00098 -0.00035 -0.00060
O5 0.00052 -0.00109 0.00022
O6 0.01684 -0.05504 0.00567
O7 -0.01134 -0.00573 0.00909
O8 0.00154 0.00010 0.00050
O9 -0.00388 0.00027 0.00015
O10 -0.00083 -0.00015 -0.00058
O11 -0.00060 0.00055 -0.00051
O12 0.03842 0.00942 0.01010
O13 -0.00044 -0.00018 0.00212
O14 -0.00052 -0.00120 -0.00055
O15 0.00207 -0.00017 -0.00014
O16 0.00045 0.00091 0.00838
Sn1 0.00002 0.00074 -0.00581
Sn2 -0.00020 0.00023 -0.00096
Sn3 0.00515 -0.00045 0.00320
Sn4 -0.00998 -0.00269 0.00591
Sn5 0.00076 0.00068 -0.00234
Sn6 0.00017 -0.00009 0.00009
Sn7 -0.00036 -0.00026 -0.00017
Sn8 0.00005 -0.00014 0.00005
Sn9 0.00033 -0.00016 -0.00015
Sn10 0.00001 -0.00013 -0.00042
Sn11 -0.00040 0.00037 -0.00058
Sn12 0.00060 -0.00188 -0.00296
Sn13 -0.00180 -0.00067 0.00627
Sn14 -0.00211 0.00697 0.00418
Sn15 -0.00014 0.00009 0.00195
Sn16 0.00018 0.00009 -0.00018
Sn17 -0.00009 -0.00024 0.00046
Sn18 -0.00007 0.00027 0.00013
Sn19 -0.00016 -0.00018 -0.00032
Sn20 0.00020 0.00017 -0.00001
Pb1 0.00020 0.00030 -0.00006
Pb2 0.00043 0.00003 0.00042
Pb3 -0.00022 -0.00012 -0.00012
Pb4 -0.00044 -0.00143 -0.00124

O2 moved by 0.00027 0.01500 -0.00009; energy -178495.925825
C1 0.04299 0.52412 0.13100
C2 0.00432 -0.01104 -0.00636
C3 0.00196 -0.00652 0.00119
C4 -0.00013 0.00637 -0.00102
O1 -0.00287 0.00963 -0.00329
O2 -0.09113 -0.77510 -0.18767
O3 -0.00033 0.01534 0.00666
O4 0.00043 0.00311 0.00066
O5 0.00059 0.00080 0.00105
O6 0.04356 0.16521 -0.02535
O7 0.00984 -0.00585 -0.00491
O8 -0.00328 -0.00295 -0.00328
O9 -0.00208 -0.00339 0.00133
O10 0.00126 0.00628 -0.00012
O11 0.00167 -0.00234 0.00010
O12 -0.01202 0.07995 0.10907
O13 0.00028 -0.00147 0.00162
O14 -0.00284 0.00266 -0.00101
O15 -0.00575 0.00209 -0.00130
O16 -0.00009 -0.00835 0.00149
Sn1 -0.00297 0.00302 0.02143
Sn2 0.00179 -0.00128 0.00300
Sn3 -0.00192 0.00001 -0.00137
Sn4 -0.00006 0.02531 -0.01640
Sn5 -0.00044 -0.00050 -0.00021
Sn6 0.00021 -0.00041 -0.00052
Sn7 0.00004 0.00002 -0.00035
Sn8 0.00024 0.00086 0.00082
Sn9 0.00025 -0.00037 0.00009
Sn10 -0.00020 -0.00006 -0.00013
Sn11 -0.00034 0.00029 0.00076
Sn12 0.00105 0.00008 -0.00424
Sn13 -0.00077 0.00689 -0.00752
Sn14 0.01060 -0.03536 -0.00404
Sn15 0.00105 -0.00172 -0.00358
Sn16 0.00001 0.00092 -0.00021
Sn17 0.00008 -0.00046 -0.00067
Sn18 -0.00005 -0.00026 0.00035
Sn19 0.00013 0.00001 0.00049
Sn20 -0.00017 0.00003 0.00020
Pb1 0.00065 0.00022 0.00088
Pb2 -0.00184 0.00119 -0.00249
Pb3 0.00016 -0.00060 0.00058
Pb4 0.00614 0.00363 -0.00682

O2 moved by -0.00027 -0.01500 0.00009; energy -178495.926171
C1 -0.03655 -0.46109 -0.10610
C2 -0.00730 0.01321 0.01064
C3 0.00072 0.00773 0.00011
C4 0.00156 -0.00970 -0.00272
O1 0.00435 -0.01252 0.00097
O2 0.08435 0.70987 0.15682
O3 0.00027 -0.01497 -0.00912
O4 -0.00114 -0.00371 -0.00179
O5 0.00000 -0.00244 -0.00134
O6 -0.04051 -0.16061 0.02408
O7 -0.00994 0.00586 0.00555
O8 0.00440 0.00205 0.00347
O9 0.00131 0.00453 0.00009
O10 -0.00205 -0.00566 -0.00059
O11 -0.00188 0.00364 0.00074
O12 0.01172 -0.07909 -0.10420
O13 -0.00046 0.00265 0.00072
O14 0.00178 -0.00422 0.00115
O15 0.00571 -0.00144 0.00032
O16 0.00014 0.00975 -0.00087
Sn1 0.00327 -0.00310 -0.02232
Sn2 -0.00248 0.00177 -0.00328
Sn3 0.00249 0.00009 0.00210
Sn4 -0.00134 -0.02794 0.01990
Sn5 0.00037 0.00033 -0.00014
Sn6 -0.00021 0.00036 0.00056
Sn7 -0.00057 -0.00035 0.00038
Sn8 -0.00017 -0.00105 -0.00076
Sn9 0.00032 0.00016 -0.00053
Sn10 0.00018 -0.00016 -0.00010
Sn11 -0.00002 -0.00022 -0.00082
Sn12 -0.00201 0.00018 0.00313
Sn13 0.00100 -0.00767 0.00740
Sn14 -0.01045 0.03649 0.00445
Sn15 -0.00154 0.00151 0.00463
Sn16 -0.00004 -0.00057 -0.00018
Sn17 -0.00036 0.00036 0.00064
Sn18 -0.00004 0.00065 -0.00021
Sn19 -0.00043 -0.00034 -0.00046
Sn20 0.00054 0.00036 -0.00026
Pb1 -0.00002 0.00034 -0.00039
Pb2 0.00200 -0.00121 0.00246
Pb3 -0.00073 0.00028 -0.00037
Pb4 -0.00619 -0.00411 0.00615

O2 moved by 0.00062 0.00333 0.01461; energy -178495.928731
C1 0.02346 0.26930 0.21069
C2 0.00036 -0.00381 -0.00068
C3 0.00214 -0.00196 0.00154
C4 0.00117 0.00167 -0.00057
O1 -0.00101 0.00239 -0.00471
O2 0.00756 -0.34919 -0.30872
O3 0.00116 0.00907 0.00055
O4 -0.00070 0.00041 -0.00068
O5 0.00152 0.00050 -0.00086
O6 0.00202 -0.00886 -0.03063
O7 -0.00183 -0.00091 -0.00027
O8 0.00069 -0.00171 -0.00036
O9 -0.00232 -0.00073 0.00011
O10 0.00014 0.00185 -0.00100
O11 -0.00014 -0.00064 -0.00085
O12 -0.01480 0.12436 0.07812
O13 -0.00022 -0.00030 0.00106
O14 -0.00168 0.00118 -0.00148
O15 -0.00363 0.00086 -0.00316
O16 -0.00727 -0.00185 0.02354
Sn1 0.00062 0.00579 0.00217
Sn2 -0.00052 0.00144 0.00175
Sn3 0.00164 -0.00064 0.00225
Sn4 -0.00860 -0.02992 0.03857
Sn5 -0.00125 -0.00131 0.00254
Sn6 -0.00022 -0.00034 0.00016
Sn7 -0.00005 0.00006 0.00019
Sn8 0.00018 0.00018 0.00028
Sn9 0.00020 -0.00002 -0.00008
Sn10 0.00022 0.00013 -0.00025
Sn11 -0.00036 -0.00049 0.00119
Sn12 0.00262 -0.00396 -0.00225
Sn13 -0.00553 -0.00163 -0.01281
Sn14 0.00081 -0.01312 0.01230
Sn15 0.00104 -0.00041 -0.00047
Sn16 -0.00032 0.00045 -0.00005
Sn17 -0.00015 0.00018 -0.00068
Sn18 -0.00003 0.00018 0.00049
Sn19 -0.00016 -0.00018 0.00090
Sn20 0.00003 0.00026 0.00059
Pb1 0.00033 0.00022 0.00030
Pb2 -0.00155 0.00062 -0.00199
Pb3 -0.00024 -0.00031 0.00017
Pb4 0.00466 0.00117 -0.00697

O2 moved by -0.00062 -0.00333 -0.01461; energy -178495.928807
C1 -0.02245 -0.24762 -0.20835
C2 -0.00334 0.00610 0.00498
C3 0.00050 0.00327 -0.00024
C4 0.00025 -0.00515 -0.00318
O1 0.00253 -0.00542 0.00237
O2 -0.00763 0.32628 0.30357
O3 -0.00119 -0.00859 -0.00299
O4 -0.00003 -0.00106 -0.00048
O5 -0.00093 -0.00217 0.00063
O6 -0.00126 0.00643 0.03032
O7 0.00184 0.00083 0.00086
O8 0.00047 0.00092 0.00053
O9 0.00163 0.00191 0.00131
O10 -0.00099 -0.00133 0.00029
O11 -0.00008 0.00198 0.00172
O12 0.01412 -0.12009 -0.07380
O13 0.00003 0.00151 0.00128
O14 0.00061 -0.00275 0.00165
O15 0.00366 -0.00020 0.00218
O16 0.00778 0.00335 -0.02407
Sn1 -0.00032 -0.00611 -0.00342
Sn2 -0.00018 -0.00098 -0.00206
Sn3 -0.00112 0.00075 -0.00156
Sn4 0.00807 0.02958 -0.03792
Sn5 0.00120 0.00117 -0.00298
Sn6 0.00022 0.00029 -0.00011
Sn7 -0.00049 -0.00039 -0.00018
Sn8 -0.00012 -0.00037 -0.00022
Sn9 0.00037 -0.00020 -0.00035
Sn10 -0.00025 -0.00036 0.00004
Sn11 -0.00006 0.00054 -0.00117
Sn12 -0.00359 0.00433 0.00110
Sn13 0.00591 0.00104 0.01318
Sn14 -0.00093 0.01453 -0.01152
Sn15 -0.00150 0.00018 0.00157
Sn16 0.00031 -0.00011 -0.00036
Sn17 -0.00012 -0.00030 0.00066
Sn18 -0.00006 0.00021 -0.00036
Sn19 -0.00015 -0.00015 -0.00089
Sn20 0.00034 0.00013 -0.00066
Pb1 0.00030 0.00033 0.00017
Pb2 0.00172 -0.00065 0.00198
Pb3 -0.00033 0.00000 0.00004
Pb4 -0.00474 -0.00165 0.00636

O3 moved by 0.01500 0.00001 -0.00016; energy -178495.929807
C1 -0.00017 0.00300 0.00074
C2 0.20341 -0.09525 -0.14568
C3 -0.00755 0.00284 -0.00727
C4 0.00081 -0.00098 -0.00260
O1 -0.01371 -0.05600 -0.02239
O2 0.00006 -0.00164 0.00002
O3 -0.23249 0.14149 0.22613
O4 0.00979 0.00143 -0.00014
O5 0.01435 0.00201 -0.07971
O6 0.00021 -0.00120 0.00070
O7 -0.00020 -0.00344 -0.00688
O8 -0.00098 -0.00249 -0.00052
O9 0.00019 0.00053 0.00196
O10 0.00082 0.00059 0.00122
O11 -0.00006 0.00056 0.00078
O12 -0.00017 -0.00054 0.00129
O13 -0.00001 -0.00023 0.00191
O14 0.01073 -0.00557 0.00324
O15 -0.00108 0.00215 -0.00037
O16 -0.00063 0.00254 -0.00046
Sn1 -0.00063 0.00225 -0.00008
Sn2 0.00310 0.00011 -0.00159
Sn3 -0.00363 0.00137 0.00125
Sn4 0.01938 0.01411 0.03027
Sn5 -0.00034 -0.00049 0.00111
Sn6 -0.00007 -0.00002 -0.00003
Sn7 -0.00022 -0.00014 -0.00008
Sn8 -0.00008 -0.00017 -0.00013
Sn9 0.00025 -0.00014 -0.00020
Sn10 -0.00002 -0.00008 -0.00012
Sn11 -0.00020 -0.00027 0.00039
Sn12 -0.01085 -0.00519 -0.00021
Sn13 0.00592 -0.00098 -0.00230
Sn14 0.00509 -0.00131 -0.00460
Sn15 -0.00103 -0.00128 0.00155
Sn16 -0.00019 0.00011 -0.00043
Sn17 -0.00022 0.00003 -0.00031
Sn18 -0.00002 0.00016 -0.00010
Sn19 -0.00013 -0.00021 0.00008
Sn20 0.00014 0.00030 -0.00006
Pb1 0.00067 0.00111 0.00177
Pb2 0.00000 0.00012 0.00018
Pb3 -0.00047 -0.00007 0.00033
Pb4 0.00026 0.00089 0.00124

O3 moved by -0.01500 -0.00001 0.00016; energy -178495.929811
C1 -0.00048 0.00013 -0.00009
C2 -0.20328 0.09021 0.13848
C3 0.01029 -0.00146 0.00859
C4 0.00059 -0.00250 -0.00112
O1 0.01435 0.05304 0.01999
O2 0.00075 -0.00092 -0.00256
O3 0.23140 -0.13320 -0.21615
O4 -0.01065 -0.00210 -0.00093
O5 -0.01440 -0.00386 0.07833
O6 0.00077 0.00001 -0.00097
O7 0.00007 0.00346 0.00764
O8 0.00214 0.00161 0.00072
O9 -0.00089 0.00064 -0.00056
O10 -0.00170 -0.00008 -0.00194
O11 -0.00016 0.00078 0.00008
O12 0.00007 0.00067 0.00113
O13 -0.00018 0.00144 0.00041
O14 -0.01150 0.00399 -0.00312
O15 0.00112 -0.00152 -0.00060
O16 0.00080 -0.00111 0.00067
Sn1 0.00092 -0.00259 -0.00101
Sn2 -0.00385 0.00038 0.00129
Sn3 0.00420 -0.00125 -0.00055
Sn4 -0.02017 -0.01341 -0.02938
Sn5 0.00027 0.00034 -0.00149
Sn6 0.00007 -0.00003 0.00008
Sn7 -0.00031 -0.00019 0.00010
Sn8 0.00014 -0.00003 0.00018
Sn9 0.00032 -0.00007 -0.00023
Sn10 0.00000 -0.00015 -0.00010
Sn11 -0.00023 0.00031 -0.00034
Sn12 0.00998 0.00558 -0.00088
Sn13 -0.00561 0.00036 0.00244
Sn14 -0.00514 0.00255 0.00529
Sn15 0.00055 0.00106 -0.00049
Sn16 0.00016 0.00024 0.00002
Sn17 -0.00005 -0.00013 0.00030
Sn18 -0.00007 0.00023 0.00023
Sn19 -0.00017 -0.00013 -0.00006
Sn20 0.00023 0.00009 0.00000
Pb1 -0.00005 -0.00056 -0.00129
Pb2 0.00018 -0.00016 -0.00019
Pb3 -0.00010 -0.00024 -0.00012
Pb4 -0.00036 -0.00141 -0.00186

O3 moved by 0.00027 0.01500 -0.00009; energy -178495.929500
C1 -0.00124 -0.00944 -0.00037
C2 -0.06867 0.19928 0.11555
C3 0.00394 0.00477 0.00223
C4 0.00032 -0.00400 0.00008
O1 -0.05860 0.11959 0.06459
O2 0.00345 0.01400 0.00436
O3 0.12592 -0.27828 -0.20598
O4 -0.00214 -0.00312 -0.00230
O5 -0.00705 -0.04153 -0.00183
O6 0.00094 0.00733 -0.00138
O7 -0.00470 0.00387 0.00389
O8 0.00150 0.00531 0.00181
O9 -0.00048 0.00184 -0.00132
O10 -0.00289 -0.00183 -0.00175
O11 0.00010 0.00164 -0.00068
O12 -0.00008 0.00696 0.00190
O13 0.00040 0.00326 -0.00080
O14 -0.00057 -0.00361 -0.00053
O15 0.00441 0.00301 -0.00327
O16 0.00076 0.00280 0.00002
Sn1 0.00243 -0.01002 -0.00308
Sn2 -0.00882 -0.00654 -0.00288
Sn3 0.00338 0.00077 0.00222
Sn4 0.00703 0.00023 0.00740
Sn5 0.00062 0.00056 -0.00183
Sn6 0.00011 0.00015 0.00026
Sn7 -0.00062 -0.00036 0.00009
Sn8 -0.00004 -0.00043 0.00055
Sn9 0.00035 0.00001 0.00000
Sn10 0.00005 -0.00031 -0.00035
Sn11 0.00013 0.00058 -0.00079
Sn12 0.00384 0.00398 -0.00011
Sn13 -0.00302 -0.00473 0.00410
Sn14 0.00147 -0.01244 0.01892
Sn15 -0.00189 -0.00056 0.00426
Sn16 0.00026 -0.00007 0.00015
Sn17 -0.00024 -0.00014 0.00056
Sn18 0.00011 0.00023 0.00050
Sn19 -0.00021 -0.00027 -0.00006
Sn20 0.00027 0.00015 0.00004
Pb1 -0.00013 0.00008 -0.00162
Pb2 0.00023 -0.00038 -0.00002
Pb3 -0.00039 0.00005 -0.00068
Pb4 -0.00021 -0.00240 -0.00193

O3 moved by -0.00027 -0.01500 0.00009; energy -178495.929461
C1 0.00065 0.01255 0.00097
C2 0.07238 -0.20028 -0.12134
C3 -0.00121 -0.00359 -0.00086
C4 0.00109 0.00057 -0.00378
O1 0.06240 -0.12603 -0.06964
O2 -0.00247 -0.01616 -0.00666
O3 -0.13388 0.28508 0.21376
O4 0.00140 0.00247 0.00107
O5 0.00653 0.03977 0.00326
O6 0.00005 -0.00852 0.00111
O7 0.00455 -0.00378 -0.00302
O8 -0.00038 -0.00620 -0.00159
O9 -0.00023 -0.00071 0.00267
O10 0.00202 0.00242 0.00103
O11 -0.00032 -0.00031 0.00152
O12 -0.00004 -0.00676 0.00056
O13 -0.00058 -0.00204 0.00312
O14 -0.00064 0.00212 0.00066
O15 -0.00437 -0.00235 0.00232
O16 -0.00062 -0.00151 0.00022
Sn1 -0.00216 0.00990 0.00203
Sn2 0.00816 0.00697 0.00257
Sn3 -0.00277 -0.00059 -0.00146
Sn4 -0.00738 0.00059 -0.00607
Sn5 -0.00067 -0.00070 0.00140
Sn6 -0.00011 -0.00020 -0.00020
Sn7 0.00008 0.00002 -0.00007
Sn8 0.00011 0.00023 -0.00051
Sn9 0.00022 -0.00022 -0.00043
Sn10 -0.00007 0.00008 0.00013
Sn11 -0.00055 -0.00053 0.00080
Sn12 -0.00457 -0.00338 -0.00099
Sn13 0.00330 0.00416 -0.00387
Sn14 -0.00145 0.01359 -0.01833
Sn15 0.00142 0.00029 -0.00317
Sn16 -0.00028 0.00042 -0.00055
Sn17 -0.00003 0.00003 -0.00058
Sn18 -0.00020 0.00016 -0.00036
Sn19 -0.00009 -0.00006 0.00008
Sn20 0.00010 0.00023 -0.00010
Pb1 0.00075 0.00045 0.00208
Pb2 -0.00005 0.00034 0.00001
Pb3 -0.00018 -0.00036 0.00088
Pb4 0.00011 0.00185 0.00127

O3 moved by 0.00062 0.00333 0.01461; energy -178495.927641
C1 -0.00200 -0.00868 0.00097
C2 -0.10448 0.14534 0.29739
C3 0.00654 0.00258 0.00421
C4 0.00028 -0.00219 0.00236
O1 -0.04491 0.10589 0.00607
O2 0.00285 0.00975 -0.00003
O3 0.21756 -0.25938 -0.48168
O4 -0.00571 -0.00311 -0.00190
O5 -0.09893 -0.02417 0.12605
O6 0.00233 0.00341 -0.00608
O7 -0.01176 0.00560 0.00595
O8 -0.00084 -0.00264 0.00046
O9 -0.00187 0.00024 -0.00481
O10 -0.00176 -0.00090 -0.00311
O11 0.00002 0.00076 -0.00251
O12 -0.00009 0.00257 0.00177
O13 0.00104 0.00260 -0.00201
O14 -0.00037 -0.00135 -0.00479
O15 0.00179 0.00164 -0.00520
O16 0.00089 -0.00242 -0.00022
Sn1 0.00290 -0.00703 -0.00045
Sn2 -0.00917 -0.00576 0.00025
Sn3 0.00546 0.00095 0.00399
Sn4 0.02606 0.01585 0.03691
Sn5 -0.00053 -0.00002 0.00101
Sn6 -0.00009 0.00015 0.00061
Sn7 -0.00043 -0.00011 0.00101
Sn8 -0.00022 -0.00044 0.00176
Sn9 0.00026 0.00027 0.00016
Sn10 0.00020 -0.00036 -0.00010
Sn11 0.00133 0.00103 -0.00123
Sn12 0.01909 0.01520 0.00380
Sn13 -0.00434 0.01291 0.00105
Sn14 0.00043 -0.00248 0.02329
Sn15 -0.00087 0.00028 0.00194
Sn16 0.00001 0.00054 0.00102
Sn17 -0.00036 0.00051 0.00028
Sn18 0.00013 0.00033 0.00105
Sn19 -0.00005 -0.00032 0.00051
Sn20 0.00037 0.00000 0.00057
Pb1 -0.00077 -0.00180 -0.00381
Pb2 -0.00030 -0.00057 -0.00070
Pb3 -0.00032 -0.00031 -0.00074
Pb4 0.00061 -0.00435 -0.00514

O3 moved by -0.00062 -0.00333 -0.01461; energy -178495.927529
C1 0.00135 0.01181 -0.00036
C2 0.12445 -0.16380 -0.32213
C3 -0.00382 -0.00139 -0.00280
C4 0.00111 -0.00130 -0.00605
O1 0.04723 -0.10996 -0.00742
O2 -0.00199 -0.01226 -0.00247
O3 -0.24582 0.27863 0.50523
O4 0.00490 0.00244 0.00065
O5 0.10288 0.02309 -0.12930
O6 -0.00135 -0.00459 0.00581
O7 0.01152 -0.00549 -0.00506
O8 0.00196 0.00180 -0.00027
O9 0.00117 0.00094 0.00625
O10 0.00089 0.00148 0.00238
O11 -0.00024 0.00059 0.00337
O12 -0.00001 -0.00243 0.00062
O13 -0.00121 -0.00135 0.00431
O14 -0.00091 -0.00014 0.00492
O15 -0.00177 -0.00095 0.00422
O16 -0.00074 0.00389 0.00042
Sn1 -0.00260 0.00672 -0.00062
Sn2 0.00844 0.00615 -0.00056
Sn3 -0.00486 -0.00077 -0.00322
Sn4 -0.02473 -0.01261 -0.03087
Sn5 0.00046 -0.00015 -0.00135
Sn6 0.00008 -0.00020 -0.00058
Sn7 -0.00011 -0.00021 -0.00098
Sn8 0.00029 0.00024 -0.00177
Sn9 0.00029 -0.00047 -0.00060
Sn10 -0.00022 0.00012 -0.00010
Sn11 -0.00170 -0.00095 0.00121
Sn12 -0.02015 -0.01493 -0.00510
Sn13 0.00469 -0.01336 -0.00108
Sn14 -0.00036 0.00364 -0.02255
Sn15 0.00038 -0.00054 -0.00084
Sn16 -0.00003 -0.00020 -0.00142
Sn17 0.00009 -0.00061 -0.00030
Sn18 -0.00022 0.00007 -0.00090
Sn19 -0.00026 -0.00001 -0.00048
Sn20 0.00001 0.00039 -0.00063
Pb1 0.00140 0.00237 0.00432
Pb2 0.00047 0.00051 0.00067
Pb3 -0.00026 0.00001 0.00095
Pb4 -0.00068 0.00377 0.00444

O4 moved by 0.01500 0.00001 -0.00016; energy -178495.927917
C1 -0.00088 0.00069 0.00177
C2 -0.01162 0.00430 0.00740
C3 0.34143 0.08678 0.14943
C4 -0.00040 -0.00491 -0.00098
O1 0.00361 -0.00252 -0.00170
O2 0.00100 -0.00053 -0.00180
O3 0.01027 -0.00156 -0.00657
O4 -0.48400 -0.11702 -0.25636
O5 0.00489 -0.00076 -0.00071
O6 0.00167 0.00011 -0.00110
O7 0.00720 0.01189 0.00885
O8 0.00147 -0.00041 -0.00021
O9 -0.00189 0.00237 -0.00213
O10 0.01364 0.07214 0.02849
O11 -0.00076 -0.00054 -0.00207
O12 0.00043 0.00037 0.00052
O13 -0.00033 0.00194 0.00079
O14 0.09360 -0.03411 0.09108
O15 0.00213 -0.00471 -0.00074
O16 0.00212 -0.00072 -0.00016
Sn1 -0.00073 -0.00068 -0.00127
Sn2 0.00140 0.00058 0.00118
Sn3 0.02360 -0.03422 -0.00790
Sn4 -0.01071 0.00128 0.00189
Sn5 -0.00004 -0.00013 -0.00008
Sn6 0.00017 -0.00026 0.00011
Sn7 -0.00048 -0.00021 0.00029
Sn8 0.00007 0.00001 0.00025
Sn9 0.00069 0.00007 -0.00067
Sn10 -0.00006 -0.00036 -0.00008
Sn11 -0.00019 -0.00006 0.00010
Sn12 0.00116 0.01295 -0.01327
Sn13 -0.00139 -0.00026 0.00017
Sn14 -0.00877 -0.00023 0.00141
Sn15 0.01150 0.01071 0.00633
Sn16 0.00036 0.00017 -0.00012
Sn17 -0.00028 0.00019 0.00033
Sn18 0.00012 0.00028 0.00025
Sn19 -0.00039 -0.00020 0.00021
Sn20 0.00036 0.00003 0.00038
Pb1 0.00031 0.00025 0.00005
Pb2 0.00005 -0.00021 -0.00014
Pb3 -0.00012 -0.00041 -0.00029
Pb4 -0.00019 -0.00210 -0.00300

O4 moved by -0.01500 -0.00001 0.00016; energy -178495.927781
C1 0.00024 0.00246 -0.00113
C2 0.00882 -0.00201 -0.00316
C3 -0.36672 -0.09954 -0.17114
C4 0.00183 0.00151 -0.00278
O1 -0.00212 -0.00048 -0.00059
O2 -0.00019 -0.00206 -0.00073
O3 -0.01006 0.00237 0.00425
O4 0.51294 0.13059 0.28234
O5 -0.00440 -0.00092 0.00040
O6 -0.00068 -0.00131 0.00084
O7 -0.00719 -0.01180 -0.00815
O8 -0.00031 -0.00045 0.00040
O9 0.00120 -0.00129 0.00354
O10 -0.01420 -0.07287 -0.03000
O11 0.00052 0.00182 0.00297
O12 -0.00052 -0.00025 0.00189
O13 0.00013 -0.00077 0.00158
O14 -0.09735 0.03355 -0.09449
O15 -0.00208 0.00528 -0.00026
O16 -0.00198 0.00218 0.00039
Sn1 0.00102 0.00039 0.00019
Sn2 -0.00212 -0.00010 -0.00146
Sn3 -0.02268 0.03465 0.00885
Sn4 0.01045 -0.00060 -0.00119
Sn5 -0.00002 -0.00003 -0.00032
Sn6 -0.00017 0.00021 -0.00006
Sn7 -0.00006 -0.00011 -0.00028
Sn8 -0.00001 -0.00021 -0.00020
Sn9 -0.00011 -0.00028 0.00024
Sn10 0.00004 0.00013 -0.00014
Sn11 -0.00025 0.00011 -0.00008
Sn12 -0.00216 -0.01280 0.01227
Sn13 0.00177 -0.00039 -0.00001
Sn14 0.00873 0.00159 -0.00087
Sn15 -0.01189 -0.01093 -0.00525
Sn16 -0.00038 0.00017 -0.00030
Sn17 0.00000 -0.00031 -0.00035
Sn18 -0.00020 0.00011 -0.00011
Sn19 0.00008 -0.00014 -0.00020
Sn20 0.00001 0.00036 -0.00045
Pb1 0.00032 0.00030 0.00043
Pb2 0.00013 0.00017 0.00017
Pb3 -0.00044 0.00011 0.00050
Pb4 0.00009 0.00159 0.00239

O4 moved by 0.00027 0.01500 -0.00009; energy -178495.929396
C1 -0.00101 -0.00386 0.00214
C2 -0.00166 0.00683 0.00322
C3 0.07459 0.18742 0.05204
C4 -0.00072 -0.00884 -0.00213
O1 0.00126 -0.00524 -0.00072
O2 0.00042 0.00212 -0.00130
O3 0.00200 -0.00249 -0.00353
O4 -0.12844 -0.28753 -0.11331
O5 -0.00052 -0.00185 -0.00041
O6 0.00242 0.00234 -0.00165
O7 0.00750 0.00392 0.00471
O8 -0.00023 0.00220 0.00066
O9 -0.00098 0.00786 0.00337
O10 0.09366 0.09733 0.05268
O11 0.00251 0.01428 0.00315
O12 -0.00011 0.00145 0.00052
O13 0.00062 0.00453 -0.00075
O14 -0.03094 -0.03842 -0.01945
O15 -0.00310 0.00454 0.00317
O16 0.00015 0.00205 -0.00034
Sn1 -0.00039 -0.00249 -0.00267
Sn2 0.00244 -0.00263 -0.00594
Sn3 -0.01924 0.03836 0.01404
Sn4 -0.00381 0.00129 0.00173
Sn5 0.00016 0.00021 0.00061
Sn6 0.00005 0.00059 0.00002
Sn7 -0.00008 -0.00060 0.00027
Sn8 0.00011 -0.00018 -0.00063
Sn9 -0.00007 0.00028 0.00061
Sn10 -0.00001 -0.00040 0.00080
Sn11 -0.00001 0.00000 -0.00029
Sn12 0.00017 0.00166 -0.00082
Sn13 -0.00075 -0.00194 -0.00002
Sn14 -0.00525 0.00099 0.00219
Sn15 0.01023 -0.02207 0.01179
Sn16 0.00003 -0.00022 -0.00037
Sn17 -0.00010 0.00028 0.00032
Sn18 -0.00066 0.00082 0.00025
Sn19 0.00006 0.00058 0.00100
Sn20 -0.00030 0.00007 0.00082
Pb1 0.00031 0.00044 -0.00028
Pb2 0.00048 -0.00096 -0.00285
Pb3 -0.00071 0.00032 -0.00077
Pb4 -0.00006 -0.00304 -0.00194

O4 moved by -0.00027 -0.01500 0.00009; energy -178495.929415
C1 0.00037 0.00701 -0.00150
C2 -0.00136 -0.00464 0.00097
C3 -0.07638 -0.18604 -0.05338
C4 0.00206 0.00528 -0.00162
O1 0.00025 0.00232 -0.00159
O2 0.00039 -0.00471 -0.00124
O3 -0.00184 0.00324 0.00120
O4 0.13505 0.28536 0.11421
O5 0.00116 0.00016 0.00021
O6 -0.00146 -0.00356 0.00139
O7 -0.00735 -0.00377 -0.00391
O8 0.00136 -0.00305 -0.00046
O9 0.00016 -0.00641 -0.00202
O10 -0.09779 -0.09895 -0.05547
O11 -0.00273 -0.01295 -0.00237
O12 0.00001 -0.00132 0.00189
O13 -0.00076 -0.00322 0.00300
O14 0.03123 0.03610 0.02050
O15 0.00316 -0.00391 -0.00415
O16 0.00005 -0.00068 0.00054
Sn1 0.00071 0.00223 0.00161
Sn2 -0.00316 0.00302 0.00564
Sn3 0.01867 -0.03393 -0.01123
Sn4 0.00335 -0.00052 -0.00087
Sn5 -0.00022 -0.00036 -0.00101
Sn6 -0.00005 -0.00064 0.00004
Sn7 -0.00045 0.00027 -0.00024
Sn8 -0.00004 -0.00002 0.00069
Sn9 0.00065 -0.00051 -0.00103
Sn10 -0.00001 0.00017 -0.00101
Sn11 -0.00042 0.00005 0.00031
Sn12 -0.00110 -0.00098 -0.00058
Sn13 0.00108 0.00133 0.00016
Sn14 0.00530 0.00027 -0.00161
Sn15 -0.01067 0.02137 -0.01050
Sn16 -0.00005 0.00057 -0.00004
Sn17 -0.00018 -0.00038 -0.00033
Sn18 0.00057 -0.00043 -0.00011
Sn19 -0.00036 -0.00091 -0.00095
Sn20 0.00067 0.00032 -0.00088
Pb1 0.00032 0.00011 0.00075
Pb2 -0.00027 0.00085 0.00269
Pb3 0.00014 -0.00064 0.00097
Pb4 -0.00005 0.00250 0.00125

O4 moved by 0.00062 0.00333 0.01461; energy -178495.929188
C1 -0.00066 -0.00157 0.00257
C2 -0.00708 0.00206 -0.00186
C3 0.15530 0.09484 0.21793
C4 0.00040 -0.00078 0.00533
O1 0.00300 -0.00128 -0.00068
O2 0.00042 0.00069 -0.00167
O3 0.00121 -0.00198 -0.00278
O4 -0.30222 -0.17321 -0.27089
O5 0.00204 -0.00213 0.00276
O6 0.00183 0.00158 -0.00126
O7 0.00786 0.00324 0.00292
O8 -0.00038 0.00133 0.00063
O9 -0.00059 -0.00415 -0.00333
O10 0.06023 0.08135 -0.00237
O11 0.00113 0.00587 -0.00769
O12 -0.00005 0.00143 -0.00013
O13 0.00012 0.00195 -0.00083
O14 0.09258 -0.03198 0.02943
O15 -0.00050 0.00468 0.00085
O16 0.00138 -0.00027 0.00013
Sn1 0.00033 -0.00138 -0.00289
Sn2 0.00186 -0.00342 -0.00449
Sn3 -0.01138 0.02041 0.02504
Sn4 -0.00546 0.00347 0.00615
Sn5 0.00002 -0.00020 0.00057
Sn6 -0.00006 -0.00004 -0.00042
Sn7 -0.00033 -0.00073 0.00050
Sn8 0.00015 -0.00010 0.00021
Sn9 -0.00027 -0.00046 0.00099
Sn10 0.00004 -0.00051 0.00063
Sn11 0.00037 -0.00032 0.00057
Sn12 -0.00010 0.01205 -0.01545
Sn13 -0.00158 0.00005 -0.00150
Sn14 -0.00643 -0.00284 0.00335
Sn15 0.00720 -0.00623 0.01963
Sn16 0.00012 -0.00013 -0.00029
Sn17 0.00000 0.00036 0.00060
Sn18 -0.00025 0.00050 0.00035
Sn19 0.00003 0.00040 0.00144
Sn20 -0.00010 -0.00036 0.00112
Pb1 0.00053 0.00026 -0.00061
Pb2 0.00044 -0.00086 -0.00290
Pb3 -0.00056 -0.00004 -0.00069
Pb4 -0.00056 -0.00152 -0.00103

O4 moved by -0.00062 -0.00333 -0.01461; energy -178495.929165
C1 0.00002 0.00470 -0.00193
C2 0.00418 0.00020 0.00612
C3 -0.17180 -0.10055 -0.22542
C4 0.00101 -0.00269 -0.00904
O1 -0.00150 -0.00170 -0.00162
O2 0.00038 -0.00327 -0.00087
O3 -0.00115 0.00276 0.00049
O4 0.32355 0.17875 0.27658
O5 -0.00145 0.00044 -0.00299
O6 -0.00086 -0.00280 0.00099
O7 -0.00784 -0.00316 -0.00220
O8 0.00152 -0.00217 -0.00043
O9 -0.00010 0.00534 0.00467
O10 -0.06239 -0.08193 0.00253
O11 -0.00134 -0.00446 0.00857
O12 -0.00005 -0.00130 0.00255
O13 -0.00031 -0.00073 0.00315
O14 -0.09517 0.03089 -0.02866
O15 0.00053 -0.00405 -0.00182
O16 -0.00120 0.00169 0.00008
Sn1 -0.00004 0.00108 0.00182
Sn2 -0.00257 0.00387 0.00420
Sn3 0.01162 -0.01870 -0.02382
Sn4 0.00519 -0.00276 -0.00539
Sn5 -0.00008 0.00004 -0.00097
Sn6 0.00006 -0.00002 0.00047
Sn7 -0.00021 0.00039 -0.00047
Sn8 -0.00009 -0.00010 -0.00015
Sn9 0.00083 0.00026 -0.00140
Sn10 -0.00006 0.00029 -0.00084
Sn11 -0.00078 0.00036 -0.00052
Sn12 -0.00085 -0.01163 0.01429
Sn13 0.00193 -0.00069 0.00165
Sn14 0.00646 0.00418 -0.00277
Sn15 -0.00764 0.00577 -0.01854
Sn16 -0.00014 0.00047 -0.00012
Sn17 -0.00028 -0.00046 -0.00060
Sn18 0.00016 -0.00010 -0.00022
Sn19 -0.00033 -0.00073 -0.00141
Sn20 0.00048 0.00076 -0.00118
Pb1 0.00009 0.00029 0.00109
Pb2 -0.00025 0.00078 0.00281
Pb3 0.00000 -0.00027 0.00090
Pb4 0.00047 0.00099 0.00039

O5 moved by 0.01500 0.00001 -0.00016; energy -178495.930189
C1 -0.00036 0.00139 -0.00022
C2 0.16249 0.06340 -0.09388
C3 -0.00394 0.00999 -0.00108
C4 -0.00062 -0.00864 0.00006
O1 -0.02757 0.02966 -0.02052
O2 0.00018 -0.00100 -0.00005
O3 0.01457 -0.00724 -0.10439
O4 0.00434 -0.00124 0.00118
O5 -0.18247 -0.09431 0.19090
O6 -0.00029 0.00078 0.00051
O7 0.00311 -0.00098 -0.00066
O8 -0.00400 -0.00778 0.00060
O9 0.00295 0.00711 0.00880
O10 -0.00038 -0.00265 0.00039
O11 0.00007 0.00351 0.00206
O12 0.00004 0.00160 0.00104
O13 0.00174 0.00262 -0.00120
O14 0.01067 -0.00877 0.01243
O15 0.00178 0.00071 -0.00063
O16 -0.00179 0.01957 -0.00219
Sn1 0.00409 -0.00712 -0.00287
Sn2 -0.00480 -0.00163 -0.00013
Sn3 -0.00196 -0.00039 -0.00267
Sn4 0.00192 0.00886 0.01145
Sn5 0.00005 -0.00030 -0.00044
Sn6 -0.00018 -0.00014 -0.00046
Sn7 -0.00003 0.00019 -0.00038
Sn8 0.00018 -0.00021 0.00010
Sn9 0.00029 -0.00005 -0.00066
Sn10 0.00006 0.00039 -0.00023
Sn11 -0.00043 0.00003 0.00024
Sn12 0.00844 -0.00972 -0.00079
Sn13 0.01448 0.00593 -0.00392
Sn14 -0.00043 -0.00594 0.00639
Sn15 -0.00174 -0.00022 0.00117
Sn16 -0.00036 0.00046 -0.00102
Sn17 0.00006 -0.00005 0.00002
Sn18 -0.00019 0.00017 -0.00004
Sn19 0.00000 -0.00009 0.00012
Sn20 0.00001 0.00071 -0.00065
Pb1 0.00079 0.00009 -0.00084
Pb2 0.00024 0.00006 0.00040
Pb3 -0.00041 0.00074 0.00095
Pb4 -0.00058 0.00050 0.00103

O5 moved by -0.01500 -0.00001 0.00016; energy -178495.930201
C1 -0.00028 0.00174 0.00085
C2 -0.16458 -0.06384 0.10252
C3 0.00653 -0.00862 0.00243
C4 0.00201 0.00512 -0.00380
O1 0.02965 -0.03149 0.01741
O2 0.00062 -0.00159 -0.00247
O3 -0.01367 0.00811 0.10324
O4 -0.00500 0.00059 -0.00236
O5 0.17887 0.09272 -0.19665
O6 0.00126 -0.00196 -0.00076
O7 -0.00314 0.00089 0.00131
O8 0.00514 0.00704 -0.00039
O9 -0.00363 -0.00590 -0.00728
O10 -0.00048 0.00316 -0.00110
O11 -0.00028 -0.00214 -0.00117
O12 -0.00014 -0.00144 0.00137
O13 -0.00192 -0.00135 0.00350
O14 -0.01150 0.00714 -0.01183
O15 -0.00165 -0.00001 -0.00037
O16 0.00181 -0.01795 0.00241
Sn1 -0.00378 0.00672 0.00175
Sn2 0.00398 0.00200 -0.00021
Sn3 0.00247 0.00053 0.00337
Sn4 -0.00215 -0.00810 -0.01050
Sn5 -0.00011 0.00014 0.00007
Sn6 0.00017 0.00009 0.00049
Sn7 -0.00051 -0.00051 0.00039
Sn8 -0.00011 0.00001 -0.00005
Sn9 0.00028 -0.00016 0.00022
Sn10 -0.00008 -0.00065 0.00005
Sn11 0.00001 0.00002 -0.00021
Sn12 -0.00736 0.01101 -0.00042
Sn13 -0.01435 -0.00619 0.00398
Sn14 0.00044 0.00712 -0.00557
Sn15 0.00123 -0.00002 -0.00006
Sn16 0.00034 -0.00011 0.00060
Sn17 -0.00033 -0.00006 -0.00004
Sn18 0.00010 0.00022 0.00017
Sn19 -0.00031 -0.00025 -0.00010
Sn20 0.00035 -0.00031 0.00058
Pb1 -0.00016 0.00047 0.00131
Pb2 -0.00005 -0.00010 -0.00039
Pb3 -0.00016 -0.00103 -0.00073
Pb4 0.00048 -0.00101 -0.00162

O5 moved by 0.00027 0.01500 -0.00009; energy -178495.929239
C1 -0.00135 -0.00143 -0.00069
C2 0.05610 0.20676 -0.12732
C3 0.00183 0.00287 0.00136
C4 0.00059 -0.00595 -0.00437
O1 0.02787 0.12511 -0.10326
O2 0.00063 0.00030 -0.00026
O3 0.00392 -0.04041 -0.01970
O4 -0.00022 -0.00133 -0.00169
O5 -0.09178 -0.30528 0.23434
O6 -0.00018 0.00281 -0.00034
O7 0.00186 -0.00082 -0.00027
O8 0.00401 0.01454 0.00113
O9 0.00026 0.00434 0.00562
O10 -0.00169 -0.00040 -0.00114
O11 0.00047 0.00327 0.00297
O12 -0.00012 0.00334 0.00133
O13 -0.00013 0.00368 0.00111
O14 -0.00102 -0.00477 0.00066
O15 0.00708 0.00341 -0.00311
O16 0.00608 0.02975 -0.00410
Sn1 0.00145 -0.01370 -0.00479
Sn2 -0.00783 -0.00937 -0.00435
Sn3 -0.00046 0.00137 -0.00087
Sn4 -0.00038 0.00503 0.00692
Sn5 0.00004 0.00064 -0.00014
Sn6 -0.00003 0.00008 -0.00020
Sn7 -0.00028 -0.00017 -0.00029
Sn8 0.00034 -0.00032 0.00021
Sn9 0.00033 -0.00007 -0.00023
Sn10 -0.00037 -0.00030 0.00017
Sn11 -0.00032 0.00009 -0.00013
Sn12 -0.00348 -0.00044 -0.00455
Sn13 -0.00110 -0.01328 0.00252
Sn14 0.00022 -0.00928 0.02159
Sn15 -0.00210 -0.00127 0.00326
Sn16 0.00029 0.00000 -0.00061
Sn17 0.00000 -0.00026 0.00023
Sn18 -0.00015 0.00024 0.00009
Sn19 -0.00008 -0.00013 -0.00034
Sn20 -0.00002 0.00038 -0.00059
Pb1 0.00021 0.00028 -0.00167
Pb2 0.00044 0.00005 0.00043
Pb3 -0.00029 0.00044 0.00002
Pb4 -0.00064 0.00021 0.00099

O5 moved by -0.00027 -0.01500 0.00009; energy -178495.929229
C1 0.00074 0.00463 0.00130
C2 -0.06520 -0.20955 0.14530
C3 0.00088 -0.00177 -0.00001
C4 0.00082 0.00252 0.00059
O1 -0.02726 -0.13159 0.10436
O2 0.00015 -0.00294 -0.00229
O3 -0.00309 0.04144 0.01565
O4 -0.00053 0.00072 0.00047
O5 0.09836 0.31040 -0.24974
O6 0.00115 -0.00407 0.00015
O7 -0.00189 0.00070 0.00090
O8 -0.00283 -0.01528 -0.00093
O9 -0.00097 -0.00320 -0.00419
O10 0.00083 0.00103 0.00041
O11 -0.00069 -0.00194 -0.00208
O12 0.00001 -0.00323 0.00109
O13 -0.00008 -0.00246 0.00125
O14 -0.00025 0.00332 -0.00061
O15 -0.00714 -0.00277 0.00222
O16 -0.00560 -0.02740 0.00419
Sn1 -0.00115 0.01335 0.00371
Sn2 0.00720 0.00980 0.00406
Sn3 0.00099 -0.00118 0.00160
Sn4 0.00016 -0.00413 -0.00588
Sn5 -0.00009 -0.00077 -0.00024
Sn6 0.00003 -0.00013 0.00025
Sn7 -0.00026 -0.00015 0.00031
Sn8 -0.00028 0.00013 -0.00015
Sn9 0.00024 -0.00015 -0.00021
Sn10 0.00034 0.00005 -0.00036
Sn11 -0.00011 -0.00004 0.00016
Sn12 0.00287 0.00111 0.00318
Sn13 0.00117 0.01290 -0.00240
Sn14 -0.00023 0.01052 -0.02111
Sn15 0.00165 0.00100 -0.00218
Sn16 -0.00030 0.00035 0.00019
Sn17 -0.00027 0.00015 -0.00025
Sn18 0.00006 0.00015 0.00004
Sn19 -0.00023 -0.00020 0.00036
Sn20 0.00039 0.00001 0.00052
Pb1 0.00039 0.00023 0.00209
Pb2 -0.00026 -0.00008 -0.00043
Pb3 -0.00028 -0.00075 0.00019
Pb4 0.00054 -0.00070 -0.00158

O5 moved by 0.00062 0.00333 0.01461; energy -178495.928607
C1 -0.00022 0.00026 -0.00059
C2 -0.09261 -0.10970 0.34112
C3 0.00123 0.00543 0.00144
C4 0.00069 0.00026 -0.00132
O1 -0.00717 -0.05217 -0.00718
O2 0.00012 0.00026 -0.00200
O3 -0.07591 -0.00972 0.12399
O4 -0.00070 -0.00087 0.00220
O5 0.16317 0.16610 -0.45238
O6 0.00111 -0.00157 -0.00100
O7 -0.00259 0.00220 0.00291
O8 0.00014 -0.00583 -0.00037
O9 -0.00132 -0.00161 -0.00239
O10 0.00053 -0.00185 0.00048
O11 -0.00025 -0.00033 -0.00044
O12 -0.00016 -0.00049 0.00256
O13 -0.00029 -0.00055 0.00127
O14 0.00775 -0.00479 0.00396
O15 -0.00292 -0.00161 0.00061
O16 0.00001 -0.00413 -0.00255
Sn1 -0.00061 0.00318 0.00151
Sn2 0.00277 0.00459 0.00277
Sn3 0.00177 -0.00210 -0.00064
Sn4 -0.00370 -0.01049 -0.01864
Sn5 0.00049 -0.00034 -0.00069
Sn6 -0.00004 -0.00002 0.00020
Sn7 0.00004 0.00011 0.00081
Sn8 0.00009 0.00010 0.00119
Sn9 0.00039 0.00008 -0.00020
Sn10 0.00006 0.00001 0.00004
Sn11 -0.00004 0.00043 0.00009
Sn12 0.01258 0.00850 0.01164
Sn13 -0.00266 0.00969 0.00744
Sn14 -0.00177 0.00871 -0.00775
Sn15 0.00049 0.00151 -0.00310
Sn16 -0.00015 0.00097 0.00098
Sn17 -0.00007 -0.00002 0.00005
Sn18 -0.00028 0.00039 0.00024
Sn19 -0.00007 -0.00002 -0.00011
Sn20 0.00026 -0.00015 0.00000
Pb1 -0.00015 -0.00220 -0.00311
Pb2 0.00014 -0.00015 -0.00079
Pb3 -0.00023 -0.00071 0.00040
Pb4 0.00013 -0.00137 -0.00271

O5 moved by -0.00062 -0.00333 -0.01461; energy -178495.928693
C1 -0.00043 0.00285 0.00124
C2 0.07870 0.09519 -0.31789
C3 0.00154 -0.00418 -0.00005
C4 0.00071 -0.00376 -0.00234
O1 0.00875 0.04951 0.00379
O2 0.00069 -0.00281 -0.00054
O3 0.07297 0.00974 -0.12280
O4 -0.00010 0.00021 -0.00338
O5 -0.14871 -0.15046 0.43111
O6 -0.00012 0.00037 0.00070
O7 0.00251 -0.00226 -0.00224
O8 0.00095 0.00481 0.00057
O9 0.00065 0.00281 0.00381
O10 -0.00140 0.00241 -0.00122
O11 0.00004 0.00168 0.00128
O12 0.00007 0.00063 -0.00015
O13 0.00013 0.00177 0.00102
O14 -0.00876 0.00325 -0.00371
O15 0.00298 0.00227 -0.00161
O16 0.00009 0.00539 0.00283
Sn1 0.00095 -0.00347 -0.00259
Sn2 -0.00354 -0.00412 -0.00306
Sn3 -0.00119 0.00224 0.00137
Sn4 0.00336 0.01107 0.01931
Sn5 -0.00054 0.00018 0.00030
Sn6 0.00004 -0.00003 -0.00015
Sn7 -0.00057 -0.00044 -0.00079
Sn8 -0.00003 -0.00030 -0.00115
Sn9 0.00019 -0.00030 -0.00023
Sn10 -0.00008 -0.00025 -0.00026
Sn11 -0.00038 -0.00039 -0.00007
Sn12 -0.01340 -0.00820 -0.01325
Sn13 0.00300 -0.01001 -0.00744
Sn14 0.00172 -0.00736 0.00848
Sn15 -0.00097 -0.00174 0.00421
Sn16 0.00012 -0.00063 -0.00142
Sn17 -0.00021 -0.00009 -0.00006
Sn18 0.00020 0.00000 -0.00011
Sn19 -0.00023 -0.00031 0.00014
Sn20 0.00011 0.00055 -0.00005
Pb1 0.00078 0.00282 0.00367
Pb2 0.00004 0.00010 0.00078
Pb3 -0.00034 0.00041 -0.00019
Pb4 -0.00022 0.00084 0.00210

O6 moved by 0.01500 0.00001 -0.00016; energy -178495.930400
C1 0.13709 0.05887 -0.07196
C2 -0.00069 0.00019 0.00032
C3 0.00265 -0.00350 0.00077
C4 -0.00103 0.00455 0.00272
O1 0.00029 -0.00048 -0.00120
O2 -0.01597 0.04153 -0.00833
O3 -0.00023 0.00088 0.00075
O4 0.00083 0.00165 0.00033
O5 -0.00049 -0.00149 0.00071
O6 -0.15415 -0.10254 0.14527
O7 0.00231 -0.00086 0.00045
O8 0.00374 -0.00053 0.01203
O9 -0.00121 -0.00175 0.00066
O10 0.00319 0.00773 0.00017
O11 0.00961 -0.00297 0.00095
O12 -0.00550 0.01974 -0.06645
O13 0.00209 0.00095 -0.00070
O14 -0.00166 0.00048 -0.00018
O15 0.01137 -0.00454 -0.00529
O16 -0.00187 -0.00384 -0.00075
Sn1 0.00863 0.00207 0.00371
Sn2 -0.00372 -0.00060 -0.00129
Sn3 -0.00028 0.00144 -0.00157
Sn4 -0.00442 -0.00419 0.00261
Sn5 -0.00010 0.00008 -0.00025
Sn6 -0.00012 0.00010 -0.00050
Sn7 -0.00016 -0.00024 -0.00036
Sn8 -0.00011 -0.00010 -0.00015
Sn9 0.00042 -0.00017 -0.00024
Sn10 -0.00027 0.00011 0.00013
Sn11 -0.00014 0.00016 -0.00014
Sn12 -0.00057 0.00206 0.00021
Sn13 0.00113 -0.00104 -0.00189
Sn14 0.01767 -0.01016 -0.01367
Sn15 -0.00635 -0.00303 -0.00011
Sn16 0.00001 0.00018 -0.00030
Sn17 0.00000 0.00001 -0.00001
Sn18 -0.00010 0.00015 -0.00036
Sn19 -0.00012 -0.00019 -0.00035
Sn20 0.00024 0.00010 -0.00047
Pb1 0.00064 0.00006 0.00058
Pb2 0.00086 -0.00015 0.00051
Pb3 -0.00040 -0.00034 0.00028
Pb4 -0.00310 -0.00037 0.00329

O6 moved by -0.01500 -0.00001 0.00016; energy -178495.930402
C1 -0.13757 -0.05907 0.07579
C2 -0.00218 0.00198 0.00384
C3 0.00006 0.00469 0.00056
C4 0.00247 -0.00789 -0.00638
O1 0.00117 -0.00243 -0.00111
O2 0.01743 -0.04381 0.00569
O3 0.00031 -0.00008 -0.00297
O4 -0.00155 -0.00224 -0.00148
O5 0.00105 -0.00021 -0.00092
O6 0.15317 0.10394 -0.14964
O7 -0.00229 0.00077 0.00020
O8 -0.00269 -0.00034 -0.01206
O9 0.00050 0.00285 0.00076
O10 -0.00393 -0.00698 -0.00088
O11 -0.00953 0.00418 -0.00003
O12 0.00639 -0.01981 0.06935
O13 -0.00214 0.00024 0.00298
O14 0.00052 -0.00196 0.00032
O15 -0.01169 0.00543 0.00446
O16 0.00199 0.00524 0.00097
Sn1 -0.00832 -0.00226 -0.00435
Sn2 0.00297 0.00099 0.00104
Sn3 0.00080 -0.00127 0.00223
Sn4 0.00411 0.00480 -0.00177
Sn5 0.00005 -0.00023 -0.00015
Sn6 0.00012 -0.00015 0.00054
Sn7 -0.00037 -0.00009 0.00038
Sn8 0.00017 -0.00010 0.00020
Sn9 0.00016 -0.00005 -0.00019
Sn10 0.00025 -0.00033 -0.00033
Sn11 -0.00028 -0.00012 0.00018
Sn12 -0.00036 -0.00167 -0.00131
Sn13 -0.00078 0.00044 0.00202
Sn14 -0.01758 0.01185 0.01430
Sn15 0.00581 0.00275 0.00108
Sn16 -0.00003 0.00017 -0.00011
Sn17 -0.00027 -0.00012 0.00000
Sn18 0.00002 0.00024 0.00048
Sn19 -0.00018 -0.00014 0.00037
Sn20 0.00012 0.00029 0.00040
Pb1 -0.00001 0.00048 -0.00010
Pb2 -0.00068 0.00011 -0.00053
Pb3 -0.00018 0.00003 -0.00007
Pb4 0.00298 -0.00014 -0.00385

O6 moved by 0.00027 0.01500 -0.00009; energy -178495.928529
C1 0.04697 0.21417 -0.07823
C2 -0.00080 -0.00744 0.00031
C3 0.00253 -0.00504 0.00128
C4 0.00238 0.00229 -0.00331
O1 -0.00153 0.01303 0.00087
O2 0.05278 0.15863 -0.04742
O3 -0.00056 0.00838 0.00121
O4 0.00039 0.00269 0.00100
O5 0.00164 0.00260 -0.00196
O6 -0.09791 -0.39913 0.14173
O7 0.00471 0.00033 -0.00324
O8 -0.00084 -0.00582 -0.00042
O9 -0.00153 -0.00119 0.00069
O10 0.00167 0.00826 0.00037
O11 -0.00149 -0.00131 -0.00009
O12 0.02369 -0.02399 -0.05409
O13 -0.00085 -0.00140 0.00217
O14 -0.00136 0.00210 -0.00120
O15 -0.01040 -0.00152 0.00090
O16 -0.00085 0.00336 0.01079
Sn1 0.00029 0.01852 0.00304
Sn2 0.00232 0.00100 0.00340
Sn3 -0.00065 -0.00197 0.00019
Sn4 -0.00606 -0.02434 0.01607
Sn5 -0.00042 -0.00026 0.00006
Sn6 0.00010 0.00007 -0.00037
Sn7 -0.00009 -0.00004 0.00008
Sn8 -0.00023 0.00018 0.00011
Sn9 0.00015 -0.00014 -0.00074
Sn10 -0.00008 0.00014 -0.00010
Sn11 -0.00042 0.00008 0.00074
Sn12 0.00095 -0.00334 -0.00136
Sn13 -0.00394 0.00057 -0.00732
Sn14 -0.01014 0.03790 0.01087
Sn15 0.00146 0.00239 -0.00352
Sn16 -0.00001 0.00057 -0.00021
Sn17 -0.00015 0.00019 -0.00041
Sn18 0.00003 0.00022 -0.00041
Sn19 -0.00007 -0.00022 -0.00038
Sn20 0.00026 -0.00009 -0.00043
Pb1 0.00061 0.00017 0.00136
Pb2 0.00104 -0.00021 0.00131
Pb3 -0.00020 -0.00055 0.00036
Pb4 -0.00336 0.00017 0.00622

O6 moved by -0.00027 -0.01500 0.00009; energy -178495.928468
C1 -0.05746 -0.22681 0.09640
C2 -0.00217 0.00959 0.00393
C3 0.00018 0.00626 0.00006
C4 -0.00095 -0.00586 -0.00040
O1 0.00285 -0.01544 -0.00336
O2 -0.05406 -0.16652 0.04643
O3 0.00064 -0.00756 -0.00356
O4 -0.00111 -0.00329 -0.00213
O5 -0.00103 -0.00419 0.00166
O6 0.11213 0.41358 -0.16227
O7 -0.00486 -0.00038 0.00396
O8 0.00229 0.00498 0.00082
O9 0.00084 0.00240 0.00072
O10 -0.00233 -0.00750 -0.00107
O11 0.00119 0.00268 0.00093
O12 -0.02354 0.02504 0.05598
O13 0.00063 0.00263 0.00014
O14 0.00025 -0.00359 0.00132
O15 0.01028 0.00212 -0.00192
O16 0.00101 -0.00190 -0.01063
Sn1 0.00001 -0.01839 -0.00434
Sn2 -0.00305 -0.00043 -0.00362
Sn3 0.00121 0.00208 0.00053
Sn4 0.00586 0.02506 -0.01552
Sn5 0.00037 0.00010 -0.00045
Sn6 -0.00011 -0.00012 0.00044
Sn7 -0.00044 -0.00029 -0.00004
Sn8 0.00030 -0.00038 -0.00005
Sn9 0.00042 -0.00007 0.00029
Sn10 0.00006 -0.00036 -0.00011
Sn11 0.00001 -0.00004 -0.00073
Sn12 -0.00192 0.00365 0.00026
Sn13 0.00429 -0.00136 0.00754
Sn14 0.00853 -0.03322 -0.00818
Sn15 -0.00193 -0.00256 0.00457
Sn16 -0.00001 -0.00022 -0.00020
Sn17 -0.00013 -0.00030 0.00039
Sn18 -0.00012 0.00018 0.00055
Sn19 -0.00024 -0.00011 0.00041
Sn20 0.00010 0.00048 0.00037
Pb1 0.00001 0.00038 -0.00088
Pb2 -0.00086 0.00016 -0.00131
Pb3 -0.00038 0.00025 -0.00016
Pb4 0.00324 -0.00070 -0.00683

O6 moved by 0.00062 0.00333 0.01461; energy -178495.928943
C1 -0.04878 -0.04014 0.20433
C2 -0.00387 0.00506 0.00769
C3 0.00146 0.00185 0.00085
C4 0.00189 -0.00309 0.00317
O1 0.00266 -0.00940 -0.00234
O2 0.00598 0.01311 -0.03690
O3 0.00065 0.00094 -0.00619
O4 -0.00110 -0.00106 -0.00095
O5 0.00116 -0.00039 -0.00128
O6 0.11425 0.05159 -0.37657
O7 -0.00307 -0.00121 0.00093
O8 0.01781 0.00186 0.01276
O9 -0.00059 0.00089 -0.00070
O10 -0.00186 -0.00055 -0.00116
O11 0.00117 -0.00046 -0.00213
O12 -0.07310 -0.05722 0.13618
O13 -0.00040 0.00154 -0.00070
O14 -0.00010 -0.00061 -0.00110
O15 -0.00262 -0.00225 -0.00651
O16 -0.00040 0.01297 0.00525
Sn1 -0.00031 0.00187 0.02102
Sn2 -0.00417 0.00478 0.00407
Sn3 0.00127 0.00022 0.00158
Sn4 0.00066 0.00265 0.00165
Sn5 -0.00006 -0.00038 -0.00010
Sn6 0.00025 -0.00043 0.00083
Sn7 -0.00057 0.00014 0.00061
Sn8 0.00026 0.00003 0.00093
Sn9 -0.00003 -0.00010 -0.00046
Sn10 0.00022 -0.00015 -0.00028
Sn11 -0.00042 0.00009 0.00068
Sn12 0.00240 -0.00364 0.00030
Sn13 -0.00339 -0.00771 0.00032
Sn14 -0.01334 0.02681 0.04370
Sn15 0.00170 -0.00034 0.00044
Sn16 -0.00020 0.00055 -0.00004
Sn17 -0.00038 0.00000 0.00003
Sn18 0.00009 0.00029 0.00141
Sn19 -0.00027 -0.00019 0.00098
Sn20 0.00004 0.00051 0.00099
Pb1 -0.00006 0.00079 -0.00050
Pb2 -0.00160 0.00031 -0.00146
Pb3 -0.00022 0.00025 -0.00045
Pb4 0.00700 0.00020 -0.01096

O6 moved by -0.00062 -0.00333 -0.01461; energy -178495.928952
C1 0.04433 0.03582 -0.19931
C2 0.00100 -0.00290 -0.00357
C3 0.00122 -0.00057 0.00049
C4 -0.00051 -0.00029 -0.00705
O1 -0.00121 0.00660 0.00003
O2 -0.00468 -0.01391 0.03400
O3 -0.00058 -0.00010 0.00401
O4 0.00038 0.00042 -0.00022
O5 -0.00060 -0.00133 0.00111
O6 -0.10665 -0.04689 0.37190
O7 0.00308 0.00109 -0.00033
O8 -0.01725 -0.00275 -0.01296
O9 -0.00011 0.00025 0.00215
O10 0.00098 0.00110 0.00048
O11 -0.00141 0.00181 0.00304
O12 0.07056 0.05510 -0.13023
O13 0.00029 -0.00037 0.00307
O14 -0.00102 -0.00091 0.00127
O15 0.00284 0.00285 0.00560
O16 0.00058 -0.01202 -0.00526
Sn1 0.00127 -0.00185 -0.02525
Sn2 0.00348 -0.00441 -0.00450
Sn3 -0.00073 -0.00009 -0.00088
Sn4 -0.00106 -0.00220 -0.00065
Sn5 0.00000 0.00022 -0.00029
Sn6 -0.00025 0.00038 -0.00080
Sn7 0.00003 -0.00047 -0.00059
Sn8 -0.00020 -0.00022 -0.00089
Sn9 0.00061 -0.00012 0.00003
Sn10 -0.00026 -0.00005 0.00010
Sn11 0.00000 -0.00004 -0.00064
Sn12 -0.00340 0.00408 -0.00149
Sn13 0.00379 0.00718 -0.00028
Sn14 0.01223 -0.02316 -0.04253
Sn15 -0.00221 0.00010 0.00069
Sn16 0.00018 -0.00020 -0.00037
Sn17 0.00011 -0.00012 -0.00005
Sn18 -0.00018 0.00010 -0.00128
Sn19 -0.00004 -0.00014 -0.00096
Sn20 0.00033 -0.00012 -0.00107
Pb1 0.00070 -0.00026 0.00100
Pb2 0.00177 -0.00035 0.00145
Pb3 -0.00036 -0.00057 0.00068
Pb4 -0.00703 -0.00070 0.01028

O7 moved by 0.01500 0.00001 -0.00016; energy -178495.929217
C1 -0.00443 -0.01052 -0.00061
C2 -0.00826 0.00448 0.01006
C3 -0.00869 -0.00171 -0.00537
C4 0.00280 0.00691 -0.00754
O1 0.00194 -0.00428 -0.00277
O2 0.01175 0.00855 -0.00597
O3 -0.00013 -0.00437 -0.01215
O4 0.00678 0.00685 0.00545
O5 0.00340 0.00097 -0.00331
O6 0.00275 0.00420 -0.00450
O7 -0.31340 0.02983 0.00848
O8 0.00021 -0.00003 -0.00035
O9 0.00255 -0.00545 0.00915
O10 0.00283 0.00437 0.00020
O11 0.00269 -0.00581 0.00276
O12 0.00298 0.00443 0.00375
O13 -0.00231 -0.00474 0.00672
O14 0.00697 0.00021 0.00196
O15 -0.00440 -0.00028 -0.00170
O16 0.00136 -0.00013 -0.00062
Sn1 -0.00170 0.00023 0.00168
Sn2 0.00241 0.00196 -0.00004
Sn3 0.15757 0.02045 0.00318
Sn4 0.12989 -0.05713 -0.01286
Sn5 -0.00023 -0.00021 0.00014
Sn6 0.00048 0.00038 -0.00049
Sn7 -0.00079 -0.00006 -0.00018
Sn8 -0.00054 -0.00036 0.00152
Sn9 0.00004 -0.00014 -0.00047
Sn10 -0.00006 0.00008 -0.00112
Sn11 0.00070 0.00042 -0.00037
Sn12 -0.00473 -0.00135 -0.00332
Sn13 0.00181 -0.00148 0.00242
Sn14 0.00159 0.00115 0.00367
Sn15 0.00229 0.00098 0.00206
Sn16 0.00021 -0.00013 -0.00010
Sn17 -0.00068 -0.00062 -0.00057
Sn18 -0.00012 0.00049 0.00093
Sn19 -0.00126 -0.00091 -0.00086
Sn20 0.00056 0.00115 0.00016
Pb1 0.00022 0.00076 -0.00017
Pb2 -0.00035 0.00217 0.00350
Pb3 -0.00036 -0.00007 0.00051
Pb4 0.00569 -0.00124 -0.00291

O7 moved by -0.01500 -0.00001 0.00016; energy -178495.929179
C1 0.00378 0.01344 0.00119
C2 0.00528 -0.00223 -0.00582
C3 0.01141 0.00307 0.00667
C4 -0.00146 -0.01043 0.00385
O1 -0.00043 0.00130 0.00048
O2 -0.01070 -0.01089 0.00315
O3 0.00021 0.00508 0.00969
O4 -0.00756 -0.00773 -0.00668
O5 -0.00280 -0.00264 0.00306
O6 -0.00175 -0.00531 0.00419
O7 0.31834 -0.02151 -0.00356
O8 0.00094 -0.00084 0.00053
O9 -0.00335 0.00669 -0.00796
O10 -0.00373 -0.00388 -0.00088
O11 -0.00295 0.00733 -0.00197
O12 -0.00303 -0.00414 -0.00132
O13 0.00216 0.00601 -0.00447
O14 -0.00803 -0.00181 -0.00194
O15 0.00440 0.00093 0.00073
O16 -0.00122 0.00155 0.00078
Sn1 0.00199 -0.00053 -0.00270
Sn2 -0.00313 -0.00151 -0.00022
Sn3 -0.17303 -0.02322 -0.00371
Sn4 -0.11926 0.05213 0.01156
Sn5 0.00018 0.00005 -0.00058
Sn6 -0.00049 -0.00042 0.00054
Sn7 0.00027 -0.00024 0.00023
Sn8 0.00062 0.00016 -0.00145
Sn9 0.00052 -0.00005 0.00000
Sn10 0.00002 -0.00032 0.00090
Sn11 -0.00111 -0.00038 0.00041
Sn12 0.00379 0.00172 0.00228
Sn13 -0.00140 0.00086 -0.00220
Sn14 -0.00157 0.00020 -0.00309
Sn15 -0.00280 -0.00120 -0.00106
Sn16 -0.00025 0.00048 -0.00034
Sn17 0.00041 0.00046 0.00051
Sn18 0.00003 -0.00011 -0.00084
Sn19 0.00096 0.00058 0.00090
Sn20 -0.00020 -0.00078 -0.00024
Pb1 0.00043 -0.00020 0.00066
Pb2 0.00050 -0.00227 -0.00357
Pb3 -0.00023 -0.00024 -0.00028
Pb4 -0.00574 0.00086 0.00250

O7 moved by 0.00027 0.01500 -0.00009; energy -178495.931043
C1 -0.00252 0.00385 0.00621
C2 0.00099 -0.00214 -0.00278
C3 -0.00270 -0.00120 -0.00245
C4 0.00183 0.00268 0.00472
O1 0.00027 0.00108 -0.00085
O2 0.00627 -0.00706 -0.00116
O3 -0.00328 0.00418 0.00357
O4 0.01146 0.00335 0.00141
O5 -0.00056 -0.00154 0.00231
O6 -0.00030 -0.00013 -0.00145
O7 0.01881 -0.06909 -0.01619
O8 0.00028 -0.00043 0.00050
O9 -0.00193 -0.00268 0.00182
O10 0.00078 0.00483 0.00043
O11 -0.00703 0.00255 -0.00397
O12 0.00404 0.00234 -0.00065
O13 0.00068 0.00041 -0.00025
O14 -0.00073 -0.00063 0.00270
O15 0.00068 0.00176 -0.00033
O16 0.00047 -0.00006 0.00054
Sn1 0.00040 -0.00015 -0.00080
Sn2 -0.00054 -0.00110 -0.00027
Sn3 0.02749 0.01930 0.00409
Sn4 -0.05433 0.03943 0.00843
Sn5 -0.00008 0.00010 -0.00012
Sn6 -0.00043 0.00010 0.00024
Sn7 -0.00086 -0.00093 -0.00117
Sn8 0.00041 0.00008 0.00109
Sn9 -0.00015 -0.00046 0.00092
Sn10 0.00017 0.00063 -0.00057
Sn11 0.00038 0.00071 -0.00023
Sn12 -0.00018 0.00197 -0.00211
Sn13 -0.00020 0.00137 -0.00079
Sn14 -0.00052 -0.00286 0.00077
Sn15 0.00059 -0.00515 0.00132
Sn16 -0.00019 0.00166 0.00089
Sn17 0.00142 0.00204 0.00035
Sn18 -0.00004 -0.00011 0.00190
Sn19 -0.00020 -0.00037 0.00006
Sn20 0.00000 0.00067 0.00095
Pb1 -0.00039 0.00038 -0.00027
Pb2 -0.00071 0.00040 0.00145
Pb3 0.00028 -0.00010 -0.00024
Pb4 0.00018 0.00030 -0.01010

O7 moved by -0.00027 -0.01500 0.00009; energy -178495.931068
C1 0.00186 -0.00062 -0.00547
C2 -0.00388 0.00438 0.00695
C3 0.00544 0.00243 0.00382
C4 -0.00043 -0.00596 -0.00836
O1 0.00122 -0.00403 -0.00144
O2 -0.00551 0.00444 -0.00144
O3 0.00344 -0.00344 -0.00586
O4 -0.01242 -0.00415 -0.00271
O5 0.00114 -0.00015 -0.00253
O6 0.00128 -0.00107 0.00117
O7 -0.02100 0.06806 0.01699
O8 0.00087 -0.00043 -0.00031
O9 0.00128 0.00374 -0.00035
O10 -0.00166 -0.00428 -0.00116
O11 0.00666 -0.00116 0.00467
O12 -0.00402 -0.00215 0.00301
O13 -0.00087 0.00077 0.00257
O14 -0.00043 -0.00084 -0.00255
O15 -0.00065 -0.00109 -0.00063
O16 -0.00030 0.00147 -0.00032
Sn1 -0.00011 -0.00013 -0.00029
Sn2 -0.00017 0.00154 -0.00002
Sn3 -0.02650 -0.01858 -0.00329
Sn4 0.05593 -0.03867 -0.00796
Sn5 0.00001 -0.00027 -0.00027
Sn6 0.00043 -0.00016 -0.00019
Sn7 0.00032 0.00061 0.00118
Sn8 -0.00034 -0.00027 -0.00101
Sn9 0.00073 0.00025 -0.00134
Sn10 -0.00018 -0.00085 0.00035
Sn11 -0.00084 -0.00065 0.00023
Sn12 -0.00078 -0.00160 0.00095
Sn13 0.00056 -0.00199 0.00092
Sn14 0.00048 0.00417 -0.00022
Sn15 -0.00105 0.00491 -0.00024
Sn16 0.00017 -0.00130 -0.00128
Sn17 -0.00167 -0.00216 -0.00037
Sn18 -0.00005 0.00048 -0.00174
Sn19 -0.00011 0.00004 -0.00004
Sn20 0.00036 -0.00029 -0.00103
Pb1 0.00101 0.00018 0.00075
Pb2 0.00087 -0.00044 -0.00142
Pb3 -0.00084 -0.00022 0.00045
Pb4 -0.00022 -0.00050 0.00978

O7 moved by 0.00062 0.00333 0.01461; energy -178495.931184
C1 0.00026 0.01172 0.00460
C2 0.00129 -0.00123 -0.00437
C3 -0.00500 -0.00038 -0.00422
C4 0.00166 0.00716 -0.00518
O1 0.00000 0.00153 -0.00015
O2 -0.00625 -0.00718 -0.00048
O3 -0.00767 0.00453 0.00445
O4 0.01082 0.00478 0.00139
O5 -0.00071 -0.00147 0.00305
O6 0.00053 -0.00384 0.00086
O7 -0.00218 -0.03133 -0.04356
O8 0.00042 0.00026 0.00101
O9 0.00809 -0.00407 0.00439
O10 0.00083 0.00421 0.00025
O11 0.00101 -0.00253 -0.00056
O12 0.00051 -0.00186 -0.00211
O13 -0.00166 -0.00264 0.00465
O14 0.00090 -0.00209 0.00218
O15 0.00057 -0.00019 -0.00031
O16 0.00097 0.00008 0.00215
Sn1 0.00009 0.00010 -0.00327
Sn2 0.00030 0.00084 -0.00240
Sn3 0.00208 0.00701 0.01540
Sn4 -0.00603 0.00883 0.01438
Sn5 -0.00060 -0.00003 0.00140
Sn6 -0.00044 -0.00032 0.00056
Sn7 -0.00079 -0.00086 -0.00144
Sn8 0.00046 -0.00009 0.00144
Sn9 -0.00014 -0.00018 0.00122
Sn10 0.00072 0.00047 -0.00044
Sn11 -0.00033 -0.00022 0.00130
Sn12 -0.00135 0.00033 -0.00530
Sn13 -0.00021 0.00075 -0.00529
Sn14 -0.00004 0.00034 0.00184
Sn15 0.00039 0.00001 0.00506
Sn16 0.00056 0.00047 0.00124
Sn17 0.00103 0.00302 0.00217
Sn18 -0.00026 0.00065 0.00149
Sn19 -0.00019 -0.00031 0.00001
Sn20 0.00038 0.00128 0.00171
Pb1 -0.00085 -0.00006 -0.00152
Pb2 -0.00092 0.00039 0.00218
Pb3 0.00056 -0.00023 -0.00126
Pb4 0.00120 0.00235 0.00140

O7 moved by -0.00062 -0.00333 -0.01461; energy -178495.931213
C1 -0.00087 -0.00849 -0.00395
C2 -0.00420 0.00345 0.00857
C3 0.00771 0.00160 0.00559
C4 -0.00026 -0.01068 0.00136
O1 0.00151 -0.00452 -0.00215
O2 0.00711 0.00455 -0.00202
O3 0.00790 -0.00387 -0.00685
O4 -0.01162 -0.00555 -0.00254
O5 0.00130 -0.00022 -0.00328
O6 0.00043 0.00261 -0.00109
O7 0.00147 0.03027 0.04284
O8 0.00073 -0.00111 -0.00080
O9 -0.00894 0.00530 -0.00304
O10 -0.00170 -0.00363 -0.00099
O11 -0.00119 0.00383 0.00149
O12 -0.00062 0.00196 0.00450
O13 0.00148 0.00384 -0.00229
O14 -0.00206 0.00062 -0.00198
O15 -0.00053 0.00085 -0.00063
O16 -0.00081 0.00134 -0.00194
Sn1 0.00020 -0.00037 0.00216
Sn2 -0.00101 -0.00039 0.00208
Sn3 -0.00081 -0.00665 -0.01435
Sn4 0.00555 -0.00788 -0.01324
Sn5 0.00053 -0.00012 -0.00184
Sn6 0.00042 0.00026 -0.00048
Sn7 0.00025 0.00054 0.00143
Sn8 -0.00036 -0.00011 -0.00131
Sn9 0.00071 -0.00002 -0.00163
Sn10 -0.00073 -0.00069 0.00021
Sn11 -0.00010 0.00029 -0.00127
Sn12 0.00040 0.00006 0.00414
Sn13 0.00055 -0.00140 0.00546
Sn14 -0.00001 0.00100 -0.00131
Sn15 -0.00086 -0.00021 -0.00395
Sn16 -0.00058 -0.00010 -0.00162
Sn17 -0.00125 -0.00310 -0.00216
Sn18 0.00017 -0.00029 -0.00137
Sn19 -0.00012 -0.00003 0.00001
Sn20 -0.00003 -0.00088 -0.00176
Pb1 0.00146 0.00061 0.00199
Pb2 0.00107 -0.00042 -0.00213
Pb3 -0.00113 -0.00009 0.00146
Pb4 -0.00114 -0.00216 -0.00135

O8 moved by 0.01500 0.00001 -0.00016; energy -178495.929895
C1 0.00536 0.01035 -0.00683
C2 -0.00159 -0.00040 0.00348
C3 -0.00048 0.00424 0.00086
C4 0.00323 -0.00722 0.00320
O1 -0.00172 0.00107 -0.00226
O2 -0.00054 -0.00509 -0.00024
O3 -0.00154 0.00136 -0.00276
O4 0.00051 -0.00114 -0.00141
O5 -0.00436 0.00269 -0.00115
O6 0.00378 -0.00213 0.01812
O7 -0.00038 -0.00034 0.00024
O8 -0.22373 0.04799 0.01960
O9 -0.00003 0.00325 0.00009
O10 0.00189 -0.00124 -0.00263
O11 -0.00028 0.00175 -0.00096
O12 -0.00334 0.00007 0.00639
O13 0.02009 0.00394 -0.00241
O14 -0.00025 -0.00225 0.00175
O15 -0.00398 -0.00012 -0.01583
O16 0.01773 -0.03078 -0.00037
Sn1 0.10229 0.01935 -0.01193
Sn2 0.06386 -0.05852 -0.00699
Sn3 -0.00015 0.00066 0.00114
Sn4 0.00071 0.00221 0.00081
Sn5 -0.00026 -0.00127 0.00034
Sn6 0.00001 0.00040 -0.00018
Sn7 0.00006 -0.00042 0.00047
Sn8 -0.00001 0.00022 0.00007
Sn9 0.00018 -0.00026 0.00039
Sn10 -0.00076 0.00026 0.00125
Sn11 0.00007 0.00005 0.00018
Sn12 -0.00438 0.00777 -0.00270
Sn13 0.02443 0.00828 -0.00138
Sn14 0.00656 -0.00362 -0.00013
Sn15 -0.00340 -0.00096 0.00502
Sn16 -0.00024 0.00028 -0.00045
Sn17 0.00015 -0.00020 -0.00044
Sn18 -0.00012 0.00039 -0.00033
Sn19 0.00020 -0.00042 -0.00031
Sn20 0.00043 -0.00011 -0.00029
Pb1 0.00126 -0.00003 -0.00044
Pb2 -0.00036 0.00000 -0.00023
Pb3 -0.00135 -0.00013 -0.00050
Pb4 0.00048 0.00005 -0.00032

O8 moved by -0.01500 -0.00001 0.00016; energy -178495.929931
C1 -0.00591 -0.00710 0.00749
C2 -0.00132 0.00253 0.00077
C3 0.00316 -0.00296 0.00047
C4 -0.00187 0.00394 -0.00714
O1 0.00327 -0.00394 -0.00002
O2 0.00133 0.00247 -0.00228
O3 0.00160 -0.00053 0.00043
O4 -0.00125 0.00050 0.00024
O5 0.00482 -0.00431 0.00089
O6 -0.00278 0.00091 -0.01801
O7 0.00034 0.00025 0.00042
O8 0.21702 -0.05439 -0.02113
O9 -0.00065 -0.00221 0.00135
O10 -0.00274 0.00181 0.00191
O11 0.00008 -0.00039 0.00196
O12 0.00320 0.00003 -0.00392
O13 -0.02075 -0.00284 0.00506
O14 -0.00087 0.00073 -0.00161
O15 0.00406 0.00077 0.01489
O16 -0.01701 0.03153 0.00060
Sn1 -0.09122 -0.01817 0.01024
Sn2 -0.06790 0.06328 0.00819
Sn3 0.00068 -0.00050 -0.00046
Sn4 -0.00097 -0.00148 -0.00003
Sn5 0.00019 0.00112 -0.00068
Sn6 -0.00001 -0.00046 0.00022
Sn7 -0.00059 0.00009 -0.00045
Sn8 0.00007 -0.00042 -0.00001
Sn9 0.00040 0.00004 -0.00083
Sn10 0.00071 -0.00046 -0.00140
Sn11 -0.00049 0.00000 -0.00014
Sn12 0.00342 -0.00734 0.00159
Sn13 -0.02372 -0.00866 0.00149
Sn14 -0.00655 0.00493 0.00071
Sn15 0.00290 0.00068 -0.00396
Sn16 0.00021 0.00008 0.00004
Sn17 -0.00042 0.00010 0.00042
Sn18 0.00002 0.00001 0.00047
Sn19 -0.00050 0.00009 0.00033
Sn20 -0.00007 0.00050 0.00021
Pb1 -0.00064 0.00058 0.00093
Pb2 0.00054 -0.00004 0.00021
Pb3 0.00078 -0.00020 0.00076
Pb4 -0.00057 -0.00057 -0.00031

O8 moved by 0.00027 0.01500 -0.00009; energy -178495.930206
C1 0.00226 0.00816 0.00010
C2 -0.00312 -0.01810 0.01376
C3 0.00266 -0.00819 0.00034
C4 0.00294 0.00516 -0.00761
O1 0.00539 0.01644 -0.00142
O2 -0.00012 -0.00381 -0.00199
O3 -0.00210 0.00620 -0.00465
O4 -0.00032 0.00229 0.00059
O5 -0.00730 0.01419 -0.00868
O6 0.00037 -0.00599 0.00358
O7 0.00038 -0.00005 0.00100
O8 0.04991 -0.18228 -0.03086
O9 -0.00133 -0.00487 0.00104
O10 -0.00265 0.00498 0.00418
O11 -0.00083 -0.00076 0.00212
O12 -0.00010 -0.00143 0.00236
O13 0.00179 -0.00841 0.00660
O14 -0.00206 0.00273 -0.00298
O15 0.00160 0.00114 0.01528
O16 -0.02448 0.01367 0.00138
Sn1 0.01754 0.02548 -0.00125
Sn2 -0.05904 0.08083 0.00905
Sn3 -0.00003 -0.00019 -0.00087
Sn4 0.00026 0.00031 0.00093
Sn5 -0.00038 0.00013 0.00252
Sn6 -0.00046 -0.00045 -0.00086
Sn7 0.00018 0.00014 0.00020
Sn8 -0.00007 0.00080 -0.00021
Sn9 0.00047 0.00002 -0.00026
Sn10 0.00002 0.00029 -0.00003
Sn11 -0.00014 0.00019 0.00110
Sn12 0.00291 -0.00307 0.00301
Sn13 0.01851 0.05559 -0.00007
Sn14 -0.00405 -0.00139 -0.00393
Sn15 0.00228 0.00036 -0.00618
Sn16 -0.00057 0.00108 0.00005
Sn17 -0.00004 0.00067 -0.00030
Sn18 -0.00045 0.00013 -0.00023
Sn19 -0.00001 0.00036 0.00032
Sn20 -0.00025 0.00011 0.00039
Pb1 -0.00001 -0.00061 0.00162
Pb2 -0.00043 0.00012 -0.00068
Pb3 0.00067 -0.00154 0.00280
Pb4 0.00020 -0.00042 -0.00133

O8 moved by -0.00027 -0.01500 0.00009; energy -178495.930174
C1 -0.00296 -0.00522 0.00066
C2 0.00030 0.02026 -0.00954
C3 0.00001 0.00952 0.00099
C4 -0.00161 -0.00871 0.00398
O1 -0.00377 -0.01909 -0.00073
O2 0.00095 0.00127 -0.00051
O3 0.00214 -0.00535 0.00242
O4 -0.00042 -0.00295 -0.00177
O5 0.00789 -0.01590 0.00847
O6 0.00051 0.00481 -0.00410
O7 -0.00044 -0.00003 -0.00036
O8 -0.04411 0.18672 0.02951
O9 0.00067 0.00607 0.00037
O10 0.00179 -0.00445 -0.00491
O11 0.00062 0.00210 -0.00130
O12 0.00004 0.00157 -0.00002
O13 -0.00211 0.00962 -0.00432
O14 0.00097 -0.00426 0.00314
O15 -0.00159 -0.00050 -0.01625
O16 0.02525 -0.01262 -0.00117
Sn1 -0.01746 -0.02619 0.00022
Sn2 0.05404 -0.07713 -0.00784
Sn3 0.00057 0.00032 0.00161
Sn4 -0.00054 0.00039 -0.00015
Sn5 0.00032 -0.00032 -0.00297
Sn6 0.00046 0.00040 0.00092
Sn7 -0.00073 -0.00048 -0.00019
Sn8 0.00014 -0.00100 0.00026
Sn9 0.00010 -0.00024 -0.00018
Sn10 -0.00004 -0.00052 -0.00019
Sn11 -0.00029 -0.00015 -0.00109
Sn12 -0.00383 0.00345 -0.00418
Sn13 -0.01885 -0.06411 0.00018
Sn14 0.00402 0.00283 0.00450
Sn15 -0.00277 -0.00058 0.00731
Sn16 0.00056 -0.00075 -0.00047
Sn17 -0.00022 -0.00078 0.00027
Sn18 0.00035 0.00026 0.00036
Sn19 -0.00030 -0.00069 -0.00029
Sn20 0.00062 0.00029 -0.00046
Pb1 0.00064 0.00117 -0.00111
Pb2 0.00063 -0.00016 0.00068
Pb3 -0.00123 0.00123 -0.00257
Pb4 -0.00031 -0.00010 0.00073

O8 moved by 0.00062 0.00333 0.01461; energy -178495.931076
C1 0.00381 0.00899 -0.00833
C2 -0.00100 -0.00593 0.00534
C3 0.00181 -0.00183 0.00055
C4 0.00085 0.00205 -0.00314
O1 0.00227 0.00602 -0.00161
O2 -0.00013 -0.00531 -0.00105
O3 -0.00110 0.00339 -0.00199
O4 -0.00062 0.00078 0.00006
O5 -0.00111 0.00366 -0.00280
O6 0.01263 -0.00263 0.01413
O7 -0.00038 0.00035 0.00131
O8 0.02287 -0.06994 -0.05330
O9 -0.00017 -0.00167 0.00067
O10 -0.00072 0.00160 0.00050
O11 0.00016 -0.00042 0.00066
O12 -0.00241 -0.00002 0.00510
O13 -0.00549 -0.00102 0.00210
O14 -0.00094 0.00041 -0.00087
O15 -0.00707 0.00856 0.01097
O16 -0.00630 0.00541 -0.00172
Sn1 -0.00115 0.00382 0.01349
Sn2 -0.02252 0.02939 0.01881
Sn3 0.00019 0.00011 -0.00050
Sn4 0.00070 0.00141 -0.00061
Sn5 0.00090 0.00286 -0.00053
Sn6 -0.00027 -0.00058 -0.00015
Sn7 0.00018 -0.00005 -0.00027
Sn8 0.00054 -0.00040 0.00060
Sn9 0.00070 0.00007 -0.00068
Sn10 -0.00024 -0.00008 -0.00035
Sn11 -0.00049 0.00020 -0.00063
Sn12 0.00053 -0.00119 0.00069
Sn13 0.00404 0.01413 0.01089
Sn14 -0.00274 -0.00406 -0.00387
Sn15 0.00281 0.00014 -0.00412
Sn16 -0.00034 0.00030 -0.00054
Sn17 -0.00014 0.00080 0.00073
Sn18 -0.00064 0.00045 0.00111
Sn19 0.00022 -0.00009 0.00020
Sn20 -0.00003 0.00041 -0.00005
Pb1 0.00068 0.00069 0.00053
Pb2 0.00018 0.00006 -0.00029
Pb3 -0.00028 -0.00041 0.00079
Pb4 0.00023 -0.00038 -0.00188

O8 moved by -0.00062 -0.00333 -0.01461; energy -178495.931062
C1 -0.00437 -0.00581 0.00890
C2 -0.00191 0.00809 -0.00106
C3 0.00088 0.00311 0.00079
C4 0.00054 -0.00552 -0.00050
O1 -0.00074 -0.00883 -0.00069
O2 0.00096 0.00268 -0.00144
O3 0.00118 -0.00259 -0.00031
O4 -0.00012 -0.00142 -0.00124
O5 0.00165 -0.00527 0.00252
O6 -0.01136 0.00136 -0.01401
O7 0.00031 -0.00044 -0.00065
O8 -0.02040 0.06828 0.05307
O9 -0.00052 0.00283 0.00073
O10 -0.00013 -0.00103 -0.00125
O11 -0.00037 0.00174 0.00017
O12 0.00228 0.00016 -0.00263
O13 0.00524 0.00228 0.00016
O14 -0.00018 -0.00192 0.00101
O15 0.00688 -0.00768 -0.01165
O16 0.00645 -0.00393 0.00199
Sn1 0.00066 -0.00427 -0.01466
Sn2 0.02111 -0.02845 -0.01940
Sn3 0.00036 0.00005 0.00123
Sn4 -0.00096 -0.00066 0.00136
Sn5 -0.00097 -0.00305 0.00012
Sn6 0.00028 0.00053 0.00021
Sn7 -0.00072 -0.00027 0.00030
Sn8 -0.00049 0.00020 -0.00056
Sn9 -0.00013 -0.00029 0.00026
Sn10 0.00023 -0.00015 0.00013
Sn11 0.00008 -0.00015 0.00068
Sn12 -0.00147 0.00156 -0.00180
Sn13 -0.00360 -0.01460 -0.01052
Sn14 0.00269 0.00533 0.00440
Sn15 -0.00325 -0.00038 0.00520
Sn16 0.00031 0.00006 0.00014
Sn17 -0.00012 -0.00091 -0.00076
Sn18 0.00055 -0.00008 -0.00099
Sn19 -0.00053 -0.00024 -0.00017
Sn20 0.00039 -0.00002 -0.00001
Pb1 -0.00006 -0.00017 -0.00004
Pb2 0.00000 -0.00011 0.00028
Pb3 -0.00028 0.00010 -0.00059
Pb4 -0.00032 -0.00014 0.00125

O9 moved by 0.01500 0.00001 -0.00016; energy -178495.930963
C1 -0.00056 0.00617 0.00203
C2 -0.00216 -0.00002 0.00373
C3 0.00668 -0.00241 0.00440
C4 0.11825 0.03918 0.00976
O1 0.00122 -0.00066 -0.00115
O2 0.00391 -0.00304 -0.00301
O3 0.00055 0.00027 -0.00264
O4 -0.00188 -0.00093 -0.00058
O5 0.00350 -0.00035 -0.00134
O6 -0.00036 -0.00175 -0.00006
O7 0.00299 -0.00167 0.00938
O8 0.00087 -0.00142 0.00051
O9 -0.07962 -0.09664 -0.00337
O10 -0.00144 0.00361 -0.00077
O11 -0.03332 0.01936 0.01287
O12 0.00005 -0.00096 -0.00001
O13 -0.02456 0.03659 -0.01802
O14 -0.00149 0.00738 -0.00210
O15 0.00014 0.00026 -0.00036
O16 0.00919 -0.00195 0.00609
Sn1 0.00198 0.00397 -0.00143
Sn2 -0.00440 -0.00289 0.00080
Sn3 0.01313 0.00519 -0.00937
Sn4 -0.00337 0.00025 0.00197
Sn5 0.00020 0.00037 -0.00119
Sn6 0.00019 -0.00008 -0.00011
Sn7 -0.00059 -0.00025 -0.00009
Sn8 -0.00004 -0.00009 0.00024
Sn9 0.00035 -0.00028 -0.00028
Sn10 0.00013 0.00002 -0.00028
Sn11 -0.00018 0.00022 -0.00017
Sn12 -0.00105 -0.00342 -0.00395
Sn13 -0.00469 -0.00004 0.00059
Sn14 -0.00043 0.00066 0.00027
Sn15 -0.00314 -0.00384 -0.00166
Sn16 0.00026 0.00006 0.00001
Sn17 -0.00015 -0.00007 0.00019
Sn18 0.00015 0.00016 0.00005
Sn19 -0.00035 -0.00010 0.00005
Sn20 0.00032 0.00014 0.00001
Pb1 0.00016 0.00016 0.00033
Pb2 -0.00005 0.00038 0.00013
Pb3 -0.00006 -0.00048 0.00010
Pb4 -0.00030 -0.00109 -0.00165

O9 moved by -0.01500 -0.00001 0.00016; energy -178495.930962
C1 -0.00010 -0.00317 -0.00146
C2 -0.00074 0.00229 0.00049
C3 -0.00404 0.00381 -0.00309
C4 -0.11813 -0.04522 -0.01393
O1 0.00025 -0.00233 -0.00116
O2 -0.00326 0.00052 0.00053
O3 -0.00046 0.00051 0.00034
O4 0.00115 0.00020 -0.00054
O5 -0.00289 -0.00135 0.00112
O6 0.00134 0.00059 -0.00020
O7 -0.00291 0.00156 -0.00851
O8 0.00023 0.00060 -0.00029
O9 0.08136 0.10183 0.00601
O10 0.00058 -0.00313 0.00005
O11 0.03259 -0.01902 -0.01261
O12 -0.00014 0.00111 0.00247
O13 0.02375 -0.03590 0.02056
O14 0.00035 -0.00915 0.00228
O15 -0.00018 0.00035 -0.00062
O16 -0.00923 0.00345 -0.00609
Sn1 -0.00169 -0.00434 0.00038
Sn2 0.00382 0.00345 -0.00115
Sn3 -0.01247 -0.00502 0.00957
Sn4 0.00309 0.00053 -0.00124
Sn5 -0.00025 -0.00052 0.00077
Sn6 -0.00018 0.00003 0.00016
Sn7 0.00006 -0.00008 0.00011
Sn8 0.00010 -0.00011 -0.00019
Sn9 0.00022 0.00006 -0.00015
Sn10 -0.00015 -0.00025 0.00006
Sn11 -0.00024 -0.00018 0.00020
Sn12 0.00013 0.00381 0.00287
Sn13 0.00510 -0.00062 -0.00042
Sn14 0.00044 0.00066 0.00029
Sn15 0.00272 0.00384 0.00283
Sn16 -0.00028 0.00028 -0.00043
Sn17 -0.00012 -0.00004 -0.00020
Sn18 -0.00024 0.00024 0.00009
Sn19 0.00005 -0.00023 -0.00003
Sn20 0.00005 0.00026 -0.00007
Pb1 0.00047 0.00040 0.00014
Pb2 0.00023 -0.00042 -0.00013
Pb3 -0.00051 0.00018 0.00011
Pb4 0.00021 0.00055 0.00102

O9 moved by 0.00027 0.01500 -0.00009; energy -178495.926305
C1 0.00217 0.00836 -0.00027
C2 -0.00201 -0.00731 0.00503
C3 0.00680 -0.01491 0.00439
C4 0.05987 0.45652 0.03030
O1 0.00329 0.00498 -0.00078
O2 0.00081 -0.00533 -0.00177
O3 -0.00001 0.00169 -0.00178
O4 0.00139 0.00662 -0.00702
O5 0.00681 0.00281 -0.00351
O6 -0.00183 -0.00240 0.00071
O7 -0.00620 -0.00320 -0.00343
O8 0.00334 -0.00602 -0.00108
O9 -0.10709 -0.71279 -0.04522
O10 -0.00183 0.01283 0.00025
O11 0.01900 0.12297 0.11322
O12 -0.00054 -0.00107 0.00160
O13 0.03795 0.13730 -0.08516
O14 0.00249 0.02013 -0.00360
O15 0.00659 0.00572 0.00237
O16 0.00282 -0.00752 0.00045
Sn1 0.00696 0.00283 0.00113
Sn2 -0.01927 -0.01852 0.00645
Sn3 0.00337 0.01658 0.00846
Sn4 0.00132 0.00011 0.00095
Sn5 -0.00030 -0.00015 -0.00017
Sn6 0.00027 -0.00044 -0.00032
Sn7 -0.00080 0.00010 0.00012
Sn8 -0.00027 0.00017 0.00023
Sn9 0.00053 -0.00059 -0.00043
Sn10 0.00007 0.00027 -0.00020
Sn11 0.00009 0.00010 0.00044
Sn12 -0.01237 0.00435 -0.00988
Sn13 -0.00347 0.00658 0.00041
Sn14 -0.00362 -0.00259 -0.00121
Sn15 -0.00641 -0.02938 -0.01140
Sn16 0.00026 0.00032 0.00024
Sn17 -0.00027 -0.00006 -0.00025
Sn18 0.00047 -0.00014 -0.00016
Sn19 -0.00057 -0.00019 0.00004
Sn20 0.00044 0.00010 -0.00030
Pb1 0.00013 -0.00017 0.00120
Pb2 -0.00058 0.00105 -0.00003
Pb3 0.00050 -0.00139 0.00060
Pb4 -0.00028 0.00169 -0.00068

O9 moved by -0.00027 -0.01500 0.00009; energy -178495.926603
C1 -0.00280 -0.00506 0.00095
C2 -0.00087 0.00942 -0.00073
C3 -0.00415 0.01617 -0.00304
C4 -0.04767 -0.40002 -0.02960
O1 -0.00176 -0.00787 -0.00151
O2 0.00004 0.00268 -0.00079
O3 0.00011 -0.00088 -0.00050
O4 -0.00209 -0.00746 0.00603
O5 -0.00615 -0.00442 0.00322
O6 0.00279 0.00114 -0.00096
O7 0.00601 0.00311 0.00397
O8 -0.00212 0.00508 0.00124
O9 0.09449 0.64853 0.04090
O10 0.00098 -0.01224 -0.00097
O11 -0.01874 -0.11846 -0.10879
O12 0.00043 0.00115 0.00080
O13 -0.03686 -0.13173 0.08460
O14 -0.00395 -0.02223 0.00378
O15 -0.00648 -0.00501 -0.00331
O16 -0.00256 0.00888 -0.00013
Sn1 -0.00655 -0.00301 -0.00222
Sn2 0.01827 0.01867 -0.00667
Sn3 -0.00279 -0.01679 -0.00690
Sn4 -0.00154 0.00056 -0.00021
Sn5 0.00024 -0.00001 -0.00021
Sn6 -0.00026 0.00037 0.00034
Sn7 0.00026 -0.00042 -0.00009
Sn8 0.00032 -0.00036 -0.00017
Sn9 0.00006 0.00037 -0.00002
Sn10 -0.00009 -0.00050 -0.00002
Sn11 -0.00052 -0.00006 -0.00039
Sn12 0.01107 -0.00447 0.00837
Sn13 0.00377 -0.00711 -0.00025
Sn14 0.00356 0.00392 0.00175
Sn15 0.00583 0.02885 0.01235
Sn16 -0.00028 0.00003 -0.00065
Sn17 0.00000 -0.00005 0.00023
Sn18 -0.00055 0.00053 0.00030
Sn19 0.00025 -0.00014 -0.00002
Sn20 -0.00007 0.00028 0.00023
Pb1 0.00049 0.00072 -0.00069
Pb2 0.00075 -0.00108 0.00001
Pb3 -0.00106 0.00108 -0.00034
Pb4 0.00017 -0.00216 0.00007

O9 moved by 0.00062 0.00333 0.01461; energy -178495.929352
C1 0.00009 0.00270 0.00162
C2 -0.00340 -0.00272 0.00959
C3 0.00693 -0.00501 0.00370
C4 0.03063 0.12950 0.14732
O1 0.00055 0.00093 -0.00359
O2 0.00114 -0.00165 -0.00220
O3 0.00123 -0.00132 -0.00644
O4 -0.00284 0.00389 -0.00649
O5 0.00955 0.00456 -0.00535
O6 -0.00011 -0.00107 -0.00136
O7 0.00712 0.00014 0.00302
O8 0.00056 -0.00132 -0.00022
O9 -0.03268 -0.19912 -0.25711
O10 -0.00116 0.00450 -0.00108
O11 0.01535 0.14008 0.06538
O12 0.00007 -0.00004 0.00062
O13 -0.01799 -0.06444 -0.00569
O14 -0.00208 0.00600 -0.00114
O15 0.00253 0.00182 -0.00431
O16 0.00560 -0.00479 0.00335
Sn1 -0.00046 0.00433 -0.00079
Sn2 0.00383 0.00197 0.00183
Sn3 -0.00302 0.00127 0.05004
Sn4 -0.00275 0.00181 0.00372
Sn5 -0.00024 -0.00028 0.00068
Sn6 -0.00002 0.00044 0.00126
Sn7 -0.00035 -0.00040 0.00137
Sn8 0.00002 -0.00016 0.00060
Sn9 0.00036 -0.00059 0.00001
Sn10 0.00006 -0.00009 -0.00032
Sn11 -0.00002 0.00016 0.00022
Sn12 -0.00774 -0.00066 0.00753
Sn13 -0.00313 0.00069 -0.00038
Sn14 -0.00074 -0.00071 0.00185
Sn15 -0.00670 -0.01838 -0.00412
Sn16 -0.00017 0.00056 0.00025
Sn17 -0.00012 0.00038 0.00008
Sn18 0.00000 0.00006 0.00023
Sn19 0.00006 0.00032 0.00222
Sn20 0.00021 0.00007 0.00078
Pb1 0.00032 -0.00014 -0.00036
Pb2 0.00045 -0.00109 -0.00265
Pb3 -0.00027 -0.00070 -0.00111
Pb4 -0.00067 -0.00151 -0.00265

O9 moved by -0.00062 -0.00333 -0.01461; energy -178495.929357
C1 -0.00075 0.00043 -0.00097
C2 0.00053 0.00506 -0.00547
C3 -0.00443 0.00647 -0.00248
C4 -0.02910 -0.13019 -0.15261
O1 0.00092 -0.00398 0.00129
O2 -0.00033 -0.00092 -0.00034
O3 -0.00114 0.00211 0.00423
O4 0.00213 -0.00451 0.00539
O5 -0.00915 -0.00633 0.00520
O6 0.00110 -0.00015 0.00110
O7 -0.00716 -0.00020 -0.00231
O8 0.00056 0.00054 0.00043
O9 0.03230 0.19652 0.25526
O10 0.00034 -0.00403 0.00036
O11 -0.01529 -0.13494 -0.06357
O12 -0.00017 0.00015 0.00179
O13 0.01768 0.06463 0.00910
O14 0.00089 -0.00782 0.00146
O15 -0.00250 -0.00119 0.00328
O16 -0.00565 0.00635 -0.00326
Sn1 0.00065 -0.00470 -0.00032
Sn2 -0.00430 -0.00125 -0.00216
Sn3 0.00366 -0.00267 -0.04579
Sn4 0.00250 -0.00113 -0.00297
Sn5 0.00018 0.00012 -0.00108
Sn6 0.00002 -0.00050 -0.00125
Sn7 -0.00019 0.00006 -0.00136
Sn8 0.00004 -0.00004 -0.00054
Sn9 0.00022 0.00038 -0.00046
Sn10 -0.00008 -0.00014 0.00011
Sn11 -0.00041 -0.00012 -0.00019
Sn12 0.00641 0.00056 -0.00942
Sn13 0.00359 -0.00141 0.00051
Sn14 0.00074 0.00209 -0.00129
Sn15 0.00620 0.01827 0.00524
Sn16 0.00015 -0.00022 -0.00067
Sn17 -0.00015 -0.00049 -0.00010
Sn18 -0.00009 0.00034 -0.00010
Sn19 -0.00037 -0.00066 -0.00218
Sn20 0.00016 0.00033 -0.00085
Pb1 0.00031 0.00070 0.00083
Pb2 -0.00026 0.00103 0.00262
Pb3 -0.00031 0.00044 0.00138
Pb4 0.00058 0.00101 0.00205

O10 moved by 0.01500 0.00001 -0.00016; energy -178495.930160
C1 -0.00053 0.00044 0.00182
C2 -0.00340 0.00515 0.00110
C3 0.13663 0.06216 0.01788
C4 0.00032 -0.00104 -0.00185
O1 0.00550 -0.00349 0.00028
O2 0.00079 0.00032 -0.00108
O3 0.00128 -0.00205 -0.00194
O4 0.01344 0.09560 0.04050
O5 0.00037 -0.00207 0.00115
O6 0.00398 0.00127 -0.00215
O7 0.00324 0.00111 0.00122
O8 0.00293 -0.00276 0.00020
O9 -0.00137 -0.00085 0.00030
O10 -0.18770 -0.07416 -0.09702
O11 -0.00073 0.00367 -0.00117
O12 -0.00032 0.00197 0.00061
O13 0.00029 0.00025 0.00102
O14 -0.01282 -0.06728 0.01617
O15 0.02072 0.00123 0.00701
O16 0.00117 -0.00008 0.00014
Sn1 -0.00063 -0.00129 -0.00214
Sn2 -0.00218 0.00230 -0.00053
Sn3 0.00318 -0.00993 0.00008
Sn4 -0.00290 0.00182 0.00198
Sn5 -0.00001 -0.00017 -0.00009
Sn6 -0.00003 0.00001 -0.00011
Sn7 -0.00040 -0.00009 0.00024
Sn8 0.00009 0.00006 0.00050
Sn9 0.00092 -0.00062 -0.00048
Sn10 0.00006 -0.00023 -0.00024
Sn11 0.00002 0.00007 -0.00019
Sn12 0.00007 0.00447 -0.00698
Sn13 -0.00083 0.00090 -0.00060
Sn14 -0.01428 -0.00775 -0.00336
Sn15 0.03337 -0.00772 0.02769
Sn16 0.00012 0.00021 -0.00011
Sn17 -0.00010 -0.00011 0.00014
Sn18 0.00023 -0.00032 0.00011
Sn19 -0.00021 -0.00009 0.00045
Sn20 0.00007 0.00006 0.00021
Pb1 0.00018 0.00020 0.00005
Pb2 0.00021 -0.00020 -0.00073
Pb3 -0.00012 -0.00029 0.00026
Pb4 -0.00065 -0.00063 -0.00039

O10 moved by -0.01500 -0.00001 0.00016; energy -178495.930175
C1 -0.00009 0.00278 -0.00119
C2 0.00044 -0.00311 0.00307
C3 -0.13584 -0.06298 -0.01657
C4 0.00110 -0.00227 -0.00184
O1 -0.00415 0.00068 -0.00265
O2 0.00001 -0.00298 -0.00147
O3 -0.00120 0.00289 -0.00030
O4 -0.01461 -0.09483 -0.04097
O5 0.00026 0.00042 -0.00138
O6 -0.00309 -0.00257 0.00191
O7 -0.00333 -0.00122 -0.00056
O8 -0.00174 0.00185 -0.00002
O9 0.00064 0.00192 0.00111
O10 0.18719 0.07703 0.09399
O11 0.00057 -0.00246 0.00202
O12 0.00024 -0.00190 0.00181
O13 -0.00047 0.00090 0.00130
O14 0.01248 0.06528 -0.01606
O15 -0.02043 -0.00078 -0.00804
O16 -0.00097 0.00146 0.00006
Sn1 0.00092 0.00103 0.00111
Sn2 0.00144 -0.00182 0.00030
Sn3 -0.00263 0.01028 0.00074
Sn4 0.00262 -0.00110 -0.00118
Sn5 -0.00005 0.00002 -0.00031
Sn6 0.00003 -0.00006 0.00016
Sn7 -0.00013 -0.00023 -0.00021
Sn8 -0.00003 -0.00026 -0.00045
Sn9 -0.00035 0.00041 0.00005
Sn10 -0.00009 0.00000 0.00002
Sn11 -0.00044 -0.00003 0.00023
Sn12 -0.00104 -0.00392 0.00565
Sn13 0.00118 -0.00149 0.00076
Sn14 0.01439 0.00920 0.00405
Sn15 -0.03293 0.00630 -0.02491
Sn16 -0.00014 0.00014 -0.00030
Sn17 -0.00017 0.00000 -0.00016
Sn18 -0.00032 0.00071 0.00002
Sn19 -0.00010 -0.00024 -0.00042
Sn20 0.00030 0.00033 -0.00027
Pb1 0.00045 0.00035 0.00044
Pb2 -0.00002 0.00016 0.00072
Pb3 -0.00045 -0.00002 -0.00005
Pb4 0.00056 0.00014 -0.00024

O10 moved by 0.00027 0.01500 -0.00009; energy -178495.926151
C1 -0.00210 -0.00713 0.00479
C2 0.00382 0.00887 0.00573
C3 0.06689 0.48558 0.02986
C4 -0.00035 -0.01831 -0.00695
O1 -0.00162 -0.00744 -0.00090
O2 0.00081 0.00471 -0.00099
O3 0.00038 -0.00181 -0.00190
O4 0.07398 0.09935 0.05966
O5 -0.00267 -0.00156 -0.00201
O6 0.00777 0.00709 -0.00310
O7 0.00421 0.00451 0.00319
O8 -0.00093 0.00430 0.00043
O9 0.00302 0.01305 0.00207
O10 -0.08434 -0.73326 -0.04242
O11 -0.00235 0.01601 -0.00102
O12 -0.00005 0.00130 0.00000
O13 -0.00161 0.00761 0.00199
O14 -0.05619 0.14758 -0.04645
O15 -0.00808 -0.00023 0.00408
O16 -0.00292 0.00639 0.00006
Sn1 -0.00140 -0.00382 -0.00369
Sn2 0.00669 -0.00166 -0.00671
Sn3 -0.00055 -0.02826 -0.01023
Sn4 0.00065 -0.00202 -0.00309
Sn5 0.00012 0.00010 0.00036
Sn6 -0.00030 0.00026 -0.00016
Sn7 0.00007 -0.00061 0.00004
Sn8 0.00030 -0.00044 -0.00094
Sn9 -0.00009 0.00060 -0.00034
Sn10 -0.00004 -0.00012 0.00028
Sn11 -0.00056 -0.00029 -0.00079
Sn12 0.00106 -0.01646 0.02011
Sn13 0.00121 -0.00418 0.00071
Sn14 -0.00550 0.00621 -0.00072
Sn15 0.00113 0.01481 0.00173
Sn16 -0.00018 -0.00069 -0.00087
Sn17 0.00013 0.00017 0.00042
Sn18 -0.00076 0.00122 0.00016
Sn19 0.00015 0.00020 0.00018
Sn20 -0.00021 0.00040 0.00014
Pb1 0.00050 0.00075 -0.00029
Pb2 0.00048 -0.00077 -0.00119
Pb3 -0.00087 0.00064 -0.00029
Pb4 0.00030 -0.00265 -0.00100

O10 moved by -0.00027 -0.01500 0.00009; energy -178495.926480
C1 0.00146 0.01023 -0.00421
C2 -0.00665 -0.00642 -0.00148
C3 -0.05448 -0.42210 -0.02422
C4 0.00178 0.01478 0.00336
O1 0.00317 0.00435 -0.00138
O2 -0.00001 -0.00728 -0.00152
O3 -0.00030 0.00253 -0.00041
O4 -0.07228 -0.09779 -0.05911
O5 0.00318 -0.00017 0.00178
O6 -0.00699 -0.00844 0.00279
O7 -0.00420 -0.00452 -0.00248
O8 0.00201 -0.00505 -0.00024
O9 -0.00370 -0.01186 -0.00070
O10 0.07250 0.66579 0.03605
O11 0.00226 -0.01505 0.00192
O12 -0.00006 -0.00111 0.00245
O13 0.00149 -0.00644 0.00020
O14 0.05305 -0.14385 0.04507
O15 0.00820 0.00095 -0.00497
O16 0.00303 -0.00487 0.00013
Sn1 0.00173 0.00345 0.00263
Sn2 -0.00740 0.00197 0.00644
Sn3 0.00109 0.02817 0.01083
Sn4 -0.00088 0.00272 0.00377
Sn5 -0.00018 -0.00026 -0.00076
Sn6 0.00029 -0.00031 0.00020
Sn7 -0.00060 0.00028 -0.00002
Sn8 -0.00022 0.00024 0.00098
Sn9 0.00066 -0.00080 -0.00010
Sn10 0.00001 -0.00011 -0.00048
Sn11 0.00013 0.00032 0.00080
Sn12 -0.00197 0.01661 -0.02085
Sn13 -0.00084 0.00350 -0.00053
Sn14 0.00536 -0.00500 0.00130
Sn15 -0.00089 -0.01559 0.00033
Sn16 0.00015 0.00103 0.00044
Sn17 -0.00039 -0.00028 -0.00042
Sn18 0.00066 -0.00081 -0.00001
Sn19 -0.00045 -0.00052 -0.00015
Sn20 0.00057 -0.00001 -0.00021
Pb1 0.00013 -0.00019 0.00076
Pb2 -0.00029 0.00070 0.00114
Pb3 0.00029 -0.00093 0.00049
Pb4 -0.00041 0.00214 0.00031

O10 moved by 0.00062 0.00333 0.01461; energy -178495.930114
C1 -0.00139 -0.00063 0.00333
C2 -0.00381 0.00730 0.00302
C3 0.04287 0.15344 0.13325
C4 -0.00066 -0.00687 -0.00096
O1 0.00353 -0.00518 -0.00139
O2 0.00071 0.00030 -0.00191
O3 0.00169 -0.00157 -0.00382
O4 0.04527 0.07787 -0.00185
O5 0.00040 -0.00180 0.00051
O6 0.00274 0.00186 -0.00185
O7 0.00155 0.00177 0.00142
O8 -0.00186 0.00494 0.00013
O9 -0.00007 0.00385 0.00016
O10 -0.12096 -0.19524 -0.14780
O11 -0.00267 0.00617 -0.00245
O12 0.00056 0.00007 -0.00025
O13 -0.00067 0.00380 0.00100
O14 0.00031 -0.02689 -0.02844
O15 -0.00694 0.00080 -0.00804
O16 -0.00034 0.00302 0.00042
Sn1 -0.00072 -0.00304 -0.00209
Sn2 0.00665 -0.00435 -0.00078
Sn3 0.00528 -0.00978 -0.00227
Sn4 -0.00235 0.00001 0.00209
Sn5 -0.00010 -0.00032 -0.00005
Sn6 0.00008 -0.00012 0.00030
Sn7 -0.00038 -0.00006 0.00007
Sn8 -0.00004 0.00002 0.00139
Sn9 0.00077 -0.00036 -0.00002
Sn10 0.00021 -0.00006 -0.00049
Sn11 -0.00020 0.00000 0.00000
Sn12 0.00112 0.00092 -0.00299
Sn13 -0.00050 -0.00225 -0.00082
Sn14 -0.00635 0.00231 0.00749
Sn15 0.03649 -0.00975 0.05390
Sn16 -0.00007 0.00069 0.00013
Sn17 -0.00029 0.00000 -0.00009
Sn18 0.00049 -0.00055 0.00026
Sn19 -0.00015 -0.00035 0.00034
Sn20 0.00038 0.00015 0.00026
Pb1 0.00032 0.00011 -0.00050
Pb2 0.00009 0.00006 0.00033
Pb3 -0.00030 0.00004 -0.00068
Pb4 -0.00071 -0.00030 -0.00033

O10 moved by -0.00062 -0.00333 -0.01461; energy -178495.930127
C1 0.00076 0.00382 -0.00271
C2 0.00088 -0.00516 0.00117
C3 -0.03984 -0.15034 -0.13450
C4 0.00206 0.00353 -0.00280
O1 -0.00206 0.00230 -0.00091
O2 0.00009 -0.00293 -0.00062
O3 -0.00159 0.00238 0.00156
O4 -0.04491 -0.07731 -0.00017
O5 0.00021 0.00012 -0.00073
O6 -0.00180 -0.00310 0.00160
O7 -0.00162 -0.00187 -0.00075
O8 0.00306 -0.00591 0.00007
O9 -0.00066 -0.00277 0.00125
O10 0.11693 0.19508 0.14886
O11 0.00244 -0.00494 0.00335
O12 -0.00065 0.00005 0.00267
O13 0.00049 -0.00268 0.00132
O14 -0.00117 0.02423 0.02909
O15 0.00692 -0.00009 0.00704
O16 0.00054 -0.00167 -0.00020
Sn1 0.00102 0.00280 0.00100
Sn2 -0.00754 0.00492 0.00052
Sn3 -0.00468 0.01007 0.00302
Sn4 0.00204 0.00071 -0.00131
Sn5 0.00004 0.00017 -0.00036
Sn6 -0.00008 0.00007 -0.00024
Sn7 -0.00015 -0.00027 -0.00006
Sn8 0.00011 -0.00022 -0.00133
Sn9 -0.00020 0.00015 -0.00037
Sn10 -0.00024 -0.00017 0.00027
Sn11 -0.00023 0.00004 0.00003
Sn12 -0.00209 -0.00042 0.00167
Sn13 0.00085 0.00166 0.00096
Sn14 0.00634 -0.00100 -0.00692
Sn15 -0.03531 0.00819 -0.05155
Sn16 0.00005 -0.00034 -0.00054
Sn17 0.00002 -0.00012 0.00008
Sn18 -0.00058 0.00093 -0.00012
Sn19 -0.00016 0.00002 -0.00033
Sn20 -0.00002 0.00024 -0.00032
Pb1 0.00030 0.00044 0.00100
Pb2 0.00009 -0.00010 -0.00033
Pb3 -0.00026 -0.00036 0.00090
Pb4 0.00060 -0.00018 -0.00031

O11 moved by 0.01500 0.00001 -0.00016; energy -178495.931005
C1 -0.00514 -0.00242 0.00371
C2 -0.00147 0.00001 0.00244
C3 0.00076 0.00048 0.00095
C4 0.11282 -0.00103 -0.02486
O1 0.00153 -0.00064 -0.00141
O2 0.00088 0.00045 -0.00171
O3 0.00010 0.00061 -0.00104
O4 -0.00097 0.00231 0.00021
O5 0.00046 -0.00027 -0.00040
O6 0.00991 -0.00207 0.00112
O7 0.00283 -0.00696 0.00294
O8 0.00041 -0.00116 0.00053
O9 -0.03312 0.01941 0.01332
O10 -0.00108 -0.00196 -0.00242
O11 -0.07425 -0.03552 0.01978
O12 0.00100 -0.00023 0.00007
O13 -0.03503 -0.00010 -0.01804
O14 -0.00026 -0.00137 0.00047
O15 0.01084 0.01120 -0.00085
O16 -0.00061 0.00028 0.00020
Sn1 0.00118 0.00035 -0.00349
Sn2 -0.00065 -0.00043 0.00333
Sn3 0.00717 -0.00044 0.00057
Sn4 -0.00215 -0.00002 0.00146
Sn5 -0.00009 -0.00014 0.00002
Sn6 0.00004 0.00006 -0.00016
Sn7 -0.00047 -0.00001 -0.00011
Sn8 -0.00012 -0.00003 0.00001
Sn9 0.00008 0.00005 0.00012
Sn10 0.00004 0.00000 -0.00022
Sn11 -0.00016 -0.00001 -0.00001
Sn12 -0.00171 0.00042 -0.00132
Sn13 0.00016 0.00008 -0.00023
Sn14 -0.00516 0.00289 -0.00031
Sn15 0.01232 0.01599 0.00529
Sn16 0.00010 0.00008 -0.00006
Sn17 -0.00010 0.00000 0.00016
Sn18 0.00003 0.00021 -0.00007
Sn19 -0.00023 -0.00021 0.00005
Sn20 0.00016 0.00035 -0.00024
Pb1 0.00032 0.00024 0.00026
Pb2 0.00019 0.00029 0.00051
Pb3 -0.00028 -0.00012 0.00016
Pb4 -0.00025 -0.00059 -0.00080

O11 moved by -0.01500 -0.00001 0.00016; energy -178495.931002
C1 0.00452 0.00564 -0.00311
C2 -0.00145 0.00219 0.00181
C3 0.00194 0.00074 0.00039
C4 -0.11215 -0.00059 0.02587
O1 -0.00003 -0.00229 -0.00093
O2 -0.00008 -0.00308 -0.00083
O3 0.00000 0.00017 -0.00127
O4 0.00023 -0.00293 -0.00138
O5 0.00014 -0.00138 0.00015
O6 -0.00924 0.00093 -0.00147
O7 -0.00281 0.00671 -0.00221
O8 0.00073 0.00031 -0.00036
O9 0.03279 -0.01747 -0.01131
O10 0.00022 0.00260 0.00166
O11 0.07522 0.03397 -0.02486
O12 -0.00111 0.00035 0.00236
O13 0.03441 0.00130 0.02117
O14 -0.00086 -0.00010 -0.00034
O15 -0.01060 -0.01021 -0.00025
O16 0.00080 0.00112 0.00001
Sn1 -0.00094 -0.00062 0.00249
Sn2 0.00009 0.00102 -0.00358
Sn3 -0.00658 0.00070 0.00028
Sn4 0.00187 0.00078 -0.00069
Sn5 0.00003 -0.00002 -0.00041
Sn6 -0.00004 -0.00012 0.00021
Sn7 -0.00006 -0.00032 0.00014
Sn8 0.00018 -0.00017 0.00005
Sn9 0.00050 -0.00027 -0.00055
Sn10 -0.00006 -0.00022 -0.00001
Sn11 -0.00027 0.00005 0.00004
Sn12 0.00064 -0.00013 0.00008
Sn13 0.00022 -0.00071 0.00039
Sn14 0.00513 -0.00164 0.00086
Sn15 -0.01324 -0.01640 -0.00417
Sn16 -0.00012 0.00027 -0.00036
Sn17 -0.00017 -0.00010 -0.00017
Sn18 -0.00011 0.00018 0.00020
Sn19 -0.00007 -0.00012 -0.00002
Sn20 0.00021 0.00004 0.00017
Pb1 0.00030 0.00031 0.00021
Pb2 -0.00001 -0.00032 -0.00053
Pb3 -0.00029 -0.00019 0.00004
Pb4 0.00016 0.00006 0.00015

O11 moved by 0.00027 0.01500 -0.00009; energy -178495.929086
C1 0.00057 0.00766 0.00042
C2 -0.00112 -0.00301 0.00383
C3 -0.00091 -0.01200 0.00008
C4 0.00719 0.19439 0.11896
O1 0.00130 0.00146 -0.00260
O2 0.00054 -0.00427 -0.00194
O3 -0.00006 0.00139 -0.00125
O4 -0.00151 0.01341 0.00171
O5 0.00307 0.00171 -0.00184
O6 -0.00291 -0.00259 -0.00068
O7 -0.00661 0.00182 -0.00306
O8 0.00164 -0.00189 -0.00071
O9 0.01902 0.11985 0.11141
O10 0.00262 0.01604 0.00163
O11 -0.03915 -0.33255 -0.22310
O12 -0.00013 -0.00109 0.00094
O13 -0.00056 -0.03919 -0.01546
O14 -0.00317 0.00721 -0.00219
O15 0.01292 0.00749 -0.00655
O16 0.00275 -0.00213 0.00163
Sn1 -0.00096 0.00227 0.00079
Sn2 0.00119 0.00277 0.00555
Sn3 0.00526 -0.01279 0.01253
Sn4 0.00178 -0.00037 -0.00016
Sn5 -0.00031 -0.00039 0.00007
Sn6 0.00030 -0.00034 -0.00024
Sn7 -0.00081 0.00031 0.00040
Sn8 -0.00022 0.00003 0.00097
Sn9 0.00084 -0.00068 -0.00101
Sn10 0.00017 0.00020 -0.00087
Sn11 0.00045 0.00036 0.00082
Sn12 -0.01293 -0.00787 -0.01306
Sn13 -0.00019 0.00061 -0.00112
Sn14 -0.00417 -0.00159 -0.00057
Sn15 0.01443 0.04029 0.01277
Sn16 0.00026 0.00077 0.00025
Sn17 -0.00035 -0.00004 -0.00015
Sn18 0.00052 -0.00025 0.00022
Sn19 -0.00048 -0.00035 0.00027
Sn20 0.00030 0.00029 -0.00032
Pb1 0.00026 0.00003 0.00049
Pb2 -0.00037 0.00136 0.00049
Pb3 0.00002 -0.00045 0.00031
Pb4 -0.00047 0.00216 0.00028

O11 moved by -0.00027 -0.01500 0.00009; energy -178495.929060
C1 -0.00124 -0.00447 0.00026
C2 -0.00176 0.00524 0.00038
C3 0.00350 0.01307 0.00116
C4 -0.00553 -0.19876 -0.13063
O1 0.00019 -0.00442 0.00026
O2 0.00027 0.00166 -0.00061
O3 0.00016 -0.00059 -0.00102
O4 0.00081 -0.01395 -0.00290
O5 -0.00253 -0.00338 0.00162
O6 0.00392 0.00132 0.00040
O7 0.00653 -0.00189 0.00370
O8 -0.00050 0.00106 0.00091
O9 -0.02027 -0.12157 -0.11396
O10 -0.00353 -0.01488 -0.00242
O11 0.03760 0.33381 0.23182
O12 0.00003 0.00119 0.00146
O13 0.00010 0.03998 0.01977
O14 0.00200 -0.00858 0.00230
O15 -0.01248 -0.00667 0.00533
O16 -0.00262 0.00361 -0.00141
Sn1 0.00111 -0.00254 -0.00188
Sn2 -0.00163 -0.00196 -0.00578
Sn3 -0.00478 0.01224 -0.01150
Sn4 -0.00201 0.00104 0.00093
Sn5 0.00025 0.00023 -0.00045
Sn6 -0.00030 0.00028 0.00028
Sn7 0.00027 -0.00063 -0.00037
Sn8 0.00028 -0.00022 -0.00090
Sn9 -0.00024 0.00045 0.00053
Sn10 -0.00019 -0.00043 0.00064
Sn11 -0.00088 -0.00034 -0.00080
Sn12 0.01208 0.00819 0.01196
Sn13 0.00060 -0.00132 0.00123
Sn14 0.00412 0.00294 0.00114
Sn15 -0.01342 -0.03658 -0.00948
Sn16 -0.00029 -0.00042 -0.00066
Sn17 0.00008 -0.00007 0.00014
Sn18 -0.00060 0.00064 -0.00009
Sn19 0.00017 0.00001 -0.00023
Sn20 0.00007 0.00010 0.00024
Pb1 0.00037 0.00053 -0.00002
Pb2 0.00056 -0.00140 -0.00050
Pb3 -0.00060 0.00016 -0.00009
Pb4 0.00038 -0.00265 -0.00085

O11 moved by 0.00062 0.00333 0.01461; energy -178495.926303
C1 -0.00008 0.00394 0.00447
C2 -0.00251 0.00050 0.00497
C3 0.00963 -0.00324 0.00557
C4 -0.00371 0.15471 0.41425
O1 -0.00014 -0.00136 -0.00399
O2 0.00136 -0.00220 -0.00268
O3 0.00034 -0.00047 -0.00385
O4 -0.00321 0.00554 -0.00866
O5 0.00246 0.00215 -0.00196
O6 0.00063 -0.00163 -0.00267
O7 0.00090 -0.00411 -0.00051
O8 -0.00059 0.00090 -0.00014
O9 0.01542 0.13454 0.06488
O10 -0.00136 0.00215 -0.00253
O11 0.00212 -0.28664 -0.64441
O12 0.00009 -0.00052 -0.00101
O13 -0.02543 -0.03123 0.15471
O14 -0.00437 0.00460 -0.00381
O15 0.00228 -0.00113 -0.01337
O16 0.00249 -0.00035 0.00234
Sn1 -0.00834 0.00276 -0.00088
Sn2 0.01700 0.02100 0.00093
Sn3 0.00149 0.00110 0.02354
Sn4 -0.00089 0.00013 0.00324
Sn5 -0.00035 -0.00080 0.00068
Sn6 0.00021 -0.00062 0.00040
Sn7 -0.00065 0.00024 0.00141
Sn8 0.00021 0.00020 0.00121
Sn9 0.00118 -0.00093 -0.00099
Sn10 0.00012 0.00031 -0.00147
Sn11 0.00039 0.00028 0.00092
Sn12 -0.01246 -0.01162 -0.01505
Sn13 0.00268 -0.00401 -0.00291
Sn14 -0.00173 -0.00042 0.00308
Sn15 0.00588 0.01504 0.02433
Sn16 0.00001 0.00109 0.00051
Sn17 -0.00035 0.00023 0.00023
Sn18 0.00051 -0.00021 0.00040
Sn19 -0.00050 -0.00070 0.00074
Sn20 0.00048 0.00038 -0.00030
Pb1 0.00045 0.00000 -0.00046
Pb2 -0.00091 -0.00001 0.00050
Pb3 -0.00016 -0.00019 -0.00019
Pb4 -0.00057 0.00060 -0.00154

O11 moved by -0.00062 -0.00333 -0.01461; energy -178495.925925
C1 -0.00064 -0.00088 -0.00374
C2 -0.00037 0.00175 -0.00081
C3 -0.00701 0.00459 -0.00429
C4 0.00767 -0.18567 -0.47910
O1 0.00164 -0.00161 0.00174
O2 -0.00056 -0.00034 0.00014
O3 -0.00025 0.00127 0.00161
O4 0.00246 -0.00610 0.00755
O5 -0.00191 -0.00388 0.00178
O6 0.00054 0.00040 0.00245
O7 -0.00102 0.00409 0.00110
O8 0.00180 -0.00177 0.00035
O9 -0.01639 -0.13714 -0.06479
O10 0.00049 -0.00170 0.00175
O11 -0.00602 0.31692 0.71174
O12 -0.00020 0.00063 0.00339
O13 0.02607 0.03334 -0.15761
O14 0.00328 -0.00621 0.00405
O15 -0.00246 0.00156 0.01249
O16 -0.00236 0.00178 -0.00214
Sn1 0.00879 -0.00307 -0.00030
Sn2 -0.01791 -0.02082 -0.00138
Sn3 -0.00093 -0.00145 -0.02287
Sn4 0.00064 0.00055 -0.00249
Sn5 0.00028 0.00065 -0.00106
Sn6 -0.00022 0.00056 -0.00037
Sn7 0.00012 -0.00057 -0.00140
Sn8 -0.00015 -0.00039 -0.00113
Sn9 -0.00057 0.00070 0.00050
Sn10 -0.00013 -0.00054 0.00129
Sn11 -0.00083 -0.00027 -0.00092
Sn12 0.01165 0.01211 0.01405
Sn13 -0.00240 0.00345 0.00305
Sn14 0.00174 0.00184 -0.00247
Sn15 -0.00568 -0.01296 -0.02211
Sn16 -0.00003 -0.00075 -0.00093
Sn17 0.00009 -0.00035 -0.00025
Sn18 -0.00059 0.00059 -0.00026
Sn19 0.00019 0.00037 -0.00071
Sn20 -0.00011 0.00001 0.00021
Pb1 0.00018 0.00055 0.00095
Pb2 0.00108 -0.00002 -0.00051
Pb3 -0.00040 -0.00011 0.00042
Pb4 0.00047 -0.00111 0.00098

O12 moved by 0.01500 0.00001 -0.00016; energy -178495.930652
C1 0.14811 -0.03059 -0.11072
C2 -0.00157 0.00100 0.00208
C3 0.00114 0.00096 0.00060
C4 -0.00034 -0.00073 -0.00180
O1 0.00080 -0.00066 -0.00054
O2 -0.03817 -0.01319 -0.01206
O3 -0.00007 0.00037 -0.00116
O4 0.00010 -0.00038 -0.00059
O5 0.00037 -0.00091 -0.00022
O6 -0.00607 0.02327 -0.08065
O7 0.00293 0.00388 -0.00010
O8 -0.00277 -0.00048 -0.00219
O9 -0.00025 0.00008 0.00094
O10 -0.00071 0.00031 0.00028
O11 0.00096 0.00056 0.00056
O12 -0.11907 0.01839 0.19809
O13 0.00038 0.00062 0.00105
O14 -0.00040 -0.00085 0.00033
O15 0.00338 -0.00669 0.00566
O16 0.00035 -0.00111 -0.00082
Sn1 -0.00220 0.00046 0.00988
Sn2 0.00057 -0.00169 -0.00244
Sn3 -0.00201 0.00067 -0.00018
Sn4 0.00302 0.00092 -0.00217
Sn5 0.00043 0.00033 -0.00058
Sn6 0.00022 -0.00049 -0.00005
Sn7 -0.00011 -0.00037 0.00036
Sn8 -0.00016 -0.00024 -0.00076
Sn9 0.00030 0.00000 -0.00050
Sn10 -0.00013 -0.00021 0.00031
Sn11 -0.00028 0.00002 0.00008
Sn12 -0.00112 0.00097 -0.00058
Sn13 0.00135 0.00079 0.00246
Sn14 0.01018 0.00201 -0.00679
Sn15 -0.00384 0.00011 0.00163
Sn16 -0.00006 0.00010 -0.00049
Sn17 -0.00003 0.00006 0.00003
Sn18 -0.00001 0.00049 -0.00139
Sn19 0.00036 0.00011 -0.00008
Sn20 0.00016 -0.00022 -0.00074
Pb1 0.00058 0.00012 0.00016
Pb2 0.00132 0.00009 -0.00086
Pb3 -0.00024 -0.00043 0.00018
Pb4 0.00261 0.00258 0.00370

O12 moved by -0.01500 -0.00001 0.00016; energy -178495.930633
C1 -0.15118 0.03354 0.11141
C2 -0.00131 0.00123 0.00209
C3 0.00158 0.00031 0.00075
C4 0.00177 -0.00268 -0.00185
O1 0.00070 -0.00228 -0.00172
O2 0.03861 0.01147 0.01022
O3 0.00017 0.00041 -0.00109
O4 -0.00086 -0.00026 -0.00060
O5 0.00019 -0.00078 0.00002
O6 0.00609 -0.02435 0.08012
O7 -0.00302 -0.00412 0.00075
O8 0.00394 -0.00039 0.00240
O9 -0.00047 0.00106 0.00046
O10 -0.00018 0.00026 -0.00101
O11 -0.00118 0.00076 0.00025
O12 0.12314 -0.01887 -0.19618
O13 -0.00058 0.00059 0.00126
O14 -0.00074 -0.00065 -0.00019
O15 -0.00346 0.00753 -0.00682
O16 -0.00019 0.00255 0.00111
Sn1 0.00249 -0.00072 -0.01115
Sn2 -0.00130 0.00215 0.00218
Sn3 0.00258 -0.00051 0.00092
Sn4 -0.00341 -0.00035 0.00311
Sn5 -0.00049 -0.00050 0.00019
Sn6 -0.00022 0.00042 0.00010
Sn7 -0.00043 0.00005 -0.00034
Sn8 0.00023 0.00004 0.00083
Sn9 0.00028 -0.00021 0.00008
Sn10 0.00011 -0.00002 -0.00053
Sn11 -0.00014 0.00002 -0.00003
Sn12 0.00021 -0.00062 -0.00060
Sn13 -0.00105 -0.00142 -0.00240
Sn14 -0.01038 -0.00066 0.00742
Sn15 0.00340 -0.00039 -0.00055
Sn16 0.00004 0.00026 0.00008
Sn17 -0.00024 -0.00017 -0.00004
Sn18 -0.00006 -0.00010 0.00155
Sn19 -0.00066 -0.00044 0.00012
Sn20 0.00020 0.00062 0.00068
Pb1 0.00004 0.00043 0.00031
Pb2 -0.00113 -0.00013 0.00084
Pb3 -0.00033 0.00011 0.00003
Pb4 -0.00276 -0.00316 -0.00425

O12 moved by 0.00027 0.01500 -0.00009; energy -178495.929961
C1 -0.02158 0.17674 0.10313
C2 -0.00070 -0.00844 0.00313
C3 0.00038 -0.00225 0.00054
C4 0.00114 0.00115 -0.00251
O1 -0.00195 0.00306 -0.01175
O2 -0.00884 0.07785 0.10424
O3 -0.00056 0.00729 -0.00017
O4 -0.00004 0.00106 0.00050
O5 0.00181 0.00242 -0.00152
O6 0.01985 -0.02551 -0.05462
O7 0.00422 0.00218 -0.00230
O8 0.00055 -0.00193 0.00030
O9 -0.00137 -0.00051 0.00091
O10 0.00150 0.00143 -0.00068
O11 -0.00039 -0.00047 0.00012
O12 0.01329 -0.21528 -0.15916
O13 -0.00037 -0.00065 0.00183
O14 -0.00067 0.00115 -0.00063
O15 -0.00547 0.00130 -0.00487
O16 -0.00137 -0.00175 0.00420
Sn1 0.00069 0.00305 0.00269
Sn2 0.00044 0.00213 0.00262
Sn3 -0.00067 -0.00118 0.00010
Sn4 -0.00397 -0.02280 0.01051
Sn5 -0.00048 -0.00050 0.00019
Sn6 -0.00020 -0.00019 -0.00004
Sn7 -0.00019 0.00008 -0.00011
Sn8 0.00006 -0.00007 0.00024
Sn9 0.00004 -0.00004 -0.00075
Sn10 -0.00004 0.00006 -0.00007
Sn11 -0.00007 -0.00011 0.00027
Sn12 0.00042 -0.00214 -0.00215
Sn13 -0.00294 -0.00034 -0.00777
Sn14 0.00215 -0.00103 0.01634
Sn15 0.00186 0.00073 -0.00193
Sn16 0.00001 0.00045 -0.00027
Sn17 -0.00018 0.00018 0.00020
Sn18 0.00011 -0.00013 0.00007
Sn19 -0.00017 -0.00045 0.00012
Sn20 0.00032 0.00011 -0.00025
Pb1 0.00041 0.00025 0.00111
Pb2 -0.00050 0.00015 -0.00008
Pb3 -0.00027 -0.00020 0.00036
Pb4 0.00377 0.00312 -0.00220

O12 moved by -0.00027 -0.01500 0.00009; energy -178495.929968
C1 0.02193 -0.17198 -0.10603
C2 -0.00225 0.01066 0.00117
C3 0.00228 0.00357 0.00078
C4 0.00029 -0.00464 -0.00123
O1 0.00343 -0.00606 0.00929
O2 0.00991 -0.08111 -0.10973
O3 0.00064 -0.00645 -0.00221
O4 -0.00071 -0.00171 -0.00166
O5 -0.00120 -0.00408 0.00126
O6 -0.01917 0.02337 0.05536
O7 -0.00437 -0.00229 0.00293
O8 0.00067 0.00109 -0.00007
O9 0.00067 0.00169 0.00050
O10 -0.00236 -0.00092 -0.00004
O11 0.00015 0.00181 0.00073
O12 -0.01421 0.21434 0.16741
O13 0.00017 0.00186 0.00050
O14 -0.00042 -0.00267 0.00076
O15 0.00542 -0.00063 0.00378
O16 0.00156 0.00322 -0.00400
Sn1 -0.00036 -0.00338 -0.00409
Sn2 -0.00118 -0.00163 -0.00290
Sn3 0.00122 0.00129 0.00062
Sn4 0.00372 0.02332 -0.00963
Sn5 0.00042 0.00034 -0.00058
Sn6 0.00020 0.00013 0.00009
Sn7 -0.00035 -0.00041 0.00013
Sn8 0.00001 -0.00013 -0.00017
Sn9 0.00054 -0.00018 0.00031
Sn10 0.00002 -0.00030 -0.00015
Sn11 -0.00035 0.00016 -0.00024
Sn12 -0.00137 0.00248 0.00102
Sn13 0.00330 -0.00035 0.00795
Sn14 -0.00225 0.00342 -0.01565
Sn15 -0.00230 -0.00093 0.00302
Sn16 -0.00002 -0.00010 -0.00015
Sn17 -0.00009 -0.00028 -0.00019
Sn18 -0.00019 0.00051 0.00006
Sn19 -0.00013 0.00012 -0.00010
Sn20 0.00005 0.00028 0.00017
Pb1 0.00021 0.00031 -0.00063
Pb2 0.00067 -0.00017 0.00006
Pb3 -0.00030 -0.00011 -0.00016
Pb4 -0.00388 -0.00346 0.00165

O12 moved by 0.00062 0.00333 0.01461; energy -178495.926024
C1 -0.09739 0.15001 0.50148
C2 -0.00059 -0.00154 0.00034
C3 0.00174 0.00089 0.00136
C4 0.00298 -0.00162 -0.00082
O1 -0.00027 -0.00123 -0.00553
O2 -0.01129 0.11880 0.07362
O3 -0.00001 0.00254 -0.00047
O4 -0.00095 -0.00068 -0.00151
O5 0.00046 -0.00003 0.00093
O6 -0.05890 -0.05599 0.13085
O7 0.00351 -0.00121 -0.00327
O8 0.00547 0.00033 0.00346
O9 -0.00178 0.00073 0.00014
O10 -0.00061 -0.00064 -0.00157
O11 -0.00126 0.00017 -0.00171
O12 0.17234 -0.20226 -0.71067
O13 -0.00110 0.00031 0.00168
O14 -0.00138 -0.00036 0.00007
O15 0.00187 -0.00128 -0.00275
O16 -0.00056 0.00341 0.00653
Sn1 0.00276 0.00110 -0.02483
Sn2 -0.00226 0.00326 -0.00101
Sn3 0.00037 -0.00080 0.00317
Sn4 -0.00649 -0.01606 0.01777
Sn5 -0.00043 -0.00126 0.00061
Sn6 0.00017 -0.00105 0.00069
Sn7 0.00016 -0.00021 -0.00007
Sn8 0.00066 0.00072 0.00072
Sn9 0.00035 -0.00022 0.00083
Sn10 0.00012 -0.00019 -0.00058
Sn11 -0.00046 -0.00021 0.00150
Sn12 0.00290 -0.00305 -0.00530
Sn13 -0.00582 -0.00330 -0.01092
Sn14 -0.00630 0.00801 0.02531
Sn15 0.00116 0.00011 0.00442
Sn16 -0.00042 0.00055 -0.00034
Sn17 -0.00015 -0.00025 0.00069
Sn18 -0.00051 0.00028 0.00235
Sn19 0.00008 0.00015 0.00180
Sn20 -0.00048 0.00054 0.00193
Pb1 0.00028 0.00065 -0.00080
Pb2 -0.00184 0.00089 -0.00179
Pb3 -0.00017 -0.00015 0.00004
Pb4 0.00406 0.00018 -0.00841

O12 moved by -0.00062 -0.00333 -0.01461; energy -178495.925597
C1 0.11664 -0.16991 -0.56553
C2 -0.00229 0.00388 0.00381
C3 0.00095 0.00041 -0.00003
C4 -0.00160 -0.00187 -0.00299
O1 0.00179 -0.00176 0.00339
O2 0.01280 -0.12470 -0.07831
O3 0.00010 -0.00183 -0.00177
O4 0.00023 0.00003 0.00034
O5 0.00008 -0.00172 -0.00111
O6 0.06222 0.05651 -0.13465
O7 -0.00350 0.00119 0.00390
O8 -0.00438 -0.00118 -0.00326
O9 0.00110 0.00045 0.00128
O10 -0.00026 0.00121 0.00086
O11 0.00105 0.00118 0.00261
O12 -0.19553 0.22649 0.78343
O13 0.00094 0.00091 0.00067
O14 0.00026 -0.00118 0.00010
O15 -0.00171 0.00183 0.00191
O16 0.00073 -0.00199 -0.00633
Sn1 -0.00242 -0.00137 0.02391
Sn2 0.00154 -0.00285 0.00062
Sn3 0.00014 0.00094 -0.00245
Sn4 0.00626 0.01673 -0.01716
Sn5 0.00036 0.00111 -0.00099
Sn6 -0.00017 0.00096 -0.00064
Sn7 -0.00069 -0.00012 0.00009
Sn8 -0.00059 -0.00091 -0.00064
Sn9 0.00022 0.00001 -0.00123
Sn10 -0.00015 -0.00002 0.00038
Sn11 0.00005 0.00026 -0.00146
Sn12 -0.00388 0.00346 0.00418
Sn13 0.00624 0.00268 0.01115
Sn14 0.00631 -0.00611 -0.02517
Sn15 -0.00171 -0.00031 -0.00325
Sn16 0.00040 -0.00020 -0.00007
Sn17 -0.00010 0.00018 -0.00068
Sn18 0.00043 0.00011 -0.00222
Sn19 -0.00039 -0.00048 -0.00177
Sn20 0.00086 -0.00013 -0.00201
Pb1 0.00035 -0.00010 0.00126
Pb2 0.00199 -0.00092 0.00176
Pb3 -0.00040 -0.00017 0.00017
Pb4 -0.00422 -0.00068 0.00785

O13 moved by 0.01500 0.00001 -0.00016; energy -178495.930823
C1 -0.00168 0.00058 0.00180
C2 -0.00117 -0.00155 0.00191
C3 0.00131 0.00046 -0.00022
C4 0.13207 0.04836 -0.05786
O1 0.00392 -0.00023 -0.00003
O2 0.00076 -0.00096 -0.00149
O3 0.00013 0.00093 -0.00006
O4 -0.00059 0.00041 -0.00048
O5 0.00216 -0.00092 -0.00038
O6 0.00256 -0.00140 -0.00032
O7 -0.00239 0.00078 -0.00143
O8 0.02111 0.00109 -0.00669
O9 -0.02414 0.03967 -0.02564
O10 -0.00005 -0.00126 -0.00061
O11 -0.03471 0.00104 -0.02688
O12 0.00042 -0.00024 0.00022
O13 -0.09896 -0.10621 0.10481
O14 0.00031 -0.00060 0.00048
O15 0.00607 0.00645 0.00884
O16 0.00492 0.00212 0.00055
Sn1 -0.01332 -0.00027 -0.00022
Sn2 0.00894 0.01280 -0.00104
Sn3 -0.00082 -0.00397 0.00795
Sn4 0.00054 -0.00053 -0.00031
Sn5 0.00007 0.00035 -0.00100
Sn6 0.00013 -0.00011 0.00011
Sn7 -0.00041 -0.00015 -0.00003
Sn8 0.00008 -0.00025 -0.00027
Sn9 0.00025 -0.00023 -0.00028
Sn10 0.00010 -0.00024 -0.00031
Sn11 -0.00028 0.00001 -0.00005
Sn12 -0.00287 -0.00435 -0.00383
Sn13 -0.00512 0.00209 0.00190
Sn14 -0.00411 0.00184 -0.00076
Sn15 0.00481 0.00383 -0.00022
Sn16 0.00013 0.00008 -0.00025
Sn17 -0.00027 -0.00013 0.00004
Sn18 0.00001 0.00012 0.00022
Sn19 -0.00028 -0.00008 -0.00019
Sn20 0.00010 0.00023 -0.00011
Pb1 -0.00018 0.00049 0.00065
Pb2 0.00015 0.00006 0.00036
Pb3 0.00020 -0.00027 0.00059
Pb4 0.00010 0.00017 0.00048

O13 moved by -0.01500 -0.00001 0.00016; energy -178495.930836
C1 0.00104 0.00268 -0.00124
C2 -0.00171 0.00376 0.00227
C3 0.00136 0.00076 0.00155
C4 -0.12915 -0.05028 0.05146
O1 -0.00244 -0.00270 -0.00224
O2 0.00005 -0.00168 -0.00104
O3 -0.00005 -0.00012 -0.00220
O4 -0.00014 -0.00102 -0.00066
O5 -0.00155 -0.00080 0.00018
O6 -0.00171 0.00018 0.00016
O7 0.00224 -0.00086 0.00205
O8 -0.01967 -0.00188 0.00674
O9 0.02432 -0.03770 0.02652
O10 -0.00081 0.00185 -0.00010
O11 0.03489 0.00047 0.02663
O12 -0.00053 0.00034 0.00224
O13 0.09517 0.10361 -0.09818
O14 -0.00140 -0.00089 -0.00031
O15 -0.00598 -0.00562 -0.00957
O16 -0.00485 -0.00082 -0.00037
Sn1 0.01372 -0.00005 -0.00084
Sn2 -0.00910 -0.01137 0.00039
Sn3 0.00144 0.00390 -0.00699
Sn4 -0.00079 0.00124 0.00106
Sn5 -0.00013 -0.00050 0.00059
Sn6 -0.00013 0.00006 -0.00007
Sn7 -0.00012 -0.00018 0.00004
Sn8 -0.00003 0.00005 0.00031
Sn9 0.00032 0.00001 -0.00015
Sn10 -0.00012 0.00002 0.00010
Sn11 -0.00015 0.00004 0.00009
Sn12 0.00176 0.00472 0.00254
Sn13 0.00544 -0.00260 -0.00172
Sn14 0.00407 -0.00054 0.00130
Sn15 -0.00516 -0.00382 0.00138
Sn16 -0.00014 0.00027 -0.00017
Sn17 0.00000 0.00002 -0.00005
Sn18 -0.00009 0.00027 -0.00010
Sn19 -0.00002 -0.00025 0.00021
Sn20 0.00027 0.00016 0.00004
Pb1 0.00081 0.00006 -0.00015
Pb2 0.00003 -0.00009 -0.00034
Pb3 -0.00077 -0.00005 -0.00038
Pb4 -0.00018 -0.00067 -0.00106

O13 moved by 0.00027 0.01500 -0.00009; energy -178495.928811
C1 -0.00066 0.00601 0.00005
C2 -0.00121 -0.00864 0.00361
C3 0.00085 -0.00844 0.00133
C4 0.04920 0.24195 -0.17832
O1 0.00596 0.00540 0.00231
O2 0.00122 -0.00336 -0.00176
O3 -0.00078 0.00310 0.00035
O4 0.00100 0.00356 -0.00010
O5 0.00229 0.00220 -0.00209
O6 0.00093 -0.00265 0.00131
O7 -0.00551 -0.00010 -0.00280
O8 0.00443 -0.00957 0.00021
O9 0.03383 0.13310 -0.09623
O10 -0.00075 0.00736 0.00143
O11 -0.00151 -0.03869 -0.02596
O12 -0.00002 -0.00121 0.00116
O13 -0.10267 -0.36386 0.28737
O14 0.00019 0.00482 -0.00071
O15 0.00484 0.00360 0.01065
O16 0.00371 -0.00340 0.00266
Sn1 0.00099 0.00668 -0.00396
Sn2 0.00806 0.02617 -0.00783
Sn3 0.00311 -0.00885 0.02384
Sn4 0.00130 -0.00151 -0.00011
Sn5 -0.00014 -0.00030 0.00007
Sn6 0.00010 -0.00023 -0.00060
Sn7 -0.00033 -0.00003 -0.00046
Sn8 -0.00029 0.00021 -0.00075
Sn9 0.00033 -0.00018 -0.00013
Sn10 -0.00006 0.00022 0.00014
Sn11 -0.00019 0.00002 0.00026
Sn12 -0.01016 -0.00886 -0.01304
Sn13 -0.00001 0.00610 -0.00134
Sn14 -0.00350 0.00118 -0.00268
Sn15 0.00488 0.00760 -0.00232
Sn16 0.00014 0.00006 -0.00001
Sn17 -0.00018 -0.00014 -0.00029
Sn18 0.00013 0.00004 -0.00031
Sn19 -0.00045 0.00006 -0.00052
Sn20 0.00027 0.00005 -0.00017
Pb1 0.00003 0.00020 0.00179
Pb2 -0.00019 0.00064 0.00100
Pb3 0.00042 -0.00105 0.00152
Pb4 0.00038 0.00078 0.00138

O13 moved by -0.00027 -0.01500 0.00009; energy -178495.928734
C1 -0.00001 -0.00289 0.00060
C2 -0.00169 0.01079 0.00063
C3 0.00179 0.00965 0.00001
C4 -0.05101 -0.25253 0.19281
O1 -0.00440 -0.00830 -0.00457
O2 -0.00042 0.00078 -0.00077
O3 0.00087 -0.00229 -0.00262
O4 -0.00171 -0.00419 -0.00099
O5 -0.00172 -0.00385 0.00185
O6 0.00009 0.00141 -0.00156
O7 0.00546 0.00005 0.00346
O8 -0.00313 0.00859 -0.00002
O9 -0.03573 -0.13584 0.10107
O10 -0.00014 -0.00666 -0.00204
O11 0.00136 0.04053 0.02496
O12 -0.00007 0.00132 0.00125
O13 0.10499 0.37389 -0.30434
O14 -0.00132 -0.00635 0.00083
O15 -0.00465 -0.00287 -0.01137
O16 -0.00350 0.00481 -0.00242
Sn1 -0.00080 -0.00682 0.00278
Sn2 -0.00730 -0.02418 0.00672
Sn3 -0.00261 0.00878 -0.02322
Sn4 -0.00156 0.00221 0.00086
Sn5 0.00008 0.00013 -0.00045
Sn6 -0.00010 0.00017 0.00064
Sn7 -0.00019 -0.00030 0.00048
Sn8 0.00034 -0.00040 0.00079
Sn9 0.00024 -0.00003 -0.00030
Sn10 0.00003 -0.00043 -0.00036
Sn11 -0.00024 0.00003 -0.00023
Sn12 0.00917 0.00912 0.01193
Sn13 0.00045 -0.00672 0.00145
Sn14 0.00343 0.00019 0.00323
Sn15 -0.00525 -0.00750 0.00340
Sn16 -0.00016 0.00029 -0.00041
Sn17 -0.00009 0.00003 0.00028
Sn18 -0.00022 0.00035 0.00044
Sn19 0.00014 -0.00039 0.00055
Sn20 0.00009 0.00035 0.00011
Pb1 0.00057 0.00035 -0.00125
Pb2 0.00038 -0.00069 -0.00101
Pb3 -0.00097 0.00073 -0.00128
Pb4 -0.00046 -0.00130 -0.00197

O13 moved by 0.00062 0.00333 0.01461; energy -178495.928109
C1 0.00097 0.00098 0.00080
C2 -0.00241 0.00546 0.00338
C3 0.00256 0.00006 0.00192
C4 -0.04315 -0.14178 0.38793
O1 -0.00216 -0.00500 -0.00459
O2 -0.00036 -0.00128 -0.00156
O3 0.00057 -0.00093 -0.00352
O4 -0.00048 -0.00129 -0.00207
O5 -0.00149 -0.00021 -0.00032
O6 -0.00115 -0.00007 -0.00187
O7 0.00418 -0.00150 0.00314
O8 -0.00147 0.00304 -0.00022
O9 -0.01205 -0.05033 -0.01053
O10 -0.00063 0.00264 -0.00035
O11 -0.01963 -0.02477 0.15743
O12 -0.00013 0.00043 0.00151
O13 0.06951 0.20997 -0.52913
O14 -0.00250 -0.00056 -0.00181
O15 0.00799 0.00667 -0.00499
O16 -0.00126 0.00315 -0.00047
Sn1 -0.00562 -0.00173 0.00437
Sn2 0.01145 0.00915 0.01110
Sn3 -0.00063 0.01514 -0.00985
Sn4 -0.00112 0.00187 0.00110
Sn5 0.00004 -0.00057 0.00023
Sn6 0.00000 -0.00018 0.00056
Sn7 -0.00019 -0.00018 0.00077
Sn8 0.00023 -0.00021 0.00088
Sn9 0.00050 -0.00016 0.00000
Sn10 0.00026 0.00057 0.00062
Sn11 -0.00011 0.00006 0.00018
Sn12 0.00417 -0.00027 0.00688
Sn13 0.00327 -0.00494 -0.00009
Sn14 -0.00050 -0.00110 0.00220
Sn15 -0.00796 -0.02211 -0.00932
Sn16 -0.00001 0.00060 -0.00008
Sn17 -0.00024 0.00020 0.00043
Sn18 0.00013 0.00003 0.00051
Sn19 -0.00023 -0.00045 0.00091
Sn20 0.00047 0.00032 0.00016
Pb1 0.00057 0.00033 -0.00101
Pb2 0.00002 -0.00031 -0.00113
Pb3 -0.00065 0.00044 -0.00058
Pb4 -0.00072 -0.00115 -0.00356

O13 moved by -0.00062 -0.00333 -0.01461; energy -178495.928184
C1 -0.00159 0.00214 -0.00010
C2 -0.00048 -0.00320 0.00082
C3 0.00017 0.00125 -0.00057
C4 0.03825 0.11678 -0.36707
O1 0.00363 0.00203 0.00229
O2 0.00116 -0.00130 -0.00098
O3 -0.00047 0.00171 0.00124
O4 -0.00026 0.00060 0.00084
O5 0.00207 -0.00149 0.00011
O6 0.00214 -0.00113 0.00159
O7 -0.00422 0.00138 -0.00248
O8 0.00264 -0.00383 0.00045
O9 0.01156 0.05194 0.01088
O10 -0.00025 -0.00210 -0.00040
O11 0.01842 0.02468 -0.15088
O12 0.00002 -0.00030 0.00088
O13 -0.06262 -0.18602 0.50288
O14 0.00138 -0.00096 0.00196
O15 -0.00796 -0.00606 0.00394
O16 0.00139 -0.00172 0.00067
Sn1 0.00596 0.00145 -0.00554
Sn2 -0.01212 -0.00882 -0.01193
Sn3 0.00118 -0.01480 0.01070
Sn4 0.00084 -0.00115 -0.00031
Sn5 -0.00010 0.00041 -0.00061
Sn6 0.00000 0.00013 -0.00051
Sn7 -0.00035 -0.00015 -0.00074
Sn8 -0.00017 0.00002 -0.00082
Sn9 0.00008 -0.00006 -0.00044
Sn10 -0.00028 -0.00081 -0.00085
Sn11 -0.00031 -0.00002 -0.00014
Sn12 -0.00514 0.00064 -0.00807
Sn13 -0.00293 0.00430 0.00021
Sn14 0.00050 0.00243 -0.00161
Sn15 0.00740 0.02165 0.01048
Sn16 -0.00001 -0.00025 -0.00034
Sn17 -0.00003 -0.00031 -0.00045
Sn18 -0.00022 0.00036 -0.00038
Sn19 -0.00007 0.00011 -0.00089
Sn20 -0.00011 0.00006 -0.00023
Pb1 0.00006 0.00021 0.00149
Pb2 0.00016 0.00028 0.00110
Pb3 0.00008 -0.00075 0.00078
Pb4 0.00061 0.00065 0.00292

O14 moved by 0.01500 0.00001 -0.00016; energy -178495.928384
C1 0.00067 0.00508 0.00030
C2 -0.00689 -0.00129 0.00181
C3 0.31546 -0.19066 0.13184
C4 0.00015 0.00030 0.00113
O1 0.00950 0.00542 0.00051
O2 0.00035 -0.00357 -0.00189
O3 0.01087 0.00026 -0.00127
O4 0.09653 -0.03305 0.10049
O5 0.01118 -0.00137 0.00780
O6 -0.00059 -0.00137 0.00057
O7 0.00740 -0.00032 0.00159
O8 0.00086 -0.00191 0.00004
O9 -0.00129 0.00383 -0.00152
O10 -0.01360 -0.05312 0.01336
O11 0.00016 -0.00192 -0.00289
O12 0.00011 -0.00006 0.00039
O13 0.00073 0.00133 -0.00100
O14 -0.42882 0.26228 -0.22665
O15 0.00403 -0.00047 -0.00270
O16 -0.00011 -0.00056 0.00163
Sn1 0.00124 0.00013 -0.00055
Sn2 -0.00442 -0.00011 0.00282
Sn3 0.00588 -0.01845 -0.00636
Sn4 -0.00920 0.00430 0.00600
Sn5 -0.00009 -0.00023 -0.00027
Sn6 0.00008 -0.00021 -0.00006
Sn7 -0.00030 -0.00017 0.00018
Sn8 0.00011 0.00021 0.00055
Sn9 0.00062 -0.00024 -0.00034
Sn10 0.00010 -0.00017 -0.00016
Sn11 -0.00048 -0.00006 -0.00011
Sn12 0.01031 0.01282 -0.02260
Sn13 -0.00180 0.00325 -0.00118
Sn14 -0.00184 -0.00490 0.00359
Sn15 -0.00676 0.01525 -0.00500
Sn16 0.00006 0.00045 0.00000
Sn17 -0.00012 -0.00006 0.00013
Sn18 0.00015 -0.00004 0.00016
Sn19 -0.00018 -0.00014 0.00029
Sn20 0.00019 -0.00007 0.00022
Pb1 0.00031 -0.00008 -0.00025
Pb2 0.00024 -0.00001 -0.00036
Pb3 -0.00013 -0.00039 -0.00006
Pb4 -0.00065 0.00009 -0.00026

O14 moved by -0.01500 -0.00001 0.00016; energy -178495.928472
C1 -0.00132 -0.00196 0.00034
C2 0.00394 0.00349 0.00246
C3 -0.29856 0.17122 -0.11712
C4 0.00122 -0.00371 -0.00485
O1 -0.00829 -0.00870 -0.00295
O2 0.00043 0.00103 -0.00063
O3 -0.01128 0.00057 -0.00108
O4 -0.09456 0.03098 -0.09812
O5 -0.01090 -0.00029 -0.00839
O6 0.00158 0.00017 -0.00084
O7 -0.00759 0.00029 -0.00091
O8 0.00029 0.00106 0.00015
O9 0.00055 -0.00272 0.00290
O10 0.01178 0.05426 -0.01429
O11 -0.00037 0.00323 0.00371
O12 -0.00020 0.00018 0.00203
O13 -0.00093 -0.00015 0.00335
O14 0.41311 -0.24213 0.21050
O15 -0.00407 0.00110 0.00173
O16 0.00030 0.00199 -0.00147
Sn1 -0.00096 -0.00042 -0.00053
Sn2 0.00378 0.00058 -0.00312
Sn3 -0.00512 0.01862 0.00728
Sn4 0.00903 -0.00367 -0.00533
Sn5 0.00003 0.00007 -0.00012
Sn6 -0.00008 0.00016 0.00011
Sn7 -0.00024 -0.00016 -0.00016
Sn8 -0.00005 -0.00041 -0.00049
Sn9 -0.00005 0.00002 -0.00009
Sn10 -0.00012 -0.00006 -0.00006
Sn11 0.00006 0.00011 0.00013
Sn12 -0.01173 -0.01238 0.02145
Sn13 0.00217 -0.00392 0.00134
Sn14 0.00179 0.00629 -0.00305
Sn15 0.00640 -0.01538 0.00622
Sn16 -0.00008 -0.00011 -0.00041
Sn17 -0.00015 -0.00005 -0.00014
Sn18 -0.00023 0.00044 -0.00003
Sn19 -0.00013 -0.00019 -0.00027
Sn20 0.00018 0.00046 -0.00028
Pb1 0.00031 0.00064 0.00073
Pb2 -0.00006 -0.00003 0.00035
Pb3 -0.00044 0.00008 0.00026
Pb4 0.00055 -0.00060 -0.00036

O14 moved by 0.00027 0.01500 -0.00009; energy -178495.928536
C1 -0.00156 -0.00388 0.00082
C2 0.00318 0.01514 -0.00029
C3 -0.15234 0.28306 -0.11380
C4 0.00257 -0.01512 -0.00647
O1 0.00760 -0.00394 0.00245
O2 0.00082 0.00213 -0.00004
O3 -0.00454 -0.00241 -0.00089
O4 -0.03387 -0.03709 -0.02190
O5 -0.00760 -0.00488 -0.00285
O6 0.00168 0.00222 -0.00065
O7 0.00112 0.00000 -0.00113
O8 -0.00092 0.00309 0.00055
O9 0.00812 0.02203 0.00260
O10 -0.06652 0.14377 -0.05592
O11 -0.00070 0.00856 0.00420
O12 -0.00015 0.00199 0.00119
O13 0.00006 0.00625 0.00002
O14 0.23705 -0.40360 0.17715
O15 -0.00391 0.00185 0.00250
O16 -0.00340 0.00591 0.00128
Sn1 -0.00006 -0.00458 -0.00245
Sn2 0.00271 -0.00363 -0.00576
Sn3 -0.00987 0.00706 -0.00492
Sn4 0.00425 -0.00001 -0.00136
Sn5 0.00000 0.00003 -0.00002
Sn6 -0.00031 0.00023 -0.00015
Sn7 0.00012 -0.00026 -0.00034
Sn8 0.00021 -0.00051 -0.00061
Sn9 0.00006 0.00024 -0.00015
Sn10 0.00007 0.00029 -0.00027
Sn11 -0.00025 0.00007 -0.00008
Sn12 0.00575 -0.00881 0.00543
Sn13 0.00173 -0.00276 0.00059
Sn14 -0.00538 -0.00068 0.00273
Sn15 0.01483 -0.01288 0.01985
Sn16 -0.00035 -0.00024 -0.00089
Sn17 0.00007 -0.00010 0.00003
Sn18 -0.00048 0.00075 0.00016
Sn19 0.00017 -0.00011 -0.00060
Sn20 -0.00009 0.00075 -0.00053
Pb1 0.00035 0.00059 -0.00027
Pb2 0.00032 -0.00024 0.00040
Pb3 -0.00074 0.00082 0.00005
Pb4 0.00021 -0.00112 0.00030

O14 moved by -0.00027 -0.01500 0.00009; energy -178495.928470
C1 0.00092 0.00701 -0.00021
C2 -0.00640 -0.01278 0.00427
C3 0.17525 -0.29665 0.12784
C4 -0.00110 0.01161 0.00279
O1 -0.00610 0.00099 -0.00474
O2 -0.00005 -0.00468 -0.00246
O3 0.00465 0.00314 -0.00137
O4 0.03187 0.03738 0.01982
O5 0.00812 0.00298 0.00270
O6 -0.00071 -0.00342 0.00039
O7 -0.00112 -0.00012 0.00175
O8 0.00207 -0.00395 -0.00035
O9 -0.00841 -0.02022 -0.00122
O10 0.06814 -0.14798 0.05700
O11 0.00050 -0.00724 -0.00326
O12 0.00005 -0.00184 0.00124
O13 -0.00023 -0.00494 0.00222
O14 -0.25963 0.41994 -0.19000
O15 0.00404 -0.00115 -0.00347
O16 0.00359 -0.00448 -0.00110
Sn1 0.00037 0.00425 0.00137
Sn2 -0.00349 0.00403 0.00551
Sn3 0.01026 -0.00660 0.00562
Sn4 -0.00445 0.00078 0.00210
Sn5 -0.00006 -0.00019 -0.00039
Sn6 0.00031 -0.00029 0.00020
Sn7 -0.00066 -0.00006 0.00036
Sn8 -0.00014 0.00031 0.00067
Sn9 0.00052 -0.00046 -0.00027
Sn10 -0.00010 -0.00054 0.00008
Sn11 -0.00017 -0.00003 0.00012
Sn12 -0.00673 0.00946 -0.00691
Sn13 -0.00135 0.00215 -0.00044
Sn14 0.00532 0.00186 -0.00212
Sn15 -0.01544 0.01241 -0.01886
Sn16 0.00033 0.00059 0.00048
Sn17 -0.00034 -0.00001 -0.00004
Sn18 0.00039 -0.00036 -0.00002
Sn19 -0.00048 -0.00022 0.00063
Sn20 0.00046 -0.00036 0.00046
Pb1 0.00027 -0.00004 0.00074
Pb2 -0.00013 0.00019 -0.00042
Pb3 0.00017 -0.00112 0.00017
Pb4 -0.00032 0.00063 -0.00093

O14 moved by 0.00062 0.00333 0.01461; energy -178495.930353
C1 -0.00044 0.00137 0.00081
C2 -0.00599 0.00173 0.01340
C3 0.08444 -0.05086 0.17296
C4 0.00051 -0.00023 0.00075
O1 0.00633 0.00095 -0.00195
O2 0.00111 -0.00169 -0.00236
O3 0.00247 -0.00090 -0.00590
O4 0.08750 -0.03109 0.02819
O5 0.01064 -0.00130 0.00274
O6 0.00047 -0.00123 -0.00112
O7 0.00244 0.00249 0.00146
O8 0.00188 -0.00269 -0.00012
O9 -0.00069 0.00178 0.00068
O10 -0.00064 -0.01363 -0.03197
O11 0.00013 0.00014 -0.00231
O12 0.00019 -0.00020 0.00129
O13 0.00033 0.00110 -0.00087
O14 -0.17777 0.09900 -0.18020
O15 0.00172 -0.00138 -0.00185
O16 0.00739 -0.00632 -0.00263
Sn1 0.00049 0.00205 0.00031
Sn2 -0.00229 0.00040 0.00284
Sn3 -0.00386 -0.01619 -0.00577
Sn4 -0.00158 -0.00022 0.00319
Sn5 -0.00010 0.00004 0.00037
Sn6 0.00018 0.00007 0.00074
Sn7 -0.00060 -0.00046 0.00098
Sn8 -0.00015 0.00000 0.00024
Sn9 0.00027 -0.00016 -0.00015
Sn10 -0.00028 -0.00105 0.00091
Sn11 -0.00002 -0.00002 -0.00010
Sn12 -0.01171 0.00960 0.01062
Sn13 -0.00254 0.00134 0.00008
Sn14 0.00097 0.00176 0.00236
Sn15 -0.00082 0.00911 -0.00581
Sn16 0.00037 0.00013 0.00047
Sn17 -0.00036 0.00025 0.00029
Sn18 0.00008 0.00016 0.00014
Sn19 -0.00027 -0.00010 0.00130
Sn20 0.00027 -0.00057 0.00115
Pb1 0.00020 0.00000 0.00004
Pb2 -0.00003 -0.00056 -0.00193
Pb3 -0.00017 -0.00098 -0.00074
Pb4 -0.00006 -0.00164 -0.00262

O14 moved by -0.00062 -0.00333 -0.01461; energy -178495.930344
C1 -0.00020 0.00174 -0.00015
C2 0.00304 0.00061 -0.00930
C3 -0.08002 0.05021 -0.17282
C4 0.00089 -0.00325 -0.00452
O1 -0.00489 -0.00399 -0.00031
O2 -0.00029 -0.00089 -0.00016
O3 -0.00241 0.00167 0.00367
O4 -0.08673 0.02967 -0.02998
O5 -0.01043 -0.00038 -0.00313
O6 0.00052 0.00004 0.00086
O7 -0.00244 -0.00259 -0.00085
O8 -0.00075 0.00189 0.00033
O9 -0.00002 -0.00071 0.00079
O10 -0.00093 0.01568 0.03048
O11 -0.00035 0.00126 0.00317
O12 -0.00029 0.00033 0.00111
O13 -0.00053 0.00010 0.00324
O14 0.17438 -0.09997 0.18361
O15 -0.00177 0.00204 0.00093
O16 -0.00737 0.00788 0.00285
Sn1 -0.00020 -0.00240 -0.00142
Sn2 0.00162 0.00003 -0.00321
Sn3 0.00430 0.01650 0.00671
Sn4 0.00127 0.00093 -0.00239
Sn5 0.00004 -0.00019 -0.00077
Sn6 -0.00018 -0.00011 -0.00070
Sn7 0.00007 0.00014 -0.00097
Sn8 0.00021 -0.00020 -0.00019
Sn9 0.00030 -0.00005 -0.00028
Sn10 0.00025 0.00079 -0.00108
Sn11 -0.00040 0.00007 0.00013
Sn12 0.01109 -0.00863 -0.01279
Sn13 0.00295 -0.00201 0.00007
Sn14 -0.00107 -0.00043 -0.00176
Sn15 0.00058 -0.00950 0.00714
Sn16 -0.00039 0.00021 -0.00090
Sn17 0.00010 -0.00036 -0.00031
Sn18 -0.00018 0.00024 -0.00001
Sn19 -0.00003 -0.00023 -0.00127
Sn20 0.00010 0.00097 -0.00122
Pb1 0.00043 0.00056 0.00044
Pb2 0.00022 0.00051 0.00190
Pb3 -0.00041 0.00070 0.00097
Pb4 -0.00003 0.00111 0.00201

O15 moved by 0.01500 0.00001 -0.00016; energy -178495.929820
C1 0.00239 0.01264 -0.00124
C2 0.00115 -0.01370 0.00343
C3 -0.00149 0.00815 -0.00198
C4 -0.00104 -0.01217 -0.00726
O1 0.01023 0.01553 -0.01065
O2 -0.00167 -0.00704 -0.00361
O3 -0.00107 0.00486 -0.00022
O4 0.00176 -0.00348 -0.00046
O5 0.00195 0.00628 -0.00486
O6 0.01229 -0.01134 -0.00097
O7 -0.00442 0.00071 0.00092
O8 -0.00344 0.00104 -0.00734
O9 -0.00018 0.00706 0.00182
O10 0.01972 -0.00817 -0.00625
O11 0.01049 0.01305 -0.00029
O12 0.00336 -0.00545 0.00422
O13 0.00590 0.00511 0.00801
O14 0.00355 -0.00477 0.00261
O15 -0.23282 -0.03245 0.02335
O16 0.00053 0.00005 -0.00063
Sn1 -0.00342 0.00174 0.00560
Sn2 0.02781 -0.00234 0.02186
Sn3 0.00101 -0.00145 0.00271
Sn4 0.00336 -0.00092 -0.00152
Sn5 0.00012 0.00001 -0.00008
Sn6 0.00009 0.00004 0.00057
Sn7 0.00010 -0.00037 -0.00016
Sn8 -0.00024 -0.00018 -0.00006
Sn9 -0.00070 0.00057 -0.00023
Sn10 0.00003 -0.00038 0.00050
Sn11 -0.00007 -0.00016 -0.00030
Sn12 -0.00398 -0.00093 -0.00159
Sn13 0.00197 -0.00126 0.00161
Sn14 0.07648 0.02937 0.02874
Sn15 0.06819 0.00018 -0.05320
Sn16 0.00008 0.00004 -0.00036
Sn17 -0.00007 0.00020 -0.00046
Sn18 -0.00019 0.00074 0.00003
Sn19 0.00010 -0.00009 -0.00002
Sn20 0.00065 -0.00025 0.00042
Pb1 0.00049 0.00061 0.00052
Pb2 -0.00038 0.00007 -0.00033
Pb3 -0.00068 0.00009 -0.00094
Pb4 0.00204 -0.00121 -0.00199

O15 moved by -0.01500 -0.00001 0.00016; energy -178495.929842
C1 -0.00288 -0.00935 0.00181
C2 -0.00399 0.01580 0.00075
C3 0.00407 -0.00705 0.00329
C4 0.00236 0.00877 0.00370
O1 -0.00848 -0.01810 0.00802
O2 0.00242 0.00435 0.00105
O3 0.00112 -0.00403 -0.00205
O4 -0.00246 0.00292 -0.00067
O5 -0.00137 -0.00788 0.00459
O6 -0.01086 0.00980 0.00066
O7 0.00435 -0.00078 -0.00024
O8 0.00443 -0.00187 0.00755
O9 -0.00051 -0.00596 -0.00045
O10 -0.02115 0.00901 0.00561
O11 -0.01093 -0.01211 0.00120
O12 -0.00340 0.00544 -0.00169
O13 -0.00611 -0.00402 -0.00588
O14 -0.00465 0.00336 -0.00251
O15 0.22928 0.03025 -0.03209
O16 -0.00038 0.00137 0.00083
Sn1 0.00376 -0.00202 -0.00656
Sn2 -0.02818 0.00274 -0.02200
Sn3 -0.00048 0.00161 -0.00204
Sn4 -0.00360 0.00161 0.00226
Sn5 -0.00018 -0.00016 -0.00032
Sn6 -0.00009 -0.00009 -0.00052
Sn7 -0.00063 0.00004 0.00020
Sn8 0.00030 -0.00002 0.00012
Sn9 0.00127 -0.00082 -0.00028
Sn10 -0.00005 0.00015 -0.00071
Sn11 -0.00035 0.00020 0.00033
Sn12 0.00301 0.00130 0.00051
Sn13 -0.00158 0.00057 -0.00145
Sn14 -0.06918 -0.02507 -0.02527
Sn15 -0.07268 -0.00014 0.05938
Sn16 -0.00011 0.00032 -0.00006
Sn17 -0.00020 -0.00031 0.00044
Sn18 0.00011 -0.00034 0.00010
Sn19 -0.00040 -0.00024 0.00005
Sn20 -0.00028 0.00064 -0.00049
Pb1 0.00014 -0.00005 -0.00004
Pb2 0.00056 -0.00011 0.00031
Pb3 0.00011 -0.00039 0.00113
Pb4 -0.00212 0.00069 0.00134

O15 moved by 0.00027 0.01500 -0.00009; energy -178495.931107
C1 0.00205 -0.00184 -0.00232
C2 -0.00163 -0.00490 0.00477
C3 0.00443 -0.00039 0.00248
C4 -0.00207 -0.01240 -0.00517
O1 0.00825 0.00374 -0.00626
O2 0.00088 0.00036 -0.00116
O3 0.00190 0.00317 -0.00046
O4 -0.00537 0.00399 0.00314
O5 0.00065 0.00237 -0.00293
O6 -0.00426 -0.00255 -0.00214
O7 -0.00071 0.00140 -0.00048
O8 0.00024 0.00040 0.00802
O9 -0.00039 0.00603 0.00107
O10 0.00089 -0.00053 0.00014
O11 0.01063 0.00771 -0.00291
O12 -0.00711 0.00105 -0.00024
O13 0.00599 0.00374 0.00684
O14 -0.00129 0.00066 -0.00195
O15 -0.03619 -0.06086 -0.00538
O16 0.00001 0.00123 0.00061
Sn1 0.00099 0.00123 -0.00174
Sn2 -0.00418 0.01656 -0.01818
Sn3 0.00015 -0.00518 0.00127
Sn4 0.00025 -0.00350 -0.00025
Sn5 -0.00003 -0.00023 0.00009
Sn6 -0.00010 -0.00011 0.00009
Sn7 -0.00002 -0.00005 0.00007
Sn8 0.00006 -0.00018 0.00004
Sn9 0.00029 0.00006 -0.00064
Sn10 0.00002 -0.00016 -0.00015
Sn11 -0.00020 -0.00010 0.00005
Sn12 -0.00178 -0.00244 -0.00092
Sn13 0.00087 -0.00424 -0.00133
Sn14 0.03416 0.03037 0.01487
Sn15 -0.00706 0.01533 0.00847
Sn16 -0.00003 0.00025 -0.00024
Sn17 -0.00008 0.00008 -0.00021
Sn18 -0.00006 0.00029 0.00004
Sn19 -0.00011 -0.00007 0.00006
Sn20 0.00022 -0.00001 0.00023
Pb1 0.00025 0.00042 0.00049
Pb2 0.00023 -0.00006 0.00045
Pb3 -0.00022 -0.00029 0.00029
Pb4 -0.00050 -0.00034 0.00142

O15 moved by -0.00027 -0.01500 0.00009; energy -178495.931094
C1 -0.00272 0.00497 0.00297
C2 -0.00133 0.00714 -0.00048
C3 -0.00165 0.00175 -0.00110
C4 0.00345 0.00901 0.00150
O1 -0.00658 -0.00670 0.00383
O2 -0.00006 -0.00297 -0.00136
O3 -0.00174 -0.00232 -0.00184
O4 0.00447 -0.00452 -0.00426
O5 -0.00007 -0.00405 0.00267
O6 0.00528 0.00132 0.00184
O7 0.00066 -0.00149 0.00117
O8 0.00092 -0.00121 -0.00790
O9 -0.00030 -0.00491 0.00034
O10 -0.00177 0.00103 -0.00086
O11 -0.01108 -0.00654 0.00378
O12 0.00709 -0.00097 0.00272
O13 -0.00630 -0.00261 -0.00461
O14 0.00015 -0.00218 0.00207
O15 0.03493 0.06216 0.00432
O16 0.00014 0.00020 -0.00040
Sn1 -0.00068 -0.00152 0.00068
Sn2 0.00365 -0.01630 0.01865
Sn3 0.00041 0.00531 -0.00059
Sn4 -0.00054 0.00422 0.00097
Sn5 -0.00002 0.00008 -0.00049
Sn6 0.00010 0.00005 -0.00003
Sn7 -0.00051 -0.00028 -0.00004
Sn8 0.00000 -0.00001 0.00001
Sn9 0.00028 -0.00028 0.00019
Sn10 -0.00004 -0.00007 -0.00006
Sn11 -0.00022 0.00015 -0.00001
Sn12 0.00082 0.00282 -0.00019
Sn13 -0.00051 0.00360 0.00152
Sn14 -0.03367 -0.02933 -0.01410
Sn15 0.00732 -0.01566 -0.00811
Sn16 0.00001 0.00010 -0.00018
Sn17 -0.00019 -0.00019 0.00020
Sn18 -0.00002 0.00010 0.00010
Sn19 -0.00020 -0.00026 -0.00004
Sn20 0.00015 0.00040 -0.00029
Pb1 0.00038 0.00014 -0.00002
Pb2 -0.00005 0.00002 -0.00047
Pb3 -0.00035 -0.00002 -0.00009
Pb4 0.00041 -0.00018 -0.00207

O15 moved by 0.00062 0.00333 0.01461; energy -178495.930007
C1 -0.00150 0.00058 0.00951
C2 -0.00450 0.00964 0.00531
C3 0.00211 -0.00618 0.00119
C4 -0.00227 -0.01089 0.01683
O1 -0.01107 -0.01361 -0.00240
O2 0.00009 -0.00193 -0.00381
O3 0.00046 -0.00159 -0.00503
O4 -0.00161 0.00409 0.00076
O5 0.00033 -0.00246 0.00080
O6 -0.00499 0.00001 -0.00677
O7 -0.00152 0.00048 0.00034
O8 -0.01446 0.01537 0.00979
O9 -0.00028 0.00474 -0.00358
O10 0.00788 0.00404 -0.00933
O11 0.00234 -0.00313 -0.01193
O12 0.00458 -0.00426 -0.00062
O13 0.01027 0.01190 -0.00455
O14 -0.00276 0.00235 -0.00224
O15 0.01102 -0.02113 -0.20569
O16 -0.00167 0.00366 0.00016
Sn1 0.00738 -0.00010 0.00002
Sn2 0.02132 -0.00923 0.07904
Sn3 0.00019 -0.00252 0.00096
Sn4 0.00195 -0.00100 0.00231
Sn5 -0.00044 -0.00048 0.00065
Sn6 -0.00034 -0.00050 0.00167
Sn7 -0.00017 0.00075 0.00200
Sn8 0.00051 -0.00019 0.00156
Sn9 0.00044 0.00059 -0.00102
Sn10 -0.00003 0.00019 -0.00054
Sn11 0.00004 -0.00076 -0.00012
Sn12 0.00036 -0.00159 -0.00005
Sn13 0.00054 -0.00986 -0.00075
Sn14 0.04547 0.02356 0.04056
Sn15 -0.06880 0.00772 0.08755
Sn16 -0.00048 0.00065 0.00017
Sn17 -0.00010 0.00009 -0.00004
Sn18 -0.00014 0.00014 0.00025
Sn19 0.00011 -0.00119 0.00134
Sn20 0.00026 0.00050 0.00035
Pb1 0.00145 -0.00022 -0.00156
Pb2 -0.00028 0.00005 0.00004
Pb3 -0.00136 0.00072 -0.00181
Pb4 -0.00032 0.00100 -0.00140

O15 moved by -0.00062 -0.00333 -0.01461; energy -178495.930015
C1 0.00089 0.00249 -0.00886
C2 0.00165 -0.00745 -0.00114
C3 0.00056 0.00747 0.00011
C4 0.00366 0.00749 -0.02084
O1 0.01265 0.01082 0.00010
O2 0.00072 -0.00066 0.00128
O3 -0.00041 0.00237 0.00279
O4 0.00087 -0.00471 -0.00195
O5 0.00025 0.00077 -0.00102
O6 0.00591 -0.00120 0.00655
O7 0.00148 -0.00056 0.00031
O8 0.01581 -0.01650 -0.00996
O9 -0.00043 -0.00365 0.00504
O10 -0.00872 -0.00344 0.00853
O11 -0.00244 0.00450 0.01281
O12 -0.00466 0.00437 0.00302
O13 -0.01071 -0.01094 0.00690
O14 0.00163 -0.00386 0.00240
O15 -0.00570 0.02132 0.21103
O16 0.00185 -0.00227 0.00006
Sn1 -0.00714 -0.00020 -0.00116
Sn2 -0.02437 0.01018 -0.08849
Sn3 0.00035 0.00266 -0.00027
Sn4 -0.00223 0.00171 -0.00154
Sn5 0.00037 0.00033 -0.00104
Sn6 0.00035 0.00045 -0.00165
Sn7 -0.00036 -0.00108 -0.00195
Sn8 -0.00045 -0.00001 -0.00152
Sn9 0.00019 -0.00089 0.00043
Sn10 0.00001 -0.00041 0.00034
Sn11 -0.00046 0.00082 0.00017
Sn12 -0.00131 0.00199 -0.00107
Sn13 -0.00018 0.00934 0.00088
Sn14 -0.04414 -0.02186 -0.03996
Sn15 0.06382 -0.00793 -0.08295
Sn16 0.00045 -0.00030 -0.00059
Sn17 -0.00016 -0.00020 0.00002
Sn18 0.00006 0.00024 -0.00011
Sn19 -0.00042 0.00088 -0.00133
Sn20 0.00011 -0.00010 -0.00043
Pb1 -0.00088 0.00077 0.00211
Pb2 0.00046 -0.00007 -0.00006
Pb3 0.00085 -0.00108 0.00212
Pb4 0.00023 -0.00153 0.00079

O16 moved by 0.01500 0.00001 -0.00016; energy -178495.930245
C1 0.00099 0.00491 0.00052
C2 -0.00188 0.00036 0.00382
C3 -0.00444 0.00666 -0.00207
C4 -0.00172 -0.01004 -0.00242
O1 -0.00002 0.00098 -0.00134
O2 0.00006 -0.00145 -0.00921
O3 -0.00065 0.00109 -0.00044
O4 0.00169 -0.00030 0.00064
O5 -0.00153 0.00503 -0.00138
O6 -0.00141 -0.00164 -0.00043
O7 0.00128 0.00032 0.00108
O8 0.01766 -0.02531 -0.00140
O9 0.00892 0.00311 0.00558
O10 0.00064 -0.00272 -0.00018
O11 -0.00080 0.00338 0.00235
O12 0.00023 -0.00146 0.00078
O13 0.00482 0.00413 -0.00114
O14 -0.00068 -0.00422 0.00848
O15 0.00047 0.00025 -0.00228
O16 -0.17593 0.04983 0.00307
Sn1 0.02108 0.01005 -0.00120
Sn2 -0.00518 0.00314 0.00378
Sn3 -0.00091 0.00005 -0.00338
Sn4 -0.00033 -0.00078 0.00073
Sn5 0.00223 -0.00074 0.00452
Sn6 -0.00073 -0.00071 -0.00105
Sn7 0.00042 0.00022 -0.00052
Sn8 0.00041 0.00007 0.00032
Sn9 0.00060 0.00012 -0.00037
Sn10 0.00277 -0.00074 -0.00082
Sn11 -0.00009 -0.00001 0.00077
Sn12 0.06317 -0.05702 -0.00386
Sn13 0.06917 0.00898 -0.00291
Sn14 0.00077 0.00162 -0.00010
Sn15 -0.00154 -0.00035 -0.00028
Sn16 -0.00100 0.00055 -0.00140
Sn17 0.00038 0.00074 -0.00082
Sn18 -0.00042 0.00077 0.00048
Sn19 0.00056 -0.00006 0.00006
Sn20 0.00059 0.00108 -0.00008
Pb1 0.00074 0.00008 0.00041
Pb2 0.00027 0.00008 0.00013
Pb3 -0.00051 0.00052 0.00186
Pb4 -0.00012 -0.00055 -0.00038

O16 moved by -0.01500 -0.00001 0.00016; energy -178495.930196
C1 -0.00166 -0.00181 0.00021
C2 -0.00102 0.00196 0.00033
C3 0.00713 -0.00535 0.00342
C4 0.00316 0.00654 -0.00143
O1 0.00157 -0.00405 -0.00099
O2 0.00086 -0.00109 0.00664
O3 0.00075 -0.00033 -0.00185
O4 -0.00243 -0.00035 -0.00182
O5 0.00203 -0.00683 0.00121
O6 0.00245 0.00037 0.00004
O7 -0.00132 -0.00040 -0.00043
O8 -0.01705 0.02507 0.00162
O9 -0.00946 -0.00198 -0.00395
O10 -0.00151 0.00326 -0.00055
O11 0.00057 -0.00200 -0.00141
O12 -0.00032 0.00158 0.00157
O13 -0.00490 -0.00282 0.00356
O14 -0.00043 0.00268 -0.00831
O15 -0.00042 0.00043 0.00133
O16 0.18304 -0.04298 -0.00332
Sn1 -0.02118 -0.01090 0.00023
Sn2 0.00445 -0.00273 -0.00408
Sn3 0.00146 0.00012 0.00406
Sn4 0.00005 0.00146 0.00008
Sn5 -0.00230 0.00062 -0.00505
Sn6 0.00073 0.00065 0.00111
Sn7 -0.00097 -0.00055 0.00053
Sn8 -0.00035 -0.00028 -0.00026
Sn9 -0.00003 -0.00034 -0.00007
Sn10 -0.00279 0.00050 0.00064
Sn11 -0.00033 0.00005 -0.00075
Sn12 -0.06192 0.05345 0.00287
Sn13 -0.07744 -0.01097 0.00321
Sn14 -0.00083 -0.00024 0.00071
Sn15 0.00107 0.00010 0.00135
Sn16 0.00101 -0.00021 0.00098
Sn17 -0.00064 -0.00084 0.00079
Sn18 0.00033 -0.00039 -0.00034
Sn19 -0.00087 -0.00028 -0.00003
Sn20 -0.00022 -0.00069 0.00000
Pb1 -0.00013 0.00048 0.00006
Pb2 -0.00008 -0.00012 -0.00014
Pb3 -0.00006 -0.00078 -0.00161
Pb4 0.00001 0.00003 -0.00023

O16 moved by 0.00027 0.01500 -0.00009; energy -178495.929740
C1 0.00415 0.01355 -0.00645
C2 -0.00896 -0.01487 0.02381
C3 0.00734 -0.00959 0.00375
C4 0.00197 0.00903 -0.00650
O1 -0.00261 0.01654 -0.00378
O2 0.00030 -0.01040 -0.00227
O3 0.00179 0.00254 -0.00486
O4 -0.00179 0.00107 -0.00181
O5 0.01862 0.02694 -0.01215
O6 -0.00400 0.00213 0.01240
O7 -0.00085 -0.00079 -0.00010
O8 -0.03056 0.01302 0.00308
O9 -0.00295 -0.00754 -0.00295
O10 -0.00116 0.00588 0.00081
O11 -0.00055 -0.00216 0.00004
O12 -0.00185 -0.00247 0.00461
O13 0.00152 -0.00347 0.00452
O14 -0.00191 0.00434 -0.00819
O15 -0.00062 0.00087 0.00245
O16 0.04110 -0.24569 0.00212
Sn1 0.01323 0.10174 -0.01202
Sn2 0.00384 -0.00434 -0.00404
Sn3 0.00091 0.00112 0.00304
Sn4 0.00000 0.00178 0.00181
Sn5 -0.00013 -0.00122 0.00093
Sn6 0.00028 0.00050 -0.00007
Sn7 -0.00048 -0.00049 0.00103
Sn8 -0.00058 0.00080 -0.00059
Sn9 0.00021 -0.00053 0.00072
Sn10 0.00016 0.00012 -0.00015
Sn11 0.00012 0.00015 0.00053
Sn12 -0.05346 0.08065 0.00624
Sn13 0.01289 0.02942 -0.00228
Sn14 0.00101 -0.00478 -0.00241
Sn15 0.00084 -0.00076 -0.00043
Sn16 0.00005 0.00018 0.00044
Sn17 0.00023 -0.00008 -0.00064
Sn18 0.00003 0.00029 -0.00064
Sn19 0.00013 0.00010 0.00016
Sn20 0.00069 -0.00041 0.00044
Pb1 0.00113 -0.00111 0.00162
Pb2 -0.00036 0.00020 -0.00108
Pb3 -0.00029 -0.00237 -0.00063
Pb4 0.00060 0.00013 -0.00054

O16 moved by -0.00027 -0.01500 0.00009; energy -178495.929748
C1 -0.00471 -0.01009 0.00703
C2 0.00613 0.01707 -0.01988
C3 -0.00468 0.01083 -0.00242
C4 -0.00053 -0.01240 0.00277
O1 0.00410 -0.01955 0.00163
O2 0.00057 0.00774 -0.00052
O3 -0.00176 -0.00168 0.00270
O4 0.00106 -0.00170 0.00067
O5 -0.01856 -0.02966 0.01206
O6 0.00488 -0.00328 -0.01230
O7 0.00079 0.00071 0.00077
O8 0.03108 -0.01349 -0.00285
O9 0.00225 0.00872 0.00439
O10 0.00032 -0.00531 -0.00149
O11 0.00033 0.00350 0.00084
O12 0.00171 0.00250 -0.00212
O13 -0.00166 0.00466 -0.00216
O14 0.00085 -0.00586 0.00830
O15 0.00062 -0.00021 -0.00338
O16 -0.04584 0.24195 -0.00212
Sn1 -0.01228 -0.09136 0.01044
Sn2 -0.00453 0.00479 0.00373
Sn3 -0.00038 -0.00098 -0.00234
Sn4 -0.00027 -0.00111 -0.00109
Sn5 0.00013 0.00107 -0.00125
Sn6 -0.00030 -0.00056 0.00010
Sn7 -0.00005 0.00017 -0.00100
Sn8 0.00064 -0.00098 0.00064
Sn9 0.00037 0.00032 -0.00115
Sn10 -0.00019 -0.00035 -0.00005
Sn11 -0.00054 -0.00010 -0.00048
Sn12 0.05762 -0.08558 -0.00709
Sn13 -0.01249 -0.02977 0.00241
Sn14 -0.00102 0.00608 0.00288
Sn15 -0.00131 0.00053 0.00145
Sn16 -0.00008 0.00017 -0.00084
Sn17 -0.00049 -0.00001 0.00062
Sn18 -0.00012 0.00012 0.00078
Sn19 -0.00043 -0.00044 -0.00015
Sn20 -0.00033 0.00079 -0.00050
Pb1 -0.00046 0.00163 -0.00104
Pb2 0.00055 -0.00023 0.00106
Pb3 -0.00030 0.00206 0.00094
Pb4 -0.00068 -0.00065 -0.00009

O16 moved by 0.00062 0.00333 0.01461; energy -178495.931131
C1 0.00072 -0.00594 -0.00793
C2 -0.00219 0.00114 0.00474
C3 0.00316 -0.00168 0.00097
C4 -0.00126 -0.00529 -0.00440
O1 0.00080 0.00029 -0.00170
O2 -0.00759 -0.00192 0.02244
O3 -0.00014 0.00078 -0.00225
O4 -0.00088 -0.00043 -0.00068
O5 0.00212 0.00166 -0.00453
O6 -0.00143 0.01057 0.00562
O7 -0.00083 0.00025 0.00224
O8 -0.00610 0.00280 -0.00144
O9 0.00546 -0.00093 0.00312
O10 -0.00051 0.00138 0.00021
O11 -0.00012 0.00164 0.00231
O12 -0.00133 0.00352 0.00754
O13 0.00090 0.00231 0.00066
O14 0.00062 0.00136 -0.00451
O15 -0.00083 0.00095 0.00005
O16 0.00573 -0.05022 -0.04967
Sn1 0.00220 0.00860 0.00902
Sn2 0.00028 -0.00201 -0.00012
Sn3 -0.00028 0.00171 -0.00193
Sn4 0.00174 0.00488 -0.00314
Sn5 0.00350 0.00055 0.00279
Sn6 -0.00073 -0.00021 -0.00021
Sn7 -0.00001 0.00009 -0.00022
Sn8 0.00042 0.00015 0.00006
Sn9 0.00059 0.00049 -0.00040
Sn10 -0.00158 0.00053 0.00067
Sn11 -0.00033 0.00037 0.00017
Sn12 -0.01530 0.02353 0.01329
Sn13 0.01070 0.00595 0.00935
Sn14 0.00117 -0.00376 -0.00079
Sn15 -0.00002 -0.00141 -0.00161
Sn16 0.00000 0.00038 0.00089
Sn17 0.00053 0.00032 0.00023
Sn18 -0.00009 0.00069 0.00079
Sn19 0.00003 -0.00074 -0.00051
Sn20 -0.00039 -0.00052 0.00083
Pb1 0.00073 0.00009 0.00118
Pb2 0.00045 -0.00024 -0.00113
Pb3 -0.00061 -0.00069 0.00036
Pb4 0.00071 -0.00095 -0.00246

O16 moved by -0.00062 -0.00333 -0.01461; energy -178495.931116
C1 -0.00133 0.00904 0.00848
C2 -0.00075 0.00109 -0.00045
C3 -0.00047 0.00295 0.00038
C4 0.00266 0.00180 0.00070
O1 0.00071 -0.00327 -0.00064
O2 0.00815 -0.00074 -0.02428
O3 0.00024 -0.00003 -0.00007
O4 0.00013 -0.00021 -0.00049
O5 -0.00149 -0.00331 0.00432
O6 0.00232 -0.01153 -0.00565
O7 0.00075 -0.00034 -0.00157
O8 0.00729 -0.00369 0.00159
O9 -0.00602 0.00210 -0.00163
O10 -0.00035 -0.00081 -0.00095
O11 -0.00010 -0.00029 -0.00145
O12 0.00121 -0.00336 -0.00504
O13 -0.00104 -0.00107 0.00165
O14 -0.00173 -0.00289 0.00465
O15 0.00084 -0.00029 -0.00104
O16 -0.00543 0.05107 0.04887
Sn1 -0.00196 -0.00924 -0.01034
Sn2 -0.00102 0.00246 -0.00013
Sn3 0.00083 -0.00155 0.00264
Sn4 -0.00200 -0.00411 0.00391
Sn5 -0.00356 -0.00070 -0.00318
Sn6 0.00074 0.00016 0.00027
Sn7 -0.00053 -0.00042 0.00025
Sn8 -0.00036 -0.00035 0.00000
Sn9 -0.00002 -0.00071 -0.00002
Sn10 0.00154 -0.00077 -0.00086
Sn11 -0.00009 -0.00033 -0.00014
Sn12 0.01385 -0.02247 -0.01422
Sn13 -0.00985 -0.00643 -0.00916
Sn14 -0.00118 0.00503 0.00138
Sn15 -0.00045 0.00116 0.00269
Sn16 -0.00001 -0.00003 -0.00132
Sn17 -0.00080 -0.00041 -0.00027
Sn18 -0.00001 -0.00032 -0.00066
Sn19 -0.00033 0.00042 0.00051
Sn20 0.00077 0.00091 -0.00091
Pb1 -0.00011 0.00046 -0.00072
Pb2 -0.00028 0.00021 0.00114
Pb3 0.00004 0.00038 -0.00017
Pb4 -0.00080 0.00043 0.00183

Sn1 moved by 0.01500 0.00001 -0.00016; energy -178495.930313
C1 0.00442 0.00506 -0.00926
C2 -0.00028 -0.00485 0.00368
C3 0.00135 0.00270 -0.00012
C4 -0.00038 -0.01832 0.02153
O1 0.00401 0.00116 -0.00334
O2 0.00047 -0.00470 -0.00003
O3 -0.00072 0.00276 0.00118
O4 -0.00123 -0.00084 -0.00022
O5 0.00420 0.00040 -0.00138
O6 0.00887 -0.00068 -0.00152
O7 -0.00192 0.00025 0.00031
O8 0.09168 0.01454 -0.00829
O9 0.00152 0.00740 -0.00149
O10 -0.00118 -0.00126 -0.00087
O11 0.00091 -0.00045 -0.00828
O12 -0.00252 0.00060 0.00422
O13 -0.01375 0.00184 -0.00467
O14 0.00056 -0.00098 0.00044
O15 -0.00360 0.00126 0.00683
O16 0.02130 0.01349 -0.00160
Sn1 -0.16447 -0.04331 0.02470
Sn2 0.03839 -0.01104 -0.01332
Sn3 0.00110 -0.00178 0.00255
Sn4 0.00062 0.00079 -0.00223
Sn5 0.00014 0.00057 -0.00034
Sn6 0.00047 -0.00003 0.00068
Sn7 -0.00134 0.00012 -0.00031
Sn8 -0.00016 -0.00029 -0.00036
Sn9 0.00003 -0.00012 -0.00025
Sn10 0.00119 -0.00103 -0.00300
Sn11 -0.00029 -0.00002 -0.00015
Sn12 -0.00201 -0.00672 -0.00265
Sn13 0.01043 0.04489 0.00142
Sn14 -0.00185 -0.00307 -0.00685
Sn15 0.00354 0.00250 0.00046
Sn16 0.00072 0.00018 0.00067
Sn17 -0.00047 -0.00044 0.00029
Sn18 0.00027 -0.00018 -0.00004
Sn19 -0.00061 -0.00024 0.00046
Sn20 0.00018 0.00036 0.00014
Pb1 -0.00078 -0.00094 0.00233
Pb2 -0.00004 -0.00015 0.00028
Pb3 0.00067 0.00114 -0.00023
Pb4 0.00059 -0.00056 -0.00145

Sn1 moved by -0.01500 -0.00001 0.00016; energy -178495.930257
C1 -0.00490 -0.00167 0.00977
C2 -0.00263 0.00706 0.00051
C3 0.00130 -0.00137 0.00143
C4 0.00161 0.01434 -0.02455
O1 -0.00257 -0.00404 0.00111
O2 0.00029 0.00200 -0.00246
O3 0.00079 -0.00193 -0.00345
O4 0.00049 0.00019 -0.00095
O5 -0.00368 -0.00211 0.00117
O6 -0.00797 -0.00060 0.00128
O7 0.00181 -0.00033 0.00034
O8 -0.10189 -0.01706 0.00921
O9 -0.00212 -0.00599 0.00284
O10 0.00034 0.00179 0.00013
O11 -0.00108 0.00178 0.00888
O12 0.00233 -0.00051 -0.00159
O13 0.01341 -0.00045 0.00671
O14 -0.00165 -0.00055 -0.00026
O15 0.00356 -0.00065 -0.00792
O16 -0.02094 -0.01163 0.00183
Sn1 0.17665 0.04457 -0.02687
Sn2 -0.03930 0.01173 0.01310
Sn3 -0.00055 0.00189 -0.00178
Sn4 -0.00086 -0.00005 0.00296
Sn5 -0.00020 -0.00071 -0.00002
Sn6 -0.00047 -0.00003 -0.00062
Sn7 0.00080 -0.00044 0.00035
Sn8 0.00020 0.00013 0.00038
Sn9 0.00054 -0.00009 -0.00018
Sn10 -0.00129 0.00085 0.00283
Sn11 -0.00012 0.00007 0.00019
Sn12 0.00084 0.00718 0.00146
Sn13 -0.01007 -0.04615 -0.00128
Sn14 0.00196 0.00429 0.00737
Sn15 -0.00402 -0.00268 0.00070
Sn16 -0.00073 0.00018 -0.00108
Sn17 0.00020 0.00034 -0.00031
Sn18 -0.00036 0.00057 0.00015
Sn19 0.00030 -0.00009 -0.00041
Sn20 0.00019 0.00003 -0.00021
Pb1 0.00148 0.00145 -0.00176
Pb2 0.00021 0.00011 -0.00029
Pb3 -0.00126 -0.00144 0.00043
Pb4 -0.00065 0.00003 0.00081

Sn1 moved by 0.00027 0.01500 -0.00009; energy -178495.930284
C1 -0.00160 -0.00896 -0.00843
C2 -0.00028 0.02977 -0.00756
C3 0.00019 0.00800 0.00022
C4 -0.00563 -0.00785 -0.00644
O1 0.00234 -0.01907 0.00007
O2 -0.00047 0.00155 0.00417
O3 0.00243 -0.00968 -0.00604
O4 -0.00093 -0.00268 -0.00128
O5 -0.00649 -0.01426 0.00664
O6 0.00270 0.01771 -0.00266
O7 0.00031 -0.00006 0.00057
O8 0.02116 0.02546 -0.00259
O9 0.00385 0.00350 0.00446
O10 -0.00163 -0.00335 -0.00250
O11 0.00043 0.00304 0.00274
O12 0.00040 0.00323 0.00202
O13 -0.00045 0.00734 -0.00208
O14 -0.00024 -0.00516 0.00333
O15 0.00179 0.00172 -0.00067
O16 0.01032 0.09166 -0.01294
Sn1 -0.04610 -0.16731 0.02156
Sn2 -0.00707 -0.00528 -0.00041
Sn3 -0.00007 0.00162 -0.00207
Sn4 0.00080 0.00349 0.00103
Sn5 0.00072 0.00092 0.00018
Sn6 0.00029 -0.00007 0.00044
Sn7 -0.00041 -0.00020 -0.00030
Sn8 0.00062 -0.00128 0.00046
Sn9 0.00007 0.00000 -0.00075
Sn10 -0.00157 -0.00134 0.00316
Sn11 -0.00025 -0.00016 -0.00040
Sn12 -0.01422 0.02898 -0.00436
Sn13 0.04324 0.01931 0.00101
Sn14 -0.00187 -0.00292 0.01302
Sn15 -0.00025 -0.00170 0.00140
Sn16 0.00021 -0.00007 -0.00096
Sn17 -0.00054 -0.00022 0.00025
Sn18 -0.00018 -0.00010 0.00075
Sn19 -0.00041 0.00003 0.00028
Sn20 0.00019 0.00132 -0.00035
Pb1 -0.00200 0.00202 -0.00400
Pb2 0.00021 -0.00010 0.00055
Pb3 0.00062 0.00165 -0.00100
Pb4 -0.00019 -0.00051 -0.00057

Sn1 moved by -0.00027 -0.01500 0.00009; energy -178495.930239
C1 0.00111 0.01262 0.00891
C2 -0.00262 -0.02702 0.01164
C3 0.00255 -0.00672 0.00115
C4 0.00713 0.00466 0.00260
O1 -0.00078 0.01581 -0.00239
O2 0.00128 -0.00430 -0.00677
O3 -0.00228 0.01026 0.00363
O4 0.00017 0.00202 0.00009
O5 0.00702 0.01237 -0.00677
O6 -0.00180 -0.01906 0.00239
O7 -0.00037 -0.00004 0.00008
O8 -0.01974 -0.02608 0.00279
O9 -0.00461 -0.00244 -0.00308
O10 0.00074 0.00393 0.00174
O11 -0.00065 -0.00172 -0.00181
O12 -0.00059 -0.00316 0.00060
O13 0.00034 -0.00620 0.00451
O14 -0.00091 0.00363 -0.00321
O15 -0.00176 -0.00101 -0.00026
O16 -0.01098 -0.10149 0.01366
Sn1 0.04732 0.17893 -0.02315
Sn2 0.00637 0.00545 0.00007
Sn3 0.00061 -0.00145 0.00280
Sn4 -0.00106 -0.00273 -0.00021
Sn5 -0.00077 -0.00107 -0.00055
Sn6 -0.00029 0.00001 -0.00039
Sn7 -0.00012 -0.00013 0.00035
Sn8 -0.00054 0.00107 -0.00040
Sn9 0.00051 -0.00022 0.00032
Sn10 0.00152 0.00116 -0.00327
Sn11 -0.00017 0.00020 0.00044
Sn12 0.01341 -0.02892 0.00321
Sn13 -0.04357 -0.02009 -0.00088
Sn14 0.00185 0.00398 -0.01230
Sn15 -0.00021 0.00142 -0.00034
Sn16 -0.00022 0.00042 0.00055
Sn17 0.00027 0.00012 -0.00028
Sn18 0.00008 0.00051 -0.00059
Sn19 0.00009 -0.00037 -0.00026
Sn20 0.00018 -0.00094 0.00026
Pb1 0.00261 -0.00151 0.00448
Pb2 -0.00003 0.00006 -0.00057
Pb3 -0.00118 -0.00196 0.00120
Pb4 0.00010 0.00001 -0.00006

Sn1 moved by 0.00062 0.00333 0.01461; energy -178495.930894
C1 -0.02212 -0.04259 0.03853
C2 -0.00004 0.01417 -0.00384
C3 0.00149 0.00665 0.00071
C4 0.00816 -0.00961 -0.00153
O1 -0.00075 -0.00779 0.00406
O2 0.00528 0.02061 -0.00229
O3 0.00100 -0.00422 -0.00146
O4 -0.00125 -0.00295 -0.00257
O5 -0.00331 -0.00791 0.00444
O6 0.00507 0.00690 0.02342
O7 0.00209 -0.00033 -0.00236
O8 -0.00171 0.00548 0.01389
O9 -0.00024 0.00312 0.00092
O10 -0.00232 -0.00366 -0.00160
O11 -0.00290 0.00253 0.00019
O12 0.00996 0.00375 -0.02406
O13 -0.00028 -0.00116 0.00598
O14 -0.00043 -0.00361 0.00212
O15 0.00625 -0.00061 0.00042
O16 0.00269 0.01171 0.00943
Sn1 0.00779 -0.01934 -0.08709
Sn2 -0.00291 -0.00071 -0.00765
Sn3 0.00008 -0.00091 0.00297
Sn4 -0.00277 -0.00432 0.00649
Sn5 0.00004 0.00022 0.00078
Sn6 -0.00029 0.00018 -0.00029
Sn7 -0.00004 -0.00059 0.00196
Sn8 -0.00013 0.00012 -0.00044
Sn9 0.00019 -0.00021 0.00005
Sn10 -0.00256 0.00096 0.00216
Sn11 -0.00019 0.00001 0.00030
Sn12 -0.00432 0.00730 -0.00476
Sn13 0.00907 0.00525 -0.00899
Sn14 -0.01110 0.02301 0.01718
Sn15 0.00033 0.00119 0.00804
Sn16 0.00027 -0.00003 -0.00080
Sn17 0.00021 -0.00037 -0.00054
Sn18 0.00021 -0.00008 -0.00096
Sn19 -0.00008 0.00005 -0.00051
Sn20 0.00063 0.00048 -0.00029
Pb1 0.00140 -0.00184 0.00028
Pb2 0.00051 -0.00023 0.00168
Pb3 -0.00079 -0.00104 0.00023
Pb4 -0.00218 0.00046 0.00571

Sn1 moved by -0.00062 -0.00333 -0.01461; energy -178495.930954
C1 0.02124 0.04543 -0.03725
C2 -0.00282 -0.01188 0.00796
C3 0.00117 -0.00531 0.00060
C4 -0.00663 0.00616 -0.00245
O1 0.00217 0.00490 -0.00627
O2 -0.00441 -0.02294 -0.00029
O3 -0.00092 0.00503 -0.00075
O4 0.00052 0.00230 0.00141
O5 0.00383 0.00609 -0.00460
O6 -0.00487 -0.00856 -0.01971
O7 -0.00213 0.00025 0.00302
O8 0.00335 -0.00625 -0.01357
O9 -0.00047 -0.00200 0.00056
O10 0.00145 0.00419 0.00094
O11 0.00263 -0.00114 0.00077
O12 -0.01006 -0.00367 0.02644
O13 0.00017 0.00228 -0.00352
O14 -0.00068 0.00207 -0.00193
O15 -0.00615 0.00127 -0.00130
O16 -0.00248 -0.01029 -0.00894
Sn1 -0.00723 0.01900 0.08071
Sn2 0.00229 0.00100 0.00717
Sn3 0.00045 0.00105 -0.00229
Sn4 0.00247 0.00498 -0.00571
Sn5 -0.00009 -0.00035 -0.00118
Sn6 0.00030 -0.00023 0.00032
Sn7 -0.00050 0.00027 -0.00200
Sn8 0.00019 -0.00032 0.00049
Sn9 0.00039 -0.00001 -0.00048
Sn10 0.00256 -0.00122 -0.00236
Sn11 -0.00023 0.00004 -0.00029
Sn12 0.00324 -0.00677 0.00361
Sn13 -0.00847 -0.00555 0.00920
Sn14 0.01089 -0.02138 -0.01637
Sn15 -0.00079 -0.00143 -0.00696
Sn16 -0.00030 0.00037 0.00039
Sn17 -0.00048 0.00026 0.00054
Sn18 -0.00031 0.00048 0.00109
Sn19 -0.00022 -0.00039 0.00052
Sn20 -0.00027 -0.00009 0.00021
Pb1 -0.00077 0.00240 0.00025
Pb2 -0.00031 0.00019 -0.00170
Pb3 0.00022 0.00074 0.00001
Pb4 0.00207 -0.00098 -0.00634

Sn2 moved by 0.01500 0.00001 -0.00016; energy -178495.930539
C1 -0.00095 -0.00227 0.00474
C2 -0.00411 0.03043 0.00097
C3 0.00296 -0.01299 -0.00042
C4 0.00640 0.02327 -0.04183
O1 0.00003 -0.01747 -0.00450
O2 0.00023 0.00083 -0.00194
O3 0.00350 -0.00825 -0.00843
O4 0.00135 0.00249 0.00100
O5 -0.00406 -0.00827 0.00499
O6 -0.00289 0.00211 -0.00461
O7 0.00275 -0.00028 0.00096
O8 0.06819 -0.06062 -0.01287
O9 -0.00434 -0.01817 0.00930
O10 -0.00218 0.00739 0.00529
O11 -0.00034 0.00213 0.01801
O12 0.00090 0.00081 -0.00096
O13 0.00863 0.00765 0.01126
O14 -0.00472 0.00243 -0.00252
O15 0.02790 -0.00374 0.02188
O16 -0.00474 0.00503 -0.00001
Sn1 0.03921 -0.00774 -0.00313
Sn2 -0.13851 0.06968 -0.00980
Sn3 -0.00065 0.00227 -0.00515
Sn4 -0.00054 0.00136 0.00412
Sn5 0.00005 -0.00011 -0.00011
Sn6 -0.00021 -0.00018 -0.00034
Sn7 0.00016 -0.00010 -0.00045
Sn8 0.00037 -0.00019 -0.00003
Sn9 0.00050 -0.00006 -0.00012
Sn10 0.00021 -0.00006 0.00038
Sn11 -0.00025 0.00019 0.00035
Sn12 0.00648 0.00255 0.00358
Sn13 -0.00098 -0.01788 0.00003
Sn14 0.00856 0.00119 0.02045
Sn15 -0.00854 -0.00348 -0.01094
Sn16 -0.00040 0.00030 -0.00045
Sn17 -0.00020 0.00031 0.00019
Sn18 -0.00007 0.00007 0.00057
Sn19 -0.00006 -0.00005 0.00006
Sn20 -0.00017 0.00021 -0.00011
Pb1 -0.00015 0.00127 -0.00166
Pb2 0.00045 -0.00022 -0.00031
Pb3 0.00096 -0.00113 0.00268
Pb4 -0.00069 -0.00069 -0.00018

Sn2 moved by -0.01500 -0.00001 0.00016; energy -178495.930548
C1 0.00026 0.00533 -0.00399
C2 0.00114 -0.02778 0.00325
C3 -0.00020 0.01451 0.00181
C4 -0.00511 -0.02681 0.03809
O1 0.00185 0.01437 0.00228
O2 0.00058 -0.00338 -0.00060
O3 -0.00334 0.00890 0.00604
O4 -0.00217 -0.00318 -0.00220
O5 0.00461 0.00647 -0.00515
O6 0.00388 -0.00327 0.00427
O7 -0.00281 0.00018 -0.00031
O8 -0.06346 0.05501 0.01152
O9 0.00369 0.01929 -0.00788
O10 0.00131 -0.00696 -0.00615
O11 0.00010 -0.00079 -0.01719
O12 -0.00096 -0.00070 0.00333
O13 -0.00964 -0.00769 -0.00844
O14 0.00361 -0.00401 0.00268
O15 -0.02810 0.00440 -0.02258
O16 0.00498 -0.00359 0.00021
Sn1 -0.03869 0.00711 0.00194
Sn2 0.13459 -0.06287 0.01026
Sn3 0.00121 -0.00211 0.00588
Sn4 0.00027 -0.00063 -0.00330
Sn5 -0.00011 -0.00005 -0.00028
Sn6 0.00022 0.00012 0.00040
Sn7 -0.00069 -0.00023 0.00047
Sn8 -0.00031 0.00000 0.00006
Sn9 0.00008 -0.00016 -0.00031
Sn10 -0.00023 -0.00016 -0.00060
Sn11 -0.00017 -0.00014 -0.00031
Sn12 -0.00739 -0.00214 -0.00474
Sn13 0.00132 0.01730 0.00009
Sn14 -0.00872 0.00013 -0.01955
Sn15 0.00831 0.00321 0.01199
Sn16 0.00038 0.00005 0.00004
Sn17 -0.00007 -0.00042 -0.00020
Sn18 -0.00001 0.00032 -0.00044
Sn19 -0.00025 -0.00028 -0.00004
Sn20 0.00054 0.00019 0.00005
Pb1 0.00073 -0.00071 0.00219
Pb2 -0.00026 0.00018 0.00031
Pb3 -0.00151 0.00084 -0.00249
Pb4 0.00059 0.00017 -0.00043

Sn2 moved by 0.00027 0.01500 -0.00009; energy -178495.930376
C1 0.00052 0.00361 -0.00591
C2 0.00322 0.02923 -0.00276
C3 -0.00105 0.00822 0.00326
C4 0.00995 0.03469 -0.04638
O1 -0.00945 -0.01296 -0.00695
O2 0.00038 -0.00280 0.00029
O3 -0.00009 -0.00653 -0.00586
O4 -0.00002 -0.00307 -0.00364
O5 -0.00154 -0.01046 0.00667
O6 -0.00031 0.00016 0.00435
O7 0.00176 -0.00139 0.00121
O8 -0.05673 0.07688 0.01300
O9 -0.00349 -0.01831 0.00687
O10 0.00156 -0.00139 -0.00470
O11 -0.00063 0.00315 0.02158
O12 -0.00191 0.00198 0.00395
O13 0.01125 0.02465 0.00473
O14 -0.00099 -0.00447 0.00107
O15 -0.00240 0.01685 -0.01439
O16 0.00291 -0.00387 -0.00126
Sn1 -0.01047 -0.00540 0.00021
Sn2 0.06259 -0.15732 0.01638
Sn3 -0.00015 0.00704 -0.00407
Sn4 -0.00023 0.00424 0.00325
Sn5 -0.00009 0.00050 -0.00079
Sn6 0.00009 0.00029 0.00065
Sn7 -0.00051 -0.00045 0.00061
Sn8 0.00001 -0.00013 0.00062
Sn9 0.00018 -0.00011 -0.00025
Sn10 0.00024 -0.00026 0.00143
Sn11 -0.00013 -0.00015 -0.00038
Sn12 0.00269 0.00953 0.00134
Sn13 -0.00778 0.02692 0.00316
Sn14 0.00474 -0.00730 0.00903
Sn15 -0.00354 -0.01058 0.00112
Sn16 0.00001 -0.00001 0.00026
Sn17 -0.00006 -0.00044 -0.00012
Sn18 -0.00006 0.00026 0.00001
Sn19 0.00008 -0.00062 -0.00035
Sn20 0.00025 -0.00020 -0.00035
Pb1 0.00140 -0.00082 -0.00200
Pb2 0.00012 -0.00008 -0.00047
Pb3 -0.00216 0.00097 -0.00342
Pb4 -0.00016 -0.00006 -0.00111

Sn2 moved by -0.00027 -0.01500 0.00009; energy -178495.930363
C1 -0.00114 -0.00042 0.00658
C2 -0.00594 -0.02686 0.00697
C3 0.00367 -0.00703 -0.00189
C4 -0.00883 -0.03857 0.04294
O1 0.01083 0.01008 0.00456
O2 0.00041 0.00019 -0.00284
O3 0.00013 0.00730 0.00353
O4 -0.00068 0.00246 0.00247
O5 0.00208 0.00877 -0.00688
O6 0.00129 -0.00140 -0.00460
O7 -0.00183 0.00130 -0.00057
O8 0.06247 -0.08125 -0.01434
O9 0.00284 0.01945 -0.00543
O10 -0.00241 0.00203 0.00394
O11 0.00042 -0.00184 -0.02087
O12 0.00182 -0.00188 -0.00154
O13 -0.01329 -0.02566 -0.00149
O14 -0.00015 0.00298 -0.00094
O15 0.00227 -0.01600 0.01299
O16 -0.00272 0.00518 0.00149
Sn1 0.01073 0.00518 -0.00133
Sn2 -0.06580 0.16389 -0.01556
Sn3 0.00069 -0.00691 0.00481
Sn4 -0.00003 -0.00351 -0.00243
Sn5 0.00002 -0.00066 0.00042
Sn6 -0.00009 -0.00034 -0.00060
Sn7 -0.00002 0.00012 -0.00057
Sn8 0.00005 -0.00006 -0.00057
Sn9 0.00040 -0.00011 -0.00018
Sn10 -0.00026 0.00004 -0.00163
Sn11 -0.00029 0.00019 0.00043
Sn12 -0.00365 -0.00913 -0.00249
Sn13 0.00833 -0.02773 -0.00314
Sn14 -0.00492 0.00852 -0.00845
Sn15 0.00321 0.01037 -0.00019
Sn16 -0.00003 0.00037 -0.00067
Sn17 -0.00021 0.00034 0.00009
Sn18 -0.00003 0.00013 0.00012
Sn19 -0.00039 0.00030 0.00037
Sn20 0.00011 0.00058 0.00028
Pb1 -0.00081 0.00134 0.00254
Pb2 0.00006 0.00005 0.00047
Pb3 0.00162 -0.00132 0.00367
Pb4 0.00007 -0.00045 0.00050

Sn2 moved by 0.00062 0.00333 0.01461; energy -178495.930257
C1 0.00123 -0.00326 -0.00087
C2 0.00071 0.01291 -0.00408
C3 -0.00216 0.01379 0.00036
C4 -0.00404 -0.01048 -0.01209
O1 0.00108 -0.00678 0.00437
O2 0.00119 0.00151 0.00024
O3 -0.00126 -0.00408 -0.00135
O4 0.00105 -0.00654 -0.00431
O5 -0.00019 -0.00734 0.00543
O6 -0.00094 0.00315 0.00427
O7 0.00054 -0.00049 -0.00166
O8 -0.01695 0.02304 0.02029
O9 -0.00026 0.00197 0.00297
O10 -0.00046 -0.00625 -0.00025
O11 0.00315 0.00680 0.00569
O12 -0.00271 0.00325 0.00041
O13 0.00242 -0.00052 0.01552
O14 0.00216 -0.00702 0.00439
O15 0.02418 -0.01436 0.08911
O16 0.00440 -0.00404 0.00052
Sn1 -0.01377 -0.00164 -0.00733
Sn2 -0.00472 -0.01759 -0.17726
Sn3 0.00001 0.00181 0.00313
Sn4 -0.00069 0.00124 0.00332
Sn5 0.00002 0.00014 -0.00047
Sn6 0.00023 0.00039 -0.00058
Sn7 -0.00039 -0.00067 -0.00095
Sn8 -0.00025 0.00014 -0.00114
Sn9 0.00000 -0.00030 0.00083
Sn10 0.00024 -0.00026 0.00002
Sn11 -0.00014 0.00008 -0.00027
Sn12 -0.00019 0.00295 -0.00475
Sn13 -0.00264 0.01729 -0.00203
Sn14 0.02985 0.00564 0.01428
Sn15 -0.02051 -0.00187 0.03666
Sn16 0.00023 -0.00014 0.00028
Sn17 -0.00023 -0.00036 -0.00031
Sn18 -0.00016 0.00028 -0.00089
Sn19 -0.00003 0.00011 -0.00100
Sn20 0.00000 -0.00001 -0.00019
Pb1 -0.00166 -0.00087 0.00303
Pb2 0.00031 0.00007 0.00075
Pb3 0.00162 -0.00144 0.00267
Pb4 -0.00025 -0.00023 0.00317

Sn2 moved by -0.00062 -0.00333 -0.01461; energy -178495.930304
C1 -0.00184 0.00637 0.00147
C2 -0.00356 -0.01080 0.00827
C3 0.00476 -0.01242 0.00096
C4 0.00547 0.00719 0.00767
O1 0.00049 0.00391 -0.00657
O2 -0.00038 -0.00409 -0.00276
O3 0.00132 0.00489 -0.00086
O4 -0.00175 0.00585 0.00314
O5 0.00077 0.00564 -0.00565
O6 0.00187 -0.00433 -0.00449
O7 -0.00059 0.00040 0.00233
O8 0.01903 -0.02470 -0.01990
O9 -0.00046 -0.00104 -0.00140
O10 -0.00042 0.00679 -0.00040
O11 -0.00333 -0.00536 -0.00458
O12 0.00259 -0.00311 0.00203
O13 -0.00261 0.00175 -0.01290
O14 -0.00324 0.00545 -0.00420
O15 -0.02163 0.01437 -0.08054
O16 -0.00418 0.00537 -0.00031
Sn1 0.01399 0.00135 0.00625
Sn2 0.00034 0.01926 0.16615
Sn3 0.00053 -0.00162 -0.00249
Sn4 0.00042 -0.00052 -0.00259
Sn5 -0.00008 -0.00029 0.00006
Sn6 -0.00024 -0.00044 0.00062
Sn7 -0.00014 0.00035 0.00097
Sn8 0.00031 -0.00034 0.00119
Sn9 0.00057 0.00008 -0.00128
Sn10 -0.00026 0.00006 -0.00021
Sn11 -0.00029 -0.00003 0.00031
Sn12 -0.00075 -0.00254 0.00365
Sn13 0.00301 -0.01776 0.00222
Sn14 -0.02948 -0.00423 -0.01348
Sn15 0.01978 0.00156 -0.03496
Sn16 -0.00025 0.00048 -0.00071
Sn17 -0.00003 0.00025 0.00030
Sn18 0.00007 0.00011 0.00103
Sn19 -0.00028 -0.00045 0.00103
Sn20 0.00037 0.00040 0.00011
Pb1 0.00231 0.00143 -0.00253
Pb2 -0.00013 -0.00012 -0.00076
Pb3 -0.00222 0.00115 -0.00248
Pb4 0.00015 -0.00028 -0.00380

Sn3 moved by 0.01500 0.00001 -0.00016; energy -178495.929759
C1 0.00322 0.00115 -0.00068
C2 0.00283 -0.00122 -0.00249
C3 -0.01663 0.02042 -0.00583
C4 -0.00371 -0.00320 -0.00575
O1 -0.00043 0.00051 -0.00054
O2 -0.00444 -0.00342 0.00080
O3 -0.00386 0.00359 0.00362
O4 0.02263 -0.01998 -0.00924
O5 -0.00190 -0.00152 0.00168
O6 -0.00003 -0.00155 0.00113
O7 0.17338 0.02545 -0.01018
O8 0.00016 -0.00072 0.00010
O9 0.01245 0.00336 -0.00437
O10 0.00246 -0.00053 0.00480
O11 0.00675 0.00552 0.00006
O12 -0.00233 -0.00086 0.00158
O13 -0.00127 0.00332 -0.00028
O14 0.00486 -0.01080 -0.00202
O15 0.00076 0.00017 -0.00056
O16 -0.00110 0.00135 -0.00054
Sn1 0.00096 -0.00048 -0.00072
Sn2 -0.00126 -0.00014 -0.00031
Sn3 -0.24401 -0.01933 0.01469
Sn4 0.04373 -0.00833 -0.00536
Sn5 0.00005 -0.00015 -0.00006
Sn6 -0.00089 0.00060 0.00089
Sn7 0.00068 -0.00035 0.00143
Sn8 0.00009 -0.00024 -0.00100
Sn9 0.00022 0.00006 -0.00084
Sn10 -0.00036 -0.00059 0.00090
Sn11 0.00112 -0.00231 0.00292
Sn12 0.00072 -0.00116 0.00453
Sn13 0.00090 0.00073 -0.00113
Sn14 0.00095 0.00017 0.00006
Sn15 -0.00137 -0.00137 -0.00001
Sn16 -0.00118 0.00048 -0.00091
Sn17 -0.00029 -0.00082 -0.00124
Sn18 -0.00062 0.00019 -0.00037
Sn19 0.00068 0.00017 0.00088
Sn20 -0.00072 -0.00053 0.00023
Pb1 0.00092 0.00027 0.00047
Pb2 0.00252 -0.00446 -0.00826
Pb3 -0.00098 0.00002 0.00038
Pb4 0.00437 0.01657 0.02146

Sn3 moved by -0.01500 -0.00001 0.00016; energy -178495.929833
C1 -0.00383 0.00221 0.00131
C2 -0.00565 0.00339 0.00659
C3 0.01995 -0.01896 0.00751
C4 0.00498 -0.00066 0.00222
O1 0.00192 -0.00342 -0.00174
O2 0.00524 0.00075 -0.00335
O3 0.00389 -0.00272 -0.00578
O4 -0.02363 0.01903 0.00792
O5 0.00242 -0.00019 -0.00186
O6 0.00097 0.00028 -0.00135
O7 -0.15690 -0.02265 0.01194
O8 0.00101 -0.00016 0.00009
O9 -0.01324 -0.00215 0.00586
O10 -0.00346 0.00097 -0.00555
O11 -0.00698 -0.00401 0.00083
O12 0.00223 0.00094 0.00081
O13 0.00118 -0.00190 0.00241
O14 -0.00623 0.00943 0.00210
O15 -0.00068 0.00048 -0.00040
O16 0.00121 0.00009 0.00074
Sn1 -0.00064 0.00018 -0.00036
Sn2 0.00048 0.00056 0.00005
Sn3 0.22774 0.01647 -0.01539
Sn4 -0.04366 0.00899 0.00616
Sn5 -0.00012 -0.00001 -0.00037
Sn6 0.00088 -0.00065 -0.00090
Sn7 -0.00121 0.00004 -0.00141
Sn8 -0.00003 0.00005 0.00105
Sn9 0.00036 -0.00025 0.00039
Sn10 0.00034 0.00036 -0.00112
Sn11 -0.00155 0.00236 -0.00290
Sn12 -0.00153 0.00159 -0.00554
Sn13 -0.00054 -0.00133 0.00127
Sn14 -0.00098 0.00117 0.00048
Sn15 0.00083 0.00117 0.00099
Sn16 0.00115 -0.00012 0.00051
Sn17 0.00001 0.00070 0.00120
Sn18 0.00053 0.00019 0.00050
Sn19 -0.00099 -0.00051 -0.00084
Sn20 0.00109 0.00091 -0.00033
Pb1 -0.00029 0.00028 0.00002
Pb2 -0.00227 0.00437 0.00820
Pb3 0.00040 -0.00034 -0.00015
Pb4 -0.00442 -0.01693 -0.02189

Sn3 moved by 0.00027 0.01500 -0.00009; energy -178495.930677
C1 -0.00247 0.00373 0.00060
C2 0.00116 0.00223 0.00551
C3 0.05077 0.04569 0.04305
C4 0.00377 0.01206 -0.05447
O1 -0.00079 -0.00272 -0.00163
O2 0.00088 -0.00134 -0.00198
O3 0.00129 0.00108 -0.00042
O4 -0.03361 0.03370 0.01118
O5 -0.00022 0.00042 -0.00257
O6 0.00188 -0.00265 0.00044
O7 0.02449 0.01868 0.00191
O8 0.00114 -0.00068 0.00017
O9 0.00500 0.01737 -0.00174
O10 -0.01054 -0.02770 -0.00364
O11 -0.00047 -0.01162 0.00457
O12 0.00050 -0.00119 0.00057
O13 -0.00390 -0.00807 0.01883
O14 -0.01904 0.00609 -0.01746
O15 -0.00155 -0.00492 -0.00188
O16 0.00006 0.00177 0.00154
Sn1 -0.00171 0.00142 -0.00186
Sn2 0.00186 0.00719 -0.00011
Sn3 -0.02225 -0.11774 -0.00999
Sn4 0.00207 -0.00581 -0.00372
Sn5 -0.00010 -0.00026 0.00026
Sn6 0.00028 -0.00065 -0.00061
Sn7 -0.00027 -0.00039 0.00019
Sn8 -0.00031 -0.00037 -0.00032
Sn9 0.00086 0.00106 -0.00176
Sn10 0.00005 0.00008 0.00027
Sn11 -0.00132 -0.00022 -0.00142
Sn12 -0.00439 -0.01296 0.00263
Sn13 0.00118 -0.00214 -0.00093
Sn14 0.00203 0.00543 -0.00028
Sn15 0.00038 0.03536 0.00126
Sn16 0.00040 -0.00018 -0.00039
Sn17 -0.00053 0.00015 0.00017
Sn18 -0.00026 0.00058 -0.00004
Sn19 0.00050 0.00054 0.00124
Sn20 0.00021 0.00010 0.00053
Pb1 0.00059 0.00048 0.00066
Pb2 -0.00140 0.00213 0.00393
Pb3 -0.00059 0.00000 0.00005
Pb4 0.00440 0.00429 0.00763

Sn3 moved by -0.00027 -0.01500 0.00009; energy -178495.930643
C1 0.00178 -0.00071 0.00004
C2 -0.00410 0.00004 -0.00129
C3 -0.04834 -0.04529 -0.04238
C4 -0.00239 -0.01605 0.04941
O1 0.00230 -0.00027 -0.00067
O2 -0.00006 -0.00118 -0.00058
O3 -0.00119 -0.00033 -0.00191
O4 0.03415 -0.03912 -0.01457
O5 0.00080 -0.00211 0.00236
O6 -0.00086 0.00147 -0.00072
O7 -0.02486 -0.01926 -0.00126
O8 0.00000 -0.00015 0.00003
O9 -0.00570 -0.01581 0.00289
O10 0.00960 0.02831 0.00291
O11 0.00032 0.01331 -0.00352
O12 -0.00059 0.00134 0.00185
O13 0.00371 0.00940 -0.01629
O14 0.01814 -0.00773 0.01775
O15 0.00153 0.00555 0.00094
O16 0.00010 -0.00034 -0.00134
Sn1 0.00199 -0.00172 0.00076
Sn2 -0.00254 -0.00672 -0.00024
Sn3 0.02199 0.12344 0.01455
Sn4 -0.00250 0.00667 0.00458
Sn5 0.00005 0.00011 -0.00065
Sn6 -0.00028 0.00062 0.00067
Sn7 -0.00026 0.00006 -0.00016
Sn8 0.00036 0.00016 0.00037
Sn9 -0.00029 -0.00128 0.00134
Sn10 -0.00007 -0.00031 -0.00047
Sn11 0.00088 0.00030 0.00143
Sn12 0.00347 0.01342 -0.00379
Sn13 -0.00082 0.00149 0.00108
Sn14 -0.00204 -0.00409 0.00087
Sn15 -0.00073 -0.03540 -0.00005
Sn16 -0.00043 0.00053 -0.00002
Sn17 0.00025 -0.00025 -0.00018
Sn18 0.00016 -0.00018 0.00018
Sn19 -0.00079 -0.00086 -0.00120
Sn20 0.00015 0.00029 -0.00057
Pb1 0.00003 0.00007 -0.00020
Pb2 0.00156 -0.00215 -0.00388
Pb3 0.00001 -0.00030 0.00015
Pb4 -0.00447 -0.00492 -0.00830

Sn3 moved by 0.00062 0.00333 0.01461; energy -178495.930611
C1 0.00142 0.00272 -0.00389
C2 0.00238 0.00198 0.00354
C3 0.01743 0.04114 0.01803
C4 -0.01034 -0.06700 -0.00601
O1 -0.00013 -0.00246 -0.00063
O2 -0.00243 -0.00299 0.00103
O3 0.00109 0.00245 0.00232
O4 -0.01485 0.01870 0.02355
O5 -0.00285 -0.00173 -0.00123
O6 -0.00107 -0.00120 0.00136
O7 0.01486 0.00863 0.01406
O8 0.00146 -0.00173 -0.00051
O9 -0.00739 0.01295 0.04457
O10 -0.00297 -0.01628 -0.00119
O11 0.00041 0.00995 0.02174
O12 -0.00051 -0.00046 0.00399
O13 0.00613 0.02153 -0.01082
O14 -0.01119 -0.00461 -0.00885
O15 0.00202 0.00004 -0.00049
O16 -0.00362 0.00363 -0.00235
Sn1 0.00191 -0.00220 0.00228
Sn2 -0.00524 -0.00246 0.00389
Sn3 -0.00004 -0.04005 -0.12206
Sn4 0.00364 -0.00349 -0.00988
Sn5 0.00009 0.00044 -0.00124
Sn6 0.00086 -0.00086 0.00228
Sn7 -0.00081 0.00010 -0.00111
Sn8 -0.00067 -0.00054 0.00020
Sn9 0.00051 -0.00058 -0.00190
Sn10 0.00004 0.00010 0.00078
Sn11 0.00082 -0.00097 -0.00057
Sn12 0.00967 0.00108 0.02462
Sn13 0.00095 -0.00014 0.00394
Sn14 0.00020 0.00204 -0.00353
Sn15 -0.00417 0.00733 -0.00936
Sn16 0.00009 0.00015 -0.00025
Sn17 -0.00052 -0.00078 -0.00044
Sn18 0.00029 0.00003 -0.00032
Sn19 0.00022 0.00034 0.00010
Sn20 0.00054 0.00079 -0.00077
Pb1 0.00027 0.00053 0.00178
Pb2 -0.00286 0.00654 0.00686
Pb3 -0.00051 0.00042 0.00173
Pb4 0.00488 0.00692 0.00470

Sn3 moved by -0.00062 -0.00333 -0.01461; energy -178495.930559
C1 -0.00207 0.00030 0.00452
C2 -0.00533 0.00026 0.00073
C3 -0.01431 -0.04049 -0.01651
C4 0.01181 0.06398 0.00259
O1 0.00164 -0.00051 -0.00169
O2 0.00322 0.00047 -0.00361
O3 -0.00099 -0.00169 -0.00469
O4 0.01437 -0.02116 -0.02541
O5 0.00345 0.00006 0.00097
O6 0.00205 0.00003 -0.00166
O7 -0.01529 -0.00882 -0.01367
O8 -0.00031 0.00086 0.00069
O9 0.00680 -0.01043 -0.04716
O10 0.00192 0.01677 0.00046
O11 -0.00062 -0.00856 -0.02109
O12 0.00042 0.00062 -0.00154
O13 -0.00630 -0.02029 0.01304
O14 0.01007 0.00318 0.00876
O15 -0.00199 0.00063 -0.00050
O16 0.00379 -0.00223 0.00254
Sn1 -0.00162 0.00192 -0.00331
Sn2 0.00451 0.00290 -0.00413
Sn3 0.00044 0.04062 0.12806
Sn4 -0.00399 0.00431 0.01076
Sn5 -0.00015 -0.00059 0.00087
Sn6 -0.00082 0.00078 -0.00222
Sn7 0.00024 -0.00044 0.00112
Sn8 0.00072 0.00033 -0.00013
Sn9 0.00007 0.00038 0.00142
Sn10 -0.00005 -0.00033 -0.00096
Sn11 -0.00124 0.00103 0.00054
Sn12 -0.01067 -0.00067 -0.02594
Sn13 -0.00057 -0.00048 -0.00375
Sn14 -0.00021 -0.00072 0.00412
Sn15 0.00367 -0.00757 0.01033
Sn16 -0.00010 0.00019 -0.00015
Sn17 0.00025 0.00067 0.00044
Sn18 -0.00038 0.00037 0.00045
Sn19 -0.00051 -0.00066 -0.00004
Sn20 -0.00016 -0.00039 0.00072
Pb1 0.00034 0.00003 -0.00128
Pb2 0.00293 -0.00640 -0.00678
Pb3 -0.00007 -0.00072 -0.00149
Pb4 -0.00493 -0.00748 -0.00550

Sn4 moved by 0.01500 0.00001 -0.00016; energy -178495.930188
C1 0.00254 0.02212 0.00755
C2 -0.00472 0.00328 0.00441
C3 0.01592 -0.00481 0.01068
C4 0.00138 -0.00454 0.00051
O1 0.00219 -0.00616 -0.00157
O2 0.01030 -0.00068 -0.01074
O3 0.01989 0.00717 0.02183
O4 -0.01097 -0.00370 -0.00487
O5 0.00227 -0.00118 -0.00362
O6 -0.00376 -0.00660 0.00228
O7 0.11918 -0.05442 0.00308
O8 0.00142 -0.00004 0.00083
O9 -0.00361 0.00201 -0.00218
O10 -0.00321 0.00121 -0.00271
O11 -0.00215 0.00257 -0.00073
O12 0.00312 -0.00398 -0.00471
O13 0.00055 0.00199 -0.00017
O14 -0.00980 0.00380 -0.00203
O15 0.00350 0.00068 0.00142
O16 -0.00008 0.00084 0.00204
Sn1 0.00086 0.00076 -0.00351
Sn2 -0.00077 0.00011 -0.00071
Sn3 0.04391 0.00177 0.00221
Sn4 -0.18039 0.04793 0.00706
Sn5 -0.00008 0.00007 -0.00113
Sn6 0.00021 -0.00023 -0.00040
Sn7 -0.00048 -0.00028 -0.00063
Sn8 -0.00004 0.00042 0.00063
Sn9 0.00071 -0.00060 0.00101
Sn10 0.00022 0.00008 -0.00017
Sn11 -0.00167 0.00301 -0.00350
Sn12 0.00154 0.00141 -0.00382
Sn13 -0.00281 -0.00262 -0.00036
Sn14 -0.00502 0.00289 -0.00478
Sn15 0.00001 -0.00041 0.00123
Sn16 0.00066 0.00029 -0.00031
Sn17 0.00041 0.00045 0.00136
Sn18 -0.00002 0.00015 0.00029
Sn19 -0.00037 -0.00014 -0.00006
Sn20 0.00043 0.00053 0.00030
Pb1 0.00030 0.00039 0.00027
Pb2 0.00046 0.00013 0.00118
Pb3 0.00040 -0.00040 -0.00036
Pb4 -0.00244 -0.01526 -0.01717

Sn4 moved by -0.01500 -0.00001 0.00016; energy -178495.930157
C1 -0.00319 -0.01922 -0.00703
C2 0.00134 -0.00079 0.00016
C3 -0.01320 0.00582 -0.00935
C4 0.00002 0.00119 -0.00428
O1 -0.00061 0.00299 -0.00076
O2 -0.00961 -0.00190 0.00837
O3 -0.01952 -0.00668 -0.02472
O4 0.01031 0.00316 0.00373
O5 -0.00150 -0.00041 0.00321
O6 0.00477 0.00551 -0.00259
O7 -0.13026 0.06051 -0.00034
O8 -0.00027 -0.00080 -0.00065
O9 0.00294 -0.00092 0.00367
O10 0.00239 -0.00047 0.00198
O11 0.00192 -0.00129 0.00161
O12 -0.00324 0.00415 0.00720
O13 -0.00076 -0.00083 0.00255
O14 0.00860 -0.00524 0.00225
O15 -0.00354 -0.00002 -0.00236
O16 0.00027 0.00057 -0.00185
Sn1 -0.00060 -0.00103 0.00248
Sn2 0.00012 0.00036 0.00040
Sn3 -0.04363 -0.00134 -0.00144
Sn4 0.19132 -0.05369 -0.00820
Sn5 0.00002 -0.00024 0.00075
Sn6 -0.00021 0.00018 0.00045
Sn7 -0.00007 -0.00004 0.00064
Sn8 0.00011 -0.00063 -0.00062
Sn9 -0.00014 0.00039 -0.00143
Sn10 -0.00024 -0.00030 -0.00005
Sn11 0.00131 -0.00297 0.00344
Sn12 -0.00260 -0.00102 0.00258
Sn13 0.00321 0.00191 0.00059
Sn14 0.00500 -0.00139 0.00535
Sn15 -0.00044 0.00013 -0.00012
Sn16 -0.00069 0.00004 -0.00007
Sn17 -0.00069 -0.00056 -0.00139
Sn18 -0.00007 0.00025 -0.00017
Sn19 0.00004 -0.00020 0.00006
Sn20 -0.00005 -0.00013 -0.00038
Pb1 0.00032 0.00015 0.00022
Pb2 -0.00028 -0.00015 -0.00116
Pb3 -0.00097 0.00009 0.00057
Pb4 0.00238 0.01486 0.01664

Sn4 moved by 0.00027 0.01500 -0.00009; energy -178495.930593
C1 0.01258 0.06876 0.00042
C2 -0.01655 0.02000 0.02749
C3 -0.00232 0.00557 -0.00063
C4 0.00126 0.00031 -0.00480
O1 0.00249 -0.01265 -0.00251
O2 0.00372 0.02684 -0.03970
O3 0.01412 0.00005 0.01270
O4 0.00039 0.00048 0.00223
O5 0.00862 0.00348 -0.01248
O6 -0.00398 -0.02532 0.00828
O7 -0.05340 0.03902 0.00222
O8 0.00244 -0.00048 0.00113
O9 -0.00055 0.00041 0.00218
O10 0.00095 -0.00211 -0.00028
O11 -0.00055 0.00003 0.00034
O12 0.00051 -0.02327 -0.01052
O13 -0.00094 -0.00118 0.00312
O14 0.00322 -0.00115 -0.00063
O15 -0.00113 -0.00350 -0.00090
O16 -0.00099 0.00220 0.00449
Sn1 0.00053 0.00294 -0.00614
Sn2 0.00060 0.00407 -0.00021
Sn3 -0.00756 -0.00596 -0.00175
Sn4 0.04806 -0.13139 0.00602
Sn5 -0.00047 -0.00048 0.00104
Sn6 0.00003 -0.00007 0.00032
Sn7 -0.00007 0.00019 0.00081
Sn8 -0.00038 -0.00068 -0.00065
Sn9 0.00005 0.00058 -0.00108
Sn10 0.00011 0.00019 -0.00016
Sn11 0.00078 -0.00086 -0.00097
Sn12 -0.00206 -0.00610 -0.00151
Sn13 -0.00269 -0.00581 -0.00775
Sn14 -0.00212 0.03188 0.00076
Sn15 -0.00006 0.00398 0.00041
Sn16 -0.00044 0.00031 -0.00086
Sn17 -0.00064 0.00010 -0.00014
Sn18 -0.00014 0.00045 0.00004
Sn19 -0.00020 -0.00052 -0.00054
Sn20 0.00078 0.00033 -0.00021
Pb1 0.00032 0.00039 0.00125
Pb2 0.00157 0.00024 0.00232
Pb3 -0.00038 0.00005 0.00049
Pb4 -0.00548 0.00870 0.01627

Sn4 moved by -0.00027 -0.01500 0.00009; energy -178495.930601
C1 -0.01294 -0.06519 -0.00066
C2 0.01342 -0.01760 -0.02323
C3 0.00508 -0.00421 0.00197
C4 0.00013 -0.00383 0.00109
O1 -0.00091 0.00952 0.00028
O2 -0.00212 -0.02610 0.03450
O3 -0.01405 0.00057 -0.01587
O4 -0.00116 -0.00120 -0.00345
O5 -0.00801 -0.00516 0.01221
O6 0.00497 0.02423 -0.00839
O7 0.05117 -0.03890 -0.00120
O8 -0.00129 -0.00036 -0.00091
O9 -0.00017 0.00079 -0.00081
O10 -0.00186 0.00261 -0.00042
O11 0.00033 0.00136 0.00051
O12 -0.00068 0.02327 0.01303
O13 0.00076 0.00243 -0.00082
O14 -0.00435 -0.00040 0.00079
O15 0.00125 0.00417 -0.00001
O16 0.00116 -0.00076 -0.00427
Sn1 -0.00024 -0.00322 0.00501
Sn2 -0.00132 -0.00362 -0.00013
Sn3 0.00818 0.00613 0.00257
Sn4 -0.04698 0.12866 -0.00132
Sn5 0.00040 0.00034 -0.00143
Sn6 -0.00003 0.00003 -0.00029
Sn7 -0.00047 -0.00052 -0.00080
Sn8 0.00044 0.00047 0.00071
Sn9 0.00052 -0.00079 0.00065
Sn10 -0.00014 -0.00042 -0.00007
Sn11 -0.00117 0.00099 0.00095
Sn12 0.00110 0.00647 0.00041
Sn13 0.00305 0.00514 0.00792
Sn14 0.00205 -0.03086 -0.00048
Sn15 -0.00045 -0.00423 0.00069
Sn16 0.00043 0.00003 0.00046
Sn17 0.00038 -0.00021 0.00014
Sn18 0.00007 -0.00007 0.00010
Sn19 -0.00010 0.00019 0.00057
Sn20 -0.00041 0.00006 0.00014
Pb1 0.00029 0.00017 -0.00078
Pb2 -0.00139 -0.00031 -0.00234
Pb3 -0.00019 -0.00036 -0.00029
Pb4 0.00528 -0.00928 -0.01682

Sn4 moved by 0.00062 0.00333 0.01461; energy -178495.930645
C1 0.00101 -0.02175 -0.02001
C2 -0.03327 0.03396 0.06017
C3 -0.00357 0.00763 -0.00354
C4 0.00042 -0.00278 -0.00449
O1 0.00820 -0.02800 -0.00498
O2 -0.00351 -0.01220 0.03245
O3 0.03255 0.00560 0.03140
O4 0.00095 0.00099 0.00528
O5 0.01271 0.00605 -0.02373
O6 0.00148 0.00914 -0.00068
O7 -0.01887 0.01472 0.01306
O8 0.00140 0.00007 -0.00078
O9 0.00108 0.00116 0.00406
O10 0.00135 -0.00358 0.00197
O11 0.00080 0.00008 0.00330
O12 -0.00222 0.00475 0.01376
O13 -0.00091 -0.00018 0.00235
O14 0.00550 -0.00244 0.00273
O15 -0.00198 -0.00104 0.00159
O16 0.00011 0.00242 -0.00273
Sn1 -0.00221 0.00124 0.00422
Sn2 0.00347 0.00378 0.00203
Sn3 -0.00549 -0.00518 -0.00919
Sn4 0.01040 -0.02292 -0.11954
Sn5 0.00065 0.00069 -0.00254
Sn6 -0.00006 -0.00023 -0.00016
Sn7 0.00004 -0.00020 -0.00067
Sn8 0.00047 0.00059 0.00116
Sn9 0.00067 -0.00070 -0.00066
Sn10 -0.00011 0.00014 0.00008
Sn11 -0.00234 -0.00318 0.00344
Sn12 -0.00958 -0.00555 0.00653
Sn13 0.00424 -0.01002 0.01375
Sn14 -0.00197 0.01455 -0.01279
Sn15 0.00048 0.00191 -0.00496
Sn16 0.00013 0.00042 0.00026
Sn17 0.00021 -0.00040 -0.00053
Sn18 -0.00052 0.00002 -0.00059
Sn19 0.00011 -0.00014 -0.00061
Sn20 0.00007 0.00018 -0.00038
Pb1 0.00054 0.00055 0.00296
Pb2 0.00104 0.00099 -0.00047
Pb3 -0.00041 -0.00023 0.00138
Pb4 -0.00303 0.00910 0.00602

Sn4 moved by -0.00062 -0.00333 -0.01461; energy -178495.930609
C1 -0.00175 0.02430 0.02048
C2 0.03016 -0.03216 -0.05675
C3 0.00631 -0.00638 0.00492
C4 0.00097 -0.00069 0.00086
O1 -0.00670 0.02522 0.00275
O2 0.00455 0.01070 -0.03534
O3 -0.03409 -0.00735 -0.03924
O4 -0.00173 -0.00168 -0.00651
O5 -0.01211 -0.00771 0.02362
O6 -0.00041 -0.01015 0.00031
O7 0.01861 -0.01489 -0.01271
O8 -0.00028 -0.00096 0.00095
O9 -0.00179 0.00001 -0.00270
O10 -0.00221 0.00413 -0.00269
O11 -0.00102 0.00130 -0.00247
O12 0.00212 -0.00455 -0.01122
O13 0.00074 0.00143 -0.00009
O14 -0.00662 0.00093 -0.00272
O15 0.00193 0.00173 -0.00261
O16 0.00005 -0.00103 0.00289
Sn1 0.00250 -0.00155 -0.00520
Sn2 -0.00421 -0.00337 -0.00228
Sn3 0.00619 0.00540 0.01000
Sn4 -0.00905 0.02571 0.12737
Sn5 -0.00072 -0.00084 0.00217
Sn6 0.00006 0.00017 0.00022
Sn7 -0.00056 -0.00013 0.00069
Sn8 -0.00039 -0.00077 -0.00109
Sn9 -0.00010 0.00048 0.00020
Sn10 0.00010 -0.00037 -0.00028
Sn11 0.00189 0.00319 -0.00344
Sn12 0.00870 0.00597 -0.00766
Sn13 -0.00386 0.00951 -0.01361
Sn14 0.00203 -0.01332 0.01359
Sn15 -0.00096 -0.00217 0.00596
Sn16 -0.00015 -0.00007 -0.00064
Sn17 -0.00047 0.00031 0.00050
Sn18 0.00041 0.00037 0.00072
Sn19 -0.00039 -0.00019 0.00065
Sn20 0.00030 0.00021 0.00034
Pb1 0.00009 -0.00002 -0.00245
Pb2 -0.00086 -0.00103 0.00039
Pb3 -0.00016 -0.00009 -0.00115
Pb4 0.00290 -0.00964 -0.00683

Sn5 moved by 0.01500 0.00001 -0.00016; energy -178495.931146
C1 -0.00019 0.00273 0.00059
C2 -0.00135 0.00055 0.00178
C3 0.00126 0.00054 0.00068
C4 0.00063 -0.00134 -0.00159
O1 0.00069 -0.00119 -0.00113
O2 -0.00042 -0.00169 -0.00244
O3 -0.00028 0.00106 -0.00181
O4 -0.00038 -0.00014 -0.00058
O5 0.00038 -0.00078 0.00041
O6 0.00042 -0.00100 -0.00008
O7 -0.00025 -0.00009 -0.00025
O8 0.00036 -0.00081 0.00114
O9 -0.00012 0.00030 0.00054
O10 -0.00041 0.00043 -0.00047
O11 -0.00017 0.00039 0.00016
O12 0.00042 -0.00040 0.00087
O13 0.00002 0.00049 0.00125
O14 -0.00062 -0.00072 -0.00001
O15 0.00016 0.00031 -0.00091
O16 0.00233 0.00055 0.00365
Sn1 0.00032 0.00060 -0.00066
Sn2 -0.00028 0.00018 -0.00008
Sn3 0.00036 -0.00001 0.00052
Sn4 -0.00017 -0.00009 0.00122
Sn5 -0.06821 0.01100 -0.00071
Sn6 0.00407 0.00003 0.00151
Sn7 -0.00048 -0.00015 0.00095
Sn8 -0.00204 -0.00099 0.00005
Sn9 0.00026 -0.00108 0.00020
Sn10 0.00267 0.00189 -0.00096
Sn11 0.00037 0.00091 -0.00006
Sn12 0.00063 -0.00013 0.00046
Sn13 -0.00013 0.00017 -0.00648
Sn14 -0.00002 0.00071 0.00046
Sn15 0.00001 -0.00006 0.00097
Sn16 0.00453 -0.00968 0.00270
Sn17 -0.00140 0.00072 -0.00042
Sn18 0.01928 0.02033 0.01229
Sn19 0.03419 -0.02332 -0.01485
Sn20 0.00280 -0.00125 0.00292
Pb1 0.00058 0.00083 -0.00104
Pb2 0.00128 -0.00037 -0.00071
Pb3 -0.00106 0.00082 -0.00061
Pb4 0.00000 -0.00025 0.00045

Sn5 moved by -0.01500 -0.00001 0.00016; energy -178495.930974
C1 -0.00045 0.00042 0.00005
C2 -0.00154 0.00168 0.00242
C3 0.00143 0.00074 0.00066
C4 0.00077 -0.00211 -0.00212
O1 0.00081 -0.00178 -0.00116
O2 0.00122 -0.00090 -0.00011
O3 0.00037 -0.00027 -0.00048
O4 -0.00036 -0.00050 -0.00059
O5 0.00020 -0.00091 -0.00062
O6 0.00056 -0.00021 -0.00019
O7 0.00018 0.00000 0.00090
O8 0.00079 -0.00007 -0.00097
O9 -0.00058 0.00085 0.00088
O10 -0.00045 0.00014 -0.00025
O11 -0.00004 0.00095 0.00069
O12 -0.00051 0.00052 0.00153
O13 -0.00020 0.00072 0.00107
O14 -0.00050 -0.00079 0.00015
O15 -0.00013 0.00034 -0.00005
O16 -0.00217 0.00087 -0.00342
Sn1 -0.00002 -0.00087 -0.00042
Sn2 -0.00044 0.00028 -0.00021
Sn3 0.00019 0.00016 0.00021
Sn4 -0.00011 0.00080 -0.00044
Sn5 0.06680 -0.00932 0.00181
Sn6 -0.00402 -0.00004 -0.00144
Sn7 -0.00013 -0.00019 -0.00095
Sn8 0.00212 0.00072 0.00000
Sn9 0.00029 0.00090 -0.00067
Sn10 -0.00266 -0.00222 0.00081
Sn11 -0.00078 -0.00090 0.00007
Sn12 -0.00158 0.00049 -0.00157
Sn13 0.00055 -0.00084 0.00649
Sn14 -0.00001 0.00062 0.00010
Sn15 -0.00048 -0.00018 0.00011
Sn16 -0.00452 0.01044 -0.00334
Sn17 0.00114 -0.00088 0.00057
Sn18 -0.01978 -0.02071 -0.01259
Sn19 -0.03290 0.02174 0.01406
Sn20 -0.00240 0.00164 -0.00306
Pb1 0.00004 -0.00024 0.00154
Pb2 -0.00109 0.00036 0.00068
Pb3 0.00049 -0.00114 0.00082
Pb4 -0.00009 -0.00030 -0.00106

Sn5 moved by 0.00027 0.01500 -0.00009; energy -178495.931078
C1 -0.00052 0.00282 0.00120
C2 -0.00113 0.00094 0.00125
C3 0.00137 0.00045 0.00076
C4 0.00051 -0.00151 -0.00077
O1 0.00069 -0.00129 -0.00110
O2 -0.00039 -0.00171 -0.00245
O3 -0.00038 0.00105 -0.00122
O4 -0.00042 -0.00004 -0.00078
O5 0.00007 -0.00015 -0.00051
O6 0.00064 -0.00080 -0.00040
O7 -0.00016 0.00015 0.00031
O8 -0.00059 -0.00017 0.00314
O9 0.00011 0.00049 0.00049
O10 -0.00053 0.00046 -0.00065
O11 -0.00017 0.00035 -0.00025
O12 0.00036 -0.00038 0.00007
O13 0.00033 0.00038 0.00069
O14 -0.00071 -0.00065 0.00017
O15 0.00009 0.00017 -0.00088
O16 -0.00058 -0.00043 0.00107
Sn1 0.00080 0.00085 -0.00050
Sn2 -0.00039 0.00082 -0.00005
Sn3 0.00021 -0.00011 0.00095
Sn4 0.00004 -0.00007 0.00129
Sn5 0.00948 -0.06851 -0.01101
Sn6 0.00003 0.00291 -0.00034
Sn7 0.00145 0.00221 0.00002
Sn8 0.00110 0.00166 0.00043
Sn9 -0.00020 -0.00001 -0.00050
Sn10 -0.00107 -0.00148 0.00034
Sn11 0.00024 -0.00125 -0.00041
Sn12 -0.00048 -0.00066 -0.00095
Sn13 0.00211 0.00051 0.00191
Sn14 0.00000 0.00076 0.00064
Sn15 -0.00040 0.00022 0.00164
Sn16 -0.01103 0.02161 -0.00626
Sn17 0.00034 -0.00076 -0.01068
Sn18 0.01911 0.02709 0.01692
Sn19 -0.01920 0.01087 0.00597
Sn20 0.00003 0.00162 -0.00115
Pb1 -0.00017 0.00262 0.00050
Pb2 0.00026 0.00028 -0.00004
Pb3 -0.00072 -0.00232 0.00118
Pb4 -0.00011 0.00098 -0.00012

Sn5 moved by -0.00027 -0.01500 0.00009; energy -178495.931029
C1 -0.00012 0.00031 -0.00056
C2 -0.00177 0.00129 0.00297
C3 0.00131 0.00083 0.00057
C4 0.00089 -0.00194 -0.00295
O1 0.00081 -0.00168 -0.00120
O2 0.00119 -0.00087 -0.00008
O3 0.00048 -0.00027 -0.00106
O4 -0.00032 -0.00061 -0.00040
O5 0.00051 -0.00156 0.00031
O6 0.00034 -0.00041 0.00014
O7 0.00010 -0.00022 0.00034
O8 0.00175 -0.00064 -0.00296
O9 -0.00080 0.00066 0.00092
O10 -0.00033 0.00010 -0.00007
O11 -0.00004 0.00099 0.00111
O12 -0.00046 0.00050 0.00235
O13 -0.00052 0.00084 0.00163
O14 -0.00041 -0.00087 -0.00002
O15 -0.00007 0.00049 -0.00009
O16 0.00073 0.00185 -0.00088
Sn1 -0.00049 -0.00114 -0.00056
Sn2 -0.00033 -0.00036 -0.00023
Sn3 0.00033 0.00025 -0.00022
Sn4 -0.00030 0.00078 -0.00051
Sn5 -0.00832 0.06864 0.01218
Sn6 0.00002 -0.00292 0.00041
Sn7 -0.00196 -0.00258 -0.00002
Sn8 -0.00107 -0.00194 -0.00039
Sn9 0.00076 -0.00020 0.00006
Sn10 0.00104 0.00117 -0.00054
Sn11 -0.00067 0.00130 0.00043
Sn12 -0.00049 0.00105 -0.00019
Sn13 -0.00173 -0.00126 -0.00190
Sn14 -0.00003 0.00056 -0.00008
Sn15 -0.00007 -0.00046 -0.00057
Sn16 0.01037 -0.02028 0.00533
Sn17 -0.00063 0.00054 0.01072
Sn18 -0.02024 -0.02761 -0.01754
Sn19 0.01934 -0.01123 -0.00614
Sn20 0.00034 -0.00118 0.00107
Pb1 0.00077 -0.00205 -0.00001
Pb2 -0.00007 -0.00031 0.00003
Pb3 0.00018 0.00196 -0.00098
Pb4 0.00001 -0.00152 -0.00050

Sn5 moved by 0.00062 0.00333 0.01461; energy -178495.930815
C1 -0.00007 0.00022 -0.00040
C2 -0.00218 0.00129 0.00361
C3 0.00096 0.00003 0.00036
C4 0.00110 -0.00232 -0.00304
O1 0.00099 -0.00143 -0.00145
O2 0.00230 -0.00146 0.00110
O3 0.00122 -0.00102 0.00029
O4 -0.00026 0.00053 -0.00005
O5 -0.00001 -0.00062 -0.00068
O6 0.00047 -0.00042 -0.00016
O7 0.00030 0.00007 0.00188
O8 0.00079 0.00223 -0.00013
O9 -0.00118 0.00059 0.00155
O10 -0.00034 0.00087 -0.00040
O11 0.00009 0.00084 0.00106
O12 -0.00030 0.00033 0.00165
O13 -0.00076 0.00082 0.00143
O14 -0.00067 -0.00054 0.00062
O15 0.00016 0.00058 0.00018
O16 0.00469 0.00144 0.00302
Sn1 0.00018 0.00052 0.00038
Sn2 -0.00030 -0.00022 -0.00025
Sn3 0.00040 0.00046 -0.00065
Sn4 -0.00105 0.00145 -0.00196
Sn5 -0.00258 -0.02655 -0.09670
Sn6 -0.00015 0.00154 -0.00146
Sn7 -0.00135 -0.00096 0.00049
Sn8 0.00117 0.00054 0.00029
Sn9 -0.00030 0.00046 0.00095
Sn10 0.00182 -0.00194 -0.00098
Sn11 0.00006 -0.00103 0.00352
Sn12 0.00089 0.00002 -0.00009
Sn13 -0.00928 -0.00016 0.03646
Sn14 -0.00015 0.00049 -0.00021
Sn15 -0.00033 -0.00053 0.00069
Sn16 0.00542 -0.00728 0.00027
Sn17 -0.00125 -0.00394 0.02468
Sn18 0.01578 0.02445 0.01419
Sn19 -0.01869 0.00868 0.00709
Sn20 0.00277 0.00258 0.00156
Pb1 -0.00031 0.00146 -0.00020
Pb2 -0.00053 0.00031 0.00131
Pb3 -0.00024 -0.00173 -0.00105
Pb4 0.00077 -0.00067 0.00116

Sn5 moved by -0.00062 -0.00333 -0.01461; energy -178495.930823
C1 -0.00058 0.00293 0.00108
C2 -0.00074 0.00090 0.00064
C3 0.00174 0.00125 0.00098
C4 0.00030 -0.00114 -0.00063
O1 0.00051 -0.00150 -0.00086
O2 -0.00149 -0.00114 -0.00366
O3 -0.00113 0.00181 -0.00261
O4 -0.00048 -0.00119 -0.00114
O5 0.00058 -0.00103 0.00045
O6 0.00051 -0.00080 -0.00013
O7 -0.00035 -0.00017 -0.00125
O8 0.00035 -0.00317 0.00034
O9 0.00049 0.00057 -0.00017
O10 -0.00052 -0.00031 -0.00032
O11 -0.00031 0.00049 -0.00023
O12 0.00021 -0.00022 0.00072
O13 0.00059 0.00039 0.00086
O14 -0.00046 -0.00097 -0.00048
O15 -0.00014 0.00008 -0.00117
O16 -0.00458 -0.00003 -0.00281
Sn1 0.00018 -0.00070 -0.00144
Sn2 -0.00046 0.00071 -0.00002
Sn3 0.00013 -0.00032 0.00141
Sn4 0.00077 -0.00074 0.00277
Sn5 0.00292 0.02681 0.09541
Sn6 0.00015 -0.00157 0.00150
Sn7 0.00077 0.00063 -0.00046
Sn8 -0.00107 -0.00077 -0.00023
Sn9 0.00085 -0.00069 -0.00137
Sn10 -0.00178 0.00171 0.00075
Sn11 -0.00046 0.00104 -0.00353
Sn12 -0.00176 0.00028 -0.00103
Sn13 0.00937 -0.00038 -0.03432
Sn14 0.00013 0.00084 0.00082
Sn15 -0.00014 0.00029 0.00044
Sn16 -0.00536 0.00748 -0.00041
Sn17 0.00109 0.00424 -0.02619
Sn18 -0.01643 -0.02472 -0.01410
Sn19 0.01860 -0.00908 -0.00683
Sn20 -0.00240 -0.00217 -0.00163
Pb1 0.00091 -0.00090 0.00064
Pb2 0.00073 -0.00035 -0.00134
Pb3 -0.00031 0.00142 0.00123
Pb4 -0.00088 0.00021 -0.00178

Sn6 moved by 0.01500 0.00001 -0.00016; energy -178495.931212
C1 -0.00025 0.00160 0.00021
C2 -0.00142 0.00100 0.00214
C3 0.00116 0.00107 0.00083
C4 0.00068 -0.00185 -0.00181
O1 0.00083 -0.00139 -0.00103
O2 0.00023 -0.00108 -0.00154
O3 -0.00002 0.00050 -0.00126
O4 -0.00020 -0.00028 -0.00066
O5 0.00012 -0.00087 -0.00014
O6 0.00037 -0.00049 0.00010
O7 0.00046 -0.00050 -0.00005
O8 0.00058 -0.00087 -0.00009
O9 -0.00016 0.00084 0.00060
O10 -0.00045 -0.00001 -0.00020
O11 -0.00006 0.00098 0.00058
O12 0.00018 -0.00014 0.00141
O13 0.00004 0.00071 0.00113
O14 -0.00048 -0.00106 0.00032
O15 0.00009 0.00023 -0.00084
O16 -0.00064 0.00101 -0.00068
Sn1 0.00061 0.00013 -0.00092
Sn2 -0.00056 0.00031 0.00009
Sn3 -0.00061 0.00037 0.00117
Sn4 0.00007 0.00038 0.00031
Sn5 0.00400 -0.00014 -0.00049
Sn6 -0.05462 0.01371 0.01204
Sn7 0.00976 0.00861 -0.01339
Sn8 0.00845 0.00036 -0.00032
Sn9 0.00469 0.00804 0.00839
Sn10 -0.00152 -0.00040 0.00069
Sn11 0.02134 -0.01651 -0.01574
Sn12 0.00031 0.00001 -0.00075
Sn13 0.00015 -0.00020 0.00080
Sn14 -0.00018 0.00057 -0.00004
Sn15 -0.00023 -0.00024 0.00058
Sn16 0.00066 -0.00089 0.00306
Sn17 0.00127 -0.00095 0.00094
Sn18 -0.00075 0.00117 0.00149
Sn19 -0.00011 -0.00206 -0.00068
Sn20 -0.00149 -0.00096 -0.00089
Pb1 0.00251 0.00038 0.00011
Pb2 0.00796 -0.00981 0.00549
Pb3 -0.00037 -0.00071 0.00014
Pb4 -0.00237 -0.00056 -0.00116

Sn6 moved by -0.01500 -0.00001 0.00016; energy -178495.931106
C1 -0.00038 0.00154 0.00042
C2 -0.00148 0.00124 0.00207
C3 0.00152 0.00021 0.00050
C4 0.00072 -0.00161 -0.00191
O1 0.00067 -0.00157 -0.00127
O2 0.00057 -0.00151 -0.00100
O3 0.00012 0.00028 -0.00102
O4 -0.00054 -0.00037 -0.00051
O5 0.00046 -0.00082 -0.00008
O6 0.00060 -0.00072 -0.00036
O7 -0.00052 0.00040 0.00068
O8 0.00056 0.00003 0.00028
O9 -0.00053 0.00032 0.00081
O10 -0.00040 0.00057 -0.00051
O11 -0.00016 0.00037 0.00029
O12 -0.00027 0.00027 0.00100
O13 -0.00022 0.00050 0.00120
O14 -0.00064 -0.00045 -0.00018
O15 -0.00007 0.00043 -0.00013
O16 0.00082 0.00041 0.00089
Sn1 -0.00031 -0.00042 -0.00017
Sn2 -0.00014 0.00013 -0.00038
Sn3 0.00117 -0.00023 -0.00044
Sn4 -0.00035 0.00034 0.00046
Sn5 -0.00405 -0.00002 0.00009
Sn6 0.05397 -0.01245 -0.01146
Sn7 -0.01054 -0.00938 0.01380
Sn8 -0.00847 -0.00066 0.00038
Sn9 -0.00423 -0.00849 -0.00894
Sn10 0.00149 0.00011 -0.00092
Sn11 -0.02083 0.01556 0.01513
Sn12 -0.00128 0.00037 -0.00038
Sn13 0.00021 -0.00044 -0.00065
Sn14 0.00016 0.00076 0.00061
Sn15 -0.00025 0.00001 0.00048
Sn16 -0.00063 0.00128 -0.00345
Sn17 -0.00153 0.00083 -0.00102
Sn18 0.00067 -0.00064 -0.00125
Sn19 -0.00015 0.00173 0.00072
Sn20 0.00191 0.00135 0.00084
Pb1 -0.00188 0.00018 0.00041
Pb2 -0.00779 0.01021 -0.00565
Pb3 -0.00022 0.00035 -0.00002
Pb4 0.00227 0.00003 0.00053

Sn6 moved by 0.00027 0.01500 -0.00009; energy -178495.931099
C1 -0.00061 0.00211 0.00134
C2 -0.00142 0.00084 0.00210
C3 0.00149 0.00030 0.00077
C4 0.00073 -0.00132 -0.00132
O1 0.00077 -0.00129 -0.00134
O2 0.00046 -0.00168 -0.00152
O3 0.00006 0.00057 -0.00101
O4 -0.00060 0.00030 -0.00072
O5 0.00017 -0.00074 -0.00012
O6 0.00061 -0.00051 -0.00058
O7 0.00038 0.00007 -0.00003
O8 0.00100 -0.00086 -0.00040
O9 -0.00039 0.00019 0.00127
O10 -0.00039 0.00056 -0.00052
O11 -0.00002 0.00036 -0.00011
O12 -0.00051 -0.00010 0.00021
O13 -0.00018 0.00042 0.00105
O14 -0.00074 -0.00050 0.00012
O15 0.00006 0.00024 -0.00098
O16 -0.00061 0.00126 -0.00020
Sn1 0.00016 -0.00018 -0.00033
Sn2 -0.00050 0.00054 0.00022
Sn3 0.00088 -0.00057 -0.00035
Sn4 -0.00034 0.00031 0.00021
Sn5 0.00007 0.00285 0.00072
Sn6 0.01262 -0.06479 0.00694
Sn7 0.00747 0.01105 -0.01462
Sn8 -0.00046 -0.00329 0.00040
Sn9 0.00764 0.01472 0.00949
Sn10 0.00048 0.00174 0.00126
Sn11 -0.01880 0.01049 0.00813
Sn12 -0.00012 -0.00002 -0.00017
Sn13 0.00024 -0.00071 0.00103
Sn14 0.00001 0.00044 0.00067
Sn15 -0.00058 0.00011 0.00114
Sn16 0.00071 -0.00053 -0.00221
Sn17 -0.00009 -0.00053 -0.00194
Sn18 0.00102 0.00054 0.00167
Sn19 -0.00168 0.00072 0.00137
Sn20 0.00102 0.00468 -0.00189
Pb1 -0.00033 0.00110 0.00151
Pb2 -0.00929 0.01904 -0.01227
Pb3 -0.00060 0.00020 0.00284
Pb4 0.00022 0.00189 -0.00190

Sn6 moved by -0.00027 -0.01500 0.00009; energy -178495.931061
C1 -0.00003 0.00105 -0.00067
C2 -0.00148 0.00140 0.00211
C3 0.00119 0.00098 0.00056
C4 0.00067 -0.00214 -0.00239
O1 0.00072 -0.00167 -0.00096
O2 0.00034 -0.00092 -0.00102
O3 0.00004 0.00022 -0.00127
O4 -0.00014 -0.00094 -0.00044
O5 0.00040 -0.00095 -0.00010
O6 0.00037 -0.00069 0.00030
O7 -0.00044 -0.00016 0.00067
O8 0.00015 0.00001 0.00059
O9 -0.00030 0.00097 0.00014
O10 -0.00047 0.00000 -0.00019
O11 -0.00019 0.00098 0.00097
O12 0.00041 0.00022 0.00217
O13 -0.00001 0.00080 0.00127
O14 -0.00037 -0.00102 0.00003
O15 -0.00005 0.00041 0.00000
O16 0.00077 0.00016 0.00040
Sn1 0.00014 -0.00011 -0.00075
Sn2 -0.00021 -0.00010 -0.00051
Sn3 -0.00032 0.00071 0.00108
Sn4 0.00006 0.00042 0.00057
Sn5 -0.00013 -0.00300 -0.00115
Sn6 -0.01172 0.06541 -0.00617
Sn7 -0.00841 -0.01172 0.01502
Sn8 0.00056 0.00302 -0.00039
Sn9 -0.00763 -0.01562 -0.01029
Sn10 -0.00052 -0.00202 -0.00145
Sn11 0.01887 -0.01060 -0.00832
Sn12 -0.00083 0.00040 -0.00096
Sn13 0.00011 0.00007 -0.00086
Sn14 -0.00003 0.00089 -0.00009
Sn15 0.00010 -0.00034 -0.00006
Sn16 -0.00073 0.00084 0.00179
Sn17 -0.00011 0.00041 0.00187
Sn18 -0.00107 -0.00009 -0.00144
Sn19 0.00138 -0.00107 -0.00130
Sn20 -0.00065 -0.00431 0.00183
Pb1 0.00094 -0.00050 -0.00105
Pb2 0.00889 -0.01840 0.01182
Pb3 0.00001 -0.00055 -0.00268
Pb4 -0.00029 -0.00243 0.00128

Sn6 moved by 0.00062 0.00333 0.01461; energy -178495.931098
C1 -0.00009 0.00232 0.00007
C2 -0.00107 0.00100 0.00145
C3 0.00130 0.00093 0.00071
C4 0.00086 -0.00135 -0.00242
O1 0.00094 -0.00130 -0.00050
O2 0.00035 -0.00190 -0.00107
O3 0.00000 0.00067 -0.00055
O4 -0.00034 -0.00019 -0.00105
O5 -0.00022 -0.00103 0.00013
O6 0.00001 -0.00096 0.00072
O7 -0.00042 0.00019 0.00071
O8 0.00047 -0.00141 0.00001
O9 -0.00046 0.00021 0.00217
O10 -0.00054 0.00017 -0.00008
O11 -0.00026 0.00037 0.00078
O12 -0.00021 -0.00004 0.00169
O13 -0.00002 -0.00004 0.00181
O14 -0.00067 -0.00088 0.00087
O15 0.00057 0.00036 0.00104
O16 -0.00118 0.00078 -0.00017
Sn1 0.00080 0.00025 -0.00093
Sn2 -0.00077 0.00092 -0.00079
Sn3 0.00128 -0.00069 0.00254
Sn4 -0.00059 0.00066 0.00009
Sn5 0.00158 0.00016 -0.00146
Sn6 0.01140 -0.00798 -0.05976
Sn7 -0.01058 -0.01240 0.00553
Sn8 0.00120 -0.00088 -0.00011
Sn9 0.00631 0.00988 0.00562
Sn10 -0.00034 -0.00042 0.00033
Sn11 -0.01748 0.00820 0.00893
Sn12 0.00030 0.00016 -0.00112
Sn13 0.00057 0.00016 0.00069
Sn14 -0.00024 0.00015 -0.00084
Sn15 -0.00045 -0.00030 -0.00015
Sn16 0.00148 -0.00019 -0.00010
Sn17 0.00072 0.00275 0.00050
Sn18 0.00285 0.00330 0.00041
Sn19 -0.00069 0.00081 0.00194
Sn20 -0.00032 -0.00037 0.00078
Pb1 0.00000 -0.00013 0.00065
Pb2 0.00407 -0.00608 0.00306
Pb3 0.00021 0.00563 0.02712
Pb4 -0.00031 -0.00148 0.00068

Sn6 moved by -0.00062 -0.00333 -0.01461; energy -178495.931150
C1 -0.00054 0.00084 0.00055
C2 -0.00181 0.00122 0.00273
C3 0.00135 0.00035 0.00061
C4 0.00054 -0.00212 -0.00132
O1 0.00055 -0.00165 -0.00179
O2 0.00045 -0.00070 -0.00146
O3 0.00009 0.00013 -0.00170
O4 -0.00040 -0.00044 -0.00009
O5 0.00077 -0.00066 -0.00034
O6 0.00096 -0.00026 -0.00095
O7 0.00036 -0.00027 -0.00009
O8 0.00068 0.00054 0.00018
O9 -0.00022 0.00098 -0.00073
O10 -0.00030 0.00040 -0.00064
O11 0.00005 0.00098 0.00011
O12 0.00011 0.00016 0.00075
O13 -0.00017 0.00124 0.00052
O14 -0.00044 -0.00065 -0.00069
O15 -0.00056 0.00029 -0.00197
O16 0.00130 0.00066 0.00037
Sn1 -0.00050 -0.00054 -0.00016
Sn2 0.00005 -0.00046 0.00048
Sn3 -0.00072 0.00083 -0.00192
Sn4 0.00031 0.00007 0.00066
Sn5 -0.00163 -0.00032 0.00106
Sn6 -0.01159 0.00828 0.05832
Sn7 0.00996 0.01192 -0.00553
Sn8 -0.00114 0.00070 0.00017
Sn9 -0.00599 -0.01049 -0.00608
Sn10 0.00031 0.00019 -0.00057
Sn11 0.01750 -0.00845 -0.00889
Sn12 -0.00122 0.00020 -0.00004
Sn13 -0.00019 -0.00078 -0.00053
Sn14 0.00022 0.00118 0.00139
Sn15 -0.00003 0.00007 0.00122
Sn16 -0.00154 0.00060 -0.00034
Sn17 -0.00099 -0.00284 -0.00057
Sn18 -0.00282 -0.00282 -0.00029
Sn19 0.00038 -0.00115 -0.00193
Sn20 0.00072 0.00078 -0.00084
Pb1 0.00063 0.00066 -0.00017
Pb2 -0.00388 0.00606 -0.00296
Pb3 -0.00083 -0.00567 -0.02533
Pb4 0.00022 0.00097 -0.00127

Sn7 moved by 0.01500 0.00001 -0.00016; energy -178495.931040
C1 -0.00025 0.00095 -0.00002
C2 -0.00151 0.00148 0.00211
C3 0.00169 0.00029 0.00070
C4 0.00073 -0.00138 -0.00177
O1 0.00088 -0.00181 -0.00105
O2 0.00050 -0.00099 -0.00112
O3 0.00009 0.00005 -0.00123
O4 -0.00058 -0.00013 -0.00069
O5 0.00054 -0.00085 0.00019
O6 0.00059 -0.00044 -0.00048
O7 -0.00056 -0.00062 -0.00003
O8 0.00089 0.00002 0.00044
O9 -0.00067 0.00005 0.00075
O10 -0.00057 0.00062 -0.00055
O11 -0.00032 0.00013 0.00016
O12 0.00011 0.00014 0.00162
O13 -0.00024 0.00054 0.00126
O14 -0.00060 -0.00036 -0.00038
O15 0.00038 0.00057 -0.00047
O16 0.00080 0.00046 0.00039
Sn1 -0.00091 -0.00025 -0.00026
Sn2 0.00007 -0.00004 -0.00023
Sn3 0.00120 0.00004 -0.00019
Sn4 -0.00033 0.00055 0.00067
Sn5 -0.00025 0.00162 -0.00164
Sn6 0.01028 0.00803 -0.01301
Sn7 -0.05906 0.02529 0.00493
Sn8 -0.00019 -0.00147 0.00095
Sn9 -0.00190 -0.00247 -0.00367
Sn10 0.01960 -0.01743 0.01389
Sn11 0.00178 -0.00070 0.00100
Sn12 -0.00132 0.00023 0.00017
Sn13 -0.00038 -0.00049 -0.00058
Sn14 -0.00014 0.00050 0.00005
Sn15 0.00010 -0.00036 0.00150
Sn16 0.01055 -0.00157 0.00027
Sn17 0.00052 0.00083 0.00107
Sn18 0.00245 -0.00091 -0.00086
Sn19 -0.00216 0.00015 -0.00058
Sn20 0.00368 -0.00147 -0.00154
Pb1 0.01082 -0.01573 -0.01091
Pb2 -0.00291 0.00011 0.00092
Pb3 0.00334 0.00624 0.00801
Pb4 0.00328 0.00059 0.00013

Sn7 moved by -0.01500 -0.00001 0.00016; energy -178495.931209
C1 -0.00039 0.00220 0.00066
C2 -0.00138 0.00074 0.00210
C3 0.00100 0.00097 0.00063
C4 0.00067 -0.00207 -0.00196
O1 0.00061 -0.00113 -0.00124
O2 0.00031 -0.00161 -0.00142
O3 0.00000 0.00075 -0.00104
O4 -0.00016 -0.00050 -0.00048
O5 0.00004 -0.00083 -0.00041
O6 0.00038 -0.00078 0.00023
O7 0.00051 0.00053 0.00069
O8 0.00025 -0.00088 -0.00025
O9 -0.00002 0.00110 0.00067
O10 -0.00029 -0.00005 -0.00017
O11 0.00010 0.00121 0.00071
O12 -0.00021 -0.00003 0.00080
O13 0.00005 0.00066 0.00107
O14 -0.00052 -0.00114 0.00051
O15 -0.00036 0.00009 -0.00048
O16 -0.00062 0.00094 -0.00019
Sn1 0.00122 -0.00001 -0.00084
Sn2 -0.00079 0.00049 -0.00007
Sn3 -0.00065 0.00010 0.00092
Sn4 0.00005 0.00016 0.00010
Sn5 0.00015 -0.00178 0.00130
Sn6 -0.01003 -0.00767 0.01265
Sn7 0.05834 -0.02598 -0.00546
Sn8 0.00030 0.00129 -0.00092
Sn9 0.00244 0.00229 0.00334
Sn10 -0.01926 0.01653 -0.01354
Sn11 -0.00222 0.00076 -0.00102
Sn12 0.00035 0.00015 -0.00128
Sn13 0.00074 -0.00014 0.00073
Sn14 0.00012 0.00082 0.00051
Sn15 -0.00058 0.00013 -0.00041
Sn16 -0.01080 0.00199 -0.00070
Sn17 -0.00078 -0.00104 -0.00120
Sn18 -0.00254 0.00125 0.00108
Sn19 0.00185 -0.00054 0.00057
Sn20 -0.00330 0.00176 0.00135
Pb1 -0.01046 0.01689 0.01173
Pb2 0.00309 -0.00011 -0.00091
Pb3 -0.00379 -0.00639 -0.00769
Pb4 -0.00341 -0.00112 -0.00074

Sn7 moved by 0.00027 0.01500 -0.00009; energy -178495.931107
C1 -0.00038 0.00129 0.00027
C2 -0.00143 0.00148 0.00204
C3 0.00181 0.00112 0.00100
C4 0.00070 -0.00209 -0.00212
O1 0.00065 -0.00162 -0.00075
O2 0.00050 -0.00111 -0.00108
O3 0.00007 0.00020 -0.00105
O4 -0.00042 -0.00076 -0.00106
O5 0.00064 -0.00086 0.00016
O6 0.00042 -0.00047 0.00015
O7 0.00005 -0.00082 -0.00021
O8 0.00032 -0.00011 0.00016
O9 -0.00044 0.00083 0.00041
O10 -0.00036 -0.00016 -0.00016
O11 0.00005 0.00113 0.00072
O12 -0.00026 0.00031 0.00112
O13 -0.00008 0.00074 0.00111
O14 -0.00057 -0.00085 -0.00022
O15 -0.00017 0.00046 0.00043
O16 0.00049 0.00037 0.00043
Sn1 0.00040 -0.00018 -0.00100
Sn2 -0.00028 -0.00007 -0.00061
Sn3 0.00009 -0.00015 0.00070
Sn4 -0.00026 0.00071 0.00028
Sn5 -0.00005 0.00235 -0.00157
Sn6 0.00927 0.01151 -0.01582
Sn7 0.02407 -0.05693 0.00687
Sn8 -0.00041 0.00035 -0.00243
Sn9 -0.00065 -0.00053 0.00501
Sn10 -0.01765 0.01868 -0.01587
Sn11 -0.00177 0.00119 0.00175
Sn12 -0.00109 0.00068 -0.00013
Sn13 -0.00009 -0.00054 -0.00010
Sn14 0.00031 0.00041 -0.00017
Sn15 -0.00078 0.00026 0.00009
Sn16 -0.00034 -0.00441 -0.00021
Sn17 -0.00026 -0.00005 0.00213
Sn18 0.00091 0.00129 -0.00255
Sn19 -0.00154 0.00425 -0.00167
Sn20 -0.00144 0.00070 -0.00024
Pb1 -0.01381 0.01244 0.01217
Pb2 0.00098 -0.00096 0.00148
Pb3 0.00347 0.00604 0.00879
Pb4 -0.00066 0.00386 0.00168

Sn7 moved by -0.00027 -0.01500 0.00009; energy -178495.931184
C1 -0.00025 0.00186 0.00038
C2 -0.00146 0.00075 0.00216
C3 0.00087 0.00016 0.00033
C4 0.00070 -0.00137 -0.00159
O1 0.00084 -0.00134 -0.00154
O2 0.00031 -0.00149 -0.00146
O3 0.00002 0.00059 -0.00123
O4 -0.00031 0.00011 -0.00010
O5 -0.00007 -0.00083 -0.00038
O6 0.00056 -0.00074 -0.00040
O7 -0.00011 0.00074 0.00087
O8 0.00083 -0.00075 0.00004
O9 -0.00025 0.00033 0.00101
O10 -0.00050 0.00072 -0.00056
O11 -0.00026 0.00022 0.00014
O12 0.00016 -0.00019 0.00129
O13 -0.00011 0.00047 0.00121
O14 -0.00055 -0.00067 0.00037
O15 0.00019 0.00020 -0.00138
O16 -0.00033 0.00106 -0.00022
Sn1 -0.00011 -0.00009 -0.00009
Sn2 -0.00043 0.00052 0.00031
Sn3 0.00045 0.00030 0.00003
Sn4 -0.00001 0.00001 0.00048
Sn5 -0.00004 -0.00248 0.00121
Sn6 -0.00889 -0.01121 0.01553
Sn7 -0.02530 0.05594 -0.00751
Sn8 0.00045 -0.00052 0.00244
Sn9 0.00122 0.00037 -0.00541
Sn10 0.01835 -0.01931 0.01620
Sn11 0.00137 -0.00113 -0.00170
Sn12 0.00014 -0.00031 -0.00101
Sn13 0.00047 -0.00008 0.00025
Sn14 -0.00033 0.00091 0.00073
Sn15 0.00029 -0.00050 0.00099
Sn16 0.00028 0.00481 -0.00019
Sn17 -0.00005 -0.00018 -0.00226
Sn18 -0.00100 -0.00096 0.00271
Sn19 0.00125 -0.00459 0.00169
Sn20 0.00182 -0.00029 0.00009
Pb1 0.01381 -0.01144 -0.01129
Pb2 -0.00079 0.00097 -0.00150
Pb3 -0.00376 -0.00615 -0.00841
Pb4 0.00054 -0.00438 -0.00229

Sn7 moved by 0.00062 0.00333 0.01461; energy -178495.931129
C1 -0.00020 0.00172 0.00039
C2 -0.00094 0.00163 0.00099
C3 0.00070 0.00074 0.00014
C4 0.00092 -0.00177 -0.00310
O1 0.00088 -0.00177 -0.00058
O2 0.00060 -0.00160 -0.00096
O3 -0.00002 0.00043 -0.00015
O4 -0.00011 -0.00016 -0.00029
O5 0.00001 -0.00113 0.00084
O6 0.00012 -0.00050 0.00053
O7 -0.00024 -0.00138 -0.00096
O8 0.00098 -0.00016 -0.00022
O9 -0.00046 0.00073 0.00198
O10 -0.00019 0.00022 -0.00027
O11 -0.00019 0.00113 0.00179
O12 0.00025 -0.00001 0.00114
O13 -0.00012 0.00019 0.00200
O14 -0.00039 -0.00110 0.00104
O15 -0.00017 0.00044 0.00165
O16 -0.00032 0.00163 -0.00026
Sn1 -0.00015 -0.00047 0.00147
Sn2 -0.00079 0.00073 -0.00131
Sn3 0.00163 0.00015 -0.00078
Sn4 -0.00079 0.00123 -0.00046
Sn5 0.00089 0.00053 -0.00013
Sn6 -0.01068 -0.01130 0.00543
Sn7 0.00721 -0.00526 -0.07265
Sn8 0.00031 -0.00098 -0.00041
Sn9 -0.00259 0.00829 0.03575
Sn10 0.01226 -0.01363 0.00900
Sn11 0.00088 -0.00041 0.00141
Sn12 0.00031 -0.00001 -0.00143
Sn13 -0.00024 -0.00058 0.00003
Sn14 0.00012 0.00001 -0.00048
Sn15 -0.00114 0.00000 0.00039
Sn16 -0.00058 -0.00104 0.00017
Sn17 0.00163 0.00108 0.00088
Sn18 -0.00219 0.00416 -0.00381
Sn19 -0.00162 -0.00124 0.00022
Sn20 -0.00064 0.00006 0.00201
Pb1 -0.00936 0.01072 0.01068
Pb2 0.00074 0.00085 0.00094
Pb3 0.00342 0.00634 0.00647
Pb4 0.00029 0.00152 0.00083

Sn7 moved by -0.00062 -0.00333 -0.01461; energy -178495.930916
C1 -0.00044 0.00143 0.00025
C2 -0.00196 0.00059 0.00323
C3 0.00199 0.00053 0.00122
C4 0.00047 -0.00169 -0.00058
O1 0.00061 -0.00118 -0.00175
O2 0.00019 -0.00099 -0.00158
O3 0.00011 0.00037 -0.00214
O4 -0.00063 -0.00048 -0.00090
O5 0.00057 -0.00056 -0.00107
O6 0.00086 -0.00071 -0.00078
O7 0.00019 0.00131 0.00164
O8 0.00018 -0.00070 0.00041
O9 -0.00023 0.00043 -0.00057
O10 -0.00066 0.00034 -0.00045
O11 -0.00003 0.00019 -0.00096
O12 -0.00035 0.00012 0.00128
O13 -0.00006 0.00103 0.00029
O14 -0.00074 -0.00041 -0.00089
O15 0.00019 0.00022 -0.00269
O16 0.00047 -0.00019 0.00046
Sn1 0.00041 0.00015 -0.00247
Sn2 0.00007 -0.00028 0.00105
Sn3 -0.00110 -0.00003 0.00151
Sn4 0.00053 -0.00052 0.00123
Sn5 -0.00096 -0.00068 -0.00028
Sn6 0.01084 0.01142 -0.00531
Sn7 -0.00792 0.00493 0.07470
Sn8 -0.00020 0.00074 0.00050
Sn9 0.00345 -0.00894 -0.03838
Sn10 -0.01215 0.01321 -0.00932
Sn11 -0.00135 0.00047 -0.00139
Sn12 -0.00125 0.00037 0.00031
Sn13 0.00062 -0.00005 0.00012
Sn14 -0.00015 0.00134 0.00106
Sn15 0.00066 -0.00022 0.00075
Sn16 0.00054 0.00138 -0.00060
Sn17 -0.00201 -0.00128 -0.00093
Sn18 0.00211 -0.00379 0.00397
Sn19 0.00130 0.00092 -0.00018
Sn20 0.00102 0.00035 -0.00204
Pb1 0.00953 -0.00974 -0.01006
Pb2 -0.00057 -0.00091 -0.00095
Pb3 -0.00375 -0.00642 -0.00625
Pb4 -0.00040 -0.00207 -0.00152

Sn8 moved by 0.01500 0.00001 -0.00016; energy -178495.931050
C1 -0.00019 0.00165 -0.00024
C2 -0.00156 0.00086 0.00213
C3 0.00135 0.00031 0.00054
C4 0.00074 -0.00152 -0.00224
O1 0.00080 -0.00145 -0.00101
O2 0.00039 -0.00109 -0.00116
O3 -0.00006 0.00031 -0.00141
O4 -0.00033 -0.00024 -0.00049
O5 0.00043 -0.00054 -0.00014
O6 0.00035 -0.00087 0.00016
O7 -0.00062 0.00034 0.00068
O8 0.00054 -0.00053 0.00064
O9 -0.00042 0.00028 0.00076
O10 -0.00038 0.00055 -0.00052
O11 -0.00025 0.00041 0.00066
O12 -0.00023 0.00008 0.00184
O13 -0.00003 0.00030 0.00142
O14 -0.00048 -0.00058 -0.00016
O15 -0.00025 0.00036 -0.00001
O16 0.00046 0.00010 0.00063
Sn1 -0.00003 0.00044 -0.00083
Sn2 -0.00002 0.00019 -0.00042
Sn3 0.00033 -0.00026 -0.00027
Sn4 -0.00020 -0.00005 0.00092
Sn5 -0.00212 0.00108 0.00076
Sn6 0.00851 -0.00065 0.00104
Sn7 -0.00055 -0.00061 0.00042
Sn8 -0.06217 -0.01503 0.00651
Sn9 -0.00010 -0.00098 -0.00173
Sn10 0.00399 0.00039 0.00066
Sn11 0.01418 0.01515 0.00834
Sn12 -0.00121 0.00038 0.00000
Sn13 0.00068 -0.00006 -0.00057
Sn14 0.00014 0.00086 0.00032
Sn15 -0.00016 -0.00019 0.00086
Sn16 0.00087 0.00214 -0.00153
Sn17 -0.00066 0.00036 -0.00009
Sn18 0.01545 -0.01112 -0.01580
Sn19 -0.00069 -0.00038 0.00142
Sn20 0.00208 0.00194 -0.00121
Pb1 -0.00130 0.00155 -0.00027
Pb2 0.01405 0.01651 -0.01205
Pb3 0.00041 -0.00089 0.00116
Pb4 0.00829 -0.00949 0.01023

Sn8 moved by -0.01500 -0.00001 0.00016; energy -178495.931151
C1 -0.00045 0.00149 0.00089
C2 -0.00134 0.00137 0.00209
C3 0.00134 0.00097 0.00080
C4 0.00066 -0.00193 -0.00146
O1 0.00070 -0.00151 -0.00128
O2 0.00041 -0.00149 -0.00138
O3 0.00016 0.00047 -0.00089
O4 -0.00041 -0.00040 -0.00069
O5 0.00014 -0.00115 -0.00009
O6 0.00062 -0.00033 -0.00042
O7 0.00057 -0.00041 -0.00001
O8 0.00061 -0.00034 -0.00045
O9 -0.00028 0.00087 0.00065
O10 -0.00049 0.00001 -0.00021
O11 0.00004 0.00092 0.00019
O12 0.00014 0.00003 0.00057
O13 -0.00016 0.00092 0.00090
O14 -0.00063 -0.00093 0.00030
O15 0.00028 0.00029 -0.00096
O16 -0.00031 0.00132 -0.00042
Sn1 0.00033 -0.00072 -0.00026
Sn2 -0.00070 0.00026 0.00013
Sn3 0.00020 0.00042 0.00101
Sn4 -0.00005 0.00076 -0.00014
Sn5 0.00203 -0.00118 -0.00119
Sn6 -0.00844 0.00066 -0.00096
Sn7 -0.00004 0.00018 -0.00031
Sn8 0.06240 0.01397 -0.00591
Sn9 0.00065 0.00078 0.00128
Sn10 -0.00397 -0.00060 -0.00088
Sn11 -0.01481 -0.01572 -0.00866
Sn12 0.00026 -0.00001 -0.00113
Sn13 -0.00031 -0.00056 0.00074
Sn14 -0.00017 0.00046 0.00024
Sn15 -0.00031 -0.00007 0.00024
Sn16 -0.00085 -0.00182 0.00119
Sn17 0.00043 -0.00052 0.00011
Sn18 -0.01595 0.01202 0.01646
Sn19 0.00040 0.00000 -0.00141
Sn20 -0.00175 -0.00158 0.00108
Pb1 0.00193 -0.00097 0.00064
Pb2 -0.01330 -0.01577 0.01159
Pb3 -0.00098 0.00058 -0.00093
Pb4 -0.00859 0.00926 -0.01111

Sn8 moved by 0.00027 0.01500 -0.00009; energy -178495.931020
C1 -0.00029 0.00056 -0.00031
C2 -0.00164 0.00187 0.00216
C3 0.00098 0.00118 0.00056
C4 0.00073 -0.00214 -0.00179
O1 0.00081 -0.00193 -0.00119
O2 0.00044 -0.00034 -0.00121
O3 -0.00003 0.00005 -0.00144
O4 -0.00026 -0.00040 -0.00057
O5 0.00019 -0.00106 0.00014
O6 0.00049 -0.00032 -0.00007
O7 -0.00031 0.00014 0.00031
O8 0.00089 0.00046 -0.00041
O9 -0.00034 0.00083 0.00058
O10 -0.00027 -0.00005 -0.00018
O11 -0.00004 0.00078 0.00070
O12 -0.00018 0.00010 0.00204
O13 -0.00024 0.00091 0.00097
O14 -0.00025 -0.00117 0.00024
O15 -0.00008 0.00025 -0.00055
O16 0.00026 0.00158 0.00016
Sn1 -0.00006 -0.00130 -0.00004
Sn2 -0.00044 0.00019 0.00011
Sn3 0.00013 -0.00019 -0.00003
Sn4 0.00039 -0.00022 0.00120
Sn5 -0.00094 0.00178 0.00013
Sn6 0.00066 -0.00317 -0.00008
Sn7 -0.00164 0.00028 -0.00088
Sn8 -0.01505 -0.06850 -0.00488
Sn9 0.00076 0.00198 0.00083
Sn10 0.00023 0.00254 -0.00126
Sn11 0.01635 0.02442 0.01323
Sn12 -0.00017 0.00024 -0.00074
Sn13 -0.00001 -0.00081 -0.00085
Sn14 0.00002 0.00087 0.00027
Sn15 -0.00039 0.00011 -0.00022
Sn16 0.00147 0.00047 -0.00124
Sn17 0.00043 0.00444 0.00208
Sn18 -0.01000 0.01410 0.01358
Sn19 -0.00145 0.00028 0.00122
Sn20 0.00001 0.00112 0.00254
Pb1 0.00099 -0.00072 -0.00269
Pb2 0.01560 0.01080 -0.00845
Pb3 0.00069 0.00127 -0.00140
Pb4 -0.00843 0.00870 -0.01262

Sn8 moved by -0.00027 -0.01500 0.00009; energy -178495.931081
C1 -0.00035 0.00259 0.00096
C2 -0.00127 0.00036 0.00207
C3 0.00171 0.00009 0.00078
C4 0.00067 -0.00131 -0.00190
O1 0.00069 -0.00103 -0.00112
O2 0.00036 -0.00225 -0.00133
O3 0.00012 0.00072 -0.00087
O4 -0.00048 -0.00024 -0.00061
O5 0.00039 -0.00063 -0.00037
O6 0.00049 -0.00088 -0.00020
O7 0.00025 -0.00022 0.00035
O8 0.00026 -0.00132 0.00062
O9 -0.00036 0.00032 0.00082
O10 -0.00059 0.00062 -0.00055
O11 -0.00018 0.00055 0.00015
O12 0.00008 0.00002 0.00036
O13 0.00006 0.00031 0.00134
O14 -0.00087 -0.00034 -0.00011
O15 0.00010 0.00041 -0.00042
O16 -0.00009 -0.00017 0.00005
Sn1 0.00035 0.00102 -0.00103
Sn2 -0.00027 0.00025 -0.00040
Sn3 0.00041 0.00034 0.00076
Sn4 -0.00066 0.00094 -0.00042
Sn5 0.00084 -0.00189 -0.00050
Sn6 -0.00066 0.00318 0.00009
Sn7 0.00116 -0.00065 0.00096
Sn8 0.01623 0.06823 0.00586
Sn9 -0.00020 -0.00218 -0.00130
Sn10 -0.00023 -0.00279 0.00103
Sn11 -0.01765 -0.02519 -0.01377
Sn12 -0.00079 0.00013 -0.00037
Sn13 0.00038 0.00019 0.00100
Sn14 -0.00005 0.00045 0.00029
Sn15 -0.00008 -0.00036 0.00135
Sn16 -0.00151 -0.00004 0.00089
Sn17 -0.00071 -0.00455 -0.00211
Sn18 0.00954 -0.01348 -0.01314
Sn19 0.00117 -0.00059 -0.00120
Sn20 0.00035 -0.00078 -0.00265
Pb1 -0.00042 0.00128 0.00312
Pb2 -0.01483 -0.01055 0.00817
Pb3 -0.00126 -0.00161 0.00160
Pb4 0.00792 -0.00895 0.01167

Sn8 moved by 0.00062 0.00333 0.01461; energy -178495.931052
C1 -0.00021 0.00084 -0.00127
C2 -0.00072 0.00118 0.00078
C3 0.00099 0.00176 0.00045
C4 0.00079 -0.00216 -0.00378
O1 0.00083 -0.00154 -0.00040
O2 0.00039 -0.00032 -0.00117
O3 -0.00012 0.00086 0.00045
O4 -0.00012 -0.00098 -0.00026
O5 0.00036 -0.00069 0.00109
O6 0.00032 -0.00047 0.00081
O7 0.00133 0.00100 0.00140
O8 0.00069 -0.00047 0.00065
O9 -0.00014 0.00081 0.00120
O10 0.00008 -0.00072 0.00124
O11 -0.00011 0.00160 0.00147
O12 -0.00085 0.00029 0.00207
O13 -0.00040 -0.00009 0.00217
O14 0.00003 -0.00147 0.00045
O15 -0.00008 0.00034 0.00107
O16 0.00042 0.00027 0.00029
Sn1 -0.00028 0.00006 -0.00100
Sn2 -0.00041 0.00079 -0.00141
Sn3 -0.00075 -0.00032 0.00052
Sn4 0.00060 -0.00044 0.00179
Sn5 -0.00031 0.00078 0.00009
Sn6 0.00012 -0.00036 -0.00018
Sn7 0.00034 -0.00249 -0.00014
Sn8 0.00017 -0.02146 -0.07034
Sn9 0.00115 0.00049 0.00081
Sn10 0.00049 0.00052 -0.00112
Sn11 0.01377 0.01918 0.01019
Sn12 -0.00102 0.00020 -0.00102
Sn13 0.00028 -0.00004 -0.00098
Sn14 -0.00016 0.00089 -0.00041
Sn15 -0.00022 0.00011 -0.00210
Sn16 0.00013 -0.00036 0.00132
Sn17 -0.00106 0.00192 0.00209
Sn18 -0.01742 0.01753 0.01369
Sn19 -0.00051 -0.00015 0.00078
Sn20 -0.00113 -0.00036 -0.00263
Pb1 0.00112 -0.00529 0.02946
Pb2 -0.00555 -0.00468 0.00450
Pb3 0.00063 0.00077 0.00007
Pb4 0.00657 -0.00730 0.00723

Sn8 moved by -0.00062 -0.00333 -0.01461; energy -178495.930992
C1 -0.00042 0.00235 0.00191
C2 -0.00216 0.00104 0.00338
C3 0.00169 -0.00049 0.00088
C4 0.00062 -0.00129 0.00003
O1 0.00067 -0.00142 -0.00187
O2 0.00041 -0.00230 -0.00136
O3 0.00019 -0.00005 -0.00271
O4 -0.00062 0.00034 -0.00091
O5 0.00022 -0.00099 -0.00127
O6 0.00065 -0.00075 -0.00105
O7 -0.00142 -0.00112 -0.00079
O8 0.00046 -0.00041 -0.00043
O9 -0.00056 0.00033 0.00022
O10 -0.00094 0.00129 -0.00194
O11 -0.00011 -0.00027 -0.00060
O12 0.00075 -0.00017 0.00033
O13 0.00021 0.00128 0.00017
O14 -0.00114 -0.00004 -0.00029
O15 0.00012 0.00032 -0.00201
O16 -0.00026 0.00113 -0.00008
Sn1 0.00056 -0.00032 -0.00010
Sn2 -0.00029 -0.00033 0.00108
Sn3 0.00131 0.00046 0.00018
Sn4 -0.00087 0.00119 -0.00111
Sn5 0.00019 -0.00092 -0.00047
Sn6 -0.00012 0.00031 0.00022
Sn7 -0.00085 0.00212 0.00015
Sn8 0.00106 0.02146 0.06862
Sn9 -0.00057 -0.00067 -0.00124
Sn10 -0.00048 -0.00074 0.00089
Sn11 -0.01464 -0.01970 -0.01019
Sn12 0.00005 0.00018 -0.00013
Sn13 0.00009 -0.00057 0.00112
Sn14 0.00012 0.00045 0.00096
Sn15 -0.00025 -0.00034 0.00318
Sn16 -0.00016 0.00077 -0.00172
Sn17 0.00078 -0.00204 -0.00211
Sn18 0.01671 -0.01661 -0.01320
Sn19 0.00021 -0.00021 -0.00077
Sn20 0.00152 0.00075 0.00259
Pb1 -0.00050 0.00556 -0.02750
Pb2 0.00572 0.00462 -0.00442
Pb3 -0.00117 -0.00107 0.00015
Pb4 -0.00676 0.00686 -0.00786

Sn9 moved by 0.01500 0.00001 -0.00016; energy -178495.931348
C1 -0.00038 0.00145 0.00042
C2 -0.00141 0.00090 0.00210
C3 0.00119 0.00091 0.00041
C4 0.00076 -0.00175 -0.00247
O1 0.00062 -0.00142 -0.00148
O2 0.00036 -0.00134 -0.00135
O3 0.00001 0.00046 -0.00117
O4 0.00003 -0.00070 -0.00110
O5 0.00030 -0.00080 -0.00002
O6 0.00061 -0.00073 -0.00043
O7 -0.00028 -0.00050 -0.00001
O8 0.00046 -0.00024 0.00049
O9 -0.00028 0.00082 0.00072
O10 0.00021 -0.00011 0.00020
O11 -0.00031 0.00122 0.00122
O12 -0.00004 -0.00018 0.00132
O13 -0.00012 0.00065 0.00136
O14 -0.00022 -0.00100 0.00009
O15 -0.00097 0.00036 -0.00031
O16 0.00039 0.00062 0.00042
Sn1 -0.00011 -0.00035 -0.00059
Sn2 -0.00015 0.00011 -0.00043
Sn3 0.00021 0.00067 0.00046
Sn4 0.00028 0.00014 0.00081
Sn5 -0.00007 -0.00055 -0.00069
Sn6 0.00442 0.00765 0.00453
Sn7 -0.00241 -0.00114 -0.00326
Sn8 -0.00029 0.00039 0.00081
Sn9 -0.04198 -0.00282 -0.00718
Sn10 0.00031 -0.00026 0.00024
Sn11 0.00231 -0.00140 0.00091
Sn12 -0.00062 0.00048 -0.00069
Sn13 0.00040 -0.00028 -0.00051
Sn14 0.00095 0.00142 0.00199
Sn15 0.00072 -0.00131 -0.00239
Sn16 0.00138 0.00001 0.00025
Sn17 0.01466 0.01243 -0.00740
Sn18 0.00374 0.00136 0.00040
Sn19 -0.00177 0.00046 -0.00057
Sn20 0.01779 -0.01504 0.01306
Pb1 0.00071 0.00063 0.00007
Pb2 0.00114 -0.00055 -0.00018
Pb3 -0.00085 -0.00049 -0.00024
Pb4 -0.00170 -0.00017 0.00012

Sn9 moved by -0.01500 -0.00001 0.00016; energy -178495.931150
C1 -0.00026 0.00169 0.00023
C2 -0.00149 0.00134 0.00211
C3 0.00150 0.00038 0.00094
C4 0.00065 -0.00170 -0.00125
O1 0.00088 -0.00154 -0.00081
O2 0.00044 -0.00125 -0.00119
O3 0.00008 0.00033 -0.00111
O4 -0.00077 0.00006 -0.00008
O5 0.00027 -0.00089 -0.00020
O6 0.00036 -0.00047 0.00018
O7 0.00020 0.00040 0.00067
O8 0.00069 -0.00062 -0.00030
O9 -0.00041 0.00034 0.00070
O10 -0.00107 0.00066 -0.00090
O11 0.00009 0.00011 -0.00036
O12 -0.00006 0.00030 0.00109
O13 -0.00006 0.00056 0.00096
O14 -0.00089 -0.00052 0.00005
O15 0.00100 0.00030 -0.00066
O16 -0.00024 0.00080 -0.00022
Sn1 0.00041 0.00007 -0.00050
Sn2 -0.00056 0.00034 0.00014
Sn3 0.00033 -0.00052 0.00024
Sn4 -0.00055 0.00059 -0.00005
Sn5 -0.00002 0.00040 0.00028
Sn6 -0.00441 -0.00733 -0.00420
Sn7 0.00193 0.00080 0.00312
Sn8 0.00041 -0.00057 -0.00074
Sn9 0.04283 0.00372 0.00566
Sn10 -0.00030 0.00000 -0.00049
Sn11 -0.00269 0.00135 -0.00093
Sn12 -0.00033 -0.00011 -0.00045
Sn13 -0.00004 -0.00036 0.00067
Sn14 -0.00098 -0.00011 -0.00145
Sn15 -0.00118 0.00105 0.00345
Sn16 -0.00143 0.00034 -0.00060
Sn17 -0.01568 -0.01331 0.00795
Sn18 -0.00394 -0.00098 -0.00027
Sn19 0.00148 -0.00083 0.00060
Sn20 -0.01703 0.01485 -0.01267
Pb1 -0.00008 -0.00007 0.00041
Pb2 -0.00097 0.00055 0.00016
Pb3 0.00031 0.00017 0.00048
Pb4 0.00163 -0.00033 -0.00071

Sn9 moved by 0.00027 0.01500 -0.00009; energy -178495.931205
C1 -0.00029 0.00176 0.00043
C2 -0.00125 0.00090 0.00186
C3 0.00155 -0.00003 0.00021
C4 0.00067 -0.00149 -0.00155
O1 0.00071 -0.00133 -0.00081
O2 0.00046 -0.00157 -0.00112
O3 0.00001 0.00052 -0.00079
O4 -0.00019 0.00006 -0.00106
O5 0.00035 -0.00080 0.00008
O6 0.00043 -0.00064 -0.00012
O7 -0.00009 -0.00041 0.00032
O8 0.00042 -0.00029 0.00026
O9 -0.00052 0.00010 0.00033
O10 -0.00093 0.00099 -0.00075
O11 0.00003 0.00010 -0.00027
O12 0.00006 0.00012 0.00107
O13 -0.00022 0.00053 0.00113
O14 -0.00068 -0.00041 -0.00006
O15 0.00069 0.00049 0.00020
O16 0.00032 0.00028 0.00081
Sn1 0.00012 -0.00003 -0.00067
Sn2 -0.00030 0.00022 -0.00035
Sn3 0.00043 0.00126 -0.00041
Sn4 -0.00064 0.00105 -0.00036
Sn5 -0.00103 0.00003 0.00038
Sn6 0.00860 0.01542 0.00701
Sn7 -0.00257 -0.00061 0.00870
Sn8 -0.00084 0.00199 0.00020
Sn9 -0.00399 -0.04729 0.00425
Sn10 0.00029 0.00133 -0.00003
Sn11 0.00063 -0.00123 -0.00053
Sn12 -0.00083 0.00063 -0.00047
Sn13 0.00033 0.00001 -0.00037
Sn14 -0.00006 0.00022 -0.00005
Sn15 -0.00086 -0.00030 0.00200
Sn16 0.00039 0.00116 0.00097
Sn17 0.01190 0.00705 -0.00505
Sn18 0.00056 0.00315 0.00093
Sn19 0.00007 0.00167 -0.00097
Sn20 -0.01357 0.01664 -0.01438
Pb1 -0.00019 -0.00062 0.00065
Pb2 0.00089 0.00319 -0.00047
Pb3 -0.00060 -0.00164 0.00011
Pb4 -0.00024 -0.00217 -0.00131

Sn9 moved by -0.00027 -0.01500 0.00009; energy -178495.931215
C1 -0.00035 0.00139 0.00021
C2 -0.00165 0.00132 0.00235
C3 0.00112 0.00129 0.00113
C4 0.00073 -0.00195 -0.00215
O1 0.00079 -0.00162 -0.00150
O2 0.00035 -0.00103 -0.00142
O3 0.00007 0.00028 -0.00149
O4 -0.00055 -0.00069 -0.00010
O5 0.00023 -0.00089 -0.00029
O6 0.00055 -0.00057 -0.00014
O7 0.00001 0.00032 0.00034
O8 0.00073 -0.00057 -0.00007
O9 -0.00018 0.00104 0.00110
O10 0.00008 -0.00042 0.00004
O11 -0.00026 0.00122 0.00112
O12 -0.00015 -0.00001 0.00135
O13 0.00003 0.00068 0.00119
O14 -0.00043 -0.00110 0.00021
O15 -0.00067 0.00016 -0.00120
O16 -0.00016 0.00114 -0.00060
Sn1 0.00016 -0.00026 -0.00040
Sn2 -0.00041 0.00023 0.00007
Sn3 0.00014 -0.00110 0.00108
Sn4 0.00036 -0.00034 0.00110
Sn5 0.00095 -0.00019 -0.00080
Sn6 -0.00811 -0.01485 -0.00646
Sn7 0.00203 0.00019 -0.00878
Sn8 0.00091 -0.00221 -0.00013
Sn9 0.00379 0.04730 -0.00585
Sn10 -0.00030 -0.00159 -0.00021
Sn11 -0.00105 0.00120 0.00055
Sn12 -0.00013 -0.00026 -0.00066
Sn13 0.00004 -0.00064 0.00053
Sn14 0.00003 0.00113 0.00063
Sn15 0.00041 0.00006 -0.00091
Sn16 -0.00039 -0.00077 -0.00137
Sn17 -0.01258 -0.00732 0.00529
Sn18 -0.00071 -0.00269 -0.00082
Sn19 -0.00035 -0.00208 0.00103
Sn20 0.01460 -0.01675 0.01490
Pb1 0.00083 0.00120 -0.00017
Pb2 -0.00068 -0.00320 0.00046
Pb3 0.00003 0.00130 0.00010
Pb4 0.00013 0.00164 0.00071

Sn9 moved by 0.00062 0.00333 0.01461; energy -178495.931024
C1 0.00001 0.00134 -0.00087
C2 -0.00113 0.00074 0.00196
C3 0.00104 0.00073 0.00173
C4 0.00073 -0.00169 -0.00154
O1 0.00068 -0.00130 -0.00137
O2 0.00035 -0.00105 -0.00117
O3 0.00005 0.00063 -0.00073
O4 -0.00073 0.00055 0.00031
O5 -0.00014 -0.00085 -0.00002
O6 0.00045 -0.00111 -0.00025
O7 -0.00026 0.00097 0.00149
O8 0.00112 -0.00044 -0.00033
O9 -0.00044 0.00029 0.00092
O10 -0.00077 0.00031 -0.00022
O11 0.00024 -0.00017 -0.00025
O12 -0.00030 -0.00043 0.00233
O13 -0.00018 0.00068 0.00138
O14 -0.00069 -0.00065 0.00012
O15 0.00014 -0.00003 -0.00091
O16 -0.00001 0.00152 -0.00012
Sn1 0.00012 -0.00064 -0.00021
Sn2 -0.00024 0.00019 0.00082
Sn3 -0.00031 -0.00114 -0.00108
Sn4 0.00095 -0.00036 -0.00004
Sn5 0.00018 -0.00034 0.00114
Sn6 0.01063 0.01332 0.00501
Sn7 -0.00402 0.00528 0.03894
Sn8 -0.00163 0.00146 0.00092
Sn9 -0.00924 -0.00642 -0.06550
Sn10 0.00107 0.00065 0.00438
Sn11 0.00124 0.00065 -0.00042
Sn12 0.00019 -0.00008 -0.00034
Sn13 -0.00017 -0.00078 0.00018
Sn14 0.00075 0.00183 0.00111
Sn15 -0.00196 0.00248 0.00153
Sn16 -0.00024 -0.00118 0.00089
Sn17 -0.00692 -0.00355 0.00278
Sn18 0.00158 -0.00022 -0.00006
Sn19 -0.00006 0.00144 0.00007
Sn20 0.00880 -0.01039 0.00773
Pb1 0.00058 -0.00051 0.00116
Pb2 -0.00076 -0.00088 -0.00095
Pb3 -0.00061 -0.00023 0.00144
Pb4 -0.00011 -0.00061 -0.00206

Sn9 moved by -0.00062 -0.00333 -0.01461; energy -178495.931142
C1 -0.00065 0.00179 0.00152
C2 -0.00176 0.00153 0.00221
C3 0.00162 0.00058 -0.00046
C4 0.00068 -0.00178 -0.00223
O1 0.00082 -0.00167 -0.00089
O2 0.00046 -0.00153 -0.00136
O3 0.00004 0.00014 -0.00154
O4 0.00002 -0.00122 -0.00150
O5 0.00070 -0.00086 -0.00017
O6 0.00051 -0.00008 0.00002
O7 0.00021 -0.00106 -0.00085
O8 0.00001 -0.00041 0.00053
O9 -0.00025 0.00089 0.00052
O10 -0.00008 0.00025 -0.00051
O11 -0.00045 0.00156 0.00117
O12 0.00019 0.00057 0.00007
O13 0.00000 0.00054 0.00097
O14 -0.00042 -0.00090 0.00006
O15 -0.00013 0.00071 0.00003
O16 0.00016 -0.00010 0.00032
Sn1 0.00020 0.00037 -0.00091
Sn2 -0.00049 0.00025 -0.00118
Sn3 0.00085 0.00131 0.00183
Sn4 -0.00124 0.00109 0.00082
Sn5 -0.00025 0.00019 -0.00150
Sn6 -0.01037 -0.01300 -0.00497
Sn7 0.00325 -0.00519 -0.03678
Sn8 0.00171 -0.00164 -0.00091
Sn9 0.00956 0.00551 0.06321
Sn10 -0.00110 -0.00086 -0.00454
Sn11 -0.00165 -0.00058 0.00045
Sn12 -0.00113 0.00047 -0.00083
Sn13 0.00052 0.00015 -0.00004
Sn14 -0.00078 -0.00055 -0.00060
Sn15 0.00152 -0.00281 -0.00052
Sn16 0.00023 0.00152 -0.00131
Sn17 0.00671 0.00345 -0.00299
Sn18 -0.00169 0.00063 0.00021
Sn19 -0.00024 -0.00176 -0.00005
Sn20 -0.00834 0.01062 -0.00789
Pb1 0.00007 0.00107 -0.00066
Pb2 0.00094 0.00086 0.00094
Pb3 0.00002 -0.00008 -0.00119
Pb4 0.00000 0.00009 0.00142

Sn10 moved by 0.01500 0.00001 -0.00016; energy -178495.931103
C1 -0.00019 0.00186 0.00012
C2 -0.00136 0.00100 0.00189
C3 0.00144 0.00055 0.00065
C4 0.00069 -0.00199 -0.00199
O1 0.00069 -0.00145 -0.00097
O2 0.00038 -0.00148 -0.00099
O3 0.00004 0.00046 -0.00094
O4 -0.00042 -0.00033 -0.00054
O5 0.00037 -0.00120 0.00005
O6 0.00023 -0.00067 0.00015
O7 -0.00005 0.00015 0.00103
O8 -0.00018 -0.00040 -0.00012
O9 -0.00020 0.00065 0.00075
O10 -0.00035 0.00025 -0.00012
O11 -0.00005 0.00086 0.00053
O12 -0.00018 0.00003 0.00136
O13 0.00002 0.00056 0.00144
O14 -0.00045 -0.00067 -0.00024
O15 0.00005 0.00036 -0.00050
O16 0.00283 0.00082 -0.00162
Sn1 0.00141 -0.00174 -0.00286
Sn2 -0.00015 0.00046 0.00005
Sn3 -0.00009 0.00013 0.00040
Sn4 0.00009 0.00048 0.00024
Sn5 0.00265 -0.00115 0.00181
Sn6 -0.00154 0.00050 -0.00038
Sn7 0.01896 -0.01790 0.01545
Sn8 0.00404 0.00004 0.00035
Sn9 0.00059 0.00021 0.00076
Sn10 -0.04977 -0.00294 -0.00152
Sn11 -0.00017 -0.00078 -0.00056
Sn12 -0.00199 0.00202 -0.00139
Sn13 0.00122 -0.00072 0.00048
Sn14 0.00005 0.00046 0.00013
Sn15 0.00008 -0.00014 0.00022
Sn16 0.01743 0.01771 -0.01250
Sn17 0.00117 -0.00051 -0.00053
Sn18 -0.00010 0.00058 0.00081
Sn19 0.00622 0.00616 0.00308
Sn20 -0.00128 -0.00130 -0.00344
Pb1 -0.00143 0.00030 0.00069
Pb2 -0.00120 -0.00043 -0.00053
Pb3 0.00014 -0.00090 0.00003
Pb4 0.00038 0.00009 -0.00077

Sn10 moved by -0.01500 -0.00001 0.00016; energy -178495.931284
C1 -0.00045 0.00130 0.00053
C2 -0.00153 0.00122 0.00232
C3 0.00125 0.00072 0.00069
C4 0.00071 -0.00145 -0.00173
O1 0.00080 -0.00150 -0.00132
O2 0.00042 -0.00111 -0.00156
O3 0.00005 0.00033 -0.00135
O4 -0.00032 -0.00031 -0.00063
O5 0.00022 -0.00048 -0.00026
O6 0.00075 -0.00054 -0.00040
O7 0.00000 -0.00022 -0.00037
O8 0.00132 -0.00048 0.00031
O9 -0.00049 0.00050 0.00066
O10 -0.00051 0.00031 -0.00060
O11 -0.00016 0.00048 0.00033
O12 0.00007 0.00009 0.00104
O13 -0.00021 0.00065 0.00088
O14 -0.00066 -0.00083 0.00037
O15 -0.00002 0.00030 -0.00046
O16 -0.00270 0.00058 0.00189
Sn1 -0.00109 0.00150 0.00181
Sn2 -0.00058 0.00000 -0.00034
Sn3 0.00063 0.00001 0.00033
Sn4 -0.00036 0.00024 0.00053
Sn5 -0.00275 0.00105 -0.00218
Sn6 0.00150 -0.00052 0.00041
Sn7 -0.01995 0.01823 -0.01599
Sn8 -0.00391 -0.00030 -0.00026
Sn9 -0.00004 -0.00038 -0.00122
Sn10 0.04965 0.00150 0.00253
Sn11 -0.00023 0.00084 0.00061
Sn12 0.00106 -0.00165 0.00027
Sn13 -0.00084 0.00008 -0.00027
Sn14 -0.00008 0.00086 0.00044
Sn15 -0.00056 -0.00009 0.00086
Sn16 -0.01676 -0.01655 0.01143
Sn17 -0.00140 0.00039 0.00044
Sn18 -0.00003 -0.00020 -0.00068
Sn19 -0.00654 -0.00687 -0.00330
Sn20 0.00160 0.00174 0.00354
Pb1 0.00201 0.00026 -0.00024
Pb2 0.00135 0.00042 0.00049
Pb3 -0.00071 0.00054 0.00022
Pb4 -0.00048 -0.00061 0.00016

Sn10 moved by 0.00027 0.01500 -0.00009; energy -178495.931202
C1 -0.00043 0.00110 0.00042
C2 -0.00152 0.00136 0.00218
C3 0.00200 0.00066 0.00076
C4 0.00059 -0.00215 -0.00188
O1 0.00082 -0.00155 -0.00114
O2 0.00042 -0.00124 -0.00102
O3 0.00008 0.00020 -0.00134
O4 -0.00062 -0.00061 -0.00092
O5 0.00081 -0.00103 0.00004
O6 0.00070 -0.00036 -0.00024
O7 0.00018 0.00070 0.00075
O8 0.00091 -0.00004 0.00002
O9 -0.00021 0.00096 0.00063
O10 -0.00054 0.00027 -0.00029
O11 0.00001 0.00099 0.00081
O12 -0.00015 0.00024 0.00108
O13 -0.00022 0.00093 0.00181
O14 -0.00062 -0.00035 -0.00098
O15 -0.00025 0.00029 -0.00015
O16 -0.00047 0.00095 0.00071
Sn1 -0.00073 -0.00143 0.00084
Sn2 -0.00031 0.00006 -0.00028
Sn3 -0.00021 0.00028 0.00056
Sn4 0.00006 0.00066 0.00057
Sn5 0.00203 -0.00143 -0.00180
Sn6 -0.00031 0.00190 -0.00073
Sn7 -0.01752 0.01903 -0.01752
Sn8 0.00062 0.00254 0.00007
Sn9 0.00016 0.00137 0.00023
Sn10 -0.00252 -0.05345 0.00940
Sn11 -0.00099 0.00042 0.00061
Sn12 -0.00069 0.00274 -0.00359
Sn13 0.00028 -0.00022 -0.00013
Sn14 -0.00004 0.00057 0.00028
Sn15 -0.00032 -0.00027 0.00053
Sn16 0.01312 0.00901 -0.00661
Sn17 0.00044 0.00070 0.00067
Sn18 -0.00065 0.00264 0.00120
Sn19 0.00874 0.01536 0.00666
Sn20 -0.00299 0.00135 0.01029
Pb1 0.00023 -0.00247 -0.00143
Pb2 -0.00016 -0.00166 0.00039
Pb3 0.00010 0.00253 -0.00065
Pb4 0.00020 -0.00154 -0.00089

Sn10 moved by -0.00027 -0.01500 0.00009; energy -178495.931127
C1 -0.00021 0.00204 0.00022
C2 -0.00138 0.00086 0.00203
C3 0.00069 0.00061 0.00058
C4 0.00082 -0.00128 -0.00186
O1 0.00068 -0.00140 -0.00116
O2 0.00038 -0.00134 -0.00152
O3 0.00001 0.00059 -0.00094
O4 -0.00012 -0.00004 -0.00025
O5 -0.00023 -0.00065 -0.00027
O6 0.00028 -0.00084 -0.00002
O7 -0.00024 -0.00079 -0.00011
O8 0.00023 -0.00083 0.00017
O9 -0.00049 0.00019 0.00077
O10 -0.00032 0.00029 -0.00042
O11 -0.00022 0.00035 0.00006
O12 0.00005 -0.00012 0.00132
O13 0.00003 0.00027 0.00053
O14 -0.00049 -0.00117 0.00112
O15 0.00028 0.00037 -0.00080
O16 0.00064 0.00046 -0.00050
Sn1 0.00104 0.00112 -0.00192
Sn2 -0.00041 0.00038 -0.00002
Sn3 0.00076 -0.00013 0.00018
Sn4 -0.00033 0.00006 0.00020
Sn5 -0.00215 0.00135 0.00141
Sn6 0.00028 -0.00187 0.00074
Sn7 0.01631 -0.01890 0.01693
Sn8 -0.00051 -0.00280 0.00000
Sn9 0.00040 -0.00156 -0.00065
Sn10 0.00337 0.05306 -0.00835
Sn11 0.00057 -0.00035 -0.00055
Sn12 -0.00031 -0.00234 0.00256
Sn13 0.00008 -0.00040 0.00029
Sn14 0.00001 0.00075 0.00027
Sn15 -0.00015 0.00003 0.00054
Sn16 -0.01270 -0.00848 0.00588
Sn17 -0.00073 -0.00083 -0.00070
Sn18 0.00056 -0.00224 -0.00108
Sn19 -0.00959 -0.01632 -0.00711
Sn20 0.00338 -0.00088 -0.01031
Pb1 0.00041 0.00304 0.00189
Pb2 0.00035 0.00161 -0.00039
Pb3 -0.00070 -0.00288 0.00085
Pb4 -0.00032 0.00103 0.00029

Sn10 moved by 0.00062 0.00333 0.01461; energy -178495.931031
C1 -0.00049 0.00146 0.00098
C2 -0.00139 0.00157 0.00185
C3 0.00083 0.00016 0.00046
C4 0.00047 -0.00211 0.00008
O1 0.00085 -0.00180 -0.00100
O2 0.00071 -0.00131 -0.00136
O3 0.00005 0.00011 -0.00114
O4 -0.00040 0.00049 -0.00013
O5 0.00027 -0.00063 0.00002
O6 0.00076 -0.00054 -0.00036
O7 -0.00097 -0.00031 0.00025
O8 0.00194 -0.00028 -0.00024
O9 -0.00048 0.00060 0.00048
O10 -0.00059 0.00065 -0.00081
O11 -0.00019 0.00000 -0.00072
O12 0.00034 0.00013 0.00066
O13 -0.00031 0.00095 0.00199
O14 -0.00061 -0.00083 0.00086
O15 0.00054 0.00026 -0.00088
O16 -0.00064 0.00075 0.00098
Sn1 -0.00290 0.00274 0.00137
Sn2 0.00015 0.00171 -0.00040
Sn3 0.00114 0.00046 0.00117
Sn4 -0.00014 0.00039 0.00062
Sn5 -0.00036 0.00000 -0.00140
Sn6 0.00066 0.00172 -0.00003
Sn7 0.01015 -0.01235 0.00904
Sn8 0.00106 -0.00064 -0.00074
Sn9 0.00068 0.00032 0.00432
Sn10 -0.00516 -0.00343 -0.07049
Sn11 -0.00019 0.00028 0.00184
Sn12 -0.00026 -0.00400 0.00121
Sn13 -0.00070 -0.00134 -0.00011
Sn14 -0.00024 0.00048 0.00037
Sn15 0.00023 -0.00013 0.00161
Sn16 -0.00996 -0.00607 0.00487
Sn17 -0.00029 -0.00141 0.00068
Sn18 -0.00159 0.00170 0.00187
Sn19 0.01105 0.01398 0.00684
Sn20 -0.00225 0.00763 0.03484
Pb1 -0.00110 0.00099 -0.00151
Pb2 -0.00005 -0.00027 0.00170
Pb3 -0.00023 -0.00099 -0.00115
Pb4 -0.00041 -0.00107 0.00143

Sn10 moved by -0.00062 -0.00333 -0.01461; energy -178495.931044
C1 -0.00016 0.00167 -0.00030
C2 -0.00153 0.00067 0.00238
C3 0.00187 0.00112 0.00089
C4 0.00091 -0.00140 -0.00368
O1 0.00065 -0.00118 -0.00131
O2 0.00010 -0.00127 -0.00119
O3 0.00005 0.00066 -0.00117
O4 -0.00035 -0.00114 -0.00106
O5 0.00031 -0.00104 -0.00025
O6 0.00024 -0.00065 0.00006
O7 0.00091 0.00020 0.00038
O8 -0.00073 -0.00056 0.00042
O9 -0.00021 0.00059 0.00090
O10 -0.00028 -0.00009 0.00007
O11 -0.00002 0.00133 0.00152
O12 -0.00042 -0.00001 0.00171
O13 0.00012 0.00030 0.00032
O14 -0.00052 -0.00068 -0.00072
O15 -0.00052 0.00039 -0.00012
O16 0.00081 0.00069 -0.00076
Sn1 0.00307 -0.00297 -0.00239
Sn2 -0.00084 -0.00121 0.00013
Sn3 -0.00060 -0.00033 -0.00042
Sn4 -0.00013 0.00033 0.00017
Sn5 0.00026 -0.00017 0.00103
Sn6 -0.00067 -0.00177 0.00009
Sn7 -0.01083 0.01220 -0.00891
Sn8 -0.00098 0.00043 0.00079
Sn9 -0.00009 -0.00057 -0.00480
Sn10 0.00537 0.00385 0.07197
Sn11 -0.00023 -0.00025 -0.00185
Sn12 -0.00070 0.00425 -0.00231
Sn13 0.00105 0.00067 0.00024
Sn14 0.00021 0.00086 0.00022
Sn15 -0.00070 -0.00009 -0.00049
Sn16 0.00999 0.00650 -0.00508
Sn17 0.00001 0.00130 -0.00070
Sn18 0.00152 -0.00133 -0.00172
Sn19 -0.01164 -0.01467 -0.00678
Sn20 0.00281 -0.00769 -0.03692
Pb1 0.00171 -0.00042 0.00200
Pb2 0.00025 0.00024 -0.00174
Pb3 -0.00033 0.00067 0.00136
Pb4 0.00030 0.00059 -0.00203

Sn11 moved by 0.01500 0.00001 -0.00016; energy -178495.931128
C1 -0.00037 0.00181 0.00060
C2 -0.00082 0.00074 0.00150
C3 0.00163 0.00082 0.00092
C4 0.00070 -0.00194 -0.00210
O1 0.00058 -0.00122 -0.00118
O2 0.00059 -0.00146 -0.00140
O3 0.00007 0.00075 0.00035
O4 -0.00034 -0.00011 -0.00006
O5 0.00007 -0.00094 0.00010
O6 0.00056 -0.00083 -0.00030
O7 0.00088 0.00056 0.00001
O8 0.00085 -0.00037 -0.00021
O9 -0.00032 0.00088 0.00083
O10 -0.00020 -0.00006 -0.00028
O11 -0.00005 0.00132 0.00089
O12 -0.00013 0.00020 0.00090
O13 -0.00016 0.00063 0.00126
O14 -0.00083 -0.00079 0.00029
O15 0.00016 0.00034 -0.00023
O16 0.00019 0.00103 -0.00010
Sn1 0.00006 -0.00017 -0.00051
Sn2 -0.00040 0.00031 -0.00009
Sn3 0.00160 -0.00102 0.00161
Sn4 -0.00164 0.00136 -0.00199
Sn5 0.00054 0.00038 -0.00008
Sn6 0.02066 -0.01894 -0.01414
Sn7 0.00174 -0.00177 0.00145
Sn8 0.01470 0.01686 0.01027
Sn9 0.00278 0.00074 0.00095
Sn10 0.00004 -0.00091 0.00008
Sn11 -0.05217 0.01159 -0.00191
Sn12 -0.00009 -0.00003 -0.00068
Sn13 -0.00029 -0.00066 0.00040
Sn14 0.00028 0.00047 0.00015
Sn15 -0.00004 0.00052 0.00037
Sn16 -0.00004 0.00140 -0.00055
Sn17 0.00773 -0.01092 0.00291
Sn18 -0.00228 -0.00041 0.00085
Sn19 0.00342 -0.00059 0.00092
Sn20 0.00022 0.00023 0.00039
Pb1 0.00117 -0.00015 0.00040
Pb2 -0.00145 0.00099 -0.00062
Pb3 0.00009 -0.00013 -0.00062
Pb4 0.00029 -0.00051 -0.00141

Sn11 moved by -0.01500 -0.00001 0.00016; energy -178495.931222
C1 -0.00027 0.00133 0.00004
C2 -0.00208 0.00148 0.00270
C3 0.00106 0.00045 0.00042
C4 0.00070 -0.00151 -0.00161
O1 0.00092 -0.00173 -0.00111
O2 0.00022 -0.00112 -0.00114
O3 0.00002 0.00004 -0.00262
O4 -0.00041 -0.00054 -0.00113
O5 0.00051 -0.00075 -0.00032
O6 0.00041 -0.00038 0.00005
O7 -0.00093 -0.00063 0.00063
O8 0.00030 -0.00048 0.00040
O9 -0.00038 0.00027 0.00057
O10 -0.00067 0.00062 -0.00044
O11 -0.00017 0.00001 -0.00004
O12 0.00003 -0.00008 0.00151
O13 -0.00003 0.00058 0.00106
O14 -0.00029 -0.00072 -0.00015
O15 -0.00013 0.00032 -0.00072
O16 -0.00003 0.00039 0.00031
Sn1 0.00023 -0.00011 -0.00057
Sn2 -0.00032 0.00014 -0.00021
Sn3 -0.00103 0.00118 -0.00091
Sn4 0.00132 -0.00063 0.00276
Sn5 -0.00062 -0.00051 -0.00028
Sn6 -0.02153 0.01982 0.01490
Sn7 -0.00227 0.00146 -0.00136
Sn8 -0.01431 -0.01650 -0.00988
Sn9 -0.00223 -0.00087 -0.00145
Sn10 -0.00003 0.00067 -0.00028
Sn11 0.05233 -0.01271 0.00082
Sn12 -0.00087 0.00041 -0.00044
Sn13 0.00065 0.00003 -0.00025
Sn14 -0.00031 0.00085 0.00040
Sn15 -0.00044 -0.00076 0.00071
Sn16 0.00000 -0.00102 0.00002
Sn17 -0.00799 0.01034 -0.00269
Sn18 0.00219 0.00082 -0.00069
Sn19 -0.00374 0.00024 -0.00092
Sn20 0.00021 0.00016 -0.00046
Pb1 -0.00058 0.00073 0.00009
Pb2 0.00167 -0.00102 0.00064
Pb3 -0.00066 -0.00021 0.00081
Pb4 -0.00042 -0.00004 0.00076

Sn11 moved by 0.00027 0.01500 -0.00009; energy -178495.931094
C1 -0.00041 0.00173 0.00055
C2 -0.00087 0.00081 0.00156
C3 0.00155 0.00084 0.00087
C4 0.00055 -0.00165 -0.00193
O1 0.00056 -0.00126 -0.00119
O2 0.00005 -0.00103 -0.00185
O3 -0.00024 0.00097 -0.00021
O4 -0.00046 -0.00035 -0.00092
O5 0.00029 -0.00078 0.00030
O6 0.00063 -0.00055 -0.00009
O7 0.00038 0.00066 -0.00012
O8 0.00061 -0.00026 0.00024
O9 -0.00014 0.00066 0.00083
O10 -0.00038 -0.00003 -0.00031
O11 -0.00013 0.00103 0.00064
O12 -0.00006 -0.00007 0.00099
O13 -0.00011 0.00061 0.00120
O14 -0.00065 -0.00071 0.00002
O15 -0.00017 0.00021 -0.00125
O16 0.00005 0.00085 0.00044
Sn1 0.00010 -0.00033 -0.00051
Sn2 -0.00019 0.00005 -0.00006
Sn3 -0.00209 -0.00017 -0.00050
Sn4 0.00286 -0.00064 -0.00287
Sn5 0.00087 -0.00137 -0.00101
Sn6 -0.01573 0.01054 0.00660
Sn7 -0.00097 0.00096 -0.00065
Sn8 0.01624 0.02519 0.01416
Sn9 -0.00105 -0.00125 0.00076
Sn10 -0.00080 0.00026 0.00010
Sn11 0.01044 -0.06665 -0.00489
Sn12 -0.00076 0.00011 -0.00057
Sn13 0.00059 -0.00019 -0.00008
Sn14 -0.00019 0.00116 0.00115
Sn15 0.00100 0.00067 0.00137
Sn16 0.00043 -0.00051 -0.00789
Sn17 -0.01461 0.02114 -0.00731
Sn18 0.00077 0.00195 -0.00034
Sn19 -0.00036 0.00257 -0.00029
Sn20 0.00221 0.00271 -0.00025
Pb1 0.00094 0.00169 0.00076
Pb2 -0.00001 -0.00325 0.00159
Pb3 -0.00008 -0.00043 -0.00036
Pb4 -0.00066 0.00410 0.00124

Sn11 moved by -0.00027 -0.01500 0.00009; energy -178495.931043
C1 -0.00023 0.00139 0.00007
C2 -0.00203 0.00143 0.00264
C3 0.00113 0.00046 0.00046
C4 0.00085 -0.00181 -0.00178
O1 0.00094 -0.00171 -0.00110
O2 0.00074 -0.00153 -0.00069
O3 0.00033 -0.00019 -0.00207
O4 -0.00028 -0.00031 -0.00025
O5 0.00028 -0.00091 -0.00051
O6 0.00035 -0.00065 -0.00017
O7 -0.00045 -0.00071 0.00078
O8 0.00054 -0.00058 -0.00004
O9 -0.00055 0.00050 0.00059
O10 -0.00048 0.00058 -0.00041
O11 -0.00008 0.00030 0.00022
O12 -0.00005 0.00020 0.00144
O13 -0.00008 0.00061 0.00112
O14 -0.00047 -0.00081 0.00012
O15 0.00019 0.00045 0.00029
O16 0.00011 0.00058 -0.00022
Sn1 0.00019 0.00003 -0.00056
Sn2 -0.00052 0.00039 -0.00023
Sn3 0.00259 0.00030 0.00120
Sn4 -0.00304 0.00131 0.00360
Sn5 -0.00095 0.00121 0.00063
Sn6 0.01527 -0.01042 -0.00627
Sn7 0.00045 -0.00130 0.00068
Sn8 -0.01530 -0.02447 -0.01350
Sn9 0.00161 0.00108 -0.00120
Sn10 0.00081 -0.00051 -0.00031
Sn11 -0.01203 0.06620 0.00358
Sn12 -0.00019 0.00026 -0.00057
Sn13 -0.00022 -0.00045 0.00021
Sn14 0.00016 0.00017 -0.00060
Sn15 -0.00150 -0.00091 -0.00031
Sn16 -0.00045 0.00090 0.00739
Sn17 0.01509 -0.02211 0.00784
Sn18 -0.00081 -0.00147 0.00051
Sn19 0.00002 -0.00292 0.00032
Sn20 -0.00186 -0.00229 0.00021
Pb1 -0.00033 -0.00110 -0.00030
Pb2 0.00014 0.00324 -0.00156
Pb3 -0.00047 0.00014 0.00055
Pb4 0.00060 -0.00460 -0.00186

Sn11 moved by 0.00062 0.00333 0.01461; energy -178495.931140
C1 -0.00023 -0.00034 -0.00086
C2 -0.00176 0.00234 0.00239
C3 0.00195 0.00164 0.00135
C4 0.00070 -0.00241 -0.00231
O1 0.00093 -0.00230 -0.00076
O2 0.00091 -0.00050 -0.00041
O3 0.00033 -0.00025 -0.00191
O4 -0.00029 -0.00060 -0.00005
O5 0.00049 -0.00098 0.00011
O6 0.00037 0.00011 0.00038
O7 -0.00027 -0.00009 0.00156
O8 0.00074 0.00067 -0.00078
O9 -0.00048 0.00102 0.00086
O10 -0.00061 -0.00057 -0.00017
O11 -0.00013 0.00157 0.00124
O12 0.00002 0.00029 0.00256
O13 -0.00017 0.00085 0.00129
O14 -0.00070 -0.00085 0.00000
O15 -0.00034 0.00033 -0.00078
O16 0.00081 0.00123 0.00019
Sn1 -0.00003 -0.00059 -0.00015
Sn2 0.00000 -0.00021 -0.00035
Sn3 0.00262 -0.00145 -0.00012
Sn4 -0.00286 -0.00063 0.00331
Sn5 0.00016 -0.00073 0.00325
Sn6 -0.01784 0.01004 0.00853
Sn7 0.00064 0.00171 0.00089
Sn8 0.01262 0.01935 0.01036
Sn9 0.00098 -0.00088 -0.00030
Sn10 -0.00072 0.00053 0.00169
Sn11 -0.00157 -0.01901 -0.05855
Sn12 -0.00085 0.00039 0.00001
Sn13 -0.00054 -0.00165 0.00026
Sn14 -0.00047 0.00116 0.00021
Sn15 0.00042 0.00086 -0.00001
Sn16 0.00051 -0.00289 0.02723
Sn17 0.00479 -0.00654 -0.00128
Sn18 0.00092 0.00023 0.00050
Sn19 -0.00024 0.00169 -0.00089
Sn20 -0.00151 -0.00196 0.00086
Pb1 0.00115 0.00090 0.00295
Pb2 0.00042 -0.00134 -0.00104
Pb3 -0.00014 -0.00018 0.00131
Pb4 -0.00071 0.00009 -0.00265

Sn11 moved by -0.00062 -0.00333 -0.01461; energy -178495.931081
C1 -0.00041 0.00352 0.00152
C2 -0.00111 -0.00012 0.00177
C3 0.00071 -0.00036 -0.00004
C4 0.00071 -0.00104 -0.00144
O1 0.00057 -0.00065 -0.00152
O2 -0.00011 -0.00213 -0.00212
O3 -0.00024 0.00105 -0.00032
O4 -0.00045 -0.00003 -0.00115
O5 0.00006 -0.00071 -0.00030
O6 0.00060 -0.00134 -0.00064
O7 0.00022 -0.00002 -0.00093
O8 0.00041 -0.00153 0.00099
O9 -0.00021 0.00014 0.00056
O10 -0.00024 0.00114 -0.00054
O11 -0.00008 -0.00022 -0.00036
O12 -0.00012 -0.00017 -0.00016
O13 -0.00002 0.00036 0.00105
O14 -0.00041 -0.00068 0.00018
O15 0.00036 0.00032 -0.00017
O16 -0.00067 0.00019 0.00003
Sn1 0.00032 0.00030 -0.00095
Sn2 -0.00071 0.00066 0.00003
Sn3 -0.00212 0.00163 0.00085
Sn4 0.00263 0.00144 -0.00264
Sn5 -0.00025 0.00059 -0.00362
Sn6 0.01745 -0.00986 -0.00857
Sn7 -0.00118 -0.00202 -0.00088
Sn8 -0.01217 -0.01905 -0.01028
Sn9 -0.00041 0.00067 -0.00013
Sn10 0.00074 -0.00076 -0.00190
Sn11 0.00119 0.01846 0.05745
Sn12 -0.00010 -0.00001 -0.00118
Sn13 0.00091 0.00104 -0.00014
Sn14 0.00046 0.00013 0.00032
Sn15 -0.00089 -0.00113 0.00108
Sn16 -0.00053 0.00293 -0.02618
Sn17 -0.00513 0.00654 0.00101
Sn18 -0.00103 0.00019 -0.00035
Sn19 -0.00005 -0.00203 0.00092
Sn20 0.00189 0.00234 -0.00096
Pb1 -0.00053 -0.00035 -0.00243
Pb2 -0.00024 0.00131 0.00104
Pb3 -0.00043 -0.00012 -0.00108
Pb4 0.00062 -0.00060 0.00207

Sn12 moved by 0.01500 0.00001 -0.00016; energy -178495.930601
C1 -0.00052 -0.00171 -0.00303
C2 0.02283 0.03044 -0.04505
C3 0.00097 -0.00571 0.00423
C4 0.00435 0.02779 -0.00458
O1 -0.00083 -0.01865 0.01058
O2 -0.00067 0.00029 0.00160
O3 -0.01013 0.00492 0.01832
O4 0.00153 0.00030 -0.00020
O5 0.00705 -0.00458 0.01353
O6 0.00039 0.00085 0.00251
O7 -0.00425 0.00035 -0.00042
O8 -0.00335 0.00294 0.00050
O9 -0.00082 -0.01094 -0.00385
O10 0.00024 0.00146 0.00102
O11 -0.00138 -0.01171 -0.00889
O12 -0.00068 0.00099 0.00454
O13 -0.00228 -0.00883 0.00807
O14 0.01067 0.00506 -0.01345
O15 -0.00345 -0.00090 0.00078
O16 0.06136 -0.05383 -0.00479
Sn1 -0.00124 -0.01390 -0.00119
Sn2 0.00650 0.00325 -0.00078
Sn3 0.00143 -0.00389 0.01132
Sn4 0.00189 -0.00131 -0.00875
Sn5 0.00108 -0.00009 0.00113
Sn6 0.00081 0.00032 0.00069
Sn7 -0.00110 -0.00076 0.00100
Sn8 -0.00072 0.00023 -0.00056
Sn9 0.00015 -0.00045 0.00055
Sn10 -0.00153 -0.00028 0.00024
Sn11 0.00018 -0.00028 -0.00032
Sn12 -0.12711 0.07066 0.01752
Sn13 0.03504 -0.01687 0.00102
Sn14 0.00067 0.00291 -0.00599
Sn15 0.00188 0.00286 0.00097
Sn16 0.00080 -0.00026 -0.00001
Sn17 -0.00059 -0.00001 -0.00003
Sn18 0.00011 -0.00017 -0.00042
Sn19 -0.00079 0.00012 0.00078
Sn20 0.00067 -0.00065 0.00034
Pb1 0.00086 0.00162 0.00343
Pb2 -0.00056 0.00039 -0.00018
Pb3 -0.00029 -0.00179 -0.00147
Pb4 0.00083 -0.00017 -0.00080

Sn12 moved by -0.01500 -0.00001 0.00016; energy -178495.930588
C1 -0.00010 0.00491 0.00367
C2 -0.02619 -0.02865 0.04960
C3 0.00127 0.00728 -0.00306
C4 -0.00292 -0.03140 0.00093
O1 0.00236 0.01585 -0.01299
O2 0.00146 -0.00293 -0.00416
O3 0.01030 -0.00408 -0.02070
O4 -0.00209 -0.00092 -0.00088
O5 -0.00904 0.00179 -0.01367
O6 0.00057 -0.00207 -0.00276
O7 0.00422 -0.00043 0.00109
O8 0.00439 -0.00387 -0.00030
O9 0.00038 0.01234 0.00551
O10 -0.00104 -0.00110 -0.00169
O11 0.00114 0.01312 0.00980
O12 0.00058 -0.00089 -0.00214
O13 0.00213 0.01009 -0.00581
O14 -0.01155 -0.00672 0.01380
O15 0.00349 0.00156 -0.00177
O16 -0.06370 0.05948 0.00484
Sn1 0.00157 0.01356 0.00009
Sn2 -0.00726 -0.00281 0.00052
Sn3 -0.00095 0.00398 -0.01070
Sn4 -0.00213 0.00203 0.00958
Sn5 -0.00114 -0.00008 -0.00150
Sn6 -0.00080 -0.00037 -0.00065
Sn7 0.00056 0.00044 -0.00097
Sn8 0.00078 -0.00042 0.00061
Sn9 0.00043 0.00023 -0.00097
Sn10 0.00149 -0.00002 -0.00035
Sn11 -0.00060 0.00032 0.00036
Sn12 0.13177 -0.07354 -0.01924
Sn13 -0.03504 0.01668 -0.00097
Sn14 -0.00066 -0.00160 0.00659
Sn15 -0.00240 -0.00308 0.00004
Sn16 -0.00082 0.00062 -0.00040
Sn17 0.00032 -0.00010 0.00001
Sn18 -0.00020 0.00056 0.00055
Sn19 0.00050 -0.00047 -0.00073
Sn20 -0.00030 0.00102 -0.00041
Pb1 -0.00023 -0.00108 -0.00296
Pb2 0.00074 -0.00043 0.00016
Pb3 -0.00031 0.00153 0.00175
Pb4 -0.00093 -0.00036 0.00018

Sn12 moved by 0.00027 0.01500 -0.00009; energy -178495.930560
C1 -0.00152 0.00436 0.00485
C2 0.01801 0.02253 -0.02700
C3 -0.02857 0.03387 -0.02006
C4 0.00582 0.02234 0.01088
O1 -0.00156 -0.01528 0.00346
O2 0.00240 -0.00135 -0.00554
O3 -0.00537 0.00433 0.01398
O4 0.01271 0.00084 0.01084
O5 -0.01004 -0.00154 0.00922
O6 0.00232 -0.00412 -0.00332
O7 -0.00162 0.00179 0.00013
O8 0.00804 -0.00373 -0.00085
O9 -0.00385 0.00514 -0.00073
O10 0.00388 -0.01642 0.00397
O11 0.00005 -0.00751 -0.00999
O12 0.00070 -0.00226 -0.00155
O13 -0.00464 -0.00838 0.00292
O14 0.01250 -0.01014 0.01093
O15 -0.00116 -0.00231 -0.00166
O16 -0.05673 0.08661 0.00659
Sn1 -0.00693 0.02882 0.00034
Sn2 0.00210 0.00956 0.00047
Sn3 -0.00107 -0.01315 0.00433
Sn4 0.00109 -0.00600 -0.00435
Sn5 -0.00032 -0.00092 -0.00010
Sn6 -0.00017 -0.00023 0.00007
Sn7 -0.00025 0.00032 -0.00027
Sn8 0.00021 -0.00005 0.00001
Sn9 0.00058 0.00033 -0.00060
Sn10 0.00175 0.00239 -0.00500
Sn11 -0.00043 -0.00005 0.00024
Sn12 0.07225 -0.13717 -0.00302
Sn13 -0.01946 -0.01190 0.00061
Sn14 0.00163 0.00819 -0.00368
Sn15 -0.00197 0.00837 -0.00206
Sn16 0.00000 0.00042 0.00037
Sn17 0.00001 -0.00010 0.00038
Sn18 0.00019 0.00023 0.00042
Sn19 -0.00015 -0.00105 -0.00019
Sn20 -0.00015 -0.00012 0.00001
Pb1 0.00069 0.00174 0.00191
Pb2 0.00017 0.00015 0.00048
Pb3 -0.00096 0.00205 0.00290
Pb4 -0.00016 -0.00060 -0.00041

Sn12 moved by -0.00027 -0.01500 0.00009; energy -178495.930574
C1 0.00086 -0.00124 -0.00419
C2 -0.02111 -0.02022 0.03116
C3 0.03126 -0.03270 0.02163
C4 -0.00433 -0.02598 -0.01422
O1 0.00311 0.01224 -0.00573
O2 -0.00157 -0.00122 0.00297
O3 0.00546 -0.00355 -0.01625
O4 -0.01348 -0.00149 -0.01202
O5 0.01024 -0.00039 -0.00936
O6 -0.00133 0.00291 0.00306
O7 0.00157 -0.00186 0.00053
O8 -0.00694 0.00299 0.00105
O9 0.00339 -0.00349 0.00255
O10 -0.00472 0.01695 -0.00473
O11 -0.00025 0.00898 0.01088
O12 -0.00080 0.00238 0.00396
O13 0.00441 0.00961 -0.00071
O14 -0.01359 0.00833 -0.01034
O15 0.00119 0.00296 0.00069
O16 0.05152 -0.07958 -0.00662
Sn1 0.00702 -0.02889 -0.00145
Sn2 -0.00278 -0.00910 -0.00077
Sn3 0.00159 0.01331 -0.00367
Sn4 -0.00136 0.00671 0.00510
Sn5 0.00027 0.00077 -0.00029
Sn6 0.00016 0.00017 -0.00003
Sn7 -0.00029 -0.00063 0.00029
Sn8 -0.00014 -0.00016 0.00005
Sn9 0.00000 -0.00054 0.00016
Sn10 -0.00177 -0.00260 0.00477
Sn11 0.00000 0.00010 -0.00021
Sn12 -0.06739 0.13184 0.00090
Sn13 0.01978 0.01120 -0.00046
Sn14 -0.00166 -0.00685 0.00426
Sn15 0.00150 -0.00862 0.00314
Sn16 -0.00002 -0.00007 -0.00079
Sn17 -0.00027 0.00000 -0.00039
Sn18 -0.00027 0.00017 -0.00028
Sn19 -0.00015 0.00073 0.00022
Sn20 0.00052 0.00052 -0.00009
Pb1 -0.00007 -0.00119 -0.00143
Pb2 0.00001 -0.00019 -0.00048
Pb3 0.00039 -0.00237 -0.00272
Pb4 0.00006 0.00008 -0.00021

Sn12 moved by 0.00062 0.00333 0.01461; energy -178495.930952
C1 -0.00050 0.00870 0.00520
C2 -0.00731 0.00495 -0.01578
C3 0.02677 -0.02687 0.01943
C4 0.00619 0.04310 -0.00055
O1 0.00154 -0.00515 0.00191
O2 0.00317 -0.00494 -0.00305
O3 -0.00120 0.00195 0.00744
O4 -0.00998 0.00001 -0.01240
O5 -0.00192 -0.00489 0.01590
O6 0.00164 -0.00215 0.00034
O7 -0.00335 -0.00109 -0.00401
O8 -0.00004 0.00256 0.00043
O9 -0.00403 -0.00728 0.01150
O10 -0.00569 0.01668 -0.00600
O11 -0.00093 -0.01390 -0.01399
O12 0.00005 -0.00202 -0.00366
O13 -0.00418 -0.01390 0.01226
O14 -0.01875 0.00338 0.01390
O15 -0.00141 -0.00065 -0.00004
O16 -0.01274 0.02363 0.01367
Sn1 -0.00351 0.00194 -0.00365
Sn2 0.00448 0.00420 -0.00483
Sn3 0.00525 0.00016 0.02615
Sn4 -0.00285 -0.00199 0.00639
Sn5 0.00093 -0.00064 0.00039
Sn6 -0.00019 0.00032 -0.00057
Sn7 0.00039 0.00033 -0.00102
Sn8 0.00058 -0.00027 -0.00043
Sn9 0.00023 0.00007 -0.00005
Sn10 -0.00047 -0.00255 0.00133
Sn11 -0.00035 0.00000 0.00064
Sn12 0.02712 -0.02947 -0.07848
Sn13 -0.00022 -0.00349 -0.00522
Sn14 -0.00180 0.00095 0.00180
Sn15 0.00424 0.00132 0.01002
Sn16 -0.00060 0.00008 -0.00144
Sn17 0.00014 -0.00028 -0.00058
Sn18 -0.00036 0.00045 0.00011
Sn19 0.00073 -0.00027 0.00046
Sn20 -0.00049 0.00095 -0.00110
Pb1 0.00054 0.00098 -0.00044
Pb2 0.00029 0.00089 0.00249
Pb3 -0.00104 0.00291 0.00128
Pb4 -0.00036 0.00127 0.00419

Sn12 moved by -0.00062 -0.00333 -0.01461; energy -178495.930984
C1 -0.00010 -0.00543 -0.00459
C2 0.00463 -0.00244 0.01929
C3 -0.02428 0.02810 -0.01792
C4 -0.00468 -0.04607 -0.00310
O1 -0.00005 0.00197 -0.00404
O2 -0.00233 0.00226 0.00052
O3 0.00122 -0.00104 -0.00940
O4 0.00930 -0.00059 0.01124
O5 0.00205 0.00299 -0.01586
O6 -0.00067 0.00091 -0.00053
O7 0.00324 0.00101 0.00468
O8 0.00110 -0.00329 -0.00023
O9 0.00402 0.00922 -0.00870
O10 0.00486 -0.01612 0.00525
O11 0.00069 0.01521 0.01483
O12 -0.00016 0.00209 0.00609
O13 0.00397 0.01495 -0.00979
O14 0.01740 -0.00588 -0.01211
O15 0.00141 0.00129 -0.00088
O16 0.01294 -0.02232 -0.01371
Sn1 0.00377 -0.00249 0.00253
Sn2 -0.00513 -0.00371 0.00450
Sn3 -0.00460 -0.00004 -0.02521
Sn4 0.00255 0.00263 -0.00568
Sn5 -0.00101 0.00050 -0.00078
Sn6 0.00020 -0.00038 0.00060
Sn7 -0.00096 -0.00066 0.00103
Sn8 -0.00054 0.00006 0.00048
Sn9 0.00034 -0.00029 -0.00040
Sn10 0.00043 0.00230 -0.00147
Sn11 -0.00007 0.00005 -0.00063
Sn12 -0.02850 0.03024 0.07401
Sn13 0.00091 0.00273 0.00540
Sn14 0.00178 0.00044 -0.00134
Sn15 -0.00470 -0.00152 -0.00898
Sn16 0.00060 0.00026 0.00102
Sn17 -0.00042 0.00018 0.00056
Sn18 0.00027 -0.00006 0.00001
Sn19 -0.00107 -0.00005 -0.00040
Sn20 0.00088 -0.00055 0.00104
Pb1 0.00009 -0.00042 0.00096
Pb2 -0.00011 -0.00095 -0.00254
Pb3 0.00049 -0.00328 -0.00101
Pb4 0.00027 -0.00178 -0.00483

Sn13 moved by 0.01500 0.00001 -0.00016; energy -178495.930377
C1 -0.00025 0.00989 0.00772
C2 -0.00892 -0.00459 0.01590
C3 0.00518 -0.00106 0.00274
C4 0.00722 0.00246 -0.01091
O1 0.00196 0.00173 -0.00601
O2 0.00243 -0.00216 -0.00690
O3 0.00578 -0.00294 -0.00526
O4 -0.00197 -0.00121 -0.00211
O5 0.01488 -0.00244 -0.00336
O6 0.00146 -0.00470 -0.00295
O7 0.00154 -0.00044 0.00001
O8 0.02455 0.01774 -0.00126
O9 -0.00527 -0.00297 -0.00175
O10 -0.00144 0.00132 -0.00124
O11 -0.00011 0.00028 0.00308
O12 0.00107 -0.00303 -0.00422
O13 -0.00533 0.00047 0.00456
O14 -0.00257 0.00081 -0.00303
O15 0.00176 0.00100 -0.00032
O16 0.07797 0.01294 0.00481
Sn1 0.01039 0.04343 -0.00174
Sn2 -0.00142 -0.00781 -0.00116
Sn3 0.00102 0.00106 0.00089
Sn4 -0.00310 -0.00236 0.00513
Sn5 -0.00047 0.00180 -0.01044
Sn6 -0.00003 0.00003 0.00040
Sn7 -0.00084 -0.00044 -0.00035
Sn8 0.00053 -0.00029 0.00016
Sn9 0.00051 0.00003 -0.00061
Sn10 0.00102 -0.00004 -0.00106
Sn11 -0.00069 0.00043 -0.00082
Sn12 0.03484 -0.02023 0.00203
Sn13 -0.16077 -0.03786 0.01375
Sn14 -0.00185 0.00239 0.00254
Sn15 -0.00006 -0.00123 0.00166
Sn16 0.00065 -0.00064 0.00095
Sn17 0.00049 -0.00067 0.00084
Sn18 0.00019 0.00098 0.00085
Sn19 -0.00014 -0.00048 -0.00156
Sn20 -0.00032 -0.00038 0.00018
Pb1 -0.00008 0.00000 -0.00099
Pb2 0.00131 -0.00034 -0.00001
Pb3 -0.00034 -0.00043 -0.00124
Pb4 -0.00077 -0.00005 0.00097

Sn13 moved by -0.01500 -0.00001 0.00016; energy -178495.930413
C1 -0.00040 -0.00673 -0.00703
C2 0.00600 0.00687 -0.01167
C3 -0.00245 0.00230 -0.00138
C4 -0.00589 -0.00584 0.00743
O1 -0.00047 -0.00468 0.00369
O2 -0.00153 -0.00042 0.00433
O3 -0.00572 0.00373 0.00297
O4 0.00122 0.00058 0.00092
O5 -0.01397 0.00044 0.00315
O6 -0.00044 0.00344 0.00267
O7 -0.00162 0.00036 0.00062
O8 -0.02358 -0.01883 0.00148
O9 0.00457 0.00412 0.00311
O10 0.00057 -0.00074 0.00052
O11 -0.00011 0.00101 -0.00235
O12 -0.00118 0.00315 0.00661
O13 0.00519 0.00066 -0.00228
O14 0.00144 -0.00229 0.00314
O15 -0.00176 -0.00034 -0.00061
O16 -0.06881 -0.01006 -0.00469
Sn1 -0.01006 -0.04302 0.00061
Sn2 0.00092 0.00829 0.00079
Sn3 -0.00045 -0.00094 -0.00007
Sn4 0.00281 0.00305 -0.00435
Sn5 0.00029 -0.00189 0.01029
Sn6 0.00004 -0.00008 -0.00034
Sn7 0.00027 0.00010 0.00037
Sn8 -0.00047 0.00009 -0.00011
Sn9 0.00006 -0.00025 0.00018
Sn10 -0.00102 -0.00019 0.00085
Sn11 0.00028 -0.00039 0.00083
Sn12 -0.03528 0.02026 -0.00320
Sn13 0.15126 0.03593 -0.01375
Sn14 0.00180 -0.00105 -0.00196
Sn15 -0.00038 0.00103 -0.00055
Sn16 -0.00064 0.00097 -0.00136
Sn17 -0.00076 0.00057 -0.00090
Sn18 -0.00028 -0.00060 -0.00073
Sn19 -0.00016 0.00013 0.00160
Sn20 0.00070 0.00077 -0.00025
Pb1 0.00070 0.00054 0.00147
Pb2 -0.00113 0.00030 0.00000
Pb3 -0.00023 0.00012 0.00145
Pb4 0.00068 -0.00046 -0.00157

Sn13 moved by 0.00027 0.01500 -0.00009; energy -178495.930529
C1 -0.00073 -0.00399 0.00985
C2 0.00423 0.04337 -0.02690
C3 0.00007 0.00707 0.00020
C4 -0.00311 -0.01304 0.00842
O1 -0.00297 -0.02656 0.00468
O2 0.00080 0.00603 -0.00431
O3 -0.00034 -0.00404 0.01314
O4 -0.00033 -0.00198 0.00013
O5 0.00677 -0.01411 0.01256
O6 -0.00033 0.00034 -0.00805
O7 -0.00117 0.00165 0.00111
O8 0.00984 0.06377 0.00081
O9 -0.00014 0.00737 0.00017
O10 0.00073 -0.00357 -0.00156
O11 0.00025 0.00161 -0.00356
O12 0.00103 0.00005 -0.00194
O13 0.00206 0.00701 -0.00508
O14 0.00300 -0.00324 0.00215
O15 -0.00095 -0.00362 -0.00944
O16 0.01124 0.03031 -0.00065
Sn1 0.04622 0.01961 -0.00121
Sn2 -0.01798 0.02798 0.01230
Sn3 0.00132 -0.00172 0.00090
Sn4 -0.00253 -0.00507 -0.00823
Sn5 0.00051 0.00084 -0.00060
Sn6 0.00013 -0.00042 0.00059
Sn7 -0.00045 -0.00040 -0.00021
Sn8 0.00030 -0.00060 0.00041
Sn9 0.00033 0.00022 -0.00078
Sn10 -0.00040 -0.00002 -0.00115
Sn11 -0.00058 0.00016 -0.00140
Sn12 -0.01653 -0.01127 -0.00043
Sn13 -0.04012 -0.13950 0.00340
Sn14 0.00141 0.00971 -0.00055
Sn15 -0.00171 0.00184 0.00408
Sn16 0.00007 0.00018 -0.00241
Sn17 -0.00052 0.00047 0.00137
Sn18 -0.00010 0.00088 0.00133
Sn19 -0.00009 -0.00031 0.00068
Sn20 0.00048 0.00060 -0.00003
Pb1 0.00093 0.00268 0.00082
Pb2 0.00054 -0.00009 0.00040
Pb3 -0.00089 0.00052 -0.00108
Pb4 -0.00029 -0.00072 0.00002

Sn13 moved by -0.00027 -0.01500 0.00009; energy -178495.930569
C1 0.00006 0.00689 -0.00914
C2 -0.00712 -0.04190 0.03162
C3 0.00263 -0.00579 0.00115
C4 0.00450 0.00948 -0.01211
O1 0.00448 0.02387 -0.00708
O2 0.00004 -0.00854 0.00183
O3 0.00045 0.00482 -0.01571
O4 -0.00042 0.00132 -0.00134
O5 -0.00620 0.01221 -0.01292
O6 0.00127 -0.00147 0.00771
O7 0.00112 -0.00176 -0.00047
O8 -0.00791 -0.05630 -0.00062
O9 -0.00053 -0.00617 0.00123
O10 -0.00161 0.00413 0.00081
O11 -0.00046 -0.00026 0.00442
O12 -0.00113 0.00014 0.00435
O13 -0.00227 -0.00567 0.00737
O14 -0.00416 0.00172 -0.00201
O15 0.00102 0.00426 0.00836
O16 -0.01121 -0.02896 0.00084
Sn1 -0.04511 -0.01970 0.00007
Sn2 0.01701 -0.02712 -0.01251
Sn3 -0.00079 0.00189 -0.00015
Sn4 0.00228 0.00591 0.00915
Sn5 -0.00055 -0.00095 0.00039
Sn6 -0.00012 0.00038 -0.00054
Sn7 -0.00009 0.00007 0.00023
Sn8 -0.00024 0.00040 -0.00035
Sn9 0.00025 -0.00044 0.00035
Sn10 0.00038 -0.00021 0.00095
Sn11 0.00016 -0.00011 0.00142
Sn12 0.01576 0.01196 -0.00075
Sn13 0.03902 0.13034 -0.00350
Sn14 -0.00140 -0.00844 0.00126
Sn15 0.00121 -0.00209 -0.00293
Sn16 -0.00008 0.00015 0.00201
Sn17 0.00025 -0.00060 -0.00138
Sn18 -0.00001 -0.00050 -0.00121
Sn19 -0.00021 -0.00002 -0.00067
Sn20 -0.00012 -0.00021 -0.00005
Pb1 -0.00030 -0.00214 -0.00039
Pb2 -0.00035 0.00004 -0.00040
Pb3 0.00032 -0.00082 0.00128
Pb4 0.00019 0.00021 -0.00061

Sn13 moved by 0.00062 0.00333 0.01461; energy -178495.931142
C1 0.00354 0.02771 0.01443
C2 0.00670 -0.00199 -0.01194
C3 0.00189 0.00084 0.00139
C4 -0.00292 -0.00241 0.00375
O1 -0.00133 -0.00245 0.00121
O2 -0.00554 -0.00701 -0.01335
O3 -0.00213 0.00320 0.00225
O4 -0.00034 -0.00082 -0.00204
O5 -0.00157 -0.00131 0.00962
O6 -0.00157 -0.00785 0.00009
O7 0.00200 -0.00057 -0.00481
O8 0.00212 0.01345 0.01088
O9 -0.00001 0.00226 -0.00002
O10 -0.00088 0.00007 -0.00165
O11 -0.00036 -0.00029 -0.00305
O12 0.00252 -0.00792 -0.00914
O13 0.00196 0.00062 0.00003
O14 -0.00107 -0.00073 0.00038
O15 0.00136 -0.00196 -0.00299
O16 0.00215 0.00547 0.00994
Sn1 0.01182 0.00656 -0.01016
Sn2 -0.00434 0.00909 -0.00031
Sn3 -0.00060 -0.00124 0.00460
Sn4 -0.00109 -0.00862 0.01416
Sn5 -0.00569 0.00237 0.03348
Sn6 0.00073 0.00079 0.00054
Sn7 -0.00097 -0.00039 -0.00004
Sn8 -0.00053 -0.00111 -0.00071
Sn9 -0.00026 -0.00045 -0.00013
Sn10 0.00031 -0.00031 -0.00051
Sn11 0.00000 -0.00007 -0.00013
Sn12 -0.00190 -0.00262 -0.00592
Sn13 -0.00129 -0.02863 -0.04984
Sn14 -0.00008 0.00507 0.00260
Sn15 -0.00097 0.00148 0.00620
Sn16 0.00071 -0.00009 -0.00097
Sn17 -0.00062 -0.00144 0.00163
Sn18 0.00042 -0.00086 -0.00109
Sn19 -0.00081 -0.00022 -0.00033
Sn20 0.00010 -0.00023 -0.00099
Pb1 0.00002 0.00132 -0.00123
Pb2 0.00012 -0.00011 0.00133
Pb3 -0.00029 0.00019 -0.00171
Pb4 -0.00131 0.00121 0.00447

Sn13 moved by -0.00062 -0.00333 -0.01461; energy -178495.931147
C1 -0.00402 -0.02396 -0.01355
C2 -0.00960 0.00431 0.01602
C3 0.00078 0.00046 -0.00006
C4 0.00429 -0.00102 -0.00756
O1 0.00282 -0.00051 -0.00346
O2 0.00627 0.00430 0.01065
O3 0.00224 -0.00244 -0.00439
O4 -0.00039 0.00018 0.00087
O5 0.00205 -0.00037 -0.00987
O6 0.00248 0.00647 -0.00025
O7 -0.00201 0.00050 0.00541
O8 -0.00103 -0.01443 -0.01092
O9 -0.00071 -0.00110 0.00147
O10 0.00002 0.00048 0.00095
O11 0.00015 0.00164 0.00395
O12 -0.00260 0.00787 0.01142
O13 -0.00216 0.00059 0.00236
O14 -0.00005 -0.00080 -0.00020
O15 -0.00131 0.00259 0.00206
O16 -0.00251 -0.00418 -0.00986
Sn1 -0.01165 -0.00705 0.00892
Sn2 0.00365 -0.00867 -0.00010
Sn3 0.00112 0.00136 -0.00389
Sn4 0.00079 0.00912 -0.01321
Sn5 0.00602 -0.00251 -0.03595
Sn6 -0.00073 -0.00086 -0.00049
Sn7 0.00043 0.00006 0.00004
Sn8 0.00061 0.00092 0.00076
Sn9 0.00084 0.00024 -0.00031
Sn10 -0.00032 0.00007 0.00031
Sn11 -0.00043 0.00013 0.00012
Sn12 0.00084 0.00310 0.00475
Sn13 0.00211 0.02830 0.05243
Sn14 0.00003 -0.00365 -0.00206
Sn15 0.00049 -0.00170 -0.00512
Sn16 -0.00073 0.00043 0.00057
Sn17 0.00036 0.00132 -0.00165
Sn18 -0.00053 0.00125 0.00122
Sn19 0.00052 -0.00011 0.00032
Sn20 0.00027 0.00063 0.00092
Pb1 0.00061 -0.00079 0.00173
Pb2 0.00008 0.00006 -0.00134
Pb3 -0.00028 -0.00049 0.00195
Pb4 0.00120 -0.00172 -0.00504

Sn14 moved by 0.01500 0.00001 -0.00016; energy -178495.930570
C1 -0.01580 -0.01401 0.01801
C2 -0.00719 0.00483 0.00723
C3 0.01569 0.02109 0.00321
C4 0.00310 0.00236 -0.00270
O1 0.01309 -0.00372 -0.00079
O2 0.00243 0.00910 -0.00303
O3 0.00517 0.00162 -0.00147
O4 -0.00922 -0.00562 -0.00576
O5 -0.00019 -0.00079 -0.00181
O6 0.01818 -0.01062 -0.01237
O7 0.00149 -0.00059 0.00035
O8 0.00708 -0.00453 -0.00199
O9 -0.00077 -0.00298 0.00077
O10 -0.01486 -0.00505 -0.00523
O11 -0.00526 -0.00336 -0.00022
O12 0.01025 0.00182 -0.00637
O13 -0.00417 -0.00276 0.00157
O14 -0.00233 -0.00621 0.00246
O15 0.06905 0.03152 0.03298
O16 0.00090 0.00172 0.00104
Sn1 -0.00183 -0.00217 -0.01138
Sn2 0.00837 0.00493 0.02858
Sn3 0.00124 0.00215 0.00014
Sn4 -0.00509 -0.00165 -0.00089
Sn5 -0.00003 -0.00006 -0.00034
Sn6 -0.00016 -0.00001 -0.00019
Sn7 -0.00040 0.00016 0.00009
Sn8 0.00018 -0.00007 -0.00013
Sn9 0.00124 -0.00016 0.00054
Sn10 0.00005 -0.00014 -0.00034
Sn11 0.00008 -0.00017 -0.00042
Sn12 0.00020 0.00189 -0.00287
Sn13 -0.00166 0.00112 -0.00024
Sn14 -0.13176 -0.01807 -0.02559
Sn15 0.04375 -0.00175 -0.01422
Sn16 0.00026 0.00014 -0.00014
Sn17 -0.00017 -0.00028 0.00025
Sn18 0.00005 -0.00008 -0.00006
Sn19 -0.00036 -0.00019 -0.00008
Sn20 0.00003 0.00034 -0.00035
Pb1 -0.00001 0.00012 0.00058
Pb2 0.00025 -0.00012 0.00044
Pb3 -0.00002 -0.00039 0.00086
Pb4 -0.00083 0.00065 -0.00019

Sn14 moved by -0.01500 -0.00001 0.00016; energy -178495.930529
C1 0.01515 0.01759 -0.01726
C2 0.00428 -0.00296 -0.00289
C3 -0.01284 -0.01905 -0.00194
C4 -0.00171 -0.00584 -0.00111
O1 -0.01167 0.00075 -0.00114
O2 -0.00169 -0.01189 0.00043
O3 -0.00515 -0.00069 -0.00081
O4 0.00841 0.00472 0.00445
O5 0.00085 -0.00076 0.00152
O6 -0.01711 0.00892 0.01181
O7 -0.00160 0.00049 0.00031
O8 -0.00599 0.00371 0.00218
O9 0.00009 0.00416 0.00066
O10 0.01383 0.00533 0.00438
O11 0.00503 0.00474 0.00113
O12 -0.01031 -0.00178 0.00881
O13 0.00397 0.00396 0.00078
O14 0.00133 0.00445 -0.00217
O15 -0.07678 -0.03398 -0.03720
O16 -0.00073 -0.00033 -0.00085
Sn1 0.00206 0.00189 0.01043
Sn2 -0.00909 -0.00457 -0.02912
Sn3 -0.00068 -0.00190 0.00064
Sn4 0.00483 0.00231 0.00158
Sn5 -0.00002 -0.00009 -0.00006
Sn6 0.00017 -0.00004 0.00025
Sn7 -0.00014 -0.00049 -0.00006
Sn8 -0.00013 -0.00013 0.00018
Sn9 -0.00067 -0.00006 -0.00096
Sn10 -0.00008 -0.00009 0.00012
Sn11 -0.00051 0.00021 0.00047
Sn12 -0.00122 -0.00145 0.00165
Sn13 0.00204 -0.00179 0.00042
Sn14 0.13996 0.02319 0.02924
Sn15 -0.04452 0.00125 0.01566
Sn16 -0.00028 0.00021 -0.00027
Sn17 -0.00011 0.00017 -0.00027
Sn18 -0.00014 0.00048 0.00019
Sn19 0.00005 -0.00014 0.00010
Sn20 0.00034 0.00005 0.00029
Pb1 0.00064 0.00044 -0.00009
Pb2 -0.00008 0.00008 -0.00045
Pb3 -0.00055 0.00009 -0.00066
Pb4 0.00078 -0.00116 -0.00046

Sn14 moved by 0.00027 0.01500 -0.00009; energy -178495.930440
C1 0.00023 0.08819 0.01147
C2 0.00335 0.02907 -0.03444
C3 0.01140 -0.00175 0.00275
C4 -0.00056 0.00357 0.00212
O1 0.00486 0.00646 0.00354
O2 -0.00576 -0.03689 -0.00710
O3 -0.00184 -0.01264 -0.00122
O4 -0.00148 -0.00001 -0.00432
O5 -0.00617 -0.01058 0.01069
O6 -0.00928 0.03324 0.01638
O7 0.00050 -0.00359 0.00075
O8 -0.00360 -0.00257 -0.00408
O9 -0.00036 -0.00276 0.00001
O10 -0.00911 0.00606 0.00025
O11 0.00204 -0.00174 -0.00033
O12 0.00155 -0.00279 0.00878
O13 0.00099 0.00100 -0.00081
O14 -0.00626 -0.00197 0.00173
O15 0.02804 0.03032 0.01520
O16 0.00100 -0.00473 -0.00317
Sn1 -0.00326 -0.00347 0.02280
Sn2 0.00032 -0.00756 0.00724
Sn3 -0.00022 0.00487 0.00071
Sn4 0.00197 0.03188 0.00762
Sn5 0.00001 0.00002 -0.00040
Sn6 -0.00010 -0.00026 -0.00045
Sn7 -0.00044 -0.00040 -0.00060
Sn8 0.00023 0.00011 0.00020
Sn9 0.00106 -0.00057 0.00106
Sn10 -0.00021 -0.00020 -0.00028
Sn11 -0.00039 0.00051 0.00043
Sn12 0.00180 0.00771 -0.00217
Sn13 0.00187 0.00878 0.00236
Sn14 -0.02367 -0.15014 -0.04137
Sn15 0.00772 -0.00842 -0.00429
Sn16 0.00021 -0.00002 -0.00031
Sn17 0.00006 -0.00071 0.00010
Sn18 0.00013 -0.00017 0.00045
Sn19 -0.00026 -0.00005 0.00031
Sn20 -0.00005 0.00037 -0.00011
Pb1 0.00011 -0.00016 -0.00052
Pb2 -0.00155 0.00078 -0.00267
Pb3 -0.00011 -0.00047 0.00028
Pb4 0.00526 0.00168 -0.00864

Sn14 moved by -0.00027 -0.01500 0.00009; energy -178495.930385
C1 -0.00043 -0.08690 -0.01150
C2 -0.00598 -0.02755 0.03771
C3 -0.00860 0.00266 -0.00139
C4 0.00198 -0.00695 -0.00587
O1 -0.00347 -0.00892 -0.00621
O2 0.00653 0.03440 0.00464
O3 0.00176 0.01351 -0.00079
O4 0.00075 -0.00052 0.00317
O5 0.00673 0.00911 -0.01087
O6 0.01166 -0.03803 -0.01859
O7 -0.00048 0.00348 -0.00012
O8 0.00480 0.00165 0.00429
O9 -0.00034 0.00387 0.00141
O10 0.00829 -0.00528 -0.00098
O11 -0.00230 0.00301 0.00119
O12 -0.00173 0.00175 -0.00608
O13 -0.00121 0.00016 0.00314
O14 0.00500 0.00056 -0.00159
O15 -0.02884 -0.02959 -0.01650
O16 -0.00084 0.00613 0.00339
Sn1 0.00357 0.00325 -0.02397
Sn2 -0.00097 0.00813 -0.00732
Sn3 0.00074 -0.00475 -0.00002
Sn4 -0.00229 -0.03079 -0.00661
Sn5 -0.00007 -0.00017 0.00000
Sn6 0.00010 0.00020 0.00049
Sn7 -0.00010 0.00009 0.00062
Sn8 -0.00017 -0.00030 -0.00015
Sn9 -0.00051 0.00034 -0.00154
Sn10 0.00019 -0.00003 0.00006
Sn11 -0.00003 -0.00047 -0.00040
Sn12 -0.00276 -0.00733 0.00101
Sn13 -0.00151 -0.00939 -0.00227
Sn14 0.02260 0.15729 0.04536
Sn15 -0.00805 0.00827 0.00522
Sn16 -0.00023 0.00037 -0.00009
Sn17 -0.00033 0.00060 -0.00013
Sn18 -0.00021 0.00056 -0.00032
Sn19 -0.00005 -0.00028 -0.00029
Sn20 0.00042 0.00002 0.00004
Pb1 0.00051 0.00072 0.00102
Pb2 0.00174 -0.00082 0.00268
Pb3 -0.00045 0.00015 -0.00006
Pb4 -0.00541 -0.00219 0.00811

Sn14 moved by 0.00062 0.00333 0.01461; energy -178495.930324
C1 0.01971 0.03587 -0.05438
C2 0.00604 -0.06141 0.00559
C3 0.00103 0.00098 -0.00095
C4 0.00036 0.00226 -0.00401
O1 -0.00192 0.01489 0.05198
O2 -0.00463 -0.01295 0.01033
O3 -0.00478 0.01592 0.01763
O4 0.00020 0.00145 0.00105
O5 0.00457 0.01764 -0.01088
O6 -0.01395 0.01555 0.04424
O7 0.00346 -0.00042 0.00179
O8 -0.00054 -0.00517 -0.00409
O9 -0.00035 -0.00174 0.00245
O10 -0.00632 0.00054 0.00715
O11 -0.00037 -0.00086 0.00321
O12 -0.00598 0.01535 0.02461
O13 -0.00098 -0.00228 0.00330
O14 0.00137 0.00113 0.00187
O15 0.03491 0.02184 0.04023
O16 -0.00009 -0.00303 -0.00109
Sn1 -0.00742 0.01149 0.01845
Sn2 0.01957 0.00690 0.01377
Sn3 -0.00005 0.00061 -0.00330
Sn4 -0.00493 0.00779 -0.01132
Sn5 0.00015 0.00029 -0.00085
Sn6 -0.00037 0.00030 -0.00129
Sn7 -0.00055 -0.00065 -0.00079
Sn8 0.00012 -0.00006 -0.00062
Sn9 0.00219 -0.00058 0.00094
Sn10 -0.00020 -0.00013 -0.00007
Sn11 -0.00035 0.00098 -0.00017
Sn12 -0.00605 -0.00185 0.00173
Sn13 0.00272 0.00083 0.00306
Sn14 -0.03803 -0.07616 -0.15002
Sn15 0.00206 -0.00341 -0.01208
Sn16 0.00020 -0.00085 -0.00078
Sn17 0.00016 -0.00063 0.00125
Sn18 0.00017 -0.00033 -0.00038
Sn19 -0.00018 0.00010 -0.00055
Sn20 -0.00021 0.00037 -0.00067
Pb1 0.00050 0.00100 0.00263
Pb2 0.00054 -0.00028 -0.00055
Pb3 -0.00019 -0.00052 0.00154
Pb4 -0.00155 -0.00080 -0.00004

Sn14 moved by -0.00062 -0.00333 -0.01461; energy -178495.930283
C1 -0.02036 -0.03222 0.05534
C2 -0.00909 0.06402 -0.00131
C3 0.00159 0.00003 0.00224
C4 0.00104 -0.00564 0.00038
O1 0.00322 -0.01647 -0.05878
O2 0.00537 0.01009 -0.01292
O3 0.00491 -0.01512 -0.02019
O4 -0.00093 -0.00198 -0.00210
O5 -0.00389 -0.01931 0.01061
O6 0.01583 -0.01907 -0.04568
O7 -0.00350 0.00033 -0.00108
O8 0.00173 0.00432 0.00430
O9 -0.00034 0.00286 -0.00104
O10 0.00566 0.00016 -0.00790
O11 0.00014 0.00212 -0.00238
O12 0.00596 -0.01551 -0.02204
O13 0.00078 0.00349 -0.00105
O14 -0.00250 -0.00254 -0.00183
O15 -0.03649 -0.02165 -0.04150
O16 0.00024 0.00447 0.00126
Sn1 0.00784 -0.01199 -0.01958
Sn2 -0.02063 -0.00648 -0.01399
Sn3 0.00058 -0.00051 0.00394
Sn4 0.00466 -0.00721 0.01190
Sn5 -0.00021 -0.00044 0.00046
Sn6 0.00035 -0.00034 0.00131
Sn7 0.00000 0.00032 0.00081
Sn8 -0.00004 -0.00013 0.00068
Sn9 -0.00161 0.00034 -0.00142
Sn10 0.00018 -0.00010 -0.00014
Sn11 -0.00005 -0.00093 0.00016
Sn12 0.00510 0.00219 -0.00277
Sn13 -0.00234 -0.00149 -0.00284
Sn14 0.03873 0.07891 0.15705
Sn15 -0.00234 0.00324 0.01286
Sn16 -0.00022 0.00117 0.00036
Sn17 -0.00042 0.00051 -0.00126
Sn18 -0.00025 0.00070 0.00052
Sn19 -0.00013 -0.00043 0.00058
Sn20 0.00057 0.00002 0.00060
Pb1 0.00013 -0.00043 -0.00212
Pb2 -0.00037 0.00024 0.00050
Pb3 -0.00038 0.00020 -0.00130
Pb4 0.00149 0.00028 -0.00069

Sn15 moved by 0.01500 0.00001 -0.00016; energy -178495.930422
C1 0.00394 -0.00014 -0.00433
C2 0.00018 0.00567 0.00096
C3 -0.00323 -0.04785 0.00414
C4 0.00036 0.00367 0.02135
O1 -0.00255 -0.00548 0.00158
O2 0.00033 0.00008 -0.00024
O3 -0.00076 -0.00130 -0.00137
O4 0.01129 0.00982 0.00402
O5 -0.00120 -0.00272 0.00118
O6 -0.00556 0.00127 0.00173
O7 0.00253 0.00072 0.00064
O8 -0.00259 0.00223 0.00278
O9 -0.00331 -0.00549 -0.00444
O10 0.03222 0.00148 0.03341
O11 0.01275 0.01415 0.00238
O12 -0.00368 0.00225 0.00230
O13 0.00482 0.00559 -0.00803
O14 -0.00715 0.01431 -0.00373
O15 0.07237 -0.00873 -0.07311
O16 -0.00122 0.00182 0.00016
Sn1 0.00394 -0.00024 -0.00020
Sn2 -0.00891 -0.00315 -0.02009
Sn3 -0.00087 0.00066 -0.00367
Sn4 0.00008 0.00055 0.00114
Sn5 0.00021 -0.00025 -0.00027
Sn6 0.00001 -0.00037 -0.00010
Sn7 0.00005 -0.00070 -0.00079
Sn8 0.00011 -0.00024 0.00011
Sn9 0.00123 -0.00077 -0.00187
Sn10 0.00032 -0.00020 0.00036
Sn11 -0.00001 0.00126 0.00041
Sn12 0.00173 -0.00152 0.00424
Sn13 0.00032 -0.00181 -0.00040
Sn14 0.04448 0.00787 -0.00095
Sn15 -0.15256 0.00959 0.03914
Sn16 -0.00017 0.00072 0.00002
Sn17 0.00004 -0.00012 -0.00002
Sn18 -0.00024 0.00004 0.00027
Sn19 0.00010 -0.00010 0.00002
Sn20 0.00015 -0.00033 0.00001
Pb1 0.00044 0.00022 -0.00009
Pb2 0.00067 0.00047 -0.00097
Pb3 -0.00046 -0.00008 -0.00036
Pb4 -0.00017 -0.00286 0.00260

Sn15 moved by -0.01500 -0.00001 0.00016; energy -178495.930448
C1 -0.00456 0.00317 0.00490
C2 -0.00305 -0.00340 0.00322
C3 0.00605 0.04917 -0.00286
C4 0.00102 -0.00703 -0.02472
O1 0.00407 0.00252 -0.00383
O2 0.00048 -0.00260 -0.00227
O3 0.00085 0.00207 -0.00089
O4 -0.01207 -0.01046 -0.00518
O5 0.00175 0.00102 -0.00138
O6 0.00656 -0.00245 -0.00195
O7 -0.00254 -0.00081 0.00003
O8 0.00375 -0.00310 -0.00259
O9 0.00260 0.00650 0.00575
O10 -0.03426 0.00023 -0.03604
O11 -0.01275 -0.01305 -0.00171
O12 0.00356 -0.00210 0.00013
O13 -0.00497 -0.00432 0.01022
O14 0.00597 -0.01573 0.00384
O15 -0.06823 0.00913 0.06675
O16 0.00137 -0.00039 0.00006
Sn1 -0.00363 -0.00005 -0.00092
Sn2 0.00813 0.00357 0.01981
Sn3 0.00141 -0.00049 0.00431
Sn4 -0.00037 0.00016 -0.00036
Sn5 -0.00027 0.00010 -0.00014
Sn6 -0.00001 0.00032 0.00016
Sn7 -0.00059 0.00038 0.00083
Sn8 -0.00004 0.00005 -0.00004
Sn9 -0.00069 0.00059 0.00150
Sn10 -0.00034 -0.00003 -0.00059
Sn11 -0.00042 -0.00121 -0.00037
Sn12 -0.00265 0.00190 -0.00533
Sn13 0.00003 0.00119 0.00054
Sn14 -0.04408 -0.00641 0.00126
Sn15 0.14848 -0.01079 -0.03045
Sn16 0.00014 -0.00037 -0.00043
Sn17 -0.00030 0.00001 0.00002
Sn18 0.00015 0.00035 -0.00014
Sn19 -0.00040 -0.00024 0.00000
Sn20 0.00023 0.00072 -0.00011
Pb1 0.00019 0.00033 0.00057
Pb2 -0.00047 -0.00052 0.00096
Pb3 -0.00011 -0.00023 0.00057
Pb4 0.00004 0.00232 -0.00318

Sn15 moved by 0.00027 0.01500 -0.00009; energy -178495.930763
C1 0.00080 0.00333 0.00176
C2 -0.00219 0.00035 -0.00108
C3 -0.03874 0.03222 -0.03552
C4 0.00105 0.03195 0.06465
O1 0.00316 -0.00003 -0.00057
O2 0.00019 -0.00288 -0.00118
O3 -0.00116 -0.00004 -0.00057
O4 0.01081 -0.02200 -0.00221
O5 0.00019 -0.00200 0.00186
O6 -0.00249 0.00195 -0.00077
O7 0.00108 -0.00507 0.00149
O8 -0.00031 0.00011 0.00034
O9 -0.00431 -0.02856 -0.01140
O10 -0.00737 0.01583 -0.01268
O11 0.01551 0.03674 0.00411
O12 0.00014 0.00092 0.00121
O13 0.00353 0.00801 -0.02309
O14 0.01490 -0.01340 0.01197
O15 0.00147 0.01563 0.00251
O16 -0.00017 0.00008 -0.00104
Sn1 0.00280 -0.00173 0.00103
Sn2 -0.00375 -0.01021 0.00018
Sn3 -0.00108 0.03557 0.00004
Sn4 -0.00036 0.00447 0.00159
Sn5 0.00002 0.00025 -0.00070
Sn6 -0.00013 0.00018 -0.00021
Sn7 -0.00052 0.00023 0.00003
Sn8 -0.00002 0.00014 0.00023
Sn9 -0.00084 -0.00029 0.00253
Sn10 -0.00003 -0.00027 -0.00010
Sn11 0.00045 0.00083 0.00085
Sn12 0.00250 0.00861 -0.00116
Sn13 -0.00094 0.00165 0.00126
Sn14 -0.00076 -0.00756 -0.00112
Sn15 0.00896 -0.10676 0.00495
Sn16 -0.00013 0.00004 -0.00003
Sn17 0.00017 -0.00049 0.00010
Sn18 0.00009 -0.00032 -0.00031
Sn19 -0.00030 -0.00048 -0.00031
Sn20 0.00008 0.00028 -0.00145
Pb1 0.00026 0.00007 0.00000
Pb2 0.00023 0.00056 -0.00164
Pb3 -0.00024 0.00010 0.00028
Pb4 -0.00254 0.00198 -0.00588

Sn15 moved by -0.00027 -0.01500 0.00009; energy -178495.930739
C1 -0.00143 -0.00011 -0.00112
C2 -0.00069 0.00176 0.00526
C3 0.04026 -0.03127 0.03582
C4 0.00021 -0.03595 -0.06886
O1 -0.00164 -0.00283 -0.00177
O2 0.00060 0.00025 -0.00136
O3 0.00122 0.00086 -0.00168
O4 -0.01117 0.02162 0.00107
O5 0.00039 0.00034 -0.00208
O6 0.00352 -0.00321 0.00052
O7 -0.00121 0.00499 -0.00089
O8 0.00150 -0.00103 -0.00018
O9 0.00365 0.02974 0.01277
O10 0.00606 -0.01470 0.01145
O11 -0.01737 -0.03998 -0.00576
O12 -0.00022 -0.00084 0.00120
O13 -0.00378 -0.00688 0.02568
O14 -0.01583 0.01200 -0.01168
O15 -0.00204 -0.01497 -0.00299
O16 0.00034 0.00132 0.00125
Sn1 -0.00255 0.00147 -0.00209
Sn2 0.00308 0.01075 -0.00019
Sn3 0.00155 -0.03524 0.00080
Sn4 0.00016 -0.00377 -0.00083
Sn5 -0.00009 -0.00040 0.00029
Sn6 0.00013 -0.00025 0.00026
Sn7 -0.00002 -0.00054 -0.00001
Sn8 0.00009 -0.00034 -0.00016
Sn9 0.00140 0.00005 -0.00299
Sn10 0.00001 0.00003 -0.00014
Sn11 -0.00086 -0.00077 -0.00080
Sn12 -0.00348 -0.00824 -0.00004
Sn13 0.00131 -0.00225 -0.00112
Sn14 0.00052 0.00879 0.00168
Sn15 -0.00586 0.11101 -0.00051
Sn16 0.00010 0.00032 -0.00038
Sn17 -0.00044 0.00037 -0.00012
Sn18 -0.00017 0.00069 0.00046
Sn19 0.00000 0.00015 0.00033
Sn20 0.00029 0.00011 0.00137
Pb1 0.00036 0.00048 0.00049
Pb2 -0.00006 -0.00060 0.00166
Pb3 -0.00032 -0.00042 -0.00005
Pb4 0.00250 -0.00250 0.00535

Sn15 moved by 0.00062 0.00333 0.01461; energy -178495.930085
C1 0.00163 0.00802 -0.00438
C2 -0.00061 -0.00605 0.00587
C3 -0.00513 -0.04879 -0.00383
C4 0.00549 0.03447 0.03430
O1 0.00309 0.00388 -0.00300
O2 -0.00103 -0.00561 -0.00128
O3 0.00076 0.00387 -0.00050
O4 0.00828 0.00627 0.01562
O5 0.00076 0.00147 -0.00394
O6 -0.00096 -0.00392 0.00058
O7 0.00190 -0.00036 0.00491
O8 0.00461 -0.00690 -0.00311
O9 -0.00355 -0.01777 -0.00422
O10 0.02465 0.00496 0.04890
O11 0.00852 0.01943 0.02159
O12 0.00098 -0.00209 0.00560
O13 0.00003 -0.00030 -0.01391
O14 -0.00310 0.01603 -0.00806
O15 -0.04863 0.01295 0.08097
O16 -0.00086 -0.00030 -0.00207
Sn1 0.00083 0.00040 0.00717
Sn2 -0.01208 -0.00115 0.03514
Sn3 -0.00066 0.00851 -0.00992
Sn4 0.00042 0.00110 -0.00481
Sn5 0.00041 0.00106 -0.00044
Sn6 0.00001 0.00059 -0.00086
Sn7 0.00063 -0.00055 -0.00011
Sn8 0.00032 -0.00085 -0.00239
Sn9 -0.00277 0.00129 0.00107
Sn10 -0.00030 -0.00015 0.00099
Sn11 -0.00026 0.00105 -0.00055
Sn12 0.00084 -0.00052 0.00962
Sn13 0.00108 0.00350 0.00519
Sn14 -0.01330 -0.00536 -0.01090
Sn15 0.02647 -0.02242 -0.19716
Sn16 -0.00001 -0.00092 -0.00103
Sn17 0.00057 -0.00014 -0.00022
Sn18 -0.00136 0.00093 0.00080
Sn19 0.00022 0.00075 -0.00115
Sn20 -0.00060 -0.00035 0.00387
Pb1 -0.00050 0.00088 0.00230
Pb2 -0.00002 -0.00098 -0.00272
Pb3 -0.00008 -0.00033 0.00224
Pb4 0.00334 -0.00558 -0.00624

Sn15 moved by -0.00062 -0.00333 -0.01461; energy -178495.930043
C1 -0.00225 -0.00480 0.00507
C2 -0.00226 0.00818 -0.00160
C3 0.00804 0.04969 0.00533
C4 -0.00430 -0.03841 -0.03750
O1 -0.00158 -0.00675 0.00062
O2 0.00181 0.00295 -0.00128
O3 -0.00066 -0.00303 -0.00178
O4 -0.00911 -0.00655 -0.01678
O5 -0.00018 -0.00311 0.00365
O6 0.00196 0.00266 -0.00087
O7 -0.00193 0.00029 -0.00419
O8 -0.00346 0.00601 0.00325
O9 0.00285 0.01875 0.00544
O10 -0.02727 -0.00290 -0.05152
O11 -0.00938 -0.02035 -0.02190
O12 -0.00105 0.00217 -0.00318
O13 -0.00020 0.00168 0.01608
O14 0.00178 -0.01731 0.00810
O15 0.05342 -0.01230 -0.08607
O16 0.00099 0.00173 0.00225
Sn1 -0.00056 -0.00067 -0.00817
Sn2 0.01168 0.00166 -0.03564
Sn3 0.00120 -0.00843 0.01049
Sn4 -0.00069 -0.00039 0.00551
Sn5 -0.00047 -0.00120 0.00006
Sn6 -0.00001 -0.00064 0.00089
Sn7 -0.00115 0.00024 0.00017
Sn8 -0.00022 0.00063 0.00247
Sn9 0.00334 -0.00154 -0.00166
Sn10 0.00028 -0.00008 -0.00118
Sn11 -0.00021 -0.00104 0.00051
Sn12 -0.00178 0.00084 -0.01061
Sn13 -0.00069 -0.00411 -0.00498
Sn14 0.01308 0.00663 0.01153
Sn15 -0.02921 0.02332 0.20576
Sn16 -0.00002 0.00126 0.00061
Sn17 -0.00081 0.00002 0.00019
Sn18 0.00125 -0.00056 -0.00062
Sn19 -0.00052 -0.00107 0.00117
Sn20 0.00096 0.00072 -0.00386
Pb1 0.00110 -0.00033 -0.00176
Pb2 0.00021 0.00095 0.00262
Pb3 -0.00048 0.00002 -0.00196
Pb4 -0.00349 0.00517 0.00528

Sn16 moved by 0.01500 0.00001 -0.00016; energy -178495.931302
C1 -0.00040 0.00192 0.00065
C2 -0.00137 0.00080 0.00201
C3 0.00095 0.00088 0.00060
C4 0.00068 -0.00174 -0.00165
O1 0.00068 -0.00128 -0.00116
O2 0.00021 -0.00127 -0.00159
O3 -0.00013 0.00066 -0.00118
O4 0.00000 -0.00029 -0.00048
O5 -0.00006 -0.00054 -0.00032
O6 0.00051 -0.00061 -0.00033
O7 0.00020 -0.00024 0.00093
O8 0.00036 -0.00099 -0.00009
O9 -0.00008 0.00084 0.00047
O10 -0.00030 0.00012 -0.00040
O11 0.00000 0.00094 0.00038
O12 -0.00010 0.00007 0.00078
O13 0.00004 0.00075 0.00112
O14 -0.00048 -0.00109 0.00053
O15 0.00010 0.00030 -0.00096
O16 -0.00091 0.00078 0.00013
Sn1 0.00087 0.00006 -0.00032
Sn2 -0.00074 0.00025 0.00011
Sn3 -0.00089 0.00051 0.00041
Sn4 0.00054 -0.00008 0.00060
Sn5 0.00456 -0.01084 0.00760
Sn6 0.00061 0.00076 0.00134
Sn7 0.01049 -0.00073 -0.00091
Sn8 0.00088 0.00140 -0.00024
Sn9 0.00168 0.00023 -0.00064
Sn10 0.01668 0.01206 -0.01374
Sn11 -0.00021 0.00052 0.00018
Sn12 0.00032 0.00017 -0.00120
Sn13 0.00083 -0.00022 0.00077
Sn14 0.00026 0.00087 0.00045
Sn15 -0.00039 -0.00023 0.00059
Sn16 -0.04880 -0.01325 0.00774
Sn17 0.00358 -0.00518 -0.01065
Sn18 -0.00189 0.00109 -0.00129
Sn19 0.00233 0.00126 0.00069
Sn20 0.00146 0.00249 0.00435
Pb1 0.00791 0.01239 0.00739
Pb2 0.00474 0.00021 -0.00030
Pb3 -0.00211 -0.00250 -0.00236
Pb4 -0.00257 -0.00125 -0.00006

Sn16 moved by -0.01500 -0.00001 0.00016; energy -178495.931098
C1 -0.00024 0.00123 0.00000
C2 -0.00153 0.00143 0.00221
C3 0.00174 0.00039 0.00074
C4 0.00072 -0.00172 -0.00206
O1 0.00082 -0.00168 -0.00114
O2 0.00059 -0.00133 -0.00094
O3 0.00022 0.00012 -0.00109
O4 -0.00074 -0.00035 -0.00070
O5 0.00063 -0.00115 0.00010
O6 0.00047 -0.00060 0.00006
O7 -0.00027 0.00014 -0.00028
O8 0.00080 0.00014 0.00029
O9 -0.00061 0.00032 0.00094
O10 -0.00056 0.00044 -0.00032
O11 -0.00021 0.00040 0.00048
O12 0.00000 0.00005 0.00162
O13 -0.00023 0.00047 0.00120
O14 -0.00064 -0.00042 -0.00038
O15 -0.00008 0.00035 0.00000
O16 0.00107 0.00063 0.00010
Sn1 -0.00058 -0.00037 -0.00076
Sn2 0.00003 0.00020 -0.00040
Sn3 0.00143 -0.00036 0.00031
Sn4 -0.00081 0.00080 0.00017
Sn5 -0.00459 0.01047 -0.00792
Sn6 -0.00063 -0.00072 -0.00137
Sn7 -0.01082 0.00028 0.00091
Sn8 -0.00086 -0.00157 0.00024
Sn9 -0.00111 -0.00047 0.00015
Sn10 -0.01747 -0.01314 0.01405
Sn11 -0.00019 -0.00052 -0.00006
Sn12 -0.00128 0.00021 0.00006
Sn13 -0.00046 -0.00040 -0.00063
Sn14 -0.00029 0.00045 0.00012
Sn15 -0.00008 0.00000 0.00049
Sn16 0.04930 0.01455 -0.00873
Sn17 -0.00383 0.00484 0.01042
Sn18 0.00174 -0.00067 0.00140
Sn19 -0.00263 -0.00158 -0.00063
Sn20 -0.00108 -0.00218 -0.00445
Pb1 -0.00718 -0.01138 -0.00670
Pb2 -0.00459 -0.00023 0.00035
Pb3 0.00154 0.00223 0.00261
Pb4 0.00250 0.00072 -0.00053

Sn16 moved by 0.00027 0.01500 -0.00009; energy -178495.931073
C1 -0.00038 0.00082 -0.00019
C2 -0.00116 0.00197 0.00148
C3 0.00146 0.00170 0.00080
C4 0.00078 -0.00179 -0.00272
O1 0.00083 -0.00199 -0.00064
O2 0.00048 -0.00055 -0.00117
O3 -0.00002 0.00016 -0.00071
O4 -0.00036 -0.00071 -0.00080
O5 0.00058 -0.00101 0.00074
O6 0.00050 -0.00021 0.00016
O7 -0.00033 0.00142 0.00028
O8 0.00067 0.00047 0.00001
O9 -0.00045 0.00073 0.00108
O10 -0.00039 -0.00057 0.00036
O11 -0.00020 0.00128 0.00124
O12 -0.00013 0.00034 0.00152
O13 -0.00018 0.00050 0.00162
O14 -0.00028 -0.00118 0.00012
O15 -0.00012 0.00041 -0.00001
O16 0.00044 0.00071 0.00029
Sn1 0.00015 -0.00038 -0.00068
Sn2 -0.00024 0.00003 -0.00043
Sn3 0.00056 -0.00028 0.00041
Sn4 0.00000 0.00049 0.00060
Sn5 -0.00985 0.02032 -0.01184
Sn6 -0.00111 -0.00064 -0.00019
Sn7 -0.00188 -0.00477 -0.00012
Sn8 0.00202 0.00012 -0.00070
Sn9 0.00013 0.00084 -0.00180
Sn10 0.01715 0.00845 -0.00936
Sn11 0.00100 -0.00068 -0.00300
Sn12 -0.00091 0.00043 -0.00071
Sn13 -0.00061 -0.00028 -0.00015
Sn14 -0.00005 0.00047 -0.00071
Sn15 0.00029 -0.00027 -0.00057
Sn16 -0.01527 -0.06186 -0.00576
Sn17 -0.00529 0.01002 0.01575
Sn18 -0.00033 0.00486 0.00156
Sn19 -0.00002 -0.00185 0.00129
Sn20 0.00302 0.00086 0.00406
Pb1 0.01103 0.01644 0.01067
Pb2 0.00080 0.00482 -0.00117
Pb3 -0.00106 0.00185 0.00208
Pb4 -0.00128 -0.00144 -0.00278

Sn16 moved by -0.00027 -0.01500 0.00009; energy -178495.931117
C1 -0.00026 0.00232 0.00083
C2 -0.00173 0.00027 0.00271
C3 0.00121 -0.00042 0.00053
C4 0.00063 -0.00167 -0.00101
O1 0.00067 -0.00097 -0.00165
O2 0.00032 -0.00204 -0.00138
O3 0.00011 0.00063 -0.00156
O4 -0.00037 0.00007 -0.00036
O5 -0.00001 -0.00067 -0.00093
O6 0.00048 -0.00100 -0.00042
O7 0.00028 -0.00153 0.00034
O8 0.00048 -0.00133 0.00019
O9 -0.00025 0.00043 0.00034
O10 -0.00047 0.00113 -0.00107
O11 -0.00002 0.00007 -0.00037
O12 0.00003 -0.00022 0.00088
O13 0.00000 0.00071 0.00070
O14 -0.00084 -0.00034 0.00003
O15 0.00014 0.00025 -0.00094
O16 -0.00029 0.00071 -0.00008
Sn1 0.00014 0.00010 -0.00040
Sn2 -0.00048 0.00042 0.00013
Sn3 0.00000 0.00042 0.00031
Sn4 -0.00028 0.00022 0.00017
Sn5 0.01045 -0.02148 0.01181
Sn6 0.00108 0.00065 0.00019
Sn7 0.00131 0.00440 0.00016
Sn8 -0.00197 -0.00038 0.00075
Sn9 0.00046 -0.00107 0.00141
Sn10 -0.01764 -0.00884 0.00937
Sn11 -0.00136 0.00070 0.00306
Sn12 -0.00005 -0.00006 -0.00044
Sn13 0.00100 -0.00036 0.00030
Sn14 0.00003 0.00085 0.00126
Sn15 -0.00076 0.00004 0.00162
Sn16 0.01436 0.06332 0.00468
Sn17 0.00528 -0.01042 -0.01613
Sn18 0.00023 -0.00449 -0.00144
Sn19 -0.00029 0.00154 -0.00126
Sn20 -0.00277 -0.00059 -0.00420
Pb1 -0.00984 -0.01534 -0.00981
Pb2 -0.00064 -0.00482 0.00121
Pb3 0.00047 -0.00216 -0.00182
Pb4 0.00120 0.00092 0.00222

Sn16 moved by 0.00062 0.00333 0.01461; energy -178495.931036
C1 -0.00032 0.00137 0.00014
C2 -0.00062 0.00182 0.00055
C3 0.00091 0.00183 0.00049
C4 0.00072 -0.00214 -0.00255
O1 0.00067 -0.00190 -0.00057
O2 0.00038 -0.00112 -0.00111
O3 -0.00018 0.00070 0.00009
O4 -0.00027 -0.00057 -0.00068
O5 -0.00043 -0.00124 0.00138
O6 0.00040 -0.00052 0.00009
O7 0.00003 0.00136 0.00151
O8 0.00034 0.00000 -0.00032
O9 -0.00014 0.00105 0.00113
O10 -0.00031 -0.00055 0.00027
O11 0.00003 0.00125 0.00121
O12 -0.00035 0.00007 0.00115
O13 -0.00014 0.00079 0.00134
O14 -0.00029 -0.00153 0.00092
O15 -0.00016 0.00032 0.00000
O16 -0.00103 0.00137 0.00114
Sn1 0.00103 -0.00094 -0.00101
Sn2 -0.00059 0.00065 0.00023
Sn3 -0.00039 -0.00017 0.00040
Sn4 -0.00019 -0.00029 0.00108
Sn5 0.00084 -0.00146 -0.00107
Sn6 0.00294 -0.00213 0.00050
Sn7 0.00026 -0.00121 0.00031
Sn8 -0.00079 -0.00101 0.00166
Sn9 0.00070 0.00124 0.00024
Sn10 -0.00712 -0.00359 0.00407
Sn11 0.00009 -0.00722 0.02698
Sn12 -0.00036 0.00079 -0.00198
Sn13 0.00116 -0.00249 -0.00025
Sn14 0.00005 0.00053 -0.00046
Sn15 0.00008 0.00001 -0.00057
Sn16 0.00197 -0.01994 -0.06277
Sn17 -0.01103 0.01531 0.01477
Sn18 0.00003 0.00343 0.00168
Sn19 -0.00005 -0.00197 0.00013
Sn20 0.00377 0.00400 0.00250
Pb1 0.00908 0.01238 0.00782
Pb2 0.00044 0.00124 -0.00084
Pb3 -0.00140 0.00156 0.00161
Pb4 0.00024 -0.00109 -0.00125

Sn16 moved by -0.00062 -0.00333 -0.01461; energy -178495.931100
C1 -0.00033 0.00175 0.00049
C2 -0.00229 0.00041 0.00368
C3 0.00178 -0.00055 0.00085
C4 0.00068 -0.00132 -0.00113
O1 0.00082 -0.00106 -0.00175
O2 0.00041 -0.00143 -0.00145
O3 0.00027 0.00008 -0.00240
O4 -0.00048 -0.00007 -0.00049
O5 0.00101 -0.00044 -0.00161
O6 0.00058 -0.00069 -0.00037
O7 -0.00011 -0.00141 -0.00089
O8 0.00081 -0.00087 0.00051
O9 -0.00055 0.00010 0.00027
O10 -0.00054 0.00112 -0.00100
O11 -0.00024 0.00008 -0.00037
O12 0.00025 0.00005 0.00126
O13 -0.00004 0.00043 0.00096
O14 -0.00083 0.00002 -0.00079
O15 0.00017 0.00034 -0.00097
O16 0.00118 0.00007 -0.00095
Sn1 -0.00073 0.00066 -0.00004
Sn2 -0.00014 -0.00018 -0.00047
Sn3 0.00096 0.00030 0.00034
Sn4 -0.00009 0.00096 -0.00024
Sn5 -0.00094 0.00145 0.00058
Sn6 -0.00298 0.00211 -0.00040
Sn7 -0.00078 0.00089 -0.00031
Sn8 0.00088 0.00079 -0.00161
Sn9 -0.00017 -0.00148 -0.00066
Sn10 0.00709 0.00334 -0.00435
Sn11 -0.00049 0.00763 -0.02849
Sn12 -0.00059 -0.00044 0.00086
Sn13 -0.00078 0.00184 0.00044
Sn14 -0.00007 0.00082 0.00106
Sn15 -0.00056 -0.00023 0.00165
Sn16 -0.00255 0.02009 0.06443
Sn17 0.01125 -0.01602 -0.01525
Sn18 -0.00017 -0.00304 -0.00153
Sn19 -0.00025 0.00160 -0.00010
Sn20 -0.00348 -0.00369 -0.00261
Pb1 -0.00816 -0.01144 -0.00728
Pb2 -0.00033 -0.00126 0.00084
Pb3 0.00082 -0.00186 -0.00142
Pb4 -0.00028 0.00057 0.00064

Sn17 moved by 0.01500 0.00001 -0.00016; energy -178495.931103
C1 -0.00035 0.00133 0.00008
C2 -0.00151 0.00119 0.00219
C3 0.00141 0.00039 0.00057
C4 0.00069 -0.00177 -0.00174
O1 0.00074 -0.00162 -0.00125
O2 0.00036 -0.00107 -0.00133
O3 -0.00004 0.00029 -0.00134
O4 -0.00051 -0.00028 -0.00046
O5 0.00048 -0.00071 -0.00007
O6 0.00062 -0.00062 -0.00038
O7 -0.00056 0.00154 0.00117
O8 0.00087 -0.00035 0.00005
O9 -0.00036 0.00045 0.00076
O10 -0.00040 0.00053 -0.00058
O11 -0.00007 0.00046 0.00025
O12 0.00005 0.00001 0.00118
O13 -0.00023 0.00057 0.00106
O14 -0.00054 -0.00056 -0.00021
O15 0.00008 0.00038 -0.00045
O16 0.00060 0.00107 0.00069
Sn1 -0.00019 -0.00054 -0.00008
Sn2 -0.00043 0.00030 -0.00027
Sn3 0.00012 -0.00033 0.00006
Sn4 0.00042 -0.00016 0.00083
Sn5 -0.00133 0.00057 -0.00181
Sn6 0.00138 -0.00004 0.00082
Sn7 0.00041 -0.00027 0.00188
Sn8 -0.00049 0.00043 -0.00104
Sn9 0.01584 0.01227 -0.01082
Sn10 0.00129 0.00046 -0.00044
Sn11 0.00767 -0.01465 0.00811
Sn12 -0.00092 0.00034 -0.00029
Sn13 0.00079 -0.00073 -0.00039
Sn14 -0.00004 0.00086 0.00053
Sn15 -0.00006 0.00019 0.00117
Sn16 0.00366 -0.00530 -0.01056
Sn17 -0.04489 -0.00022 0.01091
Sn18 0.00183 0.00208 -0.00100
Sn19 0.00062 0.00069 0.00186
Sn20 0.00924 0.00014 0.00007
Pb1 -0.00308 -0.00013 0.00023
Pb2 -0.00275 -0.00301 -0.00252
Pb3 0.00368 0.00059 -0.00015
Pb4 0.00594 0.00523 0.00264

Sn17 moved by -0.01500 -0.00001 0.00016; energy -178495.931367
C1 -0.00029 0.00182 0.00056
C2 -0.00138 0.00104 0.00201
C3 0.00127 0.00089 0.00076
C4 0.00071 -0.00168 -0.00198
O1 0.00076 -0.00134 -0.00105
O2 0.00044 -0.00152 -0.00121
O3 0.00013 0.00051 -0.00094
O4 -0.00023 -0.00036 -0.00072
O5 0.00009 -0.00098 -0.00014
O6 0.00036 -0.00060 0.00013
O7 0.00050 -0.00157 -0.00046
O8 0.00028 -0.00052 0.00014
O9 -0.00033 0.00070 0.00066
O10 -0.00046 0.00003 -0.00013
O11 -0.00014 0.00088 0.00061
O12 -0.00016 0.00010 0.00124
O13 0.00004 0.00064 0.00127
O14 -0.00057 -0.00096 0.00036
O15 -0.00006 0.00027 -0.00049
O16 -0.00045 0.00035 -0.00047
Sn1 0.00049 0.00026 -0.00101
Sn2 -0.00030 0.00015 -0.00004
Sn3 0.00040 0.00045 0.00066
Sn4 -0.00066 0.00087 -0.00007
Sn5 0.00123 -0.00066 0.00132
Sn6 -0.00142 -0.00006 -0.00081
Sn7 -0.00091 -0.00001 -0.00185
Sn8 0.00061 -0.00068 0.00110
Sn9 -0.01445 -0.01168 0.00997
Sn10 -0.00127 -0.00065 0.00025
Sn11 -0.00817 0.01503 -0.00818
Sn12 -0.00002 0.00004 -0.00085
Sn13 -0.00042 0.00010 0.00053
Sn14 0.00002 0.00047 0.00005
Sn15 -0.00042 -0.00042 -0.00010
Sn16 -0.00374 0.00586 0.01037
Sn17 0.04429 -0.00100 -0.01047
Sn18 -0.00188 -0.00178 0.00121
Sn19 -0.00091 -0.00107 -0.00179
Sn20 -0.00924 0.00036 -0.00010
Pb1 0.00364 0.00071 0.00025
Pb2 0.00290 0.00290 0.00246
Pb3 -0.00419 -0.00091 0.00033
Pb4 -0.00605 -0.00599 -0.00344

Sn17 moved by 0.00027 0.01500 -0.00009; energy -178495.931117
C1 -0.00039 0.00171 0.00070
C2 -0.00129 0.00123 0.00179
C3 0.00098 0.00044 0.00047
C4 0.00083 -0.00172 -0.00230
O1 0.00083 -0.00151 -0.00083
O2 0.00060 -0.00170 -0.00093
O3 0.00013 0.00031 -0.00055
O4 -0.00012 0.00001 -0.00026
O5 0.00030 -0.00104 -0.00002
O6 0.00055 -0.00036 -0.00013
O7 -0.00054 0.00210 0.00299
O8 0.00044 0.00030 0.00080
O9 -0.00036 0.00058 0.00115
O10 -0.00049 0.00051 -0.00035
O11 -0.00005 0.00069 0.00071
O12 0.00006 0.00028 0.00093
O13 -0.00017 0.00053 0.00143
O14 -0.00056 -0.00080 0.00039
O15 0.00027 0.00046 -0.00038
O16 0.00088 0.00067 0.00046
Sn1 -0.00025 -0.00032 -0.00079
Sn2 0.00000 -0.00017 -0.00038
Sn3 -0.00049 0.00027 -0.00040
Sn4 0.00036 0.00050 -0.00002
Sn5 0.00068 -0.00065 -0.00447
Sn6 -0.00084 -0.00045 0.00303
Sn7 0.00070 -0.00008 0.00120
Sn8 0.00047 0.00442 0.00099
Sn9 0.01360 0.00713 -0.00621
Sn10 -0.00045 0.00065 -0.00168
Sn11 -0.01125 0.02202 -0.01126
Sn12 -0.00045 0.00013 -0.00078
Sn13 -0.00044 0.00020 -0.00146
Sn14 -0.00024 0.00002 -0.00014
Sn15 -0.00030 -0.00054 0.00057
Sn16 -0.00487 0.01050 0.01364
Sn17 -0.00015 -0.05617 -0.00046
Sn18 0.00192 0.00082 -0.00003
Sn19 -0.00087 -0.00050 -0.00040
Sn20 -0.00251 -0.00312 0.00008
Pb1 -0.00170 -0.00014 -0.00145
Pb2 -0.00340 0.00254 0.00236
Pb3 0.00116 0.00382 -0.00168
Pb4 0.00742 0.00646 0.00360

Sn17 moved by -0.00027 -0.01500 0.00009; energy -178495.931185
C1 -0.00025 0.00143 -0.00006
C2 -0.00160 0.00100 0.00241
C3 0.00172 0.00083 0.00087
C4 0.00057 -0.00173 -0.00141
O1 0.00067 -0.00145 -0.00146
O2 0.00021 -0.00089 -0.00160
O3 -0.00004 0.00048 -0.00173
O4 -0.00062 -0.00065 -0.00092
O5 0.00028 -0.00064 -0.00018
O6 0.00042 -0.00085 -0.00013
O7 0.00049 -0.00220 -0.00237
O8 0.00071 -0.00117 -0.00062
O9 -0.00034 0.00058 0.00026
O10 -0.00037 0.00005 -0.00037
O11 -0.00016 0.00065 0.00014
O12 -0.00016 -0.00017 0.00148
O13 -0.00002 0.00069 0.00088
O14 -0.00056 -0.00071 -0.00025
O15 -0.00025 0.00020 -0.00059
O16 -0.00073 0.00075 -0.00026
Sn1 0.00055 0.00003 -0.00027
Sn2 -0.00072 0.00062 0.00009
Sn3 0.00104 -0.00013 0.00113
Sn4 -0.00065 0.00022 0.00080
Sn5 -0.00079 0.00057 0.00406
Sn6 0.00083 0.00040 -0.00299
Sn7 -0.00120 -0.00016 -0.00118
Sn8 -0.00041 -0.00456 -0.00094
Sn9 -0.01262 -0.00720 0.00563
Sn10 0.00044 -0.00089 0.00144
Sn11 0.01004 -0.02104 0.01090
Sn12 -0.00051 0.00024 -0.00035
Sn13 0.00082 -0.00084 0.00160
Sn14 0.00022 0.00131 0.00071
Sn15 -0.00018 0.00030 0.00051
Sn16 0.00462 -0.00989 -0.01368
Sn17 0.00067 0.05474 0.00099
Sn18 -0.00203 -0.00037 0.00016
Sn19 0.00057 0.00018 0.00045
Sn20 0.00290 0.00355 -0.00017
Pb1 0.00230 0.00075 0.00193
Pb2 0.00369 -0.00266 -0.00243
Pb3 -0.00174 -0.00416 0.00185
Pb4 -0.00781 -0.00721 -0.00441

Sn17 moved by 0.00062 0.00333 0.01461; energy -178495.931169
C1 -0.00045 0.00259 0.00093
C2 -0.00129 0.00061 0.00157
C3 0.00064 0.00010 0.00021
C4 0.00080 -0.00128 -0.00238
O1 0.00056 -0.00107 -0.00121
O2 0.00000 -0.00200 -0.00168
O3 -0.00023 0.00092 -0.00082
O4 0.00002 0.00006 0.00002
O5 0.00032 -0.00066 -0.00008
O6 0.00050 -0.00094 0.00000
O7 -0.00067 0.00086 0.00307
O8 0.00016 -0.00049 0.00108
O9 -0.00016 0.00034 0.00095
O10 -0.00030 0.00075 -0.00054
O11 0.00007 0.00053 0.00077
O12 0.00001 0.00030 0.00177
O13 -0.00007 0.00032 0.00173
O14 -0.00042 -0.00073 0.00043
O15 -0.00037 0.00017 -0.00040
O16 -0.00047 0.00012 0.00064
Sn1 0.00032 0.00005 -0.00119
Sn2 -0.00009 0.00002 -0.00051
Sn3 -0.00111 0.00030 -0.00027
Sn4 0.00133 0.00021 -0.00025
Sn5 -0.00015 -0.01070 0.02740
Sn6 0.00083 -0.00197 0.00164
Sn7 0.00110 0.00198 0.00074
Sn8 0.00005 0.00297 0.00183
Sn9 -0.00370 -0.00298 0.00243
Sn10 -0.00051 0.00077 0.00009
Sn11 0.00049 -0.00325 -0.00167
Sn12 -0.00053 0.00057 -0.00126
Sn13 0.00089 0.00109 0.00099
Sn14 0.00020 0.00065 0.00138
Sn15 -0.00027 -0.00010 0.00032
Sn16 -0.01133 0.01833 0.01454
Sn17 0.00827 -0.01344 -0.05781
Sn18 -0.00090 -0.00045 0.00173
Sn19 0.00249 -0.00133 0.00100
Sn20 0.00015 -0.00076 0.00028
Pb1 -0.00005 0.00024 0.00008
Pb2 -0.00196 0.00166 0.00155
Pb3 0.00021 0.00097 -0.00170
Pb4 0.00563 0.00469 0.00256

Sn17 moved by -0.00062 -0.00333 -0.01461; energy -178495.931091
C1 -0.00017 0.00052 -0.00034
C2 -0.00160 0.00166 0.00263
C3 0.00204 0.00118 0.00111
C4 0.00060 -0.00220 -0.00137
O1 0.00094 -0.00191 -0.00108
O2 0.00082 -0.00057 -0.00081
O3 0.00033 -0.00016 -0.00143
O4 -0.00075 -0.00071 -0.00118
O5 0.00025 -0.00105 -0.00012
O6 0.00047 -0.00027 -0.00024
O7 0.00062 -0.00095 -0.00240
O8 0.00101 -0.00030 -0.00089
O9 -0.00054 0.00082 0.00048
O10 -0.00056 -0.00019 -0.00017
O11 -0.00029 0.00082 0.00012
O12 -0.00012 -0.00019 0.00063
O13 -0.00012 0.00090 0.00061
O14 -0.00068 -0.00079 -0.00027
O15 0.00039 0.00050 -0.00052
O16 0.00069 0.00131 -0.00041
Sn1 -0.00005 -0.00036 0.00011
Sn2 -0.00061 0.00040 0.00019
Sn3 0.00164 -0.00014 0.00097
Sn4 -0.00160 0.00051 0.00097
Sn5 -0.00003 0.01008 -0.02624
Sn6 -0.00084 0.00196 -0.00159
Sn7 -0.00159 -0.00228 -0.00068
Sn8 0.00006 -0.00318 -0.00179
Sn9 0.00422 0.00273 -0.00281
Sn10 0.00053 -0.00097 -0.00031
Sn11 -0.00086 0.00316 0.00178
Sn12 -0.00045 -0.00017 0.00012
Sn13 -0.00060 -0.00178 -0.00090
Sn14 -0.00023 0.00069 -0.00088
Sn15 -0.00021 -0.00015 0.00072
Sn16 0.01084 -0.01740 -0.01448
Sn17 -0.00789 0.01360 0.05573
Sn18 0.00079 0.00084 -0.00157
Sn19 -0.00275 0.00097 -0.00101
Sn20 0.00021 0.00116 -0.00031
Pb1 0.00061 0.00034 0.00041
Pb2 0.00214 -0.00170 -0.00151
Pb3 -0.00073 -0.00130 0.00190
Pb4 -0.00591 -0.00546 -0.00325

Sn18 moved by 0.01500 0.00001 -0.00016; energy -178495.931054
C1 -0.00031 0.00164 0.00028
C2 -0.00147 0.00099 0.00222
C3 0.00133 0.00140 0.00081
C4 0.00067 -0.00221 -0.00233
O1 0.00071 -0.00135 -0.00110
O2 0.00043 -0.00130 -0.00126
O3 0.00007 0.00054 -0.00101
O4 -0.00021 -0.00094 -0.00066
O5 0.00014 -0.00095 -0.00032
O6 0.00043 -0.00053 -0.00002
O7 -0.00012 -0.00004 0.00010
O8 0.00050 -0.00084 -0.00043
O9 -0.00015 0.00108 0.00063
O10 -0.00015 -0.00043 0.00034
O11 -0.00003 0.00123 0.00086
O12 -0.00002 0.00021 0.00067
O13 -0.00004 0.00079 0.00129
O14 -0.00037 -0.00120 0.00030
O15 -0.00014 0.00031 -0.00058
O16 -0.00031 0.00079 0.00005
Sn1 0.00047 -0.00027 -0.00026
Sn2 -0.00040 0.00021 -0.00025
Sn3 -0.00030 -0.00012 0.00078
Sn4 -0.00012 0.00025 -0.00006
Sn5 0.01964 0.01954 0.01120
Sn6 -0.00071 0.00102 0.00271
Sn7 0.00222 0.00077 -0.00244
Sn8 0.01595 -0.01065 -0.01618
Sn9 0.00414 0.00045 0.00118
Sn10 -0.00006 -0.00075 -0.00157
Sn11 -0.00243 0.00084 0.00092
Sn12 -0.00032 0.00040 -0.00095
Sn13 0.00042 -0.00037 0.00060
Sn14 0.00008 0.00084 0.00046
Sn15 -0.00045 0.00000 -0.00082
Sn16 -0.00182 -0.00005 -0.00001
Sn17 0.00168 0.00189 -0.00144
Sn18 -0.07015 -0.01438 0.00488
Sn19 0.01020 -0.00021 0.00064
Sn20 -0.00034 -0.00378 0.00223
Pb1 0.00766 -0.00904 0.01220
Pb2 0.00289 0.00004 0.00138
Pb3 0.01196 0.01334 -0.01477
Pb4 -0.00116 0.00086 -0.00037

Sn18 moved by -0.01500 -0.00001 0.00016; energy -178495.931031
C1 -0.00032 0.00152 0.00035
C2 -0.00143 0.00124 0.00197
C3 0.00135 -0.00012 0.00052
C4 0.00073 -0.00123 -0.00139
O1 0.00079 -0.00161 -0.00119
O2 0.00037 -0.00129 -0.00128
O3 0.00002 0.00025 -0.00128
O4 -0.00053 0.00030 -0.00051
O5 0.00043 -0.00074 0.00011
O6 0.00054 -0.00069 -0.00023
O7 0.00005 -0.00002 0.00056
O8 0.00064 -0.00005 0.00062
O9 -0.00054 0.00007 0.00078
O10 -0.00071 0.00099 -0.00105
O11 -0.00018 0.00011 0.00000
O12 -0.00009 -0.00009 0.00175
O13 -0.00014 0.00042 0.00103
O14 -0.00075 -0.00032 -0.00015
O15 0.00016 0.00035 -0.00039
O16 0.00045 0.00061 0.00016
Sn1 -0.00016 0.00001 -0.00085
Sn2 -0.00032 0.00024 -0.00005
Sn3 0.00084 0.00027 -0.00005
Sn4 -0.00015 0.00046 0.00084
Sn5 -0.01939 -0.01894 -0.01118
Sn6 0.00068 -0.00110 -0.00269
Sn7 -0.00274 -0.00108 0.00251
Sn8 -0.01545 0.00991 0.01576
Sn9 -0.00357 -0.00068 -0.00159
Sn10 0.00005 0.00050 0.00136
Sn11 0.00204 -0.00084 -0.00088
Sn12 -0.00063 -0.00003 -0.00019
Sn13 -0.00004 -0.00026 -0.00041
Sn14 -0.00011 0.00050 0.00010
Sn15 -0.00002 -0.00025 0.00191
Sn16 0.00177 0.00047 -0.00046
Sn17 -0.00202 -0.00198 0.00137
Sn18 0.06980 0.01520 -0.00525
Sn19 -0.01072 -0.00008 -0.00061
Sn20 0.00075 0.00445 -0.00247
Pb1 -0.00675 0.00930 -0.01150
Pb2 -0.00270 -0.00007 -0.00142
Pb3 -0.01300 -0.01429 0.01548
Pb4 0.00104 -0.00141 -0.00020

Sn18 moved by 0.00027 0.01500 -0.00009; energy -178495.931058
C1 -0.00015 0.00181 0.00060
C2 -0.00131 0.00111 0.00197
C3 0.00135 -0.00055 0.00044
C4 0.00076 -0.00137 -0.00141
O1 0.00080 -0.00145 -0.00108
O2 0.00032 -0.00175 -0.00118
O3 0.00001 0.00043 -0.00102
O4 -0.00028 0.00030 -0.00042
O5 0.00026 -0.00080 0.00008
O6 0.00045 -0.00059 -0.00003
O7 0.00028 -0.00034 0.00087
O8 0.00076 -0.00050 0.00036
O9 -0.00038 0.00025 0.00064
O10 -0.00095 0.00129 -0.00132
O11 -0.00009 0.00023 0.00013
O12 0.00025 -0.00027 0.00135
O13 -0.00017 0.00046 0.00103
O14 -0.00080 -0.00021 -0.00008
O15 0.00055 0.00041 -0.00057
O16 0.00065 0.00078 0.00058
Sn1 -0.00022 -0.00044 -0.00074
Sn2 -0.00048 0.00029 -0.00007
Sn3 0.00025 0.00045 0.00011
Sn4 -0.00019 0.00061 0.00015
Sn5 0.02143 0.02768 0.01847
Sn6 0.00087 0.00028 0.00308
Sn7 -0.00126 0.00107 0.00386
Sn8 -0.01081 0.01360 0.01431
Sn9 0.00152 0.00279 -0.00131
Sn10 0.00039 0.00230 0.00086
Sn11 -0.00088 0.00172 -0.00033
Sn12 -0.00084 0.00023 -0.00030
Sn13 0.00097 0.00035 -0.00117
Sn14 -0.00030 0.00031 -0.00015
Sn15 -0.00039 -0.00061 0.00140
Sn16 0.00089 0.00484 0.00203
Sn17 0.00183 0.00050 -0.00095
Sn18 -0.01666 -0.07202 -0.00975
Sn19 0.00003 -0.00318 0.00018
Sn20 -0.00494 0.00413 -0.00361
Pb1 -0.00493 0.00710 -0.01084
Pb2 0.00084 0.00064 -0.00171
Pb3 0.01098 0.00886 -0.01086
Pb4 -0.00043 -0.00073 -0.00363

Sn18 moved by -0.00027 -0.01500 0.00009; energy -178495.930991
C1 -0.00048 0.00134 0.00002
C2 -0.00158 0.00112 0.00222
C3 0.00133 0.00182 0.00089
C4 0.00064 -0.00207 -0.00230
O1 0.00069 -0.00151 -0.00121
O2 0.00048 -0.00084 -0.00136
O3 0.00007 0.00036 -0.00126
O4 -0.00046 -0.00093 -0.00075
O5 0.00031 -0.00089 -0.00029
O6 0.00052 -0.00063 -0.00021
O7 -0.00032 0.00028 -0.00019
O8 0.00038 -0.00037 -0.00015
O9 -0.00031 0.00090 0.00077
O10 0.00009 -0.00072 0.00060
O11 -0.00012 0.00111 0.00073
O12 -0.00037 0.00038 0.00109
O13 -0.00002 0.00075 0.00130
O14 -0.00032 -0.00130 0.00023
O15 -0.00052 0.00025 -0.00039
O16 -0.00050 0.00062 -0.00037
Sn1 0.00052 0.00017 -0.00036
Sn2 -0.00023 0.00015 -0.00023
Sn3 0.00028 -0.00031 0.00061
Sn4 -0.00008 0.00009 0.00063
Sn5 -0.02050 -0.02699 -0.01819
Sn6 -0.00095 -0.00038 -0.00308
Sn7 0.00072 -0.00133 -0.00381
Sn8 0.01129 -0.01404 -0.01457
Sn9 -0.00093 -0.00300 0.00092
Sn10 -0.00040 -0.00255 -0.00103
Sn11 0.00045 -0.00175 0.00034
Sn12 -0.00012 0.00015 -0.00083
Sn13 -0.00059 -0.00097 0.00133
Sn14 0.00027 0.00103 0.00071
Sn15 -0.00009 0.00038 -0.00031
Sn16 -0.00086 -0.00447 -0.00240
Sn17 -0.00209 -0.00069 0.00087
Sn18 0.01554 0.07209 0.00921
Sn19 -0.00037 0.00277 -0.00012
Sn20 0.00501 -0.00337 0.00322
Pb1 0.00596 -0.00680 0.01154
Pb2 -0.00061 -0.00063 0.00173
Pb3 -0.01207 -0.00941 0.01137
Pb4 0.00035 0.00018 0.00304

Sn18 moved by 0.00062 0.00333 0.01461; energy -178495.931047
C1 -0.00003 0.00131 -0.00121
C2 -0.00099 0.00052 0.00139
C3 0.00118 0.00017 0.00058
C4 0.00080 -0.00127 -0.00259
O1 0.00076 -0.00117 -0.00059
O2 0.00032 -0.00113 -0.00089
O3 -0.00011 0.00083 -0.00023
O4 -0.00016 -0.00002 -0.00031
O5 0.00018 -0.00081 0.00010
O6 0.00009 -0.00104 0.00135
O7 0.00090 0.00162 0.00143
O8 0.00023 -0.00073 0.00127
O9 -0.00037 0.00030 0.00090
O10 -0.00049 0.00057 -0.00039
O11 -0.00023 0.00074 0.00067
O12 -0.00136 0.00003 0.00353
O13 0.00006 0.00021 0.00165
O14 -0.00051 -0.00056 0.00009
O15 0.00009 0.00032 -0.00032
O16 0.00060 0.00004 0.00107
Sn1 -0.00002 0.00043 -0.00174
Sn2 0.00009 0.00017 -0.00110
Sn3 -0.00018 0.00005 -0.00002
Sn4 0.00007 0.00038 -0.00034
Sn5 0.01787 0.02370 0.01419
Sn6 0.00149 0.00157 0.00076
Sn7 -0.00138 -0.00243 -0.00252
Sn8 -0.01714 0.01569 0.01356
Sn9 0.00101 0.00140 -0.00075
Sn10 0.00083 0.00149 0.00157
Sn11 0.00034 0.00000 0.00047
Sn12 -0.00103 0.00056 -0.00052
Sn13 0.00112 0.00106 -0.00164
Sn14 -0.00020 0.00096 -0.00033
Sn15 -0.00006 -0.00061 0.00148
Sn16 -0.00119 0.00271 0.00162
Sn17 -0.00069 0.00006 0.00144
Sn18 -0.00249 -0.02610 -0.06133
Sn19 -0.00013 -0.00023 -0.00057
Sn20 0.00235 -0.00476 0.00022
Pb1 0.00433 -0.00583 0.00443
Pb2 0.00147 0.00101 0.00016
Pb3 -0.00693 -0.00589 0.00822
Pb4 -0.00047 -0.00530 0.01518

Sn18 moved by -0.00062 -0.00333 -0.01461; energy -178495.931090
C1 -0.00061 0.00185 0.00188
C2 -0.00192 0.00171 0.00283
C3 0.00150 0.00109 0.00076
C4 0.00061 -0.00216 -0.00111
O1 0.00074 -0.00178 -0.00171
O2 0.00048 -0.00148 -0.00166
O3 0.00020 -0.00005 -0.00207
O4 -0.00058 -0.00060 -0.00086
O5 0.00040 -0.00087 -0.00032
O6 0.00089 -0.00016 -0.00163
O7 -0.00097 -0.00176 -0.00078
O8 0.00091 -0.00013 -0.00107
O9 -0.00033 0.00085 0.00051
O10 -0.00037 0.00001 -0.00035
O11 0.00001 0.00059 0.00017
O12 0.00132 0.00008 -0.00116
O13 -0.00024 0.00100 0.00066
O14 -0.00061 -0.00095 0.00005
O15 -0.00007 0.00034 -0.00065
O16 -0.00045 0.00138 -0.00086
Sn1 0.00032 -0.00072 0.00067
Sn2 -0.00081 0.00028 0.00081
Sn3 0.00072 0.00010 0.00074
Sn4 -0.00034 0.00034 0.00112
Sn5 -0.01735 -0.02318 -0.01449
Sn6 -0.00154 -0.00165 -0.00071
Sn7 0.00083 0.00211 0.00250
Sn8 0.01788 -0.01645 -0.01383
Sn9 -0.00047 -0.00162 0.00033
Sn10 -0.00082 -0.00175 -0.00177
Sn11 -0.00072 0.00002 -0.00043
Sn12 0.00007 -0.00018 -0.00059
Sn13 -0.00075 -0.00167 0.00182
Sn14 0.00018 0.00036 0.00091
Sn15 -0.00040 0.00036 -0.00038
Sn16 0.00116 -0.00234 -0.00202
Sn17 0.00042 -0.00022 -0.00147
Sn18 0.00123 0.02636 0.06258
Sn19 -0.00016 -0.00010 0.00060
Sn20 -0.00200 0.00522 -0.00026
Pb1 -0.00368 0.00637 -0.00401
Pb2 -0.00132 -0.00105 -0.00017
Pb3 0.00626 0.00548 -0.00804
Pb4 0.00037 0.00498 -0.01660

Sn19 moved by 0.01500 0.00001 -0.00016; energy -178495.930984
C1 -0.00019 0.00134 0.00014
C2 -0.00137 0.00109 0.00213
C3 0.00144 0.00016 0.00064
C4 0.00073 -0.00134 -0.00173
O1 0.00080 -0.00149 -0.00119
O2 0.00041 -0.00102 -0.00135
O3 0.00006 0.00033 -0.00102
O4 -0.00060 -0.00011 -0.00045
O5 0.00044 -0.00077 -0.00004
O6 0.00052 -0.00051 -0.00028
O7 -0.00114 -0.00007 0.00034
O8 0.00093 -0.00029 0.00044
O9 -0.00055 0.00017 0.00101
O10 -0.00049 0.00059 -0.00042
O11 -0.00019 0.00034 0.00014
O12 0.00047 0.00003 0.00142
O13 -0.00022 0.00032 0.00114
O14 -0.00059 -0.00043 -0.00014
O15 0.00026 0.00037 -0.00025
O16 0.00079 0.00098 0.00020
Sn1 -0.00031 -0.00039 -0.00039
Sn2 -0.00026 0.00046 -0.00007
Sn3 0.00111 0.00070 0.00057
Sn4 -0.00034 0.00032 0.00067
Sn5 0.03268 -0.01947 -0.01586
Sn6 0.00001 -0.00158 -0.00022
Sn7 -0.00230 -0.00153 -0.00111
Sn8 -0.00052 -0.00143 -0.00004
Sn9 -0.00132 0.00018 -0.00011
Sn10 0.00652 0.00906 0.00921
Sn11 0.00334 -0.00022 -0.00015
Sn12 -0.00112 0.00021 0.00037
Sn13 0.00020 -0.00026 -0.00062
Sn14 -0.00022 0.00056 0.00030
Sn15 0.00002 -0.00027 0.00096
Sn16 0.00246 0.00025 -0.00021
Sn17 0.00062 -0.00079 0.00279
Sn18 0.01052 0.00020 -0.00036
Sn19 -0.07180 0.01858 0.01395
Sn20 0.01210 0.00972 -0.01552
Pb1 -0.00190 -0.00003 -0.00141
Pb2 0.00020 0.00030 -0.00068
Pb3 0.00856 -0.01325 0.00803
Pb4 0.00025 -0.00101 -0.00088

Sn19 moved by -0.01500 -0.00001 0.00016; energy -178495.931064
C1 -0.00044 0.00180 0.00050
C2 -0.00153 0.00115 0.00207
C3 0.00123 0.00111 0.00069
C4 0.00067 -0.00211 -0.00198
O1 0.00069 -0.00148 -0.00111
O2 0.00040 -0.00157 -0.00119
O3 0.00003 0.00045 -0.00126
O4 -0.00014 -0.00052 -0.00071
O5 0.00013 -0.00092 -0.00017
O6 0.00046 -0.00069 0.00002
O7 0.00107 -0.00003 0.00030
O8 0.00022 -0.00056 -0.00024
O9 -0.00015 0.00098 0.00041
O10 -0.00037 -0.00002 -0.00030
O11 -0.00002 0.00099 0.00071
O12 -0.00056 0.00009 0.00100
O13 0.00004 0.00089 0.00118
O14 -0.00053 -0.00109 0.00029
O15 -0.00024 0.00029 -0.00072
O16 -0.00063 0.00044 0.00001
Sn1 0.00060 0.00010 -0.00069
Sn2 -0.00045 -0.00002 -0.00023
Sn3 -0.00054 -0.00054 0.00016
Sn4 0.00006 0.00040 0.00011
Sn5 -0.03437 0.02059 0.01626
Sn6 -0.00004 0.00151 0.00022
Sn7 0.00172 0.00117 0.00111
Sn8 0.00060 0.00120 0.00007
Sn9 0.00191 -0.00033 -0.00032
Sn10 -0.00637 -0.00902 -0.00929
Sn11 -0.00380 0.00028 0.00020
Sn12 0.00016 0.00017 -0.00151
Sn13 0.00016 -0.00036 0.00076
Sn14 0.00019 0.00077 0.00027
Sn15 -0.00049 0.00003 0.00013
Sn16 -0.00249 0.00009 -0.00016
Sn17 -0.00094 0.00063 -0.00283
Sn18 -0.01037 0.00019 0.00049
Sn19 0.07256 -0.02051 -0.01470
Sn20 -0.01143 -0.00885 0.01504
Pb1 0.00253 0.00059 0.00194
Pb2 -0.00002 -0.00032 0.00077
Pb3 -0.00914 0.01253 -0.00765
Pb4 -0.00035 0.00049 0.00026

Sn19 moved by 0.00027 0.01500 -0.00009; energy -178495.930962
C1 -0.00024 0.00142 0.00011
C2 -0.00148 0.00147 0.00207
C3 0.00095 0.00034 0.00053
C4 0.00068 -0.00161 -0.00116
O1 0.00063 -0.00161 -0.00134
O2 0.00041 -0.00112 -0.00133
O3 0.00000 0.00029 -0.00127
O4 -0.00040 0.00043 -0.00017
O5 0.00037 -0.00081 0.00003
O6 0.00047 -0.00066 -0.00014
O7 -0.00080 -0.00024 0.00026
O8 0.00033 0.00010 0.00007
O9 -0.00028 0.00054 0.00122
O10 -0.00036 0.00065 -0.00063
O11 -0.00016 0.00048 -0.00008
O12 0.00024 -0.00023 0.00158
O13 -0.00002 0.00082 0.00082
O14 -0.00053 -0.00069 0.00012
O15 0.00008 0.00042 -0.00155
O16 0.00020 0.00098 -0.00055
Sn1 0.00007 0.00006 -0.00036
Sn2 -0.00024 -0.00022 0.00024
Sn3 0.00063 0.00077 0.00070
Sn4 -0.00011 0.00000 0.00050
Sn5 -0.02202 0.01103 0.00699
Sn6 -0.00187 0.00088 0.00088
Sn7 0.00002 0.00423 -0.00215
Sn8 -0.00016 0.00030 -0.00005
Sn9 0.00092 0.00180 0.00097
Sn10 0.00701 0.01614 0.01104
Sn11 -0.00056 0.00276 0.00132
Sn12 -0.00020 -0.00071 -0.00049
Sn13 -0.00011 -0.00045 0.00006
Sn14 -0.00003 0.00078 0.00053
Sn15 -0.00015 -0.00043 0.00155
Sn16 0.00140 -0.00155 -0.00169
Sn17 0.00076 -0.00042 -0.00110
Sn18 0.00005 -0.00273 0.00069
Sn19 0.01761 -0.07093 0.00918
Sn20 0.00804 0.01033 -0.01478
Pb1 0.00156 0.00324 -0.00097
Pb2 0.00085 0.00015 0.00283
Pb3 -0.01257 0.02401 -0.01416
Pb4 -0.00098 0.00000 -0.00040

Sn19 moved by -0.00027 -0.01500 0.00009; energy -178495.931109
C1 -0.00040 0.00173 0.00052
C2 -0.00141 0.00076 0.00213
C3 0.00172 0.00093 0.00079
C4 0.00073 -0.00184 -0.00257
O1 0.00087 -0.00134 -0.00095
O2 0.00039 -0.00147 -0.00121
O3 0.00009 0.00050 -0.00100
O4 -0.00033 -0.00106 -0.00098
O5 0.00020 -0.00088 -0.00024
O6 0.00051 -0.00056 -0.00010
O7 0.00072 0.00015 0.00040
O8 0.00083 -0.00097 0.00013
O9 -0.00042 0.00061 0.00022
O10 -0.00050 -0.00007 -0.00008
O11 -0.00006 0.00086 0.00095
O12 -0.00034 0.00035 0.00085
O13 -0.00018 0.00038 0.00151
O14 -0.00058 -0.00082 0.00004
O15 -0.00006 0.00024 0.00062
O16 -0.00004 0.00044 0.00076
Sn1 0.00023 -0.00034 -0.00073
Sn2 -0.00049 0.00069 -0.00055
Sn3 -0.00007 -0.00062 0.00001
Sn4 -0.00016 0.00071 0.00027
Sn5 0.02152 -0.01118 -0.00725
Sn6 0.00188 -0.00091 -0.00084
Sn7 -0.00055 -0.00455 0.00215
Sn8 0.00026 -0.00051 0.00008
Sn9 -0.00034 -0.00196 -0.00141
Sn10 -0.00642 -0.01568 -0.01089
Sn11 0.00013 -0.00275 -0.00127
Sn12 -0.00076 0.00108 -0.00066
Sn13 0.00048 -0.00017 0.00009
Sn14 0.00001 0.00055 0.00003
Sn15 -0.00033 0.00019 -0.00048
Sn16 -0.00148 0.00192 0.00131
Sn17 -0.00099 0.00033 0.00108
Sn18 -0.00020 0.00322 -0.00053
Sn19 -0.01906 0.07037 -0.01006
Sn20 -0.00731 -0.00971 0.01438
Pb1 -0.00101 -0.00269 0.00150
Pb2 -0.00066 -0.00016 -0.00280
Pb3 0.01270 -0.02522 0.01495
Pb4 0.00088 -0.00053 -0.00021

Sn19 moved by 0.00062 0.00333 0.01461; energy -178495.931081
C1 0.00025 0.00103 -0.00134
C2 -0.00148 0.00097 0.00213
C3 -0.00034 0.00058 -0.00015
C4 0.00096 -0.00112 -0.00277
O1 0.00078 -0.00123 -0.00091
O2 0.00073 -0.00079 -0.00051
O3 0.00011 0.00030 -0.00067
O4 -0.00017 0.00079 0.00069
O5 0.00042 -0.00118 -0.00012
O6 0.00014 -0.00098 0.00093
O7 -0.00109 -0.00002 0.00034
O8 0.00022 0.00000 0.00023
O9 -0.00027 0.00061 0.00301
O10 0.00001 0.00052 -0.00014
O11 -0.00008 0.00087 0.00097
O12 -0.00005 0.00012 0.00305
O13 -0.00026 0.00014 0.00209
O14 -0.00027 -0.00134 0.00149
O15 0.00002 0.00040 0.00060
O16 0.00016 0.00094 -0.00058
Sn1 0.00053 0.00014 -0.00107
Sn2 -0.00029 -0.00023 -0.00099
Sn3 0.00119 0.00142 0.00022
Sn4 -0.00019 -0.00026 -0.00008
Sn5 -0.01779 0.00789 0.00685
Sn6 -0.00108 0.00143 0.00187
Sn7 -0.00085 -0.00086 0.00008
Sn8 0.00133 0.00108 0.00047
Sn9 -0.00019 -0.00064 0.00037
Sn10 0.00503 0.01064 0.00785
Sn11 0.00073 0.00030 -0.00056
Sn12 0.00031 -0.00023 -0.00002
Sn13 -0.00142 0.00034 -0.00036
Sn14 -0.00011 0.00098 -0.00029
Sn15 -0.00022 -0.00051 -0.00031
Sn16 0.00105 0.00102 -0.00072
Sn17 0.00189 -0.00062 0.00090
Sn18 0.00096 -0.00033 -0.00046
Sn19 0.01448 -0.00654 -0.06258
Sn20 -0.01173 -0.01219 0.00718
Pb1 -0.00081 -0.00042 0.00086
Pb2 0.00236 0.00542 0.02753
Pb3 0.00539 -0.00771 0.00510
Pb4 -0.00031 -0.00073 -0.00024

Sn19 moved by -0.00062 -0.00333 -0.01461; energy -178495.931109
C1 -0.00090 0.00212 0.00201
C2 -0.00142 0.00125 0.00210
C3 0.00305 0.00072 0.00149
C4 0.00044 -0.00235 -0.00091
O1 0.00072 -0.00173 -0.00139
O2 0.00007 -0.00181 -0.00204
O3 -0.00002 0.00049 -0.00163
O4 -0.00056 -0.00147 -0.00189
O5 0.00015 -0.00051 -0.00009
O6 0.00084 -0.00022 -0.00119
O7 0.00105 -0.00006 0.00032
O8 0.00093 -0.00087 -0.00004
O9 -0.00041 0.00057 -0.00162
O10 -0.00088 0.00002 -0.00058
O11 -0.00013 0.00047 -0.00012
O12 -0.00007 0.00001 -0.00066
O13 0.00008 0.00109 0.00020
O14 -0.00086 -0.00019 -0.00134
O15 0.00001 0.00025 -0.00159
O16 -0.00001 0.00051 0.00081
Sn1 -0.00023 -0.00043 0.00001
Sn2 -0.00043 0.00067 0.00070
Sn3 -0.00069 -0.00128 0.00052
Sn4 -0.00006 0.00099 0.00086
Sn5 0.01746 -0.00795 -0.00742
Sn6 0.00109 -0.00150 -0.00183
Sn7 0.00028 0.00054 -0.00008
Sn8 -0.00131 -0.00131 -0.00040
Sn9 0.00078 0.00043 -0.00078
Sn10 -0.00476 -0.01048 -0.00804
Sn11 -0.00116 -0.00026 0.00061
Sn12 -0.00125 0.00059 -0.00103
Sn13 0.00181 -0.00096 0.00053
Sn14 0.00009 0.00035 0.00086
Sn15 -0.00027 0.00028 0.00138
Sn16 -0.00106 -0.00068 0.00033
Sn17 -0.00213 0.00048 -0.00088
Sn18 -0.00108 0.00073 0.00058
Sn19 -0.01483 0.00588 0.06441
Sn20 0.01223 0.01277 -0.00720
Pb1 0.00145 0.00099 -0.00041
Pb2 -0.00220 -0.00573 -0.02924
Pb3 -0.00598 0.00739 -0.00501
Pb4 0.00022 0.00022 -0.00038

Sn20 moved by 0.01500 0.00001 -0.00016; energy -178495.931186
C1 -0.00041 0.00199 0.00071
C2 -0.00133 0.00105 0.00194
C3 0.00151 0.00099 0.00068
C4 0.00072 -0.00173 -0.00209
O1 0.00092 -0.00142 -0.00098
O2 0.00039 -0.00165 -0.00135
O3 0.00000 0.00048 -0.00098
O4 -0.00020 -0.00082 -0.00079
O5 0.00013 -0.00104 0.00002
O6 0.00055 -0.00052 -0.00031
O7 0.00034 -0.00023 0.00056
O8 0.00083 -0.00088 -0.00003
O9 -0.00022 0.00083 0.00066
O10 -0.00055 -0.00010 -0.00007
O11 -0.00013 0.00078 0.00070
O12 -0.00007 0.00020 0.00046
O13 -0.00018 0.00070 0.00144
O14 -0.00056 -0.00102 0.00020
O15 0.00048 0.00035 -0.00044
O16 0.00048 0.00120 -0.00063
Sn1 0.00015 -0.00013 -0.00008
Sn2 -0.00071 0.00031 -0.00034
Sn3 -0.00063 0.00011 0.00076
Sn4 0.00010 0.00095 0.00013
Sn5 0.00256 -0.00026 0.00240
Sn6 -0.00169 0.00089 -0.00064
Sn7 0.00323 -0.00181 -0.00058
Sn8 0.00195 -0.00032 -0.00137
Sn9 0.01754 -0.01399 0.01076
Sn10 -0.00141 -0.00342 -0.00233
Sn11 -0.00023 0.00206 -0.00221
Sn12 0.00000 -0.00016 -0.00119
Sn13 -0.00034 0.00000 -0.00006
Sn14 -0.00017 0.00043 -0.00005
Sn15 -0.00028 -0.00021 -0.00028
Sn16 0.00124 0.00310 0.00284
Sn17 0.00931 -0.00292 0.00019
Sn18 -0.00061 -0.00479 0.00348
Sn19 0.01146 0.00718 -0.01437
Sn20 -0.05590 0.01405 -0.00218
Pb1 0.00450 0.00088 0.00100
Pb2 0.00546 0.00873 0.00924
Pb3 -0.00221 -0.00088 0.00172
Pb4 0.00400 -0.00893 -0.00659

Sn20 moved by -0.01500 -0.00001 0.00016; energy -178495.931105
C1 -0.00024 0.00116 -0.00006
C2 -0.00157 0.00119 0.00227
C3 0.00118 0.00027 0.00065
C4 0.00069 -0.00172 -0.00161
O1 0.00057 -0.00154 -0.00131
O2 0.00042 -0.00094 -0.00119
O3 0.00009 0.00030 -0.00130
O4 -0.00054 0.00018 -0.00038
O5 0.00045 -0.00065 -0.00024
O6 0.00043 -0.00069 0.00005
O7 -0.00042 0.00016 0.00011
O8 0.00032 0.00002 0.00022
O9 -0.00048 0.00032 0.00075
O10 -0.00032 0.00067 -0.00066
O11 -0.00009 0.00054 0.00014
O12 -0.00003 -0.00007 0.00194
O13 -0.00001 0.00051 0.00088
O14 -0.00056 -0.00049 -0.00006
O15 -0.00044 0.00031 -0.00053
O16 -0.00031 0.00022 0.00084
Sn1 0.00015 -0.00015 -0.00100
Sn2 0.00000 0.00015 0.00005
Sn3 0.00118 0.00003 -0.00004
Sn4 -0.00036 -0.00023 0.00065
Sn5 -0.00262 0.00008 -0.00274
Sn6 0.00171 -0.00088 0.00071
Sn7 -0.00376 0.00158 0.00069
Sn8 -0.00187 0.00016 0.00136
Sn9 -0.01725 0.01433 -0.01163
Sn10 0.00144 0.00314 0.00201
Sn11 -0.00018 -0.00200 0.00222
Sn12 -0.00095 0.00053 0.00007
Sn13 0.00069 -0.00062 0.00020
Sn14 0.00014 0.00090 0.00061
Sn15 -0.00019 -0.00003 0.00137
Sn16 -0.00127 -0.00260 -0.00315
Sn17 -0.00917 0.00281 -0.00026
Sn18 0.00046 0.00502 -0.00325
Sn19 -0.01208 -0.00791 0.01484
Sn20 0.05652 -0.01344 0.00232
Pb1 -0.00388 -0.00028 -0.00052
Pb2 -0.00547 -0.00903 -0.00939
Pb3 0.00168 0.00055 -0.00152
Pb4 -0.00400 0.00815 0.00582

Sn20 moved by 0.00027 0.01500 -0.00009; energy -178495.931142
C1 -0.00024 0.00173 0.00009
C2 -0.00168 0.00062 0.00270
C3 0.00224 0.00018 0.00098
C4 0.00078 -0.00141 -0.00207
O1 0.00065 -0.00113 -0.00123
O2 0.00043 -0.00147 -0.00118
O3 0.00015 0.00035 -0.00134
O4 -0.00054 -0.00046 -0.00113
O5 0.00080 -0.00067 -0.00053
O6 0.00040 -0.00088 0.00025
O7 0.00095 0.00043 0.00128
O8 0.00028 -0.00052 0.00035
O9 -0.00041 0.00049 0.00059
O10 -0.00057 0.00048 -0.00045
O11 0.00005 0.00077 0.00059
O12 -0.00046 -0.00002 0.00154
O13 -0.00006 0.00046 0.00133
O14 -0.00084 -0.00020 -0.00084
O15 -0.00042 0.00013 -0.00011
O16 0.00097 0.00010 -0.00055
Sn1 0.00030 0.00098 -0.00050
Sn2 -0.00036 -0.00016 -0.00027
Sn3 -0.00046 -0.00001 0.00103
Sn4 0.00020 0.00050 0.00033
Sn5 -0.00146 0.00135 0.00199
Sn6 -0.00122 0.00451 -0.00155
Sn7 -0.00183 0.00032 -0.00020
Sn8 0.00183 0.00082 -0.00084
Sn9 -0.01493 0.01684 -0.01431
Sn10 -0.00146 0.00090 0.00731
Sn11 -0.00019 0.00254 -0.00284
Sn12 -0.00130 -0.00012 0.00031
Sn13 -0.00041 0.00010 -0.00043
Sn14 0.00013 0.00083 0.00041
Sn15 -0.00076 -0.00003 -0.00004
Sn16 0.00242 0.00100 0.00361
Sn17 -0.00005 -0.00346 -0.00024
Sn18 -0.00414 0.00376 -0.00555
Sn19 0.00909 0.00970 -0.01556
Sn20 0.01343 -0.05459 0.00863
Pb1 -0.00057 0.00538 0.00153
Pb2 0.00561 0.00508 0.00968
Pb3 0.00054 -0.00048 0.00154
Pb4 -0.00691 0.00527 0.00562

Sn20 moved by -0.00027 -0.01500 0.00009; energy -178495.931166
C1 -0.00040 0.00143 0.00058
C2 -0.00123 0.00161 0.00151
C3 0.00045 0.00109 0.00036
C4 0.00062 -0.00204 -0.00163
O1 0.00085 -0.00182 -0.00107
O2 0.00037 -0.00113 -0.00137
O3 -0.00006 0.00043 -0.00095
O4 -0.00020 -0.00018 -0.00004
O5 -0.00022 -0.00102 0.00030
O6 0.00058 -0.00032 -0.00052
O7 -0.00102 -0.00049 -0.00062
O8 0.00087 -0.00034 -0.00015
O9 -0.00029 0.00066 0.00082
O10 -0.00030 0.00008 -0.00027
O11 -0.00027 0.00057 0.00026
O12 0.00036 0.00014 0.00084
O13 -0.00013 0.00075 0.00099
O14 -0.00028 -0.00131 0.00098
O15 0.00045 0.00053 -0.00085
O16 -0.00080 0.00132 0.00075
Sn1 -0.00002 -0.00127 -0.00058
Sn2 -0.00036 0.00062 -0.00002
Sn3 0.00100 0.00015 -0.00030
Sn4 -0.00046 0.00022 0.00045
Sn5 0.00134 -0.00153 -0.00242
Sn6 0.00118 -0.00456 0.00162
Sn7 0.00127 -0.00067 0.00025
Sn8 -0.00174 -0.00098 0.00087
Sn9 0.01483 -0.01659 0.01341
Sn10 0.00143 -0.00123 -0.00751
Sn11 -0.00019 -0.00250 0.00280
Sn12 0.00034 0.00050 -0.00143
Sn13 0.00077 -0.00073 0.00059
Sn14 -0.00016 0.00049 0.00015
Sn15 0.00030 -0.00022 0.00113
Sn16 -0.00232 -0.00047 -0.00385
Sn17 -0.00015 0.00331 0.00020
Sn18 0.00427 -0.00369 0.00596
Sn19 -0.00972 -0.01025 0.01592
Sn20 -0.01237 0.05545 -0.00852
Pb1 0.00114 -0.00477 -0.00106
Pb2 -0.00577 -0.00534 -0.00987
Pb3 -0.00106 0.00009 -0.00131
Pb4 0.00710 -0.00598 -0.00645

Sn20 moved by 0.00062 0.00333 0.01461; energy -178495.930979
C1 0.00010 0.00117 -0.00107
C2 -0.00129 0.00125 0.00162
C3 0.00017 0.00055 0.00014
C4 0.00074 -0.00123 -0.00224
O1 0.00073 -0.00146 -0.00077
O2 0.00039 -0.00112 -0.00067
O3 0.00004 0.00046 -0.00059
O4 0.00002 0.00045 0.00024
O5 -0.00021 -0.00135 -0.00003
O6 0.00006 -0.00104 0.00109
O7 0.00039 0.00103 0.00206
O8 0.00026 -0.00005 0.00005
O9 -0.00031 0.00031 0.00156
O10 -0.00023 0.00047 -0.00012
O11 -0.00027 0.00043 0.00032
O12 -0.00081 -0.00012 0.00330
O13 -0.00015 0.00044 0.00146
O14 -0.00036 -0.00114 0.00117
O15 0.00038 0.00054 -0.00007
O16 0.00024 0.00105 0.00071
Sn1 0.00037 -0.00020 -0.00072
Sn2 -0.00045 -0.00017 -0.00027
Sn3 0.00034 0.00058 -0.00036
Sn4 0.00028 0.00023 0.00003
Sn5 0.00271 -0.00090 0.00212
Sn6 -0.00117 -0.00078 0.00090
Sn7 -0.00188 -0.00024 0.00203
Sn8 -0.00065 0.00261 -0.00336
Sn9 0.01026 -0.01129 0.00776
Sn10 -0.00356 0.01056 0.03626
Sn11 0.00021 0.00043 0.00026
Sn12 -0.00028 0.00016 -0.00151
Sn13 0.00023 -0.00020 -0.00100
Sn14 -0.00030 0.00062 -0.00032
Sn15 -0.00025 -0.00144 0.00448
Sn16 0.00497 0.00451 0.00224
Sn17 0.00032 -0.00078 0.00022
Sn18 0.00130 -0.00252 -0.00018
Sn19 -0.01250 -0.01167 0.00694
Sn20 -0.00192 -0.00366 -0.07400
Pb1 0.00219 0.00196 0.00052
Pb2 0.00554 0.00651 0.00540
Pb3 0.00013 0.00038 0.00103
Pb4 -0.00578 0.00466 0.00327

Sn20 moved by -0.00062 -0.00333 -0.01461; energy -178495.931075
C1 -0.00073 0.00198 0.00169
C2 -0.00160 0.00098 0.00258
C3 0.00249 0.00075 0.00118
C4 0.00067 -0.00220 -0.00154
O1 0.00077 -0.00150 -0.00151
O2 0.00041 -0.00147 -0.00186
O3 0.00005 0.00033 -0.00168
O4 -0.00075 -0.00110 -0.00140
O5 0.00077 -0.00035 -0.00019
O6 0.00091 -0.00017 -0.00133
O7 -0.00049 -0.00110 -0.00140
O8 0.00086 -0.00081 0.00016
O9 -0.00039 0.00084 -0.00013
O10 -0.00064 0.00007 -0.00058
O11 0.00006 0.00093 0.00060
O12 0.00071 0.00026 -0.00088
O13 -0.00003 0.00076 0.00091
O14 -0.00075 -0.00040 -0.00100
O15 -0.00036 0.00012 -0.00086
O16 -0.00011 0.00035 -0.00048
Sn1 -0.00003 -0.00009 -0.00039
Sn2 -0.00027 0.00060 -0.00006
Sn3 0.00021 -0.00043 0.00106
Sn4 -0.00054 0.00049 0.00074
Sn5 -0.00273 0.00073 -0.00250
Sn6 0.00116 0.00073 -0.00085
Sn7 0.00132 -0.00009 -0.00206
Sn8 0.00073 -0.00283 0.00340
Sn9 -0.00979 0.01124 -0.00809
Sn10 0.00330 -0.01030 -0.03431
Sn11 -0.00064 -0.00039 -0.00021
Sn12 -0.00066 0.00026 0.00034
Sn13 0.00013 -0.00041 0.00117
Sn14 0.00029 0.00070 0.00086
Sn15 -0.00022 0.00123 -0.00356
Sn16 -0.00478 -0.00396 -0.00258
Sn17 -0.00056 0.00069 -0.00022
Sn18 -0.00141 0.00292 0.00031
Sn19 0.01202 0.01114 -0.00697
Sn20 0.00252 0.00381 0.07182
Pb1 -0.00158 -0.00137 0.00000
Pb2 -0.00562 -0.00679 -0.00539
Pb3 -0.00068 -0.00068 -0.00081
Pb4 0.00602 -0.00549 -0.00404

Pb1 moved by 0.01500 0.00001 -0.00016; energy -178495.931434
C1 -0.00041 0.00105 0.00036
C2 -0.00236 0.00105 0.00328
C3 0.00131 0.00036 0.00055
C4 0.00070 -0.00167 -0.00217
O1 0.00120 -0.00139 -0.00170
O2 0.00051 -0.00097 -0.00133
O3 0.00037 -0.00004 -0.00212
O4 -0.00037 -0.00031 -0.00035
O5 0.00078 -0.00092 -0.00053
O6 0.00081 -0.00032 -0.00059
O7 -0.00014 -0.00075 -0.00068
O8 0.00154 -0.00079 0.00052
O9 -0.00050 0.00039 0.00077
O10 -0.00056 0.00048 -0.00038
O11 -0.00009 0.00061 0.00059
O12 0.00022 0.00015 0.00115
O13 -0.00059 0.00033 0.00152
O14 -0.00055 -0.00072 -0.00005
O15 0.00020 0.00026 0.00075
O16 0.00051 0.00149 0.00033
Sn1 -0.00101 -0.00237 0.00113
Sn2 -0.00079 0.00135 -0.00246
Sn3 0.00088 0.00034 0.00022
Sn4 -0.00014 0.00036 0.00058
Sn5 0.00022 -0.00055 -0.00070
Sn6 0.00218 -0.00073 -0.00027
Sn7 0.01055 -0.01459 -0.00719
Sn8 -0.00157 0.00065 0.00049
Sn9 0.00068 -0.00063 0.00014
Sn10 -0.00173 -0.00018 -0.00146
Sn11 0.00070 0.00063 0.00067
Sn12 0.00003 0.00054 -0.00043
Sn13 -0.00020 0.00030 -0.00033
Sn14 -0.00034 0.00048 0.00049
Sn15 -0.00012 -0.00017 -0.00029
Sn16 0.00741 0.01024 0.00582
Sn17 -0.00349 -0.00198 0.00020
Sn18 0.00700 -0.00502 0.00491
Sn19 -0.00233 0.00120 -0.00140
Sn20 0.00442 -0.00071 0.00195
Pb1 -0.03269 0.01295 -0.00313
Pb2 0.00043 -0.00045 -0.00012
Pb3 0.00715 -0.00071 0.00088
Pb4 0.00022 0.00078 0.00032

Pb1 moved by -0.01500 -0.00001 0.00016; energy -178495.931204
C1 -0.00023 0.00209 0.00028
C2 -0.00052 0.00119 0.00087
C3 0.00137 0.00092 0.00078
C4 0.00070 -0.00178 -0.00155
O1 0.00030 -0.00158 -0.00057
O2 0.00029 -0.00162 -0.00121
O3 -0.00029 0.00083 -0.00015
O4 -0.00037 -0.00033 -0.00082
O5 -0.00019 -0.00075 0.00036
O6 0.00017 -0.00088 0.00033
O7 0.00007 0.00066 0.00133
O8 -0.00039 -0.00008 -0.00031
O9 -0.00019 0.00076 0.00065
O10 -0.00029 0.00008 -0.00033
O11 -0.00012 0.00073 0.00027
O12 -0.00032 -0.00002 0.00126
O13 0.00040 0.00088 0.00081
O14 -0.00056 -0.00080 0.00020
O15 -0.00018 0.00039 -0.00170
O16 -0.00035 -0.00006 -0.00012
Sn1 0.00126 0.00209 -0.00221
Sn2 0.00010 -0.00091 0.00216
Sn3 -0.00032 -0.00019 0.00049
Sn4 -0.00013 0.00036 0.00018
Sn5 -0.00034 0.00041 0.00035
Sn6 -0.00220 0.00064 0.00025
Sn7 -0.01081 0.01371 0.00685
Sn8 0.00165 -0.00088 -0.00033
Sn9 -0.00013 0.00041 -0.00057
Sn10 0.00174 -0.00008 0.00122
Sn11 -0.00107 -0.00062 -0.00063
Sn12 -0.00100 -0.00017 -0.00070
Sn13 0.00056 -0.00093 0.00049
Sn14 0.00031 0.00085 0.00005
Sn15 -0.00036 -0.00007 0.00137
Sn16 -0.00766 -0.01024 -0.00643
Sn17 0.00323 0.00186 -0.00028
Sn18 -0.00726 0.00581 -0.00508
Sn19 0.00209 -0.00146 0.00136
Sn20 -0.00399 0.00114 -0.00199
Pb1 0.03307 -0.01183 0.00444
Pb2 -0.00032 0.00044 0.00011
Pb3 -0.00745 0.00036 -0.00060
Pb4 -0.00027 -0.00133 -0.00096

Pb1 moved by 0.00027 0.01500 -0.00009; energy -178495.931297
C1 -0.00021 0.00186 0.00010
C2 -0.00320 -0.00137 0.00683
C3 0.00152 -0.00009 0.00080
C4 0.00084 -0.00109 -0.00183
O1 0.00081 0.00019 -0.00201
O2 0.00038 -0.00136 -0.00131
O3 0.00086 0.00019 -0.00327
O4 -0.00039 -0.00015 -0.00063
O5 0.00009 -0.00080 -0.00267
O6 0.00029 -0.00070 0.00043
O7 0.00044 0.00003 -0.00007
O8 0.00030 -0.00133 0.00075
O9 -0.00048 0.00012 0.00039
O10 -0.00051 0.00076 -0.00063
O11 -0.00015 0.00041 0.00021
O12 -0.00019 0.00003 0.00160
O13 0.00011 0.00051 0.00125
O14 -0.00092 -0.00043 -0.00027
O15 0.00034 0.00046 -0.00100
O16 -0.00011 -0.00065 0.00023
Sn1 -0.00109 0.00162 -0.00302
Sn2 0.00061 -0.00082 -0.00117
Sn3 0.00029 0.00028 0.00056
Sn4 -0.00002 0.00047 0.00064
Sn5 0.00052 0.00224 0.00046
Sn6 0.00012 0.00074 -0.00056
Sn7 -0.01598 0.01158 0.00799
Sn8 0.00119 -0.00113 -0.00546
Sn9 0.00063 -0.00105 -0.00081
Sn10 0.00000 -0.00287 0.00121
Sn11 -0.00063 0.00143 0.00036
Sn12 0.00087 0.00163 -0.00022
Sn13 -0.00009 0.00210 0.00063
Sn14 -0.00018 0.00023 0.00111
Sn15 -0.00027 -0.00032 0.00118
Sn16 0.01176 0.01572 0.00778
Sn17 -0.00061 -0.00057 0.00005
Sn18 -0.00942 0.00731 -0.00752
Sn19 -0.00050 0.00284 -0.00141
Sn20 0.00085 0.00525 0.00055
Pb1 0.01230 -0.03763 -0.00264
Pb2 -0.00007 -0.00074 -0.00014
Pb3 -0.00040 -0.00401 0.00165
Pb4 0.00030 -0.00090 -0.00017

Pb1 moved by -0.00027 -0.01500 0.00009; energy -178495.931264
C1 -0.00043 0.00129 0.00055
C2 0.00030 0.00354 -0.00260
C3 0.00116 0.00135 0.00053
C4 0.00056 -0.00236 -0.00188
O1 0.00069 -0.00314 -0.00028
O2 0.00042 -0.00124 -0.00123
O3 -0.00076 0.00061 0.00098
O4 -0.00034 -0.00048 -0.00054
O5 0.00049 -0.00085 0.00245
O6 0.00069 -0.00050 -0.00070
O7 -0.00051 -0.00013 0.00071
O8 0.00085 0.00046 -0.00058
O9 -0.00022 0.00103 0.00103
O10 -0.00035 -0.00019 -0.00009
O11 -0.00007 0.00092 0.00064
O12 0.00010 0.00008 0.00080
O13 -0.00030 0.00070 0.00108
O14 -0.00019 -0.00108 0.00042
O15 -0.00031 0.00020 0.00003
O16 0.00027 0.00207 -0.00003
Sn1 0.00142 -0.00190 0.00199
Sn2 -0.00135 0.00131 0.00089
Sn3 0.00027 -0.00013 0.00015
Sn4 -0.00026 0.00026 0.00014
Sn5 -0.00059 -0.00240 -0.00085
Sn6 -0.00015 -0.00082 0.00063
Sn7 0.01598 -0.01233 -0.00842
Sn8 -0.00115 0.00092 0.00562
Sn9 -0.00008 0.00081 0.00041
Sn10 0.00000 0.00262 -0.00145
Sn11 0.00021 -0.00140 -0.00032
Sn12 -0.00182 -0.00125 -0.00091
Sn13 0.00045 -0.00275 -0.00046
Sn14 0.00015 0.00110 -0.00055
Sn15 -0.00019 0.00007 -0.00009
Sn16 -0.01235 -0.01597 -0.00865
Sn17 0.00034 0.00036 -0.00009
Sn18 0.00898 -0.00676 0.00735
Sn19 0.00021 -0.00315 0.00142
Sn20 -0.00045 -0.00484 -0.00058
Pb1 -0.01135 0.03917 0.00416
Pb2 0.00022 0.00073 0.00013
Pb3 -0.00012 0.00368 -0.00145
Pb4 -0.00037 0.00039 -0.00045

Pb1 moved by 0.00062 0.00333 0.01461; energy -178495.931114
C1 -0.00105 0.00060 0.00144
C2 -0.00462 0.00198 0.01016
C3 0.00183 0.00120 0.00111
C4 0.00052 -0.00249 -0.00016
O1 0.00097 -0.00086 -0.00367
O2 0.00069 -0.00068 -0.00137
O3 0.00172 -0.00155 -0.00542
O4 -0.00057 -0.00079 -0.00132
O5 -0.00083 -0.00269 -0.00367
O6 0.00078 0.00047 -0.00104
O7 -0.00036 -0.00055 -0.00143
O8 -0.00013 0.00071 0.00027
O9 -0.00030 0.00139 -0.00018
O10 -0.00065 -0.00011 -0.00106
O11 -0.00010 0.00084 -0.00040
O12 -0.00015 0.00090 0.00007
O13 0.00031 0.00206 -0.00043
O14 -0.00113 -0.00116 -0.00009
O15 0.00035 0.00059 -0.00248
O16 0.00023 0.00174 0.00079
Sn1 0.00185 -0.00403 -0.00015
Sn2 -0.00201 -0.00216 0.00292
Sn3 0.00054 0.00055 0.00184
Sn4 -0.00006 0.00139 0.00296
Sn5 -0.00116 0.00068 -0.00050
Sn6 -0.00004 0.00136 0.00002
Sn7 -0.01420 0.01346 0.00969
Sn8 0.00007 -0.00282 0.02724
Sn9 0.00023 0.00007 0.00048
Sn10 0.00037 -0.00236 -0.00127
Sn11 -0.00009 0.00089 0.00266
Sn12 0.00298 0.00211 -0.00168
Sn13 -0.00112 0.00087 -0.00140
Sn14 0.00030 -0.00019 0.00304
Sn15 -0.00054 -0.00039 0.00278
Sn16 0.00972 0.01379 0.00683
Sn17 -0.00038 -0.00189 0.00023
Sn18 0.00979 -0.00949 0.00492
Sn19 -0.00194 -0.00063 0.00063
Sn20 0.00122 0.00255 0.00013
Pb1 -0.00252 -0.01110 -0.05501
Pb2 -0.00034 -0.00059 0.00169
Pb3 -0.00020 -0.00256 -0.00072
Pb4 0.00003 -0.00108 0.00149

Pb1 moved by -0.00062 -0.00333 -0.01461; energy -178495.931158
C1 0.00041 0.00253 -0.00078
C2 0.00164 0.00026 -0.00572
C3 0.00087 0.00006 0.00024
C4 0.00088 -0.00096 -0.00350
O1 0.00053 -0.00207 0.00130
O2 0.00012 -0.00190 -0.00117
O3 -0.00158 0.00228 0.00302
O4 -0.00018 0.00015 0.00014
O5 0.00138 0.00097 0.00336
O6 0.00020 -0.00167 0.00076
O7 0.00029 0.00046 0.00207
O8 0.00126 -0.00156 -0.00007
O9 -0.00040 -0.00023 0.00158
O10 -0.00022 0.00069 0.00031
O11 -0.00012 0.00048 0.00122
O12 0.00006 -0.00078 0.00233
O13 -0.00049 -0.00082 0.00271
O14 -0.00001 -0.00034 0.00022
O15 -0.00032 0.00007 0.00146
O16 -0.00007 -0.00031 -0.00058
Sn1 -0.00153 0.00369 -0.00093
Sn2 0.00127 0.00255 -0.00316
Sn3 0.00002 -0.00041 -0.00109
Sn4 -0.00021 -0.00066 -0.00212
Sn5 0.00110 -0.00085 0.00011
Sn6 0.00003 -0.00144 0.00003
Sn7 0.01405 -0.01418 -0.00980
Sn8 -0.00007 0.00290 -0.02862
Sn9 0.00036 -0.00029 -0.00093
Sn10 -0.00038 0.00213 0.00105
Sn11 -0.00033 -0.00084 -0.00268
Sn12 -0.00386 -0.00169 0.00054
Sn13 0.00146 -0.00146 0.00153
Sn14 -0.00032 0.00150 -0.00241
Sn15 0.00006 0.00015 -0.00164
Sn16 -0.01002 -0.01381 -0.00731
Sn17 0.00010 0.00176 -0.00025
Sn18 -0.00994 0.00996 -0.00468
Sn19 0.00163 0.00029 -0.00058
Sn20 -0.00085 -0.00213 -0.00016
Pb1 0.00323 0.01217 0.05705
Pb2 0.00049 0.00054 -0.00171
Pb3 -0.00041 0.00225 0.00093
Pb4 -0.00009 0.00054 -0.00216

Pb2 moved by 0.01500 0.00001 -0.00016; energy -178495.931375
C1 -0.00141 0.00344 0.00598
C2 -0.00157 0.00077 0.00234
C3 0.00104 0.00021 0.00043
C4 0.00073 -0.00079 -0.00154
O1 0.00071 -0.00121 -0.00142
O2 0.00007 -0.00319 -0.00248
O3 -0.00005 0.00054 -0.00156
O4 -0.00040 0.00007 -0.00030
O5 0.00042 -0.00050 -0.00014
O6 0.00123 0.00031 -0.00209
O7 -0.00048 -0.00085 -0.00052
O8 0.00012 -0.00095 0.00032
O9 -0.00048 -0.00008 0.00125
O10 -0.00031 0.00067 -0.00045
O11 -0.00002 0.00020 -0.00050
O12 0.00115 -0.00055 -0.00070
O13 -0.00004 0.00031 0.00116
O14 -0.00041 -0.00055 -0.00009
O15 -0.00047 0.00047 -0.00087
O16 0.00026 0.00027 0.00058
Sn1 0.00002 -0.00003 -0.00016
Sn2 0.00000 0.00025 0.00005
Sn3 0.00271 -0.00152 -0.00242
Sn4 0.00022 0.00182 0.00102
Sn5 0.00116 0.00007 -0.00094
Sn6 0.00792 -0.00920 0.00587
Sn7 -0.00325 0.00076 0.00061
Sn8 0.01347 0.01454 -0.00960
Sn9 0.00132 0.00067 -0.00130
Sn10 -0.00126 -0.00036 -0.00018
Sn11 -0.00174 -0.00004 0.00047
Sn12 -0.00112 0.00027 -0.00038
Sn13 0.00140 0.00011 -0.00006
Sn14 0.00016 -0.00095 0.00111
Sn15 0.00034 0.00004 0.00036
Sn16 0.00462 0.00087 -0.00015
Sn17 -0.00293 -0.00354 -0.00121
Sn18 0.00273 0.00085 0.00124
Sn19 0.00000 0.00056 0.00182
Sn20 0.00566 0.00588 0.00428
Pb1 0.00068 0.00011 -0.00017
Pb2 -0.03958 -0.00960 0.00105
Pb3 -0.00066 0.00010 0.00002
Pb4 0.00807 -0.00024 -0.00084

Pb2 moved by -0.01500 -0.00001 0.00016; energy -178495.931166
C1 0.00078 -0.00029 -0.00534
C2 -0.00132 0.00145 0.00186
C3 0.00165 0.00109 0.00092
C4 0.00068 -0.00267 -0.00216
O1 0.00078 -0.00174 -0.00088
O2 0.00073 0.00059 -0.00006
O3 0.00015 0.00025 -0.00072
O4 -0.00034 -0.00074 -0.00089
O5 0.00015 -0.00118 -0.00008
O6 -0.00026 -0.00151 0.00182
O7 0.00046 0.00075 0.00116
O8 0.00102 0.00008 -0.00013
O9 -0.00021 0.00124 0.00016
O10 -0.00055 -0.00012 -0.00026
O11 -0.00019 0.00115 0.00135
O12 -0.00128 0.00069 0.00301
O13 -0.00015 0.00091 0.00115
O14 -0.00071 -0.00098 0.00024
O15 0.00048 0.00019 -0.00008
O16 -0.00011 0.00115 -0.00038
Sn1 0.00028 -0.00026 -0.00092
Sn2 -0.00072 0.00020 -0.00034
Sn3 -0.00219 0.00164 0.00314
Sn4 -0.00050 -0.00109 -0.00025
Sn5 -0.00121 -0.00020 0.00055
Sn6 -0.00784 0.00890 -0.00569
Sn7 0.00276 -0.00109 -0.00055
Sn8 -0.01393 -0.01549 0.01009
Sn9 -0.00077 -0.00087 0.00086
Sn10 0.00127 0.00012 -0.00004
Sn11 0.00135 0.00009 -0.00039
Sn12 0.00017 0.00010 -0.00075
Sn13 -0.00103 -0.00073 0.00022
Sn14 -0.00018 0.00228 -0.00055
Sn15 -0.00082 -0.00027 0.00067
Sn16 -0.00471 -0.00045 -0.00026
Sn17 0.00268 0.00350 0.00119
Sn18 -0.00286 -0.00055 -0.00106
Sn19 -0.00028 -0.00092 -0.00190
Sn20 -0.00517 -0.00516 -0.00410
Pb1 -0.00006 0.00041 0.00068
Pb2 0.03994 0.01032 -0.00171
Pb3 0.00008 -0.00044 0.00019
Pb4 -0.00801 -0.00034 0.00018

Pb2 moved by 0.00027 0.01500 -0.00009; energy -178495.931275
C1 0.00024 0.00012 -0.00204
C2 -0.00167 0.00154 0.00242
C3 0.00214 0.00148 0.00116
C4 0.00048 -0.00336 -0.00196
O1 0.00076 -0.00181 -0.00113
O2 0.00035 -0.00013 -0.00090
O3 0.00018 0.00003 -0.00162
O4 -0.00056 -0.00121 -0.00119
O5 0.00037 -0.00078 -0.00025
O6 0.00037 -0.00077 0.00023
O7 0.00215 0.00032 0.00054
O8 0.00058 -0.00029 0.00016
O9 0.00003 0.00161 -0.00061
O10 -0.00060 -0.00044 -0.00010
O11 0.00019 0.00202 0.00010
O12 0.00008 0.00021 0.00205
O13 -0.00002 0.00125 0.00072
O14 -0.00055 -0.00097 -0.00042
O15 0.00009 0.00029 -0.00042
O16 0.00018 0.00092 -0.00017
Sn1 0.00001 -0.00021 -0.00073
Sn2 -0.00055 0.00017 -0.00003
Sn3 -0.00395 0.00225 0.00653
Sn4 0.00001 0.00065 0.00137
Sn5 -0.00037 0.00023 0.00006
Sn6 -0.00975 0.01835 -0.00975
Sn7 -0.00018 -0.00115 0.00115
Sn8 0.01612 0.01041 -0.00785
Sn9 -0.00028 0.00310 -0.00183
Sn10 -0.00045 -0.00175 0.00000
Sn11 0.00078 -0.00326 -0.00061
Sn12 -0.00007 0.00036 0.00031
Sn13 -0.00013 -0.00037 0.00001
Sn14 -0.00012 0.00144 -0.00015
Sn15 0.00026 0.00046 -0.00060
Sn16 0.00028 0.00503 -0.00003
Sn17 -0.00314 0.00256 0.00123
Sn18 0.00005 0.00084 0.00098
Sn19 0.00024 -0.00001 0.00549
Sn20 0.00928 0.00540 0.00545
Pb1 -0.00014 -0.00048 -0.00018
Pb2 -0.01063 -0.03967 0.00446
Pb3 -0.00045 -0.00039 -0.00017
Pb4 -0.00159 -0.00400 -0.00174

Pb2 moved by -0.00027 -0.01500 0.00009; energy -178495.931251
C1 -0.00089 0.00305 0.00275
C2 -0.00123 0.00068 0.00179
C3 0.00055 -0.00021 0.00018
C4 0.00093 -0.00008 -0.00176
O1 0.00074 -0.00114 -0.00117
O2 0.00046 -0.00249 -0.00164
O3 -0.00009 0.00076 -0.00066
O4 -0.00017 0.00056 0.00002
O5 0.00021 -0.00091 0.00003
O6 0.00061 -0.00043 -0.00050
O7 -0.00224 -0.00040 0.00012
O8 0.00056 -0.00057 0.00004
O9 -0.00073 -0.00047 0.00203
O10 -0.00026 0.00100 -0.00061
O11 -0.00041 -0.00070 0.00077
O12 -0.00021 -0.00009 0.00033
O13 -0.00016 -0.00004 0.00161
O14 -0.00057 -0.00054 0.00056
O15 -0.00007 0.00037 -0.00054
O16 -0.00001 0.00049 0.00037
Sn1 0.00029 -0.00006 -0.00035
Sn2 -0.00016 0.00028 -0.00027
Sn3 0.00456 -0.00215 -0.00592
Sn4 -0.00028 0.00007 -0.00061
Sn5 0.00031 -0.00038 -0.00047
Sn6 0.01031 -0.01915 0.01030
Sn7 -0.00030 0.00076 -0.00110
Sn8 -0.01659 -0.01091 0.00820
Sn9 0.00082 -0.00332 0.00139
Sn10 0.00043 0.00152 -0.00023
Sn11 -0.00118 0.00330 0.00067
Sn12 -0.00089 0.00002 -0.00145
Sn13 0.00048 -0.00026 0.00015
Sn14 0.00010 -0.00013 0.00071
Sn15 -0.00073 -0.00070 0.00166
Sn16 -0.00033 -0.00464 -0.00038
Sn17 0.00282 -0.00261 -0.00120
Sn18 -0.00016 -0.00048 -0.00086
Sn19 -0.00052 -0.00036 -0.00557
Sn20 -0.00866 -0.00485 -0.00524
Pb1 0.00074 0.00099 0.00064
Pb2 0.01054 0.04071 -0.00536
Pb3 -0.00012 0.00005 0.00036
Pb4 0.00154 0.00347 0.00112

Pb2 moved by 0.00062 0.00333 0.01461; energy -178495.931177
C1 -0.00116 0.00266 0.00766
C2 -0.00191 0.00064 0.00333
C3 0.00439 0.00164 0.00220
C4 0.00044 -0.00223 0.00015
O1 0.00078 -0.00124 -0.00139
O2 -0.00005 -0.00350 -0.00263
O3 0.00024 0.00030 -0.00194
O4 -0.00058 -0.00316 -0.00291
O5 0.00068 -0.00041 -0.00103
O6 0.00097 0.00064 -0.00186
O7 0.00385 0.00134 0.00203
O8 0.00034 -0.00108 0.00000
O9 -0.00017 0.00074 -0.00215
O10 -0.00115 -0.00096 0.00031
O11 0.00047 0.00143 0.00070
O12 -0.00082 0.00001 -0.00037
O13 0.00024 0.00168 -0.00025
O14 -0.00091 -0.00041 -0.00200
O15 -0.00030 0.00078 -0.00051
O16 0.00022 -0.00031 -0.00084
Sn1 0.00041 0.00040 0.00097
Sn2 -0.00068 -0.00023 0.00074
Sn3 -0.00841 0.00441 0.00778
Sn4 0.00103 0.00270 -0.00036
Sn5 -0.00071 -0.00002 0.00120
Sn6 0.00357 -0.00802 0.00343
Sn7 0.00053 0.00109 0.00086
Sn8 -0.00728 -0.00505 0.00456
Sn9 0.00003 0.00018 -0.00144
Sn10 -0.00064 -0.00009 0.00160
Sn11 -0.00068 0.00082 -0.00148
Sn12 -0.00055 0.00072 0.00200
Sn13 0.00016 0.00009 0.00129
Sn14 0.00040 -0.00182 0.00026
Sn15 -0.00106 -0.00159 -0.00195
Sn16 -0.00010 0.00012 -0.00073
Sn17 -0.00333 0.00279 0.00129
Sn18 0.00145 -0.00133 0.00081
Sn19 -0.00045 0.00296 0.02993
Sn20 0.01161 0.01106 0.00421
Pb1 0.00013 -0.00001 0.00187
Pb2 -0.00313 -0.00507 -0.05325
Pb3 0.00015 -0.00129 0.00351
Pb4 0.00198 -0.00136 -0.00566

Pb2 moved by -0.00062 -0.00333 -0.01461; energy -178495.931170
C1 0.00053 0.00048 -0.00719
C2 -0.00098 0.00159 0.00084
C3 -0.00180 -0.00040 -0.00091
C4 0.00098 -0.00118 -0.00394
O1 0.00071 -0.00172 -0.00089
O2 0.00086 0.00095 0.00013
O3 -0.00016 0.00049 -0.00031
O4 -0.00015 0.00263 0.00181
O5 -0.00012 -0.00129 0.00083
O6 -0.00001 -0.00188 0.00166
O7 -0.00402 -0.00146 -0.00141
O8 0.00080 0.00022 0.00021
O9 -0.00053 0.00039 0.00367
O10 0.00032 0.00157 -0.00103
O11 -0.00069 -0.00010 0.00016
O12 0.00072 0.00011 0.00283
O13 -0.00044 -0.00051 0.00264
O14 -0.00019 -0.00111 0.00221
O15 0.00033 -0.00013 -0.00043
O16 -0.00007 0.00173 0.00105
Sn1 -0.00011 -0.00068 -0.00210
Sn2 -0.00003 0.00068 -0.00107
Sn3 0.00923 -0.00444 -0.00730
Sn4 -0.00132 -0.00204 0.00114
Sn5 0.00068 -0.00013 -0.00158
Sn6 -0.00357 0.00796 -0.00349
Sn7 -0.00108 -0.00143 -0.00085
Sn8 0.00736 0.00484 -0.00463
Sn9 0.00054 -0.00040 0.00103
Sn10 0.00062 -0.00015 -0.00175
Sn11 0.00026 -0.00081 0.00151
Sn12 -0.00040 -0.00034 -0.00323
Sn13 0.00019 -0.00072 -0.00117
Sn14 -0.00044 0.00319 0.00029
Sn15 0.00061 0.00136 0.00310
Sn16 0.00007 0.00024 0.00032
Sn17 0.00304 -0.00286 -0.00134
Sn18 -0.00155 0.00173 -0.00068
Sn19 0.00020 -0.00302 -0.02823
Sn20 -0.01100 -0.01042 -0.00423
Pb1 0.00049 0.00056 -0.00138
Pb2 0.00298 0.00461 0.05181
Pb3 -0.00073 0.00099 -0.00328
Pb4 -0.00211 0.00087 0.00511

Pb3 moved by 0.01500 0.00001 -0.00016; energy -178495.931206
C1 -0.00022 0.00129 0.00007
C2 -0.00126 0.00159 0.00187
C3 0.00117 0.00145 0.00074
C4 0.00062 -0.00243 -0.00150
O1 0.00038 -0.00183 -0.00108
O2 0.00033 -0.00086 -0.00132
O3 -0.00014 0.00030 -0.00113
O4 -0.00021 -0.00074 -0.00078
O5 0.00015 -0.00085 -0.00005
O6 0.00038 -0.00051 -0.00006
O7 -0.00009 0.00053 0.00109
O8 -0.00049 0.00051 -0.00008
O9 -0.00012 0.00135 0.00056
O10 -0.00027 -0.00030 -0.00024
O11 -0.00011 0.00098 0.00049
O12 -0.00001 0.00007 0.00133
O13 0.00038 0.00128 0.00062
O14 -0.00040 -0.00122 0.00031
O15 -0.00038 0.00039 -0.00158
O16 -0.00018 0.00073 -0.00022
Sn1 0.00111 0.00074 -0.00130
Sn2 0.00088 -0.00163 0.00217
Sn3 -0.00042 -0.00022 0.00021
Sn4 0.00056 0.00025 0.00024
Sn5 -0.00082 -0.00052 -0.00003
Sn6 -0.00008 -0.00034 0.00042
Sn7 0.00322 0.00319 0.00258
Sn8 0.00073 0.00091 0.00068
Sn9 -0.00030 -0.00041 -0.00047
Sn10 0.00044 0.00028 -0.00015
Sn11 0.00017 0.00021 0.00009
Sn12 -0.00044 -0.00052 -0.00120
Sn13 0.00014 -0.00090 0.00023
Sn14 0.00025 0.00083 0.00031
Sn15 -0.00041 -0.00007 0.00071
Sn16 -0.00183 -0.00059 -0.00111
Sn17 0.00383 0.00133 0.00002
Sn18 0.01272 0.01187 -0.01017
Sn19 0.00869 -0.01259 0.00818
Sn20 -0.00180 0.00104 0.00025
Pb1 0.00748 0.00002 0.00013
Pb2 -0.00026 -0.00016 0.00047
Pb3 -0.03399 -0.00306 -0.00028
Pb4 0.00063 -0.00139 -0.00105

Pb3 moved by -0.01500 -0.00001 0.00016; energy -178495.931423
C1 -0.00042 0.00185 0.00057
C2 -0.00164 0.00064 0.00234
C3 0.00151 -0.00017 0.00059
C4 0.00078 -0.00104 -0.00222
O1 0.00112 -0.00113 -0.00121
O2 0.00047 -0.00173 -0.00122
O3 0.00023 0.00049 -0.00115
O4 -0.00053 0.00009 -0.00039
O5 0.00042 -0.00084 -0.00017
O6 0.00060 -0.00069 -0.00019
O7 0.00003 -0.00061 -0.00042
O8 0.00164 -0.00138 0.00027
O9 -0.00057 -0.00018 0.00086
O10 -0.00059 0.00085 -0.00047
O11 -0.00011 0.00036 0.00038
O12 -0.00009 0.00005 0.00109
O13 -0.00057 -0.00006 0.00170
O14 -0.00072 -0.00030 -0.00016
O15 0.00041 0.00026 0.00064
O16 0.00032 0.00070 0.00043
Sn1 -0.00081 -0.00104 0.00023
Sn2 -0.00160 0.00209 -0.00246
Sn3 0.00096 0.00036 0.00050
Sn4 -0.00082 0.00047 0.00053
Sn5 0.00072 0.00038 -0.00040
Sn6 0.00006 0.00032 -0.00024
Sn7 -0.00380 -0.00377 -0.00276
Sn8 -0.00065 -0.00106 -0.00067
Sn9 0.00086 0.00020 0.00002
Sn10 -0.00042 -0.00053 -0.00006
Sn11 -0.00060 -0.00018 -0.00007
Sn12 -0.00048 0.00089 0.00007
Sn13 0.00023 0.00028 -0.00008
Sn14 -0.00027 0.00050 0.00025
Sn15 -0.00007 -0.00016 0.00036
Sn16 0.00179 0.00092 0.00069
Sn17 -0.00405 -0.00148 -0.00001
Sn18 -0.01236 -0.01089 0.00981
Sn19 -0.00902 0.01254 -0.00835
Sn20 0.00213 -0.00061 -0.00034
Pb1 -0.00710 0.00060 0.00038
Pb2 0.00047 0.00015 -0.00046
Pb3 0.03330 0.00203 0.00129
Pb4 -0.00073 0.00086 0.00041

Pb3 moved by 0.00027 0.01500 -0.00009; energy -178495.931257
C1 -0.00028 0.00240 0.00038
C2 -0.00168 -0.00031 0.00296
C3 0.00201 -0.00075 0.00091
C4 0.00101 -0.00026 -0.00273
O1 0.00089 -0.00055 -0.00113
O2 0.00037 -0.00173 -0.00133
O3 0.00012 0.00060 -0.00135
O4 -0.00062 0.00017 -0.00057
O5 0.00117 -0.00026 -0.00085
O6 0.00031 -0.00099 0.00039
O7 0.00005 0.00003 0.00026
O8 0.00061 -0.00182 0.00014
O9 -0.00067 -0.00065 0.00043
O10 -0.00056 0.00107 -0.00032
O11 -0.00008 0.00037 0.00046
O12 -0.00032 0.00002 0.00124
O13 -0.00019 -0.00028 0.00198
O14 -0.00080 0.00021 -0.00100
O15 0.00026 0.00020 0.00046
O16 0.00072 -0.00152 0.00002
Sn1 0.00143 0.00165 -0.00192
Sn2 -0.00136 0.00138 -0.00168
Sn3 0.00045 0.00022 0.00089
Sn4 -0.00036 0.00056 0.00026
Sn5 0.00093 -0.00225 -0.00136
Sn6 -0.00048 0.00039 0.00563
Sn7 0.00599 0.00578 0.00481
Sn8 -0.00069 0.00139 0.00068
Sn9 -0.00005 -0.00158 0.00006
Sn10 -0.00072 0.00260 -0.00153
Sn11 -0.00017 -0.00026 0.00005
Sn12 -0.00212 0.00243 0.00219
Sn13 -0.00008 0.00036 0.00029
Sn14 -0.00026 0.00036 -0.00001
Sn15 -0.00016 0.00014 0.00029
Sn16 -0.00236 0.00221 0.00114
Sn17 0.00071 0.00394 0.00022
Sn18 0.01417 0.00942 -0.00877
Sn19 -0.01343 0.02494 -0.01306
Sn20 -0.00059 -0.00002 0.00059
Pb1 -0.00009 -0.00358 -0.00133
Pb2 0.00034 -0.00024 -0.00114
Pb3 -0.00301 -0.04439 0.01328
Pb4 -0.00038 -0.00134 0.00001

Pb3 moved by -0.00027 -0.01500 0.00009; energy -178495.931218
C1 -0.00036 0.00074 0.00026
C2 -0.00122 0.00253 0.00126
C3 0.00068 0.00200 0.00043
C4 0.00040 -0.00318 -0.00099
O1 0.00061 -0.00240 -0.00117
O2 0.00043 -0.00086 -0.00121
O3 -0.00003 0.00019 -0.00093
O4 -0.00012 -0.00080 -0.00060
O5 -0.00058 -0.00141 0.00063
O6 0.00067 -0.00021 -0.00065
O7 -0.00011 -0.00011 0.00040
O8 0.00056 0.00094 0.00005
O9 -0.00002 0.00179 0.00099
O10 -0.00030 -0.00049 -0.00040
O11 -0.00014 0.00096 0.00040
O12 0.00022 0.00010 0.00117
O13 -0.00001 0.00148 0.00035
O14 -0.00031 -0.00171 0.00113
O15 -0.00023 0.00046 -0.00141
O16 -0.00055 0.00293 0.00018
Sn1 -0.00116 -0.00195 0.00087
Sn2 0.00064 -0.00091 0.00138
Sn3 0.00010 -0.00007 -0.00017
Sn4 0.00009 0.00016 0.00050
Sn5 -0.00099 0.00210 0.00094
Sn6 0.00047 -0.00040 -0.00551
Sn7 -0.00677 -0.00627 -0.00506
Sn8 0.00076 -0.00158 -0.00062
Sn9 0.00062 0.00136 -0.00046
Sn10 0.00074 -0.00284 0.00133
Sn11 -0.00027 0.00030 -0.00001
Sn12 0.00113 -0.00202 -0.00325
Sn13 0.00044 -0.00099 -0.00014
Sn14 0.00023 0.00097 0.00058
Sn15 -0.00030 -0.00038 0.00079
Sn16 0.00237 -0.00186 -0.00158
Sn17 -0.00094 -0.00409 -0.00024
Sn18 -0.01387 -0.00880 0.00857
Sn19 0.01244 -0.02433 0.01244
Sn20 0.00091 0.00050 -0.00069
Pb1 0.00075 0.00413 0.00181
Pb2 -0.00016 0.00022 0.00115
Pb3 0.00291 0.04295 -0.01193
Pb4 0.00029 0.00085 -0.00061

Pb3 moved by 0.00062 0.00333 0.01461; energy -178495.931177
C1 -0.00049 0.00086 0.00065
C2 -0.00194 0.00212 0.00292
C3 0.00244 0.00092 0.00138
C4 0.00075 -0.00188 -0.00120
O1 0.00030 -0.00204 -0.00206
O2 0.00061 -0.00091 -0.00134
O3 0.00027 -0.00034 -0.00188
O4 -0.00082 -0.00108 -0.00119
O5 0.00131 -0.00080 0.00000
O6 0.00061 -0.00044 -0.00065
O7 0.00036 -0.00036 -0.00096
O8 -0.00008 0.00195 0.00022
O9 -0.00043 0.00078 -0.00074
O10 -0.00032 0.00005 -0.00107
O11 -0.00004 0.00080 0.00007
O12 -0.00003 0.00031 0.00108
O13 0.00037 0.00180 0.00030
O14 -0.00077 -0.00061 -0.00102
O15 -0.00098 0.00049 -0.00232
O16 0.00194 -0.00061 0.00045
Sn1 0.00016 -0.00077 -0.00051
Sn2 0.00205 -0.00311 0.00290
Sn3 0.00055 0.00005 0.00211
Sn4 -0.00060 0.00080 0.00156
Sn5 -0.00057 0.00048 -0.00180
Sn6 0.00023 0.00277 0.02612
Sn7 0.00887 0.00946 0.00533
Sn8 0.00092 -0.00122 0.00045
Sn9 -0.00015 -0.00043 0.00114
Sn10 -0.00026 -0.00023 -0.00151
Sn11 -0.00088 -0.00046 0.00134
Sn12 -0.00243 0.00347 0.00062
Sn13 -0.00122 -0.00133 -0.00139
Sn14 0.00070 0.00076 0.00159
Sn15 -0.00066 0.00012 0.00260
Sn16 -0.00301 0.00253 0.00125
Sn17 -0.00006 -0.00084 -0.00135
Sn18 -0.01104 -0.00782 0.00897
Sn19 0.00506 -0.00944 0.00554
Sn20 0.00153 0.00154 0.00066
Pb1 0.00121 0.00091 -0.00130
Pb2 0.00010 -0.00032 0.00321
Pb3 -0.00352 0.00224 -0.05176
Pb4 -0.00001 -0.00013 0.00152

Pb3 moved by -0.00062 -0.00333 -0.01461; energy -178495.931191
C1 -0.00015 0.00228 0.00001
C2 -0.00098 0.00011 0.00132
C3 0.00029 0.00035 -0.00002
C4 0.00065 -0.00156 -0.00249
O1 0.00119 -0.00092 -0.00026
O2 0.00019 -0.00168 -0.00121
O3 -0.00018 0.00112 -0.00043
O4 0.00007 0.00043 -0.00001
O5 -0.00071 -0.00087 -0.00023
O6 0.00038 -0.00076 0.00037
O7 -0.00041 0.00027 0.00161
O8 0.00122 -0.00278 -0.00003
O9 -0.00027 0.00036 0.00209
O10 -0.00055 0.00052 0.00033
O11 -0.00018 0.00053 0.00075
O12 -0.00006 -0.00019 0.00131
O13 -0.00055 -0.00056 0.00200
O14 -0.00035 -0.00088 0.00111
O15 0.00100 0.00017 0.00129
O16 -0.00173 0.00197 -0.00024
Sn1 0.00014 0.00050 -0.00057
Sn2 -0.00272 0.00349 -0.00312
Sn3 -0.00003 0.00010 -0.00134
Sn4 0.00033 -0.00008 -0.00077
Sn5 0.00050 -0.00063 0.00141
Sn6 -0.00025 -0.00307 -0.02760
Sn7 -0.00963 -0.01004 -0.00538
Sn8 -0.00086 0.00101 -0.00040
Sn9 0.00072 0.00021 -0.00161
Sn10 0.00024 0.00000 0.00130
Sn11 0.00044 0.00051 -0.00132
Sn12 0.00142 -0.00301 -0.00170
Sn13 0.00155 0.00069 0.00153
Sn14 -0.00072 0.00057 -0.00099
Sn15 0.00019 -0.00036 -0.00146
Sn16 0.00301 -0.00222 -0.00164
Sn17 -0.00021 0.00073 0.00134
Sn18 0.01105 0.00833 -0.00875
Sn19 -0.00535 0.00913 -0.00540
Sn20 -0.00116 -0.00114 -0.00073
Pb1 -0.00056 -0.00035 0.00180
Pb2 0.00010 0.00027 -0.00324
Pb3 0.00303 -0.00216 0.05345
Pb4 -0.00010 -0.00038 -0.00215

Pb4 moved by 0.01500 0.00001 -0.00016; energy -178495.931218
C1 0.00363 -0.00592 -0.01677
C2 -0.00099 0.00173 0.00146
C3 0.00183 0.00037 0.00093
C4 0.00089 -0.00144 -0.00025
O1 0.00093 -0.00188 -0.00020
O2 0.00079 0.00498 0.00220
O3 0.00036 0.00024 -0.00042
O4 -0.00050 -0.00033 -0.00111
O5 -0.00025 -0.00143 0.00025
O6 -0.00251 -0.00387 0.00807
O7 0.00571 0.00010 0.00118
O8 0.00110 -0.00018 0.00032
O9 -0.00060 0.00037 0.00015
O10 -0.00104 0.00063 -0.00108
O11 -0.00032 0.00026 0.00001
O12 0.00276 0.00393 0.00442
O13 0.00003 0.00101 0.00042
O14 -0.00116 -0.00049 0.00005
O15 0.00211 -0.00018 -0.00071
O16 0.00002 0.00136 0.00075
Sn1 0.00076 -0.00030 -0.00278
Sn2 -0.00100 0.00013 -0.00034
Sn3 0.00455 0.00434 0.00416
Sn4 -0.00247 -0.00515 -0.00136
Sn5 -0.00001 -0.00013 0.00063
Sn6 -0.00233 0.00028 -0.00021
Sn7 0.00305 -0.00084 0.00035
Sn8 0.00851 -0.00846 0.00848
Sn9 -0.00139 -0.00025 -0.00014
Sn10 0.00044 0.00014 -0.00057
Sn11 0.00016 -0.00063 -0.00053
Sn12 0.00040 0.00006 -0.00094
Sn13 -0.00057 -0.00055 -0.00117
Sn14 -0.00086 0.00611 -0.00249
Sn15 -0.00032 -0.00254 0.00463
Sn16 -0.00254 -0.00098 0.00046
Sn17 0.00595 0.00751 0.00398
Sn18 -0.00114 -0.00015 -0.00048
Sn19 0.00016 -0.00109 -0.00004
Sn20 0.00415 -0.00685 -0.00456
Pb1 0.00054 0.00061 0.00022
Pb2 0.00807 -0.00167 0.00223
Pb3 0.00042 -0.00052 0.00018
Pb4 -0.03730 0.01168 -0.00944

Pb4 moved by -0.01500 -0.00001 0.00016; energy -178495.931360
C1 -0.00422 0.00900 0.01732
C2 -0.00191 0.00051 0.00275
C3 0.00087 0.00094 0.00041
C4 0.00051 -0.00205 -0.00348
O1 0.00057 -0.00109 -0.00209
O2 0.00002 -0.00753 -0.00472
O3 -0.00025 0.00053 -0.00188
O4 -0.00026 -0.00035 -0.00007
O5 0.00083 -0.00025 -0.00048
O6 0.00346 0.00267 -0.00830
O7 -0.00580 -0.00032 -0.00061
O8 0.00005 -0.00069 -0.00013
O9 -0.00011 0.00081 0.00126
O10 0.00019 -0.00010 0.00038
O11 0.00009 0.00111 0.00084
O12 -0.00260 -0.00371 -0.00229
O13 -0.00022 0.00021 0.00191
O14 0.00004 -0.00103 0.00010
O15 -0.00209 0.00084 -0.00023
O16 0.00013 0.00006 -0.00055
Sn1 -0.00046 0.00003 0.00169
Sn2 0.00029 0.00032 0.00004
Sn3 -0.00388 -0.00426 -0.00350
Sn4 0.00204 0.00589 0.00214
Sn5 -0.00010 -0.00001 -0.00106
Sn6 0.00229 -0.00035 0.00031
Sn7 -0.00364 0.00051 -0.00037
Sn8 -0.00831 0.00782 -0.00802
Sn9 0.00194 0.00005 -0.00027
Sn10 -0.00043 -0.00037 0.00034
Sn11 -0.00056 0.00067 0.00052
Sn12 -0.00136 0.00031 -0.00018
Sn13 0.00094 -0.00008 0.00134
Sn14 0.00083 -0.00475 0.00304
Sn15 -0.00013 0.00232 -0.00362
Sn16 0.00252 0.00135 -0.00084
Sn17 -0.00606 -0.00748 -0.00388
Sn18 0.00106 0.00052 0.00048
Sn19 -0.00045 0.00078 0.00011
Sn20 -0.00388 0.00748 0.00469
Pb1 0.00007 -0.00005 0.00030
Pb2 -0.00806 0.00169 -0.00218
Pb3 -0.00096 0.00019 0.00003
Pb4 0.03704 -0.01214 0.00867

Pb4 moved by 0.00027 0.01500 -0.00009; energy -178495.931276
C1 -0.00076 -0.00342 -0.00421
C2 -0.00326 0.00284 0.00458
C3 0.00291 0.00327 0.00159
C4 0.00043 -0.00438 -0.00088
O1 0.00123 -0.00307 -0.00121
O2 0.00155 0.00267 -0.00067
O3 0.00116 -0.00177 -0.00482
O4 -0.00221 -0.00306 -0.00118
O5 0.00101 -0.00043 -0.00135
O6 0.00032 -0.00024 0.00041
O7 -0.00097 0.00015 0.00229
O8 0.00089 -0.00059 0.00001
O9 -0.00118 0.00250 -0.00098
O10 -0.00082 -0.00210 0.00013
O11 -0.00043 0.00308 0.00078
O12 0.00288 0.00335 0.00083
O13 0.00031 0.00163 -0.00001
O14 -0.00024 -0.00165 -0.00113
O15 -0.00089 0.00026 0.00088
O16 -0.00022 0.00110 -0.00066
Sn1 -0.00012 -0.00038 0.00019
Sn2 -0.00080 0.00043 -0.00018
Sn3 0.01699 0.00445 0.00608
Sn4 -0.01501 0.00944 0.00840
Sn5 -0.00003 0.00116 -0.00094
Sn6 -0.00036 0.00215 -0.00172
Sn7 0.00064 0.00394 0.00088
Sn8 -0.00917 0.00865 -0.00858
Sn9 0.00033 -0.00202 -0.00012
Sn10 0.00036 -0.00140 -0.00071
Sn11 -0.00043 0.00434 -0.00060
Sn12 -0.00035 -0.00014 0.00104
Sn13 0.00038 -0.00077 0.00163
Sn14 0.00087 0.00270 -0.00081
Sn15 -0.00293 0.00213 -0.00535
Sn16 -0.00105 -0.00097 -0.00073
Sn17 0.00573 0.00694 0.00360
Sn18 0.00104 -0.00031 -0.00528
Sn19 -0.00088 0.00011 -0.00052
Sn20 -0.00831 0.00591 0.00422
Pb1 0.00135 -0.00040 -0.00048
Pb2 0.00027 -0.00378 -0.00024
Pb3 -0.00137 -0.00126 0.00052
Pb4 0.01114 -0.04106 0.00522

Pb4 moved by -0.00027 -0.01500 0.00009; energy -178495.931242
C1 0.00009 0.00667 0.00502
C2 0.00036 -0.00061 -0.00038
C3 -0.00023 -0.00198 -0.00025
C4 0.00098 0.00095 -0.00282
O1 0.00026 0.00011 -0.00108
O2 -0.00076 -0.00533 -0.00189
O3 -0.00106 0.00256 0.00253
O4 0.00146 0.00240 0.00001
O5 -0.00044 -0.00126 0.00113
O6 0.00068 -0.00093 -0.00075
O7 0.00085 -0.00084 -0.00222
O8 0.00025 -0.00028 0.00019
O9 0.00049 -0.00135 0.00240
O10 -0.00004 0.00265 -0.00084
O11 0.00021 -0.00173 0.00010
O12 -0.00290 -0.00329 0.00145
O13 -0.00050 -0.00042 0.00233
O14 -0.00088 0.00013 0.00128
O15 0.00089 0.00041 -0.00182
O16 0.00038 0.00030 0.00086
Sn1 0.00041 0.00012 -0.00126
Sn2 0.00009 0.00002 -0.00012
Sn3 -0.01652 -0.00430 -0.00541
Sn4 0.01482 -0.00878 -0.00775
Sn5 -0.00005 -0.00133 0.00051
Sn6 0.00034 -0.00219 0.00178
Sn7 -0.00120 -0.00423 -0.00087
Sn8 0.00962 -0.00908 0.00905
Sn9 0.00023 0.00179 -0.00029
Sn10 -0.00035 0.00117 0.00047
Sn11 0.00002 -0.00432 0.00063
Sn12 -0.00061 0.00052 -0.00217
Sn13 -0.00001 0.00016 -0.00147
Sn14 -0.00088 -0.00141 0.00137
Sn15 0.00241 -0.00234 0.00628
Sn16 0.00102 0.00137 0.00033
Sn17 -0.00573 -0.00679 -0.00338
Sn18 -0.00108 0.00068 0.00535
Sn19 0.00061 -0.00041 0.00053
Sn20 0.00847 -0.00536 -0.00407
Pb1 -0.00075 0.00092 0.00100
Pb2 -0.00013 0.00374 0.00021
Pb3 0.00083 0.00091 -0.00030
Pb4 -0.01166 0.04100 -0.00575

Pb4 moved by 0.00062 0.00333 0.01461; energy -178495.931283
C1 -0.00642 0.00549 0.02250
C2 -0.00414 0.00172 0.00718
C3 0.00320 0.00120 0.00175
C4 0.00055 -0.00228 0.00520
O1 0.00115 -0.00242 -0.00290
O2 0.00154 -0.00653 -0.00624
O3 0.00177 -0.00170 -0.00639
O4 -0.00340 -0.00242 -0.00099
O5 0.00169 0.00043 -0.00309
O6 0.00367 0.00555 -0.01184
O7 -0.00266 -0.00985 0.00412
O8 0.00065 -0.00146 -0.00124
O9 -0.00186 0.00064 -0.00189
O10 -0.00061 -0.00086 -0.00015
O11 -0.00066 0.00173 -0.00088
O12 0.00450 -0.00106 -0.00660
O13 0.00071 0.00244 -0.00274
O14 -0.00049 -0.00036 -0.00263
O15 -0.00173 0.00200 -0.00161
O16 -0.00007 0.00059 -0.00212
Sn1 -0.00093 -0.00040 0.00563
Sn2 -0.00031 -0.00050 0.00347
Sn3 0.02514 0.00854 0.00427
Sn4 -0.01987 0.01848 0.00547
Sn5 0.00072 0.00038 0.00110
Sn6 -0.00099 -0.00107 0.00099
Sn7 0.00049 0.00266 0.00091
Sn8 0.00889 -0.01050 0.00821
Sn9 0.00062 -0.00154 -0.00174
Sn10 -0.00033 -0.00095 0.00162
Sn11 -0.00134 0.00248 -0.00282
Sn12 -0.00085 0.00005 0.00430
Sn13 0.00148 -0.00011 0.00498
Sn14 0.00031 -0.00680 0.00210
Sn15 0.00193 -0.00524 -0.00516
Sn16 -0.00010 -0.00256 -0.00068
Sn17 0.00446 0.00574 0.00290
Sn18 0.00024 -0.00314 0.01587
Sn19 -0.00086 -0.00021 0.00001
Sn20 -0.00769 0.00733 0.00337
Pb1 0.00118 0.00027 0.00187
Pb2 -0.00013 -0.00235 -0.00501
Pb3 -0.00119 -0.00008 0.00199
Pb4 -0.00820 -0.00334 -0.04315

Pb4 moved by -0.00062 -0.00333 -0.01461; energy -178495.931206
C1 0.00591 -0.00231 -0.02214
C2 0.00127 0.00050 -0.00303
C3 -0.00053 0.00005 -0.00042
C4 0.00084 -0.00116 -0.00903
O1 0.00034 -0.00052 0.00063
O2 -0.00077 0.00398 0.00375
O3 -0.00169 0.00250 0.00417
O4 0.00269 0.00181 -0.00018
O5 -0.00113 -0.00213 0.00290
O6 -0.00272 -0.00683 0.01169
O7 0.00249 0.00917 -0.00431
O8 0.00050 0.00061 0.00146
O9 0.00118 0.00051 0.00333
O10 -0.00025 0.00144 -0.00059
O11 0.00045 -0.00042 0.00173
O12 -0.00458 0.00118 0.00899
O13 -0.00090 -0.00125 0.00512
O14 -0.00064 -0.00115 0.00281
O15 0.00179 -0.00137 0.00065
O16 0.00025 0.00083 0.00236
Sn1 0.00123 0.00012 -0.00677
Sn2 -0.00039 0.00095 -0.00381
Sn3 -0.02496 -0.00856 -0.00361
Sn4 0.01988 -0.01807 -0.00474
Sn5 -0.00080 -0.00053 -0.00144
Sn6 0.00095 0.00100 -0.00093
Sn7 -0.00103 -0.00297 -0.00094
Sn8 -0.00862 0.01013 -0.00817
Sn9 -0.00006 0.00132 0.00128
Sn10 0.00034 0.00072 -0.00184
Sn11 0.00092 -0.00242 0.00283
Sn12 -0.00011 0.00033 -0.00548
Sn13 -0.00113 -0.00051 -0.00490
Sn14 -0.00034 0.00821 -0.00157
Sn15 -0.00243 0.00507 0.00636
Sn16 0.00010 0.00293 0.00030
Sn17 -0.00451 -0.00560 -0.00275
Sn18 -0.00034 0.00342 -0.01500
Sn19 0.00057 -0.00010 0.00002
Sn20 0.00781 -0.00667 -0.00322
Pb1 -0.00059 0.00027 -0.00133
Pb2 0.00028 0.00228 0.00502
Pb3 0.00064 -0.00023 -0.00177
Pb4 0.00811 0.00349 0.04248
```

The force constants are Φ(iα, jβ) = −ΔF(jβ)/Δu(iα), with the forces at rest taken off. In the first cell the force on C1 changes by -0.41502 eV/Å along its shift, so its spring that way is 0.41502/0.015 = 27.668 eV/Å² from this one sense. The two senses are averaged, and symmetry supplies the other atoms.

An exact Φ is symmetric, and each row sums to zero over the atoms, since moving the whole crystal costs nothing. The raw one is asymmetric by 0.0019 eV/Å² in root mean square and 0.038 at most, and its sums miss zero by up to 0.00034. Both faults were taken out. That repair, weighted by the masses and applied to a mode's eigenvector, measures the mode's noise, which is taken as no less than the root-mean-square asymmetry divided by the mode's mean mass, weighted by the squared displacements. For the lowest mode its size is 8.77e-05 eV/Å²/amu, which is worth 521.47 × √8.77e-05 = 4.9 cm⁻¹. A mode whose frequency is under its own noise can't be told from zero.

Each site's own block of Φ gives the springs that hold it when all other atoms stand still, and the frequencies at which it would rattle alone:

| Site | Atoms | Principal springs (eV/Å²) | Lone frequencies (cm⁻¹) |
| --- | --- | --- | --- |
| C1 | 1 | 22.82 59.44 76.73 | 719 1160 1318 |
| C2 | 1 | 23.57 62.17 67.93 | 731 1186 1240 |
| C3 | 1 | 23.85 63.48 72.62 | 735 1199 1282 |
| C4 | 1 | 23.23 63.32 74.02 | 725 1197 1295 |
| O1 | 1 | 4.86 15.19 46.47 | 287 508 889 |
| O2 | 1 | 3.44 15.78 53.81 | 242 518 956 |
| O3 | 1 | 6.71 9.48 49.24 | 338 401 915 |
| O4 | 1 | 4.54 15.25 48.92 | 278 509 912 |
| O5 | 1 | 6.16 10.80 49.61 | 323 428 918 |
| O6 | 1 | 5.71 17.93 41.66 | 311 552 841 |
| O7 | 1 | 2.18 4.96 21.24 | 192 290 601 |
| O8 | 1 | 2.76 10.04 17.48 | 216 413 545 |
| O9 | 1 | 4.30 16.54 46.66 | 270 530 890 |
| O10 | 1 | 4.23 16.58 47.62 | 268 531 900 |
| O11 | 1 | 4.24 14.73 51.19 | 268 500 933 |
| O12 | 1 | 3.85 11.83 55.73 | 256 448 973 |
| O13 | 1 | 4.13 11.86 54.77 | 265 449 965 |
| O14 | 1 | 5.04 11.28 54.26 | 293 438 960 |
| O15 | 1 | 3.64 13.27 16.77 | 249 475 534 |
| O16 | 1 | 3.40 10.35 17.93 | 240 419 552 |
| Sn1 | 1 | 5.58 8.52 14.86 | 113 140 185 |
| Sn2 | 1 | 5.43 11.41 15.00 | 112 162 185 |
| Sn3 | 1 | 7.05 9.11 15.98 | 127 144 191 |
| Sn4 | 1 | 6.63 8.57 14.43 | 123 140 182 |
| Sn5 | 1 | 3.70 5.08 6.70 | 92 108 124 |
| Sn6 | 1 | 2.59 4.59 4.95 | 77 103 107 |
| Sn7 | 1 | 2.05 5.22 5.60 | 68 109 113 |
| Sn8 | 1 | 3.17 4.86 5.34 | 85 105 111 |
| Sn9 | 1 | 2.56 3.25 4.63 | 77 86 103 |
| Sn10 | 1 | 3.14 3.52 5.20 | 85 90 109 |
| Sn11 | 1 | 2.95 3.93 4.95 | 82 95 106 |
| Sn12 | 1 | 3.67 5.47 13.76 | 92 112 178 |
| Sn13 | 1 | 3.47 7.15 12.30 | 89 128 168 |
| Sn14 | 1 | 6.90 8.15 14.03 | 126 137 179 |
| Sn15 | 1 | 7.05 9.25 14.87 | 127 146 185 |
| Sn16 | 1 | 2.46 4.49 4.75 | 75 101 104 |
| Sn17 | 1 | 2.61 3.69 4.26 | 77 92 99 |
| Sn18 | 1 | 3.21 4.57 5.77 | 86 102 115 |
| Sn19 | 1 | 2.79 5.13 6.13 | 80 108 118 |
| Sn20 | 1 | 2.76 4.31 5.46 | 80 99 112 |
| Pb1 | 1 | 1.48 3.23 3.83 | 44 65 71 |
| Pb2 | 1 | 1.98 3.19 3.81 | 51 65 71 |
| Pb3 | 1 | 2.13 2.53 4.27 | 53 58 75 |
| Pb4 | 1 | 1.74 2.54 3.94 | 48 58 72 |

### The modes

Dividing Φ by the square roots of the two masses gives the dynamical matrix, whose eigenvalues are the squared frequencies. Three are the crystal's rigid translations, which leaves 129 optical modes. The matrix was first split by the point group's representations, so that each mode has a label however close two frequencies lie. By symmetry the optical modes are 129A, allowed in both Raman and infrared spectra.

For the highest mode the eigenvalue is 8.5055 eV/Å²/amu, and 521.47 × √8.5055 = 1520.8 cm⁻¹. The number of atoms that take part is the inverse of the sum of the squares of their shares of the kinetic energy.

| Mode | cm⁻¹ | THz | Symmetry | Allowed in | Atoms taking part | Kinetic energy and motion |
| --- | --- | --- | --- | --- | --- | --- |
| 1 | 15.6 | 0.47 | A | Raman and infrared | 18.2 | Sn 58%, Pb 31% |
| 2 | 21.3 | 0.64 | A | Raman and infrared | 7.0 | Sn 54%, Pb 45% |
| 3 | 23.3 | 0.70 | A | Raman and infrared | 24.5 | Sn 69%, Pb 18% |
| 4 | 27.0 | 0.81 | A | Raman and infrared | 13.0 | Sn 82% |
| 5 | 27.4 | 0.82 | A | Raman and infrared | 12.1 | Sn 46%, Pb 42% |
| 6 | 31.3 | 0.94 | A | Raman and infrared | 10.2 | Sn 50%, Pb 39% |
| 7 | 32.7 | 0.98 | A | Raman and infrared | 7.6 | Pb 55%, Sn 38% |
| 8 | 33.5 | 1.00 | A | Raman and infrared | 10.4 | Sn 70%, Pb 28% |
| 9 | 36.1 | 1.08 | A | Raman and infrared | 11.3 | Pb 50%, Sn 49% |
| 10 | 36.4 | 1.09 | A | Raman and infrared | 7.6 | Pb 49%, Sn 46% |
| 11 | 37.4 | 1.12 | A | Raman and infrared | 10.5 | Sn 70%, Pb 28% |
| 12 | 40.0 | 1.20 | A | Raman and infrared | 11.6 | Pb 50%, Sn 46% |
| 13 | 42.0 | 1.26 | A | Raman and infrared | 16.3 | Sn 69%, Pb 27% |
| 14 | 43.7 | 1.31 | A | Raman and infrared | 17.0 | Sn 60%, Pb 34% |
| 15 | 45.0 | 1.35 | A | Raman and infrared | 16.3 | Sn 71%, Pb 22% |
| 16 | 47.2 | 1.41 | A | Raman and infrared | 17.4 | Sn 75%, Pb 16% |
| 17 | 47.7 | 1.43 | A | Raman and infrared | 11.3 | Sn 67%, Pb 32% |
| 18 | 47.9 | 1.44 | A | Raman and infrared | 18.2 | Sn 84% |
| 19 | 50.3 | 1.51 | A | Raman and infrared | 17.8 | Sn 75%, Pb 20% |
| 20 | 51.2 | 1.54 | A | Raman and infrared | 17.0 | Sn 75%, Pb 18% |
| 21 | 53.3 | 1.60 | A | Raman and infrared | 13.4 | Sn 69%, Pb 26% |
| 22 | 54.9 | 1.64 | A | Raman and infrared | 17.2 | Sn 65%, Pb 23% |
| 23 | 56.7 | 1.70 | A | Raman and infrared | 15.9 | Sn 87% |
| 24 | 57.9 | 1.74 | A | Raman and infrared | 20.1 | Sn 76%, Pb 17% |
| 25 | 61.7 | 1.85 | A | Raman and infrared | 21.9 | Sn 66%, Pb 18%, O 15% |
| 26 | 62.6 | 1.88 | A | Raman and infrared | 16.7 | Sn 64%, Pb 27% |
| 27 | 63.7 | 1.91 | A | Raman and infrared | 9.8 | Sn 57%, Pb 34% |
| 28 | 64.9 | 1.95 | A | Raman and infrared | 14.6 | Sn 74%, Pb 16% |
| 29 | 65.3 | 1.96 | A | Raman and infrared | 15.8 | Sn 72%, Pb 22% |
| 30 | 67.1 | 2.01 | A | Raman and infrared | 13.0 | Sn 68%, Pb 24% |
| 31 | 70.2 | 2.10 | A | Raman and infrared | 17.9 | Sn 77%, Pb 17% |
| 32 | 72.2 | 2.16 | A | Raman and infrared | 13.2 | Sn 79% |
| 33 | 74.2 | 2.23 | A | Raman and infrared | 13.2 | Sn 66%, Pb 29% |
| 34 | 77.5 | 2.32 | A | Raman and infrared | 10.9 | Sn 83% |
| 35 | 78.8 | 2.36 | A | Raman and infrared | 13.4 | Sn 70%, O 23% |
| 36 | 80.5 | 2.41 | A | Raman and infrared | 21.4 | Sn 72%, Pb 17% |
| 37 | 80.9 | 2.43 | A | Raman and infrared | 10.7 | Sn 86% |
| 38 | 81.8 | 2.45 | A | Raman and infrared | 11.3 | Sn 84% |
| 39 | 86.9 | 2.61 | A | Raman and infrared | 10.5 | Sn 85% |
| 40 | 91.7 | 2.75 | A | Raman and infrared | 18.5 | Sn 75%, Pb 16% |
| 41 | 92.7 | 2.78 | A | Raman and infrared | 21.7 | Sn 56%, O 32% |
| 42 | 95.4 | 2.86 | A | Raman and infrared | 8.3 | Sn 77%, Pb 19% |
| 43 | 95.5 | 2.86 | A | Raman and infrared | 21.0 | Sn 83% |
| 44 | 97.1 | 2.91 | A | Raman and infrared | 15.5 | Sn 70%, O 22% |
| 45 | 100.1 | 3.00 | A | Raman and infrared | 15.5 | Sn 80% |
| 46 | 102.6 | 3.08 | A | Raman and infrared | 13.5 | Sn 68%, O 27% |
| 47 | 103.0 | 3.09 | A | Raman and infrared | 18.5 | Sn 76% |
| 48 | 105.9 | 3.18 | A | Raman and infrared | 10.9 | Sn 84% |
| 49 | 108.0 | 3.24 | A | Raman and infrared | 11.1 | Sn 86% |
| 50 | 111.2 | 3.33 | A | Raman and infrared | 8.3 | Sn 80%, Pb 18% |
| 51 | 113.5 | 3.40 | A | Raman and infrared | 7.8 | Sn 90% |
| 52 | 115.5 | 3.46 | A | Raman and infrared | 15.0 | Sn 50%, O 43% |
| 53 | 118.4 | 3.55 | A | Raman and infrared | 19.7 | Sn 69%, O 23% |
| 54 | 120.3 | 3.61 | A | Raman and infrared | 17.8 | Sn 71%, O 18% |
| 55 | 121.2 | 3.63 | A | Raman and infrared | 18.7 | Sn 67%, O 27% |
| 56 | 122.4 | 3.67 | A | Raman and infrared | 12.6 | O 55%, Sn 40% |
| 57 | 124.9 | 3.75 | A | Raman and infrared | 9.3 | Sn 89% |
| 58 | 125.7 | 3.77 | A | Raman and infrared | 18.2 | Sn 51%, O 44% |
| 59 | 127.9 | 3.84 | A | Raman and infrared | 9.3 | Sn 91% |
| 60 | 130.1 | 3.90 | A | Raman and infrared | 8.9 | Sn 89% |
| 61 | 131.6 | 3.94 | A | Raman and infrared | 17.5 | Sn 48%, O 45% |
| 62 | 132.7 | 3.98 | A | Raman and infrared | 14.2 | Sn 78%, O 17% |
| 63 | 133.9 | 4.01 | A | Raman and infrared | 20.0 | Sn 65%, O 31% |
| 64 | 135.0 | 4.05 | A | Raman and infrared | 11.9 | Sn 86% |
| 65 | 135.7 | 4.07 | A | Raman and infrared | 7.9 | Sn 89% |
| 66 | 136.2 | 4.08 | A | Raman and infrared | 14.4 | Sn 61%, O 33% |
| 67 | 139.6 | 4.18 | A | Raman and infrared | 7.0 | Sn 95% |
| 68 | 140.2 | 4.20 | A | Raman and infrared | 5.9 | Sn 93% |
| 69 | 142.3 | 4.27 | A | Raman and infrared | 14.2 | O 50%, Sn 44% |
| 70 | 143.9 | 4.31 | A | Raman and infrared | 9.8 | Sn 89% |
| 71 | 144.9 | 4.34 | A | Raman and infrared | 12.0 | O 57%, Sn 36% |
| 72 | 148.5 | 4.45 | A | Raman and infrared | 7.1 | Sn 98% |
| 73 | 154.9 | 4.64 | A | Raman and infrared | 3.8 | Sn 92% |
| 74 | 158.5 | 4.75 | A | Raman and infrared | 8.7 | O 74%, Sn 20% |
| 75 | 162.5 | 4.87 | A | Raman and infrared | 11.9 | O 59%, Sn 39% |
| 76 | 166.6 | 4.99 | A | Raman and infrared | 15.7 | O 50%, Sn 45% |
| 77 | 166.7 | 5.00 | A | Raman and infrared | 13.4 | O 64%, Sn 32% |
| 78 | 176.1 | 5.28 | A | Raman and infrared | 10.8 | O 70%, Sn 25% |
| 79 | 182.1 | 5.46 | A | Raman and infrared | 8.4 | Sn 70%, O 28% |
| 80 | 189.3 | 5.67 | A | Raman and infrared | 7.7 | O 72%, Sn 19% |
| 81 | 196.2 | 5.88 | A | Raman and infrared | 15.6 | O 51%, Sn 42% |
| 82 | 203.2 | 6.09 | A | Raman and infrared | 12.0 | O 48%, Sn 48% |
| 83 | 206.8 | 6.20 | A | Raman and infrared | 9.7 | O 75%, Sn 21% |
| 84 | 208.7 | 6.26 | A | Raman and infrared | 12.9 | O 49%, Sn 46% |
| 85 | 218.5 | 6.55 | A | Raman and infrared | 13.1 | O 72%, Sn 21% |
| 86 | 227.8 | 6.83 | A | Raman and infrared | 7.5 | O 84%; turns CO₃ groups |
| 87 | 234.4 | 7.03 | A | Raman and infrared | 8.2 | O 81%, Sn 16% |
| 88 | 247.0 | 7.41 | A | Raman and infrared | 14.4 | O 85% |
| 89 | 253.1 | 7.59 | A | Raman and infrared | 13.4 | O 80%, Sn 18% |
| 90 | 259.9 | 7.79 | A | Raman and infrared | 5.6 | O 83% |
| 91 | 267.8 | 8.03 | A | Raman and infrared | 11.5 | O 83%; stretches Sn–O |
| 92 | 269.5 | 8.08 | A | Raman and infrared | 9.4 | O 82% |
| 93 | 280.3 | 8.40 | A | Raman and infrared | 5.6 | O 79%, Sn 15%; stretches Sn–O |
| 94 | 290.5 | 8.71 | A | Raman and infrared | 11.8 | O 79%, Sn 16% |
| 95 | 298.3 | 8.94 | A | Raman and infrared | 6.3 | O 88%; turns CO₃ groups, stretching Sn–O |
| 96 | 306.1 | 9.18 | A | Raman and infrared | 9.8 | O 82% |
| 97 | 317.3 | 9.51 | A | Raman and infrared | 2.6 | O 81%, Sn 17% |
| 98 | 334.9 | 10.04 | A | Raman and infrared | 3.4 | O 89%; turns CO₃ groups, stretching Sn–O |
| 99 | 407.4 | 12.21 | A | Raman and infrared | 2.3 | O 97%; stretches Sn–O |
| 100 | 453.3 | 13.59 | A | Raman and infrared | 2.5 | O 92%; stretches Sn–O |
| 101 | 479.9 | 14.39 | A | Raman and infrared | 2.0 | O 93%; stretches Sn–O |
| 102 | 525.7 | 15.76 | A | Raman and infrared | 3.5 | O 94%; stretches Sn–O |
| 103 | 551.0 | 16.52 | A | Raman and infrared | 1.6 | O 95%; stretches Sn–O |
| 104 | 604.9 | 18.13 | A | Raman and infrared | 2.4 | O 96%; stretches Sn–O |
| 105 | 619.2 | 18.56 | A | Raman and infrared | 1.2 | O 94%; stretches Sn–O |
| 106 | 655.2 | 19.64 | A | Raman and infrared | 3.7 | O 90%; bends CO₃ groups |
| 107 | 670.2 | 20.09 | A | Raman and infrared | 4.4 | O 93%; bends CO₃ groups |
| 108 | 679.8 | 20.38 | A | Raman and infrared | 4.5 | O 93%; bends CO₃ groups |
| 109 | 693.1 | 20.78 | A | Raman and infrared | 6.4 | O 93%; bends CO₃ groups |
| 110 | 696.0 | 20.87 | A | Raman and infrared | 6.2 | O 94%; bends CO₃ groups |
| 111 | 727.0 | 21.79 | A | Raman and infrared | 3.2 | O 93%; bends CO₃ groups |
| 112 | 739.4 | 22.17 | A | Raman and infrared | 3.2 | O 92%; bends CO₃ groups |
| 113 | 741.4 | 22.23 | A | Raman and infrared | 3.5 | O 90%; bends CO₃ groups |
| 114 | 802.2 | 24.05 | A | Raman and infrared | 2.1 | C 78%, O 22%; bends CO₃ groups |
| 115 | 815.5 | 24.45 | A | Raman and infrared | 2.2 | C 77%, O 23%; bends CO₃ groups |
| 116 | 821.9 | 24.64 | A | Raman and infrared | 1.8 | C 77%, O 23%; bends CO₃ groups |
| 117 | 824.4 | 24.72 | A | Raman and infrared | 1.8 | C 78%, O 22%; bends CO₃ groups |
| 118 | 1061.3 | 31.82 | A | Raman and infrared | 3.3 | O 94%; stretches C–O |
| 119 | 1076.0 | 32.26 | A | Raman and infrared | 5.9 | O 99%; stretches C–O symmetrically |
| 120 | 1076.7 | 32.28 | A | Raman and infrared | 6.1 | O 99%; stretches C–O symmetrically |
| 121 | 1093.1 | 32.77 | A | Raman and infrared | 3.0 | O 99%; stretches C–O symmetrically |
| 122 | 1335.7 | 40.04 | A | Raman and infrared | 3.0 | C 70%, O 30%; stretches C–O out of phase |
| 123 | 1360.8 | 40.80 | A | Raman and infrared | 3.9 | C 72%, O 27%; stretches C–O out of phase |
| 124 | 1364.8 | 40.91 | A | Raman and infrared | 2.7 | C 74%, O 26%; stretches C–O out of phase |
| 125 | 1400.1 | 41.97 | A | Raman and infrared | 3.9 | C 72%, O 27%; stretches C–O out of phase |
| 126 | 1412.8 | 42.35 | A | Raman and infrared | 1.9 | C 75%, O 25%; stretches C–O out of phase |
| 127 | 1474.9 | 44.22 | A | Raman and infrared | 2.0 | C 73%, O 26%; stretches C–O out of phase |
| 128 | 1484.1 | 44.49 | A | Raman and infrared | 1.8 | C 74%, O 26%; stretches C–O out of phase |
| 129 | 1520.8 | 45.59 | A | Raman and infrared | 1.8 | C 73%, O 27%; stretches C–O out of phase |

The eigenvectors of the lowest and highest modes follow, weighted by mass and of unit length, with one partner of any degenerate set:

| Atom | 16 cm⁻¹ (A) | 21 cm⁻¹ (A) | 23 cm⁻¹ (A) | 1484 cm⁻¹ (A) | 1521 cm⁻¹ (A) |
| --- | --- | --- | --- | --- | --- |
| C1 | -0.060 -0.038 -0.010 | -0.017 -0.017 -0.019 | 0.035 -0.057 0.007 | -0.011 0.018 0.062 | -0.077 0.604 0.586 |
| C2 | -0.052 -0.034 0.001 | -0.016 -0.015 0.005 | 0.042 -0.060 0.001 | -0.008 0.063 0.003 | 0.013 -0.062 -0.016 |
| C3 | -0.051 -0.025 0.008 | -0.012 -0.010 0.001 | 0.039 -0.054 -0.012 | 0.020 0.063 0.011 | 0.038 -0.082 0.029 |
| C4 | -0.056 -0.024 0.011 | -0.020 -0.010 0.003 | 0.040 -0.061 0.000 | -0.122 -0.329 0.776 | 0.016 0.070 -0.020 |
| O1 | -0.049 -0.037 -0.001 | -0.009 -0.017 -0.006 | 0.044 -0.069 0.005 | 0.000 -0.031 -0.005 | -0.004 0.028 -0.004 |
| O2 | -0.104 -0.036 -0.025 | -0.054 -0.013 -0.033 | 0.060 -0.070 0.016 | -0.001 -0.009 -0.009 | -0.020 -0.307 -0.145 |
| O3 | -0.074 -0.047 -0.002 | -0.027 -0.033 0.009 | 0.055 -0.060 -0.001 | 0.008 -0.013 -0.014 | -0.010 0.020 0.017 |
| O4 | -0.064 -0.022 0.013 | -0.020 -0.007 0.005 | 0.045 -0.064 -0.015 | -0.017 -0.012 -0.013 | -0.005 0.008 -0.003 |
| O5 | -0.057 -0.032 0.006 | -0.018 -0.004 0.014 | 0.048 -0.077 -0.006 | -0.007 -0.009 0.009 | 0.004 0.008 -0.003 |
| O6 | -0.061 -0.043 -0.005 | -0.015 -0.019 -0.020 | 0.048 -0.068 0.009 | 0.002 0.006 -0.013 | 0.006 -0.042 -0.030 |
| O7 | -0.075 -0.034 0.014 | -0.026 -0.010 0.005 | 0.046 -0.060 0.005 | 0.009 -0.003 0.005 | 0.007 -0.005 -0.007 |
| O8 | -0.062 -0.040 0.001 | -0.020 -0.018 -0.007 | 0.046 -0.079 0.016 | -0.006 0.009 0.002 | 0.001 -0.005 0.001 |
| O9 | -0.074 -0.027 0.016 | -0.034 -0.011 0.007 | 0.051 -0.071 0.004 | 0.011 0.089 -0.040 | -0.007 -0.028 -0.002 |
| O10 | -0.052 -0.029 0.007 | -0.008 -0.012 -0.001 | 0.041 -0.061 -0.014 | -0.006 -0.028 -0.007 | 0.002 0.029 0.001 |
| O11 | -0.059 -0.026 0.012 | -0.019 -0.009 0.001 | 0.046 -0.066 -0.002 | 0.017 -0.057 -0.225 | -0.001 -0.012 -0.007 |
| O12 | -0.046 -0.054 -0.002 | 0.008 -0.028 -0.013 | 0.016 -0.059 0.000 | 0.009 -0.008 -0.035 | 0.087 -0.123 -0.343 |
| O13 | -0.063 -0.031 0.011 | -0.017 -0.017 0.001 | 0.042 -0.073 -0.002 | 0.070 0.225 -0.369 | -0.006 -0.021 0.023 |
| O14 | -0.063 -0.033 0.007 | -0.017 -0.016 -0.002 | 0.046 -0.061 -0.015 | 0.003 -0.013 0.002 | -0.030 0.033 -0.019 |
| O15 | -0.053 -0.035 0.001 | -0.009 -0.019 0.003 | 0.037 -0.064 -0.004 | 0.002 0.000 -0.019 | -0.004 0.003 -0.004 |
| O16 | -0.055 -0.034 -0.003 | -0.015 -0.015 -0.012 | 0.043 -0.077 0.011 | -0.003 0.008 0.000 | -0.001 -0.005 0.010 |
| Sn1 | -0.175 -0.097 -0.021 | -0.053 -0.044 -0.037 | 0.122 -0.206 0.015 | -0.006 -0.001 -0.001 | 0.001 0.004 0.000 |
| Sn2 | -0.167 -0.108 0.003 | -0.050 -0.055 0.013 | 0.119 -0.212 -0.019 | 0.010 0.010 -0.001 | -0.001 0.001 0.002 |
| Sn3 | -0.224 -0.075 0.047 | -0.055 -0.022 0.036 | 0.130 -0.191 0.015 | 0.000 0.010 -0.008 | 0.001 -0.001 0.002 |
| Sn4 | -0.204 -0.097 -0.028 | -0.085 0.003 -0.007 | 0.123 -0.183 0.030 | -0.001 0.000 0.000 | -0.005 -0.008 0.010 |
| Sn5 | 0.081 -0.018 -0.001 | 0.032 -0.033 -0.001 | -0.036 0.138 -0.041 | 0.000 0.000 0.000 | 0.000 0.000 0.001 |
| Sn6 | 0.076 0.076 -0.015 | 0.222 0.228 -0.013 | -0.087 0.149 0.062 | 0.000 0.000 0.000 | 0.000 0.000 0.000 |
| Sn7 | 0.096 0.032 -0.001 | 0.278 0.334 -0.014 | -0.079 0.096 0.024 | 0.000 0.000 0.000 | 0.000 0.000 0.000 |
| Sn8 | 0.101 0.032 -0.092 | 0.100 -0.135 0.006 | -0.018 0.104 0.050 | 0.000 0.000 0.000 | 0.000 0.000 0.000 |
| Sn9 | 0.050 0.039 0.028 | 0.062 0.176 0.030 | -0.054 0.129 0.013 | 0.000 0.000 0.000 | 0.000 0.000 0.000 |
| Sn10 | 0.112 0.115 0.078 | -0.033 0.034 -0.033 | -0.049 0.053 -0.045 | 0.000 0.000 0.000 | 0.000 0.000 0.000 |
| Sn11 | 0.051 -0.015 0.047 | -0.003 -0.081 -0.020 | -0.102 0.146 0.055 | 0.000 0.000 0.000 | 0.000 0.000 0.001 |
| Sn12 | -0.143 -0.077 0.027 | -0.043 -0.037 0.034 | 0.138 -0.188 0.012 | 0.003 -0.001 0.004 | 0.001 0.000 -0.004 |
| Sn13 | -0.160 -0.105 -0.029 | -0.040 -0.055 0.010 | 0.129 -0.217 -0.006 | 0.002 -0.005 -0.001 | -0.003 0.001 -0.007 |
| Sn14 | -0.136 -0.105 -0.010 | -0.012 -0.050 -0.018 | 0.098 -0.196 0.008 | 0.000 -0.001 0.004 | 0.000 -0.014 0.007 |
| Sn15 | -0.132 -0.073 0.017 | -0.030 -0.035 0.006 | 0.094 -0.160 -0.022 | -0.004 -0.010 0.001 | 0.000 0.001 -0.002 |
| Sn16 | 0.209 0.042 0.061 | 0.012 -0.201 -0.064 | -0.047 0.137 0.038 | 0.000 0.000 0.000 | 0.000 0.000 0.000 |
| Sn17 | 0.029 -0.061 -0.016 | 0.188 -0.008 -0.035 | -0.131 0.109 -0.069 | 0.000 0.000 0.000 | 0.000 0.000 0.000 |
| Sn18 | 0.090 0.020 -0.073 | 0.128 -0.075 -0.028 | -0.069 0.122 0.020 | 0.000 0.000 0.000 | 0.000 0.000 0.000 |
| Sn19 | 0.187 0.124 0.049 | 0.028 0.093 -0.087 | -0.096 0.097 -0.105 | 0.000 0.000 0.000 | 0.000 0.000 0.000 |
| Sn20 | 0.189 0.163 0.054 | 0.005 0.023 -0.097 | -0.030 0.108 -0.049 | 0.000 0.000 0.000 | 0.000 0.000 0.000 |
| Pb1 | 0.276 0.236 -0.063 | -0.351 -0.380 0.076 | -0.037 0.222 0.064 | 0.000 0.000 -0.001 | 0.000 0.000 0.000 |
| Pb2 | 0.096 0.241 0.101 | -0.079 0.018 -0.094 | -0.048 0.129 -0.116 | 0.000 0.000 -0.001 | -0.001 0.001 -0.001 |
| Pb3 | 0.164 0.028 -0.024 | -0.026 0.329 0.110 | -0.165 0.217 0.056 | 0.000 0.000 0.000 | 0.000 0.000 0.000 |
| Pb4 | -0.150 -0.178 -0.125 | 0.063 0.067 0.167 | -0.103 -0.088 0.005 | 0.000 0.000 -0.002 | 0.003 0.001 -0.004 |

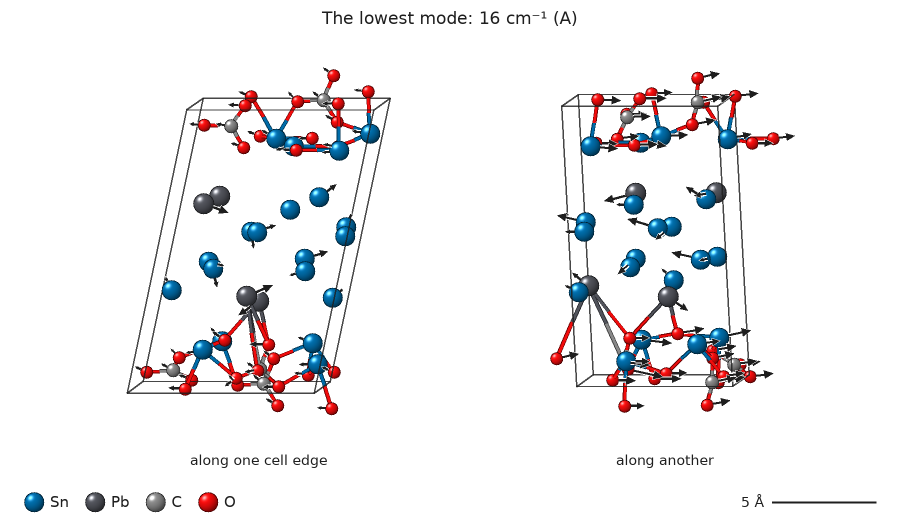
The lowest mode of polymorph S52 of Sn5PbCO4, at 16 cm⁻¹ (A). Its kinetic energy and motion: Sn 58%, Pb 31%. The arrows give the atoms' displacements, much enlarged and seen along two edges of the cell. Those under 15% of the largest are left out.

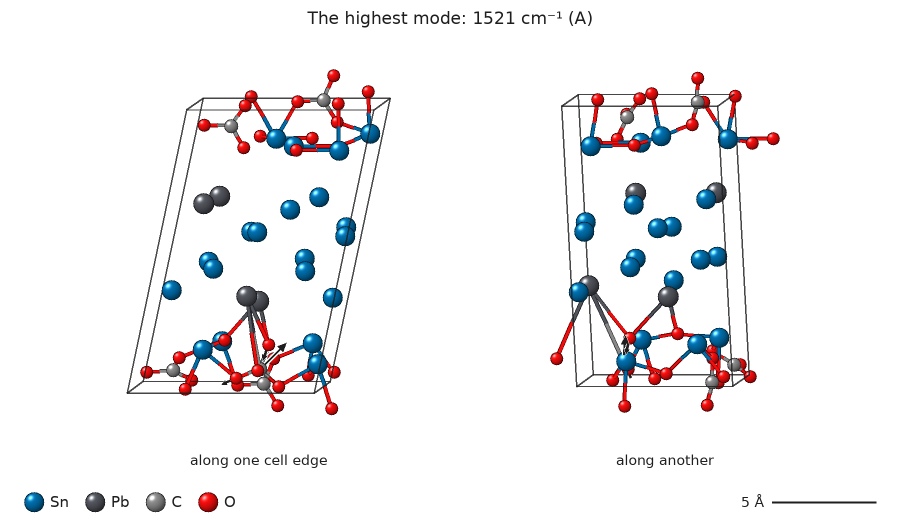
The highest mode of polymorph S52 of Sn5PbCO4, at 1521 cm⁻¹ (A). Its kinetic energy and motion: C 73%, O 27%; stretches C–O out of phase. The arrows give the atoms' displacements, much enlarged and seen along two edges of the cell. Those under 15% of the largest are left out.

### Convergence and error bars

To test the settings, a mode was frozen in, by 0.03 Å for the atom that moves most, in both senses. The table has its normal coordinate Q in Å √amu, and the returned forces projected on it, in eV/(Å √amu). The frequency is 521.47 times the root of (F₋ − F₊)/2Q.

| Mode | k-mesh | Cutoff (eV) | Q | F₊ | F₋ | cm⁻¹ |
| --- | --- | --- | --- | --- | --- | --- |
| 16 cm⁻¹ (A) | 5×4×3 | 500 | 1.06463 | -0.000979 | 0.000944 | 15.67 |
| 16 cm⁻¹ (A) | 7×6×4 | 500 | 1.06463 | -0.000992 | 0.000959 | 15.79 |
| 16 cm⁻¹ (A) | 5×4×3 | 650 | 1.06463 | -0.000982 | 0.000941 | 15.67 |
| 1521 cm⁻¹ (A) | 5×4×3 | 500 | 0.12301 | -1.062862 | 1.046126 | 1526.83 |
| 1521 cm⁻¹ (A) | 7×6×4 | 500 | 0.12301 | -1.062710 | 1.046268 | 1526.82 |
| 1521 cm⁻¹ (A) | 5×4×3 | 650 | 0.12301 | -1.062118 | 1.045706 | 1526.40 |

So the mode at 16 cm⁻¹ (A) moves by 0.11 for the finer mesh, 0.00 for the higher cutoff, 0.03 for freezing the mode in place of single atoms and 0.74 for the noise in the force constants, which add in quadrature to ±0.8 cm⁻¹.

So the mode at 1521 cm⁻¹ (A) moves by 0.00 for the finer mesh, 0.42 for the higher cutoff, 6.00 for freezing the mode in place of single atoms and 0.23 for the noise in the force constants, which add in quadrature to ±6.1 cm⁻¹.

A frozen mode moves its atoms further than the force constants' step does, so in a stiff bond the change from freezing it is largely that longer step's anharmonicity, and overstates the error.

The error bars are numerical, and rounded up. They leave out the functional's own error, which is usually the larger, and all effects of temperature.

### Against the learned potential

The search kept no frequencies for this cell, so they can't be compared.

```
Our DFT code, r²SCAN+rVV10, a relaxation of the cell and the atoms: 44 atoms (P1 at rest), 5×4×3 k-points, 500 eV, 3.2 min on one NVIDIA GB200 GPU
Our DFT code, r²SCAN+rVV10, the forces and stress at rest: 44 atoms (P1 at rest), 5×4×3 k-points, 500 eV, 10 s on one NVIDIA GB200 GPU
Our DFT code, r²SCAN+rVV10, the forces of a displaced cell: 44 atoms (P1 at rest), 5×4×3 k-points, 500 eV, 9 s (median of 264 runs) on one NVIDIA GB200 GPU
Our DFT code, r²SCAN+rVV10, the forces of a frozen mode: 44 atoms (P1 at rest), 5×4×3 k-points, 500 eV, 9 s (median of 4 runs) on one NVIDIA GB200 GPU
Our DFT code, r²SCAN+rVV10, the forces of a frozen mode: 44 atoms (P1 at rest), 7×6×4 k-points, 500 eV, 19 s (median of 4 runs) on one NVIDIA GB200 GPU
Our DFT code, r²SCAN+rVV10, the forces of a frozen mode: 44 atoms (P1 at rest), 5×4×3 k-points, 650 eV, 12 s (median of 4 runs) on one NVIDIA GB200 GPU
```

### Limits

Only Γ was calculated, so these modes say nothing of distortions that enlarge the cell. They are harmonic, at 0 K.

## The vibrations under pressure: polymorph S52 of Sn5PbCO4

The modes are from r²SCAN+rVV10, in our DFT code. The log of the vibrations tells of the occupations.

Pressure shortens bonds and usually raises their frequencies, and a mode that falls instead may point to a coming distortion. The elastic constants and the atoms' shifts under strain, from strained cells, gave the cell and the atoms for a small pressure of each sign. Each of those cells then had its force constants calculated as the relaxed one had, by displacements of 0.015 Å in r²SCAN+rVV10, in our DFT code.

The relaxed cell was strained in each of the six ways, in both senses, with the atoms held at their fractional places. The stress in GPa, positive in tension, and the forces in eV/Å are from r²SCAN+rVV10 on a mesh of 5×5×3 k-points. Shears are engineering strains, and tensors are listed as xx, yy, zz, yz, xz and xy. Our DFT code returned:

```
strain xx +1%
stress 1.0143 0.5512 0.3750 -0.0014 0.0143 -0.0706
C1 -0.00213 0.01045 0.00668
C2 0.01614 0.06624 -0.04716
C3 0.02431 0.09451 0.03472
C4 0.00570 0.02527 -0.04633
O1 -0.00916 0.01876 0.03509
O2 0.00175 0.00546 0.00837
O3 0.09300 -0.04554 -0.06610
O4 -0.35672 -0.05914 -0.22639
O5 -0.02853 -0.02232 0.11913
O6 -0.03698 -0.01608 0.05176
O7 -0.04743 -0.09016 -0.00894
O8 0.08157 0.04526 0.01932
O9 -0.00995 -0.01352 -0.00808
O10 0.07761 0.08483 0.05061
O11 0.00705 0.01616 0.00914
O12 0.01153 0.00742 -0.04505
O13 0.01927 0.01439 0.00594
O14 0.24031 -0.12798 0.16094
O15 0.01811 0.04297 0.08194
O16 -0.04810 -0.03847 -0.00991
Sn1 -0.19667 -0.08983 0.04365
Sn2 0.11393 -0.12128 0.04451
Sn3 0.27424 0.01881 -0.00892
Sn4 -0.20773 0.10514 -0.00993
Sn5 0.01451 -0.04692 -0.03862
Sn6 0.01604 -0.03410 -0.00006
Sn7 0.02230 0.01072 -0.01605
Sn8 -0.02793 0.02335 -0.00740
Sn9 -0.00483 -0.00914 0.05102
Sn10 0.00774 -0.00466 -0.03807
Sn11 -0.01043 0.02381 0.02827
Sn12 -0.15070 0.08253 0.03103
Sn13 0.17938 0.06489 0.01125
Sn14 -0.14018 -0.06299 -0.07094
Sn15 0.07698 0.02067 -0.12249
Sn16 -0.03024 -0.01533 0.00780
Sn17 0.02969 0.02827 -0.00404
Sn18 0.02337 -0.00037 0.01025
Sn19 -0.02568 0.05385 0.00326
Sn20 -0.02267 -0.01269 0.02762
Pb1 -0.00262 -0.00937 -0.02819
Pb2 -0.00794 -0.01569 0.03242
Pb3 0.00593 0.01050 -0.03961
Pb4 0.00615 -0.03870 -0.03245

strain xx -1%
stress -1.2430 -0.4555 -0.3966 0.0152 -0.0018 -0.0367
C1 0.00214 -0.00821 -0.00714
C2 -0.02155 -0.06453 0.05216
C3 -0.03105 -0.10554 -0.04217
C4 -0.00435 -0.02993 0.04844
O1 0.01093 -0.02257 -0.03803
O2 -0.00215 -0.00635 -0.01136
O3 -0.09516 0.04628 0.06095
O4 0.37280 0.06465 0.24303
O5 0.02368 0.01926 -0.12187
O6 0.03770 0.01465 -0.05363
O7 0.06310 0.10548 0.01758
O8 -0.10064 -0.05313 -0.01613
O9 0.01077 0.01448 0.00995
O10 -0.07891 -0.08126 -0.05546
O11 -0.00613 -0.01729 -0.01532
O12 -0.00898 -0.00697 0.04485
O13 -0.01954 -0.01510 -0.00429
O14 -0.24746 0.13280 -0.16714
O15 -0.02653 -0.04673 -0.09458
O16 0.06530 0.04498 0.01508
Sn1 0.21862 0.09081 -0.04724
Sn2 -0.11878 0.12761 -0.04403
Sn3 -0.30264 -0.02043 0.00556
Sn4 0.22397 -0.11528 0.00974
Sn5 -0.04950 0.03122 0.04265
Sn6 -0.01205 0.03427 0.01197
Sn7 -0.01417 0.00258 -0.02147
Sn8 0.01345 -0.02281 -0.00132
Sn9 0.00187 0.04160 -0.03663
Sn10 0.00804 -0.04909 0.03000
Sn11 0.02522 -0.03864 -0.04169
Sn12 0.15793 -0.08218 -0.03116
Sn13 -0.19098 -0.06650 -0.00917
Sn14 0.15293 0.07103 0.07727
Sn15 -0.08390 -0.01977 0.13717
Sn16 -0.01863 0.03443 -0.00714
Sn17 0.00137 -0.03084 -0.01243
Sn18 -0.00745 0.02002 0.00351
Sn19 0.01627 -0.03646 -0.02053
Sn20 0.03439 0.00259 0.00881
Pb1 -0.00143 0.02214 0.03905
Pb2 0.00754 0.01441 -0.02052
Pb3 0.00932 -0.01583 0.03658
Pb4 -0.01534 0.02015 0.02605

strain yy +1%
stress 0.4255 1.7526 0.4654 0.0169 -0.0083 -0.0296
C1 -0.02970 -0.17081 -0.10601
C2 0.02224 -0.15068 0.01195
C3 -0.03039 -0.09655 0.01201
C4 -0.02670 -0.13353 -0.02497
O1 -0.07798 0.58162 -0.01735
O2 0.06469 0.55589 0.19513
O3 0.10348 -0.20216 -0.10539
O4 -0.13956 -0.09853 -0.05096
O5 -0.04915 -0.19525 0.14352
O6 -0.09978 -0.22849 0.10203
O7 0.03229 -0.02947 0.01974
O8 -0.04901 -0.03722 0.00699
O9 0.08533 0.53002 0.03033
O10 0.04907 0.57592 0.02969
O11 0.01386 -0.11321 -0.10866
O12 0.01747 -0.09958 -0.11965
O13 -0.03939 -0.21873 0.16198
O14 0.16168 -0.31557 0.09221
O15 0.00470 0.02518 0.00687
O16 0.03107 0.01236 -0.02913
Sn1 -0.08156 -0.22046 0.05902
Sn2 0.07246 -0.16738 0.00054
Sn3 0.03440 -0.04550 -0.09752
Sn4 -0.04478 0.09513 -0.06316
Sn5 -0.03573 -0.01618 -0.04360
Sn6 -0.01342 -0.01477 0.00457
Sn7 0.01025 0.01197 -0.00398
Sn8 -0.02729 0.00169 -0.01633
Sn9 0.01336 0.01069 0.04176
Sn10 -0.00465 -0.02299 -0.03446
Sn11 0.02236 0.00100 0.02559
Sn12 -0.10056 0.14739 0.04800
Sn13 0.11616 0.17684 0.04181
Sn14 0.02027 -0.09963 -0.09387
Sn15 -0.05859 -0.04797 -0.09314
Sn16 -0.00725 -0.01385 -0.00258
Sn17 -0.00966 0.03621 0.00060
Sn18 0.02283 0.01748 0.01956
Sn19 0.01998 0.00245 -0.00499
Sn20 0.00258 -0.00823 0.01511
Pb1 0.00620 -0.01546 -0.02382
Pb2 0.00094 -0.02318 0.03392
Pb3 -0.00475 0.03338 -0.03850
Pb4 0.00224 -0.02982 -0.02489

strain yy -1%
stress -0.5833 -1.7636 -0.5018 -0.0042 0.0212 -0.0831
C1 0.03299 0.20097 0.12421
C2 -0.03256 0.19819 -0.00807
C3 0.04319 0.13752 -0.00834
C4 0.03418 0.17049 0.03225
O1 0.08612 -0.64066 0.01885
O2 -0.07160 -0.60011 -0.21666
O3 -0.10875 0.20650 0.10300
O4 0.14315 0.09312 0.04731
O5 0.05222 0.19665 -0.15131
O6 0.11064 0.23741 -0.11331
O7 -0.03065 0.02912 -0.01961
O8 0.05450 0.05182 -0.00411
O9 -0.09434 -0.58051 -0.03168
O10 -0.05503 -0.62995 -0.03388
O11 -0.01569 0.10877 0.10083
O12 -0.01523 0.09854 0.12284
O13 0.04016 0.22524 -0.17004
O14 -0.17446 0.32601 -0.09597
O15 -0.00353 -0.02454 -0.00873
O16 -0.03712 -0.02502 0.03498
Sn1 0.08376 0.24191 -0.06142
Sn2 -0.07561 0.17515 -0.00072
Sn3 -0.03541 0.05748 0.10435
Sn4 0.04471 -0.09799 0.07176
Sn5 0.00571 -0.00223 0.04924
Sn6 0.02108 0.01537 0.00553
Sn7 -0.00471 0.00251 -0.03027
Sn8 0.01274 0.00076 0.00829
Sn9 -0.01668 0.02013 -0.02939
Sn10 0.02280 -0.02949 0.02772
Sn11 -0.01143 -0.01533 -0.04035
Sn12 0.10480 -0.15389 -0.04795
Sn13 -0.11296 -0.19395 -0.04047
Sn14 -0.02260 0.11211 0.09747
Sn15 0.06024 0.05665 0.10686
Sn16 -0.04300 0.03381 0.00406
Sn17 0.03905 -0.03945 -0.01787
Sn18 -0.00886 0.00129 -0.00562
Sn19 -0.03338 0.01637 -0.01239
Sn20 0.01259 -0.00216 0.01863
Pb1 -0.00707 0.02941 0.03533
Pb2 0.00116 0.02262 -0.02406
Pb3 0.01897 -0.04072 0.03769
Pb4 -0.01407 0.01005 0.02097

strain zz +1%
stress 0.3142 0.5268 1.4794 0.0150 -0.1155 -0.0459
C1 -0.02828 0.15083 0.16020
C2 -0.03535 0.11558 0.07997
C3 -0.02134 0.07171 -0.01819
C4 0.01625 0.15817 0.07714
O1 -0.00970 0.07866 0.03545
O2 -0.01711 0.08241 0.12693
O3 0.21946 -0.07068 -0.30271
O4 -0.13471 -0.00422 -0.04207
O5 -0.13457 -0.11410 0.35315
O6 -0.14356 -0.10408 0.24486
O7 0.00506 -0.01446 0.01829
O8 0.00681 0.00743 0.01494
O9 0.01824 0.13362 0.08161
O10 0.05264 0.01563 0.07649
O11 0.03567 -0.13556 -0.54237
O12 0.16688 -0.11478 -0.57816
O13 -0.06308 -0.16343 0.46055
O14 0.13259 -0.04933 0.03315
O15 -0.05677 0.03450 -0.02662
O16 -0.00946 0.00454 0.02102
Sn1 -0.01521 0.00130 0.10274
Sn2 0.03430 -0.01683 0.22600
Sn3 0.03530 0.02731 -0.11086
Sn4 -0.03753 0.03317 -0.13084
Sn5 -0.03114 0.00701 -0.01431
Sn6 -0.00517 -0.00260 0.04713
Sn7 0.02728 0.01048 -0.06999
Sn8 -0.02989 0.01197 0.03760
Sn9 0.00300 0.02805 0.10904
Sn10 -0.00151 -0.03725 -0.10928
Sn11 0.01203 -0.01065 0.07709
Sn12 -0.04309 -0.01928 0.10311
Sn13 0.02711 -0.02095 -0.03398
Sn14 -0.04720 -0.05711 -0.17057
Sn15 0.04070 -0.01065 -0.23665
Sn16 -0.01669 -0.00357 -0.06807
Sn17 -0.00536 0.00050 0.05164
Sn18 0.02386 -0.00390 -0.02867
Sn19 0.01339 0.01245 -0.06142
Sn20 -0.00297 -0.00477 0.06638
Pb1 -0.00776 0.01167 -0.08713
Pb2 0.00705 -0.00025 0.08209
Pb3 0.00889 -0.00462 -0.10264
Pb4 0.01098 -0.03394 0.04793

strain zz -1%
stress -0.4582 -0.4400 -1.6101 -0.0007 0.1418 -0.0672
C1 0.03629 -0.16763 -0.19188
C2 0.02988 -0.13078 -0.07068
C3 0.02085 -0.07333 0.01697
C4 -0.01829 -0.19280 -0.08858
O1 0.01057 -0.07831 -0.04921
O2 0.01779 -0.08354 -0.12688
O3 -0.23502 0.07236 0.30442
O4 0.13793 0.00577 0.04190
O5 0.14844 0.12454 -0.37532
O6 0.15162 0.10949 -0.24630
O7 -0.00151 0.01386 -0.01724
O8 -0.00804 -0.00881 -0.01127
O9 -0.01710 -0.12743 -0.08873
O10 -0.05564 -0.01214 -0.08141
O11 -0.03903 0.14890 0.58168
O12 -0.18019 0.12789 0.62130
O13 0.07046 0.18168 -0.49459
O14 -0.13629 0.04509 -0.02568
O15 0.06750 -0.03393 0.04013
O16 0.01047 -0.00365 -0.01831
Sn1 0.01732 -0.00304 -0.11435
Sn2 -0.03934 0.01631 -0.24748
Sn3 -0.03454 -0.02875 0.11822
Sn4 0.03975 -0.02939 0.14130
Sn5 -0.00364 -0.02741 0.01805
Sn6 0.00875 0.00063 -0.04378
Sn7 -0.02231 0.00559 0.04539
Sn8 0.01511 -0.01004 -0.05561
Sn9 -0.00525 0.00199 -0.10391
Sn10 0.01877 -0.01428 0.10964
Sn11 0.00328 -0.00204 -0.09781
Sn12 0.04049 0.02290 -0.10834
Sn13 -0.02080 0.02303 0.04359
Sn14 0.04765 0.05700 0.18301
Sn15 -0.04638 0.01190 0.25001
Sn16 -0.03221 0.02161 0.07988
Sn17 0.03335 -0.00044 -0.07948
Sn18 -0.00928 0.02379 0.05050
Sn19 -0.02203 0.00687 0.05264
Sn20 0.01919 -0.00664 -0.04018
Pb1 0.00585 0.00024 0.10541
Pb2 -0.00524 -0.00175 -0.07668
Pb3 0.00346 -0.00010 0.10810
Pb4 -0.02266 0.01473 -0.05861

strain yz +2%
stress -0.0921 0.0459 -0.0210 1.0118 0.0092 -0.0436
C1 -0.11626 -0.16947 0.21054
C2 -0.23504 0.03066 0.35488
C3 0.26982 -0.01645 0.19548
C4 -0.07157 -0.11230 0.59358
O1 -0.05779 -0.03252 0.19384
O2 -0.01572 0.38105 0.25400
O3 0.20137 -0.27100 -0.19919
O4 -0.15796 -0.19533 -0.09179
O5 0.12567 0.36174 -0.37994
O6 0.11186 0.21400 -0.23180
O7 0.03012 -0.00544 0.00583
O8 -0.02610 0.03523 0.02534
O9 0.00156 0.08853 0.25774
O10 0.09754 0.07676 0.04103
O11 -0.02447 -0.34225 -0.34632
O12 0.02712 -0.36138 -0.26878
O13 0.12617 0.43164 -0.48805
O14 -0.26932 0.22028 -0.13666
O15 0.00020 0.00224 0.01516
O16 -0.01783 0.01898 0.02054
Sn1 -0.02021 0.02417 -0.01559
Sn2 0.05375 0.02307 -0.03341
Sn3 0.02505 -0.06259 0.06184
Sn4 -0.07919 -0.09339 0.04318
Sn5 0.00512 -0.11834 -0.00410
Sn6 0.04335 -0.02744 0.00299
Sn7 -0.04484 0.03862 -0.02266
Sn8 -0.04207 -0.02070 0.00819
Sn9 0.00644 0.10689 -0.00529
Sn10 0.01061 -0.12619 -0.00615
Sn11 -0.03338 0.09116 0.01222
Sn12 0.03714 0.02429 -0.03553
Sn13 -0.02132 0.00332 0.00567
Sn14 -0.02745 -0.08250 -0.00239
Sn15 0.02359 -0.11284 0.00171
Sn16 -0.00386 0.03166 -0.01775
Sn17 0.00093 -0.01983 0.00920
Sn18 0.05723 0.03897 -0.00523
Sn19 -0.04885 0.04659 -0.00229
Sn20 0.03926 -0.00652 0.03682
Pb1 0.03003 -0.07103 -0.01826
Pb2 0.03495 0.06128 -0.01668
Pb3 -0.00698 -0.09267 0.02664
Pb4 -0.03867 -0.01095 -0.04863

strain yz -2%
stress -0.0593 0.0041 -0.0523 -0.9951 0.0109 -0.0712
C1 0.11090 0.17018 -0.20251
C2 0.23284 -0.05422 -0.35090
C3 -0.26656 0.00008 -0.19312
C4 0.06485 0.07902 -0.58460
O1 0.05965 0.01915 -0.19716
O2 0.01954 -0.40209 -0.28194
O3 -0.21934 0.28455 0.20287
O4 0.16648 0.19346 0.09128
O5 -0.11224 -0.33981 0.35449
O6 -0.09505 -0.20453 0.21085
O7 -0.02631 0.00189 -0.01084
O8 0.02680 -0.03734 -0.01989
O9 -0.00432 -0.10138 -0.26279
O10 -0.10403 -0.07091 -0.04834
O11 0.02221 0.35326 0.36459
O12 -0.03140 0.37595 0.29774
O13 -0.11599 -0.40482 0.45038
O14 0.25679 -0.21538 0.14422
O15 -0.00144 -0.00025 -0.01589
O16 0.01708 -0.02093 -0.01602
Sn1 0.01919 -0.02900 0.01306
Sn2 -0.05283 -0.01903 0.03420
Sn3 -0.02679 0.06740 -0.05618
Sn4 0.08048 0.08488 -0.02651
Sn5 -0.03912 0.10102 0.01336
Sn6 -0.03879 0.02814 0.00646
Sn7 0.04911 -0.02568 -0.00963
Sn8 0.03088 0.01960 -0.01667
Sn9 -0.01392 -0.07367 0.01153
Sn10 0.01103 0.07044 0.00369
Sn11 0.04696 -0.10894 -0.03020
Sn12 -0.04101 -0.01882 0.02712
Sn13 0.03174 -0.00021 -0.00463
Sn14 0.02413 0.09058 0.01541
Sn15 -0.01865 0.12282 0.01303
Sn16 -0.04587 -0.00932 0.02315
Sn17 0.02914 0.01514 -0.03168
Sn18 -0.04427 -0.01641 0.02016
Sn19 0.03740 -0.02931 -0.01292
Sn20 -0.02139 -0.00204 -0.00461
Pb1 -0.03241 0.09029 0.03199
Pb2 -0.03623 -0.05424 0.02699
Pb3 0.02184 0.07837 -0.02469
Pb4 0.02891 -0.00788 0.04505

strain xz +2%
stress -0.0565 0.0121 -0.2852 0.0084 0.7102 -0.0714
C1 -0.01759 -0.25165 -0.11257
C2 -0.01530 -0.22759 0.03728
C3 0.06070 0.17265 0.04023
C4 -0.04773 -0.09299 0.08973
O1 0.08029 -0.09994 -0.00772
O2 0.03765 0.05879 0.01098
O3 -0.20596 0.19465 0.46729
O4 -0.46102 -0.11623 -0.31529
O5 0.26274 0.13653 -0.40397
O6 0.10920 0.12339 -0.30425
O7 -0.13067 0.02154 0.01987
O8 0.07520 -0.02656 -0.00451
O9 0.00238 0.00404 0.03131
O10 0.09027 0.10323 0.09291
O11 -0.01077 -0.00759 0.07041
O12 -0.10932 0.04689 0.37600
O13 0.04486 0.12112 -0.17642
O14 0.30073 -0.20682 0.21487
O15 0.13089 -0.00853 -0.12607
O16 -0.01947 -0.01473 -0.02442
Sn1 0.05958 0.00898 -0.04461
Sn2 0.00403 0.06286 0.07188
Sn3 0.01795 0.02273 0.01796
Sn4 0.02601 -0.06194 -0.05908
Sn5 -0.11175 -0.00817 -0.01373
Sn6 -0.01245 0.05205 -0.00059
Sn7 0.02579 -0.05251 0.03944
Sn8 -0.01801 -0.05096 -0.05907
Sn9 0.06413 0.01173 0.03276
Sn10 -0.07120 -0.01848 -0.02548
Sn11 0.09553 -0.02673 0.00323
Sn12 0.02393 0.01255 -0.02319
Sn13 -0.00032 -0.03088 0.03768
Sn14 -0.07977 0.04711 -0.06860
Sn15 -0.19424 0.00481 0.07426
Sn16 -0.01185 0.04288 0.00628
Sn17 0.00292 -0.02049 -0.03002
Sn18 0.03195 0.08795 0.04876
Sn19 0.02304 -0.04342 0.01382
Sn20 0.00089 0.03508 -0.02112
Pb1 -0.05731 0.02679 -0.00099
Pb2 0.04666 0.01542 0.01436
Pb3 -0.05240 -0.00833 0.00462
Pb4 0.00983 -0.03922 0.00579

strain xz -2%
stress -0.0890 0.0710 0.2286 0.0103 -0.6985 -0.0403
C1 0.01718 0.24684 0.10607
C2 0.01897 0.20832 -0.04136
C3 -0.07518 -0.19052 -0.05073
C4 0.04989 0.08663 -0.08215
O1 -0.07835 0.09760 0.00417
O2 -0.03603 -0.05782 -0.01324
O3 0.19301 -0.18270 -0.44614
O4 0.49664 0.12545 0.33246
O5 -0.25991 -0.12942 0.37894
O6 -0.10762 -0.11909 0.29866
O7 0.13144 -0.02111 -0.01911
O8 -0.07465 0.02233 0.00575
O9 -0.00041 -0.00212 -0.02778
O10 -0.09836 -0.09823 -0.10243
O11 0.01206 0.00409 -0.08605
O12 0.11577 -0.04560 -0.36448
O13 -0.04934 -0.12029 0.17627
O14 -0.31978 0.21555 -0.21789
O15 -0.11762 0.00804 0.11048
O16 0.01766 0.01574 0.02980
Sn1 -0.06220 -0.01113 0.04076
Sn2 -0.00709 -0.06157 -0.07949
Sn3 -0.01460 -0.02001 -0.01748
Sn4 -0.02622 0.06272 0.06627
Sn5 0.07357 -0.00498 0.02029
Sn6 0.01389 -0.04806 0.01075
Sn7 -0.02270 0.06758 -0.07128
Sn8 0.00520 0.04870 0.04938
Sn9 -0.06695 0.02662 -0.02344
Sn10 0.08932 -0.04210 0.02176
Sn11 -0.07851 0.00828 -0.02006
Sn12 -0.02921 -0.00896 0.01983
Sn13 0.01091 0.03302 -0.03376
Sn14 0.08670 -0.03940 0.07256
Sn15 0.17980 -0.00731 -0.04076
Sn16 -0.03371 -0.02003 -0.00278
Sn17 0.02302 0.01687 0.00896
Sn18 -0.01811 -0.06580 -0.03257
Sn19 -0.02962 0.05728 -0.02892
Sn20 0.01833 -0.04389 0.05347
Pb1 0.05605 -0.01029 0.01525
Pb2 -0.04395 -0.01519 -0.00556
Pb3 0.06408 -0.00145 -0.00294
Pb4 -0.02331 0.01539 -0.01152

strain xy +2%
stress -0.1075 0.0684 -0.0096 0.0216 -0.0108 0.8687
C1 0.01614 -0.09660 -0.12446
C2 0.10344 0.06373 -0.23094
C3 0.22882 -0.12659 0.18533
C4 0.00561 -0.02632 -0.04485
O1 0.07338 -0.16283 -0.08542
O2 0.02530 0.17227 -0.02239
O3 -0.12773 0.24222 0.20081
O4 -0.12568 -0.33057 -0.11351
O5 -0.02051 -0.08992 0.11595
O6 -0.03615 -0.23426 0.08928
O7 -0.20264 0.02970 0.00925
O8 0.09432 -0.03980 -0.03503
O9 0.01367 0.12738 -0.00809
O10 0.17775 0.15073 0.14170
O11 0.03263 0.03016 0.00548
O12 0.01164 0.05076 0.02345
O13 0.00647 -0.07207 0.07719
O14 -0.32009 0.36515 -0.22596
O15 0.08021 0.02584 0.01834
O16 -0.07138 0.03319 -0.00943
Sn1 -0.08098 -0.07334 -0.00199
Sn2 -0.18273 0.10074 0.06435
Sn3 0.04120 0.08273 -0.02457
Sn4 0.18035 -0.06222 -0.03918
Sn5 -0.10294 -0.05798 0.02834
Sn6 -0.05484 -0.03763 0.06774
Sn7 0.00272 0.05076 -0.09811
Sn8 0.02335 -0.08198 -0.06151
Sn9 -0.05029 0.07027 0.00322
Sn10 0.06157 -0.08351 -0.00793
Sn11 0.05621 0.04317 -0.02993
Sn12 0.12167 -0.13537 0.01508
Sn13 0.04979 0.06611 0.00266
Sn14 -0.12588 0.00759 -0.00193
Sn15 0.04734 -0.09589 -0.00893
Sn16 -0.04612 0.05876 0.04361
Sn17 0.04841 -0.05450 -0.03934
Sn18 0.00185 0.06927 0.07756
Sn19 0.07170 0.05793 -0.06989
Sn20 0.00861 -0.05039 0.06677
Pb1 -0.02489 0.00424 0.04151
Pb2 -0.01867 0.02836 0.02765
Pb3 0.03589 -0.03612 -0.01373
Pb4 -0.02849 0.01681 -0.00819

strain xy -2%
stress -0.0306 -0.0303 -0.0533 -0.0046 0.0192 -0.8561
C1 -0.02328 0.09391 0.13112
C2 -0.10614 -0.06949 0.23408
C3 -0.21182 0.10433 -0.17704
C4 -0.00615 0.02386 0.05145
O1 -0.07173 0.15739 0.07840
O2 -0.02159 -0.17329 0.02033
O3 0.12536 -0.23534 -0.19868
O4 0.13582 0.34364 0.12531
O5 0.01720 0.08490 -0.12049
O6 0.03858 0.23590 -0.10242
O7 0.19426 -0.02511 -0.00165
O8 -0.08145 0.02421 0.03148
O9 -0.00845 -0.12372 0.01093
O10 -0.18586 -0.16059 -0.14951
O11 -0.03575 -0.03615 -0.01665
O12 -0.00715 -0.04987 -0.02537
O13 -0.01588 0.06525 -0.07622
O14 0.29881 -0.34384 0.21129
O15 -0.08490 -0.02465 -0.01572
O16 0.05957 -0.01522 0.01268
Sn1 0.08707 0.07634 0.00161
Sn2 0.16889 -0.07332 -0.06357
Sn3 -0.04242 -0.08000 0.02319
Sn4 -0.16608 0.05796 0.03945
Sn5 0.05819 0.05731 -0.01529
Sn6 0.04564 0.04958 -0.06117
Sn7 0.01071 -0.03993 0.06885
Sn8 -0.01956 0.07638 0.05771
Sn9 0.03292 -0.03199 -0.00483
Sn10 -0.02890 0.02787 0.01358
Sn11 -0.03328 -0.06784 0.00540
Sn12 -0.10039 0.11871 -0.01726
Sn13 -0.04967 -0.06942 0.00119
Sn14 0.12995 -0.00317 0.00632
Sn15 -0.04767 0.09867 0.01758
Sn16 -0.00849 -0.03395 -0.03438
Sn17 -0.00982 0.04588 0.01042
Sn18 -0.00817 -0.05959 -0.05878
Sn19 -0.06641 -0.05014 0.05964
Sn20 0.00137 0.04676 -0.04164
Pb1 0.00557 0.01206 -0.02429
Pb2 0.01005 -0.01995 -0.03353
Pb3 -0.00663 0.02114 0.02724
Pb4 0.02766 -0.03547 -0.00079
```

### The squeezed cell

Its vectors, as rows in Å, are:

```
 7.4857   0.0103  -0.0785
 0.1648   9.0585  -0.0484
 0.5775   3.1224  13.6144
```

It returned this stress in GPa, positive in tension:

```
-0.2743   0.0013   0.0002
 0.0013  -0.2726  -0.0012
 0.0002  -0.0012  -0.2762
```

So its pressure is +0.2738 GPa from the relaxed cell's 0.0006, at a volume -1.20% from it. The largest force left on an atom is 5.4 meV/Å. Its displaced cells returned these forces in eV/Å, with the shifts in Å:

```
at rest
C1 -0.00038 0.00228 -0.00048
C2 -0.00251 0.00074 0.00473
C3 0.00166 0.00115 0.00051
C4 0.00067 -0.00214 -0.00236
O1 0.00081 0.00022 -0.00148
O2 0.00007 -0.00119 -0.00122
O3 0.00105 -0.00015 -0.00278
O4 -0.00068 -0.00002 -0.00109
O5 -0.00074 -0.00113 0.00042
O6 -0.00050 -0.00091 0.00020
O7 -0.00007 -0.00168 -0.00300
O8 -0.00002 -0.00126 0.00005
O9 0.00030 0.00221 0.00114
O10 -0.00022 0.00083 -0.00069
O11 -0.00007 0.00048 -0.00086
O12 -0.00004 -0.00054 0.00058
O13 0.00033 -0.00015 0.00249
O14 -0.00048 -0.00142 0.00044
O15 -0.00007 0.00017 -0.00207
O16 -0.00096 0.00046 0.00005
Sn1 -0.00015 -0.00055 0.00027
Sn2 0.00039 -0.00070 0.00127
Sn3 -0.00074 -0.00003 0.00071
Sn4 0.00048 0.00023 0.00034
Sn5 0.00061 0.00051 -0.00267
Sn6 0.00080 0.00002 -0.00074
Sn7 0.00083 -0.00049 -0.00051
Sn8 0.00114 0.00044 -0.00048
Sn9 -0.00044 -0.00028 0.00138
Sn10 0.00132 0.00048 -0.00127
Sn11 -0.00125 -0.00022 0.00164
Sn12 0.00136 0.00050 -0.00057
Sn13 0.00089 0.00103 0.00122
Sn14 -0.00063 0.00018 0.00082
Sn15 0.00063 0.00004 0.00082
Sn16 -0.00097 0.00115 0.00034
Sn17 0.00163 -0.00105 -0.00068
Sn18 -0.00108 -0.00181 0.00042
Sn19 -0.00161 0.00117 0.00029
Sn20 -0.00264 0.00096 -0.00013
Pb1 -0.00067 0.00045 -0.00028
Pb2 -0.00033 -0.00123 -0.00028
Pb3 0.00139 -0.00109 -0.00003
Pb4 0.00092 0.00232 0.00342

C1 moved by 0.01500 0.00002 -0.00016
C1 -0.41303 -0.07621 0.17628
C2 -0.00264 0.00450 0.00576
C3 0.00129 0.00339 0.00029
C4 0.00709 -0.00600 -0.00722
O1 0.00182 -0.00563 -0.00316
O2 0.11610 0.03804 0.00796
O3 0.00115 -0.00108 -0.00423
O4 -0.00124 -0.00073 -0.00127
O5 -0.00078 -0.00217 0.00079
O6 0.13716 0.05262 -0.07008
O7 -0.00411 -0.00382 -0.00179
O8 0.00564 0.00123 0.00355
O9 0.00009 0.00483 0.00106
O10 -0.00043 -0.00105 -0.00140
O11 -0.00498 0.00150 -0.00060
O12 0.14996 -0.02571 -0.11254
O13 -0.00107 -0.00050 0.00408
O14 0.00056 -0.00273 0.00060
O15 0.00258 0.00243 -0.00405
O16 0.00037 0.00489 0.00012
Sn1 0.00436 -0.00184 -0.02223
Sn2 -0.00020 0.00027 0.00259
Sn3 0.00281 -0.00238 0.00296
Sn4 0.00341 0.01297 -0.00127
Sn5 0.00076 0.00028 -0.00235
Sn6 0.00087 -0.00029 -0.00041
Sn7 0.00090 -0.00056 -0.00036
Sn8 0.00128 0.00049 -0.00037
Sn9 -0.00048 -0.00024 0.00174
Sn10 0.00144 0.00037 -0.00140
Sn11 -0.00131 -0.00030 0.00175
Sn12 0.00114 -0.00074 -0.00063
Sn13 0.00109 0.00062 0.00530
Sn14 -0.01602 0.00092 0.02248
Sn15 0.00497 0.00122 0.00255
Sn16 -0.00106 0.00108 0.00034
Sn17 0.00159 -0.00112 -0.00080
Sn18 -0.00107 -0.00164 0.00068
Sn19 -0.00146 0.00127 0.00091
Sn20 -0.00272 0.00105 0.00031
Pb1 -0.00076 0.00056 -0.00108
Pb2 -0.00161 -0.00061 -0.00142
Pb3 0.00149 -0.00105 -0.00023
Pb4 0.00510 0.00185 -0.00331

C1 moved by -0.01500 -0.00002 0.00016
C1 0.40797 0.07294 -0.17510
C2 -0.00243 -0.00303 0.00375
C3 0.00199 -0.00105 0.00072
C4 -0.00565 0.00159 0.00228
O1 -0.00025 0.00617 0.00013
O2 -0.11491 -0.03722 -0.00915
O3 0.00090 0.00073 -0.00137
O4 -0.00010 0.00067 -0.00091
O5 -0.00068 -0.00006 0.00002
O6 -0.13780 -0.05001 0.06600
O7 0.00395 0.00055 -0.00428
O8 -0.00575 -0.00372 -0.00343
O9 0.00052 -0.00033 0.00124
O10 0.00002 0.00266 0.00002
O11 0.00480 -0.00050 -0.00108
O12 -0.14752 0.02478 0.11481
O13 0.00172 0.00018 0.00100
O14 -0.00148 -0.00013 0.00030
O15 -0.00274 -0.00224 -0.00012
O16 -0.00225 -0.00400 -0.00004
Sn1 -0.00473 0.00088 0.02293
Sn2 0.00102 -0.00162 -0.00015
Sn3 -0.00432 0.00225 -0.00148
Sn4 -0.00216 -0.01248 0.00185
Sn5 0.00047 0.00074 -0.00299
Sn6 0.00073 0.00032 -0.00109
Sn7 0.00076 -0.00044 -0.00066
Sn8 0.00099 0.00039 -0.00061
Sn9 -0.00040 -0.00032 0.00102
Sn10 0.00119 0.00060 -0.00113
Sn11 -0.00117 -0.00014 0.00151
Sn12 0.00152 0.00173 -0.00053
Sn13 0.00079 0.00140 -0.00279
Sn14 0.01497 -0.00069 -0.02082
Sn15 -0.00376 -0.00102 -0.00077
Sn16 -0.00088 0.00121 0.00034
Sn17 0.00168 -0.00096 -0.00056
Sn18 -0.00111 -0.00197 0.00016
Sn19 -0.00175 0.00107 -0.00033
Sn20 -0.00256 0.00086 -0.00057
Pb1 -0.00057 0.00033 0.00052
Pb2 0.00091 -0.00182 0.00080
Pb3 0.00129 -0.00114 0.00018
Pb4 -0.00320 0.00282 0.01024

C1 moved by 0.00027 0.01500 -0.00008
C1 -0.08481 -1.00758 -0.12591
C2 -0.00701 0.01558 0.00982
C3 0.00074 0.01199 -0.00057
C4 0.00092 -0.01951 -0.00278
O1 0.00304 -0.01133 0.00009
O2 0.03300 0.46396 0.13807
O3 0.00228 -0.01104 -0.01080
O4 -0.00155 -0.00546 -0.00306
O5 -0.00092 -0.00419 -0.00013
O6 0.06656 0.23007 -0.10453
O7 -0.01166 0.00060 0.00738
O8 0.00878 0.00516 0.00601
O9 0.00507 0.00889 0.00068
O10 -0.00136 -0.00784 -0.00102
O11 -0.00433 0.00665 0.00036
O12 -0.02713 0.17274 0.12095
O13 -0.00096 0.00432 0.00106
O14 0.00305 -0.00693 0.00137
O15 0.01101 -0.00341 -0.00294
O16 0.00228 0.01220 -0.01025
Sn1 0.00317 -0.01105 -0.04365
Sn2 -0.00350 0.00153 -0.00404
Sn3 -0.00162 0.00220 0.00129
Sn4 0.02004 0.06648 -0.03879
Sn5 0.00177 0.00172 -0.00443
Sn6 0.00087 0.00051 -0.00007
Sn7 0.00022 -0.00084 -0.00026
Sn8 0.00124 -0.00053 -0.00102
Sn9 -0.00057 -0.00011 0.00113
Sn10 0.00160 0.00004 -0.00128
Sn11 -0.00109 -0.00007 -0.00039
Sn12 -0.00182 0.00332 0.00611
Sn13 0.00964 -0.00456 0.02899
Sn14 -0.01677 0.08941 0.01786
Sn15 -0.00082 0.00187 0.00736
Sn16 -0.00070 0.00035 0.00027
Sn17 0.00142 -0.00090 0.00036
Sn18 -0.00104 -0.00158 0.00011
Sn19 -0.00187 0.00103 -0.00022
Sn20 -0.00222 0.00115 -0.00052
Pb1 -0.00121 0.00078 -0.00133
Pb2 0.00162 -0.00267 0.00121
Pb3 0.00114 -0.00022 -0.00098
Pb4 -0.00646 -0.00272 0.00837

C1 moved by -0.00027 -0.01500 0.00008
C1 0.08191 1.05466 0.16377
C2 0.00199 -0.01414 -0.00042
C3 0.00262 -0.00975 0.00162
C4 0.00047 0.01535 -0.00192
O1 -0.00146 0.01188 -0.00306
O2 -0.04011 -0.52617 -0.16519
O3 -0.00024 0.01061 0.00526
O4 0.00020 0.00545 0.00087
O5 -0.00057 0.00193 0.00100
O6 -0.05680 -0.21396 0.08695
O7 0.01163 -0.00399 -0.01347
O8 -0.00886 -0.00765 -0.00594
O9 -0.00451 -0.00453 0.00160
O10 0.00096 0.00957 -0.00035
O11 0.00421 -0.00571 -0.00210
O12 0.02637 -0.17507 -0.11663
O13 0.00164 -0.00465 0.00394
O14 -0.00405 0.00411 -0.00049
O15 -0.01108 0.00386 -0.00122
O16 -0.00422 -0.01132 0.01066
Sn1 -0.00334 0.01028 0.04399
Sn2 0.00427 -0.00294 0.00653
Sn3 0.00007 -0.00224 0.00016
Sn4 -0.01961 -0.06761 0.04022
Sn5 -0.00055 -0.00070 -0.00090
Sn6 0.00072 -0.00048 -0.00143
Sn7 0.00145 -0.00015 -0.00077
Sn8 0.00105 0.00144 0.00006
Sn9 -0.00030 -0.00045 0.00164
Sn10 0.00102 0.00095 -0.00123
Sn11 -0.00138 -0.00035 0.00360
Sn12 0.00460 -0.00238 -0.00732
Sn13 -0.00798 0.00662 -0.02653
Sn14 0.01512 -0.08723 -0.01607
Sn15 0.00205 -0.00182 -0.00566
Sn16 -0.00125 0.00194 0.00041
Sn17 0.00185 -0.00118 -0.00173
Sn18 -0.00113 -0.00205 0.00074
Sn19 -0.00133 0.00131 0.00082
Sn20 -0.00306 0.00076 0.00027
Pb1 -0.00011 0.00010 0.00078
Pb2 -0.00232 0.00025 -0.00185
Pb3 0.00163 -0.00198 0.00094
Pb4 0.00845 0.00745 -0.00168

C1 moved by 0.00062 0.00335 0.01461
C1 0.13668 -0.38587 -0.97916
C2 -0.00353 0.00506 0.00591
C3 0.00143 0.00083 -0.00018
C4 -0.00398 -0.00501 -0.00563
O1 0.00173 0.00124 0.00655
O2 0.01995 0.21797 0.21420
O3 0.00173 -0.00326 -0.00400
O4 0.00056 0.00053 0.00026
O5 -0.00124 -0.00278 -0.00046
O6 -0.04992 -0.03023 0.19923
O7 -0.00363 0.00438 0.00244
O8 -0.00481 0.00014 -0.00678
O9 0.00312 0.00315 0.00237
O10 0.00102 0.00344 0.00114
O11 0.00224 0.00187 0.00343
O12 -0.11232 0.15502 0.56624
O13 0.00161 0.00055 0.00259
O14 0.00030 -0.00210 0.00096
O15 0.00105 -0.00303 0.00746
O16 -0.00007 -0.00330 -0.00902
Sn1 -0.00804 -0.01105 0.02989
Sn2 0.00371 -0.00638 0.00029
Sn3 -0.00185 0.00065 -0.00340
Sn4 0.01185 0.01655 -0.02923
Sn5 0.00116 0.00162 -0.00402
Sn6 0.00077 0.00108 -0.00108
Sn7 0.00037 -0.00068 -0.00037
Sn8 0.00057 -0.00042 -0.00205
Sn9 -0.00042 -0.00016 0.00008
Sn10 0.00118 0.00052 -0.00066
Sn11 -0.00097 0.00003 -0.00004
Sn12 -0.00260 0.00554 0.00515
Sn13 0.01023 0.00893 0.01934
Sn14 0.01189 0.03071 -0.05287
Sn15 -0.00406 0.00190 -0.00249
Sn16 -0.00063 0.00045 0.00027
Sn17 0.00137 -0.00062 0.00008
Sn18 -0.00113 -0.00147 -0.00124
Sn19 -0.00188 0.00096 -0.00150
Sn20 -0.00220 0.00076 -0.00151
Pb1 -0.00074 0.00034 0.00065
Pb2 0.00614 -0.00387 0.00836
Pb3 0.00113 -0.00082 0.00010
Pb4 -0.01776 -0.00316 0.02862

C1 moved by -0.00062 -0.00335 -0.01461
C1 -0.12033 0.37876 0.92265
C2 -0.00156 -0.00354 0.00362
C3 0.00190 0.00142 0.00120
C4 0.00531 0.00079 0.00097
O1 -0.00011 -0.00076 -0.00944
O2 -0.02094 -0.23850 -0.21961
O3 0.00033 0.00285 -0.00165
O4 -0.00190 -0.00054 -0.00243
O5 -0.00022 0.00053 0.00128
O6 0.05299 0.03523 -0.20391
O7 0.00346 -0.00771 -0.00843
O8 0.00479 -0.00270 0.00691
O9 -0.00253 0.00124 -0.00010
O10 -0.00144 -0.00171 -0.00251
O11 -0.00233 -0.00093 -0.00515
O12 0.09247 -0.13355 -0.50097
O13 -0.00093 -0.00085 0.00237
O14 -0.00126 -0.00073 -0.00010
O15 -0.00126 0.00339 -0.01161
O16 -0.00194 0.00427 0.00936
Sn1 0.00795 0.01032 -0.02940
Sn2 -0.00295 0.00499 0.00227
Sn3 0.00030 -0.00068 0.00480
Sn4 -0.01087 -0.01641 0.02987
Sn5 0.00006 -0.00059 -0.00130
Sn6 0.00081 -0.00104 -0.00041
Sn7 0.00129 -0.00031 -0.00067
Sn8 0.00170 0.00130 0.00109
Sn9 -0.00047 -0.00040 0.00267
Sn10 0.00145 0.00046 -0.00186
Sn11 -0.00149 -0.00045 0.00326
Sn12 0.00537 -0.00462 -0.00624
Sn13 -0.00864 -0.00699 -0.01709
Sn14 -0.01318 -0.02990 0.05391
Sn15 0.00529 -0.00184 0.00412
Sn16 -0.00132 0.00184 0.00042
Sn17 0.00190 -0.00146 -0.00145
Sn18 -0.00103 -0.00216 0.00209
Sn19 -0.00134 0.00137 0.00208
Sn20 -0.00306 0.00115 0.00123
Pb1 -0.00060 0.00054 -0.00120
Pb2 -0.00679 0.00141 -0.00890
Pb3 0.00164 -0.00137 -0.00014
Pb4 0.01947 0.00786 -0.02169

C2 moved by 0.01500 0.00002 -0.00016
C1 -0.00047 -0.00223 -0.00046
C2 -0.48630 0.03398 0.26363
C3 0.01795 -0.01196 0.01110
C4 0.00031 -0.00225 -0.00057
O1 0.11386 -0.03412 -0.00961
O2 0.00161 0.00462 -0.00060
O3 0.20195 -0.07229 -0.10744
O4 -0.01119 0.00011 -0.00657
O5 0.16179 0.05911 -0.11464
O6 0.00018 -0.00031 -0.00235
O7 -0.00662 0.00092 -0.00035
O8 -0.00010 -0.00295 0.00096
O9 -0.00041 0.00152 -0.00075
O10 -0.00214 0.00626 -0.00429
O11 -0.00009 0.00079 -0.00199
O12 -0.00019 0.00018 0.00136
O13 0.00055 0.00002 0.00155
O14 -0.00607 0.00362 -0.00522
O15 0.00242 -0.00001 -0.00522
O16 -0.00140 -0.00713 0.00106
Sn1 0.00093 0.00081 0.00139
Sn2 -0.00197 0.00427 0.00246
Sn3 0.00348 0.00264 0.00398
Sn4 -0.00348 -0.01460 -0.02955
Sn5 0.00069 0.00085 -0.00350
Sn6 0.00083 0.00006 -0.00036
Sn7 0.00080 -0.00047 0.00006
Sn8 0.00104 0.00029 0.00037
Sn9 -0.00040 -0.00007 0.00166
Sn10 0.00141 0.00039 -0.00116
Sn11 -0.00060 0.00038 0.00113
Sn12 0.02593 0.01992 -0.01219
Sn13 -0.00650 0.00649 0.00884
Sn14 -0.00628 0.00514 0.00719
Sn15 0.00227 -0.00079 0.00177
Sn16 -0.00091 0.00145 0.00117
Sn17 0.00157 -0.00091 -0.00055
Sn18 -0.00111 -0.00165 0.00086
Sn19 -0.00153 0.00112 0.00024
Sn20 -0.00251 0.00073 0.00009
Pb1 -0.00176 -0.00160 -0.00346
Pb2 -0.00045 -0.00144 -0.00070
Pb3 0.00158 -0.00136 -0.00047
Pb4 0.00138 0.00046 0.00098

C2 moved by -0.01500 -0.00002 0.00016
C1 -0.00026 0.00683 -0.00051
C2 0.48804 -0.04554 -0.26003
C3 -0.01424 0.01324 -0.00972
C4 0.00106 -0.00192 -0.00418
O1 -0.11340 0.03650 0.00647
O2 -0.00144 -0.00699 -0.00183
O3 -0.20387 0.07972 0.11426
O4 0.00956 -0.00003 0.00402
O5 -0.16452 -0.05846 0.10985
O6 -0.00116 -0.00159 0.00279
O7 0.00636 -0.00424 -0.00560
O8 0.00001 0.00038 -0.00089
O9 0.00098 0.00276 0.00298
O10 0.00163 -0.00424 0.00280
O11 -0.00005 0.00014 0.00027
O12 0.00008 -0.00130 -0.00020
O13 0.00009 -0.00037 0.00351
O14 0.00453 -0.00612 0.00589
O15 -0.00268 0.00036 0.00110
O16 -0.00043 0.00809 -0.00097
Sn1 -0.00133 -0.00175 -0.00078
Sn2 0.00296 -0.00568 0.00002
Sn3 -0.00490 -0.00248 -0.00235
Sn4 0.00434 0.01503 0.03023
Sn5 0.00054 0.00018 -0.00183
Sn6 0.00077 -0.00001 -0.00113
Sn7 0.00086 -0.00053 -0.00109
Sn8 0.00124 0.00060 -0.00136
Sn9 -0.00049 -0.00049 0.00110
Sn10 0.00122 0.00056 -0.00136
Sn11 -0.00186 -0.00080 0.00210
Sn12 -0.02318 -0.01833 0.01064
Sn13 0.00841 -0.00460 -0.00645
Sn14 0.00505 -0.00460 -0.00591
Sn15 -0.00094 0.00075 -0.00003
Sn16 -0.00103 0.00083 -0.00049
Sn17 0.00169 -0.00118 -0.00081
Sn18 -0.00106 -0.00197 -0.00001
Sn19 -0.00169 0.00121 0.00034
Sn20 -0.00277 0.00118 -0.00034
Pb1 0.00043 0.00256 0.00301
Pb2 -0.00022 -0.00101 0.00014
Pb3 0.00121 -0.00083 0.00040
Pb4 0.00049 0.00417 0.00584

C2 moved by 0.00027 0.01500 -0.00008
C1 0.00339 0.01696 0.00033
C2 0.02616 -0.91674 0.07708
C3 -0.00289 -0.01707 -0.00197
C4 0.00186 0.00778 -0.00638
O1 -0.04283 0.40101 0.00687
O2 -0.00154 -0.01300 -0.00346
O3 -0.09008 0.20214 0.11492
O4 0.00234 0.00566 -0.00167
O5 0.06739 0.20949 -0.16519
O6 -0.00123 -0.00945 0.00616
O7 0.00294 -0.00491 -0.00475
O8 -0.00161 -0.02056 -0.00266
O9 -0.00076 -0.00599 -0.00086
O10 0.00398 0.00840 0.00390
O11 -0.00114 -0.00352 -0.00049
O12 -0.00021 -0.00989 0.00005
O13 -0.00219 -0.00972 0.00914
O14 -0.00295 0.01253 -0.00203
O15 -0.01446 -0.00551 0.00866
O16 -0.00185 -0.01545 0.00377
Sn1 -0.00623 0.02800 0.00766
Sn2 0.03033 0.02727 0.00605
Sn3 -0.00288 0.00118 0.00150
Sn4 0.00309 0.01835 0.02968
Sn5 0.00007 0.00038 -0.00245
Sn6 0.00067 -0.00026 -0.00081
Sn7 0.00123 -0.00008 -0.00005
Sn8 0.00088 0.00121 -0.00056
Sn9 -0.00071 -0.00051 0.00104
Sn10 0.00119 0.00069 -0.00084
Sn11 -0.00157 -0.00049 0.00300
Sn12 0.03109 0.02142 -0.00324
Sn13 -0.00531 0.04439 -0.01158
Sn14 0.00207 0.02764 -0.06908
Sn15 0.00498 -0.00078 -0.00657
Sn16 -0.00125 0.00207 0.00092
Sn17 0.00171 -0.00092 -0.00122
Sn18 -0.00125 -0.00180 -0.00018
Sn19 -0.00162 0.00155 0.00004
Sn20 -0.00272 0.00038 0.00010
Pb1 -0.00082 -0.00251 0.00087
Pb2 -0.00067 -0.00078 -0.00091
Pb3 0.00190 -0.00256 0.00145
Pb4 0.00153 0.00402 0.00362

C2 moved by -0.00027 -0.01500 0.00008
C1 -0.00410 -0.01241 -0.00139
C2 -0.03716 0.97307 -0.06781
C3 0.00625 0.01951 0.00303
C4 -0.00053 -0.01216 0.00175
O1 0.05178 -0.46352 -0.00646
O2 0.00168 0.01061 0.00101
O3 0.08565 -0.19886 -0.11121
O4 -0.00373 -0.00575 -0.00051
O5 -0.06343 -0.20648 0.15247
O6 0.00026 0.00741 -0.00570
O7 -0.00316 0.00166 -0.00117
O8 0.00149 0.01793 0.00276
O9 0.00138 0.01049 0.00316
O10 -0.00443 -0.00680 -0.00533
O11 0.00101 0.00451 -0.00124
O12 0.00011 0.00894 0.00112
O13 0.00287 0.00950 -0.00422
O14 0.00191 -0.01546 0.00287
O15 0.01444 0.00589 -0.01287
O16 -0.00014 0.01636 -0.00362
Sn1 0.00597 -0.02910 -0.00710
Sn2 -0.02983 -0.02884 -0.00366
Sn3 0.00143 -0.00124 -0.00006
Sn4 -0.00221 -0.01808 -0.02880
Sn5 0.00115 0.00064 -0.00285
Sn6 0.00092 0.00030 -0.00068
Sn7 0.00044 -0.00091 -0.00097
Sn8 0.00140 -0.00033 -0.00042
Sn9 -0.00018 -0.00006 0.00170
Sn10 0.00145 0.00027 -0.00167
Sn11 -0.00092 0.00004 0.00025
Sn12 -0.02812 -0.02057 0.00191
Sn13 0.00687 -0.04188 0.01374
Sn14 -0.00319 -0.02788 0.07205
Sn15 -0.00378 0.00089 0.00833
Sn16 -0.00071 0.00022 -0.00025
Sn17 0.00156 -0.00116 -0.00015
Sn18 -0.00092 -0.00182 0.00104
Sn19 -0.00159 0.00078 0.00055
Sn20 -0.00255 0.00154 -0.00037
Pb1 -0.00052 0.00345 -0.00140
Pb2 0.00001 -0.00167 0.00035
Pb3 0.00088 0.00038 -0.00149
Pb4 0.00029 0.00060 0.00321

C2 moved by 0.00062 0.00335 0.01461
C1 0.00146 0.01042 -0.00036
C2 0.23949 -0.16644 -0.82786
C3 -0.00098 -0.00890 0.00162
C4 0.00090 -0.00267 -0.00587
O1 -0.00624 0.09068 0.13212
O2 -0.00242 -0.01180 -0.00261
O3 -0.15827 0.17226 0.32079
O4 0.00455 0.00228 -0.00613
O5 -0.06699 -0.07450 0.31703
O6 -0.00219 -0.00454 0.00736
O7 0.00771 -0.00714 -0.00894
O8 0.00092 0.00564 -0.00007
O9 0.00153 0.00311 0.00732
O10 -0.00036 0.00646 0.00029
O11 0.00001 0.00121 0.00155
O12 -0.00010 -0.00164 -0.00152
O13 -0.00038 -0.00083 0.00481
O14 -0.00183 0.00008 0.01124
O15 -0.00200 0.00136 0.00273
O16 0.00068 0.01771 -0.00132
Sn1 0.00008 -0.00351 -0.00175
Sn2 0.00579 0.00098 -0.00261
Sn3 -0.00529 0.00384 0.00205
Sn4 0.00373 0.02855 0.05941
Sn5 0.00021 -0.00037 -0.00089
Sn6 0.00081 -0.00004 -0.00140
Sn7 0.00088 -0.00051 -0.00155
Sn8 0.00106 0.00062 -0.00187
Sn9 -0.00049 -0.00057 0.00125
Sn10 0.00106 0.00062 -0.00145
Sn11 -0.00187 -0.00080 0.00237
Sn12 -0.03700 -0.02156 -0.01088
Sn13 0.01256 -0.01741 -0.00982
Sn14 0.00483 -0.02821 -0.00328
Sn15 0.00069 -0.00326 0.00384
Sn16 -0.00110 0.00075 -0.00099
Sn17 0.00173 -0.00129 -0.00126
Sn18 -0.00098 -0.00195 -0.00040
Sn19 -0.00158 0.00123 0.00029
Sn20 -0.00285 0.00140 -0.00068
Pb1 0.00066 0.00500 0.00781
Pb2 -0.00017 -0.00082 0.00070
Pb3 0.00129 -0.00056 0.00086
Pb4 0.00047 0.00510 0.00796

C2 moved by -0.00062 -0.00335 -0.01461
C1 -0.00216 -0.00575 -0.00068
C2 -0.23194 0.12925 0.82669
C3 0.00438 0.01084 -0.00046
C4 0.00045 -0.00161 0.00111
O1 0.00796 -0.08905 -0.13429
O2 0.00258 0.00938 0.00020
O3 0.13645 -0.15177 -0.29747
O4 -0.00599 -0.00228 0.00386
O5 0.07721 0.08850 -0.33620
O6 0.00119 0.00259 -0.00685
O7 -0.00785 0.00387 0.00306
O8 -0.00098 -0.00824 0.00015
O9 -0.00094 0.00130 -0.00497
O10 -0.00007 -0.00472 -0.00164
O11 -0.00015 -0.00023 -0.00321
O12 -0.00001 0.00057 0.00271
O13 0.00102 0.00050 0.00022
O14 0.00054 -0.00272 -0.01039
O15 0.00176 -0.00106 -0.00676
O16 -0.00261 -0.01669 0.00144
Sn1 -0.00042 0.00255 0.00237
Sn2 -0.00486 -0.00221 0.00519
Sn3 0.00384 -0.00385 -0.00064
Sn4 -0.00302 -0.02762 -0.05792
Sn5 0.00102 0.00139 -0.00442
Sn6 0.00079 0.00008 -0.00010
Sn7 0.00079 -0.00047 0.00053
Sn8 0.00123 0.00027 0.00089
Sn9 -0.00040 0.00000 0.00150
Sn10 0.00157 0.00033 -0.00104
Sn11 -0.00063 0.00037 0.00089
Sn12 0.03979 0.02258 0.00952
Sn13 -0.01085 0.01954 0.01230
Sn14 -0.00607 0.02825 0.00480
Sn15 0.00058 0.00331 -0.00224
Sn16 -0.00085 0.00155 0.00167
Sn17 0.00153 -0.00079 -0.00010
Sn18 -0.00119 -0.00167 0.00124
Sn19 -0.00163 0.00111 0.00028
Sn20 -0.00243 0.00050 0.00041
Pb1 -0.00201 -0.00416 -0.00846
Pb2 -0.00049 -0.00163 -0.00127
Pb3 0.00150 -0.00163 -0.00088
Pb4 0.00136 -0.00046 -0.00114

C3 moved by 0.01500 0.00002 -0.00016
C1 -0.00072 0.00139 -0.00050
C2 0.01343 -0.00411 0.00221
C3 -0.79834 0.02857 -0.30980
C4 0.00335 -0.00315 -0.00724
O1 -0.00545 -0.00066 -0.00121
O2 -0.00006 -0.00058 -0.00053
O3 -0.00779 0.00255 0.00218
O4 0.36869 0.07703 0.14606
O5 -0.00583 -0.00053 0.00024
O6 0.00079 0.00027 -0.00003
O7 -0.00988 -0.00559 -0.00823
O8 -0.00180 0.00005 0.00029
O9 0.00557 0.00748 0.00528
O10 0.13693 0.06118 0.02158
O11 -0.00057 -0.00189 0.00797
O12 -0.00025 -0.00145 0.00116
O13 0.00038 -0.00067 0.00367
O14 0.29845 -0.15858 0.10136
O15 -0.00271 0.00338 -0.00198
O16 -0.00641 0.00624 0.00070
Sn1 -0.00008 -0.00159 0.00076
Sn2 0.00192 -0.00325 -0.00190
Sn3 -0.01938 0.04949 0.00685
Sn4 0.01503 -0.00376 -0.00440
Sn5 0.00050 0.00055 -0.00306
Sn6 0.00060 0.00018 -0.00078
Sn7 0.00118 -0.00005 -0.00129
Sn8 0.00116 0.00005 -0.00076
Sn9 -0.00060 -0.00003 0.00100
Sn10 0.00145 0.00121 -0.00198
Sn11 -0.00096 -0.00003 0.00226
Sn12 0.00085 -0.02871 0.03234
Sn13 0.00455 -0.00025 0.00186
Sn14 0.01397 0.01002 -0.00231
Sn15 -0.00450 -0.03921 0.00360
Sn16 -0.00139 0.00126 -0.00013
Sn17 0.00174 -0.00142 -0.00134
Sn18 -0.00109 -0.00181 0.00029
Sn19 -0.00150 0.00079 -0.00137
Sn20 -0.00252 0.00190 -0.00154
Pb1 -0.00072 0.00065 0.00023
Pb2 -0.00060 -0.00044 0.00252
Pb3 0.00124 -0.00042 0.00096
Pb4 0.00139 0.00390 0.00492

C3 moved by -0.01500 -0.00002 0.00016
C1 -0.00004 0.00320 -0.00047
C2 -0.01846 0.00564 0.00688
C3 0.78697 -0.06177 0.30111
C4 -0.00199 -0.00102 0.00255
O1 0.00715 0.00112 -0.00171
O2 0.00020 -0.00182 -0.00189
O3 0.00979 -0.00285 -0.00764
O4 -0.34140 -0.06322 -0.12464
O5 0.00419 -0.00183 0.00065
O6 -0.00183 -0.00209 0.00045
O7 0.00987 0.00230 0.00221
O8 0.00176 -0.00258 -0.00019
O9 -0.00495 -0.00310 -0.00305
O10 -0.13602 -0.05811 -0.02324
O11 0.00045 0.00274 -0.00966
O12 0.00016 0.00040 -0.00001
O13 0.00031 0.00035 0.00129
O14 -0.31396 0.17603 -0.11464
O15 0.00263 -0.00293 -0.00221
O16 0.00446 -0.00531 -0.00060
Sn1 -0.00016 0.00047 -0.00023
Sn2 -0.00127 0.00184 0.00440
Sn3 0.01777 -0.04927 -0.00495
Sn4 -0.01414 0.00436 0.00524
Sn5 0.00072 0.00047 -0.00229
Sn6 0.00100 -0.00014 -0.00072
Sn7 0.00047 -0.00093 0.00026
Sn8 0.00111 0.00083 -0.00020
Sn9 -0.00026 -0.00051 0.00173
Sn10 0.00118 -0.00027 -0.00051
Sn11 -0.00154 -0.00040 0.00099
Sn12 0.00188 0.02963 -0.03346
Sn13 -0.00276 0.00233 0.00055
Sn14 -0.01535 -0.00989 0.00408
Sn15 0.00531 0.03904 -0.00179
Sn16 -0.00055 0.00103 0.00080
Sn17 0.00152 -0.00067 -0.00002
Sn18 -0.00107 -0.00183 0.00056
Sn19 -0.00171 0.00154 0.00198
Sn20 -0.00275 0.00001 0.00127
Pb1 -0.00061 0.00024 -0.00079
Pb2 -0.00005 -0.00204 -0.00315
Pb3 0.00154 -0.00176 -0.00098
Pb4 0.00042 0.00077 0.00191

C3 moved by 0.00027 0.01500 -0.00008
C1 0.00178 0.01307 -0.00334
C2 -0.01487 -0.01729 -0.00073
C3 0.04844 -1.00059 0.05605
C4 0.00245 0.01939 0.00002
O1 0.00293 0.01297 -0.00257
O2 -0.00071 -0.00820 -0.00226
O3 0.00313 0.00396 -0.00165
O4 0.10021 0.18563 0.05538
O5 0.00828 0.00102 0.00457
O6 -0.00459 -0.00651 0.00290
O7 -0.00247 -0.00351 -0.00366
O8 0.00351 -0.01007 -0.00059
O9 -0.00268 -0.01309 -0.00105
O10 0.06081 0.42383 0.04696
O11 -0.00017 -0.01195 -0.00172
O12 0.00028 -0.00343 0.00153
O13 0.00027 -0.00924 0.00392
O14 -0.18833 0.29769 -0.11670
O15 0.00713 -0.00105 -0.00896
O16 0.00473 -0.00948 -0.00016
Sn1 0.00192 0.00664 0.00475
Sn2 -0.01359 0.00718 0.01367
Sn3 0.01895 0.04648 0.03252
Sn4 -0.00491 0.00512 0.00692
Sn5 0.00050 0.00033 -0.00330
Sn6 0.00121 -0.00034 -0.00043
Sn7 0.00050 0.00003 -0.00056
Sn8 0.00082 0.00095 0.00054
Sn9 -0.00019 -0.00095 0.00163
Sn10 0.00121 0.00048 -0.00169
Sn11 -0.00104 -0.00001 0.00265
Sn12 -0.00502 0.03315 -0.03613
Sn13 -0.00064 0.00740 0.00002
Sn14 0.02077 -0.00182 0.00078
Sn15 -0.04781 0.03110 -0.05504
Sn16 -0.00070 0.00227 0.00136
Sn17 0.00136 -0.00124 -0.00120
Sn18 -0.00033 -0.00300 0.00023
Sn19 -0.00204 0.00088 0.00035
Sn20 -0.00226 0.00044 -0.00016
Pb1 -0.00099 -0.00035 0.00042
Pb2 -0.00074 -0.00039 0.00046
Pb3 0.00224 -0.00251 0.00064
Pb4 0.00063 0.00499 0.00351

C3 moved by -0.00027 -0.01500 0.00008
C1 -0.00256 -0.00854 0.00241
C2 0.00990 0.01904 0.01026
C3 -0.02016 1.05098 -0.04206
C4 -0.00110 -0.02363 -0.00468
O1 -0.00126 -0.01265 -0.00041
O2 0.00086 0.00584 -0.00017
O3 -0.00107 -0.00432 -0.00396
O4 -0.09764 -0.18607 -0.05493
O5 -0.00990 -0.00333 -0.00384
O6 0.00358 0.00465 -0.00256
O7 0.00233 0.00023 -0.00232
O8 -0.00357 0.00763 0.00069
O9 0.00326 0.01741 0.00325
O10 -0.07112 -0.48504 -0.05298
O11 0.00005 0.01279 -0.00007
O12 -0.00037 0.00237 -0.00039
O13 0.00039 0.00891 0.00108
O14 0.16743 -0.28478 0.10497
O15 -0.00730 0.00136 0.00480
O16 -0.00669 0.01047 0.00027
Sn1 -0.00222 -0.00781 -0.00424
Sn2 0.01442 -0.00858 -0.01122
Sn3 -0.02020 -0.04601 -0.03029
Sn4 0.00587 -0.00474 -0.00626
Sn5 0.00073 0.00069 -0.00204
Sn6 0.00038 0.00038 -0.00108
Sn7 0.00116 -0.00102 -0.00047
Sn8 0.00147 -0.00008 -0.00151
Sn9 -0.00070 0.00040 0.00112
Sn10 0.00142 0.00047 -0.00081
Sn11 -0.00147 -0.00044 0.00058
Sn12 0.00769 -0.03220 0.03468
Sn13 0.00242 -0.00540 0.00243
Sn14 -0.02214 0.00225 0.00105
Sn15 0.05005 -0.03194 0.05814
Sn16 -0.00125 0.00001 -0.00069
Sn17 0.00190 -0.00085 -0.00015
Sn18 -0.00185 -0.00061 0.00063
Sn19 -0.00117 0.00146 0.00024
Sn20 -0.00302 0.00147 -0.00011
Pb1 -0.00034 0.00124 -0.00098
Pb2 0.00009 -0.00207 -0.00106
Pb3 0.00054 0.00034 -0.00068
Pb4 0.00118 -0.00029 0.00327

C3 moved by 0.00062 0.00335 0.01461
C1 -0.00012 0.00360 -0.00159
C2 0.00548 -0.00607 0.00472
C3 -0.33292 -0.17983 -0.57120
C4 0.00243 0.00040 -0.00370
O1 -0.00277 0.00228 -0.00158
O2 -0.00038 -0.00218 -0.00064
O3 -0.00663 0.00249 0.00105
O4 0.20435 0.09759 0.22443
O5 -0.00055 0.00009 0.00194
O6 -0.00127 -0.00150 0.00080
O7 -0.00680 -0.00517 -0.00731
O8 0.00092 -0.00351 -0.00015
O9 0.00347 0.00262 0.00285
O10 0.03734 0.12955 0.13926
O11 0.00022 -0.00301 0.00426
O12 -0.00003 -0.00132 0.00152
O13 -0.00055 -0.00147 0.00394
O14 0.09352 -0.06064 0.17557
O15 -0.00114 0.00185 -0.00341
O16 -0.00247 0.00143 -0.00028
Sn1 -0.00048 0.00059 0.00153
Sn2 -0.00388 0.00356 0.00317
Sn3 -0.00361 0.05452 0.01620
Sn4 0.00965 -0.00029 -0.00282
Sn5 0.00059 0.00057 -0.00316
Sn6 0.00105 0.00005 -0.00064
Sn7 0.00079 -0.00004 -0.00119
Sn8 0.00093 0.00043 -0.00046
Sn9 -0.00068 -0.00086 0.00274
Sn10 0.00130 0.00061 -0.00164
Sn11 -0.00095 0.00003 0.00259
Sn12 0.00344 -0.01339 0.01601
Sn13 0.00266 0.00191 0.00173
Sn14 0.00723 0.00207 -0.00145
Sn15 -0.00688 -0.02968 -0.00822
Sn16 -0.00101 0.00154 0.00034
Sn17 0.00150 -0.00128 -0.00124
Sn18 -0.00077 -0.00231 0.00034
Sn19 -0.00173 0.00097 -0.00056
Sn20 -0.00255 0.00117 -0.00078
Pb1 -0.00087 0.00042 0.00034
Pb2 -0.00065 -0.00051 0.00137
Pb3 0.00167 -0.00114 0.00084
Pb4 0.00114 0.00386 0.00436

C3 moved by -0.00062 -0.00335 -0.01461
C1 -0.00064 0.00098 0.00057
C2 -0.01050 0.00764 0.00494
C3 0.31811 0.17401 0.55944
C4 -0.00108 -0.00470 -0.00092
O1 0.00438 -0.00189 -0.00142
O2 0.00051 -0.00021 -0.00178
O3 0.00868 -0.00282 -0.00667
O4 -0.18438 -0.09030 -0.21762
O5 -0.00093 -0.00236 -0.00118
O6 0.00020 -0.00037 -0.00041
O7 0.00666 0.00195 0.00138
O8 -0.00096 0.00101 0.00024
O9 -0.00285 0.00187 -0.00058
O10 -0.03889 -0.13034 -0.13839
O11 -0.00032 0.00385 -0.00595
O12 -0.00005 0.00024 -0.00033
O13 0.00121 0.00122 0.00100
O14 -0.09693 0.06012 -0.17302
O15 0.00104 -0.00156 -0.00081
O16 0.00054 -0.00047 0.00035
Sn1 0.00017 -0.00172 -0.00093
Sn2 0.00470 -0.00496 -0.00054
Sn3 0.00227 -0.05377 -0.01470
Sn4 -0.00865 0.00068 0.00338
Sn5 0.00064 0.00046 -0.00219
Sn6 0.00054 0.00000 -0.00085
Sn7 0.00088 -0.00093 0.00016
Sn8 0.00135 0.00046 -0.00050
Sn9 -0.00021 0.00031 0.00000
Sn10 0.00134 0.00035 -0.00089
Sn11 -0.00155 -0.00046 0.00065
Sn12 -0.00077 0.01460 -0.01702
Sn13 -0.00086 0.00012 0.00075
Sn14 -0.00825 -0.00161 0.00309
Sn15 0.00808 0.02960 0.00961
Sn16 -0.00094 0.00075 0.00034
Sn17 0.00176 -0.00081 -0.00013
Sn18 -0.00140 -0.00132 0.00051
Sn19 -0.00148 0.00136 0.00114
Sn20 -0.00272 0.00074 0.00050
Pb1 -0.00047 0.00047 -0.00089
Pb2 -0.00001 -0.00196 -0.00198
Pb3 0.00111 -0.00104 -0.00088
Pb4 0.00070 0.00079 0.00241

C4 moved by 0.01500 0.00002 -0.00016
C1 0.00590 0.00231 -0.00541
C2 -0.00290 0.00199 0.00473
C3 0.00441 0.00291 0.00183
C4 -0.37270 -0.11613 0.07352
O1 0.00090 -0.00083 -0.00189
O2 -0.00266 -0.00207 -0.00042
O3 0.00115 -0.00053 -0.00314
O4 -0.00178 -0.00138 -0.00111
O5 -0.00207 -0.00118 0.00049
O6 -0.00217 0.00078 0.00115
O7 0.00210 -0.00063 -0.00229
O8 0.00259 0.00098 -0.00047
O9 0.11836 0.05348 0.01369
O10 -0.00061 -0.00015 -0.00182
O11 0.11245 0.00322 -0.01791
O12 -0.00111 -0.00008 0.00292
O13 0.12923 0.04881 -0.05809
O14 -0.00106 0.00049 -0.00018
O15 -0.00172 -0.00255 -0.00453
O16 -0.00339 0.00177 -0.00213
Sn1 -0.00144 -0.00684 0.00940
Sn2 0.00611 0.00895 -0.00600
Sn3 -0.00514 0.00377 -0.01140
Sn4 0.00117 0.00084 -0.00012
Sn5 0.00055 0.00031 -0.00218
Sn6 0.00079 0.00005 -0.00056
Sn7 0.00087 -0.00048 -0.00025
Sn8 0.00119 0.00048 -0.00038
Sn9 -0.00038 -0.00033 0.00142
Sn10 0.00130 0.00036 -0.00149
Sn11 -0.00124 -0.00037 0.00167
Sn12 0.00509 0.00540 0.00383
Sn13 0.00768 -0.00306 -0.00201
Sn14 0.00181 -0.00122 0.00065
Sn15 0.00002 -0.00022 0.00550
Sn16 -0.00100 0.00123 0.00034
Sn17 0.00161 -0.00091 -0.00061
Sn18 -0.00111 -0.00176 0.00051
Sn19 -0.00158 0.00113 0.00056
Sn20 -0.00262 0.00104 -0.00013
Pb1 -0.00067 0.00059 -0.00051
Pb2 -0.00032 -0.00144 -0.00050
Pb3 0.00131 -0.00077 -0.00006
Pb4 0.00111 0.00204 0.00331

C4 moved by -0.01500 -0.00002 0.00016
C1 -0.00682 0.00218 0.00463
C2 -0.00211 -0.00052 0.00473
C3 -0.00105 -0.00058 -0.00078
C4 0.37443 0.11291 -0.07674
O1 0.00074 0.00128 -0.00106
O2 0.00285 -0.00025 -0.00202
O3 0.00095 0.00023 -0.00240
O4 0.00041 0.00134 -0.00108
O5 0.00054 -0.00107 0.00037
O6 0.00123 -0.00266 -0.00079
O7 -0.00218 -0.00271 -0.00374
O8 -0.00261 -0.00352 0.00058
O9 -0.11645 -0.04807 -0.01123
O10 0.00015 0.00184 0.00044
O11 -0.11208 -0.00352 0.01330
O12 0.00104 -0.00102 -0.00186
O13 -0.13065 -0.05005 0.06454
O14 0.00001 -0.00336 0.00106
O15 0.00167 0.00284 0.00038
O16 0.00142 -0.00080 0.00227
Sn1 0.00123 0.00578 -0.00898
Sn2 -0.00553 -0.01017 0.00841
Sn3 0.00368 -0.00365 0.01255
Sn4 -0.00021 -0.00044 0.00084
Sn5 0.00067 0.00070 -0.00313
Sn6 0.00081 -0.00001 -0.00094
Sn7 0.00080 -0.00050 -0.00076
Sn8 0.00109 0.00040 -0.00058
Sn9 -0.00050 -0.00024 0.00133
Sn10 0.00134 0.00061 -0.00103
Sn11 -0.00125 -0.00007 0.00161
Sn12 -0.00216 -0.00447 -0.00492
Sn13 -0.00592 0.00510 0.00442
Sn14 -0.00309 0.00170 0.00102
Sn15 0.00106 0.00016 -0.00381
Sn16 -0.00095 0.00106 0.00034
Sn17 0.00165 -0.00118 -0.00076
Sn18 -0.00106 -0.00186 0.00034
Sn19 -0.00163 0.00121 0.00002
Sn20 -0.00266 0.00087 -0.00014
Pb1 -0.00067 0.00030 -0.00004
Pb2 -0.00033 -0.00102 -0.00007
Pb3 0.00147 -0.00142 0.00002
Pb4 0.00071 0.00261 0.00356

C4 moved by 0.00027 0.01500 -0.00008
C1 -0.00398 -0.01503 0.00061
C2 -0.00273 0.01072 0.00194
C3 0.00059 0.02273 -0.00175
C4 -0.11575 -0.93631 0.06322
O1 -0.00072 -0.00712 -0.00128
O2 -0.00277 0.00692 0.00061
O3 0.00180 -0.00238 -0.00285
O4 -0.00387 -0.00701 0.00152
O5 -0.00734 -0.00514 0.00357
O6 0.00578 0.00310 -0.00245
O7 0.00864 0.00252 0.00503
O8 -0.00545 0.00575 0.00252
O9 0.03883 0.40093 0.03342
O10 0.00030 -0.01562 -0.00243
O11 0.00320 0.19644 0.12851
O12 0.00095 0.00234 -0.00001
O13 0.05159 0.25300 -0.20152
O14 0.00142 -0.01477 0.00483
O15 -0.01052 -0.01041 -0.00888
O16 -0.00928 0.01127 -0.00583
Sn1 -0.01722 -0.00642 -0.00610
Sn2 0.02555 0.03596 -0.01733
Sn3 -0.00255 0.01415 -0.06946
Sn4 -0.00227 0.00247 -0.00117
Sn5 0.00099 0.00071 -0.00337
Sn6 0.00072 0.00039 -0.00039
Sn7 0.00119 -0.00088 -0.00046
Sn8 0.00138 0.00005 -0.00085
Sn9 -0.00044 -0.00003 0.00136
Sn10 0.00105 0.00002 -0.00157
Sn11 -0.00148 -0.00013 0.00090
Sn12 0.03082 0.02436 0.03935
Sn13 0.00502 -0.01043 0.00302
Sn14 0.00344 0.00534 0.00360
Sn15 0.00611 0.03308 0.03060
Sn16 -0.00099 0.00108 -0.00008
Sn17 0.00157 -0.00104 -0.00019
Sn18 -0.00158 -0.00147 0.00085
Sn19 -0.00125 0.00124 0.00082
Sn20 -0.00262 0.00131 0.00027
Pb1 -0.00063 0.00115 -0.00118
Pb2 0.00057 -0.00286 -0.00034
Pb3 0.00069 0.00044 -0.00056
Pb4 0.00125 -0.00043 0.00337

C4 moved by -0.00027 -0.01500 0.00008
C1 0.00326 0.01968 -0.00157
C2 -0.00228 -0.00929 0.00755
C3 0.00268 -0.02035 0.00273
C4 0.12437 0.98561 -0.05309
O1 0.00232 0.00760 -0.00169
O2 0.00294 -0.00936 -0.00305
O3 0.00028 0.00208 -0.00271
O4 0.00254 0.00693 -0.00371
O5 0.00592 0.00291 -0.00275
O6 -0.00684 -0.00491 0.00287
O7 -0.00883 -0.00596 -0.01111
O8 0.00549 -0.00826 -0.00245
O9 -0.04873 -0.45724 -0.03630
O10 -0.00075 0.01721 0.00100
O11 -0.00350 -0.19487 -0.12318
O12 -0.00105 -0.00344 0.00116
O13 -0.04752 -0.24569 0.18866
O14 -0.00244 0.01172 -0.00389
O15 0.01034 0.01075 0.00472
O16 0.00734 -0.01040 0.00595
Sn1 0.01705 0.00532 0.00662
Sn2 -0.02453 -0.03735 0.01951
Sn3 0.00100 -0.01472 0.07235
Sn4 0.00328 -0.00201 0.00186
Sn5 0.00023 0.00031 -0.00197
Sn6 0.00088 -0.00036 -0.00114
Sn7 0.00047 -0.00010 -0.00056
Sn8 0.00089 0.00084 -0.00012
Sn9 -0.00043 -0.00053 0.00139
Sn10 0.00159 0.00096 -0.00092
Sn11 -0.00102 -0.00031 0.00237
Sn12 -0.02842 -0.02376 -0.04087
Sn13 -0.00334 0.01260 -0.00056
Sn14 -0.00467 -0.00501 -0.00195
Sn15 -0.00476 -0.03299 -0.02846
Sn16 -0.00095 0.00121 0.00076
Sn17 0.00169 -0.00105 -0.00117
Sn18 -0.00058 -0.00215 -0.00001
Sn19 -0.00197 0.00109 -0.00023
Sn20 -0.00266 0.00059 -0.00055
Pb1 -0.00071 -0.00026 0.00063
Pb2 -0.00123 0.00042 -0.00027
Pb3 0.00209 -0.00262 0.00055
Pb4 0.00057 0.00511 0.00346

C4 moved by 0.00062 0.00335 0.01461
C1 -0.00563 -0.00200 -0.00347
C2 -0.00083 -0.00100 0.00147
C3 -0.00330 0.00847 -0.00170
C4 0.02106 -0.19384 -1.05826
O1 0.00338 0.00171 0.00381
O2 -0.00049 0.00150 0.00030
O3 0.00062 0.00117 0.00091
O4 -0.00052 -0.00180 0.00675
O5 -0.00038 -0.00447 0.00198
O6 0.00538 -0.00135 0.00491
O7 -0.00360 0.00584 -0.00571
O8 0.00386 -0.00513 0.00035
O9 0.02722 0.12941 0.15298
O10 -0.00018 -0.00775 0.00084
O11 -0.01692 0.18228 0.47872
O12 0.00027 -0.00049 0.00174
O13 -0.02854 -0.11158 0.36285
O14 0.00274 -0.00887 0.00484
O15 -0.00752 -0.00550 0.01552
O16 -0.00353 -0.00151 -0.00301
Sn1 0.01913 -0.00727 0.00058
Sn2 -0.03249 -0.03482 -0.00159
Sn3 -0.00520 -0.04787 -0.00836
Sn4 0.00216 -0.00219 -0.00210
Sn5 0.00095 0.00161 -0.00428
Sn6 0.00083 0.00058 -0.00138
Sn7 0.00101 -0.00088 -0.00172
Sn8 0.00078 0.00043 -0.00252
Sn9 -0.00103 0.00011 0.00164
Sn10 0.00115 0.00041 0.00063
Sn11 -0.00157 -0.00029 0.00105
Sn12 0.00550 0.01845 0.00761
Sn13 -0.00698 0.00846 0.00532
Sn14 -0.00046 0.00524 -0.00151
Sn15 0.02447 0.07263 0.02896
Sn16 -0.00078 0.00027 -0.00031
Sn17 0.00177 -0.00146 -0.00098
Sn18 -0.00168 -0.00128 -0.00031
Sn19 -0.00140 0.00191 -0.00065
Sn20 -0.00288 0.00084 -0.00030
Pb1 -0.00093 0.00067 0.00123
Pb2 0.00022 -0.00171 0.00181
Pb3 0.00164 -0.00162 0.00079
Pb4 0.00273 0.00270 0.01048

C4 moved by -0.00062 -0.00335 -0.01461
C1 0.00484 0.00646 0.00247
C2 -0.00418 0.00246 0.00803
C3 0.00657 -0.00602 0.00267
C4 -0.02239 0.14396 1.01477
O1 -0.00173 -0.00125 -0.00675
O2 0.00059 -0.00386 -0.00272
O3 0.00147 -0.00147 -0.00647
O4 -0.00085 0.00175 -0.00883
O5 -0.00109 0.00223 -0.00114
O6 -0.00633 -0.00046 -0.00447
O7 0.00349 -0.00914 -0.00025
O8 -0.00382 0.00259 -0.00027
O9 -0.02698 -0.12757 -0.14963
O10 -0.00031 0.00934 -0.00230
O11 0.01379 -0.15422 -0.41824
O12 -0.00036 -0.00058 -0.00056
O13 0.03505 0.13203 -0.38304
O14 -0.00374 0.00585 -0.00391
O15 0.00728 0.00572 -0.01970
O16 0.00156 0.00243 0.00307
Sn1 -0.01949 0.00624 -0.00007
Sn2 0.03337 0.03365 0.00383
Sn3 0.00369 0.04715 0.00966
Sn4 -0.00118 0.00267 0.00274
Sn5 0.00028 -0.00059 -0.00106
Sn6 0.00077 -0.00054 -0.00014
Sn7 0.00065 -0.00011 0.00070
Sn8 0.00149 0.00046 0.00153
Sn9 0.00017 -0.00068 0.00108
Sn10 0.00149 0.00058 -0.00315
Sn11 -0.00093 -0.00016 0.00219
Sn12 -0.00280 -0.01760 -0.00854
Sn13 0.00877 -0.00638 -0.00286
Sn14 -0.00075 -0.00485 0.00316
Sn15 -0.02299 -0.07155 -0.02632
Sn16 -0.00116 0.00202 0.00099
Sn17 0.00149 -0.00063 -0.00038
Sn18 -0.00049 -0.00235 0.00116
Sn19 -0.00181 0.00043 0.00125
Sn20 -0.00239 0.00108 0.00003
Pb1 -0.00042 0.00022 -0.00174
Pb2 -0.00087 -0.00072 -0.00240
Pb3 0.00116 -0.00056 -0.00080
Pb4 -0.00090 0.00196 -0.00367

O1 moved by 0.01500 0.00002 -0.00016
C1 0.00069 0.00452 -0.00022
C2 0.11172 -0.04960 0.00230
C3 -0.00474 0.00332 -0.00343
C4 0.00079 -0.00362 0.00052
O1 -0.10468 0.07480 0.05114
O2 -0.00089 -0.00476 -0.00214
O3 -0.01275 -0.06098 -0.03495
O4 0.00225 0.00045 0.00100
O5 -0.02953 0.02757 -0.01315
O6 -0.00087 -0.00320 0.00272
O7 0.00105 -0.00217 -0.00373
O8 -0.00246 0.00337 0.00065
O9 0.00075 0.00473 0.00037
O10 0.00488 -0.00169 0.00272
O11 0.00069 0.00102 -0.00191
O12 -0.00002 -0.00310 0.00018
O13 0.00348 0.00500 -0.00177
O14 0.00863 0.00552 0.00445
O15 0.00922 0.00734 -0.01618
O16 -0.00174 -0.00294 0.00090
Sn1 0.00305 0.00096 -0.00178
Sn2 -0.00039 -0.01072 0.00385
Sn3 -0.00192 -0.00157 0.00018
Sn4 0.00209 0.00184 0.00762
Sn5 0.00056 0.00046 -0.00240
Sn6 0.00088 0.00005 -0.00055
Sn7 0.00098 -0.00061 -0.00036
Sn8 0.00119 0.00049 -0.00042
Sn9 -0.00059 -0.00033 0.00133
Sn10 0.00126 0.00056 -0.00119
Sn11 -0.00140 -0.00041 0.00187
Sn12 -0.00030 -0.00180 0.00088
Sn13 0.00213 -0.00268 -0.00017
Sn14 0.01169 0.00411 -0.00414
Sn15 -0.00270 0.00253 0.00278
Sn16 -0.00104 0.00123 0.00024
Sn17 0.00163 -0.00096 -0.00091
Sn18 -0.00112 -0.00176 0.00043
Sn19 -0.00154 0.00103 0.00036
Sn20 -0.00246 0.00084 -0.00014
Pb1 -0.00020 0.00051 0.00001
Pb2 -0.00038 -0.00121 -0.00025
Pb3 0.00097 -0.00095 -0.00055
Pb4 0.00111 0.00282 0.00374

O1 moved by -0.01500 -0.00002 0.00016
C1 -0.00140 0.00012 -0.00084
C2 -0.11573 0.04778 0.00679
C3 0.00796 -0.00112 0.00439
C4 0.00056 -0.00059 -0.00531
O1 0.10471 -0.07009 -0.05431
O2 0.00102 0.00231 -0.00028
O3 0.01569 0.06070 0.02950
O4 -0.00356 -0.00044 -0.00316
O5 0.02764 -0.03070 0.01441
O6 -0.00011 0.00119 -0.00221
O7 -0.00116 -0.00120 -0.00229
O8 0.00239 -0.00606 -0.00057
O9 -0.00016 -0.00039 0.00192
O10 -0.00516 0.00336 -0.00396
O11 -0.00084 -0.00009 0.00022
O12 -0.00007 0.00207 0.00101
O13 -0.00290 -0.00545 0.00687
O14 -0.00940 -0.00811 -0.00346
O15 -0.00960 -0.00726 0.01229
O16 -0.00021 0.00375 -0.00078
Sn1 -0.00344 -0.00196 0.00237
Sn2 0.00103 0.00950 -0.00146
Sn3 0.00041 0.00151 0.00123
Sn4 -0.00109 -0.00129 -0.00678
Sn5 0.00067 0.00056 -0.00294
Sn6 0.00071 0.00000 -0.00095
Sn7 0.00068 -0.00038 -0.00066
Sn8 0.00108 0.00040 -0.00055
Sn9 -0.00030 -0.00024 0.00143
Sn10 0.00137 0.00042 -0.00134
Sn11 -0.00110 -0.00003 0.00140
Sn12 0.00318 0.00287 -0.00196
Sn13 -0.00038 0.00495 0.00257
Sn14 -0.01280 -0.00382 0.00527
Sn15 0.00397 -0.00245 -0.00121
Sn16 -0.00091 0.00107 0.00043
Sn17 0.00163 -0.00114 -0.00045
Sn18 -0.00105 -0.00187 0.00041
Sn19 -0.00167 0.00130 0.00022
Sn20 -0.00282 0.00107 -0.00012
Pb1 -0.00114 0.00037 -0.00058
Pb2 -0.00028 -0.00124 -0.00032
Pb3 0.00182 -0.00125 0.00052
Pb4 0.00073 0.00184 0.00312

O1 moved by 0.00027 0.01500 -0.00008
C1 -0.00613 -0.00919 0.00324
C2 -0.04004 0.46397 -0.00313
C3 0.00069 0.01404 -0.00028
C4 -0.00034 -0.00953 0.00093
O1 0.07689 -0.71852 0.03191
O2 0.00288 0.00968 0.00021
O3 -0.05371 0.12500 0.08180
O4 -0.00167 -0.00379 0.00007
O5 0.02841 0.12836 -0.08445
O6 0.00029 0.01301 -0.01105
O7 -0.00267 0.00093 -0.00034
O8 0.00249 0.01668 0.00355
O9 0.00110 0.00863 0.00216
O10 -0.00232 -0.00504 -0.00319
O11 0.00076 0.00338 -0.00147
O12 0.00074 0.00400 -0.00018
O13 0.00155 0.00677 -0.00277
O14 0.00682 -0.00378 0.00332
O15 0.01676 0.00524 -0.01678
O16 0.00152 0.01817 -0.00228
Sn1 0.00265 -0.01779 -0.00251
Sn2 -0.01582 -0.01216 -0.00104
Sn3 0.00114 -0.00134 -0.00014
Sn4 -0.00457 -0.01056 -0.02440
Sn5 0.00091 0.00070 -0.00268
Sn6 0.00090 0.00021 -0.00058
Sn7 0.00047 -0.00067 -0.00076
Sn8 0.00116 -0.00002 -0.00045
Sn9 -0.00035 -0.00012 0.00151
Sn10 0.00134 0.00044 -0.00155
Sn11 -0.00102 -0.00002 0.00070
Sn12 -0.01584 -0.01298 -0.00033
Sn13 0.00421 -0.02447 0.00591
Sn14 -0.00236 0.00766 0.01548
Sn15 -0.00335 0.00159 0.00629
Sn16 -0.00079 0.00060 -0.00001
Sn17 0.00148 -0.00108 -0.00024
Sn18 -0.00093 -0.00178 0.00072
Sn19 -0.00163 0.00101 0.00060
Sn20 -0.00257 0.00135 -0.00018
Pb1 -0.00051 0.00238 0.00028
Pb2 -0.00005 -0.00156 0.00007
Pb3 0.00100 -0.00012 -0.00088
Pb4 0.00051 0.00072 0.00280

O1 moved by -0.00027 -0.01500 0.00008
C1 0.00551 0.01369 -0.00449
C2 0.02802 -0.40002 0.00891
C3 0.00275 -0.01169 0.00139
C4 0.00168 0.00517 -0.00560
O1 -0.06655 0.65093 -0.03142
O2 -0.00274 -0.01201 -0.00255
O3 0.05356 -0.12189 -0.08488
O4 0.00025 0.00372 -0.00229
O5 -0.02912 -0.12679 0.08230
O6 -0.00114 -0.01543 0.01175
O7 0.00248 -0.00424 -0.00561
O8 -0.00268 -0.01946 -0.00356
O9 -0.00050 -0.00416 0.00014
O10 0.00183 0.00670 0.00176
O11 -0.00089 -0.00239 -0.00024
O12 -0.00088 -0.00483 0.00146
O13 -0.00084 -0.00697 0.00769
O14 -0.00786 0.00080 -0.00244
O15 -0.01700 -0.00481 0.01280
O16 -0.00343 -0.01717 0.00239
Sn1 -0.00299 0.01678 0.00308
Sn2 0.01670 0.01051 0.00358
Sn3 -0.00259 0.00130 0.00157
Sn4 0.00545 0.01092 0.02475
Sn5 0.00032 0.00033 -0.00266
Sn6 0.00069 -0.00016 -0.00092
Sn7 0.00120 -0.00033 -0.00026
Sn8 0.00112 0.00090 -0.00053
Sn9 -0.00053 -0.00045 0.00125
Sn10 0.00128 0.00053 -0.00097
Sn11 -0.00148 -0.00042 0.00255
Sn12 0.01829 0.01390 -0.00087
Sn13 -0.00234 0.02626 -0.00343
Sn14 0.00113 -0.00793 -0.01315
Sn15 0.00455 -0.00152 -0.00455
Sn16 -0.00116 0.00168 0.00068
Sn17 0.00178 -0.00101 -0.00111
Sn18 -0.00124 -0.00184 0.00013
Sn19 -0.00159 0.00132 -0.00002
Sn20 -0.00271 0.00056 -0.00010
Pb1 -0.00082 -0.00148 -0.00086
Pb2 -0.00060 -0.00089 -0.00062
Pb3 0.00177 -0.00206 0.00083
Pb4 0.00132 0.00391 0.00404

O1 moved by 0.00062 0.00335 0.01461
C1 -0.00315 0.00147 0.00812
C2 -0.01237 0.10172 0.13488
C3 0.00145 0.00300 0.00033
C4 0.00010 -0.00358 0.00372
O1 0.06236 -0.11989 -0.19537
O2 0.00091 -0.00109 -0.00399
O3 -0.03253 0.09144 0.00646
O4 -0.00127 -0.00038 -0.00031
O5 -0.01341 -0.07291 0.00076
O6 -0.00046 0.00403 -0.00363
O7 -0.00211 -0.00081 -0.00146
O8 -0.00066 0.00254 0.00053
O9 0.00050 0.00406 -0.00114
O10 0.00102 -0.00041 -0.00135
O11 -0.00011 -0.00023 -0.00350
O12 0.00062 -0.00998 -0.00165
O13 0.00172 0.00488 -0.00302
O14 0.00329 0.00185 -0.00034
O15 -0.00515 -0.00328 -0.00524
O16 -0.00066 0.00164 -0.00039
Sn1 -0.00159 -0.00284 0.00460
Sn2 -0.00626 -0.00901 0.00769
Sn3 0.00017 -0.00086 0.00105
Sn4 -0.00101 -0.00344 -0.00827
Sn5 0.00068 0.00061 -0.00300
Sn6 0.00095 -0.00014 0.00000
Sn7 0.00086 -0.00011 -0.00005
Sn8 0.00130 0.00030 0.00028
Sn9 -0.00080 0.00008 0.00109
Sn10 0.00150 0.00048 -0.00114
Sn11 -0.00120 -0.00021 0.00184
Sn12 0.00897 0.00173 0.00101
Sn13 -0.00305 0.00108 0.00354
Sn14 0.00041 0.00662 0.05874
Sn15 0.00221 0.00100 -0.00012
Sn16 -0.00094 0.00152 0.00074
Sn17 0.00151 -0.00073 -0.00072
Sn18 -0.00098 -0.00174 0.00106
Sn19 -0.00166 0.00093 0.00065
Sn20 -0.00244 0.00097 0.00025
Pb1 -0.00126 -0.00009 -0.00262
Pb2 -0.00057 -0.00127 -0.00046
Pb3 0.00134 -0.00086 -0.00119
Pb4 0.00178 0.00190 0.00149

O1 moved by -0.00062 -0.00335 -0.01461
C1 0.00243 0.00320 -0.00904
C2 0.00722 -0.10183 -0.12631
C3 0.00189 -0.00080 0.00070
C4 0.00125 -0.00065 -0.00846
O1 -0.06038 0.12228 0.18901
O2 -0.00078 -0.00140 0.00153
O3 0.03366 -0.09032 -0.01289
O4 -0.00008 0.00036 -0.00188
O5 0.01210 0.07011 0.00101
O6 -0.00055 -0.00596 0.00415
O7 0.00200 -0.00257 -0.00456
O8 0.00059 -0.00527 -0.00049
O9 0.00009 0.00030 0.00341
O10 -0.00143 0.00212 -0.00001
O11 -0.00002 0.00118 0.00179
O12 -0.00071 0.00876 0.00281
O13 -0.00109 -0.00524 0.00805
O14 -0.00423 -0.00460 0.00120
O15 0.00504 0.00365 0.00108
O16 -0.00127 -0.00082 0.00051
Sn1 0.00126 0.00182 -0.00396
Sn2 0.00726 0.00774 -0.00522
Sn3 -0.00167 0.00082 0.00038
Sn4 0.00199 0.00402 0.00916
Sn5 0.00054 0.00042 -0.00235
Sn6 0.00065 0.00018 -0.00149
Sn7 0.00081 -0.00088 -0.00097
Sn8 0.00096 0.00060 -0.00127
Sn9 -0.00009 -0.00065 0.00165
Sn10 0.00114 0.00049 -0.00139
Sn11 -0.00129 -0.00023 0.00143
Sn12 -0.00605 -0.00058 -0.00214
Sn13 0.00477 0.00119 -0.00111
Sn14 -0.00156 -0.00760 -0.05319
Sn15 -0.00096 -0.00092 0.00179
Sn16 -0.00101 0.00077 -0.00005
Sn17 0.00176 -0.00136 -0.00064
Sn18 -0.00119 -0.00188 -0.00023
Sn19 -0.00156 0.00140 -0.00008
Sn20 -0.00284 0.00093 -0.00051
Pb1 -0.00007 0.00098 0.00209
Pb2 -0.00010 -0.00117 -0.00011
Pb3 0.00145 -0.00133 0.00115
Pb4 0.00007 0.00276 0.00536

O2 moved by 0.01500 0.00002 -0.00016
C1 0.11464 0.03349 0.00503
C2 -0.00102 -0.00086 0.00249
C3 0.00153 0.00040 0.00024
C4 -0.00208 -0.00502 -0.00215
O1 -0.00014 0.00302 -0.00117
O2 -0.07722 -0.08457 0.03302
O3 0.00072 0.00271 -0.00091
O4 -0.00008 -0.00008 -0.00114
O5 -0.00098 -0.00089 0.00009
O6 -0.01753 0.05330 -0.00553
O7 0.01125 0.00387 -0.01162
O8 -0.00094 -0.00166 -0.00045
O9 0.00416 0.00258 0.00162
O10 0.00015 0.00122 -0.00047
O11 0.00040 0.00065 0.00013
O12 -0.03825 -0.01051 -0.00871
O13 0.00068 0.00072 0.00145
O14 -0.00053 -0.00098 0.00109
O15 -0.00206 0.00071 -0.00236
O16 -0.00135 0.00034 -0.00832
Sn1 -0.00005 -0.00148 0.00542
Sn2 0.00023 -0.00078 0.00208
Sn3 -0.00562 0.00055 -0.00215
Sn4 0.01040 0.00355 -0.00546
Sn5 -0.00017 -0.00025 -0.00048
Sn6 0.00062 0.00010 -0.00080
Sn7 0.00092 -0.00040 -0.00032
Sn8 0.00113 0.00049 -0.00051
Sn9 -0.00049 -0.00023 0.00132
Sn10 0.00129 0.00050 -0.00095
Sn11 -0.00105 -0.00057 0.00223
Sn12 0.00029 0.00257 0.00191
Sn13 0.00283 0.00145 -0.00483
Sn14 0.00133 -0.00590 -0.00323
Sn15 0.00051 -0.00019 -0.00062
Sn16 -0.00115 0.00122 0.00031
Sn17 0.00160 -0.00084 -0.00114
Sn18 -0.00106 -0.00190 0.00035
Sn19 -0.00160 0.00118 0.00061
Sn20 -0.00267 0.00097 -0.00016
Pb1 -0.00055 0.00042 0.00001
Pb2 -0.00066 -0.00128 -0.00070
Pb3 0.00131 -0.00112 0.00019
Pb4 0.00126 0.00349 0.00446

O2 moved by -0.01500 -0.00002 0.00016
C1 -0.11637 -0.03336 -0.00776
C2 -0.00403 0.00243 0.00700
C3 0.00180 0.00197 0.00079
C4 0.00343 0.00060 -0.00253
O1 0.00177 -0.00263 -0.00175
O2 0.07885 0.08774 -0.03300
O3 0.00134 -0.00318 -0.00472
O4 -0.00129 -0.00001 -0.00108
O5 -0.00051 -0.00139 0.00077
O6 0.01583 -0.05540 0.00592
O7 -0.01166 -0.00733 0.00588
O8 0.00092 -0.00082 0.00053
O9 -0.00340 0.00187 0.00063
O10 -0.00062 0.00039 -0.00090
O11 -0.00054 0.00035 -0.00184
O12 0.03835 0.00848 0.00917
O13 -0.00003 -0.00097 0.00350
O14 -0.00042 -0.00189 -0.00020
O15 0.00199 -0.00036 -0.00175
O16 -0.00065 0.00061 0.00843
Sn1 -0.00024 0.00035 -0.00502
Sn2 0.00054 -0.00064 0.00044
Sn3 0.00410 -0.00055 0.00358
Sn4 -0.00914 -0.00294 0.00590
Sn5 0.00141 0.00129 -0.00490
Sn6 0.00098 -0.00005 -0.00069
Sn7 0.00074 -0.00059 -0.00070
Sn8 0.00114 0.00039 -0.00046
Sn9 -0.00039 -0.00033 0.00144
Sn10 0.00134 0.00046 -0.00159
Sn11 -0.00143 0.00015 0.00101
Sn12 0.00245 -0.00156 -0.00300
Sn13 -0.00106 0.00060 0.00746
Sn14 -0.00269 0.00654 0.00478
Sn15 0.00073 0.00026 0.00228
Sn16 -0.00080 0.00106 0.00037
Sn17 0.00167 -0.00125 -0.00021
Sn18 -0.00111 -0.00173 0.00050
Sn19 -0.00161 0.00116 -0.00004
Sn20 -0.00261 0.00094 -0.00011
Pb1 -0.00079 0.00047 -0.00059
Pb2 0.00003 -0.00118 0.00015
Pb3 0.00147 -0.00106 -0.00025
Pb4 0.00051 0.00111 0.00243

O2 moved by 0.00027 0.01500 -0.00008
C1 0.04360 0.52723 0.13058
C2 0.00320 -0.01126 -0.00363
C3 0.00228 -0.00592 0.00106
C4 -0.00027 0.00602 -0.00146
O1 -0.00278 0.01120 -0.00366
O2 -0.09249 -0.77786 -0.18835
O3 0.00079 0.01469 0.00505
O4 0.00009 0.00339 0.00015
O5 -0.00041 0.00051 0.00151
O6 0.04261 0.16547 -0.02479
O7 0.00940 -0.00720 -0.00836
O8 -0.00383 -0.00373 -0.00333
O9 -0.00150 -0.00176 0.00169
O10 0.00149 0.00684 -0.00040
O11 0.00174 -0.00249 -0.00118
O12 -0.01188 0.07949 0.10877
O13 0.00080 -0.00221 0.00289
O14 -0.00276 0.00199 -0.00071
O15 -0.00578 0.00198 -0.00276
O16 -0.00110 -0.00863 0.00134
Sn1 -0.00331 0.00247 0.02236
Sn2 0.00252 -0.00225 0.00443
Sn3 -0.00274 -0.00001 -0.00089
Sn4 0.00083 0.02453 -0.01579
Sn5 0.00019 0.00013 -0.00269
Sn6 0.00099 -0.00033 -0.00133
Sn7 0.00113 -0.00027 -0.00089
Sn8 0.00134 0.00138 0.00032
Sn9 -0.00048 -0.00054 0.00169
Sn10 0.00111 0.00051 -0.00127
Sn11 -0.00127 0.00010 0.00229
Sn12 0.00284 0.00040 -0.00420
Sn13 -0.00005 0.00829 -0.00640
Sn14 0.00986 -0.03587 -0.00398
Sn15 0.00185 -0.00157 -0.00346
Sn16 -0.00088 0.00192 0.00037
Sn17 0.00183 -0.00143 -0.00134
Sn18 -0.00109 -0.00228 0.00073
Sn19 -0.00128 0.00132 0.00080
Sn20 -0.00299 0.00076 0.00006
Pb1 -0.00032 0.00036 0.00036
Pb2 -0.00242 -0.00005 -0.00299
Pb3 0.00182 -0.00156 0.00047
Pb4 0.00733 0.00628 -0.00315

O2 moved by -0.00027 -0.01500 0.00008
C1 -0.03721 -0.46250 -0.10721
C2 -0.00832 0.01268 0.01318
C3 0.00102 0.00815 -0.00007
C4 0.00165 -0.01018 -0.00328
O1 0.00438 -0.01069 0.00067
O2 0.08497 0.71258 0.15754
O3 0.00114 -0.01541 -0.01079
O4 -0.00142 -0.00339 -0.00230
O5 -0.00105 -0.00271 -0.00073
O6 -0.04153 -0.16147 0.02418
O7 -0.00959 0.00395 0.00234
O8 0.00376 0.00118 0.00341
O9 0.00202 0.00616 0.00059
O10 -0.00186 -0.00511 -0.00097
O11 -0.00188 0.00341 -0.00055
O12 0.01159 -0.07982 -0.10515
O13 -0.00013 0.00188 0.00212
O14 0.00185 -0.00487 0.00159
O15 0.00558 -0.00164 -0.00140
O16 -0.00093 0.00952 -0.00082
Sn1 0.00302 -0.00336 -0.02162
Sn2 -0.00172 0.00090 -0.00187
Sn3 0.00128 -0.00009 0.00234
Sn4 -0.00099 -0.02743 0.01920
Sn5 0.00102 0.00088 -0.00261
Sn6 0.00061 0.00037 -0.00017
Sn7 0.00054 -0.00072 -0.00013
Sn8 0.00094 -0.00049 -0.00129
Sn9 -0.00041 -0.00001 0.00106
Sn10 0.00153 0.00047 -0.00127
Sn11 -0.00116 -0.00050 0.00087
Sn12 -0.00013 0.00049 0.00308
Sn13 0.00170 -0.00639 0.00857
Sn14 -0.01094 0.03603 0.00546
Sn15 -0.00062 0.00168 0.00508
Sn16 -0.00108 0.00037 0.00034
Sn17 0.00143 -0.00065 -0.00004
Sn18 -0.00108 -0.00135 0.00012
Sn19 -0.00193 0.00101 -0.00021
Sn20 -0.00229 0.00115 -0.00032
Pb1 -0.00101 0.00053 -0.00090
Pb2 0.00173 -0.00238 0.00240
Pb3 0.00097 -0.00063 -0.00051
Pb4 -0.00544 -0.00160 0.00994

O2 moved by 0.00062 0.00335 0.01461
C1 0.02384 0.27154 0.20988
C2 -0.00061 -0.00417 0.00190
C3 0.00245 -0.00146 0.00139
C4 0.00116 0.00133 -0.00109
O1 -0.00096 0.00408 -0.00501
O2 0.00653 -0.35126 -0.30896
O3 0.00223 0.00855 -0.00084
O4 -0.00099 0.00072 -0.00118
O5 0.00042 0.00019 -0.00029
O6 0.00113 -0.00868 -0.03036
O7 -0.00182 -0.00267 -0.00358
O8 0.00006 -0.00243 -0.00052
O9 -0.00175 0.00087 0.00057
O10 0.00038 0.00240 -0.00133
O11 -0.00010 -0.00083 -0.00211
O12 -0.01462 0.12385 0.07807
O13 0.00021 -0.00109 0.00241
O14 -0.00162 0.00054 -0.00109
O15 -0.00372 0.00073 -0.00469
O16 -0.00840 -0.00223 0.02392
Sn1 0.00028 0.00533 0.00306
Sn2 0.00026 0.00045 0.00315
Sn3 0.00065 -0.00076 0.00263
Sn4 -0.00792 -0.02989 0.03785
Sn5 -0.00063 -0.00076 0.00013
Sn6 0.00056 -0.00029 -0.00060
Sn7 0.00105 -0.00024 -0.00032
Sn8 0.00129 0.00073 -0.00023
Sn9 -0.00053 -0.00019 0.00153
Sn10 0.00155 0.00073 -0.00140
Sn11 -0.00140 -0.00073 0.00283
Sn12 0.00444 -0.00360 -0.00231
Sn13 -0.00480 -0.00013 -0.01165
Sn14 0.00015 -0.01374 0.01267
Sn15 0.00188 -0.00025 -0.00028
Sn16 -0.00127 0.00143 0.00047
Sn17 0.00162 -0.00081 -0.00134
Sn18 -0.00106 -0.00183 0.00082
Sn19 -0.00160 0.00115 0.00121
Sn20 -0.00281 0.00099 0.00047
Pb1 -0.00065 0.00037 -0.00023
Pb2 -0.00210 -0.00057 -0.00240
Pb3 0.00142 -0.00124 0.00002
Pb4 0.00582 0.00384 -0.00328

O2 moved by -0.00062 -0.00335 -0.01461
C1 -0.02292 -0.24832 -0.20915
C2 -0.00449 0.00569 0.00767
C3 0.00083 0.00380 -0.00039
C4 0.00021 -0.00563 -0.00366
O1 0.00259 -0.00371 0.00200
O2 -0.00730 0.32840 0.30396
O3 -0.00025 -0.00916 -0.00489
O4 -0.00036 -0.00076 -0.00099
O5 -0.00189 -0.00242 0.00112
O6 -0.00235 0.00563 0.03070
O7 0.00174 -0.00068 -0.00250
O8 -0.00009 -0.00003 0.00059
O9 0.00236 0.00355 0.00173
O10 -0.00081 -0.00078 -0.00004
O11 -0.00005 0.00179 0.00040
O12 0.01396 -0.12078 -0.07498
O13 0.00044 0.00078 0.00260
O14 0.00071 -0.00343 0.00199
O15 0.00359 -0.00039 0.00052
O16 0.00683 0.00323 -0.02458
Sn1 -0.00057 -0.00647 -0.00269
Sn2 0.00053 -0.00183 -0.00063
Sn3 -0.00217 0.00068 -0.00123
Sn4 0.00864 0.02932 -0.03729
Sn5 0.00187 0.00180 -0.00552
Sn6 0.00104 0.00033 -0.00090
Sn7 0.00062 -0.00075 -0.00071
Sn8 0.00098 0.00015 -0.00074
Sn9 -0.00036 -0.00037 0.00123
Sn10 0.00108 0.00024 -0.00114
Sn11 -0.00109 0.00030 0.00042
Sn12 -0.00174 0.00461 0.00116
Sn13 0.00659 0.00222 0.01431
Sn14 -0.00150 0.01418 -0.01081
Sn15 -0.00061 0.00035 0.00195
Sn16 -0.00067 0.00086 0.00020
Sn17 0.00165 -0.00129 -0.00003
Sn18 -0.00111 -0.00180 0.00002
Sn19 -0.00161 0.00118 -0.00064
Sn20 -0.00247 0.00092 -0.00075
Pb1 -0.00069 0.00052 -0.00034
Pb2 0.00143 -0.00187 0.00184
Pb3 0.00136 -0.00094 -0.00008
Pb4 -0.00396 0.00085 0.01013

O3 moved by 0.01500 0.00002 -0.00016
C1 -0.00025 0.00361 -0.00006
C2 0.20159 -0.09614 -0.14223
C3 -0.00724 0.00342 -0.00752
C4 0.00077 -0.00140 -0.00301
O1 -0.01374 -0.05395 -0.02246
O2 -0.00024 -0.00141 0.00011
O3 -0.23122 0.14164 0.22268
O4 0.00971 0.00175 -0.00073
O5 0.01284 0.00116 -0.07899
O6 -0.00076 -0.00148 0.00098
O7 -0.00025 -0.00511 -0.01024
O8 -0.00164 -0.00345 -0.00057
O9 0.00078 0.00218 0.00234
O10 0.00103 0.00116 0.00090
O11 -0.00002 0.00036 -0.00056
O12 -0.00017 -0.00107 0.00066
O13 0.00045 -0.00097 0.00318
O14 0.01113 -0.00635 0.00361
O15 -0.00114 0.00194 -0.00199
O16 -0.00163 0.00226 -0.00049
Sn1 -0.00094 0.00181 0.00077
Sn2 0.00388 -0.00086 -0.00013
Sn3 -0.00459 0.00128 0.00167
Sn4 0.02027 0.01382 0.03059
Sn5 0.00032 0.00008 -0.00135
Sn6 0.00073 0.00003 -0.00079
Sn7 0.00087 -0.00048 -0.00061
Sn8 0.00101 0.00036 -0.00065
Sn9 -0.00048 -0.00031 0.00141
Sn10 0.00130 0.00053 -0.00129
Sn11 -0.00124 -0.00052 0.00201
Sn12 -0.00881 -0.00475 -0.00016
Sn13 0.00664 0.00056 -0.00123
Sn14 0.00436 -0.00181 -0.00396
Sn15 -0.00015 -0.00111 0.00187
Sn16 -0.00114 0.00108 0.00011
Sn17 0.00155 -0.00095 -0.00098
Sn18 -0.00105 -0.00185 0.00025
Sn19 -0.00159 0.00113 0.00036
Sn20 -0.00270 0.00105 -0.00016
Pb1 -0.00026 0.00141 0.00146
Pb2 -0.00043 -0.00109 -0.00010
Pb3 0.00120 -0.00100 0.00018
Pb4 0.00124 0.00346 0.00499

O3 moved by -0.01500 -0.00002 0.00016
C1 -0.00054 0.00094 -0.00089
C2 -0.20366 0.09036 0.14039
C3 0.01061 -0.00101 0.00854
C4 0.00058 -0.00291 -0.00170
O1 0.01449 0.05441 0.01940
O2 0.00039 -0.00096 -0.00255
O3 0.23216 -0.13446 -0.21613
O4 -0.01120 -0.00182 -0.00135
O5 -0.01494 -0.00358 0.07869
O6 -0.00024 -0.00034 -0.00059
O7 0.00004 0.00186 0.00433
O8 0.00161 0.00091 0.00067
O9 -0.00019 0.00226 -0.00007
O10 -0.00149 0.00046 -0.00228
O11 -0.00012 0.00061 -0.00116
O12 0.00008 0.00000 0.00050
O13 0.00021 0.00067 0.00181
O14 -0.01173 0.00345 -0.00276
O15 0.00101 -0.00163 -0.00216
O16 -0.00028 -0.00133 0.00060
Sn1 0.00064 -0.00297 -0.00024
Sn2 -0.00313 -0.00050 0.00266
Sn3 0.00312 -0.00135 -0.00026
Sn4 -0.01983 -0.01337 -0.02977
Sn5 0.00091 0.00094 -0.00398
Sn6 0.00086 0.00001 -0.00070
Sn7 0.00080 -0.00051 -0.00041
Sn8 0.00126 0.00053 -0.00032
Sn9 -0.00041 -0.00025 0.00135
Sn10 0.00133 0.00044 -0.00125
Sn11 -0.00126 0.00009 0.00127
Sn12 0.01161 0.00577 -0.00093
Sn13 -0.00491 0.00150 0.00367
Sn14 -0.00564 0.00208 0.00572
Sn15 0.00140 0.00121 -0.00024
Sn16 -0.00081 0.00121 0.00057
Sn17 0.00171 -0.00113 -0.00038
Sn18 -0.00112 -0.00177 0.00059
Sn19 -0.00162 0.00120 0.00022
Sn20 -0.00258 0.00086 -0.00010
Pb1 -0.00108 -0.00051 -0.00202
Pb2 -0.00023 -0.00136 -0.00046
Pb3 0.00158 -0.00118 -0.00024
Pb4 0.00060 0.00117 0.00185

O3 moved by 0.00027 0.01500 -0.00008
C1 -0.00125 -0.00847 -0.00112
C2 -0.06990 0.19932 0.11838
C3 0.00420 0.00523 0.00204
C4 0.00032 -0.00433 -0.00051
O1 -0.05845 0.12194 0.06403
O2 0.00313 0.01400 0.00445
O3 0.12781 -0.27997 -0.20798
O4 -0.00237 -0.00279 -0.00281
O5 -0.00868 -0.04180 -0.00035
O6 -0.00008 0.00685 -0.00104
O7 -0.00446 0.00226 0.00067
O8 0.00098 0.00466 0.00180
O9 0.00020 0.00341 -0.00083
O10 -0.00270 -0.00124 -0.00210
O11 0.00013 0.00143 -0.00195
O12 -0.00006 0.00619 0.00127
O13 0.00078 0.00249 0.00061
O14 -0.00046 -0.00431 -0.00011
O15 0.00427 0.00283 -0.00490
O16 -0.00039 0.00246 -0.00001
Sn1 0.00224 -0.01043 -0.00239
Sn2 -0.00831 -0.00754 -0.00154
Sn3 0.00222 0.00065 0.00253
Sn4 0.00730 0.00013 0.00698
Sn5 0.00126 0.00117 -0.00436
Sn6 0.00091 0.00019 -0.00050
Sn7 0.00049 -0.00070 -0.00042
Sn8 0.00106 0.00013 0.00007
Sn9 -0.00037 -0.00015 0.00158
Sn10 0.00139 0.00028 -0.00149
Sn11 -0.00093 0.00035 0.00081
Sn12 0.00577 0.00435 -0.00017
Sn13 -0.00243 -0.00343 0.00525
Sn14 0.00097 -0.01263 0.01944
Sn15 -0.00099 -0.00041 0.00459
Sn16 -0.00074 0.00088 0.00071
Sn17 0.00153 -0.00115 -0.00012
Sn18 -0.00093 -0.00177 0.00084
Sn19 -0.00168 0.00105 0.00022
Sn20 -0.00253 0.00094 -0.00005
Pb1 -0.00114 0.00021 -0.00228
Pb2 -0.00017 -0.00159 -0.00029
Pb3 0.00128 -0.00089 -0.00083
Pb4 0.00076 0.00017 0.00177

O3 moved by -0.00027 -0.01500 0.00008
C1 0.00053 0.01301 0.00011
C2 0.07156 -0.20117 -0.11906
C3 -0.00085 -0.00303 -0.00098
C4 0.00103 0.00007 -0.00420
O1 0.06237 -0.12502 -0.06975
O2 -0.00280 -0.01596 -0.00664
O3 -0.13387 0.28577 0.21265
O4 0.00102 0.00275 0.00057
O5 0.00612 0.03951 0.00284
O6 -0.00092 -0.00866 0.00142
O7 0.00422 -0.00543 -0.00646
O8 -0.00104 -0.00721 -0.00168
O9 0.00039 0.00099 0.00307
O10 0.00225 0.00294 0.00072
O11 -0.00028 -0.00048 0.00022
O12 -0.00005 -0.00720 -0.00007
O13 -0.00011 -0.00278 0.00438
O14 -0.00060 0.00149 0.00098
O15 -0.00439 -0.00248 0.00075
O16 -0.00156 -0.00167 0.00014
Sn1 -0.00256 0.00950 0.00296
Sn2 0.00914 0.00612 0.00406
Sn3 -0.00365 -0.00067 -0.00106
Sn4 -0.00643 0.00044 -0.00575
Sn5 -0.00003 -0.00013 -0.00101
Sn6 0.00069 -0.00014 -0.00099
Sn7 0.00118 -0.00030 -0.00060
Sn8 0.00121 0.00076 -0.00105
Sn9 -0.00051 -0.00041 0.00118
Sn10 0.00124 0.00068 -0.00104
Sn11 -0.00156 -0.00078 0.00244
Sn12 -0.00284 -0.00313 -0.00094
Sn13 0.00413 0.00553 -0.00272
Sn14 -0.00217 0.01281 -0.01778
Sn15 0.00224 0.00047 -0.00291
Sn16 -0.00121 0.00141 -0.00002
Sn17 0.00174 -0.00094 -0.00124
Sn18 -0.00124 -0.00185 0.00001
Sn19 -0.00154 0.00128 0.00036
Sn20 -0.00275 0.00097 -0.00022
Pb1 -0.00020 0.00065 0.00169
Pb2 -0.00048 -0.00086 -0.00029
Pb3 0.00150 -0.00130 0.00077
Pb4 0.00108 0.00444 0.00503

O3 moved by 0.00062 0.00335 0.01461
C1 -0.00196 -0.00788 0.00005
C2 -0.10493 0.14563 0.29958
C3 0.00673 0.00317 0.00401
C4 0.00028 -0.00266 0.00176
O1 -0.04443 0.10707 0.00542
O2 0.00261 0.00988 0.00027
O3 0.21732 -0.26059 -0.48356
O4 -0.00604 -0.00278 -0.00228
O5 -0.09980 -0.02341 0.12754
O6 0.00122 0.00312 -0.00554
O7 -0.01118 0.00395 0.00282
O8 -0.00149 -0.00355 0.00051
O9 -0.00114 0.00191 -0.00420
O10 -0.00152 -0.00039 -0.00345
O11 0.00007 0.00064 -0.00371
O12 -0.00010 0.00193 0.00126
O13 0.00147 0.00182 -0.00060
O14 -0.00013 -0.00211 -0.00422
O15 0.00173 0.00146 -0.00670
O16 -0.00030 -0.00256 -0.00030
Sn1 0.00275 -0.00744 0.00016
Sn2 -0.00863 -0.00669 0.00158
Sn3 0.00422 0.00080 0.00415
Sn4 0.02658 0.01594 0.03682
Sn5 0.00011 0.00058 -0.00147
Sn6 0.00072 0.00020 -0.00010
Sn7 0.00071 -0.00042 0.00055
Sn8 0.00087 0.00013 0.00137
Sn9 -0.00046 0.00010 0.00175
Sn10 0.00153 0.00023 -0.00123
Sn11 0.00030 0.00081 0.00033
Sn12 0.02067 0.01533 0.00355
Sn13 -0.00346 0.01405 0.00241
Sn14 -0.00017 -0.00305 0.02342
Sn15 -0.00002 0.00045 0.00215
Sn16 -0.00100 0.00151 0.00160
Sn17 0.00139 -0.00050 -0.00038
Sn18 -0.00091 -0.00166 0.00137
Sn19 -0.00152 0.00099 0.00077
Sn20 -0.00242 0.00079 0.00049
Pb1 -0.00187 -0.00196 -0.00483
Pb2 -0.00072 -0.00177 -0.00092
Pb3 0.00133 -0.00125 -0.00087
Pb4 0.00160 -0.00181 -0.00145

O3 moved by -0.00062 -0.00335 -0.01461
C1 0.00119 0.01243 -0.00104
C2 0.12271 -0.16495 -0.31897
C3 -0.00338 -0.00096 -0.00290
C4 0.00107 -0.00165 -0.00645
O1 0.04685 -0.10770 -0.00743
O2 -0.00239 -0.01218 -0.00267
O3 -0.24357 0.27884 0.50369
O4 0.00461 0.00272 0.00001
O5 0.10171 0.02174 -0.12977
O6 -0.00222 -0.00491 0.00591
O7 0.01085 -0.00709 -0.00859
O8 0.00142 0.00105 -0.00042
O9 0.00174 0.00252 0.00651
O10 0.00107 0.00207 0.00206
O11 -0.00021 0.00034 0.00199
O12 0.00001 -0.00299 -0.00013
O13 -0.00080 -0.00209 0.00557
O14 -0.00100 -0.00069 0.00508
O15 -0.00187 -0.00109 0.00253
O16 -0.00164 0.00353 0.00039
Sn1 -0.00304 0.00632 0.00040
Sn2 0.00939 0.00523 0.00094
Sn3 -0.00566 -0.00081 -0.00268
Sn4 -0.02396 -0.01298 -0.03078
Sn5 0.00111 0.00043 -0.00382
Sn6 0.00087 -0.00015 -0.00141
Sn7 0.00095 -0.00057 -0.00157
Sn8 0.00141 0.00075 -0.00240
Sn9 -0.00044 -0.00065 0.00099
Sn10 0.00110 0.00073 -0.00129
Sn11 -0.00275 -0.00121 0.00287
Sn12 -0.01807 -0.01443 -0.00485
Sn13 0.00524 -0.01181 -0.00015
Sn14 -0.00099 0.00324 -0.02161
Sn15 0.00125 -0.00038 -0.00048
Sn16 -0.00095 0.00078 -0.00091
Sn17 0.00187 -0.00158 -0.00099
Sn18 -0.00126 -0.00196 -0.00051
Sn19 -0.00169 0.00134 -0.00018
Sn20 -0.00285 0.00112 -0.00075
Pb1 0.00053 0.00287 0.00431
Pb2 0.00004 -0.00069 0.00034
Pb3 0.00145 -0.00092 0.00082
Pb4 0.00027 0.00639 0.00821

O4 moved by 0.01500 0.00002 -0.00016
C1 -0.00094 0.00145 0.00099
C2 -0.01272 0.00403 0.00991
C3 0.34290 0.08741 0.15002
C4 -0.00040 -0.00533 -0.00151
O1 0.00368 -0.00083 -0.00198
O2 0.00067 -0.00047 -0.00174
O3 0.01151 -0.00204 -0.00827
O4 -0.48630 -0.11662 -0.25735
O5 0.00378 -0.00107 -0.00015
O6 0.00069 -0.00019 -0.00075
O7 0.00714 0.01028 0.00558
O8 0.00087 -0.00124 -0.00026
O9 -0.00121 0.00399 -0.00163
O10 0.01444 0.07281 0.02824
O11 -0.00073 -0.00072 -0.00330
O12 0.00043 -0.00026 -0.00010
O13 0.00007 0.00119 0.00218
O14 0.09370 -0.03510 0.09128
O15 0.00213 -0.00504 -0.00232
O16 0.00095 -0.00088 -0.00018
Sn1 -0.00102 -0.00112 -0.00052
Sn2 0.00221 -0.00031 0.00259
Sn3 0.02264 -0.03425 -0.00761
Sn4 -0.01018 0.00118 0.00183
Sn5 0.00061 0.00046 -0.00257
Sn6 0.00097 -0.00022 -0.00067
Sn7 0.00062 -0.00052 -0.00021
Sn8 0.00117 0.00055 -0.00024
Sn9 0.00000 -0.00009 0.00085
Sn10 0.00125 0.00021 -0.00121
Sn11 -0.00120 -0.00027 0.00177
Sn12 0.00320 0.01312 -0.01332
Sn13 -0.00062 0.00107 0.00134
Sn14 -0.00960 -0.00078 0.00196
Sn15 0.01232 0.01097 0.00642
Sn16 -0.00060 0.00116 0.00042
Sn17 0.00148 -0.00081 -0.00035
Sn18 -0.00091 -0.00173 0.00060
Sn19 -0.00184 0.00112 0.00051
Sn20 -0.00245 0.00079 0.00027
Pb1 -0.00067 0.00041 -0.00050
Pb2 -0.00037 -0.00142 -0.00042
Pb3 0.00155 -0.00136 -0.00042
Pb4 0.00081 0.00046 0.00068

O4 moved by -0.01500 -0.00002 0.00016
C1 0.00017 0.00313 -0.00194
C2 0.00781 -0.00249 -0.00041
C3 -0.36771 -0.09913 -0.17214
C4 0.00177 0.00110 -0.00325
O1 -0.00208 0.00123 -0.00097
O2 -0.00052 -0.00193 -0.00070
O3 -0.00930 0.00176 0.00267
O4 0.51478 0.13077 0.28243
O5 -0.00533 -0.00117 0.00091
O6 -0.00169 -0.00163 0.00115
O7 -0.00722 -0.01346 -0.01155
O8 -0.00089 -0.00128 0.00035
O9 0.00181 0.00034 0.00391
O10 -0.01459 -0.07246 -0.03043
O11 0.00057 0.00162 0.00162
O12 -0.00051 -0.00083 0.00126
O13 0.00057 -0.00153 0.00285
O14 -0.09729 0.03322 -0.09397
O15 -0.00224 0.00528 -0.00187
O16 -0.00290 0.00183 0.00029
Sn1 0.00072 0.00002 0.00107
Sn2 -0.00143 -0.00105 -0.00003
Sn3 -0.02376 0.03450 0.00927
Sn4 0.01115 -0.00074 -0.00122
Sn5 0.00062 0.00056 -0.00278
Sn6 0.00063 0.00026 -0.00082
Sn7 0.00105 -0.00046 -0.00082
Sn8 0.00111 0.00034 -0.00073
Sn9 -0.00087 -0.00047 0.00191
Sn10 0.00139 0.00076 -0.00133
Sn11 -0.00131 -0.00016 0.00148
Sn12 -0.00054 -0.01234 0.01232
Sn13 0.00242 0.00097 0.00111
Sn14 0.00833 0.00117 -0.00035
Sn15 -0.01099 -0.01087 -0.00477
Sn16 -0.00135 0.00114 0.00025
Sn17 0.00178 -0.00128 -0.00102
Sn18 -0.00125 -0.00190 0.00025
Sn19 -0.00138 0.00122 0.00006
Sn20 -0.00283 0.00112 -0.00055
Pb1 -0.00066 0.00048 -0.00006
Pb2 -0.00029 -0.00102 -0.00011
Pb3 0.00123 -0.00082 0.00037
Pb4 0.00103 0.00420 0.00616

O4 moved by 0.00027 0.01500 -0.00008
C1 -0.00106 -0.00315 0.00136
C2 -0.00266 0.00649 0.00588
C3 0.07537 0.18750 0.05205
C4 -0.00073 -0.00921 -0.00257
O1 0.00131 -0.00354 -0.00104
O2 0.00004 0.00220 -0.00124
O3 0.00303 -0.00301 -0.00515
O4 -0.12892 -0.28658 -0.11355
O5 -0.00156 -0.00214 0.00010
O6 0.00146 0.00205 -0.00135
O7 0.00727 0.00249 0.00158
O8 -0.00083 0.00135 0.00061
O9 -0.00034 0.00945 0.00391
O10 0.09430 0.09749 0.05202
O11 0.00255 0.01398 0.00180
O12 -0.00011 0.00081 -0.00010
O13 0.00101 0.00380 0.00060
O14 -0.03130 -0.03888 -0.01931
O15 -0.00319 0.00457 0.00150
O16 -0.00094 0.00182 -0.00040
Sn1 -0.00067 -0.00289 -0.00190
Sn2 0.00325 -0.00350 -0.00459
Sn3 -0.02022 0.03759 0.01389
Sn4 -0.00303 0.00118 0.00159
Sn5 0.00082 0.00079 -0.00184
Sn6 0.00090 0.00065 -0.00074
Sn7 0.00102 -0.00093 -0.00022
Sn8 0.00121 0.00040 -0.00117
Sn9 -0.00078 0.00013 0.00217
Sn10 0.00131 0.00017 -0.00037
Sn11 -0.00104 -0.00025 0.00127
Sn12 0.00205 0.00190 -0.00078
Sn13 -0.00002 -0.00060 0.00116
Sn14 -0.00613 0.00048 0.00284
Sn15 0.01094 -0.02168 0.01252
Sn16 -0.00093 0.00073 0.00015
Sn17 0.00163 -0.00070 -0.00034
Sn18 -0.00171 -0.00118 0.00057
Sn19 -0.00143 0.00192 0.00125
Sn20 -0.00311 0.00085 0.00070
Pb1 -0.00063 0.00063 -0.00079
Pb2 0.00004 -0.00212 -0.00292
Pb3 0.00095 -0.00060 -0.00095
Pb4 0.00092 -0.00044 0.00170

O4 moved by -0.00027 -0.01500 0.00008
C1 0.00030 0.00773 -0.00232
C2 -0.00249 -0.00506 0.00358
C3 -0.07648 -0.18506 -0.05366
C4 0.00202 0.00482 -0.00218
O1 0.00031 0.00403 -0.00194
O2 0.00010 -0.00459 -0.00120
O3 -0.00087 0.00267 -0.00045
O4 0.13491 0.28505 0.11339
O5 0.00015 -0.00011 0.00077
O6 -0.00248 -0.00389 0.00174
O7 -0.00719 -0.00561 -0.00743
O8 0.00078 -0.00386 -0.00051
O9 0.00083 -0.00474 -0.00168
O10 -0.09803 -0.09799 -0.05547
O11 -0.00269 -0.01302 -0.00359
O12 0.00003 -0.00188 0.00125
O13 -0.00031 -0.00401 0.00432
O14 0.03174 0.03523 0.02109
O15 0.00309 -0.00427 -0.00566
O16 -0.00096 -0.00095 0.00049
Sn1 0.00040 0.00181 0.00246
Sn2 -0.00248 0.00205 0.00713
Sn3 0.01759 -0.03340 -0.01038
Sn4 0.00380 -0.00066 -0.00081
Sn5 0.00041 0.00024 -0.00350
Sn6 0.00070 -0.00060 -0.00074
Sn7 0.00065 -0.00005 -0.00079
Sn8 0.00107 0.00049 0.00020
Sn9 -0.00010 -0.00070 0.00059
Sn10 0.00133 0.00080 -0.00216
Sn11 -0.00146 -0.00018 0.00198
Sn12 0.00070 -0.00059 -0.00063
Sn13 0.00178 0.00267 0.00128
Sn14 0.00495 -0.00019 -0.00120
Sn15 -0.00966 0.02129 -0.01065
Sn16 -0.00102 0.00156 0.00053
Sn17 0.00163 -0.00139 -0.00102
Sn18 -0.00046 -0.00245 0.00028
Sn19 -0.00177 0.00042 -0.00064
Sn20 -0.00217 0.00106 -0.00096
Pb1 -0.00070 0.00026 0.00023
Pb2 -0.00068 -0.00040 0.00221
Pb3 0.00183 -0.00159 0.00089
Pb4 0.00090 0.00506 0.00507

O4 moved by 0.00062 0.00335 0.01461
C1 -0.00071 -0.00088 0.00178
C2 -0.00812 0.00167 0.00054
C3 0.15618 0.09529 0.21757
C4 0.00039 -0.00125 0.00484
O1 0.00306 0.00045 -0.00096
O2 0.00005 0.00079 -0.00161
O3 0.00215 -0.00252 -0.00429
O4 -0.30317 -0.17256 -0.27177
O5 0.00094 -0.00242 0.00339
O6 0.00087 0.00129 -0.00093
O7 0.00762 0.00171 -0.00033
O8 -0.00101 0.00051 0.00060
O9 0.00010 -0.00251 -0.00274
O10 0.06092 0.08179 -0.00259
O11 0.00122 0.00573 -0.00890
O12 -0.00006 0.00081 -0.00075
O13 0.00052 0.00122 0.00057
O14 0.09271 -0.03299 0.02991
O15 -0.00063 0.00462 -0.00071
O16 0.00024 -0.00045 0.00010
Sn1 0.00006 -0.00180 -0.00217
Sn2 0.00270 -0.00433 -0.00320
Sn3 -0.01245 0.02021 0.02508
Sn4 -0.00479 0.00338 0.00618
Sn5 0.00068 0.00038 -0.00189
Sn6 0.00075 0.00001 -0.00124
Sn7 0.00076 -0.00106 -0.00001
Sn8 0.00125 0.00048 -0.00029
Sn9 -0.00107 -0.00067 0.00270
Sn10 0.00134 0.00003 -0.00051
Sn11 -0.00059 -0.00055 0.00222
Sn12 0.00192 0.01228 -0.01559
Sn13 -0.00082 0.00140 -0.00036
Sn14 -0.00728 -0.00337 0.00398
Sn15 0.00791 -0.00599 0.01995
Sn16 -0.00082 0.00083 0.00023
Sn17 0.00173 -0.00064 -0.00003
Sn18 -0.00129 -0.00150 0.00068
Sn19 -0.00146 0.00173 0.00172
Sn20 -0.00289 0.00038 0.00102
Pb1 -0.00040 0.00042 -0.00118
Pb2 0.00002 -0.00204 -0.00298
Pb3 0.00108 -0.00096 -0.00087
Pb4 0.00041 0.00107 0.00271

O4 moved by -0.00062 -0.00335 -0.01461
C1 -0.00006 0.00543 -0.00274
C2 0.00310 -0.00016 0.00897
C3 -0.17210 -0.09995 -0.22540
C4 0.00096 -0.00305 -0.00955
O1 -0.00144 -0.00002 -0.00201
O2 0.00009 -0.00317 -0.00083
O3 -0.00010 0.00221 -0.00128
O4 0.32395 0.17865 0.27644
O5 -0.00240 0.00016 -0.00256
O6 -0.00188 -0.00312 0.00132
O7 -0.00768 -0.00490 -0.00561
O8 0.00097 -0.00302 -0.00050
O9 0.00050 0.00694 0.00496
O10 -0.06267 -0.08126 0.00209
O11 -0.00134 -0.00470 0.00721
O12 -0.00002 -0.00189 0.00190
O13 0.00013 -0.00151 0.00442
O14 -0.09515 0.03058 -0.02840
O15 0.00050 -0.00430 -0.00344
O16 -0.00215 0.00136 0.00000
Sn1 -0.00036 0.00069 0.00271
Sn2 -0.00191 0.00294 0.00574
Sn3 0.01064 -0.01869 -0.02314
Sn4 0.00575 -0.00293 -0.00550
Sn5 0.00055 0.00065 -0.00346
Sn6 0.00084 0.00002 -0.00025
Sn7 0.00090 0.00006 -0.00101
Sn8 0.00102 0.00041 -0.00068
Sn9 0.00016 0.00013 0.00007
Sn10 0.00130 0.00094 -0.00201
Sn11 -0.00190 0.00012 0.00105
Sn12 0.00080 -0.01124 0.01443
Sn13 0.00260 0.00064 0.00280
Sn14 0.00607 0.00374 -0.00233
Sn15 -0.00662 0.00584 -0.01829
Sn16 -0.00112 0.00145 0.00045
Sn17 0.00153 -0.00144 -0.00132
Sn18 -0.00088 -0.00212 0.00017
Sn19 -0.00175 0.00061 -0.00112
Sn20 -0.00238 0.00154 -0.00129
Pb1 -0.00094 0.00047 0.00062
Pb2 -0.00067 -0.00045 0.00233
Pb3 0.00171 -0.00123 0.00081
Pb4 0.00144 0.00357 0.00411

O5 moved by 0.01500 0.00002 -0.00016
C1 -0.00044 0.00210 -0.00096
C2 0.16122 0.06326 -0.09215
C3 -0.00342 0.01032 -0.00118
C4 -0.00061 -0.00881 -0.00045
O1 -0.02754 0.03101 -0.02080
O2 -0.00014 -0.00088 -0.00008
O3 0.01510 -0.00835 -0.10576
O4 0.00394 -0.00095 0.00060
O5 -0.18093 -0.09337 0.19200
O6 -0.00124 0.00046 0.00076
O7 0.00290 -0.00260 -0.00402
O8 -0.00449 -0.00851 0.00062
O9 0.00345 0.00855 0.00900
O10 -0.00023 -0.00198 0.00003
O11 0.00010 0.00320 0.00069
O12 0.00006 0.00096 0.00036
O13 0.00211 0.00174 0.00019
O14 0.01057 -0.00916 0.01258
O15 0.00161 0.00051 -0.00225
O16 -0.00246 0.01898 -0.00216
Sn1 0.00373 -0.00736 -0.00200
Sn2 -0.00405 -0.00252 0.00128
Sn3 -0.00289 -0.00049 -0.00220
Sn4 0.00272 0.00851 0.01152
Sn5 0.00072 0.00026 -0.00290
Sn6 0.00064 -0.00007 -0.00123
Sn7 0.00105 -0.00014 -0.00089
Sn8 0.00128 0.00034 -0.00039
Sn9 -0.00042 -0.00023 0.00092
Sn10 0.00141 0.00106 -0.00145
Sn11 -0.00147 -0.00023 0.00187
Sn12 0.00829 -0.01010 -0.00030
Sn13 0.01487 0.00733 -0.00287
Sn14 -0.00100 -0.00618 0.00697
Sn15 -0.00080 -0.00004 0.00150
Sn16 -0.00130 0.00143 -0.00050
Sn17 0.00182 -0.00104 -0.00066
Sn18 -0.00123 -0.00184 0.00032
Sn19 -0.00145 0.00124 0.00038
Sn20 -0.00281 0.00149 -0.00076
Pb1 -0.00013 0.00031 -0.00142
Pb2 -0.00017 -0.00113 0.00015
Pb3 0.00128 -0.00018 0.00076
Pb4 0.00037 0.00308 0.00477

O5 moved by -0.01500 -0.00002 0.00016
C1 -0.00033 0.00245 -0.00001
C2 -0.16538 -0.06441 0.10602
C3 0.00665 -0.00794 0.00222
C4 0.00195 0.00446 -0.00429
O1 0.02973 -0.02944 0.01702
O2 0.00029 -0.00151 -0.00234
O3 -0.01220 0.00813 0.10131
O4 -0.00522 0.00090 -0.00279
O5 0.17534 0.09122 -0.19664
O6 0.00023 -0.00226 -0.00036
O7 -0.00302 -0.00076 -0.00200
O8 0.00444 0.00611 -0.00051
O9 -0.00284 -0.00408 -0.00661
O10 -0.00022 0.00360 -0.00140
O11 -0.00023 -0.00220 -0.00238
O12 -0.00015 -0.00200 0.00078
O13 -0.00144 -0.00199 0.00479
O14 -0.01125 0.00621 -0.01125
O15 -0.00165 -0.00013 -0.00194
O16 0.00039 -0.01787 0.00227
Sn1 -0.00400 0.00615 0.00250
Sn2 0.00473 0.00104 0.00121
Sn3 0.00137 0.00044 0.00361
Sn4 -0.00172 -0.00800 -0.01065
Sn5 0.00050 0.00076 -0.00243
Sn6 0.00095 0.00012 -0.00027
Sn7 0.00061 -0.00084 -0.00015
Sn8 0.00100 0.00054 -0.00058
Sn9 -0.00047 -0.00033 0.00183
Sn10 0.00123 -0.00012 -0.00105
Sn11 -0.00102 -0.00021 0.00139
Sn12 -0.00368 0.01194 -0.00090
Sn13 -0.01332 -0.00491 0.00523
Sn14 -0.00022 0.00640 -0.00508
Sn15 0.00201 0.00012 0.00019
Sn16 -0.00064 0.00086 0.00117
Sn17 0.00144 -0.00106 -0.00070
Sn18 -0.00094 -0.00178 0.00052
Sn19 -0.00176 0.00109 0.00020
Sn20 -0.00247 0.00043 0.00049
Pb1 -0.00121 0.00060 0.00086
Pb2 -0.00048 -0.00132 -0.00070
Pb3 0.00150 -0.00199 -0.00080
Pb4 0.00147 0.00157 0.00209

O5 moved by 0.00027 0.01500 -0.00008
C1 -0.00143 -0.00073 -0.00146
C2 0.05512 0.20654 -0.12546
C3 0.00224 0.00337 0.00122
C4 0.00058 -0.00630 -0.00487
O1 0.02780 0.12597 -0.10386
O2 0.00032 0.00039 -0.00024
O3 0.00434 -0.04096 -0.02016
O4 -0.00056 -0.00104 -0.00219
O5 -0.09143 -0.30429 0.23471
O6 -0.00114 0.00250 -0.00008
O7 0.00170 -0.00242 -0.00357
O8 0.00346 0.01369 0.00095
O9 0.00079 0.00590 0.00599
O10 -0.00149 0.00018 -0.00149
O11 0.00051 0.00303 0.00164
O12 -0.00010 0.00269 0.00067
O13 0.00026 0.00288 0.00244
O14 -0.00090 -0.00536 0.00091
O15 0.00689 0.00322 -0.00478
O16 0.00507 0.02916 -0.00402
Sn1 0.00115 -0.01399 -0.00388
Sn2 -0.00729 -0.01027 -0.00295
Sn3 -0.00143 0.00126 -0.00049
Sn4 0.00030 0.00470 0.00676
Sn5 0.00066 0.00127 -0.00265
Sn6 0.00076 0.00012 -0.00097
Sn7 0.00083 -0.00051 -0.00080
Sn8 0.00147 0.00022 -0.00026
Sn9 -0.00039 -0.00022 0.00136
Sn10 0.00094 0.00033 -0.00100
Sn11 -0.00134 -0.00015 0.00151
Sn12 -0.00246 -0.00060 -0.00414
Sn13 -0.00021 -0.01208 0.00377
Sn14 -0.00030 -0.00949 0.02205
Sn15 -0.00118 -0.00108 0.00355
Sn16 -0.00067 0.00098 -0.00006
Sn17 0.00177 -0.00125 -0.00043
Sn18 -0.00118 -0.00177 0.00048
Sn19 -0.00153 0.00122 -0.00008
Sn20 -0.00287 0.00115 -0.00068
Pb1 -0.00077 0.00061 -0.00227
Pb2 0.00003 -0.00116 0.00015
Pb3 0.00139 -0.00049 -0.00010
Pb4 0.00032 0.00277 0.00467

O5 moved by -0.00027 -0.01500 0.00008
C1 0.00069 0.00536 0.00046
C2 -0.06622 -0.20991 0.14857
C3 0.00111 -0.00125 -0.00018
C4 0.00078 0.00205 0.00009
O1 -0.02706 -0.12900 0.10430
O2 -0.00019 -0.00283 -0.00220
O3 -0.00152 0.04088 0.01282
O4 -0.00081 0.00103 -0.00004
O5 0.09586 0.30868 -0.24892
O6 0.00014 -0.00439 0.00055
O7 -0.00181 -0.00097 -0.00247
O8 -0.00346 -0.01608 -0.00085
O9 -0.00020 -0.00150 -0.00368
O10 0.00105 0.00155 0.00011
O11 -0.00065 -0.00208 -0.00332
O12 0.00000 -0.00378 0.00049
O13 0.00038 -0.00317 0.00259
O14 -0.00021 0.00258 -0.00013
O15 -0.00710 -0.00289 0.00070
O16 -0.00669 -0.02732 0.00401
Sn1 -0.00145 0.01283 0.00443
Sn2 0.00815 0.00886 0.00549
Sn3 -0.00007 -0.00127 0.00192
Sn4 0.00072 -0.00405 -0.00579
Sn5 0.00057 -0.00022 -0.00268
Sn6 0.00083 -0.00008 -0.00052
Sn7 0.00084 -0.00047 -0.00022
Sn8 0.00080 0.00067 -0.00070
Sn9 -0.00050 -0.00034 0.00139
Sn10 0.00169 0.00062 -0.00151
Sn11 -0.00116 -0.00028 0.00175
Sn12 0.00549 0.00188 0.00278
Sn13 0.00171 0.01437 -0.00135
Sn14 -0.00094 0.00976 -0.02050
Sn15 0.00245 0.00114 -0.00190
Sn16 -0.00127 0.00131 0.00073
Sn17 0.00149 -0.00084 -0.00094
Sn18 -0.00099 -0.00186 0.00036
Sn19 -0.00169 0.00112 0.00065
Sn20 -0.00241 0.00076 0.00041
Pb1 -0.00059 0.00022 0.00163
Pb2 -0.00068 -0.00128 -0.00071
Pb3 0.00140 -0.00170 0.00006
Pb4 0.00152 0.00189 0.00220

O5 moved by 0.00062 0.00335 0.01461
C1 -0.00026 0.00102 -0.00147
C2 -0.09404 -0.11005 0.34645
C3 0.00144 0.00610 0.00126
C4 0.00066 -0.00026 -0.00196
O1 -0.00723 -0.05101 -0.00697
O2 -0.00022 0.00029 -0.00190
O3 -0.07486 -0.00946 0.12337
O4 -0.00100 -0.00060 0.00179
O5 0.16282 0.16567 -0.45624
O6 0.00007 -0.00186 -0.00057
O7 -0.00249 0.00057 -0.00035
O8 -0.00034 -0.00637 -0.00042
O9 -0.00060 0.00012 -0.00177
O10 0.00076 -0.00138 0.00021
O11 -0.00020 -0.00042 -0.00158
O12 -0.00017 -0.00110 0.00198
O13 0.00010 -0.00129 0.00268
O14 0.00786 -0.00551 0.00454
O15 -0.00296 -0.00173 -0.00085
O16 -0.00100 -0.00399 -0.00260
Sn1 -0.00099 0.00270 0.00233
Sn2 0.00370 0.00371 0.00416
Sn3 0.00069 -0.00221 -0.00045
Sn4 -0.00333 -0.01045 -0.01908
Sn5 0.00112 0.00020 -0.00309
Sn6 0.00075 0.00002 -0.00058
Sn7 0.00119 -0.00015 0.00036
Sn8 0.00123 0.00069 0.00079
Sn9 -0.00035 -0.00008 0.00141
Sn10 0.00141 0.00060 -0.00112
Sn11 -0.00107 0.00023 0.00176
Sn12 0.01413 0.00868 0.01146
Sn13 -0.00193 0.01036 0.00878
Sn14 -0.00239 0.00807 -0.00737
Sn15 0.00131 0.00166 -0.00300
Sn16 -0.00116 0.00200 0.00160
Sn17 0.00170 -0.00105 -0.00061
Sn18 -0.00136 -0.00159 0.00060
Sn19 -0.00152 0.00132 0.00018
Sn20 -0.00256 0.00060 -0.00012
Pb1 -0.00117 -0.00226 -0.00405
Pb2 -0.00027 -0.00134 -0.00107
Pb3 0.00141 -0.00165 0.00039
Pb4 0.00109 0.00120 0.00098

O5 moved by -0.00062 -0.00335 -0.01461
C1 -0.00052 0.00352 0.00052
C2 0.07790 0.09465 -0.31757
C3 0.00196 -0.00383 -0.00018
C4 0.00067 -0.00406 -0.00270
O1 0.00892 0.05175 0.00290
O2 0.00037 -0.00264 -0.00054
O3 0.07391 0.00840 -0.12544
O4 -0.00042 0.00054 -0.00400
O5 -0.15031 -0.15050 0.43561
O6 -0.00106 0.00005 0.00093
O7 0.00232 -0.00389 -0.00564
O8 0.00024 0.00369 0.00052
O9 0.00122 0.00433 0.00407
O10 -0.00121 0.00305 -0.00161
O11 0.00006 0.00139 -0.00016
O12 0.00009 0.00003 -0.00084
O13 0.00058 0.00100 0.00228
O14 -0.00872 0.00266 -0.00356
O15 0.00286 0.00208 -0.00333
O16 -0.00098 0.00474 0.00277
Sn1 0.00073 -0.00380 -0.00179
Sn2 -0.00298 -0.00508 -0.00162
Sn3 -0.00214 0.00215 0.00189
Sn4 0.00422 0.01079 0.01967
Sn5 0.00011 0.00082 -0.00226
Sn6 0.00084 0.00002 -0.00091
Sn7 0.00047 -0.00085 -0.00139
Sn8 0.00104 0.00020 -0.00178
Sn9 -0.00053 -0.00048 0.00135
Sn10 0.00123 0.00036 -0.00142
Sn11 -0.00142 -0.00067 0.00150
Sn12 -0.01126 -0.00774 -0.01306
Sn13 0.00367 -0.00798 -0.00649
Sn14 0.00112 -0.00770 0.00918
Sn15 -0.00007 -0.00156 0.00468
Sn16 -0.00080 0.00028 -0.00095
Sn17 0.00155 -0.00104 -0.00076
Sn18 -0.00080 -0.00204 0.00025
Sn19 -0.00169 0.00102 0.00040
Sn20 -0.00272 0.00131 -0.00013
Pb1 -0.00017 0.00322 0.00357
Pb2 -0.00039 -0.00111 0.00051
Pb3 0.00137 -0.00053 -0.00044
Pb4 0.00076 0.00343 0.00586

O6 moved by 0.01500 0.00002 -0.00016
C1 0.13713 0.06057 -0.07351
C2 -0.00182 -0.00013 0.00306
C3 0.00300 -0.00303 0.00064
C4 -0.00097 0.00431 0.00223
O1 0.00038 0.00111 -0.00158
O2 -0.01628 0.04176 -0.00827
O3 0.00079 0.00031 -0.00101
O4 0.00054 0.00197 -0.00016
O5 -0.00147 -0.00175 0.00119
O6 -0.15622 -0.10357 0.14607
O7 0.00219 -0.00248 -0.00287
O8 0.00341 -0.00137 0.01195
O9 -0.00060 -0.00017 0.00106
O10 0.00357 0.00862 -0.00015
O11 0.01007 -0.00332 -0.00023
O12 -0.00568 0.01906 -0.06697
O13 0.00279 0.00015 0.00053
O14 -0.00159 -0.00016 0.00014
O15 0.01147 -0.00477 -0.00700
O16 -0.00289 -0.00396 -0.00087
Sn1 0.00810 0.00144 0.00494
Sn2 -0.00305 -0.00153 0.00020
Sn3 -0.00123 0.00139 -0.00123
Sn4 -0.00374 -0.00437 0.00264
Sn5 0.00054 0.00067 -0.00273
Sn6 0.00069 0.00015 -0.00130
Sn7 0.00095 -0.00057 -0.00093
Sn8 0.00100 0.00043 -0.00067
Sn9 -0.00031 -0.00034 0.00137
Sn10 0.00105 0.00071 -0.00104
Sn11 -0.00117 -0.00008 0.00147
Sn12 0.00126 0.00234 0.00029
Sn13 0.00174 0.00025 -0.00076
Sn14 0.01710 -0.01080 -0.01319
Sn15 -0.00547 -0.00291 0.00012
Sn16 -0.00095 0.00116 0.00026
Sn17 0.00177 -0.00098 -0.00069
Sn18 -0.00116 -0.00185 0.00001
Sn19 -0.00158 0.00114 -0.00009
Sn20 -0.00258 0.00085 -0.00057
Pb1 -0.00033 0.00022 0.00007
Pb2 0.00050 -0.00136 0.00030
Pb3 0.00127 -0.00129 0.00015
Pb4 -0.00222 0.00217 0.00698

O6 moved by -0.01500 -0.00002 0.00016
C1 -0.13770 -0.05934 0.07572
C2 -0.00318 0.00155 0.00636
C3 0.00035 0.00525 0.00038
C4 0.00237 -0.00848 -0.00690
O1 0.00120 -0.00061 -0.00140
O2 0.01708 -0.04384 0.00573
O3 0.00129 -0.00060 -0.00449
O4 -0.00188 -0.00197 -0.00201
O5 -0.00002 -0.00051 -0.00033
O6 0.15318 0.10435 -0.14976
O7 -0.00226 -0.00088 -0.00315
O8 -0.00355 -0.00116 -0.01208
O9 0.00119 0.00453 0.00122
O10 -0.00388 -0.00675 -0.00122
O11 -0.00989 0.00416 -0.00142
O12 0.00659 -0.02033 0.06860
O13 -0.00199 -0.00047 0.00442
O14 0.00060 -0.00265 0.00073
O15 -0.01197 0.00535 0.00299
O16 0.00093 0.00487 0.00098
Sn1 -0.00838 -0.00246 -0.00397
Sn2 0.00379 0.00008 0.00238
Sn3 -0.00029 -0.00141 0.00260
Sn4 0.00467 0.00474 -0.00189
Sn5 0.00069 0.00036 -0.00262
Sn6 0.00090 -0.00011 -0.00019
Sn7 0.00072 -0.00042 -0.00010
Sn8 0.00128 0.00045 -0.00030
Sn9 -0.00057 -0.00022 0.00139
Sn10 0.00158 0.00026 -0.00148
Sn11 -0.00132 -0.00035 0.00179
Sn12 0.00147 -0.00132 -0.00139
Sn13 0.00003 0.00184 0.00318
Sn14 -0.01824 0.01151 0.01489
Sn15 0.00666 0.00295 0.00142
Sn16 -0.00100 0.00113 0.00042
Sn17 0.00150 -0.00112 -0.00067
Sn18 -0.00101 -0.00178 0.00083
Sn19 -0.00163 0.00119 0.00067
Sn20 -0.00270 0.00106 0.00030
Pb1 -0.00100 0.00066 -0.00062
Pb2 -0.00116 -0.00109 -0.00088
Pb3 0.00151 -0.00090 -0.00020
Pb4 0.00403 0.00248 -0.00008

O6 moved by 0.00027 0.01500 -0.00008
C1 0.04774 0.21657 -0.08072
C2 -0.00189 -0.00780 0.00294
C3 0.00290 -0.00456 0.00117
C4 0.00234 0.00190 -0.00374
O1 -0.00150 0.01485 0.00038
O2 0.05241 0.15928 -0.04726
O3 0.00047 0.00765 -0.00040
O4 0.00008 0.00301 0.00050
O5 0.00060 0.00232 -0.00142
O6 -0.09938 -0.40229 0.14331
O7 0.00452 -0.00123 -0.00661
O8 -0.00145 -0.00659 -0.00056
O9 -0.00090 0.00044 0.00106
O10 0.00199 0.00914 0.00008
O11 -0.00153 -0.00149 -0.00145
O12 0.02361 -0.02441 -0.05497
O13 -0.00043 -0.00215 0.00344
O14 -0.00128 0.00145 -0.00084
O15 -0.01047 -0.00158 -0.00054
O16 -0.00189 0.00334 0.01081
Sn1 -0.00017 0.01781 0.00428
Sn2 0.00310 0.00004 0.00483
Sn3 -0.00155 -0.00208 0.00065
Sn4 -0.00533 -0.02469 0.01618
Sn5 0.00021 0.00034 -0.00243
Sn6 0.00093 0.00012 -0.00119
Sn7 0.00101 -0.00036 -0.00048
Sn8 0.00085 0.00069 -0.00039
Sn9 -0.00062 -0.00033 0.00084
Sn10 0.00124 0.00073 -0.00129
Sn11 -0.00142 -0.00013 0.00236
Sn12 0.00284 -0.00303 -0.00137
Sn13 -0.00331 0.00193 -0.00627
Sn14 -0.01088 0.03768 0.01147
Sn15 0.00228 0.00254 -0.00330
Sn16 -0.00094 0.00156 0.00035
Sn17 0.00163 -0.00077 -0.00109
Sn18 -0.00101 -0.00178 -0.00004
Sn19 -0.00151 0.00113 -0.00010
Sn20 -0.00258 0.00065 -0.00054
Pb1 -0.00037 0.00033 0.00086
Pb2 0.00071 -0.00141 0.00109
Pb3 0.00148 -0.00150 0.00024
Pb4 -0.00254 0.00269 0.01001

O6 moved by -0.00027 -0.01500 0.00008
C1 -0.05841 -0.22792 0.09745
C2 -0.00321 0.00919 0.00656
C3 0.00045 0.00680 -0.00014
C4 -0.00097 -0.00630 -0.00097
O1 0.00294 -0.01384 -0.00354
O2 -0.05435 -0.16700 0.04638
O3 0.00160 -0.00793 -0.00524
O4 -0.00143 -0.00301 -0.00265
O5 -0.00204 -0.00448 0.00218
O6 0.11168 0.41624 -0.16338
O7 -0.00475 -0.00208 0.00067
O8 0.00171 0.00408 0.00086
O9 0.00151 0.00402 0.00122
O10 -0.00222 -0.00726 -0.00144
O11 0.00131 0.00249 -0.00028
O12 -0.02345 0.02427 0.05560
O13 0.00105 0.00187 0.00155
O14 0.00032 -0.00426 0.00170
O15 0.01019 0.00186 -0.00367
O16 -0.00004 -0.00238 -0.01076
Sn1 -0.00012 -0.01850 -0.00397
Sn2 -0.00233 -0.00131 -0.00221
Sn3 0.00007 0.00199 0.00078
Sn4 0.00636 0.02516 -0.01572
Sn5 0.00102 0.00068 -0.00291
Sn6 0.00067 -0.00008 -0.00028
Sn7 0.00065 -0.00063 -0.00053
Sn8 0.00143 0.00019 -0.00057
Sn9 -0.00028 -0.00023 0.00190
Sn10 0.00139 0.00024 -0.00124
Sn11 -0.00107 -0.00031 0.00088
Sn12 -0.00013 0.00397 0.00027
Sn13 0.00509 -0.00003 0.00879
Sn14 0.00803 -0.03394 -0.00767
Sn15 -0.00102 -0.00239 0.00492
Sn16 -0.00101 0.00074 0.00033
Sn17 0.00163 -0.00131 -0.00027
Sn18 -0.00116 -0.00183 0.00089
Sn19 -0.00170 0.00120 0.00069
Sn20 -0.00270 0.00126 0.00027
Pb1 -0.00096 0.00057 -0.00142
Pb2 -0.00137 -0.00105 -0.00165
Pb3 0.00129 -0.00067 -0.00029
Pb4 0.00435 0.00193 -0.00316

O6 moved by 0.00062 0.00335 0.01461
C1 -0.04923 -0.04045 0.20451
C2 -0.00478 0.00463 0.01010
C3 0.00174 0.00239 0.00067
C4 0.00198 -0.00354 0.00266
O1 0.00267 -0.00763 -0.00249
O2 0.00580 0.01381 -0.03696
O3 0.00161 0.00039 -0.00761
O4 -0.00139 -0.00076 -0.00145
O5 0.00006 -0.00073 -0.00063
O6 0.11330 0.05146 -0.37758
O7 -0.00307 -0.00280 -0.00241
O8 0.01702 0.00083 0.01278
O9 0.00006 0.00250 -0.00024
O10 -0.00169 0.00001 -0.00144
O11 0.00136 -0.00067 -0.00336
O12 -0.07304 -0.05807 0.13606
O13 -0.00008 0.00074 0.00079
O14 0.00000 -0.00130 -0.00067
O15 -0.00266 -0.00236 -0.00789
O16 -0.00154 0.01265 0.00548
Sn1 -0.00027 0.00173 0.02096
Sn2 -0.00335 0.00386 0.00538
Sn3 0.00023 0.00013 0.00190
Sn4 0.00124 0.00232 0.00168
Sn5 0.00057 0.00020 -0.00259
Sn6 0.00101 -0.00038 0.00011
Sn7 0.00052 -0.00017 0.00017
Sn8 0.00136 0.00058 0.00046
Sn9 -0.00077 -0.00029 0.00110
Sn10 0.00155 0.00043 -0.00141
Sn11 -0.00142 -0.00012 0.00231
Sn12 0.00425 -0.00328 0.00019
Sn13 -0.00267 -0.00626 0.00144
Sn14 -0.01413 0.02681 0.04420
Sn15 0.00253 -0.00017 0.00066
Sn16 -0.00116 0.00153 0.00047
Sn17 0.00138 -0.00099 -0.00063
Sn18 -0.00093 -0.00171 0.00177
Sn19 -0.00173 0.00113 0.00127
Sn20 -0.00278 0.00129 0.00088
Pb1 -0.00106 0.00095 -0.00103
Pb2 -0.00217 -0.00089 -0.00185
Pb3 0.00146 -0.00068 -0.00061
Pb4 0.00825 0.00287 -0.00728

O6 moved by -0.00062 -0.00335 -0.01461
C1 0.04469 0.03757 -0.20114
C2 -0.00022 -0.00322 -0.00072
C3 0.00157 -0.00009 0.00036
C4 -0.00065 -0.00067 -0.00755
O1 -0.00111 0.00824 -0.00049
O2 -0.00516 -0.01441 0.03417
O3 0.00046 -0.00064 0.00214
O4 0.00004 0.00073 -0.00074
O5 -0.00156 -0.00156 0.00151
O6 -0.10769 -0.04741 0.37354
O7 0.00299 -0.00059 -0.00365
O8 -0.01765 -0.00337 -0.01309
O9 0.00054 0.00189 0.00256
O10 0.00123 0.00165 0.00010
O11 -0.00152 0.00164 0.00168
O12 0.07050 0.05473 -0.13135
O13 0.00082 -0.00108 0.00425
O14 -0.00097 -0.00154 0.00157
O15 0.00273 0.00264 0.00379
O16 -0.00037 -0.01221 -0.00561
Sn1 0.00063 -0.00252 -0.02351
Sn2 0.00416 -0.00533 -0.00297
Sn3 -0.00172 -0.00019 -0.00049
Sn4 -0.00041 -0.00212 -0.00076
Sn5 0.00066 0.00082 -0.00275
Sn6 0.00058 0.00043 -0.00161
Sn7 0.00115 -0.00082 -0.00120
Sn8 0.00091 0.00031 -0.00144
Sn9 -0.00011 -0.00028 0.00166
Sn10 0.00106 0.00055 -0.00109
Sn11 -0.00107 -0.00032 0.00096
Sn12 -0.00158 0.00436 -0.00139
Sn13 0.00449 0.00842 0.00088
Sn14 0.01178 -0.02409 -0.04193
Sn15 -0.00130 0.00026 0.00105
Sn16 -0.00079 0.00076 0.00021
Sn17 0.00189 -0.00110 -0.00073
Sn18 -0.00125 -0.00191 -0.00093
Sn19 -0.00148 0.00121 -0.00070
Sn20 -0.00250 0.00062 -0.00115
Pb1 -0.00025 -0.00008 0.00050
Pb2 0.00150 -0.00156 0.00129
Pb3 0.00131 -0.00152 0.00058
Pb4 -0.00634 0.00180 0.01406

O7 moved by 0.01500 0.00002 -0.00016
C1 -0.00443 -0.00951 -0.00135
C2 -0.00899 0.00398 0.01233
C3 -0.00821 -0.00105 -0.00544
C4 0.00271 0.00642 -0.00799
O1 0.00191 -0.00241 -0.00305
O2 0.01170 0.00825 -0.00581
O3 0.00087 -0.00462 -0.01321
O4 0.00646 0.00695 0.00477
O5 0.00220 0.00057 -0.00260
O6 0.00168 0.00375 -0.00410
O7 -0.30908 0.02766 0.00477
O8 -0.00036 -0.00087 -0.00039
O9 0.00333 -0.00373 0.00942
O10 0.00304 0.00481 -0.00014
O11 0.00289 -0.00603 0.00144
O12 0.00297 0.00364 0.00317
O13 -0.00183 -0.00543 0.00797
O14 0.00708 -0.00048 0.00212
O15 -0.00440 -0.00041 -0.00332
O16 0.00029 -0.00036 -0.00063
Sn1 -0.00199 -0.00019 0.00241
Sn2 0.00309 0.00100 0.00138
Sn3 0.15419 0.02026 0.00364
Sn4 0.12738 -0.05641 -0.01296
Sn5 0.00045 0.00035 -0.00233
Sn6 0.00129 0.00043 -0.00131
Sn7 0.00030 -0.00038 -0.00075
Sn8 0.00061 0.00022 0.00110
Sn9 -0.00071 -0.00035 0.00115
Sn10 0.00131 0.00073 -0.00226
Sn11 -0.00036 0.00019 0.00130
Sn12 -0.00271 -0.00105 -0.00331
Sn13 0.00251 -0.00012 0.00349
Sn14 0.00094 0.00062 0.00428
Sn15 0.00309 0.00114 0.00236
Sn16 -0.00077 0.00081 0.00044
Sn17 0.00116 -0.00167 -0.00129
Sn18 -0.00115 -0.00152 0.00128
Sn19 -0.00276 0.00046 -0.00049
Sn20 -0.00235 0.00194 0.00007
Pb1 -0.00075 0.00092 -0.00074
Pb2 -0.00077 0.00092 0.00295
Pb3 0.00131 -0.00100 0.00042
Pb4 0.00686 0.00159 0.00109

O7 moved by -0.01500 -0.00002 0.00016
C1 0.00365 0.01386 0.00033
C2 0.00389 -0.00247 -0.00283
C3 0.01157 0.00344 0.00643
C4 -0.00142 -0.01076 0.00331
O1 -0.00029 0.00284 0.00009
O2 -0.01129 -0.01038 0.00308
O3 0.00121 0.00424 0.00747
O4 -0.00786 -0.00723 -0.00703
O5 -0.00366 -0.00281 0.00341
O6 -0.00266 -0.00547 0.00444
O7 0.31401 -0.02265 -0.00662
O8 0.00032 -0.00166 0.00046
O9 -0.00283 0.00823 -0.00737
O10 -0.00351 -0.00322 -0.00120
O11 -0.00308 0.00718 -0.00323
O12 -0.00301 -0.00456 -0.00199
O13 0.00252 0.00520 -0.00306
O14 -0.00799 -0.00244 -0.00137
O15 0.00424 0.00075 -0.00083
O16 -0.00224 0.00128 0.00068
Sn1 0.00169 -0.00092 -0.00181
Sn2 -0.00232 -0.00240 0.00119
Sn3 -0.17153 -0.02324 -0.00338
Sn4 -0.11574 0.05123 0.01164
Sn5 0.00078 0.00067 -0.00305
Sn6 0.00030 -0.00038 -0.00018
Sn7 0.00138 -0.00059 -0.00025
Sn8 0.00168 0.00067 -0.00205
Sn9 -0.00018 -0.00019 0.00156
Sn10 0.00131 0.00023 -0.00027
Sn11 -0.00213 -0.00064 0.00198
Sn12 0.00544 0.00205 0.00227
Sn13 -0.00068 0.00218 -0.00099
Sn14 -0.00215 -0.00024 -0.00263
Sn15 -0.00187 -0.00105 -0.00079
Sn16 -0.00120 0.00149 0.00022
Sn17 0.00210 -0.00048 -0.00011
Sn18 -0.00102 -0.00212 -0.00048
Sn19 -0.00045 0.00188 0.00108
Sn20 -0.00294 -0.00005 -0.00036
Pb1 -0.00055 -0.00002 0.00019
Pb2 0.00008 -0.00343 -0.00358
Pb3 0.00146 -0.00119 -0.00044
Pb4 -0.00499 0.00317 0.00595

O7 moved by 0.00027 0.01500 -0.00008
C1 -0.00260 0.00443 0.00529
C2 -0.00011 -0.00255 -0.00011
C3 -0.00243 -0.00073 -0.00263
C4 0.00181 0.00232 0.00427
O1 0.00035 0.00277 -0.00119
O2 0.00591 -0.00669 -0.00129
O3 -0.00232 0.00366 0.00190
O4 0.01118 0.00385 0.00095
O5 -0.00157 -0.00179 0.00284
O6 -0.00128 -0.00037 -0.00110
O7 0.01821 -0.07252 -0.02083
O8 -0.00033 -0.00127 0.00049
O9 -0.00123 -0.00111 0.00227
O10 0.00104 0.00544 0.00009
O11 -0.00713 0.00247 -0.00529
O12 0.00397 0.00179 -0.00120
O13 0.00110 -0.00037 0.00111
O14 -0.00072 -0.00125 0.00312
O15 0.00061 0.00159 -0.00190
O16 -0.00058 -0.00034 0.00050
Sn1 0.00012 -0.00053 0.00000
Sn2 0.00022 -0.00200 0.00112
Sn3 0.02634 0.01904 0.00440
Sn4 -0.05289 0.03907 0.00866
Sn5 0.00052 0.00074 -0.00258
Sn6 0.00030 0.00027 -0.00049
Sn7 0.00022 -0.00127 -0.00170
Sn8 0.00153 0.00058 0.00065
Sn9 -0.00091 -0.00067 0.00249
Sn10 0.00152 0.00124 -0.00170
Sn11 -0.00059 0.00051 0.00121
Sn12 0.00162 0.00228 -0.00215
Sn13 0.00055 0.00276 0.00037
Sn14 -0.00117 -0.00337 0.00127
Sn15 0.00144 -0.00495 0.00167
Sn16 -0.00115 0.00266 0.00146
Sn17 0.00307 0.00105 -0.00041
Sn18 -0.00107 -0.00216 0.00238
Sn19 -0.00163 0.00092 0.00033
Sn20 -0.00277 0.00151 0.00086
Pb1 -0.00142 0.00054 -0.00081
Pb2 -0.00113 -0.00077 0.00114
Pb3 0.00196 -0.00111 -0.00036
Pb4 0.00147 0.00432 -0.00522

O7 moved by -0.00027 -0.01500 0.00008
C1 0.00182 0.00023 -0.00615
C2 -0.00491 0.00403 0.00954
C3 0.00581 0.00298 0.00369
C4 -0.00046 -0.00642 -0.00890
O1 0.00127 -0.00231 -0.00177
O2 -0.00581 0.00428 -0.00120
O3 0.00449 -0.00401 -0.00748
O4 -0.01277 -0.00405 -0.00327
O5 0.00010 -0.00047 -0.00200
O6 0.00027 -0.00145 0.00148
O7 -0.02049 0.06818 0.01489
O8 0.00029 -0.00124 -0.00039
O9 0.00188 0.00542 0.00008
O10 -0.00150 -0.00380 -0.00148
O11 0.00684 -0.00145 0.00341
O12 -0.00394 -0.00280 0.00229
O13 -0.00044 0.00004 0.00388
O14 -0.00029 -0.00154 -0.00224
O15 -0.00074 -0.00124 -0.00224
O16 -0.00134 0.00125 -0.00039
Sn1 -0.00042 -0.00057 0.00053
Sn2 0.00057 0.00061 0.00142
Sn3 -0.02742 -0.01852 -0.00290
Sn4 0.05575 -0.03860 -0.00827
Sn5 0.00070 0.00027 -0.00277
Sn6 0.00129 -0.00022 -0.00100
Sn7 0.00144 0.00028 0.00067
Sn8 0.00076 0.00031 -0.00160
Sn9 0.00003 0.00011 0.00028
Sn10 0.00112 -0.00027 -0.00083
Sn11 -0.00195 -0.00093 0.00202
Sn12 0.00108 -0.00128 0.00098
Sn13 0.00123 -0.00069 0.00206
Sn14 -0.00011 0.00371 0.00035
Sn15 -0.00018 0.00503 -0.00002
Sn16 -0.00080 -0.00036 -0.00076
Sn17 0.00022 -0.00315 -0.00096
Sn18 -0.00109 -0.00148 -0.00151
Sn19 -0.00159 0.00142 0.00025
Sn20 -0.00250 0.00039 -0.00114
Pb1 0.00008 0.00035 0.00025
Pb2 0.00046 -0.00167 -0.00167
Pb3 0.00083 -0.00108 0.00031
Pb4 0.00044 0.00071 0.01245

O7 moved by 0.00062 0.00335 0.01461
C1 0.00022 0.01253 0.00383
C2 0.00028 -0.00171 -0.00177
C3 -0.00474 0.00004 -0.00440
C4 0.00165 0.00696 -0.00572
O1 0.00006 0.00327 -0.00049
O2 -0.00668 -0.00715 -0.00040
O3 -0.00671 0.00411 0.00299
O4 0.01059 0.00531 0.00092
O5 -0.00177 -0.00172 0.00365
O6 -0.00044 -0.00418 0.00119
O7 -0.00255 -0.03475 -0.04925
O8 -0.00018 -0.00061 0.00098
O9 0.00886 -0.00260 0.00507
O10 0.00108 0.00486 -0.00012
O11 0.00108 -0.00281 -0.00187
O12 0.00048 -0.00251 -0.00277
O13 -0.00126 -0.00350 0.00607
O14 0.00093 -0.00271 0.00262
O15 0.00053 -0.00038 -0.00189
O16 -0.00010 -0.00020 0.00216
Sn1 -0.00020 -0.00028 -0.00254
Sn2 0.00104 -0.00006 -0.00101
Sn3 0.00011 0.00674 0.01544
Sn4 -0.00457 0.00834 0.01407
Sn5 -0.00003 0.00060 -0.00103
Sn6 0.00028 -0.00018 -0.00008
Sn7 0.00030 -0.00116 -0.00199
Sn8 0.00156 0.00041 0.00104
Sn9 -0.00088 -0.00038 0.00279
Sn10 0.00207 0.00106 -0.00155
Sn11 -0.00127 -0.00061 0.00300
Sn12 0.00051 0.00064 -0.00547
Sn13 0.00054 0.00220 -0.00425
Sn14 -0.00069 -0.00013 0.00238
Sn15 0.00124 0.00018 0.00549
Sn16 -0.00039 0.00136 0.00181
Sn17 0.00269 0.00202 0.00148
Sn18 -0.00131 -0.00137 0.00194
Sn19 -0.00158 0.00099 0.00030
Sn20 -0.00238 0.00216 0.00163
Pb1 -0.00192 0.00008 -0.00214
Pb2 -0.00131 -0.00081 0.00193
Pb3 0.00225 -0.00123 -0.00145
Pb4 0.00261 0.00718 0.00727

O7 moved by -0.00062 -0.00335 -0.01461
C1 -0.00096 -0.00787 -0.00478
C2 -0.00532 0.00317 0.01122
C3 0.00810 0.00220 0.00546
C4 -0.00031 -0.01130 0.00089
O1 0.00157 -0.00285 -0.00248
O2 0.00688 0.00473 -0.00200
O3 0.00894 -0.00455 -0.00869
O4 -0.01202 -0.00548 -0.00309
O5 0.00030 -0.00054 -0.00282
O6 -0.00057 0.00234 -0.00077
O7 0.00173 0.03029 0.04178
O8 0.00014 -0.00190 -0.00087
O9 -0.00842 0.00709 -0.00286
O10 -0.00153 -0.00317 -0.00128
O11 -0.00119 0.00373 0.00023
O12 -0.00058 0.00140 0.00390
O13 0.00191 0.00319 -0.00104
O14 -0.00194 -0.00008 -0.00169
O15 -0.00064 0.00071 -0.00223
O16 -0.00183 0.00111 -0.00205
Sn1 -0.00009 -0.00081 0.00305
Sn2 -0.00026 -0.00133 0.00353
Sn3 -0.00087 -0.00658 -0.01370
Sn4 0.00533 -0.00765 -0.01301
Sn5 0.00124 0.00043 -0.00435
Sn6 0.00129 0.00021 -0.00139
Sn7 0.00136 0.00017 0.00093
Sn8 0.00075 0.00048 -0.00193
Sn9 0.00000 -0.00017 -0.00001
Sn10 0.00057 -0.00008 -0.00099
Sn11 -0.00123 0.00020 0.00026
Sn12 0.00221 0.00038 0.00430
Sn13 0.00121 -0.00016 0.00672
Sn14 -0.00059 0.00050 -0.00078
Sn15 0.00001 -0.00006 -0.00380
Sn16 -0.00155 0.00096 -0.00110
Sn17 0.00062 -0.00408 -0.00282
Sn18 -0.00086 -0.00228 -0.00111
Sn19 -0.00164 0.00133 0.00028
Sn20 -0.00292 -0.00024 -0.00189
Pb1 0.00056 0.00080 0.00157
Pb2 0.00063 -0.00163 -0.00243
Pb3 0.00054 -0.00097 0.00139
Pb4 -0.00059 -0.00167 0.00036

O8 moved by 0.01500 0.00002 -0.00016
C1 0.00524 0.01096 -0.00754
C2 -0.00257 -0.00085 0.00610
C3 -0.00013 0.00472 0.00073
C4 0.00332 -0.00756 0.00262
O1 -0.00161 0.00288 -0.00262
O2 -0.00084 -0.00495 -0.00024
O3 -0.00061 0.00089 -0.00447
O4 0.00020 -0.00084 -0.00196
O5 -0.00529 0.00245 -0.00052
O6 0.00305 -0.00246 0.01825
O7 -0.00040 -0.00199 -0.00308
O8 -0.22429 0.04749 0.02042
O9 0.00058 0.00475 0.00053
O10 0.00211 -0.00065 -0.00305
O11 -0.00026 0.00155 -0.00219
O12 -0.00329 -0.00053 0.00566
O13 0.02060 0.00301 -0.00093
O14 -0.00021 -0.00287 0.00204
O15 -0.00394 -0.00025 -0.01720
O16 0.01687 -0.03071 -0.00050
Sn1 0.10128 0.01887 -0.01117
Sn2 0.06469 -0.05989 -0.00625
Sn3 -0.00118 0.00059 0.00150
Sn4 0.00132 0.00206 0.00083
Sn5 0.00042 -0.00067 -0.00214
Sn6 0.00082 0.00049 -0.00095
Sn7 0.00116 -0.00076 -0.00006
Sn8 0.00111 0.00078 -0.00046
Sn9 -0.00056 -0.00043 0.00201
Sn10 0.00055 0.00088 0.00011
Sn11 -0.00096 -0.00019 0.00177
Sn12 -0.00254 0.00795 -0.00256
Sn13 0.02492 0.00972 -0.00036
Sn14 0.00580 -0.00406 0.00042
Sn15 -0.00246 -0.00084 0.00534
Sn16 -0.00119 0.00126 0.00011
Sn17 0.00195 -0.00122 -0.00115
Sn18 -0.00116 -0.00161 -0.00001
Sn19 -0.00125 0.00089 -0.00003
Sn20 -0.00237 0.00064 -0.00039
Pb1 0.00028 0.00012 -0.00097
Pb2 -0.00082 -0.00122 -0.00052
Pb3 0.00021 -0.00110 -0.00068
Pb4 0.00147 0.00266 0.00344

O8 moved by -0.01500 -0.00002 0.00016
C1 -0.00592 -0.00629 0.00659
C2 -0.00247 0.00222 0.00341
C3 0.00344 -0.00242 0.00029
C4 -0.00202 0.00346 -0.00756
O1 0.00327 -0.00234 -0.00033
O2 0.00098 0.00253 -0.00219
O3 0.00267 -0.00115 -0.00113
O4 -0.00155 0.00081 -0.00023
O5 0.00370 -0.00464 0.00133
O6 -0.00403 0.00063 -0.01748
O7 0.00027 -0.00136 -0.00291
O8 0.21640 -0.05553 -0.02205
O9 0.00004 -0.00046 0.00177
O10 -0.00254 0.00232 0.00167
O11 0.00013 -0.00056 0.00062
O12 0.00316 -0.00058 -0.00444
O13 -0.02041 -0.00342 0.00625
O14 -0.00076 0.00004 -0.00116
O15 0.00385 0.00059 0.01307
O16 -0.01824 0.03094 0.00062
Sn1 -0.09081 -0.01852 0.01105
Sn2 -0.06719 0.06281 0.01030
Sn3 -0.00032 -0.00062 -0.00011
Sn4 -0.00035 -0.00158 -0.00014
Sn5 0.00080 0.00171 -0.00315
Sn6 0.00078 -0.00045 -0.00056
Sn7 0.00051 -0.00023 -0.00097
Sn8 0.00116 0.00010 -0.00050
Sn9 -0.00032 -0.00013 0.00074
Sn10 0.00206 0.00013 -0.00258
Sn11 -0.00153 -0.00024 0.00151
Sn12 0.00525 -0.00689 0.00146
Sn13 -0.02279 -0.00742 0.00276
Sn14 -0.00701 0.00439 0.00123
Sn15 0.00368 0.00088 -0.00370
Sn16 -0.00077 0.00104 0.00058
Sn17 0.00131 -0.00086 -0.00021
Sn18 -0.00101 -0.00201 0.00086
Sn19 -0.00196 0.00145 0.00061
Sn20 -0.00291 0.00127 0.00011
Pb1 -0.00162 0.00077 0.00042
Pb2 0.00016 -0.00123 -0.00005
Pb3 0.00257 -0.00111 0.00069
Pb4 0.00038 0.00198 0.00339

O8 moved by 0.00027 0.01500 -0.00008
C1 0.00213 0.00867 -0.00061
C2 -0.00399 -0.01846 0.01634
C3 0.00294 -0.00763 0.00017
C4 0.00287 0.00463 -0.00786
O1 0.00551 0.01840 -0.00174
O2 -0.00035 -0.00367 -0.00184
O3 -0.00124 0.00585 -0.00641
O4 -0.00064 0.00256 0.00010
O5 -0.00823 0.01390 -0.00787
O6 -0.00061 -0.00624 0.00370
O7 0.00032 -0.00170 -0.00237
O8 0.04967 -0.18491 -0.03147
O9 -0.00059 -0.00311 0.00137
O10 -0.00253 0.00547 0.00394
O11 -0.00078 -0.00094 0.00076
O12 -0.00008 -0.00199 0.00166
O13 0.00232 -0.00890 0.00775
O14 -0.00194 0.00203 -0.00253
O15 0.00146 0.00090 0.01343
O16 -0.02535 0.01370 0.00144
Sn1 0.01709 0.02474 -0.00037
Sn2 -0.05885 0.08061 0.01135
Sn3 -0.00101 -0.00032 -0.00046
Sn4 0.00089 0.00016 0.00093
Sn5 0.00031 0.00081 0.00011
Sn6 0.00036 -0.00040 -0.00166
Sn7 0.00128 -0.00013 -0.00031
Sn8 0.00102 0.00136 -0.00073
Sn9 -0.00025 -0.00015 0.00135
Sn10 0.00129 0.00089 -0.00124
Sn11 -0.00120 -0.00004 0.00270
Sn12 0.00462 -0.00278 0.00288
Sn13 0.01917 0.05740 0.00072
Sn14 -0.00459 -0.00179 -0.00339
Sn15 0.00308 0.00056 -0.00585
Sn16 -0.00148 0.00206 0.00055
Sn17 0.00167 -0.00030 -0.00092
Sn18 -0.00151 -0.00185 0.00012
Sn19 -0.00147 0.00170 0.00054
Sn20 -0.00308 0.00083 0.00026
Pb1 -0.00098 -0.00048 0.00095
Pb2 -0.00082 -0.00108 -0.00089
Pb3 0.00241 -0.00252 0.00281
Pb4 0.00116 0.00217 0.00246

O8 moved by -0.00027 -0.01500 0.00008
C1 -0.00296 -0.00430 -0.00023
C2 -0.00095 0.01987 -0.00686
C3 0.00036 0.00998 0.00085
C4 -0.00159 -0.00901 0.00323
O1 -0.00377 -0.01762 -0.00108
O2 0.00053 0.00133 -0.00056
O3 0.00327 -0.00608 0.00090
O4 -0.00072 -0.00262 -0.00229
O5 0.00677 -0.01618 0.00873
O6 -0.00049 0.00444 -0.00357
O7 -0.00047 -0.00164 -0.00366
O8 -0.04500 0.18771 0.02992
O9 0.00124 0.00757 0.00092
O10 0.00208 -0.00383 -0.00533
O11 0.00065 0.00191 -0.00251
O12 0.00003 0.00093 -0.00058
O13 -0.00179 0.00861 -0.00280
O14 0.00100 -0.00488 0.00343
O15 -0.00161 -0.00058 -0.01758
O16 0.02404 -0.01317 -0.00135
Sn1 -0.01760 -0.02627 0.00097
Sn2 0.05529 -0.07870 -0.00726
Sn3 -0.00048 0.00026 0.00191
Sn4 0.00007 0.00028 -0.00024
Sn5 0.00092 0.00018 -0.00551
Sn6 0.00124 0.00044 0.00018
Sn7 0.00038 -0.00087 -0.00073
Sn8 0.00125 -0.00047 -0.00025
Sn9 -0.00064 -0.00042 0.00140
Sn10 0.00134 0.00008 -0.00129
Sn11 -0.00130 -0.00039 0.00055
Sn12 -0.00187 0.00378 -0.00405
Sn13 -0.01811 -0.06328 0.00174
Sn14 0.00333 0.00225 0.00502
Sn15 -0.00184 -0.00046 0.00756
Sn16 -0.00046 0.00022 0.00012
Sn17 0.00160 -0.00179 -0.00046
Sn18 -0.00067 -0.00178 0.00072
Sn19 -0.00174 0.00063 0.00004
Sn20 -0.00219 0.00109 -0.00053
Pb1 -0.00036 0.00137 -0.00147
Pb2 0.00017 -0.00137 0.00033
Pb3 0.00038 0.00033 -0.00284
Pb4 0.00067 0.00248 0.00439

O8 moved by 0.00062 0.00335 0.01461
C1 0.00374 0.00980 -0.00913
C2 -0.00195 -0.00629 0.00787
C3 0.00212 -0.00131 0.00039
C4 0.00075 0.00160 -0.00360
O1 0.00235 0.00788 -0.00191
O2 -0.00052 -0.00519 -0.00109
O3 -0.00013 0.00293 -0.00357
O4 -0.00093 0.00109 -0.00043
O5 -0.00205 0.00326 -0.00218
O6 0.01162 -0.00304 0.01451
O7 -0.00041 -0.00126 -0.00201
O8 0.02326 -0.07191 -0.05386
O9 0.00053 0.00003 0.00108
O10 -0.00053 0.00213 0.00023
O11 0.00023 -0.00060 -0.00062
O12 -0.00241 -0.00065 0.00450
O13 -0.00515 -0.00172 0.00336
O14 -0.00084 -0.00026 -0.00048
O15 -0.00715 0.00844 0.00964
O16 -0.00731 0.00522 -0.00172
Sn1 -0.00158 0.00329 0.01426
Sn2 -0.02246 0.02932 0.02055
Sn3 -0.00084 -0.00002 -0.00015
Sn4 0.00130 0.00124 -0.00065
Sn5 0.00158 0.00352 -0.00294
Sn6 0.00051 -0.00056 -0.00093
Sn7 0.00133 -0.00035 -0.00081
Sn8 0.00164 0.00015 0.00010
Sn9 0.00000 -0.00009 0.00092
Sn10 0.00106 0.00052 -0.00155
Sn11 -0.00155 -0.00002 0.00098
Sn12 0.00230 -0.00089 0.00065
Sn13 0.00459 0.01541 0.01193
Sn14 -0.00339 -0.00452 -0.00342
Sn15 0.00368 0.00033 -0.00395
Sn16 -0.00131 0.00129 -0.00002
Sn17 0.00161 -0.00017 0.00012
Sn18 -0.00168 -0.00151 0.00149
Sn19 -0.00124 0.00126 0.00045
Sn20 -0.00285 0.00116 -0.00013
Pb1 -0.00028 0.00080 0.00007
Pb2 -0.00024 -0.00115 -0.00055
Pb3 0.00140 -0.00134 0.00067
Pb4 0.00120 0.00217 0.00182

O8 moved by -0.00062 -0.00335 -0.01461
C1 -0.00443 -0.00519 0.00810
C2 -0.00309 0.00770 0.00166
C3 0.00121 0.00362 0.00064
C4 0.00059 -0.00590 -0.00105
O1 -0.00070 -0.00727 -0.00106
O2 0.00069 0.00276 -0.00130
O3 0.00221 -0.00323 -0.00201
O4 -0.00044 -0.00113 -0.00177
O5 0.00054 -0.00544 0.00297
O6 -0.01233 0.00115 -0.01374
O7 0.00025 -0.00210 -0.00399
O8 -0.02194 0.06853 0.05350
O9 0.00008 0.00439 0.00119
O10 0.00010 -0.00047 -0.00164
O11 -0.00036 0.00154 -0.00112
O12 0.00228 -0.00042 -0.00329
O13 0.00574 0.00147 0.00157
O14 -0.00012 -0.00257 0.00135
O15 0.00680 -0.00787 -0.01348
O16 0.00536 -0.00425 0.00189
Sn1 0.00051 -0.00455 -0.01380
Sn2 0.02251 -0.03018 -0.01831
Sn3 -0.00065 -0.00002 0.00158
Sn4 -0.00032 -0.00075 0.00133
Sn5 -0.00036 -0.00253 -0.00243
Sn6 0.00109 0.00061 -0.00055
Sn7 0.00033 -0.00063 -0.00021
Sn8 0.00062 0.00074 -0.00108
Sn9 -0.00089 -0.00048 0.00184
Sn10 0.00159 0.00045 -0.00099
Sn11 -0.00094 -0.00042 0.00231
Sn12 0.00043 0.00189 -0.00176
Sn13 -0.00273 -0.01318 -0.00927
Sn14 0.00211 0.00482 0.00502
Sn15 -0.00239 -0.00025 0.00560
Sn16 -0.00064 0.00101 0.00071
Sn17 0.00166 -0.00193 -0.00149
Sn18 -0.00049 -0.00213 -0.00066
Sn19 -0.00197 0.00107 0.00013
Sn20 -0.00243 0.00076 -0.00013
Pb1 -0.00107 0.00006 -0.00062
Pb2 -0.00042 -0.00131 -0.00002
Pb3 0.00139 -0.00084 -0.00074
Pb4 0.00064 0.00247 0.00500

O9 moved by 0.01500 0.00002 -0.00016
C1 -0.00059 0.00703 0.00128
C2 -0.00317 -0.00028 0.00621
C3 0.00690 -0.00183 0.00420
C4 0.11748 0.03823 0.00924
O1 0.00126 0.00100 -0.00145
O2 0.00375 -0.00301 -0.00303
O3 0.00150 -0.00024 -0.00421
O4 -0.00215 -0.00064 -0.00105
O5 0.00234 -0.00074 -0.00071
O6 -0.00140 -0.00208 0.00028
O7 0.00308 -0.00327 0.00616
O8 0.00025 -0.00217 0.00049
O9 -0.07903 -0.09398 -0.00361
O10 -0.00121 0.00412 -0.00109
O11 -0.03324 0.01888 0.01154
O12 0.00005 -0.00159 -0.00068
O13 -0.02434 0.03527 -0.01626
O14 -0.00132 0.00680 -0.00164
O15 0.00002 0.00009 -0.00196
O16 0.00831 -0.00218 0.00621
Sn1 0.00176 0.00353 -0.00059
Sn2 -0.00353 -0.00375 0.00219
Sn3 0.01204 0.00505 -0.00895
Sn4 -0.00274 0.00008 0.00193
Sn5 0.00084 0.00098 -0.00372
Sn6 0.00097 -0.00002 -0.00091
Sn7 0.00050 -0.00058 -0.00064
Sn8 0.00107 0.00044 -0.00026
Sn9 -0.00038 -0.00046 0.00130
Sn10 0.00148 0.00062 -0.00143
Sn11 -0.00121 -0.00001 0.00144
Sn12 0.00113 -0.00292 -0.00395
Sn13 -0.00385 0.00123 0.00169
Sn14 -0.00101 0.00020 0.00081
Sn15 -0.00226 -0.00357 -0.00134
Sn16 -0.00070 0.00103 0.00057
Sn17 0.00163 -0.00107 -0.00048
Sn18 -0.00088 -0.00184 0.00040
Sn19 -0.00179 0.00124 0.00037
Sn20 -0.00250 0.00090 -0.00009
Pb1 -0.00084 0.00031 -0.00020
Pb2 -0.00046 -0.00084 -0.00019
Pb3 0.00162 -0.00142 0.00001
Pb4 0.00067 0.00148 0.00205

O9 moved by -0.01500 -0.00002 0.00016
C1 -0.00019 -0.00261 -0.00231
C2 -0.00185 0.00180 0.00328
C3 -0.00363 0.00425 -0.00321
C4 -0.11739 -0.04517 -0.01442
O1 0.00033 -0.00058 -0.00152
O2 -0.00377 0.00070 0.00065
O3 0.00059 -0.00007 -0.00137
O4 0.00080 0.00051 -0.00109
O5 -0.00378 -0.00152 0.00155
O6 0.00039 0.00030 0.00012
O7 -0.00308 -0.00011 -0.01195
O8 -0.00033 -0.00031 -0.00037
O9 0.08204 0.10251 0.00714
O10 0.00077 -0.00254 -0.00029
O11 0.03259 -0.01890 -0.01386
O12 -0.00013 0.00054 0.00189
O13 0.02437 -0.03609 0.02147
O14 0.00033 -0.00988 0.00256
O15 -0.00023 0.00021 -0.00220
O16 -0.01044 0.00318 -0.00632
Sn1 -0.00206 -0.00472 0.00117
Sn2 0.00444 0.00246 0.00030
Sn3 -0.01341 -0.00508 0.00986
Sn4 0.00368 0.00044 -0.00127
Sn5 0.00039 0.00005 -0.00165
Sn6 0.00063 0.00007 -0.00059
Sn7 0.00117 -0.00041 -0.00039
Sn8 0.00120 0.00044 -0.00070
Sn9 -0.00051 -0.00010 0.00147
Sn10 0.00116 0.00034 -0.00111
Sn11 -0.00128 -0.00042 0.00182
Sn12 0.00163 0.00395 0.00287
Sn13 0.00568 0.00079 0.00077
Sn14 -0.00020 0.00015 0.00083
Sn15 0.00356 0.00388 0.00308
Sn16 -0.00124 0.00126 0.00010
Sn17 0.00164 -0.00102 -0.00087
Sn18 -0.00129 -0.00178 0.00045
Sn19 -0.00142 0.00110 0.00021
Sn20 -0.00278 0.00101 -0.00017
Pb1 -0.00050 0.00059 -0.00037
Pb2 -0.00020 -0.00161 -0.00038
Pb3 0.00116 -0.00076 -0.00005
Pb4 0.00118 0.00314 0.00478

O9 moved by 0.00027 0.01500 -0.00008
C1 0.00218 0.00911 -0.00109
C2 -0.00309 -0.00754 0.00761
C3 0.00707 -0.01422 0.00425
C4 0.05881 0.45685 0.03138
O1 0.00339 0.00662 -0.00110
O2 0.00052 -0.00523 -0.00174
O3 0.00101 0.00107 -0.00336
O4 0.00107 0.00688 -0.00752
O5 0.00559 0.00246 -0.00286
O6 -0.00286 -0.00270 0.00102
O7 -0.00614 -0.00489 -0.00691
O8 0.00263 -0.00671 -0.00108
O9 -0.10501 -0.71267 -0.04696
O10 -0.00157 0.01325 -0.00002
O11 0.01869 0.12209 0.11246
O12 -0.00056 -0.00165 0.00098
O13 0.03768 0.13747 -0.08363
O14 0.00278 0.01965 -0.00309
O15 0.00643 0.00555 0.00078
O16 0.00164 -0.00767 0.00044
Sn1 0.00695 0.00232 0.00209
Sn2 -0.01845 -0.01952 0.00784
Sn3 0.00229 0.01654 0.00872
Sn4 0.00182 -0.00005 0.00097
Sn5 0.00034 0.00044 -0.00264
Sn6 0.00104 -0.00036 -0.00113
Sn7 0.00028 -0.00021 -0.00041
Sn8 0.00080 0.00069 -0.00027
Sn9 -0.00020 -0.00080 0.00116
Sn10 0.00139 0.00090 -0.00132
Sn11 -0.00092 -0.00014 0.00208
Sn12 -0.01004 0.00482 -0.01015
Sn13 -0.00273 0.00788 0.00151
Sn14 -0.00415 -0.00307 -0.00070
Sn15 -0.00558 -0.02899 -0.01128
Sn16 -0.00069 0.00130 0.00081
Sn17 0.00150 -0.00104 -0.00093
Sn18 -0.00055 -0.00214 0.00017
Sn19 -0.00199 0.00116 0.00044
Sn20 -0.00238 0.00084 -0.00039
Pb1 -0.00086 -0.00007 0.00063
Pb2 -0.00098 -0.00018 -0.00048
Pb3 0.00218 -0.00236 0.00054
Pb4 0.00066 0.00432 0.00305

O9 moved by -0.00027 -0.01500 0.00008
C1 -0.00294 -0.00438 0.00017
C2 -0.00193 0.00890 0.00195
C3 -0.00378 0.01651 -0.00320
C4 -0.04684 -0.40104 -0.03139
O1 -0.00174 -0.00610 -0.00186
O2 -0.00032 0.00278 -0.00072
O3 0.00110 -0.00136 -0.00219
O4 -0.00240 -0.00713 0.00551
O5 -0.00699 -0.00464 0.00363
O6 0.00184 0.00082 -0.00061
O7 0.00587 0.00153 0.00078
O8 -0.00259 0.00411 0.00114
O9 0.09394 0.65153 0.04322
O10 0.00113 -0.01157 -0.00135
O11 -0.01837 -0.11798 -0.11060
O12 0.00047 0.00053 0.00015
O13 -0.03577 -0.13336 0.08574
O14 -0.00409 -0.02309 0.00401
O15 -0.00648 -0.00515 -0.00491
O16 -0.00347 0.00853 -0.00022
Sn1 -0.00711 -0.00332 -0.00156
Sn2 0.01894 0.01782 -0.00523
Sn3 -0.00376 -0.01694 -0.00645
Sn4 -0.00082 0.00047 -0.00031
Sn5 0.00088 0.00058 -0.00269
Sn6 0.00056 0.00039 -0.00039
Sn7 0.00138 -0.00077 -0.00061
Sn8 0.00147 0.00021 -0.00069
Sn9 -0.00067 0.00023 0.00157
Sn10 0.00125 0.00007 -0.00121
Sn11 -0.00157 -0.00030 0.00120
Sn12 0.01241 -0.00432 0.00861
Sn13 0.00444 -0.00573 0.00094
Sn14 0.00287 0.00343 0.00231
Sn15 0.00672 0.02878 0.01281
Sn16 -0.00125 0.00100 -0.00013
Sn17 0.00176 -0.00105 -0.00043
Sn18 -0.00160 -0.00149 0.00067
Sn19 -0.00123 0.00118 0.00015
Sn20 -0.00289 0.00106 0.00012
Pb1 -0.00048 0.00095 -0.00116
Pb2 0.00031 -0.00226 -0.00011
Pb3 0.00061 0.00018 -0.00054
Pb4 0.00117 0.00037 0.00380

O9 moved by 0.00062 0.00335 0.01461
C1 0.00010 0.00352 0.00079
C2 -0.00439 -0.00298 0.01204
C3 0.00707 -0.00446 0.00347
C4 0.03048 0.13086 0.14736
O1 0.00060 0.00262 -0.00387
O2 0.00079 -0.00163 -0.00212
O3 0.00217 -0.00183 -0.00790
O4 -0.00309 0.00429 -0.00688
O5 0.00826 0.00420 -0.00460
O6 -0.00114 -0.00143 -0.00100
O7 0.00694 -0.00151 -0.00009
O8 -0.00005 -0.00223 -0.00026
O9 -0.03248 -0.20058 -0.25873
O10 -0.00089 0.00504 -0.00137
O11 0.01526 0.14046 0.06569
O12 0.00006 -0.00067 0.00004
O13 -0.01708 -0.06442 -0.00496
O14 -0.00186 0.00539 -0.00054
O15 0.00243 0.00170 -0.00573
O16 0.00458 -0.00501 0.00347
Sn1 -0.00070 0.00396 -0.00006
Sn2 0.00446 0.00096 0.00322
Sn3 -0.00400 0.00114 0.05019
Sn4 -0.00203 0.00164 0.00362
Sn5 0.00039 0.00030 -0.00179
Sn6 0.00080 0.00049 0.00058
Sn7 0.00074 -0.00074 0.00087
Sn8 0.00113 0.00038 0.00009
Sn9 -0.00037 -0.00082 0.00161
Sn10 0.00138 0.00049 -0.00150
Sn11 -0.00104 -0.00007 0.00183
Sn12 -0.00527 -0.00021 0.00731
Sn13 -0.00248 0.00205 0.00082
Sn14 -0.00134 -0.00119 0.00232
Sn15 -0.00589 -0.01834 -0.00410
Sn16 -0.00114 0.00156 0.00082
Sn17 0.00163 -0.00060 -0.00059
Sn18 -0.00102 -0.00196 0.00055
Sn19 -0.00137 0.00165 0.00262
Sn20 -0.00258 0.00083 0.00066
Pb1 -0.00067 -0.00002 -0.00092
Pb2 -0.00001 -0.00225 -0.00287
Pb3 0.00140 -0.00163 -0.00126
Pb4 0.00028 0.00105 0.00102

O9 moved by -0.00062 -0.00335 -0.01461
C1 -0.00089 0.00104 -0.00174
C2 -0.00060 0.00456 -0.00267
C3 -0.00393 0.00695 -0.00255
C4 -0.02898 -0.13216 -0.15366
O1 0.00099 -0.00226 0.00090
O2 -0.00063 -0.00075 -0.00031
O3 -0.00009 0.00153 0.00240
O4 0.00176 -0.00430 0.00477
O5 -0.00990 -0.00653 0.00552
O6 0.00016 -0.00040 0.00139
O7 -0.00706 -0.00183 -0.00587
O8 -0.00002 -0.00020 0.00037
O9 0.03342 0.20104 0.25775
O10 0.00049 -0.00346 0.00000
O11 -0.01512 -0.13565 -0.06640
O12 -0.00014 -0.00042 0.00111
O13 0.01761 0.06308 0.01103
O14 0.00082 -0.00854 0.00160
O15 -0.00256 -0.00138 0.00152
O16 -0.00673 0.00607 -0.00349
Sn1 0.00030 -0.00515 0.00058
Sn2 -0.00344 -0.00208 -0.00072
Sn3 0.00258 -0.00275 -0.04522
Sn4 0.00301 -0.00121 -0.00295
Sn5 0.00084 0.00072 -0.00356
Sn6 0.00080 -0.00045 -0.00211
Sn7 0.00092 -0.00026 -0.00191
Sn8 0.00115 0.00051 -0.00105
Sn9 -0.00050 0.00026 0.00113
Sn10 0.00126 0.00047 -0.00103
Sn11 -0.00146 -0.00037 0.00143
Sn12 0.00760 0.00072 -0.00924
Sn13 0.00435 -0.00009 0.00161
Sn14 0.00011 0.00159 -0.00068
Sn15 0.00711 0.01854 0.00579
Sn16 -0.00080 0.00073 -0.00015
Sn17 0.00163 -0.00148 -0.00077
Sn18 -0.00115 -0.00166 0.00029
Sn19 -0.00184 0.00067 -0.00202
Sn20 -0.00270 0.00109 -0.00093
Pb1 -0.00066 0.00092 0.00036
Pb2 -0.00063 -0.00023 0.00228
Pb3 0.00138 -0.00050 0.00127
Pb4 0.00156 0.00361 0.00584

O10 moved by 0.01500 0.00002 -0.00016
C1 -0.00057 0.00117 0.00103
C2 -0.00440 0.00484 0.00368
C3 0.13714 0.06358 0.01799
C4 0.00031 -0.00154 -0.00241
O1 0.00573 -0.00184 0.00002
O2 0.00045 0.00045 -0.00101
O3 0.00228 -0.00261 -0.00354
O4 0.01371 0.09638 0.04029
O5 -0.00071 -0.00237 0.00170
O6 0.00316 0.00107 -0.00191
O7 0.00320 -0.00048 -0.00208
O8 0.00236 -0.00368 0.00016
O9 -0.00070 0.00084 0.00079
O10 -0.18814 -0.07600 -0.09698
O11 -0.00065 0.00358 -0.00235
O12 -0.00035 0.00141 0.00000
O13 0.00074 -0.00051 0.00236
O14 -0.01317 -0.06726 0.01622
O15 0.02115 0.00113 0.00562
O16 0.00005 -0.00030 0.00010
Sn1 -0.00090 -0.00170 -0.00136
Sn2 -0.00146 0.00140 0.00080
Sn3 0.00226 -0.01020 0.00027
Sn4 -0.00228 0.00174 0.00189
Sn5 0.00064 0.00042 -0.00257
Sn6 0.00076 0.00007 -0.00088
Sn7 0.00070 -0.00041 -0.00028
Sn8 0.00120 0.00060 -0.00003
Sn9 0.00023 -0.00080 0.00109
Sn10 0.00139 0.00034 -0.00138
Sn11 -0.00102 -0.00019 0.00138
Sn12 0.00200 0.00466 -0.00691
Sn13 -0.00007 0.00225 0.00056
Sn14 -0.01496 -0.00846 -0.00295
Sn15 0.03349 -0.00700 0.02733
Sn16 -0.00083 0.00118 0.00044
Sn17 0.00165 -0.00112 -0.00052
Sn18 -0.00082 -0.00233 0.00047
Sn19 -0.00166 0.00124 0.00072
Sn20 -0.00274 0.00081 0.00011
Pb1 -0.00080 0.00036 -0.00049
Pb2 -0.00018 -0.00140 -0.00098
Pb3 0.00155 -0.00124 0.00015
Pb4 0.00029 0.00191 0.00334

O10 moved by -0.01500 -0.00002 0.00016
C1 -0.00017 0.00348 -0.00200
C2 -0.00068 -0.00356 0.00575
C3 -0.13572 -0.06331 -0.01698
C4 0.00105 -0.00260 -0.00228
O1 -0.00427 0.00244 -0.00306
O2 -0.00031 -0.00290 -0.00145
O3 -0.00020 0.00237 -0.00198
O4 -0.01550 -0.09498 -0.04176
O5 -0.00071 0.00015 -0.00087
O6 -0.00425 -0.00299 0.00232
O7 -0.00336 -0.00290 -0.00393
O8 -0.00236 0.00110 -0.00008
O9 0.00127 0.00348 0.00148
O10 0.18812 0.07987 0.09328
O11 0.00058 -0.00274 0.00062
O12 0.00028 -0.00255 0.00116
O13 -0.00008 0.00015 0.00262
O14 0.01299 0.06392 -0.01537
O15 -0.02101 -0.00101 -0.00983
O16 -0.00195 0.00117 -0.00001
Sn1 0.00061 0.00062 0.00194
Sn2 0.00222 -0.00277 0.00180
Sn3 -0.00373 0.01035 0.00126
Sn4 0.00323 -0.00127 -0.00117
Sn5 0.00059 0.00061 -0.00278
Sn6 0.00084 -0.00003 -0.00060
Sn7 0.00097 -0.00058 -0.00074
Sn8 0.00107 0.00029 -0.00094
Sn9 -0.00112 0.00024 0.00168
Sn10 0.00125 0.00063 -0.00115
Sn11 -0.00148 -0.00025 0.00189
Sn12 0.00070 -0.00347 0.00559
Sn13 0.00185 -0.00017 0.00189
Sn14 0.01383 0.00895 0.00472
Sn15 -0.03135 0.00593 -0.02399
Sn16 -0.00112 0.00111 0.00024
Sn17 0.00161 -0.00097 -0.00084
Sn18 -0.00135 -0.00129 0.00037
Sn19 -0.00156 0.00110 -0.00014
Sn20 -0.00254 0.00110 -0.00038
Pb1 -0.00054 0.00053 -0.00006
Pb2 -0.00047 -0.00106 0.00040
Pb3 0.00123 -0.00095 -0.00021
Pb4 0.00156 0.00276 0.00349

O10 moved by 0.00027 0.01500 -0.00008
C1 -0.00218 -0.00640 0.00420
C2 0.00279 0.00842 0.00853
C3 0.06854 0.48669 0.02954
C4 -0.00033 -0.01858 -0.00726
O1 -0.00161 -0.00569 -0.00130
O2 0.00049 0.00481 -0.00094
O3 0.00140 -0.00232 -0.00359
O4 0.07378 0.09927 0.05901
O5 -0.00358 -0.00181 -0.00157
O6 0.00710 0.00708 -0.00287
O7 0.00406 0.00294 -0.00006
O8 -0.00149 0.00341 0.00037
O9 0.00362 0.01455 0.00250
O10 -0.08635 -0.73371 -0.04268
O11 -0.00234 0.01577 -0.00249
O12 -0.00004 0.00064 -0.00070
O13 -0.00128 0.00702 0.00343
O14 -0.05566 0.14723 -0.04604
O15 -0.00803 -0.00038 0.00231
O16 -0.00382 0.00597 -0.00002
Sn1 -0.00170 -0.00414 -0.00297
Sn2 0.00758 -0.00249 -0.00536
Sn3 -0.00146 -0.02830 -0.01012
Sn4 0.00143 -0.00212 -0.00335
Sn5 0.00077 0.00068 -0.00207
Sn6 0.00052 0.00032 -0.00091
Sn7 0.00117 -0.00095 -0.00045
Sn8 0.00140 0.00014 -0.00145
Sn9 -0.00080 0.00045 0.00122
Sn10 0.00128 0.00048 -0.00092
Sn11 -0.00161 -0.00054 0.00077
Sn12 0.00258 -0.01605 0.02020
Sn13 0.00185 -0.00281 0.00185
Sn14 -0.00657 0.00563 -0.00007
Sn15 0.00225 0.01474 0.00274
Sn16 -0.00115 0.00023 -0.00038
Sn17 0.00189 -0.00082 -0.00024
Sn18 -0.00180 -0.00079 0.00048
Sn19 -0.00134 0.00153 0.00040
Sn20 -0.00304 0.00121 0.00002
Pb1 -0.00042 0.00098 -0.00077
Pb2 0.00005 -0.00195 -0.00132
Pb3 0.00079 -0.00027 -0.00046
Pb4 0.00128 -0.00005 0.00266

O10 moved by -0.00027 -0.01500 0.00008
C1 0.00141 0.01093 -0.00523
C2 -0.00773 -0.00673 0.00099
C3 -0.05528 -0.42217 -0.02428
C4 0.00171 0.01422 0.00269
O1 0.00328 0.00601 -0.00165
O2 -0.00034 -0.00718 -0.00146
O3 0.00068 0.00195 -0.00200
O4 -0.07268 -0.09711 -0.05949
O5 0.00204 -0.00049 0.00240
O6 -0.00831 -0.00907 0.00321
O7 -0.00413 -0.00622 -0.00589
O8 0.00138 -0.00582 -0.00028
O9 -0.00300 -0.01011 -0.00027
O10 0.07472 0.66734 0.03575
O11 0.00232 -0.01520 0.00081
O12 -0.00006 -0.00166 0.00189
O13 0.00201 -0.00736 0.00142
O14 0.05269 -0.14479 0.04538
O15 0.00799 0.00078 -0.00638
O16 0.00184 -0.00495 0.00010
Sn1 0.00144 0.00295 0.00353
Sn2 -0.00680 0.00096 0.00792
Sn3 -0.00003 0.02801 0.01143
Sn4 -0.00043 0.00257 0.00395
Sn5 0.00046 0.00034 -0.00328
Sn6 0.00106 -0.00027 -0.00059
Sn7 0.00050 -0.00004 -0.00058
Sn8 0.00089 0.00074 0.00046
Sn9 -0.00008 -0.00099 0.00154
Sn10 0.00135 0.00048 -0.00159
Sn11 -0.00089 0.00010 0.00247
Sn12 0.00018 0.01682 -0.02093
Sn13 -0.00006 0.00481 0.00062
Sn14 0.00520 -0.00539 0.00172
Sn15 -0.00031 -0.01518 -0.00012
Sn16 -0.00080 0.00204 0.00104
Sn17 0.00138 -0.00127 -0.00111
Sn18 -0.00038 -0.00282 0.00038
Sn19 -0.00187 0.00081 0.00018
Sn20 -0.00224 0.00071 -0.00029
Pb1 -0.00091 -0.00009 0.00020
Pb2 -0.00070 -0.00052 0.00072
Pb3 0.00198 -0.00189 0.00040
Pb4 0.00055 0.00470 0.00411

O10 moved by 0.00062 0.00335 0.01461
C1 -0.00146 0.00003 0.00255
C2 -0.00489 0.00710 0.00559
C3 0.04382 0.15455 0.13272
C4 -0.00064 -0.00737 -0.00150
O1 0.00369 -0.00360 -0.00163
O2 0.00038 0.00046 -0.00186
O3 0.00271 -0.00213 -0.00548
O4 0.04515 0.07790 -0.00219
O5 -0.00065 -0.00211 0.00109
O6 0.00185 0.00168 -0.00152
O7 0.00148 0.00015 -0.00193
O8 -0.00254 0.00420 0.00011
O9 0.00059 0.00553 0.00062
O10 -0.12093 -0.19578 -0.14785
O11 -0.00256 0.00609 -0.00361
O12 0.00055 -0.00054 -0.00087
O13 -0.00032 0.00315 0.00248
O14 0.00026 -0.02753 -0.02814
O15 -0.00712 0.00052 -0.00944
O16 -0.00142 0.00274 0.00038
Sn1 -0.00095 -0.00341 -0.00143
Sn2 0.00750 -0.00529 0.00058
Sn3 0.00430 -0.00983 -0.00188
Sn4 -0.00173 -0.00017 0.00207
Sn5 0.00053 0.00027 -0.00254
Sn6 0.00087 -0.00008 -0.00046
Sn7 0.00072 -0.00039 -0.00048
Sn8 0.00108 0.00056 0.00091
Sn9 0.00005 -0.00053 0.00164
Sn10 0.00156 0.00055 -0.00165
Sn11 -0.00122 -0.00023 0.00162
Sn12 0.00296 0.00116 -0.00298
Sn13 0.00023 -0.00091 0.00034
Sn14 -0.00731 0.00190 0.00822
Sn15 0.03699 -0.00906 0.05343
Sn16 -0.00104 0.00169 0.00071
Sn17 0.00148 -0.00100 -0.00078
Sn18 -0.00054 -0.00258 0.00063
Sn19 -0.00159 0.00098 0.00063
Sn20 -0.00243 0.00089 0.00019
Pb1 -0.00070 0.00025 -0.00106
Pb2 -0.00033 -0.00113 0.00007
Pb3 0.00137 -0.00088 -0.00089
Pb4 0.00025 0.00222 0.00346

O10 moved by -0.00062 -0.00335 -0.01461
C1 0.00070 0.00459 -0.00352
C2 -0.00018 -0.00572 0.00385
C3 -0.04013 -0.15042 -0.13429
C4 0.00200 0.00321 -0.00326
O1 -0.00210 0.00412 -0.00134
O2 -0.00024 -0.00288 -0.00057
O3 -0.00061 0.00185 -0.00006
O4 -0.04540 -0.07673 -0.00085
O5 -0.00080 -0.00014 -0.00024
O6 -0.00289 -0.00354 0.00192
O7 -0.00163 -0.00351 -0.00407
O8 0.00255 -0.00682 -0.00001
O9 -0.00002 -0.00119 0.00166
O10 0.11731 0.19671 0.14821
O11 0.00242 -0.00522 0.00193
O12 -0.00064 -0.00055 0.00203
O13 0.00099 -0.00355 0.00251
O14 -0.00098 0.02354 0.02953
O15 0.00694 -0.00013 0.00526
O16 -0.00047 -0.00189 -0.00028
Sn1 0.00066 0.00236 0.00196
Sn2 -0.00691 0.00403 0.00198
Sn3 -0.00573 0.00993 0.00334
Sn4 0.00265 0.00065 -0.00137
Sn5 0.00069 0.00076 -0.00282
Sn6 0.00072 0.00013 -0.00103
Sn7 0.00094 -0.00060 -0.00055
Sn8 0.00120 0.00033 -0.00187
Sn9 -0.00094 -0.00003 0.00116
Sn10 0.00107 0.00042 -0.00089
Sn11 -0.00128 -0.00021 0.00165
Sn12 -0.00026 -0.00003 0.00167
Sn13 0.00154 0.00301 0.00210
Sn14 0.00607 -0.00156 -0.00658
Sn15 -0.03408 0.00782 -0.05047
Sn16 -0.00090 0.00060 -0.00003
Sn17 0.00179 -0.00110 -0.00058
Sn18 -0.00162 -0.00105 0.00022
Sn19 -0.00162 0.00136 -0.00006
Sn20 -0.00285 0.00102 -0.00045
Pb1 -0.00064 0.00064 0.00051
Pb2 -0.00033 -0.00132 -0.00064
Pb3 0.00143 -0.00132 0.00085
Pb4 0.00158 0.00247 0.00337

O11 moved by 0.01500 0.00002 -0.00016
C1 -0.00522 -0.00185 0.00296
C2 -0.00252 -0.00036 0.00506
C3 0.00107 0.00101 0.00078
C4 0.11250 -0.00110 -0.02504
O1 0.00158 0.00105 -0.00174
O2 0.00053 0.00058 -0.00166
O3 0.00109 0.00006 -0.00267
O4 -0.00130 0.00262 -0.00026
O5 -0.00058 -0.00056 0.00015
O6 0.00933 -0.00247 0.00160
O7 0.00296 -0.00874 -0.00032
O8 -0.00020 -0.00198 0.00051
O9 -0.03244 0.02079 0.01375
O10 -0.00084 -0.00142 -0.00268
O11 -0.07457 -0.03547 0.01755
O12 0.00101 -0.00083 -0.00057
O13 -0.03450 -0.00084 -0.01631
O14 -0.00017 -0.00205 0.00085
O15 0.01083 0.01110 -0.00246
O16 -0.00168 0.00003 0.00016
Sn1 0.00097 -0.00007 -0.00271
Sn2 0.00011 -0.00135 0.00473
Sn3 0.00615 -0.00061 0.00094
Sn4 -0.00157 -0.00014 0.00143
Sn5 0.00056 0.00045 -0.00245
Sn6 0.00084 0.00013 -0.00093
Sn7 0.00063 -0.00032 -0.00064
Sn8 0.00097 0.00051 -0.00050
Sn9 -0.00066 -0.00012 0.00175
Sn10 0.00136 0.00060 -0.00138
Sn11 -0.00119 -0.00026 0.00161
Sn12 0.00013 0.00074 -0.00132
Sn13 0.00086 0.00142 0.00089
Sn14 -0.00582 0.00248 0.00027
Sn15 0.01307 0.01607 0.00539
Sn16 -0.00087 0.00105 0.00049
Sn17 0.00167 -0.00099 -0.00051
Sn18 -0.00101 -0.00180 0.00027
Sn19 -0.00168 0.00112 0.00035
Sn20 -0.00266 0.00113 -0.00035
Pb1 -0.00064 0.00039 -0.00028
Pb2 -0.00019 -0.00091 0.00018
Pb3 0.00139 -0.00106 0.00003
Pb4 0.00075 0.00195 0.00297

O11 moved by -0.01500 -0.00002 0.00016
C1 0.00447 0.00649 -0.00397
C2 -0.00252 0.00181 0.00444
C3 0.00227 0.00123 0.00024
C4 -0.11188 -0.00136 0.02506
O1 0.00003 -0.00058 -0.00126
O2 -0.00039 -0.00301 -0.00077
O3 0.00100 -0.00037 -0.00291
O4 -0.00006 -0.00264 -0.00193
O5 -0.00088 -0.00166 0.00067
O6 -0.01064 0.00072 -0.00129
O7 -0.00302 0.00522 -0.00561
O8 0.00015 -0.00053 -0.00043
O9 0.03340 -0.01559 -0.01086
O10 0.00039 0.00316 0.00126
O11 0.07560 0.03356 -0.02524
O12 -0.00110 -0.00026 0.00174
O13 0.03473 0.00052 0.02212
O14 -0.00079 -0.00075 0.00002
O15 -0.01074 -0.01043 -0.00182
O16 -0.00022 0.00086 -0.00005
Sn1 -0.00132 -0.00103 0.00332
Sn2 0.00081 0.00010 -0.00215
Sn3 -0.00759 0.00067 0.00061
Sn4 0.00252 0.00065 -0.00075
Sn5 0.00067 0.00057 -0.00289
Sn6 0.00076 -0.00009 -0.00056
Sn7 0.00104 -0.00067 -0.00039
Sn8 0.00130 0.00037 -0.00046
Sn9 -0.00022 -0.00044 0.00101
Sn10 0.00127 0.00037 -0.00117
Sn11 -0.00131 -0.00018 0.00166
Sn12 0.00248 0.00018 0.00007
Sn13 0.00093 0.00063 0.00156
Sn14 0.00455 -0.00219 0.00135
Sn15 -0.01225 -0.01615 -0.00369
Sn16 -0.00108 0.00125 0.00019
Sn17 0.00160 -0.00109 -0.00085
Sn18 -0.00115 -0.00183 0.00058
Sn19 -0.00153 0.00121 0.00024
Sn20 -0.00261 0.00078 0.00009
Pb1 -0.00070 0.00050 -0.00029
Pb2 -0.00047 -0.00153 -0.00076
Pb3 0.00140 -0.00113 -0.00009
Pb4 0.00110 0.00268 0.00383

O11 moved by 0.00027 0.01500 -0.00008
C1 0.00050 0.00839 -0.00044
C2 -0.00216 -0.00329 0.00637
C3 -0.00074 -0.01128 -0.00015
C4 0.00732 0.19307 0.11810
O1 0.00136 0.00311 -0.00290
O2 0.00023 -0.00413 -0.00190
O3 0.00092 0.00082 -0.00282
O4 -0.00182 0.01359 0.00126
O5 0.00192 0.00138 -0.00119
O6 -0.00404 -0.00290 -0.00036
O7 -0.00668 0.00029 -0.00651
O8 0.00102 -0.00271 -0.00075
O9 0.01928 0.12082 0.11248
O10 0.00291 0.01654 0.00138
O11 -0.03867 -0.33144 -0.22303
O12 -0.00014 -0.00166 0.00034
O13 -0.00009 -0.03960 -0.01506
O14 -0.00300 0.00645 -0.00168
O15 0.01275 0.00745 -0.00788
O16 0.00166 -0.00235 0.00161
Sn1 -0.00122 0.00184 0.00154
Sn2 0.00185 0.00168 0.00689
Sn3 0.00413 -0.01280 0.01291
Sn4 0.00233 -0.00053 -0.00018
Sn5 0.00034 0.00020 -0.00242
Sn6 0.00107 -0.00023 -0.00101
Sn7 0.00029 0.00001 -0.00012
Sn8 0.00087 0.00053 0.00046
Sn9 0.00013 -0.00089 0.00056
Sn10 0.00149 0.00080 -0.00202
Sn11 -0.00055 0.00013 0.00247
Sn12 -0.01085 -0.00754 -0.01344
Sn13 0.00057 0.00197 0.00001
Sn14 -0.00471 -0.00208 -0.00011
Sn15 0.01528 0.04018 0.01245
Sn16 -0.00068 0.00177 0.00081
Sn17 0.00140 -0.00103 -0.00083
Sn18 -0.00052 -0.00226 0.00058
Sn19 -0.00190 0.00100 0.00061
Sn20 -0.00252 0.00104 -0.00042
Pb1 -0.00074 0.00014 -0.00006
Pb2 -0.00073 0.00011 0.00006
Pb3 0.00169 -0.00139 0.00020
Pb4 0.00048 0.00478 0.00410

O11 moved by -0.00027 -0.01500 0.00008
C1 -0.00130 -0.00377 -0.00048
C2 -0.00285 0.00477 0.00309
C3 0.00397 0.01337 0.00109
C4 -0.00572 -0.19816 -0.13057
O1 0.00025 -0.00266 -0.00011
O2 -0.00007 0.00172 -0.00055
O3 0.00117 -0.00111 -0.00273
O4 0.00050 -0.01354 -0.00347
O5 -0.00343 -0.00361 0.00204
O6 0.00308 0.00100 0.00074
O7 0.00653 -0.00363 0.00049
O8 -0.00108 0.00023 0.00085
O9 -0.01922 -0.11925 -0.11416
O10 -0.00340 -0.01427 -0.00283
O11 0.03718 0.33219 0.22901
O12 0.00006 0.00055 0.00079
O13 0.00048 0.03887 0.02204
O14 0.00198 -0.00915 0.00253
O15 -0.01247 -0.00695 0.00348
O16 -0.00361 0.00332 -0.00150
Sn1 0.00078 -0.00294 -0.00102
Sn2 -0.00080 -0.00271 -0.00429
Sn3 -0.00569 0.01205 -0.01116
Sn4 -0.00133 0.00094 0.00087
Sn5 0.00089 0.00082 -0.00292
Sn6 0.00052 0.00027 -0.00049
Sn7 0.00138 -0.00100 -0.00090
Sn8 0.00141 0.00036 -0.00141
Sn9 -0.00098 0.00031 0.00216
Sn10 0.00114 0.00016 -0.00053
Sn11 -0.00196 -0.00059 0.00079
Sn12 0.01366 0.00849 0.01233
Sn13 0.00126 0.00000 0.00239
Sn14 0.00343 0.00246 0.00175
Sn15 -0.01255 -0.03618 -0.00860
Sn16 -0.00127 0.00053 -0.00013
Sn17 0.00186 -0.00106 -0.00052
Sn18 -0.00165 -0.00137 0.00027
Sn19 -0.00132 0.00133 -0.00002
Sn20 -0.00275 0.00087 0.00015
Pb1 -0.00059 0.00075 -0.00051
Pb2 0.00009 -0.00256 -0.00062
Pb3 0.00109 -0.00078 -0.00024
Pb4 0.00136 -0.00010 0.00279

O11 moved by 0.00062 0.00335 0.01461
C1 -0.00013 0.00466 0.00371
C2 -0.00351 0.00020 0.00743
C3 0.00973 -0.00250 0.00532
C4 -0.00349 0.15369 0.41470
O1 -0.00011 0.00030 -0.00425
O2 0.00107 -0.00209 -0.00261
O3 0.00128 -0.00100 -0.00538
O4 -0.00347 0.00578 -0.00907
O5 0.00133 0.00182 -0.00125
O6 -0.00027 -0.00202 -0.00226
O7 0.00082 -0.00575 -0.00389
O8 -0.00113 0.00000 -0.00017
O9 0.01591 0.13659 0.06688
O10 -0.00102 0.00254 -0.00267
O11 0.00150 -0.28517 -0.64763
O12 0.00005 -0.00112 -0.00163
O13 -0.02432 -0.03294 0.15592
O14 -0.00414 0.00379 -0.00326
O15 0.00207 -0.00122 -0.01448
O16 0.00144 -0.00060 0.00238
Sn1 -0.00888 0.00246 -0.00039
Sn2 0.01758 0.01997 0.00217
Sn3 0.00050 0.00083 0.02385
Sn4 -0.00027 -0.00004 0.00320
Sn5 0.00029 -0.00021 -0.00178
Sn6 0.00100 -0.00051 -0.00036
Sn7 0.00041 -0.00005 0.00094
Sn8 0.00129 0.00071 0.00074
Sn9 0.00046 -0.00116 0.00062
Sn10 0.00144 0.00092 -0.00265
Sn11 -0.00060 0.00006 0.00258
Sn12 -0.01044 -0.01134 -0.01567
Sn13 0.00344 -0.00264 -0.00184
Sn14 -0.00231 -0.00089 0.00355
Sn15 0.00679 0.01520 0.02382
Sn16 -0.00093 0.00209 0.00110
Sn17 0.00137 -0.00077 -0.00044
Sn18 -0.00051 -0.00222 0.00074
Sn19 -0.00195 0.00060 0.00104
Sn20 -0.00232 0.00113 -0.00045
Pb1 -0.00055 0.00010 -0.00104
Pb2 -0.00139 -0.00121 0.00035
Pb3 0.00149 -0.00112 -0.00035
Pb4 0.00048 0.00315 0.00236

O11 moved by -0.00062 -0.00335 -0.01461
C1 -0.00072 -0.00017 -0.00457
C2 -0.00150 0.00129 0.00200
C3 -0.00647 0.00488 -0.00435
C4 0.00737 -0.18523 -0.48093
O1 0.00172 0.00013 0.00133
O2 -0.00093 -0.00026 0.00017
O3 0.00080 0.00070 -0.00013
O4 0.00208 -0.00573 0.00694
O5 -0.00283 -0.00411 0.00213
O6 -0.00053 0.00016 0.00270
O7 -0.00102 0.00247 -0.00219
O8 0.00116 -0.00253 0.00028
O9 -0.01557 -0.13597 -0.06598
O10 0.00057 -0.00098 0.00124
O11 -0.00529 0.31484 0.71279
O12 -0.00015 0.00003 0.00274
O13 0.02577 0.03358 -0.15613
O14 0.00321 -0.00672 0.00422
O15 -0.00241 0.00134 0.01041
O16 -0.00340 0.00153 -0.00230
Sn1 0.00874 -0.00359 0.00083
Sn2 -0.01700 -0.02163 0.00021
Sn3 -0.00198 -0.00138 -0.02248
Sn4 0.00126 0.00047 -0.00253
Sn5 0.00093 0.00124 -0.00355
Sn6 0.00060 0.00055 -0.00116
Sn7 0.00125 -0.00094 -0.00197
Sn8 0.00099 0.00018 -0.00168
Sn9 -0.00131 0.00059 0.00208
Sn10 0.00120 0.00005 0.00015
Sn11 -0.00191 -0.00052 0.00065
Sn12 0.01330 0.01246 0.01468
Sn13 -0.00174 0.00476 0.00427
Sn14 0.00108 0.00133 -0.00187
Sn15 -0.00486 -0.01280 -0.02102
Sn16 -0.00101 0.00019 -0.00042
Sn17 0.00190 -0.00132 -0.00093
Sn18 -0.00165 -0.00142 0.00011
Sn19 -0.00126 0.00173 -0.00045
Sn20 -0.00295 0.00077 0.00016
Pb1 -0.00079 0.00079 0.00050
Pb2 0.00072 -0.00122 -0.00091
Pb3 0.00130 -0.00105 0.00032
Pb4 0.00136 0.00151 0.00454

O12 moved by 0.01500 0.00002 -0.00016
C1 0.14722 -0.02885 -0.10981
C2 -0.00265 0.00057 0.00473
C3 0.00146 0.00146 0.00046
C4 -0.00041 -0.00109 -0.00220
O1 0.00084 0.00106 -0.00096
O2 -0.03842 -0.01287 -0.01179
O3 0.00092 -0.00016 -0.00282
O4 -0.00021 -0.00009 -0.00111
O5 -0.00064 -0.00118 0.00029
O6 -0.00726 0.02292 -0.08030
O7 0.00287 0.00217 -0.00346
O8 -0.00331 -0.00128 -0.00225
O9 0.00040 0.00167 0.00136
O10 -0.00053 0.00087 -0.00006
O11 0.00100 0.00035 -0.00078
O12 -0.11868 0.01677 0.19532
O13 0.00082 -0.00012 0.00234
O14 -0.00034 -0.00149 0.00069
O15 0.00339 -0.00697 0.00416
O16 -0.00069 -0.00133 -0.00090
Sn1 -0.00253 -0.00003 0.01077
Sn2 0.00130 -0.00261 -0.00103
Sn3 -0.00300 0.00060 0.00017
Sn4 0.00355 0.00085 -0.00215
Sn5 0.00110 0.00091 -0.00306
Sn6 0.00108 -0.00046 -0.00084
Sn7 0.00097 -0.00074 -0.00018
Sn8 0.00092 0.00030 -0.00127
Sn9 -0.00044 -0.00018 0.00111
Sn10 0.00118 0.00039 -0.00083
Sn11 -0.00134 -0.00021 0.00169
Sn12 0.00074 0.00127 -0.00057
Sn13 0.00205 0.00210 0.00361
Sn14 0.00962 0.00141 -0.00612
Sn15 -0.00291 0.00019 0.00196
Sn16 -0.00102 0.00104 0.00005
Sn17 0.00174 -0.00092 -0.00065
Sn18 -0.00106 -0.00152 -0.00107
Sn19 -0.00106 0.00151 0.00025
Sn20 -0.00268 0.00052 -0.00077
Pb1 -0.00040 0.00031 -0.00035
Pb2 0.00111 -0.00119 -0.00109
Pb3 0.00147 -0.00134 0.00006
Pb4 0.00379 0.00536 0.00729

O12 moved by -0.01500 -0.00002 0.00016
C1 -0.15040 0.03324 0.10898
C2 -0.00236 0.00090 0.00469
C3 0.00189 0.00083 0.00059
C4 0.00179 -0.00315 -0.00244
O1 0.00078 -0.00060 -0.00197
O2 0.03821 0.01135 0.01005
O3 0.00117 -0.00016 -0.00271
O4 -0.00117 0.00005 -0.00109
O5 -0.00085 -0.00108 0.00058
O6 0.00529 -0.02462 0.08045
O7 -0.00305 -0.00567 -0.00256
O8 0.00329 -0.00124 0.00236
O9 0.00018 0.00272 0.00091
O10 0.00006 0.00080 -0.00133
O11 -0.00114 0.00059 -0.00099
O12 0.12275 -0.01846 -0.19480
O13 -0.00017 -0.00018 0.00264
O14 -0.00065 -0.00134 0.00019
O15 -0.00364 0.00749 -0.00850
O16 -0.00125 0.00225 0.00108
Sn1 0.00223 -0.00105 -0.01042
Sn2 -0.00054 0.00123 0.00360
Sn3 0.00154 -0.00064 0.00128
Sn4 -0.00270 -0.00053 0.00302
Sn5 0.00012 0.00010 -0.00227
Sn6 0.00051 0.00049 -0.00065
Sn7 0.00070 -0.00025 -0.00084
Sn8 0.00136 0.00059 0.00032
Sn9 -0.00044 -0.00038 0.00167
Sn10 0.00146 0.00058 -0.00170
Sn11 -0.00116 -0.00023 0.00158
Sn12 0.00203 -0.00028 -0.00061
Sn13 -0.00033 -0.00005 -0.00126
Sn14 -0.01104 -0.00102 0.00782
Sn15 0.00420 -0.00015 -0.00031
Sn16 -0.00092 0.00126 0.00063
Sn17 0.00152 -0.00117 -0.00071
Sn18 -0.00110 -0.00211 0.00194
Sn19 -0.00215 0.00083 0.00034
Sn20 -0.00260 0.00140 0.00051
Pb1 -0.00094 0.00058 -0.00022
Pb2 -0.00177 -0.00127 0.00051
Pb3 0.00132 -0.00084 -0.00011
Pb4 -0.00202 -0.00079 -0.00036

O12 moved by 0.00027 0.01500 -0.00008
C1 -0.02098 0.17682 0.10166
C2 -0.00178 -0.00869 0.00578
C3 0.00071 -0.00171 0.00040
C4 0.00111 0.00074 -0.00300
O1 -0.00190 0.00464 -0.01206
O2 -0.00893 0.07808 0.10431
O3 0.00050 0.00658 -0.00183
O4 -0.00038 0.00132 -0.00002
O5 0.00074 0.00209 -0.00098
O6 0.01874 -0.02564 -0.05452
O7 0.00399 0.00059 -0.00570
O8 -0.00004 -0.00271 0.00023
O9 -0.00076 0.00114 0.00131
O10 0.00175 0.00192 -0.00100
O11 -0.00034 -0.00062 -0.00117
O12 0.01254 -0.21582 -0.15862
O13 0.00008 -0.00139 0.00315
O14 -0.00059 0.00048 -0.00026
O15 -0.00557 0.00122 -0.00647
O16 -0.00241 -0.00201 0.00415
Sn1 0.00035 0.00258 0.00357
Sn2 0.00121 0.00119 0.00405
Sn3 -0.00157 -0.00127 0.00056
Sn4 -0.00318 -0.02289 0.01063
Sn5 0.00016 0.00008 -0.00228
Sn6 0.00059 -0.00016 -0.00081
Sn7 0.00093 -0.00023 -0.00064
Sn8 0.00116 0.00046 -0.00030
Sn9 -0.00071 -0.00021 0.00084
Sn10 0.00129 0.00067 -0.00124
Sn11 -0.00108 -0.00033 0.00187
Sn12 0.00225 -0.00180 -0.00214
Sn13 -0.00230 0.00104 -0.00669
Sn14 0.00137 -0.00132 0.01648
Sn15 0.00268 0.00090 -0.00172
Sn16 -0.00095 0.00143 0.00028
Sn17 0.00160 -0.00075 -0.00039
Sn18 -0.00092 -0.00213 0.00041
Sn19 -0.00162 0.00087 0.00039
Sn20 -0.00250 0.00083 -0.00036
Pb1 -0.00058 0.00040 0.00062
Pb2 -0.00098 -0.00108 -0.00041
Pb3 0.00141 -0.00112 0.00024
Pb4 0.00489 0.00579 0.00161

O12 moved by -0.00027 -0.01500 0.00008
C1 0.02120 -0.17064 -0.10615
C2 -0.00330 0.01016 0.00378
C3 0.00258 0.00405 0.00062
C4 0.00026 -0.00506 -0.00173
O1 0.00349 -0.00423 0.00893
O2 0.00934 -0.08114 -0.10971
O3 0.00158 -0.00684 -0.00383
O4 -0.00099 -0.00137 -0.00216
O5 -0.00218 -0.00432 0.00179
O6 -0.02005 0.02288 0.05590
O7 -0.00423 -0.00398 -0.00034
O8 0.00007 0.00022 -0.00009
O9 0.00135 0.00330 0.00097
O10 -0.00219 -0.00031 -0.00038
O11 0.00018 0.00159 -0.00055
O12 -0.01342 0.21365 0.16562
O13 0.00057 0.00110 0.00185
O14 -0.00034 -0.00332 0.00113
O15 0.00536 -0.00087 0.00220
O16 0.00050 0.00298 -0.00406
Sn1 -0.00061 -0.00372 -0.00335
Sn2 -0.00045 -0.00253 -0.00150
Sn3 0.00008 0.00118 0.00088
Sn4 0.00417 0.02315 -0.00983
Sn5 0.00107 0.00094 -0.00306
Sn6 0.00101 0.00019 -0.00067
Sn7 0.00073 -0.00075 -0.00038
Sn8 0.00112 0.00043 -0.00065
Sn9 -0.00017 -0.00035 0.00191
Sn10 0.00134 0.00029 -0.00130
Sn11 -0.00142 -0.00011 0.00139
Sn12 0.00046 0.00277 0.00101
Sn13 0.00408 0.00096 0.00916
Sn14 -0.00270 0.00276 -0.01473
Sn15 -0.00140 -0.00078 0.00339
Sn16 -0.00099 0.00087 0.00039
Sn17 0.00166 -0.00132 -0.00095
Sn18 -0.00124 -0.00150 0.00044
Sn19 -0.00159 0.00146 0.00019
Sn20 -0.00278 0.00108 0.00008
Pb1 -0.00076 0.00050 -0.00117
Pb2 0.00031 -0.00135 -0.00017
Pb3 0.00137 -0.00105 -0.00030
Pb4 -0.00307 -0.00097 0.00530

O12 moved by 0.00062 0.00335 0.01461
C1 -0.09588 0.14946 0.49769
C2 -0.00160 -0.00187 0.00291
C3 0.00202 0.00146 0.00117
C4 0.00306 -0.00208 -0.00135
O1 -0.00021 0.00043 -0.00577
O2 -0.01136 0.11927 0.07416
O3 0.00100 0.00196 -0.00199
O4 -0.00126 -0.00037 -0.00201
O5 -0.00062 -0.00034 0.00153
O6 -0.05974 -0.05657 0.13167
O7 0.00348 -0.00275 -0.00667
O8 0.00477 -0.00056 0.00345
O9 -0.00118 0.00238 0.00062
O10 -0.00037 -0.00017 -0.00187
O11 -0.00123 0.00003 -0.00300
O12 0.17042 -0.20161 -0.70965
O13 -0.00076 -0.00047 0.00311
O14 -0.00129 -0.00107 0.00049
O15 0.00188 -0.00152 -0.00421
O16 -0.00166 0.00307 0.00660
Sn1 0.00258 0.00087 -0.02434
Sn2 -0.00149 0.00236 0.00030
Sn3 -0.00059 -0.00094 0.00360
Sn4 -0.00580 -0.01661 0.01769
Sn5 0.00021 -0.00069 -0.00183
Sn6 0.00088 -0.00101 0.00000
Sn7 0.00127 -0.00049 -0.00056
Sn8 0.00177 0.00130 0.00021
Sn9 -0.00033 -0.00037 0.00243
Sn10 0.00147 0.00038 -0.00170
Sn11 -0.00147 -0.00044 0.00309
Sn12 0.00474 -0.00271 -0.00546
Sn13 -0.00517 -0.00187 -0.00993
Sn14 -0.00699 0.00784 0.02570
Sn15 0.00198 0.00032 0.00471
Sn16 -0.00138 0.00151 0.00017
Sn17 0.00161 -0.00119 0.00020
Sn18 -0.00152 -0.00171 0.00267
Sn19 -0.00134 0.00147 0.00216
Sn20 -0.00328 0.00127 0.00177
Pb1 -0.00070 0.00078 -0.00136
Pb2 -0.00234 -0.00043 -0.00213
Pb3 0.00146 -0.00109 -0.00010
Pb4 0.00495 0.00276 -0.00430

O12 moved by -0.00062 -0.00335 -0.01461
C1 0.11478 -0.16781 -0.56323
C2 -0.00341 0.00345 0.00651
C3 0.00130 0.00086 -0.00015
C4 -0.00173 -0.00224 -0.00346
O1 0.00185 -0.00001 0.00295
O2 0.01221 -0.12498 -0.07876
O3 0.00108 -0.00234 -0.00352
O4 -0.00008 0.00033 -0.00019
O5 -0.00090 -0.00197 -0.00064
O6 0.06108 0.05648 -0.13484
O7 -0.00355 -0.00053 0.00064
O8 -0.00487 -0.00195 -0.00336
O9 0.00180 0.00205 0.00168
O10 -0.00008 0.00185 0.00050
O11 0.00110 0.00095 0.00132
O12 -0.19337 0.22451 0.78103
O13 0.00144 0.00017 0.00190
O14 0.00033 -0.00180 0.00042
O15 -0.00188 0.00175 0.00019
O16 -0.00026 -0.00216 -0.00651
Sn1 -0.00283 -0.00196 0.02504
Sn2 0.00226 -0.00379 0.00214
Sn3 -0.00094 0.00087 -0.00218
Sn4 0.00680 0.01703 -0.01716
Sn5 0.00101 0.00172 -0.00350
Sn6 0.00070 0.00102 -0.00149
Sn7 0.00040 -0.00051 -0.00047
Sn8 0.00050 -0.00041 -0.00116
Sn9 -0.00056 -0.00018 0.00036
Sn10 0.00116 0.00060 -0.00082
Sn11 -0.00102 0.00000 0.00018
Sn12 -0.00204 0.00375 0.00433
Sn13 0.00700 0.00393 0.01246
Sn14 0.00578 -0.00691 -0.02449
Sn15 -0.00080 -0.00020 -0.00297
Sn16 -0.00057 0.00078 0.00051
Sn17 0.00167 -0.00086 -0.00153
Sn18 -0.00064 -0.00192 -0.00183
Sn19 -0.00188 0.00086 -0.00157
Sn20 -0.00198 0.00066 -0.00205
Pb1 -0.00064 0.00010 0.00078
Pb2 0.00165 -0.00201 0.00154
Pb3 0.00132 -0.00111 0.00005
Pb4 -0.00318 0.00190 0.01122

O13 moved by 0.01500 0.00002 -0.00016
C1 -0.00178 0.00110 0.00112
C2 -0.00226 -0.00189 0.00456
C3 0.00166 0.00103 -0.00039
C4 0.13147 0.04792 -0.05728
O1 0.00405 0.00144 -0.00038
O2 0.00044 -0.00077 -0.00145
O3 0.00116 0.00033 -0.00168
O4 -0.00092 0.00069 -0.00100
O5 0.00107 -0.00123 0.00013
O6 0.00183 -0.00172 -0.00011
O7 -0.00237 -0.00085 -0.00478
O8 0.02060 0.00036 -0.00686
O9 -0.02369 0.04072 -0.02464
O10 0.00019 -0.00081 -0.00099
O11 -0.03456 0.00092 -0.02746
O12 0.00044 -0.00082 -0.00049
O13 -0.09832 -0.10631 0.10407
O14 0.00038 -0.00128 0.00086
O15 0.00614 0.00637 0.00717
O16 0.00397 0.00194 0.00053
Sn1 -0.01356 -0.00055 0.00043
Sn2 0.00950 0.01174 0.00057
Sn3 -0.00192 -0.00397 0.00818
Sn4 0.00112 -0.00068 -0.00033
Sn5 0.00071 0.00095 -0.00349
Sn6 0.00092 -0.00007 -0.00066
Sn7 0.00069 -0.00048 -0.00052
Sn8 0.00120 0.00028 -0.00077
Sn9 -0.00048 -0.00041 0.00131
Sn10 0.00143 0.00034 -0.00145
Sn11 -0.00132 -0.00022 0.00158
Sn12 -0.00087 -0.00401 -0.00384
Sn13 -0.00442 0.00335 0.00307
Sn14 -0.00475 0.00141 -0.00020
Sn15 0.00557 0.00382 0.00004
Sn16 -0.00084 0.00105 0.00029
Sn17 0.00149 -0.00111 -0.00063
Sn18 -0.00103 -0.00189 0.00061
Sn19 -0.00174 0.00126 0.00009
Sn20 -0.00274 0.00099 -0.00020
Pb1 -0.00118 0.00067 0.00011
Pb2 -0.00025 -0.00116 0.00005
Pb3 0.00192 -0.00119 0.00051
Pb4 0.00105 0.00275 0.00421

O13 moved by -0.01500 -0.00002 0.00016
C1 0.00101 0.00359 -0.00217
C2 -0.00275 0.00335 0.00487
C3 0.00164 0.00122 0.00142
C4 -0.12861 -0.05059 0.04980
O1 -0.00245 -0.00097 -0.00257
O2 -0.00029 -0.00167 -0.00098
O3 0.00092 -0.00061 -0.00386
O4 -0.00043 -0.00070 -0.00116
O5 -0.00252 -0.00106 0.00074
O6 -0.00298 -0.00012 0.00061
O7 0.00214 -0.00249 -0.00126
O8 -0.02035 -0.00280 0.00681
O9 0.02516 -0.03548 0.02639
O10 -0.00063 0.00250 -0.00038
O11 0.03482 0.00022 0.02462
O12 -0.00054 -0.00028 0.00170
O13 0.09546 0.10211 -0.09469
O14 -0.00132 -0.00152 0.00004
O15 -0.00620 -0.00585 -0.01108
O16 -0.00599 -0.00115 -0.00046
Sn1 0.01335 -0.00059 0.00013
Sn2 -0.00817 -0.01216 0.00161
Sn3 0.00051 0.00371 -0.00651
Sn4 -0.00013 0.00113 0.00100
Sn5 0.00051 0.00009 -0.00186
Sn6 0.00068 0.00012 -0.00084
Sn7 0.00098 -0.00051 -0.00051
Sn8 0.00107 0.00061 -0.00021
Sn9 -0.00041 -0.00015 0.00146
Sn10 0.00121 0.00064 -0.00108
Sn11 -0.00118 -0.00021 0.00169
Sn12 0.00344 0.00501 0.00255
Sn13 0.00617 -0.00118 -0.00060
Sn14 0.00348 -0.00109 0.00182
Sn15 -0.00419 -0.00349 0.00170
Sn16 -0.00110 0.00124 0.00039
Sn17 0.00177 -0.00098 -0.00073
Sn18 -0.00114 -0.00173 0.00022
Sn19 -0.00147 0.00108 0.00048
Sn20 -0.00254 0.00092 -0.00007
Pb1 -0.00016 0.00021 -0.00064
Pb2 -0.00041 -0.00128 -0.00059
Pb3 0.00087 -0.00100 -0.00055
Pb4 0.00080 0.00191 0.00267

O13 moved by 0.00027 0.01500 -0.00008
C1 -0.00078 0.00675 -0.00074
C2 -0.00227 -0.00899 0.00626
C3 0.00114 -0.00795 0.00121
C4 0.04894 0.24359 -0.17999
O1 0.00617 0.00709 0.00199
O2 0.00093 -0.00324 -0.00174
O3 0.00023 0.00253 -0.00131
O4 0.00069 0.00389 -0.00059
O5 0.00114 0.00188 -0.00153
O6 -0.00010 -0.00296 0.00159
O7 -0.00549 -0.00176 -0.00623
O8 0.00368 -0.01013 0.00017
O9 0.03383 0.13561 -0.09539
O10 -0.00056 0.00808 0.00116
O11 -0.00147 -0.03852 -0.02817
O12 0.00000 -0.00180 0.00051
O13 -0.10137 -0.36791 0.29000
O14 0.00029 0.00420 -0.00032
O15 0.00483 0.00348 0.00881
O16 0.00271 -0.00352 0.00269
Sn1 0.00089 0.00626 -0.00310
Sn2 0.00866 0.02479 -0.00610
Sn3 0.00190 -0.00907 0.02439
Sn4 0.00184 -0.00166 -0.00009
Sn5 0.00050 0.00029 -0.00239
Sn6 0.00088 -0.00018 -0.00143
Sn7 0.00077 -0.00033 -0.00097
Sn8 0.00079 0.00074 -0.00128
Sn9 -0.00039 -0.00035 0.00146
Sn10 0.00126 0.00082 -0.00096
Sn11 -0.00122 -0.00022 0.00189
Sn12 -0.00810 -0.00863 -0.01333
Sn13 0.00071 0.00744 -0.00027
Sn14 -0.00408 0.00071 -0.00214
Sn15 0.00567 0.00781 -0.00190
Sn16 -0.00081 0.00104 0.00054
Sn17 0.00157 -0.00113 -0.00095
Sn18 -0.00090 -0.00196 0.00005
Sn19 -0.00189 0.00142 -0.00023
Sn20 -0.00255 0.00078 -0.00027
Pb1 -0.00092 0.00034 0.00125
Pb2 -0.00057 -0.00059 0.00066
Pb3 0.00212 -0.00203 0.00152
Pb4 0.00134 0.00339 0.00518

O13 moved by -0.00027 -0.01500 0.00008
C1 -0.00002 -0.00220 -0.00021
C2 -0.00274 0.01038 0.00324
C3 0.00213 0.01018 -0.00017
C4 -0.05077 -0.25525 0.19375
O1 -0.00449 -0.00658 -0.00492
O2 -0.00078 0.00087 -0.00069
O3 0.00186 -0.00282 -0.00424
O4 -0.00202 -0.00392 -0.00152
O5 -0.00262 -0.00409 0.00235
O6 -0.00086 0.00110 -0.00118
O7 0.00535 -0.00155 0.00023
O8 -0.00356 0.00749 -0.00008
O9 -0.03442 -0.13516 0.10111
O10 0.00007 -0.00626 -0.00243
O11 0.00139 0.04000 0.02461
O12 -0.00008 0.00071 0.00064
O13 0.10450 0.37669 -0.30460
O14 -0.00126 -0.00705 0.00117
O15 -0.00480 -0.00307 -0.01271
O16 -0.00459 0.00441 -0.00256
Sn1 -0.00129 -0.00722 0.00352
Sn2 -0.00641 -0.02464 0.00783
Sn3 -0.00343 0.00880 -0.02307
Sn4 -0.00087 0.00211 0.00076
Sn5 0.00073 0.00073 -0.00295
Sn6 0.00071 0.00022 -0.00007
Sn7 0.00090 -0.00066 -0.00005
Sn8 0.00148 0.00015 0.00029
Sn9 -0.00050 -0.00021 0.00130
Sn10 0.00137 0.00016 -0.00158
Sn11 -0.00127 -0.00022 0.00138
Sn12 0.01078 0.00952 0.01222
Sn13 0.00116 -0.00538 0.00267
Sn14 0.00279 -0.00032 0.00376
Sn15 -0.00431 -0.00739 0.00356
Sn16 -0.00114 0.00125 0.00014
Sn17 0.00169 -0.00096 -0.00041
Sn18 -0.00126 -0.00167 0.00080
Sn19 -0.00133 0.00092 0.00082
Sn20 -0.00273 0.00113 0.00001
Pb1 -0.00043 0.00055 -0.00176
Pb2 -0.00008 -0.00187 -0.00122
Pb3 0.00068 -0.00016 -0.00154
Pb4 0.00051 0.00125 0.00169

O13 moved by 0.00062 0.00335 0.01461
C1 0.00100 0.00179 -0.00008
C2 -0.00341 0.00503 0.00590
C3 0.00274 0.00051 0.00175
C4 -0.04169 -0.14261 0.38484
O1 -0.00214 -0.00326 -0.00488
O2 -0.00072 -0.00124 -0.00149
O3 0.00151 -0.00141 -0.00510
O4 -0.00073 -0.00096 -0.00251
O5 -0.00249 -0.00050 0.00028
O6 -0.00223 -0.00044 -0.00139
O7 0.00406 -0.00311 -0.00013
O8 -0.00195 0.00207 -0.00031
O9 -0.01105 -0.04810 -0.01066
O10 -0.00041 0.00335 -0.00055
O11 -0.01922 -0.02595 0.15600
O12 -0.00016 -0.00019 0.00098
O13 0.06773 0.20957 -0.52477
O14 -0.00239 -0.00123 -0.00140
O15 0.00794 0.00658 -0.00615
O16 -0.00224 0.00284 -0.00049
Sn1 -0.00601 -0.00205 0.00508
Sn2 0.01214 0.00820 0.01227
Sn3 -0.00151 0.01507 -0.00953
Sn4 -0.00043 0.00175 0.00099
Sn5 0.00068 0.00001 -0.00225
Sn6 0.00080 -0.00012 -0.00019
Sn7 0.00091 -0.00049 0.00028
Sn8 0.00134 0.00032 0.00039
Sn9 -0.00023 -0.00034 0.00163
Sn10 0.00162 0.00122 -0.00038
Sn11 -0.00113 -0.00017 0.00179
Sn12 0.00594 0.00009 0.00685
Sn13 0.00388 -0.00351 0.00108
Sn14 -0.00112 -0.00164 0.00264
Sn15 -0.00699 -0.02174 -0.00936
Sn16 -0.00097 0.00158 0.00047
Sn17 0.00148 -0.00080 -0.00022
Sn18 -0.00090 -0.00199 0.00088
Sn19 -0.00170 0.00086 0.00118
Sn20 -0.00232 0.00108 0.00003
Pb1 -0.00043 0.00051 -0.00152
Pb2 -0.00042 -0.00150 -0.00137
Pb3 0.00100 -0.00047 -0.00077
Pb4 0.00022 0.00140 0.00008

O13 moved by -0.00062 -0.00335 -0.01461
C1 -0.00175 0.00275 -0.00083
C2 -0.00161 -0.00353 0.00356
C3 0.00062 0.00182 -0.00071
C4 0.03693 0.11685 -0.36538
O1 0.00374 0.00369 0.00190
O2 0.00087 -0.00114 -0.00095
O3 0.00058 0.00109 -0.00046
O4 -0.00064 0.00088 0.00027
O5 0.00102 -0.00177 0.00057
O6 0.00126 -0.00137 0.00176
O7 -0.00419 -0.00028 -0.00588
O8 0.00193 -0.00453 0.00044
O9 0.01186 0.05299 0.01188
O10 -0.00005 -0.00170 -0.00086
O11 0.01810 0.02545 -0.15204
O12 0.00007 -0.00089 0.00015
O13 -0.06022 -0.18722 0.50162
O14 0.00142 -0.00161 0.00228
O15 -0.00806 -0.00628 0.00192
O16 0.00027 -0.00192 0.00058
Sn1 0.00576 0.00097 -0.00464
Sn2 -0.01131 -0.00970 -0.01027
Sn3 0.00002 -0.01493 0.01110
Sn4 0.00139 -0.00128 -0.00029
Sn5 0.00054 0.00101 -0.00307
Sn6 0.00080 0.00016 -0.00131
Sn7 0.00075 -0.00049 -0.00128
Sn8 0.00093 0.00057 -0.00134
Sn9 -0.00065 -0.00023 0.00113
Sn10 0.00102 -0.00027 -0.00217
Sn11 -0.00136 -0.00026 0.00147
Sn12 -0.00324 0.00091 -0.00804
Sn13 -0.00212 0.00556 0.00133
Sn14 -0.00012 0.00200 -0.00098
Sn15 0.00816 0.02160 0.01110
Sn16 -0.00098 0.00071 0.00020
Sn17 0.00178 -0.00128 -0.00114
Sn18 -0.00127 -0.00164 -0.00003
Sn19 -0.00151 0.00147 -0.00060
Sn20 -0.00296 0.00082 -0.00030
Pb1 -0.00091 0.00038 0.00097
Pb2 -0.00024 -0.00094 0.00079
Pb3 0.00179 -0.00171 0.00071
Pb4 0.00160 0.00325 0.00674

O14 moved by 0.01500 0.00002 -0.00016
C1 0.00062 0.00578 -0.00054
C2 -0.00777 -0.00157 0.00418
C3 0.31511 -0.19045 0.13168
C4 0.00015 -0.00022 0.00049
O1 0.00965 0.00722 0.00029
O2 0.00000 -0.00346 -0.00186
O3 0.01218 -0.00027 -0.00277
O4 0.09623 -0.03333 0.10020
O5 0.00997 -0.00163 0.00836
O6 -0.00158 -0.00167 0.00092
O7 0.00740 -0.00202 -0.00177
O8 0.00024 -0.00269 0.00001
O9 -0.00054 0.00569 -0.00100
O10 -0.01382 -0.05203 0.01286
O11 0.00020 -0.00201 -0.00405
O12 0.00010 -0.00067 -0.00022
O13 0.00115 0.00060 0.00036
O14 -0.42850 0.26161 -0.22639
O15 0.00384 -0.00068 -0.00422
O16 -0.00125 -0.00075 0.00162
Sn1 0.00097 -0.00032 0.00025
Sn2 -0.00375 -0.00105 0.00428
Sn3 0.00496 -0.01844 -0.00608
Sn4 -0.00864 0.00413 0.00609
Sn5 0.00056 0.00036 -0.00278
Sn6 0.00088 -0.00017 -0.00086
Sn7 0.00081 -0.00049 -0.00036
Sn8 0.00123 0.00076 0.00004
Sn9 -0.00010 -0.00042 0.00126
Sn10 0.00142 0.00042 -0.00132
Sn11 -0.00151 -0.00028 0.00149
Sn12 0.01227 0.01298 -0.02250
Sn13 -0.00104 0.00454 -0.00002
Sn14 -0.00231 -0.00529 0.00411
Sn15 -0.00574 0.01545 -0.00497
Sn16 -0.00089 0.00145 0.00054
Sn17 0.00164 -0.00106 -0.00055
Sn18 -0.00090 -0.00205 0.00053
Sn19 -0.00163 0.00120 0.00056
Sn20 -0.00263 0.00067 0.00011
Pb1 -0.00067 0.00004 -0.00085
Pb2 -0.00017 -0.00121 -0.00060
Pb3 0.00155 -0.00132 -0.00019
Pb4 0.00032 0.00268 0.00353

O14 moved by -0.01500 -0.00002 0.00016
C1 -0.00140 -0.00124 -0.00042
C2 0.00270 0.00302 0.00535
C3 -0.29773 0.17208 -0.11735
C4 0.00116 -0.00401 -0.00522
O1 -0.00833 -0.00710 -0.00341
O2 0.00012 0.00112 -0.00056
O3 -0.01060 0.00001 -0.00287
O4 -0.09490 0.03184 -0.09885
O5 -0.01175 -0.00060 -0.00789
O6 0.00059 -0.00015 -0.00053
O7 -0.00767 -0.00128 -0.00421
O8 -0.00027 0.00019 0.00008
O9 0.00110 -0.00132 0.00325
O10 0.01242 0.05430 -0.01446
O11 -0.00034 0.00294 0.00229
O12 -0.00019 -0.00042 0.00139
O13 -0.00050 -0.00093 0.00466
O14 0.41312 -0.24283 0.21107
O15 -0.00404 0.00100 0.00007
O16 -0.00064 0.00168 -0.00157
Sn1 -0.00129 -0.00078 0.00029
Sn2 0.00461 -0.00031 -0.00174
Sn3 -0.00623 0.01842 0.00771
Sn4 0.00970 -0.00375 -0.00550
Sn5 0.00067 0.00067 -0.00257
Sn6 0.00072 0.00021 -0.00063
Sn7 0.00086 -0.00050 -0.00067
Sn8 0.00105 0.00013 -0.00101
Sn9 -0.00079 -0.00014 0.00151
Sn10 0.00121 0.00054 -0.00122
Sn11 -0.00098 -0.00015 0.00176
Sn12 -0.01002 -0.01192 0.02133
Sn13 0.00283 -0.00254 0.00248
Sn14 0.00102 0.00572 -0.00250
Sn15 0.00712 -0.01525 0.00676
Sn16 -0.00105 0.00084 0.00013
Sn17 0.00162 -0.00102 -0.00081
Sn18 -0.00127 -0.00157 0.00032
Sn19 -0.00159 0.00114 0.00002
Sn20 -0.00265 0.00124 -0.00037
Pb1 -0.00066 0.00086 0.00030
Pb2 -0.00049 -0.00124 0.00004
Pb3 0.00124 -0.00087 0.00013
Pb4 0.00153 0.00197 0.00330

O14 moved by 0.00027 0.01500 -0.00008
C1 -0.00165 -0.00316 0.00011
C2 0.00208 0.01466 0.00259
C3 -0.15217 0.28461 -0.11421
C4 0.00259 -0.01546 -0.00689
O1 0.00780 -0.00205 0.00213
O2 0.00052 0.00222 0.00003
O3 -0.00364 -0.00299 -0.00263
O4 -0.03438 -0.03658 -0.02269
O5 -0.00833 -0.00509 -0.00240
O6 0.00071 0.00192 -0.00036
O7 0.00106 -0.00160 -0.00443
O8 -0.00148 0.00221 0.00050
O9 0.00884 0.02385 0.00302
O10 -0.06571 0.14461 -0.05653
O11 -0.00068 0.00827 0.00277
O12 -0.00012 0.00138 0.00051
O13 0.00045 0.00553 0.00133
O14 0.23697 -0.40611 0.17780
O15 -0.00392 0.00170 0.00077
O16 -0.00421 0.00539 0.00113
Sn1 -0.00034 -0.00490 -0.00168
Sn2 0.00353 -0.00455 -0.00442
Sn3 -0.01090 0.00693 -0.00464
Sn4 0.00495 -0.00010 -0.00149
Sn5 0.00064 0.00062 -0.00246
Sn6 0.00050 0.00029 -0.00090
Sn7 0.00122 -0.00061 -0.00084
Sn8 0.00132 0.00004 -0.00112
Sn9 -0.00067 0.00009 0.00144
Sn10 0.00142 0.00093 -0.00149
Sn11 -0.00131 -0.00018 0.00154
Sn12 0.00720 -0.00847 0.00599
Sn13 0.00232 -0.00136 0.00173
Sn14 -0.00633 -0.00126 0.00347
Sn15 0.01559 -0.01268 0.02053
Sn16 -0.00133 0.00070 -0.00038
Sn17 0.00185 -0.00109 -0.00064
Sn18 -0.00152 -0.00126 0.00052
Sn19 -0.00130 0.00123 -0.00039
Sn20 -0.00293 0.00156 -0.00064
Pb1 -0.00062 0.00081 -0.00077
Pb2 -0.00011 -0.00143 0.00017
Pb3 0.00093 -0.00009 -0.00012
Pb4 0.00118 0.00145 0.00397

O14 moved by -0.00027 -0.01500 0.00008
C1 0.00088 0.00771 -0.00111
C2 -0.00743 -0.01306 0.00664
C3 0.17577 -0.29731 0.12801
C4 -0.00118 0.01112 0.00221
O1 -0.00618 0.00251 -0.00509
O2 -0.00040 -0.00456 -0.00243
O3 0.00576 0.00262 -0.00292
O4 0.03176 0.03748 0.01959
O5 0.00681 0.00263 0.00331
O6 -0.00172 -0.00373 0.00076
O7 -0.00113 -0.00180 -0.00161
O8 0.00144 -0.00473 -0.00040
O9 -0.00782 -0.01876 -0.00076
O10 0.06774 -0.14774 0.05697
O11 0.00056 -0.00733 -0.00440
O12 0.00003 -0.00243 0.00066
O13 0.00022 -0.00573 0.00358
O14 -0.25945 0.42128 -0.19001
O15 0.00389 -0.00132 -0.00492
O16 0.00232 -0.00446 -0.00107
Sn1 0.00006 0.00375 0.00223
Sn2 -0.00282 0.00311 0.00700
Sn3 0.00925 -0.00666 0.00606
Sn4 -0.00391 0.00061 0.00214
Sn5 0.00059 0.00040 -0.00289
Sn6 0.00109 -0.00025 -0.00060
Sn7 0.00044 -0.00037 -0.00019
Sn8 0.00095 0.00084 0.00016
Sn9 -0.00021 -0.00065 0.00133
Sn10 0.00121 0.00001 -0.00101
Sn11 -0.00118 -0.00025 0.00173
Sn12 -0.00450 0.00974 -0.00746
Sn13 -0.00053 0.00344 0.00072
Sn14 0.00504 0.00148 -0.00178
Sn15 -0.01448 0.01252 -0.01896
Sn16 -0.00061 0.00160 0.00106
Sn17 0.00142 -0.00100 -0.00071
Sn18 -0.00064 -0.00237 0.00033
Sn19 -0.00191 0.00110 0.00098
Sn20 -0.00235 0.00034 0.00037
Pb1 -0.00072 0.00008 0.00020
Pb2 -0.00054 -0.00103 -0.00075
Pb3 0.00185 -0.00208 0.00008
Pb4 0.00065 0.00322 0.00286

O14 moved by 0.00062 0.00335 0.01461
C1 -0.00048 0.00210 -0.00002
C2 -0.00696 0.00158 0.01577
C3 0.08474 -0.05046 0.17254
C4 0.00050 -0.00077 0.00013
O1 0.00652 0.00268 -0.00214
O2 0.00081 -0.00166 -0.00227
O3 0.00346 -0.00141 -0.00737
O4 0.08693 -0.03110 0.02780
O5 0.00945 -0.00169 0.00349
O6 -0.00055 -0.00154 -0.00073
O7 0.00220 0.00092 -0.00180
O8 0.00122 -0.00345 -0.00016
O9 0.00007 0.00362 0.00132
O10 -0.00069 -0.01272 -0.03245
O11 0.00017 0.00008 -0.00346
O12 0.00019 -0.00080 0.00070
O13 0.00076 0.00039 0.00049
O14 -0.17756 0.09789 -0.17919
O15 0.00164 -0.00154 -0.00337
O16 0.00596 -0.00616 -0.00261
Sn1 0.00021 0.00148 0.00108
Sn2 -0.00157 -0.00057 0.00424
Sn3 -0.00472 -0.01619 -0.00569
Sn4 -0.00101 -0.00029 0.00315
Sn5 0.00055 0.00063 -0.00209
Sn6 0.00098 0.00011 0.00003
Sn7 0.00050 -0.00078 0.00048
Sn8 0.00095 0.00054 -0.00026
Sn9 -0.00047 -0.00033 0.00143
Sn10 0.00101 -0.00056 -0.00015
Sn11 -0.00105 -0.00025 0.00151
Sn12 -0.00935 0.00993 0.00964
Sn13 -0.00168 0.00264 0.00126
Sn14 0.00041 0.00127 0.00281
Sn15 0.00015 0.00918 -0.00556
Sn16 -0.00058 0.00112 0.00104
Sn17 0.00138 -0.00074 -0.00037
Sn18 -0.00095 -0.00185 0.00047
Sn19 -0.00173 0.00119 0.00163
Sn20 -0.00253 0.00014 0.00106
Pb1 -0.00078 0.00013 -0.00054
Pb2 -0.00046 -0.00175 -0.00215
Pb3 0.00150 -0.00193 -0.00088
Pb4 0.00091 0.00092 0.00107

O14 moved by -0.00062 -0.00335 -0.01461
C1 -0.00029 0.00244 -0.00092
C2 0.00188 0.00001 -0.00642
C3 -0.07972 0.05087 -0.17273
C4 0.00084 -0.00354 -0.00489
O1 -0.00496 -0.00230 -0.00078
O2 -0.00064 -0.00072 -0.00015
O3 -0.00140 0.00109 0.00186
O4 -0.08678 0.03027 -0.03061
O5 -0.01129 -0.00055 -0.00282
O6 -0.00043 -0.00026 0.00112
O7 -0.00228 -0.00428 -0.00425
O8 -0.00128 0.00099 0.00026
O9 0.00051 0.00070 0.00103
O10 -0.00046 0.01588 0.03030
O11 -0.00032 0.00095 0.00175
O12 -0.00028 -0.00028 0.00044
O13 -0.00011 -0.00070 0.00454
O14 0.17437 -0.10019 0.18334
O15 -0.00184 0.00189 -0.00074
O16 -0.00802 0.00721 0.00273
Sn1 -0.00052 -0.00264 -0.00058
Sn2 0.00239 -0.00084 -0.00178
Sn3 0.00313 0.01631 0.00734
Sn4 0.00193 0.00075 -0.00243
Sn5 0.00068 0.00040 -0.00325
Sn6 0.00061 -0.00006 -0.00153
Sn7 0.00116 -0.00021 -0.00152
Sn8 0.00132 0.00034 -0.00071
Sn9 -0.00041 -0.00022 0.00133
Sn10 0.00162 0.00150 -0.00234
Sn11 -0.00144 -0.00018 0.00175
Sn12 0.01241 -0.00836 -0.01177
Sn13 0.00351 -0.00063 0.00119
Sn14 -0.00173 -0.00091 -0.00114
Sn15 0.00133 -0.00924 0.00748
Sn16 -0.00136 0.00117 -0.00037
Sn17 0.00189 -0.00135 -0.00099
Sn18 -0.00122 -0.00176 0.00037
Sn19 -0.00149 0.00114 -0.00105
Sn20 -0.00274 0.00178 -0.00133
Pb1 -0.00055 0.00077 -0.00003
Pb2 -0.00019 -0.00072 0.00157
Pb3 0.00128 -0.00022 0.00085
Pb4 0.00093 0.00372 0.00579

O15 moved by 0.01500 0.00002 -0.00016
C1 0.00235 0.01335 -0.00207
C2 0.00013 -0.01394 0.00598
C3 -0.00109 0.00838 -0.00216
C4 -0.00108 -0.01248 -0.00763
O1 0.01038 0.01724 -0.01112
O2 -0.00199 -0.00689 -0.00357
O3 -0.00004 0.00426 -0.00184
O4 0.00152 -0.00319 -0.00101
O5 0.00083 0.00589 -0.00427
O6 0.01150 -0.01166 -0.00061
O7 -0.00438 -0.00092 -0.00239
O8 -0.00391 0.00016 -0.00738
O9 0.00043 0.00861 0.00224
O10 0.02043 -0.00749 -0.00674
O11 0.01060 0.01276 -0.00172
O12 0.00347 -0.00607 0.00370
O13 0.00646 0.00442 0.00934
O14 0.00352 -0.00536 0.00296
O15 -0.23457 -0.03260 0.02197
O16 -0.00047 -0.00018 -0.00069
Sn1 -0.00380 0.00128 0.00637
Sn2 0.02847 -0.00336 0.02344
Sn3 -0.00006 -0.00155 0.00304
Sn4 0.00395 -0.00107 -0.00149
Sn5 0.00076 0.00059 -0.00254
Sn6 0.00091 0.00006 -0.00018
Sn7 0.00121 -0.00073 -0.00070
Sn8 0.00086 0.00037 -0.00054
Sn9 -0.00149 0.00042 0.00137
Sn10 0.00139 0.00023 -0.00066
Sn11 -0.00108 -0.00038 0.00129
Sn12 -0.00203 -0.00059 -0.00158
Sn13 0.00265 0.00010 0.00274
Sn14 0.07623 0.02915 0.02937
Sn15 0.06917 0.00022 -0.05306
Sn16 -0.00088 0.00101 0.00019
Sn17 0.00175 -0.00077 -0.00114
Sn18 -0.00120 -0.00127 0.00036
Sn19 -0.00137 0.00127 0.00026
Sn20 -0.00217 0.00051 0.00033
Pb1 -0.00052 0.00080 0.00008
Pb2 -0.00089 -0.00113 -0.00064
Pb3 0.00097 -0.00084 -0.00113
Pb4 0.00308 0.00139 0.00169

O15 moved by -0.01500 -0.00002 0.00016
C1 -0.00296 -0.00863 0.00103
C2 -0.00510 0.01528 0.00345
C3 0.00431 -0.00627 0.00317
C4 0.00235 0.00825 0.00306
O1 -0.00851 -0.01640 0.00781
O2 0.00209 0.00440 0.00111
O3 0.00210 -0.00452 -0.00371
O4 -0.00284 0.00323 -0.00113
O5 -0.00231 -0.00806 0.00507
O6 -0.01204 0.00949 0.00096
O7 0.00423 -0.00243 -0.00360
O8 0.00372 -0.00264 0.00749
O9 0.00017 -0.00426 0.00000
O10 -0.02146 0.00945 0.00543
O11 -0.01096 -0.01220 0.00005
O12 -0.00349 0.00486 -0.00242
O13 -0.00584 -0.00484 -0.00455
O14 -0.00447 0.00263 -0.00213
O15 0.23080 0.03005 -0.03389
O16 -0.00147 0.00110 0.00077
Sn1 0.00355 -0.00237 -0.00571
Sn2 -0.02734 0.00191 -0.02076
Sn3 -0.00144 0.00151 -0.00165
Sn4 -0.00295 0.00152 0.00216
Sn5 0.00046 0.00044 -0.00281
Sn6 0.00070 -0.00002 -0.00130
Sn7 0.00045 -0.00026 -0.00030
Sn8 0.00141 0.00051 -0.00042
Sn9 0.00061 -0.00102 0.00130
Sn10 0.00125 0.00074 -0.00187
Sn11 -0.00141 -0.00005 0.00197
Sn12 0.00474 0.00159 0.00050
Sn13 -0.00085 0.00189 -0.00028
Sn14 -0.07010 -0.02579 -0.02481
Sn15 -0.07192 0.00015 0.05984
Sn16 -0.00107 0.00129 0.00048
Sn17 0.00151 -0.00132 -0.00022
Sn18 -0.00097 -0.00235 0.00049
Sn19 -0.00184 0.00106 0.00032
Sn20 -0.00310 0.00140 -0.00060
Pb1 -0.00082 0.00010 -0.00063
Pb2 0.00022 -0.00132 0.00006
Pb3 0.00180 -0.00134 0.00106
Pb4 -0.00122 0.00325 0.00512

O15 moved by 0.00027 0.01500 -0.00008
C1 0.00197 -0.00121 -0.00310
C2 -0.00263 -0.00526 0.00734
C3 0.00483 0.00011 0.00239
C4 -0.00207 -0.01281 -0.00576
O1 0.00838 0.00547 -0.00671
O2 0.00058 0.00050 -0.00110
O3 0.00285 0.00260 -0.00212
O4 -0.00585 0.00450 0.00268
O5 -0.00042 0.00205 -0.00235
O6 -0.00532 -0.00276 -0.00178
O7 -0.00073 -0.00024 -0.00384
O8 -0.00034 -0.00050 0.00804
O9 0.00024 0.00765 0.00154
O10 0.00118 0.00003 -0.00033
O11 0.01072 0.00764 -0.00418
O12 -0.00722 0.00053 -0.00097
O13 0.00649 0.00303 0.00822
O14 -0.00127 0.00001 -0.00159
O15 -0.03634 -0.06135 -0.00659
O16 -0.00101 0.00095 0.00058
Sn1 0.00066 0.00085 -0.00101
Sn2 -0.00362 0.01572 -0.01736
Sn3 -0.00087 -0.00534 0.00162
Sn4 0.00085 -0.00364 -0.00026
Sn5 0.00061 0.00035 -0.00237
Sn6 0.00070 -0.00007 -0.00070
Sn7 0.00109 -0.00037 -0.00045
Sn8 0.00116 0.00035 -0.00047
Sn9 -0.00043 -0.00011 0.00093
Sn10 0.00134 0.00043 -0.00132
Sn11 -0.00123 -0.00033 0.00167
Sn12 0.00009 -0.00210 -0.00095
Sn13 0.00157 -0.00288 -0.00024
Sn14 0.03401 0.02994 0.01552
Sn15 -0.00642 0.01532 0.00902
Sn16 -0.00098 0.00122 0.00029
Sn17 0.00169 -0.00090 -0.00089
Sn18 -0.00110 -0.00171 0.00040
Sn19 -0.00156 0.00128 0.00033
Sn20 -0.00261 0.00073 0.00015
Pb1 -0.00074 0.00060 0.00000
Pb2 -0.00016 -0.00126 0.00021
Pb3 0.00147 -0.00123 0.00018
Pb4 0.00042 0.00222 0.00522

O15 moved by -0.00027 -0.01500 0.00008
C1 -0.00277 0.00577 0.00215
C2 -0.00245 0.00675 0.00221
C3 -0.00142 0.00228 -0.00132
C4 0.00340 0.00860 0.00108
O1 -0.00659 -0.00502 0.00360
O2 -0.00042 -0.00290 -0.00132
O3 -0.00068 -0.00284 -0.00346
O4 0.00433 -0.00441 -0.00483
O5 -0.00105 -0.00430 0.00316
O6 0.00436 0.00092 0.00213
O7 0.00060 -0.00311 -0.00214
O8 0.00031 -0.00197 -0.00802
O9 0.00037 -0.00327 0.00074
O10 -0.00165 0.00158 -0.00105
O11 -0.01110 -0.00685 0.00248
O12 0.00721 -0.00166 0.00219
O13 -0.00596 -0.00341 -0.00332
O14 0.00029 -0.00285 0.00244
O15 0.03491 0.06234 0.00234
O16 -0.00092 -0.00003 -0.00048
Sn1 -0.00094 -0.00195 0.00157
Sn2 0.00458 -0.01732 0.02066
Sn3 -0.00061 0.00528 -0.00023
Sn4 0.00009 0.00411 0.00090
Sn5 0.00062 0.00068 -0.00298
Sn6 0.00090 0.00011 -0.00078
Sn7 0.00058 -0.00062 -0.00057
Sn8 0.00111 0.00054 -0.00049
Sn9 -0.00046 -0.00046 0.00181
Sn10 0.00129 0.00053 -0.00121
Sn11 -0.00127 -0.00010 0.00160
Sn12 0.00263 0.00311 -0.00016
Sn13 0.00020 0.00493 0.00273
Sn14 -0.03474 -0.02987 -0.01366
Sn15 0.00841 -0.01533 -0.00809
Sn16 -0.00096 0.00107 0.00038
Sn17 0.00157 -0.00119 -0.00047
Sn18 -0.00107 -0.00192 0.00045
Sn19 -0.00165 0.00106 0.00025
Sn20 -0.00267 0.00118 -0.00042
Pb1 -0.00060 0.00029 -0.00056
Pb2 -0.00050 -0.00119 -0.00078
Pb3 0.00132 -0.00095 -0.00024
Pb4 0.00143 0.00242 0.00159

O15 moved by 0.00062 0.00335 0.01461
C1 -0.00155 0.00113 0.00868
C2 -0.00548 0.00940 0.00779
C3 0.00238 -0.00553 0.00104
C4 -0.00219 -0.01138 0.01576
O1 -0.01098 -0.01206 -0.00233
O2 -0.00021 -0.00170 -0.00372
O3 0.00143 -0.00216 -0.00657
O4 -0.00196 0.00437 0.00032
O5 -0.00074 -0.00282 0.00149
O6 -0.00611 -0.00013 -0.00625
O7 -0.00158 -0.00114 -0.00300
O8 -0.01483 0.01426 0.01004
O9 0.00035 0.00638 -0.00297
O10 0.00833 0.00442 -0.00948
O11 0.00241 -0.00301 -0.01279
O12 0.00465 -0.00486 -0.00114
O13 0.01064 0.01091 -0.00272
O14 -0.00262 0.00156 -0.00178
O15 0.01103 -0.02100 -0.20783
O16 -0.00270 0.00332 0.00014
Sn1 0.00707 -0.00044 0.00055
Sn2 0.02192 -0.01019 0.07998
Sn3 -0.00083 -0.00264 0.00128
Sn4 0.00261 -0.00118 0.00229
Sn5 0.00020 0.00014 -0.00183
Sn6 0.00045 -0.00042 0.00103
Sn7 0.00096 0.00046 0.00150
Sn8 0.00165 0.00035 0.00102
Sn9 -0.00034 0.00044 0.00066
Sn10 0.00131 0.00080 -0.00168
Sn11 -0.00094 -0.00103 0.00151
Sn12 0.00220 -0.00123 -0.00019
Sn13 0.00123 -0.00838 0.00038
Sn14 0.04508 0.02315 0.04075
Sn15 -0.06855 0.00791 0.08741
Sn16 -0.00148 0.00164 0.00078
Sn17 0.00171 -0.00092 -0.00078
Sn18 -0.00121 -0.00187 0.00057
Sn19 -0.00134 0.00008 0.00170
Sn20 -0.00260 0.00126 0.00027
Pb1 0.00044 -0.00013 -0.00206
Pb2 -0.00074 -0.00116 -0.00022
Pb3 0.00023 -0.00017 -0.00215
Pb4 0.00070 0.00355 0.00244

O15 moved by -0.00062 -0.00335 -0.01461
C1 0.00081 0.00337 -0.00963
C2 0.00051 -0.00797 0.00164
C3 0.00093 0.00784 -0.00005
C4 0.00353 0.00715 -0.02076
O1 0.01269 0.01269 -0.00066
O2 0.00036 -0.00069 0.00129
O3 0.00063 0.00185 0.00104
O4 0.00059 -0.00438 -0.00252
O5 -0.00074 0.00057 -0.00065
O6 0.00505 -0.00168 0.00669
O7 0.00146 -0.00221 -0.00302
O8 0.01499 -0.01705 -0.01032
O9 0.00024 -0.00204 0.00530
O10 -0.00874 -0.00272 0.00802
O11 -0.00243 0.00401 0.01109
O12 -0.00471 0.00376 0.00227
O13 -0.01024 -0.01147 0.00773
O14 0.00165 -0.00439 0.00268
O15 -0.00583 0.02079 0.20997
O16 0.00079 -0.00244 -0.00003
Sn1 -0.00742 -0.00067 -0.00007
Sn2 -0.02349 0.00939 -0.08658
Sn3 -0.00066 0.00258 0.00012
Sn4 -0.00166 0.00164 -0.00160
Sn5 0.00102 0.00089 -0.00352
Sn6 0.00115 0.00046 -0.00254
Sn7 0.00071 -0.00146 -0.00249
Sn8 0.00061 0.00053 -0.00200
Sn9 -0.00050 -0.00109 0.00194
Sn10 0.00132 0.00017 -0.00084
Sn11 -0.00155 0.00061 0.00177
Sn12 0.00052 0.00225 -0.00093
Sn13 0.00055 0.01054 0.00204
Sn14 -0.04498 -0.02242 -0.03909
Sn15 0.06526 -0.00779 -0.08218
Sn16 -0.00047 0.00065 -0.00011
Sn17 0.00156 -0.00117 -0.00059
Sn18 -0.00096 -0.00177 0.00028
Sn19 -0.00188 0.00227 -0.00113
Sn20 -0.00268 0.00065 -0.00055
Pb1 -0.00184 0.00101 0.00157
Pb2 0.00009 -0.00128 -0.00037
Pb3 0.00262 -0.00206 0.00221
Pb4 0.00114 0.00108 0.00441

O16 moved by 0.01500 0.00002 -0.00016
C1 0.00091 0.00562 -0.00021
C2 -0.00299 -0.00011 0.00666
C3 -0.00381 0.00695 -0.00211
C4 -0.00169 -0.01036 -0.00303
O1 0.00005 0.00271 -0.00173
O2 -0.00022 -0.00132 -0.00927
O3 0.00039 0.00044 -0.00220
O4 0.00126 -0.00004 0.00005
O5 -0.00217 0.00479 -0.00085
O6 -0.00238 -0.00195 -0.00020
O7 0.00122 -0.00132 -0.00228
O8 0.01725 -0.02597 -0.00143
O9 0.00973 0.00459 0.00607
O10 0.00078 -0.00202 -0.00057
O11 -0.00080 0.00314 0.00107
O12 0.00025 -0.00205 0.00009
O13 0.00533 0.00342 0.00025
O14 -0.00071 -0.00466 0.00840
O15 0.00043 0.00011 -0.00386
O16 -0.17789 0.05043 0.00349
Sn1 0.02055 0.00984 -0.00032
Sn2 -0.00442 0.00218 0.00517
Sn3 -0.00187 0.00001 -0.00295
Sn4 0.00027 -0.00091 0.00076
Sn5 0.00296 -0.00014 0.00221
Sn6 0.00009 -0.00068 -0.00183
Sn7 0.00154 -0.00010 -0.00104
Sn8 0.00152 0.00061 -0.00019
Sn9 -0.00010 -0.00005 0.00126
Sn10 0.00432 -0.00013 -0.00216
Sn11 -0.00113 -0.00025 0.00239
Sn12 0.06556 -0.05785 -0.00343
Sn13 0.06903 0.01020 -0.00221
Sn14 0.00012 0.00113 0.00049
Sn15 -0.00063 -0.00022 0.00006
Sn16 -0.00196 0.00149 -0.00097
Sn17 0.00214 -0.00026 -0.00146
Sn18 -0.00147 -0.00120 0.00084
Sn19 -0.00089 0.00128 0.00027
Sn20 -0.00222 0.00190 -0.00019
Pb1 -0.00021 0.00026 -0.00013
Pb2 -0.00012 -0.00111 -0.00009
Pb3 0.00115 -0.00041 0.00165
Pb4 0.00084 0.00200 0.00338

O16 moved by -0.01500 -0.00002 0.00016
C1 -0.00171 -0.00109 -0.00066
C2 -0.00202 0.00168 0.00275
C3 0.00713 -0.00462 0.00316
C4 0.00307 0.00603 -0.00182
O1 0.00162 -0.00237 -0.00127
O2 0.00048 -0.00103 0.00680
O3 0.00171 -0.00077 -0.00336
O4 -0.00262 -0.00001 -0.00224
O5 0.00062 -0.00716 0.00174
O6 0.00144 0.00005 0.00046
O7 -0.00134 -0.00203 -0.00374
O8 -0.01783 0.02407 0.00155
O9 -0.00897 -0.00020 -0.00356
O10 -0.00123 0.00366 -0.00081
O11 0.00064 -0.00213 -0.00270
O12 -0.00032 0.00097 0.00099
O13 -0.00457 -0.00362 0.00484
O14 -0.00024 0.00179 -0.00750
O15 -0.00054 0.00025 -0.00027
O16 0.18282 -0.04406 -0.00389
Sn1 -0.02124 -0.01149 0.00097
Sn2 0.00518 -0.00361 -0.00264
Sn3 0.00038 -0.00004 0.00434
Sn4 0.00068 0.00134 -0.00002
Sn5 -0.00175 0.00120 -0.00770
Sn6 0.00151 0.00072 0.00034
Sn7 0.00011 -0.00089 0.00000
Sn8 0.00076 0.00026 -0.00077
Sn9 -0.00079 -0.00052 0.00149
Sn10 -0.00168 0.00108 -0.00034
Sn11 -0.00135 -0.00019 0.00086
Sn12 -0.06059 0.05483 0.00242
Sn13 -0.07585 -0.00949 0.00485
Sn14 -0.00141 -0.00072 0.00120
Sn15 0.00188 0.00029 0.00158
Sn16 0.00003 0.00079 0.00164
Sn17 0.00113 -0.00182 0.00009
Sn18 -0.00071 -0.00244 0.00001
Sn19 -0.00233 0.00105 0.00032
Sn20 -0.00305 0.00002 -0.00010
Pb1 -0.00114 0.00064 -0.00045
Pb2 -0.00053 -0.00134 -0.00048
Pb3 0.00163 -0.00174 -0.00166
Pb4 0.00099 0.00265 0.00347

O16 moved by 0.00027 0.01500 -0.00008
C1 0.00404 0.01420 -0.00721
C2 -0.00985 -0.01496 0.02621
C3 0.00737 -0.00882 0.00350
C4 0.00188 0.00857 -0.00692
O1 -0.00261 0.01797 -0.00407
O2 0.00001 -0.01031 -0.00234
O3 0.00276 0.00191 -0.00637
O4 -0.00201 0.00140 -0.00226
O5 0.01726 0.02634 -0.01117
O6 -0.00487 0.00205 0.01261
O7 -0.00087 -0.00245 -0.00345
O8 -0.03082 0.01249 0.00300
O9 -0.00227 -0.00581 -0.00250
O10 -0.00092 0.00626 0.00048
O11 -0.00050 -0.00230 -0.00125
O12 -0.00181 -0.00308 0.00389
O13 0.00203 -0.00409 0.00577
O14 -0.00177 0.00342 -0.00736
O15 -0.00067 0.00069 0.00078
O16 0.04088 -0.24606 0.00193
Sn1 0.01284 0.10117 -0.01099
Sn2 0.00445 -0.00524 -0.00255
Sn3 -0.00012 0.00098 0.00337
Sn4 0.00059 0.00158 0.00179
Sn5 0.00049 -0.00064 -0.00151
Sn6 0.00107 0.00059 -0.00084
Sn7 0.00061 -0.00081 0.00052
Sn8 0.00050 0.00135 -0.00112
Sn9 -0.00055 -0.00072 0.00234
Sn10 0.00153 0.00069 -0.00133
Sn11 -0.00091 -0.00008 0.00216
Sn12 -0.05228 0.08167 0.00579
Sn13 0.01344 0.03039 -0.00129
Sn14 0.00036 -0.00515 -0.00187
Sn15 0.00165 -0.00058 -0.00015
Sn16 -0.00089 0.00119 0.00102
Sn17 0.00202 -0.00108 -0.00132
Sn18 -0.00104 -0.00168 -0.00035
Sn19 -0.00125 0.00143 0.00051
Sn20 -0.00210 0.00029 0.00034
Pb1 0.00017 -0.00106 0.00102
Pb2 -0.00077 -0.00101 -0.00143
Pb3 0.00136 -0.00343 -0.00072
Pb4 0.00157 0.00275 0.00322

O16 moved by -0.00027 -0.01500 0.00008
C1 -0.00473 -0.00932 0.00620
C2 0.00489 0.01641 -0.01702
C3 -0.00407 0.01108 -0.00247
C4 -0.00050 -0.01277 0.00218
O1 0.00422 -0.01757 0.00126
O2 0.00020 0.00785 -0.00036
O3 -0.00074 -0.00214 0.00093
O4 0.00066 -0.00142 0.00009
O5 -0.01925 -0.02961 0.01214
O6 0.00377 -0.00381 -0.01185
O7 0.00073 -0.00089 -0.00254
O8 0.03015 -0.01461 -0.00287
O9 0.00287 0.01024 0.00481
O10 0.00050 -0.00459 -0.00183
O11 0.00036 0.00327 -0.00044
O12 0.00168 0.00191 -0.00267
O13 -0.00132 0.00376 -0.00074
O14 0.00087 -0.00627 0.00820
O15 0.00052 -0.00034 -0.00489
O16 -0.04778 0.24176 -0.00196
Sn1 -0.01247 -0.09159 0.01099
Sn2 -0.00365 0.00385 0.00507
Sn3 -0.00138 -0.00105 -0.00196
Sn4 0.00037 -0.00116 -0.00115
Sn5 0.00079 0.00166 -0.00375
Sn6 0.00051 -0.00055 -0.00067
Sn7 0.00106 -0.00018 -0.00154
Sn8 0.00178 -0.00045 0.00014
Sn9 -0.00033 0.00016 0.00042
Sn10 0.00110 0.00028 -0.00118
Sn11 -0.00159 -0.00035 0.00112
Sn12 0.06015 -0.08597 -0.00668
Sn13 -0.01163 -0.02806 0.00371
Sn14 -0.00160 0.00549 0.00342
Sn15 -0.00040 0.00067 0.00175
Sn16 -0.00105 0.00111 -0.00033
Sn17 0.00125 -0.00099 -0.00005
Sn18 -0.00113 -0.00193 0.00119
Sn19 -0.00196 0.00090 0.00006
Sn20 -0.00318 0.00161 -0.00060
Pb1 -0.00146 0.00193 -0.00148
Pb2 0.00011 -0.00144 0.00085
Pb3 0.00141 0.00124 0.00078
Pb4 0.00028 0.00189 0.00360

O16 moved by 0.00062 0.00335 0.01461
C1 0.00068 -0.00522 -0.00888
C2 -0.00323 0.00077 0.00743
C3 0.00337 -0.00108 0.00080
C4 -0.00131 -0.00580 -0.00504
O1 0.00084 0.00199 -0.00206
O2 -0.00800 -0.00194 0.02294
O3 0.00088 0.00024 -0.00390
O4 -0.00114 -0.00014 -0.00116
O5 0.00113 0.00147 -0.00392
O6 -0.00246 0.01039 0.00620
O7 -0.00084 -0.00138 -0.00105
O8 -0.00672 0.00218 -0.00147
O9 0.00628 0.00074 0.00372
O10 -0.00029 0.00188 -0.00009
O11 -0.00007 0.00148 0.00111
O12 -0.00134 0.00291 0.00701
O13 0.00138 0.00166 0.00199
O14 0.00074 0.00057 -0.00398
O15 -0.00090 0.00082 -0.00153
O16 0.00535 -0.05092 -0.05040
Sn1 0.00185 0.00780 0.00979
Sn2 0.00102 -0.00302 0.00131
Sn3 -0.00134 0.00163 -0.00166
Sn4 0.00235 0.00481 -0.00322
Sn5 0.00417 0.00113 0.00049
Sn6 0.00006 -0.00019 -0.00099
Sn7 0.00110 -0.00019 -0.00076
Sn8 0.00152 0.00069 -0.00047
Sn9 -0.00014 0.00035 0.00119
Sn10 -0.00032 0.00108 -0.00042
Sn11 -0.00138 0.00018 0.00179
Sn12 -0.01404 0.02449 0.01308
Sn13 0.01135 0.00719 0.01027
Sn14 0.00056 -0.00429 -0.00031
Sn15 0.00081 -0.00124 -0.00140
Sn16 -0.00098 0.00138 0.00143
Sn17 0.00231 -0.00068 -0.00035
Sn18 -0.00113 -0.00125 0.00115
Sn19 -0.00143 0.00059 -0.00019
Sn20 -0.00326 0.00020 0.00075
Pb1 -0.00021 0.00024 0.00068
Pb2 0.00005 -0.00150 -0.00148
Pb3 0.00105 -0.00164 0.00024
Pb4 0.00168 0.00161 0.00122

O16 moved by -0.00062 -0.00335 -0.01461
C1 -0.00142 0.00975 0.00782
C2 -0.00182 0.00070 0.00211
C3 -0.00004 0.00338 0.00024
C4 0.00265 0.00148 0.00033
O1 0.00078 -0.00155 -0.00094
O2 0.00791 -0.00053 -0.02466
O3 0.00122 -0.00058 -0.00170
O4 -0.00023 0.00010 -0.00103
O5 -0.00256 -0.00369 0.00479
O6 0.00138 -0.01197 -0.00557
O7 0.00067 -0.00197 -0.00495
O8 0.00672 -0.00473 0.00152
O9 -0.00555 0.00369 -0.00136
O10 -0.00016 -0.00022 -0.00130
O11 -0.00007 -0.00051 -0.00282
O12 0.00123 -0.00396 -0.00577
O13 -0.00067 -0.00194 0.00299
O14 -0.00170 -0.00342 0.00485
O15 0.00075 -0.00047 -0.00264
O16 -0.00714 0.05129 0.04950
Sn1 -0.00220 -0.00926 -0.00950
Sn2 -0.00026 0.00162 0.00127
Sn3 -0.00014 -0.00167 0.00308
Sn4 -0.00138 -0.00429 0.00391
Sn5 -0.00293 -0.00009 -0.00583
Sn6 0.00154 0.00024 -0.00049
Sn7 0.00057 -0.00080 -0.00026
Sn8 0.00075 0.00019 -0.00050
Sn9 -0.00075 -0.00092 0.00158
Sn10 0.00294 -0.00013 -0.00209
Sn11 -0.00111 -0.00062 0.00147
Sn12 0.01627 -0.02282 -0.01400
Sn13 -0.00909 -0.00500 -0.00779
Sn14 -0.00179 0.00459 0.00197
Sn15 0.00045 0.00131 0.00305
Sn16 -0.00096 0.00092 -0.00076
Sn17 0.00095 -0.00139 -0.00104
Sn18 -0.00106 -0.00240 -0.00031
Sn19 -0.00178 0.00175 0.00074
Sn20 -0.00200 0.00172 -0.00103
Pb1 -0.00113 0.00064 -0.00125
Pb2 -0.00072 -0.00094 0.00093
Pb3 0.00173 -0.00054 -0.00030
Pb4 0.00017 0.00303 0.00561

Sn1 moved by 0.01500 0.00002 -0.00016
C1 0.00438 0.00598 -0.01011
C2 -0.00137 -0.00543 0.00636
C3 0.00167 0.00320 -0.00030
C4 -0.00058 -0.01934 0.02175
O1 0.00402 0.00302 -0.00373
O2 0.00011 -0.00464 -0.00001
O3 0.00026 0.00231 -0.00034
O4 -0.00153 -0.00052 -0.00070
O5 0.00310 0.00011 -0.00093
O6 0.00764 -0.00115 -0.00078
O7 -0.00196 -0.00137 -0.00302
O8 0.09037 0.01354 -0.00844
O9 0.00224 0.00930 -0.00107
O10 -0.00095 -0.00071 -0.00113
O11 0.00104 -0.00060 -0.00983
O12 -0.00255 -0.00005 0.00372
O13 -0.01327 0.00129 -0.00348
O14 0.00067 -0.00163 0.00082
O15 -0.00376 0.00107 0.00524
O16 0.02002 0.01318 -0.00171
Sn1 -0.16410 -0.04330 0.02530
Sn2 0.03948 -0.01197 -0.01202
Sn3 0.00005 -0.00193 0.00293
Sn4 0.00121 0.00068 -0.00233
Sn5 0.00075 0.00120 -0.00276
Sn6 0.00126 0.00000 -0.00010
Sn7 -0.00032 -0.00019 -0.00085
Sn8 0.00096 0.00024 -0.00086
Sn9 -0.00072 -0.00029 0.00134
Sn10 0.00267 -0.00055 -0.00432
Sn11 -0.00131 -0.00025 0.00149
Sn12 -0.00026 -0.00639 -0.00271
Sn13 0.01153 0.04616 0.00235
Sn14 -0.00245 -0.00357 -0.00644
Sn15 0.00436 0.00269 0.00076
Sn16 -0.00022 0.00114 0.00128
Sn17 0.00129 -0.00143 -0.00038
Sn18 -0.00077 -0.00221 0.00033
Sn19 -0.00207 0.00108 0.00077
Sn20 -0.00264 0.00114 0.00003
Pb1 -0.00182 -0.00087 0.00194
Pb2 -0.00049 -0.00136 -0.00004
Pb3 0.00247 0.00034 -0.00037
Pb4 0.00160 0.00204 0.00225

Sn1 moved by -0.01500 -0.00002 0.00016
C1 -0.00498 -0.00116 0.00901
C2 -0.00367 0.00688 0.00309
C3 0.00162 -0.00086 0.00131
C4 0.00176 0.01452 -0.02575
O1 -0.00247 -0.00249 0.00083
O2 0.00000 0.00214 -0.00238
O3 0.00180 -0.00257 -0.00521
O4 0.00018 0.00048 -0.00148
O5 -0.00463 -0.00239 0.00178
O6 -0.00872 -0.00075 0.00119
O7 0.00177 -0.00198 -0.00299
O8 -0.10177 -0.01770 0.00930
O9 -0.00155 -0.00464 0.00329
O10 0.00053 0.00234 -0.00027
O11 -0.00113 0.00155 0.00785
O12 0.00237 -0.00107 -0.00235
O13 0.01378 -0.00141 0.00819
O14 -0.00160 -0.00122 0.00009
O15 0.00356 -0.00077 -0.00952
O16 -0.02174 -0.01183 0.00182
Sn1 0.17568 0.04373 -0.02590
Sn2 -0.03890 0.01082 0.01463
Sn3 -0.00153 0.00183 -0.00145
Sn4 -0.00023 -0.00018 0.00298
Sn5 0.00048 -0.00017 -0.00255
Sn6 0.00033 0.00003 -0.00139
Sn7 0.00198 -0.00078 -0.00016
Sn8 0.00128 0.00067 -0.00014
Sn9 -0.00017 -0.00026 0.00142
Sn10 -0.00011 0.00156 0.00184
Sn11 -0.00117 -0.00018 0.00179
Sn12 0.00277 0.00748 0.00152
Sn13 -0.00976 -0.04474 0.00009
Sn14 0.00134 0.00383 0.00802
Sn15 -0.00311 -0.00255 0.00099
Sn16 -0.00171 0.00115 -0.00060
Sn17 0.00197 -0.00066 -0.00098
Sn18 -0.00140 -0.00141 0.00049
Sn19 -0.00114 0.00126 -0.00016
Sn20 -0.00263 0.00077 -0.00030
Pb1 0.00056 0.00171 -0.00241
Pb2 -0.00018 -0.00109 -0.00053
Pb3 0.00029 -0.00252 0.00031
Pb4 0.00027 0.00260 0.00457

Sn1 moved by 0.00027 0.01500 -0.00008
C1 -0.00155 -0.00785 -0.00940
C2 -0.00136 0.02932 -0.00497
C3 0.00064 0.00841 0.00008
C4 -0.00570 -0.00806 -0.00734
O1 0.00241 -0.01716 -0.00004
O2 -0.00081 0.00151 0.00420
O3 0.00341 -0.01023 -0.00767
O4 -0.00128 -0.00237 -0.00181
O5 -0.00735 -0.01444 0.00709
O6 0.00149 0.01710 -0.00198
O7 0.00025 -0.00166 -0.00274
O8 0.02052 0.02430 -0.00272
O9 0.00447 0.00504 0.00496
O10 -0.00142 -0.00270 -0.00281
O11 0.00047 0.00284 0.00156
O12 0.00032 0.00257 0.00158
O13 0.00009 0.00658 -0.00067
O14 -0.00020 -0.00573 0.00352
O15 0.00166 0.00159 -0.00219
O16 0.00940 0.09123 -0.01347
Sn1 -0.04592 -0.16770 0.02267
Sn2 -0.00643 -0.00627 0.00100
Sn3 -0.00108 0.00156 -0.00176
Sn4 0.00145 0.00338 0.00098
Sn5 0.00146 0.00156 -0.00219
Sn6 0.00109 -0.00002 -0.00032
Sn7 0.00067 -0.00061 -0.00081
Sn8 0.00177 -0.00075 -0.00003
Sn9 -0.00066 -0.00019 0.00082
Sn10 -0.00045 -0.00068 0.00232
Sn11 -0.00128 -0.00042 0.00121
Sn12 -0.01267 0.02923 -0.00393
Sn13 0.04383 0.02055 0.00195
Sn14 -0.00239 -0.00354 0.01350
Sn15 0.00060 -0.00155 0.00164
Sn16 -0.00077 0.00085 -0.00045
Sn17 0.00123 -0.00119 -0.00045
Sn18 -0.00120 -0.00218 0.00117
Sn19 -0.00189 0.00138 0.00055
Sn20 -0.00264 0.00220 -0.00043
Pb1 -0.00319 0.00247 -0.00483
Pb2 -0.00026 -0.00128 0.00027
Pb3 0.00248 0.00088 -0.00126
Pb4 0.00081 0.00203 0.00308

Sn1 moved by -0.00027 -0.01500 0.00008
C1 0.00092 0.01294 0.00829
C2 -0.00367 -0.02733 0.01431
C3 0.00274 -0.00611 0.00098
C4 0.00714 0.00405 0.00249
O1 -0.00072 0.01732 -0.00294
O2 0.00097 -0.00406 -0.00670
O3 -0.00126 0.00972 0.00198
O4 -0.00010 0.00232 -0.00040
O5 0.00582 0.01198 -0.00615
O6 -0.00257 -0.01908 0.00237
O7 -0.00039 -0.00171 -0.00328
O8 -0.02028 -0.02658 0.00282
O9 -0.00393 -0.00072 -0.00270
O10 0.00094 0.00439 0.00140
O11 -0.00061 -0.00189 -0.00320
O12 -0.00051 -0.00370 -0.00022
O13 0.00063 -0.00695 0.00578
O14 -0.00079 0.00288 -0.00267
O15 -0.00179 -0.00119 -0.00192
O16 -0.01217 -0.10158 0.01412
Sn1 0.04656 0.17851 -0.02269
Sn2 0.00722 0.00460 0.00149
Sn3 -0.00042 -0.00158 0.00320
Sn4 -0.00047 -0.00287 -0.00024
Sn5 -0.00023 -0.00053 -0.00313
Sn6 0.00050 0.00006 -0.00117
Sn7 0.00100 -0.00039 -0.00019
Sn8 0.00053 0.00162 -0.00094
Sn9 -0.00022 -0.00038 0.00193
Sn10 0.00305 0.00170 -0.00475
Sn11 -0.00121 -0.00002 0.00206
Sn12 0.01552 -0.02855 0.00278
Sn13 -0.04273 -0.01865 0.00048
Sn14 0.00115 0.00363 -0.01171
Sn15 0.00066 0.00158 -0.00001
Sn16 -0.00117 0.00144 0.00113
Sn17 0.00204 -0.00090 -0.00092
Sn18 -0.00098 -0.00143 -0.00030
Sn19 -0.00133 0.00095 0.00003
Sn20 -0.00263 -0.00030 0.00013
Pb1 0.00183 -0.00163 0.00426
Pb2 -0.00041 -0.00116 -0.00085
Pb3 0.00032 -0.00306 0.00120
Pb4 0.00104 0.00263 0.00375

Sn1 moved by 0.00062 0.00335 0.01461
C1 -0.02216 -0.04220 0.03778
C2 -0.00118 0.01403 -0.00115
C3 0.00189 0.00726 0.00058
C4 0.00825 -0.01048 -0.00130
O1 -0.00073 -0.00615 0.00379
O2 0.00495 0.02079 -0.00221
O3 0.00203 -0.00490 -0.00327
O4 -0.00163 -0.00269 -0.00316
O5 -0.00425 -0.00809 0.00495
O6 0.00443 0.00694 0.02279
O7 0.00197 -0.00197 -0.00575
O8 -0.00233 0.00467 0.01375
O9 0.00044 0.00488 0.00125
O10 -0.00213 -0.00318 -0.00206
O11 -0.00289 0.00230 -0.00139
O12 0.01002 0.00321 -0.02499
O13 0.00002 -0.00184 0.00722
O14 -0.00037 -0.00431 0.00243
O15 0.00612 -0.00085 -0.00142
O16 0.00176 0.01177 0.00916
Sn1 0.00734 -0.01960 -0.08597
Sn2 -0.00224 -0.00139 -0.00619
Sn3 -0.00089 -0.00104 0.00350
Sn4 -0.00210 -0.00446 0.00656
Sn5 0.00072 0.00088 -0.00163
Sn6 0.00047 0.00023 -0.00105
Sn7 0.00109 -0.00096 0.00169
Sn8 0.00098 0.00064 -0.00093
Sn9 -0.00053 -0.00037 0.00164
Sn10 -0.00150 0.00171 0.00111
Sn11 -0.00122 -0.00026 0.00194
Sn12 -0.00242 0.00745 -0.00473
Sn13 0.00950 0.00624 -0.00798
Sn14 -0.01163 0.02255 0.01814
Sn15 0.00124 0.00136 0.00864
Sn16 -0.00060 0.00096 -0.00024
Sn17 0.00200 -0.00137 -0.00126
Sn18 -0.00081 -0.00211 -0.00060
Sn19 -0.00150 0.00139 -0.00022
Sn20 -0.00219 0.00125 -0.00037
Pb1 0.00044 -0.00180 -0.00034
Pb2 0.00015 -0.00143 0.00149
Pb3 0.00080 -0.00210 0.00013
Pb4 -0.00128 0.00305 0.00955

Sn1 moved by -0.00062 -0.00335 -0.01461
C1 0.02115 0.04646 -0.03810
C2 -0.00380 -0.01249 0.01053
C3 0.00140 -0.00489 0.00043
C4 -0.00677 0.00621 -0.00368
O1 0.00226 0.00667 -0.00666
O2 -0.00474 -0.02291 -0.00027
O3 0.00004 0.00461 -0.00222
O4 0.00027 0.00264 0.00098
O5 0.00272 0.00571 -0.00405
O6 -0.00619 -0.00923 -0.01847
O7 -0.00209 -0.00138 -0.00025
O8 0.00276 -0.00710 -0.01353
O9 0.00016 -0.00051 0.00109
O10 0.00168 0.00481 0.00074
O11 0.00269 -0.00128 -0.00022
O12 -0.01010 -0.00433 0.02610
O13 0.00072 0.00144 -0.00208
O14 -0.00058 0.00144 -0.00151
O15 -0.00618 0.00119 -0.00265
O16 -0.00363 -0.01086 -0.00879
Sn1 -0.00739 0.01846 0.08126
Sn2 0.00311 -0.00017 0.00855
Sn3 -0.00061 0.00099 -0.00211
Sn4 0.00304 0.00487 -0.00585
Sn5 0.00052 0.00017 -0.00373
Sn6 0.00113 -0.00018 -0.00046
Sn7 0.00056 -0.00002 -0.00279
Sn8 0.00128 0.00024 -0.00005
Sn9 -0.00034 -0.00019 0.00112
Sn10 0.00417 -0.00078 -0.00363
Sn11 -0.00128 -0.00017 0.00131
Sn12 0.00501 -0.00629 0.00359
Sn13 -0.00747 -0.00385 0.01048
Sn14 0.01019 -0.02190 -0.01626
Sn15 0.00003 -0.00128 -0.00698
Sn16 -0.00135 0.00133 0.00092
Sn17 0.00126 -0.00072 -0.00009
Sn18 -0.00137 -0.00150 0.00144
Sn19 -0.00171 0.00094 0.00079
Sn20 -0.00310 0.00065 0.00008
Pb1 -0.00177 0.00271 -0.00016
Pb2 -0.00079 -0.00101 -0.00207
Pb3 0.00199 -0.00008 -0.00014
Pb4 0.00311 0.00160 -0.00272

Sn2 moved by 0.01500 0.00002 -0.00016
C1 -0.00099 -0.00155 0.00389
C2 -0.00508 0.03106 0.00345
C3 0.00333 -0.01289 -0.00070
C4 0.00608 0.02279 -0.04216
O1 0.00025 -0.01610 -0.00470
O2 -0.00009 0.00091 -0.00185
O3 0.00454 -0.00903 -0.01023
O4 0.00110 0.00285 0.00056
O5 -0.00508 -0.00877 0.00578
O6 -0.00396 0.00183 -0.00422
O7 0.00264 -0.00190 -0.00238
O8 0.06765 -0.06197 -0.01343
O9 -0.00356 -0.01649 0.00963
O10 -0.00201 0.00809 0.00503
O11 -0.00029 0.00185 0.01659
O12 0.00089 0.00023 -0.00157
O13 0.00887 0.00675 0.01257
O14 -0.00473 0.00184 -0.00219
O15 0.02773 -0.00410 0.02022
O16 -0.00577 0.00464 -0.00005
Sn1 0.03926 -0.00829 -0.00239
Sn2 -0.13830 0.06961 -0.00844
Sn3 -0.00160 0.00212 -0.00479
Sn4 0.00016 0.00125 0.00416
Sn5 0.00071 0.00047 -0.00259
Sn6 0.00060 -0.00013 -0.00113
Sn7 0.00127 -0.00041 -0.00098
Sn8 0.00147 0.00035 -0.00054
Sn9 -0.00021 -0.00023 0.00148
Sn10 0.00150 0.00055 -0.00077
Sn11 -0.00130 -0.00004 0.00198
Sn12 0.00818 0.00291 0.00363
Sn13 -0.00038 -0.01632 0.00125
Sn14 0.00830 0.00062 0.02129
Sn15 -0.00775 -0.00314 -0.01059
Sn16 -0.00137 0.00127 0.00001
Sn17 0.00151 -0.00066 -0.00045
Sn18 -0.00109 -0.00195 0.00095
Sn19 -0.00152 0.00128 0.00032
Sn20 -0.00298 0.00096 -0.00020
Pb1 -0.00109 0.00147 -0.00242
Pb2 0.00006 -0.00143 -0.00054
Pb3 0.00277 -0.00218 0.00284
Pb4 0.00025 0.00187 0.00356

Sn2 moved by -0.01500 -0.00002 0.00016
C1 0.00017 0.00604 -0.00474
C2 -0.00002 -0.02915 0.00603
C3 0.00007 0.01544 0.00178
C4 -0.00484 -0.02715 0.03741
O1 0.00177 0.01641 0.00181
O2 0.00025 -0.00326 -0.00059
O3 -0.00237 0.00858 0.00456
O4 -0.00254 -0.00294 -0.00278
O5 0.00358 0.00640 -0.00487
O6 0.00296 -0.00361 0.00453
O7 -0.00279 -0.00146 -0.00363
O8 -0.06413 0.05470 0.01196
O9 0.00421 0.02086 -0.00734
O10 0.00155 -0.00655 -0.00656
O11 0.00012 -0.00089 -0.01834
O12 -0.00094 -0.00132 0.00268
O13 -0.00903 -0.00829 -0.00708
O14 0.00377 -0.00475 0.00309
O15 -0.02809 0.00444 -0.02409
O16 0.00392 -0.00371 0.00015
Sn1 -0.03934 0.00684 0.00282
Sn2 0.13587 -0.06466 0.01175
Sn3 0.00012 -0.00216 0.00622
Sn4 0.00080 -0.00077 -0.00342
Sn5 0.00051 0.00056 -0.00275
Sn6 0.00100 0.00017 -0.00036
Sn7 0.00039 -0.00058 -0.00005
Sn8 0.00080 0.00054 -0.00046
Sn9 -0.00067 -0.00034 0.00127
Sn10 0.00114 0.00042 -0.00177
Sn11 -0.00119 -0.00039 0.00130
Sn12 -0.00542 -0.00186 -0.00479
Sn13 0.00213 0.01843 0.00117
Sn14 -0.00970 -0.00028 -0.01932
Sn15 0.00924 0.00318 0.01222
Sn16 -0.00058 0.00103 0.00067
Sn17 0.00175 -0.00143 -0.00091
Sn18 -0.00108 -0.00168 -0.00011
Sn19 -0.00169 0.00105 0.00026
Sn20 -0.00230 0.00096 -0.00006
Pb1 -0.00030 -0.00058 0.00191
Pb2 -0.00072 -0.00102 -0.00002
Pb3 0.00003 0.00001 -0.00292
Pb4 0.00160 0.00278 0.00329

Sn2 moved by 0.00027 0.01500 -0.00008
C1 0.00048 0.00445 -0.00677
C2 0.00242 0.02927 -0.00024
C3 -0.00085 0.00872 0.00317
C4 0.00972 0.03445 -0.04679
O1 -0.00942 -0.01120 -0.00722
O2 0.00001 -0.00275 0.00029
O3 0.00086 -0.00715 -0.00748
O4 -0.00029 -0.00271 -0.00416
O5 -0.00253 -0.01074 0.00726
O6 -0.00131 -0.00019 0.00469
O7 0.00169 -0.00301 -0.00210
O8 -0.05776 0.07670 0.01356
O9 -0.00277 -0.01676 0.00726
O10 0.00179 -0.00074 -0.00507
O11 -0.00060 0.00278 0.02023
O12 -0.00190 0.00136 0.00335
O13 0.01153 0.02343 0.00612
O14 -0.00094 -0.00513 0.00140
O15 -0.00255 0.01679 -0.01605
O16 0.00183 -0.00411 -0.00139
Sn1 -0.01075 -0.00588 0.00129
Sn2 0.06417 -0.15908 0.01746
Sn3 -0.00115 0.00696 -0.00372
Sn4 0.00046 0.00410 0.00327
Sn5 0.00053 0.00114 -0.00326
Sn6 0.00089 0.00034 -0.00007
Sn7 0.00058 -0.00083 0.00007
Sn8 0.00114 0.00042 0.00010
Sn9 -0.00058 -0.00029 0.00134
Sn10 0.00164 0.00039 0.00038
Sn11 -0.00116 -0.00041 0.00121
Sn12 0.00450 0.00984 0.00142
Sn13 -0.00706 0.02846 0.00432
Sn14 0.00388 -0.00791 0.00962
Sn15 -0.00246 -0.01037 0.00118
Sn16 -0.00099 0.00093 0.00091
Sn17 0.00177 -0.00145 -0.00085
Sn18 -0.00111 -0.00176 0.00037
Sn19 -0.00136 0.00070 -0.00005
Sn20 -0.00258 0.00057 -0.00045
Pb1 0.00043 -0.00067 -0.00260
Pb2 -0.00035 -0.00128 -0.00078
Pb3 -0.00069 0.00008 -0.00389
Pb4 0.00084 0.00256 0.00256

Sn2 moved by -0.00027 -0.01500 0.00008
C1 -0.00123 0.00016 0.00583
C2 -0.00725 -0.02765 0.00971
C3 0.00411 -0.00651 -0.00211
C4 -0.00865 -0.03915 0.04236
O1 0.01093 0.01174 0.00417
O2 0.00013 0.00034 -0.00274
O3 0.00116 0.00683 0.00188
O4 -0.00103 0.00271 0.00197
O5 0.00102 0.00849 -0.00641
O6 0.00031 -0.00167 -0.00429
O7 -0.00183 -0.00034 -0.00392
O8 0.06235 -0.08278 -0.01504
O9 0.00341 0.02116 -0.00494
O10 -0.00222 0.00250 0.00365
O11 0.00046 -0.00184 -0.02210
O12 0.00182 -0.00246 -0.00220
O13 -0.01271 -0.02594 -0.00022
O14 -0.00004 0.00232 -0.00053
O15 0.00227 -0.01625 0.01146
O16 -0.00373 0.00491 0.00151
Sn1 0.01043 0.00484 -0.00079
Sn2 -0.06596 0.16384 -0.01377
Sn3 -0.00034 -0.00703 0.00517
Sn4 0.00052 -0.00362 -0.00254
Sn5 0.00068 -0.00012 -0.00205
Sn6 0.00071 -0.00029 -0.00142
Sn7 0.00109 -0.00016 -0.00107
Sn8 0.00113 0.00047 -0.00107
Sn9 -0.00030 -0.00027 0.00141
Sn10 0.00100 0.00059 -0.00290
Sn11 -0.00134 -0.00003 0.00206
Sn12 -0.00179 -0.00882 -0.00257
Sn13 0.00904 -0.02659 -0.00200
Sn14 -0.00530 0.00816 -0.00797
Sn15 0.00385 0.01048 0.00032
Sn16 -0.00096 0.00136 -0.00022
Sn17 0.00149 -0.00063 -0.00052
Sn18 -0.00106 -0.00187 0.00047
Sn19 -0.00185 0.00164 0.00063
Sn20 -0.00270 0.00134 0.00018
Pb1 -0.00180 0.00153 0.00210
Pb2 -0.00031 -0.00117 0.00022
Pb3 0.00349 -0.00231 0.00388
Pb4 0.00101 0.00210 0.00429

Sn2 moved by 0.00062 0.00335 0.01461
C1 0.00114 -0.00258 -0.00161
C2 -0.00037 0.01284 -0.00147
C3 -0.00197 0.01456 0.00024
C4 -0.00405 -0.01075 -0.01247
O1 0.00121 -0.00516 0.00404
O2 0.00086 0.00160 0.00027
O3 -0.00022 -0.00473 -0.00307
O4 0.00074 -0.00630 -0.00493
O5 -0.00122 -0.00766 0.00597
O6 -0.00187 0.00285 0.00448
O7 0.00050 -0.00214 -0.00501
O8 -0.01837 0.02325 0.02052
O9 0.00037 0.00352 0.00337
O10 -0.00032 -0.00573 -0.00061
O11 0.00317 0.00649 0.00425
O12 -0.00271 0.00266 -0.00032
O13 0.00300 -0.00106 0.01657
O14 0.00227 -0.00775 0.00475
O15 0.02424 -0.01517 0.08715
O16 0.00333 -0.00422 0.00045
Sn1 -0.01416 -0.00208 -0.00640
Sn2 -0.00381 -0.01904 -0.17645
Sn3 -0.00101 0.00179 0.00355
Sn4 -0.00008 0.00113 0.00336
Sn5 0.00065 0.00072 -0.00292
Sn6 0.00106 0.00045 -0.00135
Sn7 0.00071 -0.00105 -0.00146
Sn8 0.00086 0.00070 -0.00166
Sn9 -0.00073 -0.00048 0.00244
Sn10 0.00160 0.00036 -0.00111
Sn11 -0.00118 -0.00018 0.00131
Sn12 0.00172 0.00325 -0.00474
Sn13 -0.00187 0.01868 -0.00097
Sn14 0.02938 0.00517 0.01509
Sn15 -0.01956 -0.00185 0.03749
Sn16 -0.00075 0.00081 0.00092
Sn17 0.00155 -0.00134 -0.00097
Sn18 -0.00121 -0.00174 -0.00055
Sn19 -0.00146 0.00146 -0.00071
Sn20 -0.00284 0.00073 -0.00029
Pb1 -0.00276 -0.00077 0.00249
Pb2 -0.00009 -0.00115 0.00045
Pb3 0.00356 -0.00252 0.00287
Pb4 0.00070 0.00239 0.00693

Sn2 moved by -0.00062 -0.00335 -0.01461
C1 -0.00189 0.00711 0.00061
C2 -0.00460 -0.01149 0.01091
C3 0.00521 -0.01217 0.00077
C4 0.00542 0.00663 0.00705
O1 0.00048 0.00571 -0.00691
O2 -0.00071 -0.00399 -0.00268
O3 0.00228 0.00445 -0.00242
O4 -0.00206 0.00621 0.00273
O5 -0.00026 0.00540 -0.00513
O6 0.00082 -0.00464 -0.00404
O7 -0.00063 -0.00121 -0.00098
O8 0.01931 -0.02662 -0.02024
O9 0.00020 0.00066 -0.00093
O10 -0.00014 0.00737 -0.00070
O11 -0.00327 -0.00542 -0.00571
O12 0.00260 -0.00373 0.00151
O13 -0.00235 0.00078 -0.01127
O14 -0.00319 0.00487 -0.00383
O15 -0.02183 0.01478 -0.08176
O16 -0.00519 0.00504 -0.00035
Sn1 0.01378 0.00096 0.00695
Sn2 0.00087 0.01900 0.16818
Sn3 -0.00049 -0.00180 -0.00220
Sn4 0.00104 -0.00066 -0.00271
Sn5 0.00057 0.00031 -0.00243
Sn6 0.00053 -0.00041 -0.00014
Sn7 0.00096 0.00006 0.00044
Sn8 0.00141 0.00018 0.00068
Sn9 -0.00015 -0.00009 0.00029
Sn10 0.00103 0.00063 -0.00139
Sn11 -0.00132 -0.00025 0.00195
Sn12 0.00101 -0.00220 0.00364
Sn13 0.00367 -0.01646 0.00345
Sn14 -0.03024 -0.00473 -0.01321
Sn15 0.02056 0.00186 -0.03521
Sn16 -0.00120 0.00147 -0.00025
Sn17 0.00172 -0.00075 -0.00039
Sn18 -0.00096 -0.00188 0.00140
Sn19 -0.00176 0.00087 0.00128
Sn20 -0.00244 0.00119 0.00002
Pb1 0.00145 0.00167 -0.00303
Pb2 -0.00056 -0.00131 -0.00103
Pb3 -0.00082 0.00035 -0.00294
Pb4 0.00114 0.00226 -0.00011

Sn3 moved by 0.01500 0.00002 -0.00016
C1 0.00316 0.00147 -0.00149
C2 0.00165 -0.00156 0.00033
C3 -0.01669 0.02086 -0.00613
C4 -0.00371 -0.00330 -0.00639
O1 -0.00036 0.00214 -0.00092
O2 -0.00473 -0.00313 0.00084
O3 -0.00280 0.00290 0.00179
O4 0.02237 -0.01962 -0.00978
O5 -0.00285 -0.00176 0.00214
O6 -0.00095 -0.00174 0.00141
O7 0.17082 0.02367 -0.01447
O8 -0.00045 -0.00151 0.00003
O9 0.01303 0.00494 -0.00387
O10 0.00275 0.00011 0.00449
O11 0.00679 0.00521 -0.00117
O12 -0.00230 -0.00135 0.00099
O13 -0.00094 0.00237 0.00124
O14 0.00503 -0.01148 -0.00150
O15 0.00062 0.00001 -0.00216
O16 -0.00208 0.00109 -0.00064
Sn1 0.00064 -0.00087 0.00013
Sn2 -0.00044 -0.00105 0.00110
Sn3 -0.24283 -0.01995 0.01476
Sn4 0.04460 -0.00840 -0.00527
Sn5 0.00073 0.00043 -0.00248
Sn6 -0.00002 0.00060 0.00018
Sn7 0.00178 -0.00075 0.00091
Sn8 0.00122 0.00035 -0.00160
Sn9 -0.00054 -0.00009 0.00078
Sn10 0.00097 -0.00001 -0.00031
Sn11 0.00009 -0.00271 0.00468
Sn12 0.00239 -0.00089 0.00438
Sn13 0.00160 0.00207 0.00001
Sn14 0.00035 -0.00033 0.00060
Sn15 -0.00042 -0.00125 0.00035
Sn16 -0.00214 0.00145 -0.00038
Sn17 0.00151 -0.00171 -0.00187
Sn18 -0.00166 -0.00183 -0.00004
Sn19 -0.00083 0.00151 0.00110
Sn20 -0.00361 0.00018 0.00019
Pb1 -0.00001 0.00047 -0.00002
Pb2 0.00201 -0.00555 -0.00819
Pb3 0.00069 -0.00085 0.00019
Pb4 0.00558 0.01983 0.02594

Sn3 moved by -0.01500 -0.00002 0.00016
C1 -0.00390 0.00331 0.00051
C2 -0.00659 0.00297 0.00903
C3 0.02064 -0.01837 0.00750
C4 0.00493 -0.00139 0.00187
O1 0.00196 -0.00165 -0.00203
O2 0.00488 0.00066 -0.00329
O3 0.00484 -0.00312 -0.00723
O4 -0.02399 0.01925 0.00744
O5 0.00132 -0.00052 -0.00125
O6 -0.00009 -0.00015 -0.00097
O7 -0.15457 -0.02414 0.00949
O8 0.00043 -0.00103 0.00006
O9 -0.01252 -0.00048 0.00623
O10 -0.00333 0.00144 -0.00589
O11 -0.00693 -0.00407 -0.00051
O12 0.00221 0.00021 0.00014
O13 0.00168 -0.00247 0.00355
O14 -0.00625 0.00877 0.00230
O15 -0.00070 0.00033 -0.00198
O16 0.00011 -0.00016 0.00073
Sn1 -0.00090 -0.00024 0.00041
Sn2 0.00115 -0.00038 0.00148
Sn3 0.22468 0.01688 -0.01466
Sn4 -0.04332 0.00880 0.00599
Sn5 0.00049 0.00060 -0.00290
Sn6 0.00160 -0.00055 -0.00174
Sn7 -0.00010 -0.00022 -0.00193
Sn8 0.00105 0.00054 0.00063
Sn9 -0.00034 -0.00045 0.00196
Sn10 0.00166 0.00098 -0.00224
Sn11 -0.00259 0.00228 -0.00143
Sn12 0.00047 0.00194 -0.00539
Sn13 0.00018 0.00002 0.00242
Sn14 -0.00161 0.00070 0.00101
Sn15 0.00160 0.00136 0.00119
Sn16 0.00018 0.00085 0.00107
Sn17 0.00175 -0.00039 0.00048
Sn18 -0.00051 -0.00181 0.00088
Sn19 -0.00239 0.00081 -0.00050
Sn20 -0.00166 0.00172 -0.00049
Pb1 -0.00132 0.00043 -0.00053
Pb2 -0.00260 0.00305 0.00756
Pb3 0.00209 -0.00134 -0.00021
Pb4 -0.00369 -0.01501 -0.01890

Sn3 moved by 0.00027 0.01500 -0.00008
C1 -0.00267 0.00447 -0.00022
C2 0.00012 0.00189 0.00822
C3 0.05092 0.04647 0.04304
C4 0.00379 0.01204 -0.05530
O1 -0.00075 -0.00104 -0.00197
O2 0.00056 -0.00115 -0.00197
O3 0.00229 0.00051 -0.00211
O4 -0.03387 0.03339 0.01068
O5 -0.00125 0.00013 -0.00205
O6 0.00093 -0.00297 0.00078
O7 0.02440 0.01689 -0.00160
O8 0.00057 -0.00154 0.00010
O9 0.00560 0.01905 -0.00135
O10 -0.01047 -0.02709 -0.00389
O11 -0.00049 -0.01171 0.00312
O12 0.00054 -0.00178 -0.00010
O13 -0.00338 -0.00894 0.02023
O14 -0.01886 0.00540 -0.01701
O15 -0.00163 -0.00514 -0.00347
O16 -0.00093 0.00148 0.00150
Sn1 -0.00205 0.00105 -0.00109
Sn2 0.00255 0.00629 0.00138
Sn3 -0.02380 -0.11816 -0.00944
Sn4 0.00293 -0.00612 -0.00377
Sn5 0.00056 0.00030 -0.00224
Sn6 0.00111 -0.00071 -0.00140
Sn7 0.00084 -0.00074 -0.00035
Sn8 0.00081 0.00018 -0.00085
Sn9 0.00019 0.00100 -0.00026
Sn10 0.00135 0.00067 -0.00094
Sn11 -0.00244 -0.00039 0.00016
Sn12 -0.00262 -0.01264 0.00254
Sn13 0.00190 -0.00080 0.00018
Sn14 0.00149 0.00501 0.00022
Sn15 0.00133 0.03552 0.00146
Sn16 -0.00054 0.00079 0.00011
Sn17 0.00125 -0.00082 -0.00047
Sn18 -0.00131 -0.00144 0.00030
Sn19 -0.00095 0.00189 0.00155
Sn20 -0.00262 0.00088 0.00046
Pb1 -0.00037 0.00069 0.00016
Pb2 -0.00185 0.00099 0.00379
Pb3 0.00109 -0.00091 -0.00010
Pb4 0.00574 0.00713 0.01184

Sn3 moved by -0.00027 -0.01500 0.00008
C1 0.00185 -0.00002 -0.00074
C2 -0.00519 -0.00038 0.00126
C3 -0.04785 -0.04505 -0.04268
C4 -0.00246 -0.01685 0.04922
O1 0.00237 0.00147 -0.00099
O2 -0.00039 -0.00116 -0.00048
O3 -0.00020 -0.00086 -0.00350
O4 0.03380 -0.03816 -0.01508
O5 -0.00022 -0.00239 0.00289
O6 -0.00189 0.00117 -0.00040
O7 -0.02483 -0.02073 -0.00441
O8 -0.00062 -0.00095 0.00000
O9 -0.00500 -0.01424 0.00335
O10 0.00995 0.02880 0.00250
O11 0.00042 0.01304 -0.00465
O12 -0.00061 0.00073 0.00126
O13 0.00403 0.00876 -0.01502
O14 0.01811 -0.00836 0.01803
O15 0.00144 0.00545 -0.00066
O16 -0.00100 -0.00056 -0.00142
Sn1 0.00174 -0.00216 0.00161
Sn2 -0.00174 -0.00766 0.00111
Sn3 0.02146 0.12359 0.01473
Sn4 -0.00213 0.00674 0.00454
Sn5 0.00067 0.00073 -0.00310
Sn6 0.00048 0.00078 -0.00008
Sn7 0.00084 -0.00025 -0.00067
Sn8 0.00146 0.00069 -0.00012
Sn9 -0.00107 -0.00157 0.00303
Sn10 0.00129 0.00029 -0.00158
Sn11 -0.00007 -0.00001 0.00307
Sn12 0.00537 0.01373 -0.00370
Sn13 -0.00012 0.00284 0.00227
Sn14 -0.00273 -0.00464 0.00144
Sn15 0.00004 -0.03523 0.00034
Sn16 -0.00142 0.00150 0.00057
Sn17 0.00201 -0.00126 -0.00088
Sn18 -0.00088 -0.00217 0.00055
Sn19 -0.00225 0.00046 -0.00096
Sn20 -0.00266 0.00103 -0.00070
Pb1 -0.00097 0.00020 -0.00073
Pb2 0.00117 -0.00342 -0.00430
Pb3 0.00169 -0.00126 0.00003
Pb4 -0.00386 -0.00260 -0.00505

Sn3 moved by 0.00062 0.00335 0.01461
C1 0.00136 0.00318 -0.00477
C2 0.00130 0.00162 0.00643
C3 0.01802 0.04236 0.01814
C4 -0.01027 -0.06765 -0.00675
O1 -0.00009 -0.00081 -0.00104
O2 -0.00277 -0.00275 0.00107
O3 0.00215 0.00185 0.00047
O4 -0.01526 0.01839 0.02283
O5 -0.00376 -0.00199 -0.00088
O6 -0.00205 -0.00141 0.00163
O7 0.01484 0.00693 0.01035
O8 0.00088 -0.00251 -0.00058
O9 -0.00668 0.01449 0.04480
O10 -0.00295 -0.01597 -0.00140
O11 0.00045 0.00977 0.02037
O12 -0.00050 -0.00096 0.00341
O13 0.00642 0.02092 -0.00956
O14 -0.01118 -0.00534 -0.00872
O15 0.00191 -0.00015 -0.00212
O16 -0.00458 0.00335 -0.00249
Sn1 0.00163 -0.00264 0.00326
Sn2 -0.00449 -0.00338 0.00539
Sn3 -0.00148 -0.04012 -0.12088
Sn4 0.00419 -0.00354 -0.00996
Sn5 0.00075 0.00104 -0.00377
Sn6 0.00164 -0.00084 0.00161
Sn7 0.00029 -0.00024 -0.00166
Sn8 0.00050 -0.00001 -0.00030
Sn9 -0.00027 -0.00079 -0.00032
Sn10 0.00139 0.00074 -0.00039
Sn11 -0.00015 -0.00125 0.00111
Sn12 0.01118 0.00141 0.02528
Sn13 0.00159 0.00113 0.00519
Sn14 -0.00030 0.00155 -0.00305
Sn15 -0.00329 0.00767 -0.00940
Sn16 -0.00088 0.00112 0.00031
Sn17 0.00127 -0.00176 -0.00114
Sn18 -0.00073 -0.00201 0.00008
Sn19 -0.00122 0.00166 0.00039
Sn20 -0.00228 0.00160 -0.00087
Pb1 -0.00071 0.00073 0.00132
Pb2 -0.00326 0.00540 0.00625
Pb3 0.00121 -0.00053 0.00170
Pb4 0.00621 0.00976 0.00854

Sn3 moved by -0.00062 -0.00335 -0.01461
C1 -0.00213 0.00127 0.00380
C2 -0.00638 -0.00014 0.00309
C3 -0.01425 -0.04070 -0.01693
C4 0.01169 0.06380 0.00235
O1 0.00171 0.00125 -0.00195
O2 0.00291 0.00042 -0.00355
O3 -0.00006 -0.00218 -0.00613
O4 0.01416 -0.02027 -0.02572
O5 0.00231 -0.00025 0.00169
O6 0.00105 -0.00039 -0.00128
O7 -0.01534 -0.01039 -0.01663
O8 -0.00091 -0.00002 0.00066
O9 0.00740 -0.00871 -0.04652
O10 0.00233 0.01757 0.00001
O11 -0.00058 -0.00875 -0.02229
O12 0.00043 -0.00009 -0.00222
O13 -0.00576 -0.02119 0.01444
O14 0.01021 0.00259 0.00937
O15 -0.00204 0.00050 -0.00206
O16 0.00266 -0.00245 0.00257
Sn1 -0.00193 0.00154 -0.00267
Sn2 0.00526 0.00197 -0.00279
Sn3 -0.00021 0.04050 0.12762
Sn4 -0.00331 0.00412 0.01077
Sn5 0.00048 -0.00001 -0.00156
Sn6 0.00000 0.00086 -0.00309
Sn7 0.00134 -0.00076 0.00063
Sn8 0.00176 0.00088 -0.00066
Sn9 -0.00061 0.00025 0.00303
Sn10 0.00126 0.00022 -0.00210
Sn11 -0.00234 0.00083 0.00209
Sn12 -0.00851 -0.00036 -0.02660
Sn13 0.00021 0.00094 -0.00271
Sn14 -0.00094 -0.00119 0.00470
Sn15 0.00452 -0.00759 0.01094
Sn16 -0.00106 0.00115 0.00038
Sn17 0.00198 -0.00033 -0.00020
Sn18 -0.00143 -0.00161 0.00077
Sn19 -0.00198 0.00069 0.00023
Sn20 -0.00298 0.00032 0.00062
Pb1 -0.00063 0.00017 -0.00186
Pb2 0.00250 -0.00767 -0.00674
Pb3 0.00157 -0.00164 -0.00173
Pb4 -0.00432 -0.00516 -0.00189

Sn4 moved by 0.01500 0.00002 -0.00016
C1 0.00248 0.02248 0.00668
C2 -0.00635 0.00332 0.00737
C3 0.01642 -0.00465 0.01061
C4 0.00140 -0.00485 -0.00004
O1 0.00237 -0.00468 -0.00191
O2 0.00975 -0.00030 -0.01070
O3 0.02117 0.00625 0.02012
O4 -0.01136 -0.00322 -0.00535
O5 0.00144 -0.00141 -0.00336
O6 -0.00468 -0.00681 0.00255
O7 0.11624 -0.05526 0.00057
O8 0.00082 -0.00086 0.00076
O9 -0.00294 0.00353 -0.00162
O10 -0.00300 0.00192 -0.00308
O11 -0.00215 0.00232 -0.00201
O12 0.00304 -0.00442 -0.00530
O13 0.00093 0.00117 0.00125
O14 -0.00978 0.00323 -0.00173
O15 0.00339 0.00050 -0.00012
O16 -0.00113 0.00056 0.00199
Sn1 0.00055 0.00038 -0.00266
Sn2 0.00006 -0.00074 0.00069
Sn3 0.04316 0.00189 0.00243
Sn4 -0.17706 0.04705 0.00711
Sn5 0.00052 0.00070 -0.00365
Sn6 0.00099 -0.00015 -0.00118
Sn7 0.00063 -0.00057 -0.00113
Sn8 0.00102 0.00091 0.00013
Sn9 0.00005 -0.00083 0.00263
Sn10 0.00154 0.00065 -0.00130
Sn11 -0.00256 0.00307 -0.00233
Sn12 0.00327 0.00176 -0.00391
Sn13 -0.00207 -0.00141 0.00094
Sn14 -0.00571 0.00244 -0.00433
Sn15 0.00093 -0.00024 0.00157
Sn16 -0.00026 0.00126 0.00021
Sn17 0.00210 -0.00061 0.00067
Sn18 -0.00108 -0.00183 0.00067
Sn19 -0.00177 0.00116 0.00021
Sn20 -0.00232 0.00132 0.00017
Pb1 -0.00068 0.00057 -0.00022
Pb2 0.00001 -0.00109 0.00091
Pb3 0.00209 -0.00138 -0.00050
Pb4 -0.00142 -0.01315 -0.01394

Sn4 moved by -0.01500 -0.00002 0.00016
C1 -0.00326 -0.01815 -0.00777
C2 0.00084 -0.00158 0.00246
C3 -0.01306 0.00668 -0.00959
C4 -0.00005 0.00067 -0.00473
O1 -0.00067 0.00491 -0.00108
O2 -0.00972 -0.00208 0.00843
O3 -0.01880 -0.00686 -0.02633
O4 0.01008 0.00328 0.00318
O5 -0.00272 -0.00076 0.00402
O6 0.00371 0.00510 -0.00221
O7 -0.12719 0.05802 -0.00455
O8 -0.00086 -0.00164 -0.00068
O9 0.00357 0.00081 0.00398
O10 0.00259 -0.00008 0.00168
O11 0.00200 -0.00142 0.00031
O12 -0.00315 0.00339 0.00653
O13 -0.00029 -0.00151 0.00380
O14 0.00873 -0.00598 0.00268
O15 -0.00358 -0.00016 -0.00401
O16 -0.00076 0.00034 -0.00190
Sn1 -0.00088 -0.00147 0.00325
Sn2 0.00078 -0.00063 0.00184
Sn3 -0.04489 -0.00165 -0.00095
Sn4 0.18900 -0.05300 -0.00827
Sn5 0.00071 0.00031 -0.00168
Sn6 0.00061 0.00020 -0.00032
Sn7 0.00103 -0.00040 0.00010
Sn8 0.00126 -0.00004 -0.00114
Sn9 -0.00095 0.00027 0.00014
Sn10 0.00110 0.00033 -0.00125
Sn11 0.00013 -0.00351 0.00550
Sn12 -0.00066 -0.00073 0.00266
Sn13 0.00390 0.00338 0.00158
Sn14 0.00447 -0.00192 0.00597
Sn15 0.00037 0.00028 0.00012
Sn16 -0.00170 0.00101 0.00050
Sn17 0.00116 -0.00148 -0.00205
Sn18 -0.00109 -0.00179 0.00017
Sn19 -0.00146 0.00117 0.00035
Sn20 -0.00294 0.00060 -0.00045
Pb1 -0.00066 0.00032 -0.00032
Pb2 -0.00068 -0.00135 -0.00144
Pb3 0.00069 -0.00081 0.00046
Pb4 0.00330 0.01793 0.02087

Sn4 moved by 0.00027 0.01500 -0.00008
C1 0.01246 0.06989 0.00038
C2 -0.01712 0.01933 0.02971
C3 -0.00209 0.00605 -0.00075
C4 0.00129 0.00000 -0.00532
O1 0.00240 -0.01060 -0.00286
O2 0.00352 0.02631 -0.03937
O3 0.01499 -0.00048 0.01135
O4 0.00010 0.00080 0.00176
O5 0.00738 0.00300 -0.01177
O6 -0.00502 -0.02584 0.00848
O7 -0.05267 0.03719 -0.00148
O8 0.00183 -0.00133 0.00104
O9 0.00006 0.00201 0.00258
O10 0.00120 -0.00154 -0.00067
O11 -0.00052 -0.00018 -0.00097
O12 0.00059 -0.02382 -0.01156
O13 -0.00053 -0.00197 0.00448
O14 0.00325 -0.00177 -0.00021
O15 -0.00125 -0.00366 -0.00253
O16 -0.00204 0.00187 0.00451
Sn1 0.00024 0.00255 -0.00535
Sn2 0.00136 0.00313 0.00122
Sn3 -0.00849 -0.00625 -0.00128
Sn4 0.04794 -0.13169 0.00510
Sn5 0.00021 0.00007 -0.00143
Sn6 0.00086 -0.00005 -0.00044
Sn7 0.00106 -0.00015 0.00032
Sn8 0.00071 -0.00018 -0.00121
Sn9 -0.00074 0.00044 0.00048
Sn10 0.00145 0.00084 -0.00134
Sn11 -0.00014 -0.00110 0.00048
Sn12 -0.00011 -0.00571 -0.00155
Sn13 -0.00211 -0.00436 -0.00685
Sn14 -0.00271 0.03167 0.00165
Sn15 0.00081 0.00415 0.00073
Sn16 -0.00147 0.00128 -0.00033
Sn17 0.00117 -0.00086 -0.00081
Sn18 -0.00121 -0.00153 0.00038
Sn19 -0.00167 0.00083 -0.00029
Sn20 -0.00205 0.00112 -0.00024
Pb1 -0.00065 0.00055 0.00080
Pb2 0.00123 -0.00090 0.00212
Pb3 0.00132 -0.00086 0.00039
Pb4 -0.00481 0.01174 0.02056

Sn4 moved by -0.00027 -0.01500 0.00008
C1 -0.01295 -0.06489 -0.00221
C2 0.01186 -0.01768 -0.02018
C3 0.00549 -0.00367 0.00178
C4 0.00005 -0.00435 0.00062
O1 -0.00071 0.01087 -0.00004
O2 -0.00257 -0.02535 0.03430
O3 -0.01292 0.00002 -0.01777
O4 -0.00148 -0.00091 -0.00400
O5 -0.00882 -0.00525 0.01255
O6 0.00403 0.02414 -0.00794
O7 0.05033 -0.04030 -0.00416
O8 -0.00186 -0.00117 -0.00093
O9 0.00052 0.00245 -0.00033
O10 -0.00170 0.00314 -0.00068
O11 0.00037 0.00120 -0.00075
O12 -0.00074 0.02262 0.01281
O13 0.00120 0.00170 0.00049
O14 -0.00422 -0.00110 0.00110
O15 0.00120 0.00402 -0.00156
O16 0.00013 -0.00095 -0.00440
Sn1 -0.00054 -0.00365 0.00584
Sn2 -0.00059 -0.00452 0.00128
Sn3 0.00707 0.00621 0.00282
Sn4 -0.04559 0.12865 -0.00053
Sn5 0.00101 0.00096 -0.00391
Sn6 0.00073 0.00010 -0.00107
Sn7 0.00059 -0.00084 -0.00137
Sn8 0.00156 0.00105 0.00025
Sn9 -0.00015 -0.00099 0.00228
Sn10 0.00118 0.00012 -0.00121
Sn11 -0.00234 0.00075 0.00274
Sn12 0.00281 0.00670 0.00045
Sn13 0.00389 0.00636 0.00931
Sn14 0.00141 -0.03165 -0.00029
Sn15 0.00041 -0.00407 0.00095
Sn16 -0.00047 0.00100 0.00103
Sn17 0.00210 -0.00123 -0.00054
Sn18 -0.00094 -0.00211 0.00048
Sn19 -0.00154 0.00151 0.00088
Sn20 -0.00323 0.00079 -0.00004
Pb1 -0.00071 0.00035 -0.00137
Pb2 -0.00189 -0.00158 -0.00269
Pb3 0.00147 -0.00132 -0.00044
Pb4 0.00654 -0.00715 -0.01365

Sn4 moved by 0.00062 0.00335 0.01461
C1 0.00082 -0.02082 -0.02067
C2 -0.03463 0.03408 0.06324
C3 -0.00337 0.00850 -0.00377
C4 0.00034 -0.00325 -0.00495
O1 0.00823 -0.02638 -0.00528
O2 -0.00385 -0.01160 0.03173
O3 0.03385 0.00464 0.02979
O4 0.00062 0.00120 0.00488
O5 0.01175 0.00562 -0.02356
O6 0.00054 0.00889 -0.00036
O7 -0.01900 0.01337 0.00935
O8 0.00087 -0.00072 -0.00086
O9 0.00171 0.00282 0.00442
O10 0.00152 -0.00323 0.00170
O11 0.00085 -0.00010 0.00200
O12 -0.00216 0.00427 0.01293
O13 -0.00047 -0.00089 0.00362
O14 0.00569 -0.00318 0.00312
O15 -0.00201 -0.00118 0.00001
O16 -0.00087 0.00217 -0.00282
Sn1 -0.00256 0.00084 0.00513
Sn2 0.00430 0.00291 0.00351
Sn3 -0.00634 -0.00531 -0.00886
Sn4 0.01110 -0.02402 -0.11957
Sn5 0.00127 0.00130 -0.00502
Sn6 0.00074 -0.00017 -0.00096
Sn7 0.00116 -0.00055 -0.00119
Sn8 0.00158 0.00112 0.00062
Sn9 0.00003 -0.00093 0.00097
Sn10 0.00124 0.00077 -0.00108
Sn11 -0.00364 -0.00378 0.00550
Sn12 -0.00770 -0.00530 0.00680
Sn13 0.00496 -0.00898 0.01513
Sn14 -0.00260 0.01420 -0.01235
Sn15 0.00131 0.00212 -0.00479
Sn16 -0.00082 0.00141 0.00088
Sn17 0.00194 -0.00135 -0.00125
Sn18 -0.00159 -0.00196 -0.00022
Sn19 -0.00130 0.00120 -0.00036
Sn20 -0.00274 0.00094 -0.00046
Pb1 -0.00039 0.00083 0.00270
Pb2 0.00063 -0.00019 -0.00086
Pb3 0.00126 -0.00120 0.00133
Pb4 -0.00225 0.01187 0.00980

Sn4 moved by -0.00062 -0.00335 -0.01461
C1 -0.00170 0.02479 0.01954
C2 0.02939 -0.03303 -0.05457
C3 0.00674 -0.00623 0.00484
C4 0.00099 -0.00105 0.00033
O1 -0.00662 0.02701 0.00238
O2 0.00423 0.01026 -0.03450
O3 -0.03345 -0.00746 -0.04097
O4 -0.00202 -0.00128 -0.00712
O5 -0.01320 -0.00784 0.02452
O6 -0.00146 -0.01052 0.00065
O7 0.01864 -0.01679 -0.01565
O8 -0.00094 -0.00183 0.00093
O9 -0.00112 0.00160 -0.00219
O10 -0.00196 0.00489 -0.00308
O11 -0.00099 0.00110 -0.00375
O12 0.00207 -0.00528 -0.01166
O13 0.00115 0.00063 0.00130
O14 -0.00666 0.00035 -0.00238
O15 0.00180 0.00155 -0.00421
O16 -0.00105 -0.00129 0.00287
Sn1 0.00226 -0.00197 -0.00449
Sn2 -0.00354 -0.00435 -0.00093
Sn3 0.00502 0.00534 0.01038
Sn4 -0.00843 0.02657 0.12738
Sn5 -0.00005 -0.00027 -0.00029
Sn6 0.00084 0.00021 -0.00052
Sn7 0.00053 -0.00044 0.00017
Sn8 0.00071 -0.00021 -0.00157
Sn9 -0.00092 0.00037 0.00177
Sn10 0.00140 0.00020 -0.00143
Sn11 0.00112 0.00331 -0.00225
Sn12 0.01049 0.00635 -0.00793
Sn13 -0.00315 0.01116 -0.01270
Sn14 0.00144 -0.01394 0.01423
Sn15 -0.00006 -0.00206 0.00637
Sn16 -0.00112 0.00088 -0.00016
Sn17 0.00133 -0.00072 -0.00013
Sn18 -0.00060 -0.00166 0.00106
Sn19 -0.00189 0.00114 0.00095
Sn20 -0.00254 0.00097 0.00022
Pb1 -0.00095 0.00004 -0.00323
Pb2 -0.00129 -0.00226 0.00023
Pb3 0.00152 -0.00099 -0.00136
Pb4 0.00405 -0.00725 -0.00318

Sn5 moved by 0.01500 0.00002 -0.00016
C1 -0.00024 0.00347 -0.00017
C2 -0.00243 0.00019 0.00442
C3 0.00156 0.00104 0.00052
C4 0.00061 -0.00174 -0.00208
O1 0.00075 0.00052 -0.00147
O2 -0.00076 -0.00160 -0.00241
O3 0.00073 0.00051 -0.00345
O4 -0.00069 0.00018 -0.00108
O5 -0.00062 -0.00109 0.00094
O6 -0.00057 -0.00132 0.00025
O7 -0.00025 -0.00177 -0.00365
O8 -0.00021 -0.00159 0.00112
O9 0.00053 0.00192 0.00095
O10 -0.00020 0.00098 -0.00081
O11 -0.00013 0.00020 -0.00114
O12 0.00045 -0.00101 0.00023
O13 0.00044 -0.00027 0.00258
O14 -0.00054 -0.00139 0.00036
O15 0.00008 0.00016 -0.00251
O16 0.00138 0.00027 0.00362
Sn1 -0.00001 0.00029 0.00017
Sn2 0.00049 -0.00076 0.00133
Sn3 -0.00062 -0.00009 0.00088
Sn4 0.00040 -0.00018 0.00115
Sn5 -0.06708 0.01158 -0.00301
Sn6 0.00505 0.00026 0.00065
Sn7 0.00059 -0.00048 0.00078
Sn8 -0.00113 -0.00038 -0.00045
Sn9 -0.00036 -0.00134 0.00177
Sn10 0.00401 0.00268 -0.00228
Sn11 -0.00067 0.00065 0.00163
Sn12 0.00257 0.00011 0.00056
Sn13 0.00024 0.00151 -0.00560
Sn14 -0.00063 0.00021 0.00099
Sn15 0.00088 0.00010 0.00126
Sn16 0.00337 -0.00865 0.00328
Sn17 0.00002 -0.00047 -0.00118
Sn18 0.01816 0.01863 0.01246
Sn19 0.03260 -0.02222 -0.01450
Sn20 0.00020 -0.00061 0.00276
Pb1 -0.00032 0.00084 -0.00154
Pb2 0.00118 -0.00145 -0.00103
Pb3 0.00041 -0.00021 -0.00073
Pb4 0.00082 0.00234 0.00432

Sn5 moved by -0.01500 -0.00002 0.00016
C1 -0.00053 0.00111 -0.00078
C2 -0.00260 0.00129 0.00505
C3 0.00177 0.00125 0.00050
C4 0.00073 -0.00253 -0.00263
O1 0.00087 -0.00007 -0.00149
O2 0.00090 -0.00079 -0.00004
O3 0.00136 -0.00082 -0.00212
O4 -0.00067 -0.00021 -0.00111
O5 -0.00085 -0.00117 -0.00008
O6 -0.00043 -0.00051 0.00015
O7 0.00010 -0.00158 -0.00236
O8 0.00017 -0.00094 -0.00105
O9 0.00007 0.00248 0.00133
O10 -0.00024 0.00068 -0.00057
O11 -0.00001 0.00076 -0.00059
O12 -0.00053 -0.00007 0.00091
O13 0.00022 -0.00003 0.00241
O14 -0.00043 -0.00144 0.00052
O15 -0.00021 0.00018 -0.00164
O16 -0.00330 0.00064 -0.00349
Sn1 -0.00029 -0.00138 0.00038
Sn2 0.00029 -0.00062 0.00122
Sn3 -0.00086 0.00004 0.00056
Sn4 0.00056 0.00064 -0.00045
Sn5 0.06697 -0.00870 -0.00086
Sn6 -0.00340 -0.00018 -0.00211
Sn7 0.00101 -0.00053 -0.00183
Sn8 0.00342 0.00121 -0.00053
Sn9 -0.00055 0.00083 0.00096
Sn10 -0.00136 -0.00181 -0.00018
Sn11 -0.00180 -0.00112 0.00162
Sn12 0.00016 0.00088 -0.00167
Sn13 0.00161 0.00050 0.00789
Sn14 -0.00062 0.00015 0.00065
Sn15 0.00038 -0.00001 0.00041
Sn16 -0.00528 0.01135 -0.00283
Sn17 0.00326 -0.00166 -0.00001
Sn18 -0.02074 -0.02304 -0.01204
Sn19 -0.03422 0.02330 0.01428
Sn20 -0.00545 0.00252 -0.00308
Pb1 -0.00101 0.00009 0.00099
Pb2 -0.00184 -0.00097 0.00044
Pb3 0.00238 -0.00198 0.00067
Pb4 0.00103 0.00228 0.00253

Sn5 moved by 0.00027 0.01500 -0.00008
C1 -0.00060 0.00353 0.00039
C2 -0.00218 0.00059 0.00384
C3 0.00170 0.00098 0.00061
C4 0.00048 -0.00192 -0.00126
O1 0.00075 0.00041 -0.00142
O2 -0.00074 -0.00157 -0.00245
O3 0.00060 0.00052 -0.00286
O4 -0.00073 0.00025 -0.00130
O5 -0.00098 -0.00039 -0.00003
O6 -0.00035 -0.00109 -0.00009
O7 -0.00024 -0.00143 -0.00298
O8 -0.00118 -0.00090 0.00314
O9 0.00077 0.00212 0.00092
O10 -0.00032 0.00100 -0.00098
O11 -0.00013 0.00016 -0.00153
O12 0.00036 -0.00099 -0.00059
O13 0.00076 -0.00038 0.00202
O14 -0.00063 -0.00131 0.00053
O15 0.00000 0.00000 -0.00244
O16 -0.00161 -0.00069 0.00101
Sn1 0.00055 0.00049 0.00037
Sn2 0.00035 -0.00006 0.00135
Sn3 -0.00082 -0.00024 0.00132
Sn4 0.00069 -0.00023 0.00127
Sn5 0.01011 -0.06818 -0.01366
Sn6 0.00080 0.00290 -0.00112
Sn7 0.00274 0.00195 -0.00055
Sn8 0.00240 0.00219 -0.00013
Sn9 -0.00107 -0.00008 0.00107
Sn10 0.00024 -0.00094 -0.00084
Sn11 -0.00083 -0.00152 0.00116
Sn12 0.00131 -0.00039 -0.00100
Sn13 0.00279 0.00152 0.00323
Sn14 -0.00060 0.00029 0.00120
Sn15 0.00046 0.00038 0.00197
Sn16 -0.01183 0.02271 -0.00545
Sn17 0.00217 -0.00191 -0.01150
Sn18 0.01826 0.02528 0.01736
Sn19 -0.02087 0.01219 0.00635
Sn20 -0.00297 0.00230 -0.00115
Pb1 -0.00134 0.00288 -0.00006
Pb2 -0.00038 -0.00084 -0.00033
Pb3 0.00115 -0.00318 0.00101
Pb4 0.00097 0.00359 0.00347

Sn5 moved by -0.00027 -0.01500 0.00008
C1 -0.00017 0.00103 -0.00136
C2 -0.00284 0.00089 0.00564
C3 0.00162 0.00133 0.00042
C4 0.00086 -0.00236 -0.00346
O1 0.00086 0.00003 -0.00154
O2 0.00088 -0.00081 0.00002
O3 0.00149 -0.00084 -0.00271
O4 -0.00063 -0.00030 -0.00089
O5 -0.00049 -0.00189 0.00090
O6 -0.00066 -0.00073 0.00048
O7 0.00010 -0.00191 -0.00303
O8 0.00114 -0.00156 -0.00305
O9 -0.00017 0.00230 0.00137
O10 -0.00012 0.00066 -0.00040
O11 -0.00001 0.00080 -0.00018
O12 -0.00045 -0.00009 0.00174
O13 -0.00010 0.00009 0.00297
O14 -0.00033 -0.00153 0.00035
O15 -0.00014 0.00034 -0.00171
O16 -0.00033 0.00160 -0.00092
Sn1 -0.00083 -0.00160 0.00019
Sn2 0.00043 -0.00132 0.00121
Sn3 -0.00067 0.00019 0.00012
Sn4 0.00027 0.00069 -0.00058
Sn5 -0.00767 0.06952 0.00988
Sn6 0.00084 -0.00281 -0.00035
Sn7 -0.00105 -0.00298 -0.00049
Sn8 -0.00016 -0.00139 -0.00086
Sn9 0.00017 -0.00046 0.00168
Sn10 0.00238 0.00183 -0.00168
Sn11 -0.00166 0.00108 0.00209
Sn12 0.00139 0.00141 -0.00014
Sn13 -0.00099 0.00041 -0.00094
Sn14 -0.00065 0.00007 0.00044
Sn15 0.00079 -0.00029 -0.00031
Sn16 0.00925 -0.01942 0.00560
Sn17 0.00107 -0.00030 0.01021
Sn18 -0.02149 -0.02985 -0.01726
Sn19 0.01811 -0.00989 -0.00596
Sn20 -0.00230 -0.00034 0.00087
Pb1 -0.00001 -0.00197 -0.00049
Pb2 -0.00027 -0.00160 -0.00024
Pb3 0.00165 0.00094 -0.00107
Pb4 0.00087 0.00104 0.00336

Sn5 moved by 0.00062 0.00335 0.01461
C1 -0.00013 0.00089 -0.00123
C2 -0.00324 0.00089 0.00629
C3 0.00130 0.00050 0.00021
C4 0.00107 -0.00277 -0.00355
O1 0.00105 0.00028 -0.00181
O2 0.00205 -0.00136 0.00120
O3 0.00223 -0.00162 -0.00134
O4 -0.00058 0.00085 -0.00055
O5 -0.00103 -0.00093 -0.00008
O6 -0.00052 -0.00074 0.00015
O7 0.00026 -0.00154 -0.00141
O8 0.00018 0.00149 -0.00011
O9 -0.00058 0.00223 0.00199
O10 -0.00014 0.00146 -0.00076
O11 0.00014 0.00064 -0.00022
O12 -0.00031 -0.00027 0.00105
O13 -0.00036 0.00008 0.00276
O14 -0.00062 -0.00118 0.00099
O15 0.00009 0.00043 -0.00141
O16 0.00382 0.00121 0.00313
Sn1 -0.00004 0.00023 0.00124
Sn2 0.00044 -0.00113 0.00119
Sn3 -0.00058 0.00033 -0.00033
Sn4 -0.00047 0.00133 -0.00200
Sn5 -0.00173 -0.02624 -0.10203
Sn6 0.00062 0.00151 -0.00218
Sn7 -0.00038 -0.00151 -0.00008
Sn8 0.00235 0.00113 -0.00024
Sn9 -0.00111 0.00031 0.00252
Sn10 0.00324 -0.00133 -0.00227
Sn11 -0.00100 -0.00128 0.00499
Sn12 0.00284 0.00028 -0.00007
Sn13 -0.00906 0.00125 0.03942
Sn14 -0.00077 0.00002 0.00032
Sn15 0.00051 -0.00036 0.00104
Sn16 0.00418 -0.00621 0.00068
Sn17 0.00074 -0.00511 0.02545
Sn18 0.01489 0.02284 0.01432
Sn19 -0.02017 0.01016 0.00705
Sn20 -0.00014 0.00323 0.00164
Pb1 -0.00132 0.00157 -0.00071
Pb2 -0.00112 -0.00089 0.00115
Pb3 0.00160 -0.00255 -0.00126
Pb4 0.00182 0.00187 0.00473

Sn5 moved by -0.00062 -0.00335 -0.01461
C1 -0.00065 0.00370 0.00031
C2 -0.00180 0.00055 0.00322
C3 0.00204 0.00180 0.00083
C4 0.00027 -0.00150 -0.00112
O1 0.00056 0.00020 -0.00118
O2 -0.00190 -0.00103 -0.00366
O3 -0.00015 0.00132 -0.00426
O4 -0.00078 -0.00090 -0.00165
O5 -0.00045 -0.00129 0.00091
O6 -0.00048 -0.00110 0.00021
O7 -0.00039 -0.00183 -0.00462
O8 -0.00024 -0.00409 0.00023
O9 0.00118 0.00219 0.00027
O10 -0.00030 0.00020 -0.00063
O11 -0.00028 0.00031 -0.00153
O12 0.00023 -0.00082 0.00006
O13 0.00102 -0.00038 0.00221
O14 -0.00036 -0.00166 -0.00012
O15 -0.00023 -0.00009 -0.00276
O16 -0.00579 -0.00030 -0.00302
Sn1 -0.00018 -0.00123 -0.00069
Sn2 0.00030 -0.00022 0.00138
Sn3 -0.00093 -0.00038 0.00180
Sn4 0.00142 -0.00087 0.00273
Sn5 0.00337 0.02766 0.09577
Sn6 0.00097 -0.00144 0.00068
Sn7 0.00199 0.00052 -0.00094
Sn8 -0.00004 -0.00029 -0.00072
Sn9 0.00021 -0.00088 0.00025
Sn10 -0.00054 0.00229 -0.00028
Sn11 -0.00147 0.00081 -0.00177
Sn12 -0.00004 0.00064 -0.00106
Sn13 0.01055 0.00090 -0.03490
Sn14 -0.00048 0.00034 0.00136
Sn15 0.00074 0.00044 0.00067
Sn16 -0.00604 0.00834 0.00027
Sn17 0.00262 0.00345 -0.02838
Sn18 -0.01762 -0.02712 -0.01351
Sn19 0.01716 -0.00789 -0.00623
Sn20 -0.00513 -0.00130 -0.00191
Pb1 -0.00005 -0.00068 0.00012
Pb2 0.00048 -0.00156 -0.00174
Pb3 0.00119 0.00036 0.00118
Pb4 0.00000 0.00283 0.00211

Sn6 moved by 0.01500 0.00002 -0.00016
C1 -0.00031 0.00235 -0.00052
C2 -0.00249 0.00061 0.00478
C3 0.00146 0.00157 0.00069
C4 0.00066 -0.00223 -0.00230
O1 0.00089 0.00033 -0.00137
O2 -0.00011 -0.00099 -0.00151
O3 0.00098 -0.00005 -0.00289
O4 -0.00052 0.00007 -0.00116
O5 -0.00089 -0.00116 0.00039
O6 -0.00060 -0.00078 0.00038
O7 0.00043 -0.00219 -0.00345
O8 0.00000 -0.00168 -0.00015
O9 0.00047 0.00245 0.00106
O10 -0.00026 0.00056 -0.00055
O11 -0.00003 0.00076 -0.00072
O12 0.00024 -0.00076 0.00070
O13 0.00045 -0.00006 0.00247
O14 -0.00040 -0.00171 0.00068
O15 0.00002 0.00006 -0.00244
O16 -0.00167 0.00074 -0.00074
Sn1 0.00030 -0.00027 -0.00016
Sn2 0.00019 -0.00062 0.00153
Sn3 -0.00155 0.00031 0.00149
Sn4 0.00067 0.00029 0.00028
Sn5 0.00483 0.00042 -0.00300
Sn6 -0.05245 0.01331 0.01058
Sn7 0.01009 0.00806 -0.01322
Sn8 0.00980 0.00094 -0.00076
Sn9 0.00408 0.00778 0.01003
Sn10 -0.00026 0.00027 -0.00054
Sn11 0.01964 -0.01653 -0.01426
Sn12 0.00212 0.00034 -0.00075
Sn13 0.00085 0.00113 0.00194
Sn14 -0.00082 0.00005 0.00048
Sn15 0.00065 -0.00009 0.00092
Sn16 -0.00015 -0.00006 0.00385
Sn17 0.00279 -0.00189 0.00041
Sn18 -0.00168 -0.00070 0.00200
Sn19 -0.00182 -0.00063 -0.00044
Sn20 -0.00425 -0.00025 -0.00113
Pb1 0.00159 0.00042 -0.00056
Pb2 0.00733 -0.01072 0.00508
Pb3 0.00121 -0.00157 0.00010
Pb4 -0.00153 0.00210 0.00265

Sn6 moved by -0.01500 -0.00002 0.00016
C1 -0.00045 0.00221 -0.00045
C2 -0.00254 0.00087 0.00469
C3 0.00186 0.00074 0.00034
C4 0.00069 -0.00206 -0.00243
O1 0.00072 0.00012 -0.00160
O2 0.00026 -0.00139 -0.00093
O3 0.00111 -0.00026 -0.00267
O4 -0.00084 -0.00012 -0.00102
O5 -0.00059 -0.00110 0.00046
O6 -0.00040 -0.00105 0.00001
O7 -0.00057 -0.00117 -0.00258
O8 -0.00004 -0.00082 0.00024
O9 0.00013 0.00197 0.00122
O10 -0.00018 0.00109 -0.00082
O11 -0.00011 0.00020 -0.00099
O12 -0.00033 -0.00032 0.00046
O13 0.00021 -0.00023 0.00253
O14 -0.00056 -0.00113 0.00019
O15 -0.00017 0.00028 -0.00172
O16 -0.00024 0.00016 0.00084
Sn1 -0.00060 -0.00083 0.00068
Sn2 0.00059 -0.00079 0.00100
Sn3 0.00007 -0.00037 -0.00005
Sn4 0.00028 0.00018 0.00042
Sn5 -0.00359 0.00060 -0.00236
Sn6 0.05339 -0.01198 -0.01153
Sn7 -0.00866 -0.00949 0.01256
Sn8 -0.00762 -0.00015 -0.00021
Sn9 -0.00508 -0.00857 -0.00739
Sn10 0.00288 0.00064 -0.00201
Sn11 -0.02123 0.01511 0.01689
Sn12 0.00059 0.00066 -0.00039
Sn13 0.00092 0.00092 0.00050
Sn14 -0.00043 0.00032 0.00116
Sn15 0.00061 0.00018 0.00073
Sn16 -0.00174 0.00238 -0.00314
Sn17 0.00050 -0.00021 -0.00183
Sn18 -0.00047 -0.00279 -0.00103
Sn19 -0.00135 0.00297 0.00104
Sn20 -0.00098 0.00216 0.00088
Pb1 -0.00293 0.00049 0.00004
Pb2 -0.00800 0.00868 -0.00578
Pb3 0.00156 -0.00067 -0.00024
Pb4 0.00337 0.00254 0.00418

Sn6 moved by 0.00027 0.01500 -0.00008
C1 -0.00068 0.00279 0.00052
C2 -0.00248 0.00046 0.00474
C3 0.00182 0.00080 0.00062
C4 0.00070 -0.00176 -0.00186
O1 0.00083 0.00041 -0.00169
O2 0.00014 -0.00155 -0.00147
O3 0.00106 0.00001 -0.00265
O4 -0.00092 0.00061 -0.00123
O5 -0.00084 -0.00102 0.00040
O6 -0.00037 -0.00081 -0.00025
O7 0.00034 -0.00145 -0.00329
O8 0.00045 -0.00169 -0.00048
O9 0.00026 0.00184 0.00170
O10 -0.00017 0.00112 -0.00087
O11 0.00004 0.00023 -0.00135
O12 -0.00052 -0.00072 -0.00043
O13 0.00023 -0.00034 0.00239
O14 -0.00067 -0.00115 0.00047
O15 -0.00004 0.00008 -0.00253
O16 -0.00168 0.00104 -0.00029
Sn1 -0.00015 -0.00059 0.00048
Sn2 0.00024 -0.00038 0.00166
Sn3 -0.00019 -0.00078 0.00000
Sn4 0.00031 0.00017 0.00018
Sn5 0.00091 0.00337 -0.00183
Sn6 0.01299 -0.06430 0.00523
Sn7 0.00819 0.01029 -0.01489
Sn8 0.00083 -0.00283 -0.00025
Sn9 0.00683 0.01457 0.01128
Sn10 0.00188 0.00248 0.00001
Sn11 -0.01991 0.01030 0.01001
Sn12 0.00172 0.00030 -0.00010
Sn13 0.00089 0.00060 0.00219
Sn14 -0.00059 -0.00004 0.00123
Sn15 0.00026 0.00033 0.00142
Sn16 -0.00045 0.00056 -0.00176
Sn17 0.00202 -0.00134 -0.00257
Sn18 0.00013 -0.00141 0.00235
Sn19 -0.00324 0.00225 0.00193
Sn20 -0.00194 0.00538 -0.00186
Pb1 -0.00140 0.00111 0.00086
Pb2 -0.00952 0.01718 -0.01233
Pb3 0.00131 -0.00073 0.00257
Pb4 0.00141 0.00460 0.00163

Sn6 moved by -0.00027 -0.01500 0.00008
C1 -0.00009 0.00179 -0.00145
C2 -0.00255 0.00102 0.00473
C3 0.00150 0.00150 0.00041
C4 0.00064 -0.00252 -0.00285
O1 0.00078 0.00004 -0.00128
O2 0.00000 -0.00085 -0.00097
O3 0.00103 -0.00032 -0.00292
O4 -0.00044 -0.00065 -0.00096
O5 -0.00064 -0.00123 0.00044
O6 -0.00062 -0.00101 0.00063
O7 -0.00049 -0.00190 -0.00273
O8 -0.00049 -0.00082 0.00057
O9 0.00034 0.00257 0.00058
O10 -0.00027 0.00054 -0.00051
O11 -0.00018 0.00073 -0.00036
O12 0.00043 -0.00037 0.00155
O13 0.00043 0.00005 0.00259
O14 -0.00029 -0.00169 0.00041
O15 -0.00010 0.00027 -0.00164
O16 -0.00025 -0.00013 0.00039
Sn1 -0.00014 -0.00052 0.00006
Sn2 0.00054 -0.00102 0.00089
Sn3 -0.00129 0.00072 0.00144
Sn4 0.00065 0.00031 0.00052
Sn5 0.00032 -0.00234 -0.00354
Sn6 -0.01054 0.06502 -0.00598
Sn7 -0.00692 -0.01162 0.01423
Sn8 0.00148 0.00365 -0.00077
Sn9 -0.00827 -0.01582 -0.00890
Sn10 0.00074 -0.00158 -0.00252
Sn11 0.01792 -0.01088 -0.00697
Sn12 0.00101 0.00071 -0.00103
Sn13 0.00088 0.00145 0.00026
Sn14 -0.00066 0.00039 0.00042
Sn15 0.00099 -0.00023 0.00025
Sn16 -0.00149 0.00168 0.00244
Sn17 0.00131 -0.00076 0.00116
Sn18 -0.00225 -0.00216 -0.00141
Sn19 0.00003 0.00006 -0.00131
Sn20 -0.00333 -0.00349 0.00161
Pb1 0.00007 -0.00017 -0.00143
Pb2 0.00829 -0.01896 0.01133
Pb3 0.00145 -0.00150 -0.00268
Pb4 0.00047 0.00003 0.00520

Sn6 moved by 0.00062 0.00335 0.01461
C1 -0.00012 0.00306 -0.00077
C2 -0.00212 0.00059 0.00407
C3 0.00164 0.00140 0.00057
C4 0.00086 -0.00171 -0.00297
O1 0.00102 0.00044 -0.00082
O2 0.00003 -0.00183 -0.00100
O3 0.00101 0.00014 -0.00214
O4 -0.00066 0.00013 -0.00161
O5 -0.00124 -0.00132 0.00066
O6 -0.00101 -0.00132 0.00110
O7 -0.00050 -0.00138 -0.00248
O8 -0.00010 -0.00227 -0.00006
O9 0.00017 0.00180 0.00271
O10 -0.00034 0.00074 -0.00040
O11 -0.00022 0.00019 -0.00048
O12 -0.00023 -0.00066 0.00114
O13 0.00040 -0.00085 0.00319
O14 -0.00062 -0.00152 0.00129
O15 0.00050 0.00018 -0.00042
O16 -0.00223 0.00055 -0.00025
Sn1 0.00049 -0.00015 -0.00012
Sn2 -0.00004 0.00005 0.00061
Sn3 0.00032 -0.00083 0.00299
Sn4 0.00002 0.00054 0.00002
Sn5 0.00217 0.00074 -0.00389
Sn6 0.01148 -0.00881 -0.06088
Sn7 -0.00895 -0.01247 0.00452
Sn8 0.00233 -0.00032 -0.00070
Sn9 0.00577 0.00980 0.00745
Sn10 0.00096 0.00022 -0.00086
Sn11 -0.01862 0.00807 0.01053
Sn12 0.00214 0.00048 -0.00110
Sn13 0.00125 0.00149 0.00182
Sn14 -0.00084 -0.00036 -0.00031
Sn15 0.00037 -0.00011 0.00010
Sn16 0.00079 0.00064 0.00060
Sn17 0.00261 0.00177 -0.00034
Sn18 0.00206 0.00154 0.00101
Sn19 -0.00214 0.00232 0.00218
Sn20 -0.00316 0.00045 0.00060
Pb1 -0.00120 0.00003 0.00009
Pb2 0.00344 -0.00700 0.00257
Pb3 0.00194 0.00449 0.02724
Pb4 0.00058 0.00106 0.00443

Sn6 moved by -0.00062 -0.00335 -0.01461
C1 -0.00064 0.00152 -0.00021
C2 -0.00288 0.00087 0.00537
C3 0.00165 0.00089 0.00044
C4 0.00050 -0.00259 -0.00177
O1 0.00059 0.00002 -0.00214
O2 0.00012 -0.00057 -0.00143
O3 0.00108 -0.00043 -0.00339
O4 -0.00070 -0.00015 -0.00055
O5 -0.00026 -0.00094 0.00020
O6 0.00000 -0.00052 -0.00068
O7 0.00037 -0.00197 -0.00356
O8 0.00007 -0.00026 0.00015
O9 0.00045 0.00264 -0.00040
O10 -0.00009 0.00093 -0.00098
O11 0.00008 0.00079 -0.00120
O12 0.00013 -0.00043 0.00005
O13 0.00025 0.00055 0.00182
O14 -0.00034 -0.00133 -0.00038
O15 -0.00065 0.00015 -0.00370
O16 0.00026 0.00039 0.00034
Sn1 -0.00078 -0.00096 0.00065
Sn2 0.00081 -0.00143 0.00191
Sn3 -0.00179 0.00077 -0.00167
Sn4 0.00093 -0.00006 0.00064
Sn5 -0.00094 0.00028 -0.00146
Sn6 -0.01010 0.00922 0.05791
Sn7 0.01053 0.01133 -0.00557
Sn8 -0.00006 0.00122 -0.00026
Sn9 -0.00691 -0.01076 -0.00473
Sn10 0.00166 0.00074 -0.00169
Sn11 0.01658 -0.00881 -0.00727
Sn12 0.00062 0.00051 -0.00006
Sn13 0.00055 0.00057 0.00063
Sn14 -0.00041 0.00071 0.00195
Sn15 0.00088 0.00021 0.00156
Sn16 -0.00278 0.00171 0.00005
Sn17 0.00064 -0.00385 -0.00108
Sn18 -0.00410 -0.00506 -0.00018
Sn19 -0.00107 0.00001 -0.00161
Sn20 -0.00208 0.00148 -0.00086
Pb1 -0.00013 0.00085 -0.00065
Pb2 -0.00409 0.00458 -0.00303
Pb3 0.00080 -0.00642 -0.02569
Pb4 0.00126 0.00360 0.00243

Sn7 moved by 0.01500 0.00002 -0.00016
C1 -0.00032 0.00167 -0.00081
C2 -0.00255 0.00112 0.00470
C3 0.00203 0.00080 0.00054
C4 0.00071 -0.00178 -0.00225
O1 0.00095 -0.00014 -0.00138
O2 0.00016 -0.00090 -0.00107
O3 0.00108 -0.00050 -0.00284
O4 -0.00090 0.00017 -0.00121
O5 -0.00050 -0.00113 0.00077
O6 -0.00039 -0.00074 -0.00017
O7 -0.00061 -0.00227 -0.00337
O8 0.00031 -0.00081 0.00044
O9 -0.00003 0.00166 0.00118
O10 -0.00036 0.00117 -0.00087
O11 -0.00028 -0.00007 -0.00116
O12 0.00009 -0.00045 0.00100
O13 0.00018 -0.00021 0.00259
O14 -0.00052 -0.00102 -0.00001
O15 0.00031 0.00042 -0.00203
O16 -0.00023 0.00020 0.00035
Sn1 -0.00128 -0.00068 0.00058
Sn2 0.00083 -0.00096 0.00119
Sn3 0.00018 -0.00005 0.00016
Sn4 0.00029 0.00047 0.00063
Sn5 0.00035 0.00240 -0.00429
Sn6 0.01030 0.00770 -0.01313
Sn7 -0.05730 0.02466 0.00343
Sn8 0.00078 -0.00114 0.00056
Sn9 -0.00257 -0.00248 -0.00224
Sn10 0.02102 -0.01680 0.01286
Sn11 0.00087 -0.00109 0.00260
Sn12 0.00048 0.00055 0.00021
Sn13 0.00036 0.00087 0.00051
Sn14 -0.00076 -0.00002 0.00059
Sn15 0.00098 -0.00022 0.00178
Sn16 0.01068 -0.00057 0.00080
Sn17 0.00221 -0.00001 0.00065
Sn18 0.00140 -0.00273 -0.00051
Sn19 -0.00358 0.00148 -0.00031
Sn20 0.00111 -0.00080 -0.00180
Pb1 0.00881 -0.01524 -0.01096
Pb2 -0.00339 -0.00091 0.00051
Pb3 0.00481 0.00514 0.00785
Pb4 0.00431 0.00323 0.00381

Sn7 moved by -0.01500 -0.00002 0.00016
C1 -0.00045 0.00291 -0.00015
C2 -0.00247 0.00034 0.00477
C3 0.00130 0.00148 0.00049
C4 0.00064 -0.00249 -0.00248
O1 0.00065 0.00060 -0.00158
O2 -0.00002 -0.00150 -0.00137
O3 0.00101 0.00020 -0.00272
O4 -0.00046 -0.00020 -0.00098
O5 -0.00096 -0.00112 0.00007
O6 -0.00062 -0.00109 0.00058
O7 0.00047 -0.00108 -0.00263
O8 -0.00035 -0.00171 -0.00036
O9 0.00063 0.00274 0.00111
O10 -0.00008 0.00050 -0.00050
O11 0.00014 0.00103 -0.00055
O12 -0.00018 -0.00064 0.00016
O13 0.00047 -0.00010 0.00241
O14 -0.00045 -0.00180 0.00087
O15 -0.00045 -0.00008 -0.00210
O16 -0.00168 0.00069 -0.00026
Sn1 0.00100 -0.00040 -0.00007
Sn2 -0.00006 -0.00042 0.00135
Sn3 -0.00166 -0.00001 0.00128
Sn4 0.00067 0.00000 0.00006
Sn5 0.00084 -0.00139 -0.00100
Sn6 -0.00846 -0.00727 0.01125
Sn7 0.05879 -0.02593 -0.00500
Sn8 0.00155 0.00206 -0.00156
Sn9 0.00164 0.00195 0.00510
Sn10 -0.01799 0.01710 -0.01482
Sn11 -0.00338 0.00068 0.00061
Sn12 0.00222 0.00046 -0.00132
Sn13 0.00142 0.00118 0.00194
Sn14 -0.00050 0.00037 0.00105
Sn15 0.00027 0.00031 -0.00011
Sn16 -0.01293 0.00293 -0.00013
Sn17 0.00107 -0.00218 -0.00213
Sn18 -0.00357 -0.00095 0.00144
Sn19 0.00036 0.00080 0.00087
Sn20 -0.00638 0.00262 0.00142
Pb1 -0.01037 0.01669 0.01071
Pb2 0.00271 -0.00151 -0.00107
Pb3 -0.00190 -0.00716 -0.00780
Pb4 -0.00249 0.00140 0.00303

Sn7 moved by 0.00027 0.01500 -0.00008
C1 -0.00044 0.00194 -0.00059
C2 -0.00248 0.00116 0.00462
C3 0.00211 0.00166 0.00083
C4 0.00068 -0.00253 -0.00265
O1 0.00070 0.00006 -0.00104
O2 0.00017 -0.00096 -0.00101
O3 0.00106 -0.00036 -0.00266
O4 -0.00072 -0.00046 -0.00157
O5 -0.00038 -0.00115 0.00077
O6 -0.00057 -0.00077 0.00050
O7 0.00002 -0.00245 -0.00351
O8 -0.00028 -0.00088 0.00013
O9 0.00021 0.00248 0.00083
O10 -0.00013 0.00038 -0.00049
O11 0.00011 0.00098 -0.00054
O12 -0.00029 -0.00028 0.00054
O13 0.00034 0.00002 0.00245
O14 -0.00048 -0.00153 0.00016
O15 -0.00028 0.00031 -0.00111
O16 -0.00055 0.00013 0.00043
Sn1 0.00012 -0.00067 -0.00021
Sn2 0.00048 -0.00104 0.00077
Sn3 -0.00099 -0.00026 0.00105
Sn4 0.00039 0.00058 0.00022
Sn5 0.00059 0.00302 -0.00429
Sn6 0.00982 0.01113 -0.01622
Sn7 0.02486 -0.05611 0.00573
Sn8 0.00050 0.00124 -0.00309
Sn9 -0.00121 -0.00092 0.00639
Sn10 -0.01628 0.01854 -0.01681
Sn11 -0.00285 0.00086 0.00334
Sn12 0.00074 0.00105 -0.00015
Sn13 0.00060 0.00077 0.00100
Sn14 -0.00027 -0.00005 0.00038
Sn15 0.00002 0.00044 0.00033
Sn16 -0.00125 -0.00392 0.00023
Sn17 0.00147 -0.00060 0.00183
Sn18 -0.00008 -0.00045 -0.00214
Sn19 -0.00304 0.00564 -0.00138
Sn20 -0.00432 0.00159 -0.00005
Pb1 -0.01418 0.01258 0.01166
Pb2 0.00062 -0.00251 0.00129
Pb3 0.00509 0.00503 0.00849
Pb4 0.00039 0.00635 0.00541

Sn7 moved by -0.00027 -0.01500 0.00008
C1 -0.00032 0.00265 -0.00036
C2 -0.00254 0.00031 0.00484
C3 0.00121 0.00064 0.00019
C4 0.00067 -0.00176 -0.00206
O1 0.00091 0.00039 -0.00192
O2 -0.00003 -0.00143 -0.00143
O3 0.00103 0.00006 -0.00289
O4 -0.00064 0.00042 -0.00062
O5 -0.00110 -0.00111 0.00008
O6 -0.00043 -0.00105 -0.00009
O7 -0.00016 -0.00089 -0.00249
O8 0.00024 -0.00164 -0.00003
O9 0.00040 0.00194 0.00146
O10 -0.00030 0.00129 -0.00089
O11 -0.00024 -0.00001 -0.00117
O12 0.00020 -0.00081 0.00060
O13 0.00031 -0.00032 0.00254
O14 -0.00048 -0.00131 0.00072
O15 0.00015 0.00004 -0.00302
O16 -0.00138 0.00079 -0.00033
Sn1 -0.00042 -0.00043 0.00074
Sn2 0.00029 -0.00035 0.00176
Sn3 -0.00050 0.00021 0.00039
Sn4 0.00057 -0.00011 0.00046
Sn5 0.00061 -0.00196 -0.00102
Sn6 -0.00785 -0.01072 0.01440
Sn7 -0.02385 0.05443 -0.00739
Sn8 0.00174 -0.00031 0.00207
Sn9 0.00032 0.00041 -0.00359
Sn10 0.01962 -0.01794 0.01480
Sn11 0.00037 -0.00128 -0.00005
Sn12 0.00199 -0.00004 -0.00099
Sn13 0.00120 0.00129 0.00144
Sn14 -0.00098 0.00041 0.00125
Sn15 0.00122 -0.00036 0.00133
Sn16 -0.00073 0.00627 0.00047
Sn17 0.00175 -0.00161 -0.00331
Sn18 -0.00208 -0.00324 0.00301
Sn19 -0.00016 -0.00331 0.00195
Sn20 -0.00094 0.00032 -0.00031
Pb1 0.01223 -0.01123 -0.01182
Pb2 -0.00127 0.00011 -0.00188
Pb3 -0.00203 -0.00703 -0.00837
Pb4 0.00143 -0.00170 0.00144

Sn7 moved by 0.00062 0.00335 0.01461
C1 -0.00025 0.00244 -0.00043
C2 -0.00196 0.00127 0.00355
C3 0.00101 0.00121 -0.00004
C4 0.00091 -0.00218 -0.00363
O1 0.00094 -0.00007 -0.00089
O2 0.00028 -0.00151 -0.00090
O3 0.00096 -0.00011 -0.00172
O4 -0.00040 0.00017 -0.00079
O5 -0.00100 -0.00140 0.00147
O6 -0.00091 -0.00084 0.00095
O7 -0.00031 -0.00302 -0.00431
O8 0.00038 -0.00096 -0.00029
O9 0.00017 0.00235 0.00244
O10 0.00002 0.00080 -0.00064
O11 -0.00015 0.00095 0.00056
O12 0.00023 -0.00062 0.00056
O13 0.00033 -0.00055 0.00336
O14 -0.00032 -0.00174 0.00143
O15 -0.00028 0.00028 0.00009
O16 -0.00136 0.00140 -0.00032
Sn1 -0.00046 -0.00089 0.00255
Sn2 -0.00004 -0.00023 0.00011
Sn3 0.00059 0.00004 -0.00046
Sn4 -0.00015 0.00114 -0.00052
Sn5 0.00187 0.00109 -0.00272
Sn6 -0.00927 -0.01111 0.00420
Sn7 0.00734 -0.00597 -0.07302
Sn8 0.00168 -0.00047 -0.00090
Sn9 -0.00357 0.00758 0.03753
Sn10 0.01357 -0.01274 0.00757
Sn11 -0.00033 -0.00056 0.00317
Sn12 0.00218 0.00034 -0.00146
Sn13 0.00044 0.00075 0.00114
Sn14 -0.00046 -0.00051 0.00007
Sn15 -0.00034 0.00016 0.00074
Sn16 -0.00175 -0.00029 0.00063
Sn17 0.00377 0.00054 0.00056
Sn18 -0.00332 0.00206 -0.00354
Sn19 -0.00324 0.00023 0.00048
Sn20 -0.00378 0.00097 0.00210
Pb1 -0.00975 0.01074 0.00977
Pb2 0.00011 -0.00050 0.00067
Pb3 0.00527 0.00556 0.00617
Pb4 0.00137 0.00416 0.00461

Sn7 moved by -0.00062 -0.00335 -0.01461
C1 -0.00051 0.00214 -0.00053
C2 -0.00306 0.00019 0.00592
C3 0.00232 0.00108 0.00109
C4 0.00043 -0.00211 -0.00104
O1 0.00067 0.00052 -0.00211
O2 -0.00014 -0.00089 -0.00154
O3 0.00113 -0.00019 -0.00385
O4 -0.00096 -0.00020 -0.00142
O5 -0.00047 -0.00085 -0.00063
O6 -0.00009 -0.00100 -0.00054
O7 0.00019 -0.00031 -0.00168
O8 -0.00041 -0.00155 0.00038
O9 0.00044 0.00206 -0.00017
O10 -0.00045 0.00086 -0.00074
O11 0.00000 -0.00001 -0.00231
O12 -0.00031 -0.00048 0.00060
O13 0.00033 0.00027 0.00160
O14 -0.00065 -0.00109 -0.00055
O15 0.00014 0.00006 -0.00432
O16 -0.00057 -0.00046 0.00041
Sn1 0.00013 -0.00025 -0.00192
Sn2 0.00082 -0.00117 0.00246
Sn3 -0.00210 -0.00011 0.00190
Sn4 0.00113 -0.00069 0.00121
Sn5 -0.00066 -0.00006 -0.00264
Sn6 0.01101 0.01131 -0.00560
Sn7 -0.00586 0.00498 0.07402
Sn8 0.00064 0.00133 -0.00003
Sn9 0.00299 -0.00855 -0.03699
Sn10 -0.01081 0.01351 -0.01020
Sn11 -0.00221 0.00014 0.00008
Sn12 0.00054 0.00065 0.00033
Sn13 0.00135 0.00130 0.00131
Sn14 -0.00079 0.00088 0.00160
Sn15 0.00159 -0.00007 0.00098
Sn16 -0.00021 0.00257 0.00003
Sn17 -0.00063 -0.00274 -0.00195
Sn18 0.00115 -0.00570 0.00441
Sn19 0.00002 0.00211 0.00011
Sn20 -0.00148 0.00094 -0.00233
Pb1 0.00797 -0.00941 -0.01019
Pb2 -0.00077 -0.00197 -0.00124
Pb3 -0.00225 -0.00752 -0.00621
Pb4 0.00045 0.00046 0.00217

Sn8 moved by 0.01500 0.00002 -0.00016
C1 -0.00025 0.00238 -0.00107
C2 -0.00263 0.00048 0.00473
C3 0.00169 0.00081 0.00038
C4 0.00072 -0.00189 -0.00275
O1 0.00086 0.00025 -0.00132
O2 0.00007 -0.00100 -0.00111
O3 0.00092 -0.00024 -0.00307
O4 -0.00065 0.00006 -0.00100
O5 -0.00060 -0.00080 0.00043
O6 -0.00064 -0.00120 0.00049
O7 -0.00062 -0.00129 -0.00267
O8 -0.00004 -0.00137 0.00059
O9 0.00023 0.00187 0.00120
O10 -0.00016 0.00110 -0.00083
O11 -0.00023 0.00021 -0.00065
O12 -0.00025 -0.00052 0.00122
O13 0.00040 -0.00048 0.00276
O14 -0.00040 -0.00123 0.00020
O15 -0.00034 0.00021 -0.00156
O16 -0.00058 -0.00018 0.00058
Sn1 -0.00031 0.00006 -0.00002
Sn2 0.00072 -0.00070 0.00099
Sn3 -0.00066 -0.00034 0.00014
Sn4 0.00037 -0.00019 0.00088
Sn5 -0.00167 0.00187 -0.00168
Sn6 0.00957 -0.00044 0.00024
Sn7 0.00042 -0.00113 0.00022
Sn8 -0.06051 -0.01480 0.00529
Sn9 -0.00080 -0.00112 -0.00035
Sn10 0.00544 0.00095 -0.00035
Sn11 0.01320 0.01474 0.00996
Sn12 0.00059 0.00069 0.00002
Sn13 0.00140 0.00128 0.00061
Sn14 -0.00046 0.00039 0.00084
Sn15 0.00068 -0.00002 0.00115
Sn16 -0.00002 0.00315 -0.00102
Sn17 0.00113 -0.00080 -0.00084
Sn18 0.01387 -0.01265 -0.01511
Sn19 -0.00192 0.00082 0.00178
Sn20 -0.00070 0.00285 -0.00145
Pb1 -0.00224 0.00163 -0.00083
Pb2 0.01306 0.01572 -0.01244
Pb3 0.00196 -0.00196 0.00115
Pb4 0.00938 -0.00717 0.01414

Sn8 moved by -0.01500 -0.00002 0.00016
C1 -0.00052 0.00219 0.00012
C2 -0.00241 0.00100 0.00474
C3 0.00164 0.00148 0.00065
C4 0.00063 -0.00238 -0.00195
O1 0.00075 0.00020 -0.00164
O2 0.00008 -0.00138 -0.00133
O3 0.00117 -0.00008 -0.00252
O4 -0.00071 -0.00009 -0.00120
O5 -0.00088 -0.00146 0.00041
O6 -0.00037 -0.00062 -0.00009
O7 0.00048 -0.00206 -0.00333
O8 0.00000 -0.00116 -0.00050
O9 0.00037 0.00254 0.00107
O10 -0.00029 0.00057 -0.00055
O11 0.00009 0.00075 -0.00108
O12 0.00017 -0.00057 -0.00007
O13 0.00026 0.00019 0.00222
O14 -0.00056 -0.00161 0.00068
O15 0.00021 0.00014 -0.00260
O16 -0.00135 0.00109 -0.00048
Sn1 0.00001 -0.00116 0.00055
Sn2 0.00005 -0.00069 0.00156
Sn3 -0.00084 0.00031 0.00130
Sn4 0.00061 0.00065 -0.00018
Sn5 0.00286 -0.00079 -0.00371
Sn6 -0.00788 0.00053 -0.00170
Sn7 0.00119 0.00003 -0.00115
Sn8 0.06300 0.01485 -0.00571
Sn9 -0.00011 0.00058 0.00308
Sn10 -0.00275 0.00004 -0.00219
Sn11 -0.01592 -0.01579 -0.00705
Sn12 0.00213 0.00031 -0.00115
Sn13 0.00039 0.00078 0.00185
Sn14 -0.00079 -0.00004 0.00079
Sn15 0.00057 0.00008 0.00053
Sn16 -0.00189 -0.00089 0.00177
Sn17 0.00219 -0.00133 -0.00048
Sn18 -0.01646 0.00951 0.01647
Sn19 -0.00127 0.00148 -0.00122
Sn20 -0.00463 -0.00097 0.00113
Pb1 0.00091 -0.00073 0.00016
Pb2 -0.01319 -0.01740 0.01143
Pb3 0.00083 -0.00022 -0.00118
Pb4 -0.00775 0.01212 -0.00757

Sn8 moved by 0.00027 0.01500 -0.00008
C1 -0.00034 0.00130 -0.00113
C2 -0.00268 0.00151 0.00476
C3 0.00127 0.00166 0.00040
C4 0.00071 -0.00253 -0.00227
O1 0.00085 -0.00023 -0.00154
O2 0.00012 -0.00026 -0.00114
O3 0.00096 -0.00048 -0.00305
O4 -0.00058 -0.00006 -0.00106
O5 -0.00083 -0.00134 0.00071
O6 -0.00051 -0.00067 0.00028
O7 -0.00031 -0.00153 -0.00307
O8 0.00031 -0.00035 -0.00046
O9 0.00030 0.00244 0.00101
O10 -0.00007 0.00054 -0.00053
O11 0.00000 0.00056 -0.00061
O12 -0.00018 -0.00052 0.00146
O13 0.00017 0.00015 0.00230
O14 -0.00017 -0.00181 0.00061
O15 -0.00014 0.00008 -0.00214
O16 -0.00078 0.00134 0.00010
Sn1 -0.00036 -0.00172 0.00076
Sn2 0.00030 -0.00073 0.00155
Sn3 -0.00083 -0.00029 0.00031
Sn4 0.00096 -0.00039 0.00116
Sn5 -0.00024 0.00237 -0.00230
Sn6 0.00152 -0.00321 -0.00081
Sn7 -0.00076 0.00029 -0.00151
Sn8 -0.01426 -0.06776 -0.00495
Sn9 0.00027 0.00197 0.00247
Sn10 0.00141 0.00306 -0.00233
Sn11 0.01525 0.02373 0.01481
Sn12 0.00168 0.00056 -0.00075
Sn13 0.00070 0.00054 0.00027
Sn14 -0.00060 0.00041 0.00082
Sn15 0.00047 0.00032 0.00003
Sn16 0.00066 0.00156 -0.00093
Sn17 0.00191 0.00322 0.00135
Sn18 -0.01069 0.01172 0.01352
Sn19 -0.00284 0.00168 0.00163
Sn20 -0.00253 0.00217 0.00228
Pb1 0.00011 -0.00057 -0.00281
Pb2 0.01524 0.01007 -0.00901
Pb3 0.00224 0.00019 -0.00147
Pb4 -0.00769 0.01101 -0.00885

Sn8 moved by -0.00027 -0.01500 0.00008
C1 -0.00043 0.00327 0.00018
C2 -0.00235 -0.00003 0.00473
C3 0.00205 0.00064 0.00064
C4 0.00063 -0.00175 -0.00242
O1 0.00076 0.00068 -0.00143
O2 0.00002 -0.00213 -0.00130
O3 0.00114 0.00016 -0.00253
O4 -0.00078 0.00003 -0.00114
O5 -0.00065 -0.00091 0.00012
O6 -0.00049 -0.00116 0.00011
O7 0.00017 -0.00182 -0.00294
O8 -0.00036 -0.00216 0.00057
O9 0.00030 0.00197 0.00126
O10 -0.00038 0.00113 -0.00086
O11 -0.00014 0.00040 -0.00112
O12 0.00010 -0.00057 -0.00031
O13 0.00049 -0.00044 0.00268
O14 -0.00080 -0.00102 0.00026
O15 0.00001 0.00027 -0.00202
O16 -0.00114 -0.00043 0.00000
Sn1 0.00006 0.00062 -0.00021
Sn2 0.00048 -0.00068 0.00100
Sn3 -0.00065 0.00024 0.00112
Sn4 0.00000 0.00086 -0.00046
Sn5 0.00143 -0.00128 -0.00303
Sn6 0.00010 0.00332 -0.00071
Sn7 0.00249 -0.00132 0.00055
Sn8 0.01761 0.06858 0.00490
Sn9 -0.00116 -0.00252 0.00026
Sn10 0.00125 -0.00212 -0.00022
Sn11 -0.01863 -0.02496 -0.01212
Sn12 0.00103 0.00045 -0.00037
Sn13 0.00109 0.00153 0.00217
Sn14 -0.00066 -0.00006 0.00081
Sn15 0.00078 -0.00025 0.00168
Sn16 -0.00263 0.00081 0.00168
Sn17 0.00133 -0.00531 -0.00272
Sn18 0.00815 -0.01514 -0.01239
Sn19 -0.00035 0.00068 -0.00105
Sn20 -0.00275 -0.00030 -0.00258
Pb1 -0.00150 0.00146 0.00219
Pb2 -0.01530 -0.01222 0.00815
Pb3 0.00054 -0.00241 0.00141
Pb4 0.00913 -0.00611 0.01536

Sn8 moved by 0.00062 0.00335 0.01461
C1 -0.00027 0.00155 -0.00210
C2 -0.00171 0.00080 0.00332
C3 0.00129 0.00226 0.00028
C4 0.00077 -0.00258 -0.00432
O1 0.00089 0.00017 -0.00071
O2 0.00006 -0.00021 -0.00111
O3 0.00087 0.00034 -0.00107
O4 -0.00041 -0.00069 -0.00074
O5 -0.00065 -0.00094 0.00174
O6 -0.00068 -0.00078 0.00117
O7 0.00138 -0.00057 -0.00186
O8 0.00008 -0.00130 0.00060
O9 0.00052 0.00245 0.00164
O10 0.00028 -0.00015 0.00093
O11 -0.00007 0.00141 0.00021
O12 -0.00085 -0.00035 0.00147
O13 0.00003 -0.00086 0.00353
O14 0.00011 -0.00213 0.00082
O15 -0.00013 0.00017 -0.00055
O16 -0.00063 0.00000 0.00023
Sn1 -0.00056 -0.00032 -0.00018
Sn2 0.00033 -0.00013 0.00000
Sn3 -0.00184 -0.00043 0.00089
Sn4 0.00122 -0.00062 0.00173
Sn5 0.00035 0.00134 -0.00239
Sn6 0.00101 -0.00047 -0.00099
Sn7 0.00151 -0.00289 -0.00062
Sn8 0.00052 -0.02049 -0.07043
Sn9 0.00047 0.00027 0.00248
Sn10 0.00182 0.00110 -0.00226
Sn11 0.01266 0.01876 0.01180
Sn12 0.00081 0.00050 -0.00102
Sn13 0.00098 0.00129 0.00017
Sn14 -0.00080 0.00041 0.00010
Sn15 0.00060 0.00033 -0.00180
Sn16 -0.00096 0.00050 0.00174
Sn17 0.00070 0.00094 0.00133
Sn18 -0.01815 0.01500 0.01376
Sn19 -0.00186 0.00138 0.00115
Sn20 -0.00401 0.00052 -0.00276
Pb1 0.00013 -0.00474 0.02867
Pb2 -0.00581 -0.00592 0.00407
Pb3 0.00225 -0.00017 -0.00010
Pb4 0.00778 -0.00474 0.01106

Sn8 moved by -0.00062 -0.00335 -0.01461
C1 -0.00050 0.00306 0.00114
C2 -0.00329 0.00066 0.00610
C3 0.00202 0.00004 0.00075
C4 0.00059 -0.00169 -0.00043
O1 0.00073 0.00028 -0.00222
O2 0.00009 -0.00221 -0.00131
O3 0.00120 -0.00063 -0.00446
O4 -0.00095 0.00066 -0.00144
O5 -0.00082 -0.00130 -0.00086
O6 -0.00033 -0.00106 -0.00076
O7 -0.00156 -0.00281 -0.00420
O8 -0.00012 -0.00124 -0.00048
O9 0.00008 0.00196 0.00066
O10 -0.00072 0.00182 -0.00230
O11 -0.00007 -0.00045 -0.00192
O12 0.00076 -0.00073 -0.00032
O13 0.00062 0.00054 0.00149
O14 -0.00107 -0.00070 0.00007
O15 0.00000 0.00017 -0.00358
O16 -0.00130 0.00089 -0.00013
Sn1 0.00026 -0.00075 0.00069
Sn2 0.00046 -0.00125 0.00250
Sn3 0.00036 0.00038 0.00051
Sn4 -0.00025 0.00112 -0.00113
Sn5 0.00081 -0.00029 -0.00294
Sn6 0.00059 0.00051 -0.00051
Sn7 0.00018 0.00187 -0.00042
Sn8 0.00292 0.02156 0.06771
Sn9 -0.00134 -0.00080 0.00028
Sn10 0.00085 -0.00013 -0.00029
Sn11 -0.01561 -0.01977 -0.00857
Sn12 0.00190 0.00050 -0.00012
Sn13 0.00081 0.00078 0.00227
Sn14 -0.00047 -0.00004 0.00152
Sn15 0.00066 -0.00024 0.00346
Sn16 -0.00100 0.00185 -0.00105
Sn17 0.00255 -0.00304 -0.00271
Sn18 0.01537 -0.01812 -0.01256
Sn19 -0.00134 0.00092 -0.00058
Sn20 -0.00124 0.00139 0.00252
Pb1 -0.00148 0.00537 -0.02775
Pb2 0.00514 0.00345 -0.00454
Pb3 0.00057 -0.00201 0.00007
Pb4 -0.00603 0.00947 -0.00424

Sn9 moved by 0.01500 0.00002 -0.00016
C1 -0.00043 0.00215 -0.00041
C2 -0.00247 0.00047 0.00474
C3 0.00150 0.00141 0.00021
C4 0.00073 -0.00215 -0.00298
O1 0.00066 0.00031 -0.00186
O2 0.00003 -0.00123 -0.00129
O3 0.00101 -0.00008 -0.00281
O4 -0.00024 -0.00038 -0.00169
O5 -0.00071 -0.00108 0.00050
O6 -0.00038 -0.00108 -0.00010
O7 -0.00034 -0.00216 -0.00335
O8 -0.00014 -0.00106 0.00046
O9 0.00037 0.00244 0.00115
O10 0.00046 0.00046 -0.00012
O11 -0.00029 0.00105 -0.00006
O12 -0.00004 -0.00080 0.00074
O13 0.00030 -0.00009 0.00270
O14 -0.00014 -0.00165 0.00045
O15 -0.00111 0.00021 -0.00195
O16 -0.00062 0.00033 0.00038
Sn1 -0.00042 -0.00076 0.00023
Sn2 0.00061 -0.00084 0.00098
Sn3 -0.00084 0.00062 0.00075
Sn4 0.00098 -0.00005 0.00087
Sn5 0.00068 -0.00011 -0.00323
Sn6 0.00533 0.00761 0.00396
Sn7 -0.00125 -0.00129 -0.00408
Sn8 0.00085 0.00117 0.00029
Sn9 -0.04243 -0.00297 -0.00534
Sn10 0.00155 0.00042 -0.00102
Sn11 0.00132 -0.00170 0.00261
Sn12 0.00121 0.00082 -0.00068
Sn13 0.00109 0.00106 0.00060
Sn14 0.00039 0.00101 0.00263
Sn15 0.00177 -0.00138 -0.00230
Sn16 0.00041 0.00085 0.00060
Sn17 0.01589 0.01151 -0.00788
Sn18 0.00286 -0.00077 0.00070
Sn19 -0.00336 0.00189 -0.00030
Sn20 0.01491 -0.01424 0.01309
Pb1 -0.00037 0.00071 -0.00048
Pb2 0.00061 -0.00197 -0.00036
Pb3 0.00076 -0.00126 -0.00037
Pb4 -0.00068 0.00258 0.00388

Sn9 moved by -0.01500 -0.00002 0.00016
C1 -0.00034 0.00242 -0.00055
C2 -0.00256 0.00100 0.00472
C3 0.00183 0.00090 0.00083
C4 0.00062 -0.00213 -0.00174
O1 0.00096 0.00013 -0.00111
O2 0.00012 -0.00116 -0.00114
O3 0.00108 -0.00022 -0.00275
O4 -0.00112 0.00034 -0.00052
O5 -0.00077 -0.00118 0.00034
O6 -0.00062 -0.00074 0.00051
O7 0.00019 -0.00120 -0.00266
O8 0.00011 -0.00146 -0.00038
O9 0.00023 0.00197 0.00114
O10 -0.00090 0.00119 -0.00123
O11 0.00014 -0.00009 -0.00165
O12 -0.00005 -0.00028 0.00040
O13 0.00036 -0.00020 0.00229
O14 -0.00083 -0.00118 0.00043
O15 0.00099 0.00013 -0.00220
O16 -0.00132 0.00058 -0.00028
Sn1 0.00013 -0.00034 0.00031
Sn2 0.00016 -0.00055 0.00156
Sn3 -0.00066 -0.00068 0.00066
Sn4 -0.00001 0.00054 -0.00020
Sn5 0.00052 0.00113 -0.00213
Sn6 -0.00374 -0.00720 -0.00517
Sn7 0.00297 0.00030 0.00289
Sn8 0.00150 -0.00026 -0.00124
Sn9 0.04176 0.00353 0.00702
Sn10 0.00111 0.00052 -0.00155
Sn11 -0.00377 0.00117 0.00060
Sn12 0.00151 0.00018 -0.00046
Sn13 0.00069 0.00099 0.00186
Sn14 -0.00165 -0.00067 -0.00102
Sn15 -0.00050 0.00143 0.00393
Sn16 -0.00239 0.00144 0.00015
Sn17 -0.01334 -0.01436 0.00707
Sn18 -0.00514 -0.00287 0.00013
Sn19 0.00017 0.00041 0.00089
Sn20 -0.01979 0.01556 -0.01289
Pb1 -0.00096 0.00019 -0.00009
Pb2 -0.00128 -0.00044 -0.00022
Pb3 0.00205 -0.00094 0.00035
Pb4 0.00255 0.00209 0.00298

Sn9 moved by 0.00027 0.01500 -0.00008
C1 -0.00035 0.00246 -0.00039
C2 -0.00230 0.00049 0.00448
C3 0.00189 0.00046 0.00005
C4 0.00064 -0.00188 -0.00202
O1 0.00076 0.00040 -0.00115
O2 0.00012 -0.00147 -0.00107
O3 0.00102 -0.00002 -0.00242
O4 -0.00048 0.00038 -0.00162
O5 -0.00068 -0.00106 0.00061
O6 -0.00056 -0.00096 0.00020
O7 -0.00016 -0.00208 -0.00303
O8 -0.00017 -0.00112 0.00023
O9 0.00012 0.00169 0.00072
O10 -0.00073 0.00156 -0.00108
O11 0.00008 -0.00012 -0.00161
O12 0.00005 -0.00049 0.00046
O13 0.00019 -0.00022 0.00246
O14 -0.00061 -0.00105 0.00031
O15 0.00064 0.00034 -0.00137
O16 -0.00071 0.00001 0.00080
Sn1 -0.00017 -0.00046 0.00016
Sn2 0.00045 -0.00071 0.00107
Sn3 -0.00056 0.00128 -0.00014
Sn4 -0.00008 0.00095 -0.00047
Sn5 -0.00048 0.00071 -0.00210
Sn6 0.00931 0.01550 0.00632
Sn7 -0.00132 -0.00117 0.00768
Sn8 0.00029 0.00270 -0.00041
Sn9 -0.00468 -0.04700 0.00592
Sn10 0.00171 0.00187 -0.00113
Sn11 -0.00027 -0.00157 0.00109
Sn12 0.00100 0.00096 -0.00048
Sn13 0.00103 0.00136 0.00078
Sn14 -0.00064 -0.00025 0.00053
Sn15 -0.00016 -0.00005 0.00249
Sn16 -0.00058 0.00205 0.00153
Sn17 0.01369 0.00601 -0.00582
Sn18 -0.00047 0.00100 0.00135
Sn19 -0.00129 0.00298 -0.00067
Sn20 -0.01647 0.01691 -0.01428
Pb1 -0.00127 -0.00049 0.00011
Pb2 0.00038 0.00200 -0.00069
Pb3 0.00112 -0.00248 0.00001
Pb4 0.00073 0.00054 0.00248

Sn9 moved by -0.00027 -0.01500 0.00008
C1 -0.00042 0.00212 -0.00057
C2 -0.00272 0.00097 0.00498
C3 0.00142 0.00182 0.00098
C4 0.00071 -0.00239 -0.00269
O1 0.00085 0.00006 -0.00183
O2 0.00002 -0.00093 -0.00136
O3 0.00107 -0.00028 -0.00313
O4 -0.00088 -0.00041 -0.00056
O5 -0.00080 -0.00119 0.00024
O6 -0.00044 -0.00087 0.00019
O7 0.00000 -0.00128 -0.00297
O8 0.00014 -0.00140 -0.00014
O9 0.00048 0.00271 0.00157
O10 0.00029 0.00011 -0.00029
O11 -0.00022 0.00107 -0.00011
O12 -0.00014 -0.00061 0.00070
O13 0.00046 -0.00008 0.00253
O14 -0.00035 -0.00178 0.00058
O15 -0.00078 0.00000 -0.00282
O16 -0.00122 0.00090 -0.00070
Sn1 -0.00013 -0.00065 0.00039
Sn2 0.00033 -0.00068 0.00148
Sn3 -0.00090 -0.00131 0.00151
Sn4 0.00103 -0.00049 0.00113
Sn5 0.00168 0.00031 -0.00328
Sn6 -0.00722 -0.01483 -0.00730
Sn7 0.00298 0.00008 -0.00882
Sn8 0.00198 -0.00183 -0.00055
Sn9 0.00304 0.04665 -0.00432
Sn10 0.00093 -0.00093 -0.00141
Sn11 -0.00222 0.00106 0.00216
Sn12 0.00172 0.00004 -0.00065
Sn13 0.00075 0.00069 0.00168
Sn14 -0.00062 0.00063 0.00113
Sn15 0.00144 0.00014 -0.00083
Sn16 -0.00135 0.00029 -0.00084
Sn17 -0.01084 -0.00827 0.00472
Sn18 -0.00176 -0.00456 -0.00053
Sn19 -0.00188 -0.00072 0.00128
Sn20 0.01185 -0.01548 0.01458
Pb1 -0.00006 0.00141 -0.00068
Pb2 -0.00102 -0.00443 0.00013
Pb3 0.00166 0.00026 -0.00007
Pb4 0.00110 0.00408 0.00437

Sn9 moved by 0.00062 0.00335 0.01461
C1 -0.00004 0.00206 -0.00170
C2 -0.00218 0.00036 0.00460
C3 0.00136 0.00128 0.00169
C4 0.00072 -0.00211 -0.00205
O1 0.00074 0.00039 -0.00171
O2 0.00003 -0.00095 -0.00110
O3 0.00107 0.00007 -0.00236
O4 -0.00111 0.00083 -0.00008
O5 -0.00118 -0.00113 0.00053
O6 -0.00053 -0.00143 0.00004
O7 -0.00028 -0.00070 -0.00187
O8 0.00055 -0.00125 -0.00038
O9 0.00019 0.00192 0.00135
O10 -0.00059 0.00083 -0.00048
O11 0.00031 -0.00039 -0.00153
O12 -0.00029 -0.00104 0.00172
O13 0.00023 -0.00008 0.00274
O14 -0.00061 -0.00131 0.00047
O15 0.00007 -0.00021 -0.00241
O16 -0.00101 0.00129 -0.00018
Sn1 -0.00018 -0.00107 0.00061
Sn2 0.00052 -0.00074 0.00226
Sn3 -0.00129 -0.00130 -0.00074
Sn4 0.00158 -0.00051 -0.00005
Sn5 0.00078 0.00024 -0.00136
Sn6 0.01147 0.01359 0.00446
Sn7 -0.00306 0.00466 0.03856
Sn8 -0.00072 0.00209 0.00046
Sn9 -0.00973 -0.00644 -0.06439
Sn10 0.00236 0.00120 0.00319
Sn11 0.00032 0.00030 0.00115
Sn12 0.00202 0.00023 -0.00030
Sn13 0.00053 0.00056 0.00128
Sn14 0.00022 0.00140 0.00168
Sn15 -0.00137 0.00296 0.00181
Sn16 -0.00113 -0.00010 0.00145
Sn17 -0.00544 -0.00477 0.00198
Sn18 0.00058 -0.00210 0.00022
Sn19 -0.00152 0.00272 0.00032
Sn20 0.00633 -0.00969 0.00750
Pb1 -0.00036 -0.00028 0.00062
Pb2 -0.00100 -0.00199 -0.00112
Pb3 0.00089 -0.00124 0.00117
Pb4 0.00081 0.00186 0.00183

Sn9 moved by -0.00062 -0.00335 -0.01461
C1 -0.00072 0.00251 0.00075
C2 -0.00283 0.00115 0.00483
C3 0.00195 0.00104 -0.00073
C4 0.00064 -0.00218 -0.00272
O1 0.00088 0.00005 -0.00122
O2 0.00012 -0.00144 -0.00132
O3 0.00102 -0.00038 -0.00318
O4 -0.00022 -0.00089 -0.00212
O5 -0.00032 -0.00115 0.00034
O6 -0.00049 -0.00037 0.00039
O7 0.00015 -0.00266 -0.00415
O8 -0.00060 -0.00125 0.00047
O9 0.00042 0.00252 0.00096
O10 0.00016 0.00083 -0.00092
O11 -0.00045 0.00141 -0.00013
O12 0.00020 -0.00003 -0.00057
O13 0.00044 -0.00022 0.00227
O14 -0.00034 -0.00156 0.00045
O15 -0.00022 0.00057 -0.00165
O16 -0.00092 -0.00037 0.00027
Sn1 -0.00009 -0.00002 -0.00011
Sn2 0.00025 -0.00066 0.00022
Sn3 -0.00019 0.00127 0.00220
Sn4 -0.00064 0.00099 0.00075
Sn5 0.00044 0.00079 -0.00396
Sn6 -0.00960 -0.01316 -0.00595
Sn7 0.00448 -0.00525 -0.03743
Sn8 0.00301 -0.00119 -0.00147
Sn9 0.00858 0.00520 0.06527
Sn10 0.00027 -0.00023 -0.00566
Sn11 -0.00280 -0.00071 0.00211
Sn12 0.00072 0.00078 -0.00087
Sn13 0.00125 0.00149 0.00115
Sn14 -0.00148 -0.00109 -0.00009
Sn15 0.00267 -0.00297 -0.00023
Sn16 -0.00081 0.00239 -0.00079
Sn17 0.00875 0.00268 -0.00352
Sn18 -0.00276 -0.00151 0.00064
Sn19 -0.00168 -0.00038 0.00025
Sn20 -0.01151 0.01144 -0.00787
Pb1 -0.00095 0.00118 -0.00115
Pb2 0.00035 -0.00043 0.00055
Pb3 0.00187 -0.00095 -0.00118
Pb4 0.00102 0.00278 0.00499

Sn10 moved by 0.01500 0.00002 -0.00016
C1 -0.00026 0.00258 -0.00069
C2 -0.00242 0.00060 0.00450
C3 0.00181 0.00104 0.00052
C4 0.00066 -0.00240 -0.00250
O1 0.00075 0.00026 -0.00130
O2 0.00005 -0.00141 -0.00093
O3 0.00103 -0.00007 -0.00258
O4 -0.00075 -0.00004 -0.00108
O5 -0.00064 -0.00151 0.00060
O6 -0.00076 -0.00098 0.00048
O7 -0.00004 -0.00147 -0.00227
O8 -0.00079 -0.00128 -0.00019
O9 0.00046 0.00227 0.00118
O10 -0.00015 0.00080 -0.00043
O11 -0.00002 0.00066 -0.00077
O12 -0.00019 -0.00056 0.00074
O13 0.00044 -0.00021 0.00280
O14 -0.00038 -0.00131 0.00007
O15 -0.00001 0.00019 -0.00208
O16 0.00201 0.00060 -0.00177
Sn1 0.00126 -0.00235 -0.00229
Sn2 0.00056 -0.00040 0.00149
Sn3 -0.00110 0.00001 0.00078
Sn4 0.00070 0.00036 0.00022
Sn5 0.00332 -0.00058 -0.00058
Sn6 -0.00080 0.00063 -0.00118
Sn7 0.02012 -0.01820 0.01491
Sn8 0.00526 0.00043 -0.00014
Sn9 -0.00023 0.00013 0.00230
Sn10 -0.04810 -0.00264 -0.00219
Sn11 -0.00120 -0.00104 0.00097
Sn12 -0.00029 0.00256 -0.00154
Sn13 0.00213 0.00058 0.00178
Sn14 -0.00057 -0.00002 0.00067
Sn15 0.00094 0.00003 0.00049
Sn16 0.01571 0.01890 -0.01190
Sn17 0.00303 -0.00156 -0.00146
Sn18 -0.00122 -0.00140 0.00119
Sn19 0.00504 0.00747 0.00339
Sn20 -0.00413 -0.00034 -0.00359
Pb1 -0.00255 0.00057 0.00018
Pb2 -0.00183 -0.00150 -0.00080
Pb3 0.00183 -0.00197 -0.00003
Pb4 0.00134 0.00255 0.00292

Sn10 moved by -0.01500 -0.00002 0.00016
C1 -0.00050 0.00200 -0.00026
C2 -0.00261 0.00087 0.00497
C3 0.00152 0.00124 0.00051
C4 0.00069 -0.00187 -0.00223
O1 0.00086 0.00020 -0.00166
O2 0.00010 -0.00099 -0.00151
O3 0.00106 -0.00023 -0.00298
O4 -0.00061 0.00000 -0.00111
O5 -0.00083 -0.00075 0.00025
O6 -0.00024 -0.00085 -0.00008
O7 -0.00009 -0.00188 -0.00373
O8 0.00075 -0.00126 0.00028
O9 0.00014 0.00214 0.00110
O10 -0.00029 0.00087 -0.00095
O11 -0.00012 0.00030 -0.00095
O12 0.00010 -0.00052 0.00040
O13 0.00021 -0.00009 0.00219
O14 -0.00058 -0.00152 0.00079
O15 -0.00013 0.00015 -0.00207
O16 -0.00397 0.00029 0.00192
Sn1 -0.00153 0.00130 0.00286
Sn2 0.00021 -0.00099 0.00106
Sn3 -0.00039 -0.00006 0.00065
Sn4 0.00027 0.00010 0.00047
Sn5 -0.00212 0.00165 -0.00475
Sn6 0.00236 -0.00054 -0.00032
Sn7 -0.01894 0.01787 -0.01652
Sn8 -0.00291 0.00039 -0.00080
Sn9 -0.00068 -0.00065 0.00044
Sn10 0.05070 0.00241 0.00087
Sn11 -0.00127 0.00063 0.00231
Sn12 0.00303 -0.00156 0.00042
Sn13 -0.00034 0.00146 0.00073
Sn14 -0.00069 0.00037 0.00097
Sn15 0.00031 0.00006 0.00117
Sn16 -0.01700 -0.01581 0.01194
Sn17 0.00029 -0.00053 0.00003
Sn18 -0.00100 -0.00225 -0.00034
Sn19 -0.00828 -0.00551 -0.00306
Sn20 -0.00120 0.00229 0.00350
Pb1 0.00116 0.00032 -0.00077
Pb2 0.00113 -0.00092 0.00020
Pb3 0.00096 -0.00026 0.00001
Pb4 0.00050 0.00209 0.00393

Sn10 moved by 0.00027 0.01500 -0.00008
C1 -0.00050 0.00184 -0.00035
C2 -0.00259 0.00094 0.00484
C3 0.00241 0.00114 0.00062
C4 0.00055 -0.00260 -0.00235
O1 0.00087 0.00018 -0.00148
O2 0.00009 -0.00117 -0.00097
O3 0.00109 -0.00035 -0.00299
O4 -0.00096 -0.00034 -0.00148
O5 -0.00014 -0.00129 0.00055
O6 -0.00028 -0.00067 0.00008
O7 0.00019 -0.00092 -0.00260
O8 0.00033 -0.00086 -0.00003
O9 0.00044 0.00261 0.00105
O10 -0.00036 0.00083 -0.00060
O11 0.00005 0.00081 -0.00048
O12 -0.00014 -0.00035 0.00043
O13 0.00019 0.00018 0.00320
O14 -0.00055 -0.00096 -0.00073
O15 -0.00032 0.00013 -0.00172
O16 -0.00150 0.00067 0.00061
Sn1 -0.00114 -0.00178 0.00181
Sn2 0.00046 -0.00081 0.00116
Sn3 -0.00125 0.00017 0.00096
Sn4 0.00065 0.00060 0.00054
Sn5 0.00287 -0.00091 -0.00425
Sn6 0.00055 0.00210 -0.00150
Sn7 -0.01636 0.01793 -0.01757
Sn8 0.00168 0.00300 -0.00044
Sn9 -0.00049 0.00114 0.00179
Sn10 -0.00151 -0.05269 0.00826
Sn11 -0.00197 0.00018 0.00226
Sn12 0.00115 0.00333 -0.00386
Sn13 0.00093 0.00113 0.00101
Sn14 -0.00065 0.00006 0.00081
Sn15 0.00057 -0.00010 0.00080
Sn16 0.01229 0.01018 -0.00633
Sn17 0.00210 -0.00041 -0.00008
Sn18 -0.00172 0.00077 0.00158
Sn19 0.00723 0.01661 0.00686
Sn20 -0.00570 0.00208 0.01011
Pb1 -0.00080 -0.00221 -0.00185
Pb2 -0.00051 -0.00270 0.00013
Pb3 0.00166 0.00155 -0.00078
Pb4 0.00108 0.00096 0.00286

Sn10 moved by -0.00027 -0.01500 0.00008
C1 -0.00027 0.00273 -0.00061
C2 -0.00243 0.00053 0.00463
C3 0.00092 0.00116 0.00041
C4 0.00080 -0.00166 -0.00238
O1 0.00074 0.00027 -0.00148
O2 0.00005 -0.00121 -0.00147
O3 0.00100 0.00005 -0.00257
O4 -0.00040 0.00029 -0.00071
O5 -0.00133 -0.00096 0.00029
O6 -0.00072 -0.00115 0.00032
O7 -0.00033 -0.00244 -0.00343
O8 -0.00037 -0.00165 0.00012
O9 0.00016 0.00178 0.00122
O10 -0.00008 0.00083 -0.00077
O11 -0.00019 0.00016 -0.00123
O12 0.00005 -0.00073 0.00072
O13 0.00047 -0.00048 0.00181
O14 -0.00041 -0.00188 0.00161
O15 0.00019 0.00022 -0.00241
O16 -0.00041 0.00023 -0.00051
Sn1 0.00086 0.00065 -0.00126
Sn2 0.00032 -0.00060 0.00138
Sn3 -0.00024 -0.00022 0.00048
Sn4 0.00031 -0.00013 0.00014
Sn5 -0.00170 0.00201 -0.00109
Sn6 0.00101 -0.00197 -0.00003
Sn7 0.01738 -0.01850 0.01595
Sn8 0.00063 -0.00218 -0.00051
Sn9 -0.00040 -0.00168 0.00098
Sn10 0.00499 0.05352 -0.00955
Sn11 -0.00052 -0.00059 0.00102
Sn12 0.00151 -0.00231 0.00285
Sn13 0.00085 0.00094 0.00144
Sn14 -0.00060 0.00029 0.00082
Sn15 0.00068 0.00018 0.00084
Sn16 -0.01378 -0.00770 0.00668
Sn17 0.00114 -0.00171 -0.00129
Sn18 -0.00045 -0.00440 -0.00075
Sn19 -0.01099 -0.01491 -0.00675
Sn20 0.00044 -0.00008 -0.01033
Pb1 -0.00052 0.00313 0.00127
Pb2 -0.00014 0.00024 -0.00068
Pb3 0.00109 -0.00377 0.00073
Pb4 0.00073 0.00369 0.00400

Sn10 moved by 0.00062 0.00335 0.01461
C1 -0.00054 0.00217 0.00017
C2 -0.00244 0.00119 0.00445
C3 0.00112 0.00073 0.00030
C4 0.00043 -0.00259 -0.00033
O1 0.00090 -0.00008 -0.00130
O2 0.00039 -0.00120 -0.00130
O3 0.00104 -0.00043 -0.00275
O4 -0.00069 0.00078 -0.00064
O5 -0.00080 -0.00092 0.00056
O6 -0.00024 -0.00088 0.00000
O7 -0.00099 -0.00192 -0.00304
O8 0.00137 -0.00116 -0.00032
O9 0.00019 0.00227 0.00089
O10 -0.00037 0.00116 -0.00112
O11 -0.00015 -0.00017 -0.00204
O12 0.00035 -0.00048 0.00007
O13 0.00013 0.00025 0.00349
O14 -0.00053 -0.00153 0.00131
O15 0.00046 0.00009 -0.00245
O16 -0.00184 0.00047 0.00100
Sn1 -0.00338 0.00265 0.00224
Sn2 0.00091 0.00091 0.00101
Sn3 0.00008 0.00031 0.00153
Sn4 0.00050 0.00026 0.00059
Sn5 0.00016 0.00056 -0.00398
Sn6 0.00140 0.00172 -0.00082
Sn7 0.01137 -0.01261 0.00828
Sn8 0.00230 -0.00004 -0.00125
Sn9 -0.00013 0.00019 0.00586
Sn10 -0.00341 -0.00282 -0.07290
Sn11 -0.00125 0.00010 0.00344
Sn12 0.00160 -0.00410 0.00133
Sn13 0.00009 -0.00005 0.00116
Sn14 -0.00084 0.00000 0.00089
Sn15 0.00111 0.00005 0.00189
Sn16 -0.01092 -0.00539 0.00530
Sn17 0.00156 -0.00236 0.00002
Sn18 -0.00271 -0.00018 0.00232
Sn19 0.00952 0.01543 0.00717
Sn20 -0.00519 0.00843 0.03559
Pb1 -0.00214 0.00113 -0.00198
Pb2 -0.00068 -0.00155 0.00131
Pb3 0.00164 -0.00197 -0.00121
Pb4 0.00062 0.00158 0.00512

Sn10 moved by -0.00062 -0.00335 -0.01461
C1 -0.00024 0.00238 -0.00110
C2 -0.00260 0.00030 0.00503
C3 0.00222 0.00157 0.00074
C4 0.00090 -0.00176 -0.00427
O1 0.00072 0.00051 -0.00168
O2 -0.00024 -0.00118 -0.00115
O3 0.00106 0.00010 -0.00284
O4 -0.00068 -0.00083 -0.00157
O5 -0.00068 -0.00132 0.00028
O6 -0.00074 -0.00093 0.00036
O7 0.00084 -0.00145 -0.00299
O8 -0.00135 -0.00134 0.00040
O9 0.00042 0.00218 0.00136
O10 -0.00008 0.00051 -0.00028
O11 0.00002 0.00113 0.00025
O12 -0.00043 -0.00060 0.00105
O13 0.00053 -0.00051 0.00149
O14 -0.00044 -0.00130 -0.00044
O15 -0.00060 0.00024 -0.00174
O16 -0.00007 0.00046 -0.00089
Sn1 0.00295 -0.00369 -0.00164
Sn2 -0.00011 -0.00225 0.00155
Sn3 -0.00157 -0.00038 -0.00007
Sn4 0.00046 0.00021 0.00013
Sn5 0.00101 0.00045 -0.00133
Sn6 0.00018 -0.00168 -0.00066
Sn7 -0.00984 0.01180 -0.00920
Sn8 -0.00002 0.00091 0.00028
Sn9 -0.00073 -0.00078 -0.00315
Sn10 0.00628 0.00444 0.07212
Sn11 -0.00125 -0.00055 -0.00022
Sn12 0.00111 0.00497 -0.00243
Sn13 0.00168 0.00207 0.00126
Sn14 -0.00041 0.00037 0.00077
Sn15 0.00014 0.00006 -0.00019
Sn16 0.00904 0.00776 -0.00442
Sn17 0.00169 0.00026 -0.00138
Sn18 0.00055 -0.00347 -0.00146
Sn19 -0.01301 -0.01346 -0.00656
Sn20 0.00011 -0.00697 -0.03794
Pb1 0.00079 -0.00023 0.00143
Pb2 0.00004 -0.00089 -0.00191
Pb3 0.00114 -0.00024 0.00116
Pb4 0.00120 0.00310 0.00174

Sn11 moved by 0.01500 0.00002 -0.00016
C1 -0.00045 0.00245 -0.00024
C2 -0.00188 0.00038 0.00414
C3 0.00195 0.00135 0.00075
C4 0.00067 -0.00237 -0.00262
O1 0.00065 0.00047 -0.00149
O2 0.00025 -0.00126 -0.00138
O3 0.00107 0.00018 -0.00127
O4 -0.00062 0.00019 -0.00049
O5 -0.00096 -0.00122 0.00063
O6 -0.00043 -0.00109 0.00005
O7 0.00082 -0.00100 -0.00324
O8 0.00027 -0.00122 -0.00028
O9 0.00034 0.00252 0.00128
O10 0.00001 0.00048 -0.00059
O11 0.00000 0.00117 -0.00036
O12 -0.00014 -0.00038 0.00030
O13 0.00026 -0.00013 0.00261
O14 -0.00074 -0.00147 0.00066
O15 0.00011 0.00019 -0.00177
O16 -0.00086 0.00078 -0.00017
Sn1 -0.00022 -0.00058 0.00031
Sn2 0.00033 -0.00060 0.00133
Sn3 0.00058 -0.00121 0.00205
Sn4 -0.00087 0.00136 -0.00235
Sn5 0.00117 0.00094 -0.00257
Sn6 0.02082 -0.01896 -0.01495
Sn7 0.00296 -0.00214 0.00075
Sn8 0.01588 0.01735 0.00968
Sn9 0.00209 0.00070 0.00263
Sn10 0.00138 -0.00025 -0.00111
Sn11 -0.05286 0.01144 -0.00016
Sn12 0.00178 0.00027 -0.00068
Sn13 0.00039 0.00069 0.00155
Sn14 -0.00033 -0.00006 0.00062
Sn15 0.00082 0.00069 0.00063
Sn16 -0.00117 0.00229 0.00009
Sn17 0.00975 -0.01219 0.00237
Sn18 -0.00331 -0.00237 0.00117
Sn19 0.00199 0.00087 0.00118
Sn20 -0.00266 0.00096 0.00044
Pb1 0.00013 -0.00002 -0.00017
Pb2 -0.00216 -0.00031 -0.00087
Pb3 0.00183 -0.00094 -0.00082
Pb4 0.00137 0.00203 0.00225

Sn11 moved by -0.01500 -0.00002 0.00016
C1 -0.00031 0.00212 -0.00073
C2 -0.00314 0.00109 0.00532
C3 0.00138 0.00094 0.00027
C4 0.00067 -0.00191 -0.00208
O1 0.00096 -0.00002 -0.00147
O2 -0.00011 -0.00112 -0.00106
O3 0.00102 -0.00049 -0.00428
O4 -0.00075 -0.00023 -0.00172
O5 -0.00051 -0.00104 0.00022
O6 -0.00058 -0.00073 0.00035
O7 -0.00095 -0.00233 -0.00279
O8 -0.00030 -0.00129 0.00037
O9 0.00026 0.00188 0.00100
O10 -0.00046 0.00119 -0.00079
O11 -0.00013 -0.00022 -0.00136
O12 0.00005 -0.00071 0.00086
O13 0.00040 -0.00017 0.00238
O14 -0.00023 -0.00136 0.00021
O15 -0.00024 0.00015 -0.00237
O16 -0.00106 0.00012 0.00027
Sn1 -0.00008 -0.00053 0.00024
Sn2 0.00044 -0.00079 0.00121
Sn3 -0.00206 0.00117 -0.00064
Sn4 0.00179 -0.00088 0.00303
Sn5 0.00004 0.00012 -0.00274
Sn6 -0.02007 0.01993 0.01417
Sn7 -0.00129 0.00117 -0.00172
Sn8 -0.01326 -0.01589 -0.01032
Sn9 -0.00300 -0.00118 0.00006
Sn10 0.00128 0.00121 -0.00141
Sn11 0.05093 -0.01303 0.00231
Sn12 0.00093 0.00074 -0.00045
Sn13 0.00139 0.00136 0.00089
Sn14 -0.00093 0.00041 0.00100
Sn15 0.00043 -0.00062 0.00103
Sn16 -0.00080 0.00003 0.00046
Sn17 -0.00648 0.00963 -0.00349
Sn18 0.00114 -0.00125 -0.00030
Sn19 -0.00523 0.00145 -0.00062
Sn20 -0.00256 0.00094 -0.00071
Pb1 -0.00150 0.00094 -0.00039
Pb2 0.00153 -0.00213 0.00033
Pb3 0.00096 -0.00127 0.00075
Pb4 0.00044 0.00258 0.00456

Sn11 moved by 0.00027 0.01500 -0.00008
C1 -0.00046 0.00243 -0.00027
C2 -0.00191 0.00045 0.00416
C3 0.00185 0.00137 0.00071
C4 0.00052 -0.00205 -0.00244
O1 0.00061 0.00043 -0.00151
O2 -0.00029 -0.00088 -0.00181
O3 0.00074 0.00043 -0.00183
O4 -0.00074 -0.00006 -0.00142
O5 -0.00075 -0.00106 0.00088
O6 -0.00036 -0.00082 0.00027
O7 0.00035 -0.00093 -0.00361
O8 0.00001 -0.00108 0.00021
O9 0.00051 0.00229 0.00128
O10 -0.00018 0.00051 -0.00062
O11 -0.00010 0.00085 -0.00064
O12 -0.00004 -0.00065 0.00037
O13 0.00032 -0.00015 0.00254
O14 -0.00055 -0.00139 0.00041
O15 -0.00024 0.00006 -0.00287
O16 -0.00099 0.00060 0.00043
Sn1 -0.00019 -0.00076 0.00027
Sn2 0.00057 -0.00089 0.00135
Sn3 -0.00327 -0.00020 -0.00020
Sn4 0.00378 -0.00077 -0.00330
Sn5 0.00149 -0.00080 -0.00349
Sn6 -0.01475 0.01062 0.00592
Sn7 -0.00002 0.00054 -0.00106
Sn8 0.01717 0.02527 0.01356
Sn9 -0.00183 -0.00152 0.00228
Sn10 0.00051 0.00086 -0.00100
Sn11 0.00951 -0.06746 -0.00264
Sn12 0.00105 0.00044 -0.00059
Sn13 0.00135 0.00116 0.00106
Sn14 -0.00084 0.00069 0.00168
Sn15 0.00189 0.00082 0.00167
Sn16 -0.00054 0.00034 -0.00701
Sn17 -0.01331 0.02091 -0.00819
Sn18 -0.00030 0.00003 -0.00002
Sn19 -0.00168 0.00384 -0.00007
Sn20 -0.00035 0.00357 -0.00058
Pb1 0.00000 0.00186 0.00023
Pb2 -0.00012 -0.00432 0.00125
Pb3 0.00150 -0.00139 -0.00048
Pb4 0.00009 0.00682 0.00501

Sn11 moved by -0.00027 -0.01500 0.00008
C1 -0.00030 0.00211 -0.00072
C2 -0.00311 0.00104 0.00531
C3 0.00148 0.00095 0.00032
C4 0.00083 -0.00223 -0.00228
O1 0.00100 0.00001 -0.00145
O2 0.00044 -0.00147 -0.00063
O3 0.00134 -0.00074 -0.00373
O4 -0.00062 0.00001 -0.00077
O5 -0.00073 -0.00120 -0.00003
O6 -0.00064 -0.00099 0.00013
O7 -0.00050 -0.00238 -0.00240
O8 -0.00005 -0.00142 -0.00012
O9 0.00010 0.00213 0.00101
O10 -0.00026 0.00115 -0.00075
O11 -0.00003 0.00011 -0.00108
O12 -0.00006 -0.00043 0.00079
O13 0.00034 -0.00014 0.00245
O14 -0.00041 -0.00145 0.00047
O15 0.00010 0.00029 -0.00127
O16 -0.00094 0.00032 -0.00032
Sn1 -0.00011 -0.00036 0.00028
Sn2 0.00021 -0.00051 0.00119
Sn3 0.00173 0.00013 0.00161
Sn4 -0.00272 0.00119 0.00394
Sn5 -0.00029 0.00182 -0.00184
Sn6 0.01587 -0.01041 -0.00712
Sn7 0.00170 -0.00155 0.00004
Sn8 -0.01403 -0.02347 -0.01392
Sn9 0.00093 0.00101 0.00048
Sn10 0.00216 0.00009 -0.00154
Sn11 -0.01318 0.06656 0.00455
Sn12 0.00167 0.00056 -0.00055
Sn13 0.00044 0.00088 0.00136
Sn14 -0.00042 -0.00032 -0.00005
Sn15 -0.00067 -0.00073 -0.00004
Sn16 -0.00141 0.00201 0.00760
Sn17 0.01736 -0.02390 0.00740
Sn18 -0.00182 -0.00356 0.00091
Sn19 -0.00156 -0.00152 0.00065
Sn20 -0.00496 -0.00163 0.00034
Pb1 -0.00135 -0.00092 -0.00080
Pb2 -0.00059 0.00191 -0.00178
Pb3 0.00130 -0.00078 0.00041
Pb4 0.00178 -0.00214 0.00183

Sn11 moved by 0.00062 0.00335 0.01461
C1 -0.00030 0.00039 -0.00162
C2 -0.00281 0.00201 0.00501
C3 0.00232 0.00220 0.00127
C4 0.00067 -0.00284 -0.00281
O1 0.00099 -0.00062 -0.00108
O2 0.00061 -0.00047 -0.00033
O3 0.00133 -0.00081 -0.00359
O4 -0.00054 -0.00036 -0.00050
O5 -0.00052 -0.00124 0.00070
O6 -0.00062 -0.00018 0.00073
O7 -0.00026 -0.00188 -0.00169
O8 0.00012 -0.00018 -0.00083
O9 0.00017 0.00267 0.00129
O10 -0.00045 -0.00007 -0.00048
O11 -0.00009 0.00142 -0.00001
O12 0.00002 -0.00032 0.00191
O13 0.00027 0.00010 0.00262
O14 -0.00063 -0.00152 0.00036
O15 -0.00043 0.00019 -0.00236
O16 -0.00023 0.00100 0.00015
Sn1 -0.00030 -0.00101 0.00067
Sn2 0.00076 -0.00116 0.00104
Sn3 0.00170 -0.00157 0.00029
Sn4 -0.00259 -0.00090 0.00365
Sn5 0.00086 -0.00019 0.00064
Sn6 -0.01718 0.01036 0.00771
Sn7 0.00169 0.00133 0.00053
Sn8 0.01370 0.01977 0.00983
Sn9 0.00032 -0.00107 0.00123
Sn10 0.00051 0.00117 0.00052
Sn11 -0.00244 -0.01882 -0.05792
Sn12 0.00097 0.00072 0.00006
Sn13 0.00022 -0.00027 0.00141
Sn14 -0.00113 0.00068 0.00076
Sn15 0.00129 0.00105 0.00019
Sn16 -0.00025 -0.00184 0.02838
Sn17 0.00636 -0.00767 -0.00193
Sn18 -0.00013 -0.00168 0.00081
Sn19 -0.00170 0.00293 -0.00061
Sn20 -0.00438 -0.00137 0.00072
Pb1 0.00017 0.00103 0.00224
Pb2 0.00023 -0.00244 -0.00139
Pb3 0.00152 -0.00114 0.00118
Pb4 0.00019 0.00260 0.00111

Sn11 moved by -0.00062 -0.00335 -0.01461
C1 -0.00047 0.00422 0.00068
C2 -0.00218 -0.00054 0.00441
C3 0.00097 0.00009 -0.00027
C4 0.00068 -0.00143 -0.00193
O1 0.00062 0.00107 -0.00187
O2 -0.00046 -0.00197 -0.00210
O3 0.00076 0.00052 -0.00192
O4 -0.00082 0.00033 -0.00172
O5 -0.00097 -0.00102 0.00018
O6 -0.00039 -0.00166 -0.00033
O7 0.00012 -0.00149 -0.00434
O8 -0.00015 -0.00234 0.00094
O9 0.00044 0.00175 0.00101
O10 0.00001 0.00174 -0.00088
O11 -0.00004 -0.00045 -0.00169
O12 -0.00011 -0.00077 -0.00077
O13 0.00038 -0.00040 0.00238
O14 -0.00032 -0.00134 0.00055
O15 0.00029 0.00015 -0.00177
O16 -0.00171 -0.00008 -0.00004
Sn1 0.00000 -0.00010 -0.00016
Sn2 0.00002 -0.00023 0.00147
Sn3 -0.00324 0.00155 0.00115
Sn4 0.00361 0.00147 -0.00307
Sn5 0.00033 0.00123 -0.00596
Sn6 0.01838 -0.01008 -0.00928
Sn7 -0.00004 -0.00230 -0.00157
Sn8 -0.01104 -0.01839 -0.01077
Sn9 -0.00120 0.00051 0.00152
Sn10 0.00215 -0.00020 -0.00304
Sn11 -0.00002 0.01776 0.06002
Sn12 0.00176 0.00029 -0.00123
Sn13 0.00157 0.00234 0.00100
Sn14 -0.00012 -0.00036 0.00085
Sn15 -0.00004 -0.00101 0.00147
Sn16 -0.00169 0.00382 -0.02620
Sn17 -0.00318 0.00570 0.00032
Sn18 -0.00206 -0.00192 0.00006
Sn19 -0.00150 -0.00061 0.00119
Sn20 -0.00088 0.00327 -0.00102
Pb1 -0.00150 -0.00015 -0.00276
Pb2 -0.00088 0.00001 0.00083
Pb3 0.00126 -0.00105 -0.00121
Pb4 0.00166 0.00205 0.00577

Sn12 moved by 0.01500 0.00002 -0.00016
C1 -0.00059 -0.00098 -0.00386
C2 0.02144 0.02949 -0.04210
C3 0.00059 -0.00461 0.00378
C4 0.00420 0.02692 -0.00496
O1 -0.00079 -0.01669 0.01012
O2 -0.00101 0.00034 0.00165
O3 -0.00895 0.00447 0.01641
O4 0.00143 0.00063 -0.00053
O5 0.00417 -0.00561 0.01403
O6 -0.00059 0.00059 0.00284
O7 -0.00411 -0.00132 -0.00373
O8 -0.00394 0.00198 0.00041
O9 0.00017 -0.00880 -0.00287
O10 0.00054 0.00169 0.00076
O11 -0.00133 -0.01164 -0.01003
O12 -0.00065 0.00038 0.00391
O13 -0.00169 -0.00937 0.00931
O14 0.01087 0.00400 -0.01246
O15 -0.00341 -0.00103 -0.00081
O16 0.06082 -0.05471 -0.00523
Sn1 -0.00162 -0.01458 -0.00022
Sn2 0.00712 0.00231 0.00072
Sn3 0.00025 -0.00406 0.01137
Sn4 0.00240 -0.00130 -0.00878
Sn5 0.00182 0.00045 -0.00123
Sn6 0.00157 0.00036 -0.00008
Sn7 -0.00004 -0.00110 0.00052
Sn8 0.00036 0.00079 -0.00108
Sn9 -0.00058 -0.00063 0.00214
Sn10 -0.00034 0.00034 -0.00089
Sn11 -0.00083 -0.00053 0.00128
Sn12 -0.12365 0.07223 0.01663
Sn13 0.03583 -0.01518 0.00184
Sn14 0.00004 0.00233 -0.00542
Sn15 0.00262 0.00301 0.00114
Sn16 -0.00014 0.00074 0.00061
Sn17 0.00119 -0.00099 -0.00074
Sn18 -0.00092 -0.00219 -0.00011
Sn19 -0.00226 0.00147 0.00115
Sn20 -0.00212 0.00002 0.00024
Pb1 -0.00002 0.00196 0.00325
Pb2 -0.00101 -0.00082 -0.00053
Pb3 0.00136 -0.00277 -0.00150
Pb4 0.00183 0.00244 0.00292

Sn12 moved by -0.01500 -0.00002 0.00016
C1 -0.00015 0.00561 0.00290
C2 -0.02691 -0.02845 0.05192
C3 0.00229 0.00721 -0.00292
C4 -0.00284 -0.03138 0.00031
O1 0.00243 0.01730 -0.01320
O2 0.00114 -0.00278 -0.00410
O3 0.01111 -0.00472 -0.02207
O4 -0.00262 -0.00065 -0.00157
O5 -0.00807 0.00232 -0.01312
O6 -0.00043 -0.00242 -0.00243
O7 0.00401 -0.00203 -0.00227
O8 0.00380 -0.00457 -0.00031
O9 0.00067 0.01347 0.00541
O10 -0.00092 -0.00022 -0.00209
O11 0.00117 0.01268 0.00837
O12 0.00057 -0.00149 -0.00277
O13 0.00239 0.00913 -0.00438
O14 -0.01162 -0.00698 0.01355
O15 0.00330 0.00137 -0.00336
O16 -0.06530 0.05993 0.00520
Sn1 0.00136 0.01341 0.00075
Sn2 -0.00639 -0.00371 0.00185
Sn3 -0.00180 0.00396 -0.01005
Sn4 -0.00141 0.00178 0.00953
Sn5 -0.00059 0.00055 -0.00409
Sn6 0.00003 -0.00032 -0.00142
Sn7 0.00170 0.00011 -0.00153
Sn8 0.00192 0.00011 0.00012
Sn9 -0.00030 0.00007 0.00063
Sn10 0.00295 0.00056 -0.00153
Sn11 -0.00166 0.00010 0.00200
Sn12 0.13191 -0.07463 -0.01838
Sn13 -0.03440 0.01767 0.00050
Sn14 -0.00126 -0.00198 0.00709
Sn15 -0.00142 -0.00290 0.00045
Sn16 -0.00181 0.00157 0.00007
Sn17 0.00208 -0.00110 -0.00063
Sn18 -0.00125 -0.00143 0.00096
Sn19 -0.00094 0.00085 -0.00055
Sn20 -0.00316 0.00188 -0.00051
Pb1 -0.00131 -0.00108 -0.00383
Pb2 0.00035 -0.00162 -0.00004
Pb3 0.00140 0.00064 0.00153
Pb4 0.00001 0.00220 0.00391

Sn12 moved by 0.00027 0.01500 -0.00008
C1 -0.00158 0.00508 0.00405
C2 0.01668 0.02181 -0.02425
C3 -0.02794 0.03427 -0.02014
C4 0.00580 0.02212 0.01057
O1 -0.00147 -0.01350 0.00308
O2 0.00207 -0.00124 -0.00545
O3 -0.00425 0.00383 0.01215
O4 0.01225 0.00106 0.01027
O5 -0.01174 -0.00229 0.00976
O6 0.00130 -0.00444 -0.00295
O7 -0.00168 0.00015 -0.00321
O8 0.00731 -0.00457 -0.00090
O9 -0.00302 0.00693 -0.00017
O10 0.00397 -0.01576 0.00357
O11 0.00010 -0.00768 -0.01132
O12 0.00069 -0.00283 -0.00216
O13 -0.00420 -0.00923 0.00433
O14 0.01242 -0.01078 0.01135
O15 -0.00122 -0.00244 -0.00321
O16 -0.05892 0.08708 0.00700
Sn1 -0.00724 0.02834 0.00095
Sn2 0.00289 0.00864 0.00185
Sn3 -0.00212 -0.01324 0.00473
Sn4 0.00174 -0.00604 -0.00447
Sn5 0.00025 -0.00038 -0.00261
Sn6 0.00065 -0.00018 -0.00070
Sn7 0.00085 0.00004 -0.00078
Sn8 0.00131 0.00049 -0.00051
Sn9 -0.00013 0.00017 0.00099
Sn10 0.00330 0.00327 -0.00666
Sn11 -0.00147 -0.00028 0.00187
Sn12 0.07548 -0.13784 -0.00359
Sn13 -0.01844 -0.01032 0.00179
Sn14 0.00106 0.00759 -0.00313
Sn15 -0.00106 0.00846 -0.00178
Sn16 -0.00097 0.00142 0.00091
Sn17 0.00174 -0.00111 -0.00024
Sn18 -0.00084 -0.00176 0.00080
Sn19 -0.00164 0.00022 0.00002
Sn20 -0.00298 0.00061 -0.00014
Pb1 -0.00019 0.00207 0.00160
Pb2 -0.00023 -0.00105 0.00027
Pb3 0.00066 0.00136 0.00295
Pb4 0.00080 0.00196 0.00336

Sn12 moved by -0.00027 -0.01500 0.00008
C1 0.00080 -0.00052 -0.00499
C2 -0.02191 -0.02026 0.03368
C3 0.03128 -0.03207 0.02140
C4 -0.00436 -0.02659 -0.01490
O1 0.00314 0.01387 -0.00603
O2 -0.00190 -0.00113 0.00299
O3 0.00634 -0.00415 -0.01771
O4 -0.01365 -0.00111 -0.01247
O5 0.00991 -0.00019 -0.00884
O6 -0.00229 0.00261 0.00333
O7 0.00155 -0.00350 -0.00280
O8 -0.00740 0.00217 0.00100
O9 0.00386 -0.00201 0.00288
O10 -0.00439 0.01739 -0.00499
O11 -0.00023 0.00877 0.00963
O12 -0.00078 0.00174 0.00331
O13 0.00481 0.00895 0.00054
O14 -0.01337 0.00765 -0.01004
O15 0.00109 0.00278 -0.00096
O16 0.05156 -0.08055 -0.00711
Sn1 0.00673 -0.02923 -0.00045
Sn2 -0.00207 -0.01003 0.00068
Sn3 0.00061 0.01321 -0.00336
Sn4 -0.00077 0.00651 0.00514
Sn5 0.00099 0.00141 -0.00273
Sn6 0.00094 0.00022 -0.00081
Sn7 0.00081 -0.00102 -0.00025
Sn8 0.00097 0.00038 -0.00045
Sn9 -0.00076 -0.00072 0.00176
Sn10 -0.00065 -0.00227 0.00410
Sn11 -0.00102 -0.00016 0.00140
Sn12 -0.06693 0.13311 0.00145
Sn13 0.02018 0.01231 0.00065
Sn14 -0.00232 -0.00722 0.00478
Sn15 0.00231 -0.00839 0.00345
Sn16 -0.00098 0.00088 -0.00024
Sn17 0.00153 -0.00098 -0.00112
Sn18 -0.00132 -0.00186 0.00006
Sn19 -0.00157 0.00213 0.00057
Sn20 -0.00229 0.00132 -0.00015
Pb1 -0.00115 -0.00118 -0.00217
Pb2 -0.00042 -0.00140 -0.00083
Pb3 0.00212 -0.00356 -0.00304
Pb4 0.00104 0.00268 0.00348

Sn12 moved by 0.00062 0.00335 0.01461
C1 -0.00065 0.00942 0.00459
C2 -0.00842 0.00430 -0.01303
C3 0.02730 -0.02668 0.01928
C4 0.00620 0.04368 -0.00062
O1 0.00163 -0.00333 0.00151
O2 0.00289 -0.00479 -0.00306
O3 -0.00013 0.00135 0.00553
O4 -0.01034 0.00036 -0.01305
O5 -0.00272 -0.00494 0.01616
O6 0.00072 -0.00246 0.00057
O7 -0.00338 -0.00275 -0.00751
O8 -0.00052 0.00159 0.00036
O9 -0.00333 -0.00583 0.01187
O10 -0.00544 0.01730 -0.00638
O11 -0.00088 -0.01445 -0.01583
O12 0.00007 -0.00260 -0.00444
O13 -0.00376 -0.01496 0.01367
O14 -0.01859 0.00325 0.01317
O15 -0.00147 -0.00083 -0.00176
O16 -0.01365 0.02317 0.01356
Sn1 -0.00388 0.00197 -0.00294
Sn2 0.00528 0.00337 -0.00343
Sn3 0.00406 -0.00006 0.02720
Sn4 -0.00230 -0.00214 0.00661
Sn5 0.00166 -0.00012 -0.00205
Sn6 0.00061 0.00044 -0.00133
Sn7 0.00152 -0.00001 -0.00155
Sn8 0.00171 0.00027 -0.00094
Sn9 -0.00048 -0.00011 0.00158
Sn10 0.00076 -0.00215 0.00025
Sn11 -0.00139 -0.00026 0.00231
Sn12 0.02856 -0.03001 -0.07773
Sn13 0.00017 -0.00200 -0.00420
Sn14 -0.00251 0.00044 0.00251
Sn15 0.00511 0.00151 0.01065
Sn16 -0.00157 0.00102 -0.00095
Sn17 0.00193 -0.00127 -0.00127
Sn18 -0.00138 -0.00156 0.00052
Sn19 -0.00070 0.00111 0.00089
Sn20 -0.00336 0.00176 -0.00118
Pb1 -0.00042 0.00127 -0.00095
Pb2 -0.00007 -0.00034 0.00220
Pb3 0.00059 0.00219 0.00108
Pb4 0.00058 0.00388 0.00802

Sn12 moved by -0.00062 -0.00335 -0.01461
C1 -0.00008 -0.00473 -0.00557
C2 0.00361 -0.00254 0.02180
C3 -0.02418 0.02894 -0.01809
C4 -0.00474 -0.04747 -0.00402
O1 -0.00002 0.00356 -0.00431
O2 -0.00270 0.00232 0.00063
O3 0.00214 -0.00154 -0.01078
O4 0.00904 -0.00033 0.01087
O5 0.00079 0.00246 -0.01505
O6 -0.00174 0.00061 -0.00010
O7 0.00318 -0.00059 0.00150
O8 0.00040 -0.00398 -0.00026
O9 0.00461 0.01106 -0.00815
O10 0.00503 -0.01564 0.00497
O11 0.00072 0.01538 0.01408
O12 -0.00016 0.00147 0.00562
O13 0.00438 0.01450 -0.00853
O14 0.01739 -0.00704 -0.01068
O15 0.00131 0.00115 -0.00234
O16 0.01176 -0.02237 -0.01371
Sn1 0.00354 -0.00334 0.00344
Sn2 -0.00443 -0.00471 0.00593
Sn3 -0.00545 -0.00002 -0.02554
Sn4 0.00324 0.00253 -0.00598
Sn5 -0.00045 0.00116 -0.00328
Sn6 0.00099 -0.00041 -0.00018
Sn7 0.00011 -0.00098 0.00052
Sn8 0.00055 0.00061 -0.00003
Sn9 -0.00040 -0.00045 0.00115
Sn10 0.00185 0.00311 -0.00270
Sn11 -0.00110 -0.00018 0.00092
Sn12 -0.02626 0.03134 0.07324
Sn13 0.00194 0.00393 0.00667
Sn14 0.00126 -0.00002 -0.00098
Sn15 -0.00385 -0.00139 -0.00904
Sn16 -0.00035 0.00127 0.00162
Sn17 0.00133 -0.00081 -0.00009
Sn18 -0.00078 -0.00206 0.00031
Sn19 -0.00255 0.00123 -0.00027
Sn20 -0.00189 0.00016 0.00091
Pb1 -0.00091 -0.00037 0.00044
Pb2 -0.00059 -0.00214 -0.00280
Pb3 0.00220 -0.00443 -0.00107
Pb4 0.00126 0.00077 -0.00120

Sn13 moved by 0.01500 0.00002 -0.00016
C1 -0.00021 0.01084 0.00707
C2 -0.00990 -0.00493 0.01847
C3 0.00535 -0.00044 0.00253
C4 0.00736 0.00188 -0.01155
O1 0.00201 0.00337 -0.00631
O2 0.00208 -0.00204 -0.00683
O3 0.00680 -0.00360 -0.00670
O4 -0.00222 -0.00090 -0.00258
O5 0.01354 -0.00256 -0.00283
O6 0.00037 -0.00509 -0.00259
O7 0.00149 -0.00203 -0.00329
O8 0.02374 0.01690 -0.00148
O9 -0.00449 -0.00130 -0.00137
O10 -0.00119 0.00180 -0.00154
O11 -0.00008 0.00014 0.00184
O12 0.00107 -0.00370 -0.00489
O13 -0.00492 -0.00028 0.00580
O14 -0.00243 0.00004 -0.00249
O15 0.00166 0.00084 -0.00193
O16 0.07605 0.01251 0.00472
Sn1 0.01050 0.04290 -0.00127
Sn2 -0.00078 -0.00871 0.00033
Sn3 -0.00001 0.00097 0.00117
Sn4 -0.00246 -0.00262 0.00512
Sn5 -0.00019 0.00237 -0.01340
Sn6 0.00077 0.00002 -0.00039
Sn7 0.00029 -0.00079 -0.00089
Sn8 0.00165 0.00024 -0.00036
Sn9 -0.00024 -0.00015 0.00097
Sn10 0.00255 0.00050 -0.00214
Sn11 -0.00175 0.00024 0.00084
Sn12 0.03675 -0.01963 0.00164
Sn13 -0.15909 -0.03636 0.01605
Sn14 -0.00244 0.00198 0.00306
Sn15 0.00077 -0.00108 0.00190
Sn16 -0.00038 0.00035 0.00151
Sn17 0.00229 -0.00166 0.00022
Sn18 -0.00085 -0.00096 0.00125
Sn19 -0.00157 0.00086 -0.00122
Sn20 -0.00318 0.00042 0.00012
Pb1 -0.00110 0.00012 -0.00160
Pb2 0.00091 -0.00161 -0.00037
Pb3 0.00135 -0.00138 -0.00137
Pb4 0.00015 0.00253 0.00464

Sn13 moved by -0.01500 -0.00002 0.00016
C1 -0.00056 -0.00626 -0.00799
C2 0.00486 0.00645 -0.00899
C3 -0.00199 0.00269 -0.00148
C4 -0.00609 -0.00608 0.00708
O1 -0.00041 -0.00292 0.00332
O2 -0.00183 -0.00034 0.00437
O3 -0.00473 0.00330 0.00113
O4 0.00085 0.00086 0.00037
O5 -0.01469 -0.00001 0.00368
O6 -0.00133 0.00322 0.00296
O7 -0.00166 -0.00131 -0.00275
O8 -0.02395 -0.01964 0.00160
O9 0.00509 0.00571 0.00361
O10 0.00073 -0.00011 0.00015
O11 -0.00007 0.00077 -0.00368
O12 -0.00116 0.00261 0.00602
O13 0.00563 -0.00010 -0.00084
O14 0.00146 -0.00284 0.00334
O15 -0.00181 -0.00049 -0.00218
O16 -0.06901 -0.01016 -0.00476
Sn1 -0.01075 -0.04330 0.00176
Sn2 0.00177 0.00734 0.00213
Sn3 -0.00147 -0.00105 0.00036
Sn4 0.00341 0.00306 -0.00443
Sn5 0.00128 -0.00127 0.00830
Sn6 0.00084 0.00003 -0.00109
Sn7 0.00135 -0.00021 -0.00013
Sn8 0.00062 0.00064 -0.00062
Sn9 -0.00065 -0.00042 0.00179
Sn10 0.00011 0.00046 -0.00039
Sn11 -0.00073 -0.00068 0.00240
Sn12 -0.03353 0.02029 -0.00282
Sn13 0.15104 0.03713 -0.01370
Sn14 0.00115 -0.00160 -0.00141
Sn15 0.00051 0.00120 -0.00021
Sn16 -0.00154 0.00192 -0.00082
Sn17 0.00097 -0.00042 -0.00162
Sn18 -0.00132 -0.00267 -0.00041
Sn19 -0.00163 0.00145 0.00182
Sn20 -0.00207 0.00149 -0.00039
Pb1 -0.00025 0.00077 0.00104
Pb2 -0.00156 -0.00085 -0.00021
Pb3 0.00143 -0.00081 0.00132
Pb4 0.00169 0.00212 0.00222

Sn13 moved by 0.00027 0.01500 -0.00008
C1 -0.00069 -0.00336 0.00908
C2 0.00251 0.04319 -0.02374
C3 0.00043 0.00754 0.00006
C4 -0.00314 -0.01352 0.00786
O1 -0.00287 -0.02488 0.00427
O2 0.00055 0.00619 -0.00413
O3 0.00085 -0.00464 0.01130
O4 -0.00065 -0.00168 -0.00037
O5 0.00579 -0.01454 0.01245
O6 -0.00137 0.00004 -0.00763
O7 -0.00119 0.00006 -0.00213
O8 0.00933 0.06345 0.00047
O9 0.00043 0.00896 0.00062
O10 0.00096 -0.00299 -0.00189
O11 0.00028 0.00145 -0.00483
O12 0.00101 -0.00052 -0.00249
O13 0.00240 0.00626 -0.00366
O14 0.00303 -0.00385 0.00247
O15 -0.00100 -0.00375 -0.01090
O16 0.01007 0.02968 -0.00075
Sn1 0.04586 0.01909 -0.00079
Sn2 -0.01704 0.02726 0.01368
Sn3 0.00030 -0.00182 0.00119
Sn4 -0.00204 -0.00508 -0.00857
Sn5 0.00115 0.00110 -0.00293
Sn6 0.00091 -0.00040 -0.00018
Sn7 0.00067 -0.00076 -0.00074
Sn8 0.00140 -0.00006 -0.00011
Sn9 -0.00040 0.00006 0.00082
Sn10 0.00088 0.00058 -0.00237
Sn11 -0.00161 -0.00007 0.00025
Sn12 -0.01432 -0.01072 -0.00034
Sn13 -0.03925 -0.13858 0.00511
Sn14 0.00075 0.00911 -0.00002
Sn15 -0.00082 0.00198 0.00434
Sn16 -0.00097 0.00119 -0.00191
Sn17 0.00129 -0.00048 0.00063
Sn18 -0.00111 -0.00108 0.00172
Sn19 -0.00157 0.00106 0.00100
Sn20 -0.00231 0.00137 -0.00008
Pb1 -0.00001 0.00301 0.00062
Pb2 0.00008 -0.00130 0.00012
Pb3 0.00077 -0.00037 -0.00130
Pb4 0.00068 0.00182 0.00368

Sn13 moved by -0.00027 -0.01500 0.00008
C1 -0.00010 0.00769 -0.00997
C2 -0.00751 -0.04249 0.03371
C3 0.00291 -0.00525 0.00098
C4 0.00449 0.00913 -0.01256
O1 0.00450 0.02559 -0.00734
O2 -0.00036 -0.00850 0.00176
O3 0.00125 0.00433 -0.01715
O4 -0.00071 0.00162 -0.00186
O5 -0.00728 0.01208 -0.01174
O6 0.00034 -0.00179 0.00794
O7 0.00106 -0.00344 -0.00390
O8 -0.00856 -0.05760 -0.00044
O9 0.00020 -0.00451 0.00164
O10 -0.00141 0.00466 0.00049
O11 -0.00041 -0.00047 0.00311
O12 -0.00110 -0.00049 0.00364
O13 -0.00177 -0.00642 0.00862
O14 -0.00404 0.00101 -0.00160
O15 0.00091 0.00408 0.00664
O16 -0.01213 -0.02884 0.00083
Sn1 -0.04533 -0.02000 0.00126
Sn2 0.01757 -0.02823 -0.01106
Sn3 -0.00180 0.00180 0.00027
Sn4 0.00303 0.00567 0.00942
Sn5 0.00010 -0.00003 -0.00222
Sn6 0.00069 0.00046 -0.00131
Sn7 0.00099 -0.00024 -0.00029
Sn8 0.00087 0.00094 -0.00086
Sn9 -0.00048 -0.00062 0.00194
Sn10 0.00175 0.00038 -0.00015
Sn11 -0.00089 -0.00036 0.00300
Sn12 0.01722 0.01204 -0.00084
Sn13 0.03955 0.13207 -0.00288
Sn14 -0.00198 -0.00881 0.00180
Sn15 0.00204 -0.00191 -0.00261
Sn16 -0.00097 0.00110 0.00260
Sn17 0.00198 -0.00162 -0.00200
Sn18 -0.00108 -0.00255 -0.00088
Sn19 -0.00164 0.00128 -0.00044
Sn20 -0.00297 0.00054 -0.00019
Pb1 -0.00133 -0.00214 -0.00123
Pb2 -0.00073 -0.00115 -0.00068
Pb3 0.00201 -0.00181 0.00123
Pb4 0.00115 0.00283 0.00319

Sn13 moved by 0.00062 0.00335 0.01461
C1 0.00367 0.02876 0.01391
C2 0.00572 -0.00239 -0.00975
C3 0.00216 0.00134 0.00122
C4 -0.00305 -0.00269 0.00334
O1 -0.00130 -0.00071 0.00099
O2 -0.00589 -0.00689 -0.01325
O3 -0.00116 0.00264 0.00080
O4 -0.00063 -0.00049 -0.00256
O5 -0.00268 -0.00153 0.01020
O6 -0.00259 -0.00825 0.00044
O7 0.00189 -0.00218 -0.00823
O8 0.00143 0.01243 0.01075
O9 0.00058 0.00385 0.00048
O10 -0.00065 0.00061 -0.00197
O11 -0.00034 -0.00048 -0.00440
O12 0.00253 -0.00857 -0.00990
O13 0.00239 -0.00021 0.00142
O14 -0.00098 -0.00140 0.00077
O15 0.00127 -0.00217 -0.00457
O16 0.00062 0.00502 0.00971
Sn1 0.01137 0.00597 -0.00953
Sn2 -0.00351 0.00825 0.00102
Sn3 -0.00162 -0.00138 0.00506
Sn4 -0.00034 -0.00898 0.01434
Sn5 -0.00530 0.00306 0.03271
Sn6 0.00153 0.00085 -0.00025
Sn7 0.00008 -0.00076 -0.00060
Sn8 0.00061 -0.00059 -0.00121
Sn9 -0.00103 -0.00063 0.00143
Sn10 0.00178 0.00028 -0.00156
Sn11 -0.00103 -0.00031 0.00150
Sn12 -0.00031 -0.00222 -0.00603
Sn13 0.00048 -0.02703 -0.05070
Sn14 -0.00067 0.00465 0.00319
Sn15 -0.00008 0.00163 0.00657
Sn16 -0.00025 0.00086 -0.00034
Sn17 0.00122 -0.00239 0.00087
Sn18 -0.00063 -0.00295 -0.00070
Sn19 -0.00228 0.00112 0.00005
Sn20 -0.00271 0.00053 -0.00105
Pb1 -0.00101 0.00155 -0.00175
Pb2 -0.00030 -0.00132 0.00102
Pb3 0.00141 -0.00074 -0.00185
Pb4 -0.00036 0.00385 0.00829

Sn13 moved by -0.00062 -0.00335 -0.01461
C1 -0.00427 -0.02357 -0.01462
C2 -0.01074 0.00395 0.01910
C3 0.00115 0.00097 -0.00020
C4 0.00436 -0.00157 -0.00815
O1 0.00291 0.00116 -0.00391
O2 0.00597 0.00439 0.01065
O3 0.00328 -0.00298 -0.00621
O4 -0.00072 0.00045 0.00037
O5 0.00111 -0.00071 -0.00939
O6 0.00152 0.00626 0.00005
O7 -0.00199 -0.00115 0.00216
O8 -0.00152 -0.01509 -0.01088
O9 0.00000 0.00056 0.00185
O10 0.00021 0.00104 0.00061
O11 0.00020 0.00146 0.00272
O12 -0.00259 0.00732 0.01091
O13 -0.00174 -0.00010 0.00364
O14 0.00002 -0.00145 0.00014
O15 -0.00137 0.00248 0.00045
O16 -0.00307 -0.00423 -0.00973
Sn1 -0.01179 -0.00728 0.00991
Sn2 0.00431 -0.00967 0.00140
Sn3 0.00011 0.00131 -0.00364
Sn4 0.00128 0.00922 -0.01346
Sn5 0.00693 -0.00202 -0.04021
Sn6 0.00007 -0.00082 -0.00124
Sn7 0.00158 -0.00022 -0.00044
Sn8 0.00168 0.00148 0.00024
Sn9 0.00016 0.00006 0.00133
Sn10 0.00086 0.00068 -0.00096
Sn11 -0.00148 -0.00011 0.00172
Sn12 0.00293 0.00332 0.00486
Sn13 0.00174 0.02939 0.05562
Sn14 -0.00060 -0.00421 -0.00158
Sn15 0.00133 -0.00154 -0.00491
Sn16 -0.00169 0.00143 0.00103
Sn17 0.00206 0.00029 -0.00223
Sn18 -0.00156 -0.00067 0.00155
Sn19 -0.00092 0.00122 0.00050
Sn20 -0.00256 0.00139 0.00078
Pb1 -0.00032 -0.00067 0.00121
Pb2 -0.00034 -0.00113 -0.00159
Pb3 0.00137 -0.00145 0.00183
Pb4 0.00218 0.00081 -0.00141

Sn14 moved by 0.01500 0.00002 -0.00016
C1 -0.01591 -0.01311 0.01731
C2 -0.00820 0.00409 0.00983
C3 0.01645 0.02275 0.00297
C4 0.00310 0.00183 -0.00324
O1 0.01308 -0.00188 -0.00093
O2 0.00205 0.00906 -0.00301
O3 0.00605 0.00118 -0.00311
O4 -0.00975 -0.00557 -0.00643
O5 -0.00118 -0.00098 -0.00131
O6 0.01723 -0.01102 -0.01216
O7 0.00141 -0.00225 -0.00301
O8 0.00634 -0.00528 -0.00208
O9 -0.00009 -0.00128 0.00120
O10 -0.01472 -0.00495 -0.00581
O11 -0.00525 -0.00348 -0.00147
O12 0.01030 0.00105 -0.00704
O13 -0.00378 -0.00349 0.00291
O14 -0.00210 -0.00722 0.00296
O15 0.06926 0.03176 0.03147
O16 -0.00018 0.00143 0.00099
Sn1 -0.00211 -0.00248 -0.01049
Sn2 0.00947 0.00374 0.03020
Sn3 0.00024 0.00213 0.00060
Sn4 -0.00456 -0.00174 -0.00095
Sn5 0.00061 0.00054 -0.00282
Sn6 0.00061 0.00006 -0.00095
Sn7 0.00070 -0.00013 -0.00041
Sn8 0.00130 0.00047 -0.00066
Sn9 0.00056 -0.00031 0.00222
Sn10 0.00137 0.00046 -0.00149
Sn11 -0.00095 -0.00044 0.00116
Sn12 0.00202 0.00225 -0.00298
Sn13 -0.00092 0.00243 0.00093
Sn14 -0.13357 -0.01874 -0.02506
Sn15 0.04513 -0.00172 -0.01396
Sn16 -0.00071 0.00112 0.00040
Sn17 0.00157 -0.00128 -0.00043
Sn18 -0.00101 -0.00209 0.00030
Sn19 -0.00181 0.00113 0.00020
Sn20 -0.00279 0.00110 -0.00046
Pb1 -0.00097 0.00028 0.00005
Pb2 -0.00013 -0.00134 0.00018
Pb3 0.00167 -0.00135 0.00077
Pb4 0.00015 0.00327 0.00352

Sn14 moved by -0.01500 -0.00002 0.00016
C1 0.01512 0.01813 -0.01815
C2 0.00316 -0.00298 -0.00023
C3 -0.01295 -0.01967 -0.00201
C4 -0.00176 -0.00614 -0.00157
O1 -0.01153 0.00233 -0.00168
O2 -0.00197 -0.01165 0.00051
O3 -0.00403 -0.00135 -0.00245
O4 0.00831 0.00528 0.00410
O5 -0.00022 -0.00114 0.00209
O6 -0.01815 0.00872 0.01226
O7 -0.00161 -0.00112 -0.00300
O8 -0.00644 0.00281 0.00218
O9 0.00070 0.00571 0.00110
O10 0.01411 0.00632 0.00428
O11 0.00510 0.00448 -0.00019
O12 -0.01035 -0.00222 0.00822
O13 0.00442 0.00317 0.00211
O14 0.00125 0.00413 -0.00194
O15 -0.07722 -0.03457 -0.03888
O16 -0.00174 -0.00055 -0.00092
Sn1 0.00176 0.00138 0.01116
Sn2 -0.00870 -0.00522 -0.02790
Sn3 -0.00171 -0.00208 0.00089
Sn4 0.00553 0.00215 0.00156
Sn5 0.00062 0.00050 -0.00253
Sn6 0.00100 -0.00001 -0.00053
Sn7 0.00096 -0.00086 -0.00061
Sn8 0.00097 0.00042 -0.00031
Sn9 -0.00145 -0.00026 0.00056
Sn10 0.00126 0.00051 -0.00105
Sn11 -0.00155 0.00001 0.00212
Sn12 0.00064 -0.00118 0.00176
Sn13 0.00272 -0.00041 0.00154
Sn14 0.14057 0.02292 0.02981
Sn15 -0.04417 0.00153 0.01600
Sn16 -0.00124 0.00118 0.00027
Sn17 0.00169 -0.00081 -0.00093
Sn18 -0.00116 -0.00153 0.00055
Sn19 -0.00140 0.00121 0.00038
Sn20 -0.00249 0.00081 0.00020
Pb1 -0.00036 0.00062 -0.00060
Pb2 -0.00054 -0.00111 -0.00075
Pb3 0.00111 -0.00083 -0.00083
Pb4 0.00174 0.00138 0.00329

Sn14 moved by 0.00027 0.01500 -0.00008
C1 0.00024 0.08935 0.01063
C2 0.00193 0.02830 -0.03118
C3 0.01198 -0.00086 0.00255
C4 -0.00070 0.00317 0.00167
O1 0.00501 0.00811 0.00343
O2 -0.00612 -0.03681 -0.00712
O3 -0.00085 -0.01287 -0.00299
O4 -0.00186 0.00026 -0.00487
O5 -0.00696 -0.01059 0.01101
O6 -0.01043 0.03316 0.01710
O7 0.00042 -0.00525 -0.00256
O8 -0.00414 -0.00330 -0.00413
O9 0.00031 -0.00113 0.00046
O10 -0.00914 0.00652 0.00002
O11 0.00214 -0.00194 -0.00159
O12 0.00144 -0.00320 0.00844
O13 0.00147 0.00026 0.00046
O14 -0.00609 -0.00274 0.00212
O15 0.02825 0.03022 0.01366
O16 -0.00005 -0.00488 -0.00330
Sn1 -0.00358 -0.00401 0.02370
Sn2 0.00102 -0.00861 0.00875
Sn3 -0.00126 0.00484 0.00104
Sn4 0.00260 0.03205 0.00761
Sn5 0.00064 0.00062 -0.00286
Sn6 0.00066 -0.00020 -0.00124
Sn7 0.00063 -0.00071 -0.00116
Sn8 0.00135 0.00068 -0.00032
Sn9 0.00040 -0.00073 0.00271
Sn10 0.00112 0.00037 -0.00143
Sn11 -0.00147 0.00028 0.00204
Sn12 0.00353 0.00791 -0.00218
Sn13 0.00265 0.01001 0.00359
Sn14 -0.02450 -0.15186 -0.04167
Sn15 0.00868 -0.00832 -0.00415
Sn16 -0.00073 0.00093 0.00022
Sn17 0.00181 -0.00174 -0.00055
Sn18 -0.00090 -0.00218 0.00081
Sn19 -0.00170 0.00127 0.00062
Sn20 -0.00285 0.00111 -0.00026
Pb1 -0.00088 -0.00001 -0.00113
Pb2 -0.00211 -0.00043 -0.00316
Pb3 0.00155 -0.00142 0.00018
Pb4 0.00649 0.00437 -0.00508

Sn14 moved by -0.00027 -0.01500 0.00008
C1 -0.00057 -0.08663 -0.01227
C2 -0.00671 -0.02753 0.03973
C3 -0.00854 0.00278 -0.00150
C4 0.00206 -0.00738 -0.00642
O1 -0.00351 -0.00716 -0.00677
O2 0.00623 0.03451 0.00477
O3 0.00278 0.01265 -0.00231
O4 0.00051 -0.00019 0.00270
O5 0.00546 0.00855 -0.01012
O6 0.01084 -0.03860 -0.01868
O7 -0.00048 0.00186 -0.00348
O8 0.00415 0.00073 0.00424
O9 0.00028 0.00549 0.00184
O10 0.00874 -0.00463 -0.00140
O11 -0.00233 0.00284 -0.00013
O12 -0.00161 0.00094 -0.00700
O13 -0.00085 -0.00062 0.00454
O14 0.00498 0.00001 -0.00124
O15 -0.02922 -0.02981 -0.01815
O16 -0.00188 0.00576 0.00341
Sn1 0.00331 0.00298 -0.02324
Sn2 -0.00017 0.00734 -0.00598
Sn3 -0.00026 -0.00491 0.00037
Sn4 -0.00169 -0.03118 -0.00668
Sn5 0.00058 0.00041 -0.00248
Sn6 0.00094 0.00024 -0.00026
Sn7 0.00103 -0.00027 0.00014
Sn8 0.00092 0.00021 -0.00065
Sn9 -0.00131 0.00016 0.00000
Sn10 0.00151 0.00060 -0.00110
Sn11 -0.00102 -0.00072 0.00121
Sn12 -0.00082 -0.00690 0.00102
Sn13 -0.00087 -0.00793 -0.00121
Sn14 0.02222 0.15808 0.04675
Sn15 -0.00729 0.00850 0.00566
Sn16 -0.00121 0.00136 0.00046
Sn17 0.00146 -0.00035 -0.00082
Sn18 -0.00127 -0.00144 0.00003
Sn19 -0.00152 0.00107 -0.00004
Sn20 -0.00243 0.00080 -0.00002
Pb1 -0.00045 0.00091 0.00060
Pb2 0.00146 -0.00201 0.00261
Pb3 0.00123 -0.00077 -0.00022
Pb4 -0.00470 0.00029 0.01202

Sn14 moved by 0.00062 0.00335 0.01461
C1 0.01962 0.03746 -0.05507
C2 0.00477 -0.06160 0.00852
C3 0.00132 0.00131 -0.00108
C4 0.00024 0.00192 -0.00439
O1 -0.00195 0.01682 0.05039
O2 -0.00503 -0.01338 0.01030
O3 -0.00371 0.01539 0.01553
O4 -0.00012 0.00185 0.00058
O5 0.00362 0.01733 -0.01056
O6 -0.01504 0.01534 0.04459
O7 0.00348 -0.00210 -0.00153
O8 -0.00111 -0.00596 -0.00423
O9 0.00030 -0.00014 0.00282
O10 -0.00630 0.00117 0.00701
O11 -0.00026 -0.00112 0.00188
O12 -0.00588 0.01438 0.02396
O13 -0.00053 -0.00303 0.00453
O14 0.00145 0.00063 0.00212
O15 0.03501 0.02182 0.03829
O16 -0.00108 -0.00327 -0.00122
Sn1 -0.00785 0.01099 0.01974
Sn2 0.02060 0.00596 0.01546
Sn3 -0.00106 0.00051 -0.00299
Sn4 -0.00439 0.00811 -0.01152
Sn5 0.00078 0.00090 -0.00333
Sn6 0.00041 0.00037 -0.00208
Sn7 0.00055 -0.00096 -0.00131
Sn8 0.00121 0.00050 -0.00116
Sn9 0.00159 -0.00071 0.00257
Sn10 0.00113 0.00046 -0.00124
Sn11 -0.00146 0.00074 0.00145
Sn12 -0.00420 -0.00153 0.00190
Sn13 0.00343 0.00215 0.00428
Sn14 -0.03873 -0.07778 -0.14840
Sn15 0.00293 -0.00323 -0.01187
Sn16 -0.00074 0.00011 -0.00024
Sn17 0.00188 -0.00168 0.00063
Sn18 -0.00089 -0.00236 -0.00004
Sn19 -0.00160 0.00142 -0.00030
Sn20 -0.00301 0.00112 -0.00078
Pb1 -0.00041 0.00127 0.00235
Pb2 0.00017 -0.00150 -0.00084
Pb3 0.00149 -0.00150 0.00153
Pb4 -0.00060 0.00181 0.00362

Sn14 moved by -0.00062 -0.00335 -0.01461
C1 -0.02039 -0.03239 0.05445
C2 -0.00995 0.06345 0.00102
C3 0.00193 0.00072 0.00207
C4 0.00110 -0.00613 -0.00024
O1 0.00334 -0.01503 -0.05782
O2 0.00511 0.01071 -0.01279
O3 0.00583 -0.01568 -0.02137
O4 -0.00123 -0.00178 -0.00265
O5 -0.00499 -0.01957 0.01135
O6 0.01496 -0.01952 -0.04540
O7 -0.00360 -0.00125 -0.00443
O8 0.00112 0.00346 0.00434
O9 0.00030 0.00452 -0.00055
O10 0.00607 0.00064 -0.00841
O11 0.00011 0.00201 -0.00362
O12 0.00586 -0.01575 -0.02266
O13 0.00117 0.00272 0.00039
O14 -0.00243 -0.00335 -0.00135
O15 -0.03676 -0.02194 -0.04274
O16 -0.00085 0.00420 0.00128
Sn1 0.00767 -0.01231 -0.01925
Sn2 -0.02018 -0.00738 -0.01285
Sn3 -0.00043 -0.00061 0.00433
Sn4 0.00535 -0.00779 0.01201
Sn5 0.00045 0.00013 -0.00201
Sn6 0.00117 -0.00032 0.00057
Sn7 0.00111 -0.00003 0.00029
Sn8 0.00107 0.00039 0.00020
Sn9 -0.00246 0.00013 0.00014
Sn10 0.00151 0.00051 -0.00129
Sn11 -0.00101 -0.00117 0.00177
Sn12 0.00691 0.00250 -0.00294
Sn13 -0.00163 -0.00013 -0.00177
Sn14 0.03821 0.07966 0.15651
Sn15 -0.00148 0.00338 0.01321
Sn16 -0.00120 0.00216 0.00091
Sn17 0.00139 -0.00043 -0.00198
Sn18 -0.00127 -0.00128 0.00089
Sn19 -0.00161 0.00092 0.00088
Sn20 -0.00227 0.00079 0.00051
Pb1 -0.00092 -0.00036 -0.00288
Pb2 -0.00085 -0.00095 0.00023
Pb3 0.00130 -0.00069 -0.00155
Pb4 0.00247 0.00284 0.00310

Sn15 moved by 0.01500 0.00002 -0.00016
C1 0.00392 0.00063 -0.00510
C2 -0.00092 0.00517 0.00366
C3 -0.00315 -0.04701 0.00412
C4 0.00032 0.00320 0.02078
O1 -0.00250 -0.00370 0.00122
O2 -0.00001 0.00012 -0.00021
O3 0.00026 -0.00181 -0.00302
O4 0.01094 0.00994 0.00338
O5 -0.00215 -0.00295 0.00165
O6 -0.00653 0.00091 0.00203
O7 0.00242 -0.00093 -0.00269
O8 -0.00311 0.00134 0.00275
O9 -0.00265 -0.00391 -0.00405
O10 0.03171 0.00226 0.03271
O11 0.01268 0.01397 0.00114
O12 -0.00361 0.00161 0.00163
O13 0.00513 0.00478 -0.00659
O14 -0.00692 0.01354 -0.00325
O15 0.07239 -0.00911 -0.07528
O16 -0.00221 0.00152 0.00007
Sn1 0.00360 -0.00066 0.00065
Sn2 -0.00823 -0.00383 -0.01863
Sn3 -0.00179 0.00068 -0.00332
Sn4 0.00075 0.00044 0.00106
Sn5 0.00086 0.00033 -0.00277
Sn6 0.00082 -0.00035 -0.00091
Sn7 0.00117 -0.00109 -0.00137
Sn8 0.00119 0.00030 -0.00045
Sn9 0.00069 -0.00111 -0.00052
Sn10 0.00165 0.00043 -0.00079
Sn11 -0.00105 0.00106 0.00203
Sn12 0.00345 -0.00115 0.00424
Sn13 0.00100 -0.00044 0.00077
Sn14 0.04437 0.00746 -0.00047
Sn15 -0.15161 0.00993 0.04053
Sn16 -0.00110 0.00170 0.00060
Sn17 0.00180 -0.00113 -0.00067
Sn18 -0.00128 -0.00198 0.00066
Sn19 -0.00136 0.00127 0.00027
Sn20 -0.00268 0.00041 -0.00008
Pb1 -0.00058 0.00042 -0.00058
Pb2 0.00032 -0.00066 -0.00131
Pb3 0.00121 -0.00101 -0.00052
Pb4 0.00082 -0.00059 0.00652

Sn15 moved by -0.01500 -0.00002 0.00016
C1 -0.00467 0.00383 0.00406
C2 -0.00408 -0.00367 0.00578
C3 0.00662 0.04935 -0.00314
C4 0.00100 -0.00739 -0.02515
O1 0.00414 0.00416 -0.00414
O2 0.00016 -0.00245 -0.00220
O3 0.00183 0.00148 -0.00251
O4 -0.01235 -0.00998 -0.00556
O5 0.00065 0.00067 -0.00080
O6 0.00556 -0.00272 -0.00159
O7 -0.00251 -0.00243 -0.00330
O8 0.00308 -0.00386 -0.00266
O9 0.00323 0.00817 0.00623
O10 -0.03330 0.00052 -0.03597
O11 -0.01260 -0.01326 -0.00304
O12 0.00350 -0.00266 -0.00046
O13 -0.00445 -0.00502 0.01145
O14 0.00589 -0.01628 0.00409
O15 -0.06843 0.00918 0.06572
O16 0.00028 -0.00060 0.00003
Sn1 -0.00388 -0.00045 -0.00016
Sn2 0.00894 0.00241 0.02119
Sn3 0.00030 -0.00070 0.00468
Sn4 0.00019 0.00003 -0.00036
Sn5 0.00037 0.00070 -0.00259
Sn6 0.00078 0.00040 -0.00057
Sn7 0.00049 0.00012 0.00036
Sn8 0.00109 0.00059 -0.00051
Sn9 -0.00161 0.00059 0.00335
Sn10 0.00099 0.00054 -0.00175
Sn11 -0.00145 -0.00148 0.00124
Sn12 -0.00069 0.00216 -0.00533
Sn13 0.00077 0.00250 0.00167
Sn14 -0.04520 -0.00696 0.00185
Sn15 0.14925 -0.01076 -0.03128
Sn16 -0.00086 0.00060 0.00008
Sn17 0.00147 -0.00096 -0.00068
Sn18 -0.00089 -0.00165 0.00018
Sn19 -0.00186 0.00106 0.00031
Sn20 -0.00259 0.00151 -0.00022
Pb1 -0.00075 0.00047 0.00001
Pb2 -0.00097 -0.00180 0.00075
Pb3 0.00157 -0.00117 0.00047
Pb4 0.00098 0.00520 0.00036

Sn15 moved by 0.00027 0.01500 -0.00008
C1 0.00082 0.00409 0.00091
C2 -0.00328 -0.00004 0.00153
C3 -0.03857 0.03244 -0.03607
C4 0.00104 0.03090 0.06403
O1 0.00324 0.00168 -0.00091
O2 -0.00015 -0.00279 -0.00113
O3 -0.00015 -0.00059 -0.00220
O4 0.01063 -0.02146 -0.00265
O5 -0.00082 -0.00226 0.00238
O6 -0.00352 0.00163 -0.00044
O7 0.00104 -0.00667 -0.00183
O8 -0.00093 -0.00068 0.00031
O9 -0.00354 -0.02671 -0.01111
O10 -0.00657 0.01614 -0.01241
O11 0.01545 0.03631 0.00285
O12 0.00006 0.00033 0.00064
O13 0.00378 0.00732 -0.02158
O14 0.01502 -0.01401 0.01224
O15 0.00126 0.01531 0.00099
O16 -0.00124 -0.00015 -0.00109
Sn1 0.00254 -0.00215 0.00186
Sn2 -0.00282 -0.01108 0.00146
Sn3 -0.00216 0.03547 0.00054
Sn4 0.00027 0.00435 0.00160
Sn5 0.00066 0.00083 -0.00317
Sn6 0.00066 0.00029 -0.00097
Sn7 0.00057 -0.00009 -0.00049
Sn8 0.00110 0.00073 -0.00023
Sn9 -0.00178 -0.00037 0.00445
Sn10 0.00131 0.00034 -0.00125
Sn11 -0.00057 0.00058 0.00250
Sn12 0.00432 0.00886 -0.00112
Sn13 -0.00024 0.00297 0.00241
Sn14 -0.00147 -0.00810 -0.00055
Sn15 0.00995 -0.10614 0.00510
Sn16 -0.00111 0.00098 0.00054
Sn17 0.00193 -0.00148 -0.00057
Sn18 -0.00092 -0.00238 0.00002
Sn19 -0.00176 0.00084 -0.00005
Sn20 -0.00275 0.00100 -0.00160
Pb1 -0.00073 0.00020 -0.00055
Pb2 -0.00012 -0.00061 -0.00209
Pb3 0.00144 -0.00082 0.00014
Pb4 -0.00186 0.00497 -0.00254

Sn15 moved by -0.00027 -0.01500 0.00008
C1 -0.00158 0.00055 -0.00187
C2 -0.00173 0.00140 0.00791
C3 0.04073 -0.03047 0.03605
C4 0.00017 -0.03573 -0.06924
O1 -0.00160 -0.00114 -0.00210
O2 0.00028 0.00036 -0.00132
O3 0.00221 0.00033 -0.00332
O4 -0.01161 0.02169 0.00048
O5 -0.00065 0.00003 -0.00153
O6 0.00257 -0.00351 0.00085
O7 -0.00126 0.00332 -0.00424
O8 0.00093 -0.00189 -0.00025
O9 0.00417 0.03114 0.01335
O10 0.00571 -0.01391 0.01052
O11 -0.01723 -0.03990 -0.00707
O12 -0.00014 -0.00145 0.00051
O13 -0.00319 -0.00770 0.02683
O14 -0.01579 0.01129 -0.01121
O15 -0.00200 -0.01495 -0.00464
O16 -0.00067 0.00105 0.00120
Sn1 -0.00287 0.00107 -0.00130
Sn2 0.00365 0.00977 0.00136
Sn3 0.00059 -0.03535 0.00102
Sn4 0.00076 -0.00390 -0.00091
Sn5 0.00056 0.00019 -0.00219
Sn6 0.00094 -0.00025 -0.00052
Sn7 0.00110 -0.00089 -0.00053
Sn8 0.00119 0.00016 -0.00072
Sn9 0.00089 -0.00021 -0.00171
Sn10 0.00133 0.00062 -0.00130
Sn11 -0.00191 -0.00100 0.00077
Sn12 -0.00162 -0.00785 -0.00007
Sn13 0.00203 -0.00089 0.00003
Sn14 0.00000 0.00836 0.00218
Sn15 -0.00517 0.11069 -0.00012
Sn16 -0.00084 0.00132 0.00014
Sn17 0.00133 -0.00062 -0.00080
Sn18 -0.00124 -0.00126 0.00084
Sn19 -0.00146 0.00149 0.00063
Sn20 -0.00252 0.00091 0.00132
Pb1 -0.00061 0.00069 0.00000
Pb2 -0.00054 -0.00184 0.00155
Pb3 0.00135 -0.00137 -0.00017
Pb4 0.00376 -0.00034 0.00949

Sn15 moved by 0.00062 0.00335 0.01461
C1 0.00162 0.00895 -0.00514
C2 -0.00167 -0.00657 0.00868
C3 -0.00451 -0.04903 -0.00369
C4 0.00537 0.03409 0.03450
O1 0.00314 0.00568 -0.00353
O2 -0.00140 -0.00567 -0.00128
O3 0.00178 0.00335 -0.00223
O4 0.00780 0.00701 0.01505
O5 -0.00022 0.00120 -0.00360
O6 -0.00201 -0.00429 0.00085
O7 0.00187 -0.00194 0.00171
O8 0.00404 -0.00768 -0.00326
O9 -0.00284 -0.01630 -0.00405
O10 0.02430 0.00615 0.04775
O11 0.00835 0.01863 0.01963
O12 0.00101 -0.00277 0.00500
O13 0.00039 -0.00090 -0.01291
O14 -0.00324 0.01574 -0.00784
O15 -0.04886 0.01299 0.07882
O16 -0.00185 -0.00056 -0.00220
Sn1 0.00055 -0.00006 0.00831
Sn2 -0.01124 -0.00230 0.03712
Sn3 -0.00161 0.00837 -0.00985
Sn4 0.00109 0.00101 -0.00497
Sn5 0.00104 0.00169 -0.00286
Sn6 0.00085 0.00064 -0.00167
Sn7 0.00172 -0.00092 -0.00056
Sn8 0.00143 -0.00033 -0.00287
Sn9 -0.00373 0.00133 0.00268
Sn10 0.00101 0.00044 -0.00017
Sn11 -0.00132 0.00082 0.00098
Sn12 0.00256 -0.00023 0.00998
Sn13 0.00173 0.00481 0.00642
Sn14 -0.01394 -0.00599 -0.01038
Sn15 0.02845 -0.02231 -0.19583
Sn16 -0.00098 -0.00002 -0.00055
Sn17 0.00237 -0.00110 -0.00088
Sn18 -0.00239 -0.00110 0.00123
Sn19 -0.00124 0.00212 -0.00095
Sn20 -0.00345 0.00043 0.00415
Pb1 -0.00146 0.00116 0.00197
Pb2 -0.00051 -0.00220 -0.00300
Pb3 0.00166 -0.00130 0.00232
Pb4 0.00435 -0.00305 -0.00298

Sn15 moved by -0.00062 -0.00335 -0.01461
C1 -0.00236 -0.00431 0.00422
C2 -0.00333 0.00794 0.00084
C3 0.00806 0.05096 0.00490
C4 -0.00424 -0.03887 -0.03871
O1 -0.00152 -0.00514 0.00048
O2 0.00152 0.00321 -0.00118
O3 0.00031 -0.00361 -0.00334
O4 -0.00926 -0.00668 -0.01723
O5 -0.00125 -0.00341 0.00438
O6 0.00104 0.00242 -0.00049
O7 -0.00199 -0.00140 -0.00765
O8 -0.00407 0.00514 0.00330
O9 0.00343 0.02053 0.00614
O10 -0.02651 -0.00301 -0.05105
O11 -0.00914 -0.01993 -0.02253
O12 -0.00108 0.00165 -0.00384
O13 0.00029 0.00078 0.01775
O14 0.00207 -0.01834 0.00862
O15 0.05353 -0.01265 -0.08716
O16 -0.00011 0.00148 0.00227
Sn1 -0.00087 -0.00103 -0.00769
Sn2 0.01233 0.00097 -0.03478
Sn3 0.00012 -0.00849 0.01112
Sn4 -0.00012 -0.00055 0.00559
Sn5 0.00018 -0.00065 -0.00247
Sn6 0.00075 -0.00059 0.00017
Sn7 -0.00003 -0.00005 -0.00042
Sn8 0.00089 0.00119 0.00193
Sn9 0.00284 -0.00193 -0.00007
Sn10 0.00163 0.00053 -0.00233
Sn11 -0.00122 -0.00130 0.00221
Sn12 0.00018 0.00118 -0.01097
Sn13 0.00008 -0.00274 -0.00392
Sn14 0.01249 0.00630 0.01209
Sn15 -0.02950 0.02353 0.20509
Sn16 -0.00098 0.00230 0.00122
Sn17 0.00091 -0.00099 -0.00049
Sn18 0.00021 -0.00255 -0.00034
Sn19 -0.00197 0.00022 0.00153
Sn20 -0.00184 0.00146 -0.00433
Pb1 0.00010 -0.00027 -0.00246
Pb2 -0.00014 -0.00024 0.00233
Pb3 0.00113 -0.00088 -0.00230
Pb4 -0.00256 0.00780 0.00948

Sn16 moved by 0.01500 0.00002 -0.00016
C1 -0.00047 0.00256 -0.00018
C2 -0.00246 0.00046 0.00468
C3 0.00124 0.00142 0.00043
C4 0.00065 -0.00216 -0.00215
O1 0.00074 0.00041 -0.00149
O2 -0.00010 -0.00110 -0.00154
O3 0.00088 0.00008 -0.00287
O4 -0.00030 0.00002 -0.00096
O5 -0.00107 -0.00082 0.00017
O6 -0.00048 -0.00088 -0.00001
O7 0.00014 -0.00187 -0.00239
O8 -0.00022 -0.00176 -0.00016
O9 0.00056 0.00248 0.00089
O10 -0.00008 0.00066 -0.00073
O11 0.00003 0.00077 -0.00089
O12 -0.00009 -0.00052 0.00016
O13 0.00046 0.00001 0.00246
O14 -0.00040 -0.00177 0.00091
O15 0.00003 0.00016 -0.00259
O16 -0.00195 0.00055 0.00006
Sn1 0.00059 -0.00036 0.00058
Sn2 0.00000 -0.00070 0.00151
Sn3 -0.00190 0.00044 0.00075
Sn4 0.00120 -0.00027 0.00058
Sn5 0.00499 -0.01008 0.00481
Sn6 0.00156 0.00060 0.00089
Sn7 0.01276 -0.00103 -0.00172
Sn8 0.00207 0.00210 -0.00092
Sn9 0.00095 0.00005 0.00103
Sn10 0.01729 0.01282 -0.01494
Sn11 -0.00141 0.00028 0.00201
Sn12 0.00219 0.00049 -0.00122
Sn13 0.00147 0.00105 0.00193
Sn14 -0.00036 0.00041 0.00100
Sn15 0.00050 -0.00009 0.00088
Sn16 -0.04892 -0.01256 0.00766
Sn17 0.00462 -0.00573 -0.01045
Sn18 -0.00288 -0.00114 -0.00093
Sn19 0.00075 0.00272 0.00103
Sn20 -0.00158 0.00325 0.00446
Pb1 0.00656 0.01251 0.00680
Pb2 0.00441 -0.00122 -0.00050
Pb3 -0.00036 -0.00357 -0.00281
Pb4 -0.00161 0.00136 0.00367

Sn16 moved by -0.01500 -0.00002 0.00016
C1 -0.00030 0.00201 -0.00077
C2 -0.00256 0.00101 0.00479
C3 0.00208 0.00087 0.00060
C4 0.00069 -0.00213 -0.00256
O1 0.00087 0.00004 -0.00148
O2 0.00025 -0.00130 -0.00089
O3 0.00121 -0.00039 -0.00269
O4 -0.00106 -0.00006 -0.00123
O5 -0.00042 -0.00144 0.00067
O6 -0.00052 -0.00094 0.00040
O7 -0.00029 -0.00150 -0.00362
O8 0.00020 -0.00075 0.00026
O9 0.00004 0.00194 0.00139
O10 -0.00036 0.00100 -0.00065
O11 -0.00017 0.00019 -0.00082
O12 0.00001 -0.00057 0.00098
O13 0.00019 -0.00031 0.00253
O14 -0.00057 -0.00106 -0.00003
O15 -0.00016 0.00019 -0.00155
O16 0.00002 0.00036 0.00006
Sn1 -0.00089 -0.00076 -0.00004
Sn2 0.00077 -0.00069 0.00103
Sn3 0.00041 -0.00049 0.00067
Sn4 -0.00025 0.00074 0.00011
Sn5 -0.00375 0.01089 -0.01009
Sn6 0.00001 -0.00047 -0.00246
Sn7 -0.01081 -0.00007 0.00066
Sn8 0.00017 -0.00118 -0.00010
Sn9 -0.00184 -0.00064 0.00167
Sn10 -0.01539 -0.01268 0.01292
Sn11 -0.00105 -0.00076 0.00135
Sn12 0.00053 0.00053 0.00007
Sn13 0.00032 0.00101 0.00050
Sn14 -0.00090 -0.00006 0.00065
Sn15 0.00075 0.00018 0.00079
Sn16 0.04739 0.01576 -0.00755
Sn17 -0.00134 0.00344 0.00891
Sn18 0.00065 -0.00246 0.00176
Sn19 -0.00396 -0.00036 -0.00042
Sn20 -0.00369 -0.00143 -0.00476
Pb1 -0.00779 -0.01118 -0.00715
Pb2 -0.00512 -0.00122 -0.00001
Pb3 0.00314 0.00144 0.00281
Pb4 0.00348 0.00329 0.00320

Sn16 moved by 0.00027 0.01500 -0.00008
C1 -0.00046 0.00150 -0.00100
C2 -0.00221 0.00165 0.00410
C3 0.00177 0.00228 0.00065
C4 0.00075 -0.00221 -0.00324
O1 0.00089 -0.00031 -0.00098
O2 0.00015 -0.00042 -0.00112
O3 0.00098 -0.00041 -0.00234
O4 -0.00066 -0.00043 -0.00131
O5 -0.00045 -0.00128 0.00133
O6 -0.00048 -0.00050 0.00049
O7 -0.00041 -0.00019 -0.00315
O8 0.00008 -0.00036 -0.00003
O9 0.00019 0.00237 0.00153
O10 -0.00017 -0.00007 0.00007
O11 -0.00016 0.00111 -0.00002
O12 -0.00015 -0.00026 0.00088
O13 0.00024 -0.00024 0.00296
O14 -0.00018 -0.00188 0.00052
O15 -0.00021 0.00025 -0.00158
O16 -0.00063 0.00049 0.00026
Sn1 -0.00014 -0.00084 0.00015
Sn2 0.00050 -0.00092 0.00098
Sn3 -0.00046 -0.00037 0.00077
Sn4 0.00061 0.00037 0.00058
Sn5 -0.00916 0.02103 -0.01426
Sn6 -0.00044 -0.00047 -0.00111
Sn7 -0.00072 -0.00558 -0.00076
Sn8 0.00317 0.00079 -0.00136
Sn9 -0.00072 0.00060 -0.00008
Sn10 0.01867 0.00923 -0.01088
Sn11 -0.00012 -0.00105 -0.00124
Sn12 0.00096 0.00078 -0.00075
Sn13 0.00012 0.00109 0.00096
Sn14 -0.00067 -0.00004 -0.00018
Sn15 0.00116 -0.00014 -0.00035
Sn16 -0.01641 -0.06031 -0.00450
Sn17 -0.00287 0.00880 0.01457
Sn18 -0.00145 0.00266 0.00187
Sn19 -0.00139 -0.00026 0.00155
Sn20 0.00023 0.00196 0.00439
Pb1 0.00947 0.01592 0.00978
Pb2 0.00023 0.00357 -0.00141
Pb3 0.00065 0.00112 0.00219
Pb4 -0.00011 0.00100 0.00096

Sn16 moved by -0.00027 -0.01500 0.00008
C1 -0.00031 0.00308 0.00004
C2 -0.00280 -0.00017 0.00534
C3 0.00155 0.00002 0.00037
C4 0.00060 -0.00208 -0.00148
O1 0.00072 0.00076 -0.00198
O2 -0.00001 -0.00197 -0.00132
O3 0.00111 0.00011 -0.00320
O4 -0.00069 0.00039 -0.00087
O5 -0.00103 -0.00097 -0.00046
O6 -0.00052 -0.00132 -0.00010
O7 0.00027 -0.00320 -0.00290
O8 -0.00013 -0.00217 0.00012
O9 0.00041 0.00205 0.00075
O10 -0.00027 0.00173 -0.00145
O11 0.00002 -0.00015 -0.00168
O12 0.00006 -0.00083 0.00026
O13 0.00042 -0.00005 0.00203
O14 -0.00078 -0.00096 0.00038
O15 0.00007 0.00009 -0.00256
O16 -0.00131 0.00043 -0.00016
Sn1 -0.00015 -0.00026 0.00038
Sn2 0.00028 -0.00048 0.00156
Sn3 -0.00102 0.00032 0.00066
Sn4 0.00033 0.00010 0.00011
Sn5 0.01103 -0.02102 0.00928
Sn6 0.00201 0.00057 -0.00042
Sn7 0.00235 0.00456 -0.00025
Sn8 -0.00090 0.00005 0.00038
Sn9 -0.00014 -0.00116 0.00287
Sn10 -0.01652 -0.00845 0.00859
Sn11 -0.00232 0.00059 0.00455
Sn12 0.00176 0.00023 -0.00040
Sn13 0.00169 0.00095 0.00148
Sn14 -0.00059 0.00039 0.00181
Sn15 0.00009 0.00023 0.00198
Sn16 0.01365 0.06377 0.00452
Sn17 0.00637 -0.01118 -0.01628
Sn18 -0.00073 -0.00631 -0.00104
Sn19 -0.00183 0.00262 -0.00097
Sn20 -0.00562 -0.00019 -0.00474
Pb1 -0.01025 -0.01450 -0.00998
Pb2 -0.00090 -0.00599 0.00088
Pb3 0.00210 -0.00329 -0.00219
Pb4 0.00195 0.00364 0.00595

Sn16 moved by 0.00062 0.00335 0.01461
C1 -0.00041 0.00204 -0.00065
C2 -0.00166 0.00148 0.00311
C3 0.00122 0.00242 0.00033
C4 0.00068 -0.00258 -0.00308
O1 0.00073 -0.00022 -0.00091
O2 0.00005 -0.00099 -0.00109
O3 0.00081 0.00016 -0.00152
O4 -0.00059 -0.00030 -0.00121
O5 -0.00148 -0.00151 0.00200
O6 -0.00057 -0.00080 0.00038
O7 -0.00003 -0.00024 -0.00182
O8 -0.00024 -0.00086 -0.00038
O9 0.00052 0.00270 0.00159
O10 -0.00010 -0.00006 0.00000
O11 0.00007 0.00109 -0.00003
O12 -0.00036 -0.00053 0.00049
O13 0.00027 0.00004 0.00268
O14 -0.00020 -0.00223 0.00132
O15 -0.00024 0.00015 -0.00153
O16 -0.00220 0.00116 0.00108
Sn1 0.00080 -0.00139 -0.00017
Sn2 0.00007 -0.00017 0.00171
Sn3 -0.00142 -0.00030 0.00078
Sn4 0.00040 -0.00043 0.00111
Sn5 0.00150 -0.00054 -0.00375
Sn6 0.00395 -0.00217 -0.00012
Sn7 0.00139 -0.00176 -0.00031
Sn8 0.00030 -0.00066 0.00104
Sn9 -0.00024 0.00107 0.00189
Sn10 -0.00569 -0.00318 0.00276
Sn11 -0.00087 -0.00719 0.02914
Sn12 0.00155 0.00110 -0.00204
Sn13 0.00188 -0.00119 0.00098
Sn14 -0.00056 0.00003 0.00007
Sn15 0.00098 0.00019 -0.00036
Sn16 0.00039 -0.01819 -0.06209
Sn17 -0.00826 0.01369 0.01341
Sn18 -0.00107 0.00125 0.00200
Sn19 -0.00140 -0.00058 0.00027
Sn20 0.00109 0.00513 0.00264
Pb1 0.00767 0.01209 0.00708
Pb2 -0.00025 0.00015 -0.00104
Pb3 0.00017 0.00073 0.00163
Pb4 0.00132 0.00141 0.00251

Sn16 moved by -0.00062 -0.00335 -0.01461
C1 -0.00036 0.00251 -0.00032
C2 -0.00338 -0.00001 0.00637
C3 0.00211 -0.00012 0.00069
C4 0.00066 -0.00171 -0.00160
O1 0.00087 0.00067 -0.00208
O2 0.00009 -0.00137 -0.00138
O3 0.00127 -0.00047 -0.00407
O4 -0.00079 0.00025 -0.00098
O5 0.00001 -0.00073 -0.00117
O6 -0.00042 -0.00102 -0.00001
O7 -0.00013 -0.00307 -0.00422
O8 0.00020 -0.00166 0.00047
O9 0.00009 0.00171 0.00068
O10 -0.00034 0.00173 -0.00139
O11 -0.00021 -0.00014 -0.00170
O12 0.00027 -0.00055 0.00067
O13 0.00039 -0.00033 0.00229
O14 -0.00076 -0.00060 -0.00046
O15 0.00009 0.00019 -0.00263
O16 0.00025 -0.00024 -0.00100
Sn1 -0.00108 0.00030 0.00073
Sn2 0.00069 -0.00120 0.00089
Sn3 -0.00004 0.00024 0.00066
Sn4 0.00055 0.00085 -0.00036
Sn5 -0.00032 0.00172 -0.00170
Sn6 -0.00240 0.00224 -0.00132
Sn7 0.00028 0.00078 -0.00073
Sn8 0.00200 0.00152 -0.00201
Sn9 -0.00068 -0.00166 0.00088
Sn10 0.00832 0.00412 -0.00536
Sn11 -0.00160 0.00710 -0.02745
Sn12 0.00117 -0.00012 0.00092
Sn13 -0.00009 0.00322 0.00150
Sn14 -0.00068 0.00035 0.00161
Sn15 0.00027 -0.00009 0.00202
Sn16 -0.00284 0.02029 0.06486
Sn17 0.01198 -0.01636 -0.01522
Sn18 -0.00115 -0.00488 -0.00115
Sn19 -0.00181 0.00287 0.00031
Sn20 -0.00644 -0.00332 -0.00295
Pb1 -0.00872 -0.01082 -0.00757
Pb2 -0.00048 -0.00258 0.00048
Pb3 0.00259 -0.00290 -0.00170
Pb4 0.00057 0.00324 0.00434

Sn17 moved by 0.01500 0.00002 -0.00016
C1 -0.00043 0.00206 -0.00071
C2 -0.00257 0.00082 0.00482
C3 0.00178 0.00089 0.00044
C4 0.00066 -0.00220 -0.00220
O1 0.00081 0.00007 -0.00157
O2 0.00004 -0.00099 -0.00127
O3 0.00096 -0.00026 -0.00300
O4 -0.00084 -0.00002 -0.00099
O5 -0.00055 -0.00100 0.00047
O6 -0.00037 -0.00092 -0.00007
O7 -0.00053 -0.00021 -0.00225
O8 0.00031 -0.00123 -0.00001
O9 0.00030 0.00208 0.00117
O10 -0.00021 0.00108 -0.00090
O11 -0.00004 0.00025 -0.00108
O12 0.00006 -0.00058 0.00054
O13 0.00018 -0.00020 0.00236
O14 -0.00048 -0.00120 0.00013
O15 0.00006 0.00023 -0.00201
O16 -0.00045 0.00084 0.00064
Sn1 -0.00048 -0.00095 0.00076
Sn2 0.00027 -0.00055 0.00115
Sn3 -0.00087 -0.00042 0.00045
Sn4 0.00096 -0.00024 0.00075
Sn5 -0.00103 0.00123 -0.00408
Sn6 0.00192 0.00035 0.00012
Sn7 0.00143 -0.00063 0.00175
Sn8 0.00063 0.00070 -0.00149
Sn9 0.01453 0.01212 -0.00952
Sn10 0.00271 0.00095 -0.00149
Sn11 0.00689 -0.01537 0.00965
Sn12 0.00092 0.00062 -0.00027
Sn13 0.00154 0.00065 0.00082
Sn14 -0.00069 0.00036 0.00102
Sn15 0.00079 0.00034 0.00150
Sn16 0.00198 -0.00363 -0.00909
Sn17 -0.04330 -0.00077 0.00956
Sn18 0.00061 0.00033 -0.00069
Sn19 -0.00043 0.00161 0.00231
Sn20 0.00799 0.00107 -0.00044
Pb1 -0.00408 0.00010 -0.00029
Pb2 -0.00284 -0.00425 -0.00318
Pb3 0.00533 -0.00071 -0.00016
Pb4 0.00655 0.00758 0.00623

Sn17 moved by -0.01500 -0.00002 0.00016
C1 -0.00034 0.00251 -0.00026
C2 -0.00244 0.00065 0.00464
C3 0.00154 0.00141 0.00059
C4 0.00069 -0.00207 -0.00253
O1 0.00080 0.00038 -0.00140
O2 0.00010 -0.00140 -0.00116
O3 0.00112 -0.00004 -0.00255
O4 -0.00052 -0.00001 -0.00120
O5 -0.00093 -0.00126 0.00039
O6 -0.00064 -0.00091 0.00047
O7 0.00039 -0.00309 -0.00371
O8 -0.00034 -0.00130 0.00010
O9 0.00031 0.00233 0.00112
O10 -0.00023 0.00058 -0.00047
O11 -0.00010 0.00071 -0.00063
O12 -0.00016 -0.00051 0.00062
O13 0.00047 -0.00010 0.00264
O14 -0.00049 -0.00163 0.00076
O15 -0.00020 0.00011 -0.00212
O16 -0.00149 0.00007 -0.00053
Sn1 0.00019 -0.00015 -0.00022
Sn2 0.00051 -0.00084 0.00138
Sn3 -0.00065 0.00034 0.00098
Sn4 0.00004 0.00070 -0.00006
Sn5 0.00222 -0.00013 -0.00137
Sn6 -0.00037 -0.00036 -0.00164
Sn7 0.00028 -0.00031 -0.00277
Sn8 0.00171 0.00014 0.00053
Sn9 -0.01464 -0.01190 0.01187
Sn10 -0.00004 0.00006 -0.00101
Sn11 -0.00946 0.01528 -0.00649
Sn12 0.00180 0.00039 -0.00088
Sn13 0.00025 0.00140 0.00161
Sn14 -0.00057 0.00000 0.00063
Sn15 0.00045 -0.00025 0.00015
Sn16 -0.00398 0.00612 0.00997
Sn17 0.04635 -0.00239 -0.01047
Sn18 -0.00275 -0.00405 0.00161
Sn19 -0.00277 0.00067 -0.00169
Sn20 -0.01373 0.00093 0.00024
Pb1 0.00266 0.00082 -0.00028
Pb2 0.00215 0.00171 0.00255
Pb3 -0.00248 -0.00147 0.00007
Pb4 -0.00471 -0.00316 0.00043

Sn17 moved by 0.00027 0.01500 -0.00008
C1 -0.00046 0.00242 -0.00008
C2 -0.00238 0.00086 0.00444
C3 0.00130 0.00096 0.00034
C4 0.00080 -0.00215 -0.00277
O1 0.00090 0.00018 -0.00116
O2 0.00028 -0.00158 -0.00089
O3 0.00114 -0.00026 -0.00221
O4 -0.00045 0.00032 -0.00077
O5 -0.00072 -0.00133 0.00048
O6 -0.00043 -0.00064 0.00018
O7 -0.00064 0.00046 -0.00036
O8 -0.00018 -0.00051 0.00078
O9 0.00028 0.00222 0.00159
O10 -0.00030 0.00106 -0.00069
O11 -0.00002 0.00049 -0.00059
O12 0.00008 -0.00027 0.00033
O13 0.00026 -0.00023 0.00275
O14 -0.00050 -0.00146 0.00076
O15 0.00021 0.00031 -0.00200
O16 -0.00017 0.00041 0.00040
Sn1 -0.00054 -0.00070 0.00000
Sn2 0.00077 -0.00111 0.00105
Sn3 -0.00140 0.00019 -0.00004
Sn4 0.00090 0.00040 -0.00002
Sn5 0.00111 -0.00022 -0.00708
Sn6 0.00001 -0.00022 0.00224
Sn7 0.00196 0.00003 0.00105
Sn8 0.00139 0.00474 0.00054
Sn9 0.01292 0.00691 -0.00485
Sn10 0.00082 0.00113 -0.00276
Sn11 -0.01258 0.02257 -0.01000
Sn12 0.00140 0.00043 -0.00078
Sn13 0.00027 0.00158 -0.00027
Sn14 -0.00087 -0.00051 0.00035
Sn15 0.00055 -0.00038 0.00089
Sn16 -0.00543 0.01125 0.01357
Sn17 0.00203 -0.05773 -0.00008
Sn18 0.00099 -0.00084 0.00018
Sn19 -0.00249 0.00094 -0.00031
Sn20 -0.00499 -0.00260 -0.00006
Pb1 -0.00253 -0.00027 -0.00201
Pb2 -0.00404 0.00176 0.00239
Pb3 0.00267 0.00271 -0.00181
Pb4 0.00810 0.00865 0.00715

Sn17 moved by -0.00027 -0.01500 0.00008
C1 -0.00031 0.00215 -0.00087
C2 -0.00264 0.00061 0.00502
C3 0.00203 0.00134 0.00070
C4 0.00054 -0.00214 -0.00193
O1 0.00071 0.00027 -0.00181
O2 -0.00013 -0.00081 -0.00155
O3 0.00095 -0.00004 -0.00335
O4 -0.00091 -0.00036 -0.00142
O5 -0.00075 -0.00092 0.00038
O6 -0.00057 -0.00118 0.00021
O7 0.00051 -0.00384 -0.00569
O8 0.00015 -0.00202 -0.00069
O9 0.00032 0.00220 0.00068
O10 -0.00014 0.00061 -0.00069
O11 -0.00012 0.00047 -0.00113
O12 -0.00017 -0.00082 0.00082
O13 0.00040 -0.00006 0.00223
O14 -0.00047 -0.00138 0.00012
O15 -0.00035 0.00003 -0.00217
O16 -0.00176 0.00050 -0.00031
Sn1 0.00025 -0.00040 0.00055
Sn2 0.00001 -0.00028 0.00150
Sn3 -0.00008 -0.00025 0.00148
Sn4 0.00004 0.00007 0.00072
Sn5 0.00006 0.00132 0.00171
Sn6 0.00159 0.00027 -0.00374
Sn7 -0.00025 -0.00092 -0.00208
Sn8 0.00087 -0.00379 -0.00152
Sn9 -0.01340 -0.00733 0.00747
Sn10 0.00182 -0.00018 0.00020
Sn11 0.00928 -0.02204 0.01285
Sn12 0.00131 0.00057 -0.00035
Sn13 0.00153 0.00046 0.00271
Sn14 -0.00039 0.00087 0.00130
Sn15 0.00071 0.00046 0.00078
Sn16 0.00328 -0.00870 -0.01253
Sn17 0.00197 0.05430 -0.00070
Sn18 -0.00317 -0.00273 0.00066
Sn19 -0.00072 0.00141 0.00091
Sn20 -0.00026 0.00454 -0.00024
Pb1 0.00118 0.00122 0.00145
Pb2 0.00353 -0.00432 -0.00302
Pb3 0.00010 -0.00493 0.00173
Pb4 -0.00655 -0.00424 -0.00050

Sn17 moved by 0.00062 0.00335 0.01461
C1 -0.00051 0.00331 0.00011
C2 -0.00236 0.00026 0.00420
C3 0.00093 0.00060 0.00005
C4 0.00078 -0.00168 -0.00287
O1 0.00060 0.00063 -0.00154
O2 -0.00033 -0.00190 -0.00162
O3 0.00078 0.00036 -0.00245
O4 -0.00030 0.00039 -0.00046
O5 -0.00071 -0.00093 0.00046
O6 -0.00049 -0.00125 0.00034
O7 -0.00077 -0.00086 -0.00026
O8 -0.00048 -0.00126 0.00108
O9 0.00048 0.00196 0.00139
O10 -0.00008 0.00131 -0.00089
O11 0.00011 0.00033 -0.00052
O12 0.00002 -0.00021 0.00131
O13 0.00036 -0.00043 0.00307
O14 -0.00035 -0.00139 0.00081
O15 -0.00045 0.00001 -0.00207
O16 -0.00148 -0.00013 0.00067
Sn1 0.00003 -0.00039 -0.00042
Sn2 0.00070 -0.00096 0.00094
Sn3 -0.00205 0.00023 0.00005
Sn4 0.00192 0.00010 -0.00033
Sn5 0.00036 -0.01031 0.02646
Sn6 0.00177 -0.00183 0.00070
Sn7 0.00249 0.00212 0.00057
Sn8 0.00103 0.00340 0.00127
Sn9 -0.00423 -0.00325 0.00384
Sn10 0.00056 0.00126 -0.00102
Sn11 -0.00049 -0.00353 -0.00007
Sn12 0.00128 0.00093 -0.00129
Sn13 0.00165 0.00238 0.00207
Sn14 -0.00042 0.00017 0.00195
Sn15 0.00061 0.00006 0.00063
Sn16 -0.01140 0.01875 0.01435
Sn17 0.00943 -0.01355 -0.05923
Sn18 -0.00196 -0.00246 0.00202
Sn19 0.00117 -0.00003 0.00137
Sn20 -0.00263 -0.00010 0.00001
Pb1 -0.00095 0.00027 -0.00048
Pb2 -0.00250 0.00070 0.00138
Pb3 0.00163 0.00004 -0.00176
Pb4 0.00627 0.00688 0.00602

Sn17 moved by -0.00062 -0.00335 -0.01461
C1 -0.00024 0.00123 -0.00113
C2 -0.00266 0.00125 0.00525
C3 0.00238 0.00170 0.00096
C4 0.00058 -0.00262 -0.00188
O1 0.00101 -0.00020 -0.00142
O2 0.00050 -0.00048 -0.00077
O3 0.00132 -0.00069 -0.00308
O4 -0.00105 -0.00043 -0.00172
O5 -0.00076 -0.00135 0.00041
O6 -0.00051 -0.00057 0.00007
O7 0.00063 -0.00250 -0.00574
O8 0.00046 -0.00118 -0.00099
O9 0.00011 0.00246 0.00091
O10 -0.00036 0.00035 -0.00048
O11 -0.00025 0.00065 -0.00117
O12 -0.00011 -0.00089 -0.00018
O13 0.00029 0.00014 0.00193
O14 -0.00060 -0.00145 0.00009
O15 0.00031 0.00034 -0.00204
O16 -0.00038 0.00106 -0.00056
Sn1 -0.00034 -0.00074 0.00096
Sn2 0.00009 -0.00046 0.00158
Sn3 0.00055 -0.00027 0.00136
Sn4 -0.00095 0.00038 0.00096
Sn5 0.00074 0.01086 -0.03019
Sn6 -0.00017 0.00193 -0.00219
Sn7 -0.00077 -0.00306 -0.00155
Sn8 0.00128 -0.00253 -0.00225
Sn9 0.00328 0.00265 -0.00102
Sn10 0.00212 -0.00027 -0.00152
Sn11 -0.00195 0.00295 0.00341
Sn12 0.00142 0.00010 0.00016
Sn13 0.00006 -0.00039 0.00032
Sn14 -0.00083 0.00020 -0.00038
Sn15 0.00063 0.00001 0.00099
Sn16 0.00902 -0.01590 -0.01322
Sn17 -0.00556 0.01175 0.05573
Sn18 -0.00023 -0.00117 -0.00115
Sn19 -0.00435 0.00234 -0.00083
Sn20 -0.00264 0.00202 -0.00025
Pb1 -0.00045 0.00065 -0.00006
Pb2 0.00184 -0.00316 -0.00190
Pb3 0.00120 -0.00224 0.00169
Pb4 -0.00461 -0.00248 0.00076

Sn18 moved by 0.01500 0.00002 -0.00016
C1 -0.00037 0.00234 -0.00053
C2 -0.00254 0.00057 0.00488
C3 0.00165 0.00191 0.00066
C4 0.00065 -0.00264 -0.00285
O1 0.00077 0.00038 -0.00141
O2 0.00010 -0.00120 -0.00120
O3 0.00108 0.00000 -0.00265
O4 -0.00051 -0.00065 -0.00117
O5 -0.00089 -0.00122 0.00016
O6 -0.00057 -0.00084 0.00034
O7 -0.00015 -0.00167 -0.00324
O8 -0.00010 -0.00169 -0.00047
O9 0.00050 0.00273 0.00108
O10 0.00005 0.00012 0.00002
O11 0.00001 0.00104 -0.00041
O12 -0.00002 -0.00039 0.00007
O13 0.00039 0.00003 0.00264
O14 -0.00030 -0.00186 0.00068
O15 -0.00019 0.00016 -0.00220
O16 -0.00136 0.00051 0.00001
Sn1 0.00018 -0.00066 0.00057
Sn2 0.00038 -0.00072 0.00115
Sn3 -0.00132 -0.00022 0.00115
Sn4 0.00048 0.00009 -0.00012
Sn5 0.02022 0.02033 0.00882
Sn6 0.00020 0.00120 0.00215
Sn7 0.00331 0.00049 -0.00307
Sn8 0.01652 -0.00973 -0.01642
Sn9 0.00356 0.00029 0.00281
Sn10 0.00119 -0.00017 -0.00281
Sn11 -0.00347 0.00058 0.00254
Sn12 0.00152 0.00073 -0.00094
Sn13 0.00113 0.00100 0.00173
Sn14 -0.00055 0.00036 0.00098
Sn15 0.00042 0.00020 -0.00053
Sn16 -0.00274 0.00084 0.00049
Sn17 0.00328 0.00101 -0.00215
Sn18 -0.07120 -0.01642 0.00433
Sn19 0.00946 0.00096 0.00084
Sn20 -0.00342 -0.00318 0.00236
Pb1 0.00717 -0.00917 0.01216
Pb2 0.00260 -0.00123 0.00116
Pb3 0.01313 0.01254 -0.01504
Pb4 -0.00026 0.00324 0.00333

Sn18 moved by -0.01500 -0.00002 0.00016
C1 -0.00040 0.00224 -0.00044
C2 -0.00248 0.00089 0.00458
C3 0.00167 0.00039 0.00036
C4 0.00070 -0.00163 -0.00187
O1 0.00084 0.00008 -0.00155
O2 0.00004 -0.00119 -0.00124
O3 0.00100 -0.00030 -0.00292
O4 -0.00085 0.00061 -0.00102
O5 -0.00060 -0.00103 0.00069
O6 -0.00044 -0.00100 0.00007
O7 0.00000 -0.00165 -0.00276
O8 0.00005 -0.00086 0.00057
O9 0.00010 0.00168 0.00120
O10 -0.00049 0.00154 -0.00139
O11 -0.00014 -0.00008 -0.00131
O12 -0.00008 -0.00070 0.00110
O13 0.00027 -0.00033 0.00236
O14 -0.00066 -0.00098 0.00021
O15 0.00004 0.00019 -0.00195
O16 -0.00059 0.00038 0.00009
Sn1 -0.00046 -0.00041 -0.00005
Sn2 0.00040 -0.00067 0.00138
Sn3 -0.00018 0.00017 0.00029
Sn4 0.00049 0.00037 0.00082
Sn5 -0.01867 -0.01854 -0.01376
Sn6 0.00138 -0.00120 -0.00367
Sn7 -0.00162 -0.00145 0.00208
Sn8 -0.01381 0.01008 0.01498
Sn9 -0.00446 -0.00087 -0.00002
Sn10 0.00146 0.00112 0.00027
Sn11 0.00099 -0.00105 0.00075
Sn12 0.00119 0.00027 -0.00020
Sn13 0.00066 0.00105 0.00075
Sn14 -0.00071 0.00000 0.00066
Sn15 0.00084 -0.00013 0.00220
Sn16 0.00076 0.00152 0.00013
Sn17 -0.00007 -0.00308 0.00074
Sn18 0.06877 0.01320 -0.00400
Sn19 -0.01294 0.00143 -0.00025
Sn20 -0.00182 0.00536 -0.00280
Pb1 -0.00820 0.00975 -0.01249
Pb2 -0.00326 -0.00121 -0.00175
Pb3 -0.01080 -0.01534 0.01548
Pb4 0.00208 0.00138 0.00356

Sn18 moved by 0.00027 0.01500 -0.00008
C1 -0.00022 0.00253 -0.00019
C2 -0.00235 0.00074 0.00458
C3 0.00167 -0.00004 0.00028
C4 0.00073 -0.00181 -0.00189
O1 0.00086 0.00025 -0.00142
O2 -0.00001 -0.00166 -0.00112
O3 0.00101 -0.00011 -0.00264
O4 -0.00059 0.00061 -0.00093
O5 -0.00077 -0.00108 0.00065
O6 -0.00054 -0.00089 0.00030
O7 0.00024 -0.00202 -0.00247
O8 0.00018 -0.00131 0.00035
O9 0.00027 0.00189 0.00106
O10 -0.00075 0.00184 -0.00167
O11 -0.00006 0.00004 -0.00116
O12 0.00026 -0.00086 0.00074
O13 0.00025 -0.00029 0.00235
O14 -0.00072 -0.00087 0.00028
O15 0.00047 0.00027 -0.00218
O16 -0.00035 0.00057 0.00058
Sn1 -0.00054 -0.00092 0.00006
Sn2 0.00026 -0.00064 0.00134
Sn3 -0.00077 0.00034 0.00043
Sn4 0.00046 0.00052 0.00012
Sn5 0.02241 0.02850 0.01632
Sn6 0.00182 0.00038 0.00254
Sn7 0.00003 0.00100 0.00316
Sn8 -0.00924 0.01379 0.01334
Sn9 0.00067 0.00248 0.00045
Sn10 0.00175 0.00303 -0.00021
Sn11 -0.00186 0.00156 0.00136
Sn12 0.00099 0.00056 -0.00031
Sn13 0.00174 0.00174 -0.00013
Sn14 -0.00091 -0.00018 0.00037
Sn15 0.00047 -0.00050 0.00168
Sn16 -0.00030 0.00563 0.00244
Sn17 0.00385 -0.00014 -0.00171
Sn18 -0.01770 -0.07478 -0.00884
Sn19 -0.00147 -0.00189 0.00051
Sn20 -0.00811 0.00535 -0.00414
Pb1 -0.00622 0.00709 -0.01162
Pb2 0.00017 -0.00082 -0.00186
Pb3 0.01245 0.00818 -0.01124
Pb4 0.00049 0.00194 0.00029

Sn18 moved by -0.00027 -0.01500 0.00008
C1 -0.00054 0.00205 -0.00079
C2 -0.00266 0.00073 0.00487
C3 0.00165 0.00233 0.00074
C4 0.00062 -0.00246 -0.00282
O1 0.00075 0.00020 -0.00154
O2 0.00016 -0.00073 -0.00131
O3 0.00108 -0.00019 -0.00292
O4 -0.00077 -0.00064 -0.00126
O5 -0.00071 -0.00117 0.00021
O6 -0.00047 -0.00095 0.00012
O7 -0.00036 -0.00131 -0.00352
O8 -0.00022 -0.00122 -0.00025
O9 0.00033 0.00252 0.00122
O10 0.00031 -0.00017 0.00029
O11 -0.00008 0.00091 -0.00056
O12 -0.00036 -0.00023 0.00044
O13 0.00041 -0.00001 0.00264
O14 -0.00025 -0.00196 0.00060
O15 -0.00061 0.00008 -0.00198
O16 -0.00158 0.00033 -0.00048
Sn1 0.00025 -0.00017 0.00046
Sn2 0.00053 -0.00075 0.00119
Sn3 -0.00073 -0.00039 0.00099
Sn4 0.00051 -0.00006 0.00057
Sn5 -0.02016 -0.02660 -0.02099
Sn6 -0.00031 -0.00039 -0.00408
Sn7 0.00163 -0.00193 -0.00417
Sn8 0.01193 -0.01313 -0.01462
Sn9 -0.00154 -0.00304 0.00235
Sn10 0.00090 -0.00209 -0.00229
Sn11 -0.00064 -0.00208 0.00188
Sn12 0.00173 0.00045 -0.00082
Sn13 0.00006 0.00033 0.00257
Sn14 -0.00035 0.00055 0.00127
Sn15 0.00078 0.00059 -0.00001
Sn16 -0.00160 -0.00331 -0.00173
Sn17 -0.00058 -0.00203 0.00029
Sn18 0.01450 0.07079 0.00899
Sn19 -0.00178 0.00415 0.00011
Sn20 0.00254 -0.00305 0.00355
Pb1 0.00529 -0.00644 0.01128
Pb2 -0.00078 -0.00158 0.00132
Pb3 -0.01018 -0.01061 0.01150
Pb4 0.00136 0.00268 0.00657

Sn18 moved by 0.00062 0.00335 0.01461
C1 -0.00011 0.00203 -0.00200
C2 -0.00207 0.00013 0.00401
C3 0.00153 0.00071 0.00044
C4 0.00076 -0.00166 -0.00310
O1 0.00083 0.00053 -0.00089
O2 -0.00002 -0.00101 -0.00086
O3 0.00088 0.00028 -0.00190
O4 -0.00048 0.00025 -0.00085
O5 -0.00085 -0.00106 0.00062
O6 -0.00089 -0.00133 0.00168
O7 0.00086 0.00011 -0.00184
O8 -0.00039 -0.00156 0.00125
O9 0.00028 0.00191 0.00131
O10 -0.00028 0.00109 -0.00070
O11 -0.00021 0.00056 -0.00063
O12 -0.00139 -0.00058 0.00288
O13 0.00051 -0.00054 0.00300
O14 -0.00043 -0.00122 0.00043
O15 -0.00001 0.00017 -0.00195
O16 -0.00043 -0.00027 0.00105
Sn1 -0.00031 0.00007 -0.00094
Sn2 0.00086 -0.00075 0.00030
Sn3 -0.00122 -0.00007 0.00036
Sn4 0.00072 0.00024 -0.00036
Sn5 0.01840 0.02444 0.01155
Sn6 0.00246 0.00194 0.00022
Sn7 -0.00024 -0.00265 -0.00317
Sn8 -0.01564 0.01578 0.01275
Sn9 0.00021 0.00126 0.00080
Sn10 0.00218 0.00215 0.00052
Sn11 -0.00072 -0.00025 0.00206
Sn12 0.00076 0.00090 -0.00047
Sn13 0.00189 0.00244 -0.00049
Sn14 -0.00082 0.00048 0.00018
Sn15 0.00083 -0.00048 0.00185
Sn16 -0.00220 0.00359 0.00212
Sn17 0.00109 -0.00099 0.00071
Sn18 -0.00442 -0.02776 -0.06055
Sn19 -0.00159 0.00103 -0.00039
Sn20 -0.00052 -0.00406 0.00015
Pb1 0.00373 -0.00593 0.00407
Pb2 0.00097 -0.00025 -0.00017
Pb3 -0.00510 -0.00699 0.00800
Pb4 0.00060 -0.00265 0.01882

Sn18 moved by -0.00062 -0.00335 -0.01461
C1 -0.00066 0.00256 0.00107
C2 -0.00297 0.00135 0.00547
C3 0.00179 0.00157 0.00059
C4 0.00059 -0.00260 -0.00160
O1 0.00078 -0.00008 -0.00208
O2 0.00016 -0.00140 -0.00158
O3 0.00121 -0.00059 -0.00368
O4 -0.00088 -0.00027 -0.00134
O5 -0.00063 -0.00120 0.00022
O6 -0.00010 -0.00048 -0.00131
O7 -0.00101 -0.00351 -0.00417
O8 0.00035 -0.00095 -0.00116
O9 0.00032 0.00249 0.00098
O10 -0.00017 0.00059 -0.00070
O11 0.00007 0.00040 -0.00110
O12 0.00136 -0.00050 -0.00177
O13 0.00015 0.00024 0.00199
O14 -0.00054 -0.00161 0.00044
O15 -0.00013 0.00017 -0.00221
O16 -0.00151 0.00118 -0.00095
Sn1 0.00002 -0.00117 0.00149
Sn2 -0.00009 -0.00064 0.00225
Sn3 -0.00027 0.00002 0.00106
Sn4 0.00025 0.00023 0.00105
Sn5 -0.01660 -0.02274 -0.01681
Sn6 -0.00093 -0.00193 -0.00171
Sn7 0.00189 0.00166 0.00211
Sn8 0.01858 -0.01545 -0.01404
Sn9 -0.00113 -0.00183 0.00198
Sn10 0.00048 -0.00121 -0.00304
Sn11 -0.00173 -0.00021 0.00121
Sn12 0.00196 0.00011 -0.00065
Sn13 -0.00009 -0.00037 0.00296
Sn14 -0.00044 -0.00013 0.00146
Sn15 0.00043 0.00055 -0.00017
Sn16 0.00024 -0.00128 -0.00142
Sn17 0.00218 -0.00115 -0.00209
Sn18 0.00109 0.02401 0.06250
Sn19 -0.00160 0.00130 0.00097
Sn20 -0.00477 0.00604 -0.00039
Pb1 -0.00502 0.00681 -0.00470
Pb2 -0.00166 -0.00219 -0.00041
Pb3 0.00779 0.00470 -0.00807
Pb4 0.00124 0.00750 -0.01278

Sn19 moved by 0.01500 0.00002 -0.00016
C1 -0.00025 0.00201 -0.00068
C2 -0.00243 0.00073 0.00475
C3 0.00178 0.00071 0.00049
C4 0.00069 -0.00178 -0.00222
O1 0.00087 0.00020 -0.00154
O2 0.00007 -0.00088 -0.00130
O3 0.00106 -0.00022 -0.00268
O4 -0.00091 0.00015 -0.00099
O5 -0.00058 -0.00105 0.00049
O6 -0.00048 -0.00081 0.00004
O7 -0.00122 -0.00168 -0.00293
O8 0.00035 -0.00113 0.00038
O9 0.00012 0.00183 0.00145
O10 -0.00027 0.00111 -0.00074
O11 -0.00015 0.00019 -0.00115
O12 0.00051 -0.00057 0.00082
O13 0.00020 -0.00042 0.00245
O14 -0.00050 -0.00110 0.00023
O15 0.00017 0.00021 -0.00184
O16 -0.00024 0.00080 0.00013
Sn1 -0.00061 -0.00083 0.00047
Sn2 0.00047 -0.00045 0.00137
Sn3 0.00004 0.00061 0.00093
Sn4 0.00033 0.00018 0.00068
Sn5 0.03319 -0.01909 -0.01829
Sn6 0.00055 -0.00164 -0.00094
Sn7 -0.00116 -0.00190 -0.00181
Sn8 0.00081 -0.00082 -0.00047
Sn9 -0.00220 0.00010 0.00147
Sn10 0.00812 0.00961 0.00797
Sn11 0.00233 -0.00033 0.00143
Sn12 0.00069 0.00049 0.00041
Sn13 0.00093 0.00105 0.00052
Sn14 -0.00083 0.00009 0.00086
Sn15 0.00088 -0.00011 0.00124
Sn16 0.00137 0.00130 0.00043
Sn17 0.00279 -0.00195 0.00229
Sn18 0.01025 -0.00188 -0.00003
Sn19 -0.07297 0.01993 0.01368
Sn20 0.00857 0.01028 -0.01492
Pb1 -0.00297 0.00016 -0.00211
Pb2 -0.00059 -0.00092 -0.00081
Pb3 0.00992 -0.01376 0.00771
Pb4 0.00133 0.00160 0.00265

Sn19 moved by -0.01500 -0.00002 0.00016
C1 -0.00052 0.00256 -0.00028
C2 -0.00259 0.00075 0.00471
C3 0.00153 0.00158 0.00053
C4 0.00066 -0.00249 -0.00249
O1 0.00074 0.00025 -0.00143
O2 0.00008 -0.00151 -0.00113
O3 0.00103 -0.00008 -0.00288
O4 -0.00045 -0.00018 -0.00119
O5 -0.00089 -0.00121 0.00037
O6 -0.00053 -0.00101 0.00036
O7 0.00107 -0.00169 -0.00309
O8 -0.00039 -0.00138 -0.00028
O9 0.00048 0.00258 0.00083
O10 -0.00017 0.00057 -0.00064
O11 0.00001 0.00078 -0.00057
O12 -0.00059 -0.00052 0.00033
O13 0.00046 0.00012 0.00254
O14 -0.00046 -0.00173 0.00065
O15 -0.00031 0.00013 -0.00232
O16 -0.00168 0.00012 -0.00003
Sn1 0.00032 -0.00028 0.00007
Sn2 0.00030 -0.00095 0.00117
Sn3 -0.00151 -0.00065 0.00051
Sn4 0.00063 0.00028 0.00001
Sn5 -0.03359 0.02140 0.01372
Sn6 0.00101 0.00166 -0.00059
Sn7 0.00279 0.00088 0.00075
Sn8 0.00149 0.00168 -0.00052
Sn9 0.00132 -0.00058 0.00131
Sn10 -0.00531 -0.00837 -0.01037
Sn11 -0.00486 -0.00009 0.00186
Sn12 0.00201 0.00052 -0.00155
Sn13 0.00085 0.00100 0.00192
Sn14 -0.00042 0.00027 0.00078
Sn15 0.00037 0.00019 0.00042
Sn16 -0.00333 0.00097 0.00028
Sn17 0.00043 -0.00018 -0.00366
Sn18 -0.01213 -0.00177 0.00087
Sn19 0.07078 -0.01918 -0.01389
Sn20 -0.01356 -0.00790 0.01426
Pb1 0.00164 0.00074 0.00160
Pb2 -0.00007 -0.00151 0.00034
Pb3 -0.00714 0.01118 -0.00760
Pb4 0.00051 0.00305 0.00419

Sn19 moved by 0.00027 0.01500 -0.00008
C1 -0.00029 0.00214 -0.00067
C2 -0.00255 0.00112 0.00470
C3 0.00128 0.00085 0.00039
C4 0.00064 -0.00205 -0.00162
O1 0.00067 0.00007 -0.00168
O2 0.00008 -0.00103 -0.00127
O3 0.00100 -0.00027 -0.00293
O4 -0.00073 0.00074 -0.00069
O5 -0.00066 -0.00108 0.00057
O6 -0.00052 -0.00095 0.00016
O7 -0.00081 -0.00192 -0.00310
O8 -0.00029 -0.00072 0.00004
O9 0.00038 0.00219 0.00164
O10 -0.00016 0.00120 -0.00097
O11 -0.00012 0.00031 -0.00140
O12 0.00032 -0.00084 0.00094
O13 0.00041 0.00009 0.00212
O14 -0.00045 -0.00134 0.00044
O15 0.00003 0.00027 -0.00321
O16 -0.00084 0.00072 -0.00061
Sn1 -0.00025 -0.00034 0.00046
Sn2 0.00050 -0.00115 0.00167
Sn3 -0.00038 0.00069 0.00103
Sn4 0.00048 -0.00011 0.00046
Sn5 -0.02162 0.01161 0.00467
Sn6 -0.00099 0.00113 0.00024
Sn7 0.00111 0.00395 -0.00255
Sn8 0.00081 0.00092 -0.00036
Sn9 0.00028 0.00160 0.00251
Sn10 0.00832 0.01666 0.01001
Sn11 -0.00147 0.00245 0.00285
Sn12 0.00166 -0.00046 -0.00041
Sn13 0.00061 0.00092 0.00119
Sn14 -0.00067 0.00028 0.00105
Sn15 0.00074 -0.00028 0.00188
Sn16 0.00056 -0.00032 -0.00114
Sn17 0.00212 -0.00129 -0.00181
Sn18 -0.00114 -0.00478 0.00100
Sn19 0.01620 -0.06932 0.00876
Sn20 0.00499 0.01065 -0.01478
Pb1 0.00088 0.00358 -0.00159
Pb2 0.00072 -0.00106 0.00255
Pb3 -0.01066 0.02267 -0.01408
Pb4 -0.00018 0.00249 0.00339

Sn19 moved by -0.00027 -0.01500 0.00008
C1 -0.00047 0.00243 -0.00031
C2 -0.00247 0.00035 0.00476
C3 0.00202 0.00144 0.00062
C4 0.00071 -0.00222 -0.00311
O1 0.00094 0.00038 -0.00128
O2 0.00006 -0.00135 -0.00116
O3 0.00108 -0.00003 -0.00262
O4 -0.00063 -0.00076 -0.00149
O5 -0.00082 -0.00118 0.00028
O6 -0.00048 -0.00088 0.00025
O7 0.00065 -0.00144 -0.00291
O8 0.00025 -0.00180 0.00005
O9 0.00023 0.00222 0.00066
O10 -0.00028 0.00048 -0.00041
O11 -0.00002 0.00066 -0.00030
O12 -0.00040 -0.00025 0.00023
O13 0.00024 -0.00040 0.00288
O14 -0.00050 -0.00149 0.00045
O15 -0.00017 0.00007 -0.00090
O16 -0.00109 0.00019 0.00071
Sn1 -0.00005 -0.00076 0.00007
Sn2 0.00027 -0.00023 0.00085
Sn3 -0.00111 -0.00074 0.00039
Sn4 0.00049 0.00056 0.00022
Sn5 0.02239 -0.01057 -0.00987
Sn6 0.00260 -0.00106 -0.00174
Sn7 0.00056 -0.00493 0.00150
Sn8 0.00150 -0.00004 -0.00063
Sn9 -0.00116 -0.00211 0.00024
Sn10 -0.00506 -0.01500 -0.01217
Sn11 -0.00102 -0.00293 0.00043
Sn12 0.00106 0.00146 -0.00074
Sn13 0.00118 0.00114 0.00125
Sn14 -0.00059 0.00008 0.00058
Sn15 0.00050 0.00036 -0.00024
Sn16 -0.00257 0.00264 0.00185
Sn17 0.00118 -0.00078 0.00045
Sn18 -0.00109 0.00125 -0.00012
Sn19 -0.02051 0.07142 -0.00910
Sn20 -0.00991 -0.00850 0.01418
Pb1 -0.00229 -0.00269 0.00109
Pb2 -0.00137 -0.00136 -0.00308
Pb3 0.01413 -0.02575 0.01460
Pb4 0.00202 0.00213 0.00347

Sn19 moved by 0.00062 0.00335 0.01461
C1 0.00023 0.00173 -0.00221
C2 -0.00257 0.00057 0.00480
C3 -0.00005 0.00116 -0.00031
C4 0.00091 -0.00161 -0.00324
O1 0.00085 0.00050 -0.00124
O2 0.00040 -0.00067 -0.00044
O3 0.00111 -0.00025 -0.00233
O4 -0.00047 0.00106 0.00018
O5 -0.00063 -0.00147 0.00043
O6 -0.00086 -0.00129 0.00127
O7 -0.00103 -0.00167 -0.00298
O8 -0.00038 -0.00089 0.00017
O9 0.00042 0.00236 0.00354
O10 0.00021 0.00102 -0.00045
O11 -0.00002 0.00074 -0.00033
O12 0.00002 -0.00050 0.00250
O13 0.00017 -0.00060 0.00341
O14 -0.00020 -0.00206 0.00191
O15 -0.00005 0.00024 -0.00093
O16 -0.00094 0.00076 -0.00060
Sn1 0.00026 -0.00027 -0.00025
Sn2 0.00044 -0.00113 0.00045
Sn3 0.00011 0.00137 0.00057
Sn4 0.00041 -0.00041 -0.00014
Sn5 -0.01717 0.00857 0.00406
Sn6 -0.00031 0.00180 0.00103
Sn7 0.00023 -0.00116 -0.00045
Sn8 0.00249 0.00177 0.00006
Sn9 -0.00091 -0.00079 0.00192
Sn10 0.00640 0.01116 0.00679
Sn11 -0.00030 0.00000 0.00105
Sn12 0.00224 0.00000 0.00016
Sn13 -0.00065 0.00174 0.00087
Sn14 -0.00074 0.00051 0.00022
Sn15 0.00062 -0.00037 -0.00008
Sn16 0.00017 0.00204 -0.00031
Sn17 0.00376 -0.00178 0.00036
Sn18 -0.00017 -0.00230 -0.00022
Sn19 0.01253 -0.00587 -0.06299
Sn20 -0.01411 -0.01118 0.00664
Pb1 -0.00193 -0.00025 0.00045
Pb2 0.00221 0.00407 0.02813
Pb3 0.00686 -0.00847 0.00491
Pb4 0.00047 0.00182 0.00349

Sn19 moved by -0.00062 -0.00335 -0.01461
C1 -0.00100 0.00286 0.00128
C2 -0.00246 0.00090 0.00469
C3 0.00339 0.00116 0.00135
C4 0.00043 -0.00268 -0.00144
O1 0.00076 -0.00004 -0.00173
O2 -0.00026 -0.00174 -0.00200
O3 0.00098 -0.00005 -0.00325
O4 -0.00089 -0.00114 -0.00240
O5 -0.00085 -0.00078 0.00042
O6 -0.00014 -0.00053 -0.00088
O7 0.00091 -0.00167 -0.00301
O8 0.00034 -0.00164 -0.00008
O9 0.00020 0.00209 -0.00127
O10 -0.00066 0.00063 -0.00093
O11 -0.00011 0.00022 -0.00140
O12 -0.00013 -0.00058 -0.00137
O13 0.00050 0.00032 0.00156
O14 -0.00077 -0.00079 -0.00103
O15 -0.00009 0.00010 -0.00325
O16 -0.00100 0.00018 0.00072
Sn1 -0.00055 -0.00083 0.00081
Sn2 0.00034 -0.00027 0.00210
Sn3 -0.00166 -0.00142 0.00088
Sn4 0.00057 0.00089 0.00083
Sn5 0.01813 -0.00746 -0.00959
Sn6 0.00192 -0.00177 -0.00252
Sn7 0.00140 0.00017 -0.00060
Sn8 -0.00026 -0.00092 -0.00102
Sn9 0.00005 0.00024 0.00085
Sn10 -0.00347 -0.00979 -0.00929
Sn11 -0.00220 -0.00044 0.00223
Sn12 0.00049 0.00099 -0.00121
Sn13 0.00246 0.00032 0.00160
Sn14 -0.00051 -0.00016 0.00143
Sn15 0.00062 0.00046 0.00174
Sn16 -0.00211 0.00026 0.00101
Sn17 -0.00047 -0.00034 -0.00168
Sn18 -0.00204 -0.00131 0.00106
Sn19 -0.01577 0.00786 0.06540
Sn20 0.00895 0.01327 -0.00685
Pb1 0.00061 0.00115 -0.00104
Pb2 -0.00290 -0.00678 -0.03044
Pb3 -0.00408 0.00628 -0.00507
Pb4 0.00138 0.00283 0.00334

Sn20 moved by 0.01500 0.00002 -0.00016
C1 -0.00047 0.00271 -0.00011
C2 -0.00239 0.00064 0.00454
C3 0.00179 0.00152 0.00051
C4 0.00069 -0.00212 -0.00261
O1 0.00099 0.00029 -0.00131
O2 0.00004 -0.00155 -0.00131
O3 0.00099 -0.00004 -0.00259
O4 -0.00050 -0.00050 -0.00127
O5 -0.00090 -0.00135 0.00056
O6 -0.00044 -0.00085 0.00003
O7 0.00021 -0.00182 -0.00272
O8 0.00026 -0.00171 -0.00008
O9 0.00044 0.00246 0.00113
O10 -0.00032 0.00044 -0.00038
O11 -0.00009 0.00059 -0.00057
O12 -0.00008 -0.00040 -0.00015
O13 0.00023 -0.00005 0.00281
O14 -0.00047 -0.00170 0.00060
O15 0.00040 0.00019 -0.00206
O16 -0.00056 0.00098 -0.00074
Sn1 -0.00015 -0.00055 0.00074
Sn2 0.00004 -0.00063 0.00107
Sn3 -0.00172 0.00001 0.00112
Sn4 0.00079 0.00082 0.00011
Sn5 0.00344 0.00014 -0.00014
Sn6 -0.00083 0.00080 -0.00140
Sn7 0.00458 -0.00221 -0.00143
Sn8 0.00312 0.00051 -0.00200
Sn9 0.01674 -0.01425 0.01275
Sn10 -0.00010 -0.00271 -0.00364
Sn11 -0.00132 0.00210 -0.00072
Sn12 0.00186 0.00014 -0.00125
Sn13 0.00033 0.00137 0.00110
Sn14 -0.00078 -0.00003 0.00050
Sn15 0.00057 -0.00006 -0.00001
Sn16 0.00006 0.00409 0.00353
Sn17 0.01276 -0.00360 -0.00059
Sn18 -0.00191 -0.00714 0.00389
Sn19 0.00932 0.00832 -0.01357
Sn20 -0.05957 0.01439 -0.00284
Pb1 0.00359 0.00110 0.00045
Pb2 0.00506 0.00736 0.00916
Pb3 -0.00038 -0.00146 0.00144
Pb4 0.00471 -0.00621 -0.00265

Sn20 moved by -0.01500 -0.00002 0.00016
C1 -0.00030 0.00186 -0.00084
C2 -0.00264 0.00083 0.00493
C3 0.00153 0.00077 0.00051
C4 0.00066 -0.00215 -0.00209
O1 0.00062 0.00015 -0.00166
O2 0.00010 -0.00084 -0.00112
O3 0.00110 -0.00027 -0.00297
O4 -0.00086 0.00047 -0.00092
O5 -0.00057 -0.00091 0.00029
O6 -0.00056 -0.00098 0.00036
O7 -0.00038 -0.00152 -0.00328
O8 -0.00029 -0.00080 0.00017
O9 0.00016 0.00195 0.00115
O10 -0.00013 0.00124 -0.00100
O11 -0.00005 0.00035 -0.00117
O12 0.00000 -0.00068 0.00129
O13 0.00042 -0.00024 0.00218
O14 -0.00049 -0.00113 0.00028
O15 -0.00053 0.00015 -0.00209
O16 -0.00137 -0.00007 0.00084
Sn1 -0.00014 -0.00055 -0.00019
Sn2 0.00073 -0.00076 0.00147
Sn3 0.00023 -0.00006 0.00031
Sn4 0.00018 -0.00034 0.00060
Sn5 -0.00220 0.00085 -0.00515
Sn6 0.00244 -0.00070 -0.00007
Sn7 -0.00291 0.00131 0.00048
Sn8 -0.00081 0.00042 0.00097
Sn9 -0.01793 0.01424 -0.01043
Sn10 0.00280 0.00361 0.00100
Sn11 -0.00116 -0.00251 0.00395
Sn12 0.00085 0.00086 0.00012
Sn13 0.00145 0.00069 0.00134
Sn14 -0.00048 0.00039 0.00113
Sn15 0.00068 0.00014 0.00168
Sn16 -0.00202 -0.00166 -0.00275
Sn17 -0.00898 0.00153 -0.00085
Sn18 -0.00033 0.00335 -0.00294
Sn19 -0.01283 -0.00636 0.01459
Sn20 0.05446 -0.01230 0.00282
Pb1 -0.00494 -0.00015 -0.00101
Pb2 -0.00593 -0.01007 -0.00988
Pb3 0.00322 -0.00073 -0.00151
Pb4 -0.00278 0.01062 0.00935

Sn20 moved by 0.00027 0.01500 -0.00008
C1 -0.00030 0.00249 -0.00070
C2 -0.00273 0.00016 0.00534
C3 0.00262 0.00062 0.00082
C4 0.00075 -0.00179 -0.00256
O1 0.00070 0.00063 -0.00155
O2 0.00009 -0.00141 -0.00114
O3 0.00114 -0.00017 -0.00295
O4 -0.00085 -0.00014 -0.00167
O5 -0.00021 -0.00094 -0.00001
O6 -0.00059 -0.00121 0.00060
O7 0.00093 -0.00113 -0.00194
O8 -0.00032 -0.00140 0.00029
O9 0.00025 0.00210 0.00103
O10 -0.00038 0.00108 -0.00080
O11 0.00010 0.00057 -0.00070
O12 -0.00047 -0.00065 0.00089
O13 0.00037 -0.00032 0.00267
O14 -0.00078 -0.00081 -0.00054
O15 -0.00050 -0.00004 -0.00170
O16 -0.00002 -0.00022 -0.00064
Sn1 0.00003 0.00070 0.00030
Sn2 0.00038 -0.00107 0.00112
Sn3 -0.00153 -0.00008 0.00143
Sn4 0.00085 0.00041 0.00028
Sn5 -0.00093 0.00187 -0.00058
Sn6 -0.00047 0.00450 -0.00225
Sn7 -0.00082 0.00013 -0.00059
Sn8 0.00310 0.00165 -0.00131
Sn9 -0.01560 0.01616 -0.01267
Sn10 0.00007 0.00147 0.00620
Sn11 -0.00125 0.00242 -0.00142
Sn12 0.00044 0.00016 0.00036
Sn13 0.00033 0.00146 0.00071
Sn14 -0.00048 0.00032 0.00094
Sn15 0.00008 0.00009 0.00028
Sn16 0.00147 0.00232 0.00447
Sn17 0.00194 -0.00469 -0.00096
Sn18 -0.00533 0.00218 -0.00534
Sn19 0.00743 0.01059 -0.01492
Sn20 0.01018 -0.05353 0.00777
Pb1 -0.00144 0.00565 0.00112
Pb2 0.00529 0.00376 0.00941
Pb3 0.00224 -0.00178 0.00151
Pb4 -0.00575 0.00789 0.00928

Sn20 moved by -0.00027 -0.01500 0.00008
C1 -0.00047 0.00209 -0.00023
C2 -0.00230 0.00131 0.00414
C3 0.00071 0.00167 0.00021
C4 0.00059 -0.00249 -0.00214
O1 0.00092 -0.00017 -0.00142
O2 0.00005 -0.00099 -0.00130
O3 0.00095 -0.00014 -0.00261
O4 -0.00051 0.00010 -0.00052
O5 -0.00126 -0.00131 0.00085
O6 -0.00040 -0.00061 -0.00022
O7 -0.00109 -0.00220 -0.00406
O8 0.00029 -0.00112 -0.00020
O9 0.00035 0.00231 0.00125
O10 -0.00007 0.00059 -0.00058
O11 -0.00024 0.00039 -0.00102
O12 0.00039 -0.00043 0.00023
O13 0.00029 0.00002 0.00231
O14 -0.00018 -0.00202 0.00141
O15 0.00037 0.00039 -0.00245
O16 -0.00190 0.00112 0.00073
Sn1 -0.00033 -0.00180 0.00024
Sn2 0.00039 -0.00031 0.00142
Sn3 0.00004 0.00003 0.00001
Sn4 0.00012 0.00006 0.00042
Sn5 0.00209 -0.00086 -0.00480
Sn6 0.00203 -0.00445 0.00078
Sn7 0.00246 -0.00113 -0.00041
Sn8 -0.00079 -0.00072 0.00032
Sn9 0.01404 -0.01626 0.01496
Sn10 0.00256 -0.00060 -0.00873
Sn11 -0.00119 -0.00284 0.00462
Sn12 0.00227 0.00084 -0.00149
Sn13 0.00144 0.00060 0.00174
Sn14 -0.00078 0.00003 0.00070
Sn15 0.00119 -0.00002 0.00139
Sn16 -0.00328 0.00015 -0.00362
Sn17 0.00140 0.00256 -0.00042
Sn18 0.00340 -0.00616 0.00649
Sn19 -0.01096 -0.00848 0.01584
Sn20 -0.01479 0.05593 -0.00787
Pb1 0.00005 -0.00471 -0.00169
Pb2 -0.00628 -0.00642 -0.01016
Pb3 0.00060 -0.00049 -0.00155
Pb4 0.00786 -0.00345 -0.00265

Sn20 moved by 0.00062 0.00335 0.01461
C1 0.00005 0.00195 -0.00182
C2 -0.00235 0.00082 0.00425
C3 0.00049 0.00105 -0.00001
C4 0.00070 -0.00165 -0.00271
O1 0.00078 0.00028 -0.00109
O2 0.00006 -0.00107 -0.00063
O3 0.00104 -0.00006 -0.00220
O4 -0.00030 0.00074 -0.00027
O5 -0.00124 -0.00162 0.00049
O6 -0.00093 -0.00136 0.00142
O7 0.00037 -0.00057 -0.00123
O8 -0.00033 -0.00092 0.00002
O9 0.00034 0.00195 0.00198
O10 -0.00002 0.00101 -0.00042
O11 -0.00025 0.00024 -0.00101
O12 -0.00075 -0.00075 0.00261
O13 0.00027 -0.00032 0.00277
O14 -0.00029 -0.00180 0.00154
O15 0.00031 0.00040 -0.00164
O16 -0.00079 0.00078 0.00066
Sn1 0.00008 -0.00055 0.00011
Sn2 0.00030 -0.00110 0.00113
Sn3 -0.00063 0.00052 0.00000
Sn4 0.00088 0.00019 -0.00002
Sn5 0.00327 -0.00023 -0.00021
Sn6 -0.00051 -0.00062 0.00005
Sn7 -0.00096 -0.00024 0.00166
Sn8 0.00036 0.00307 -0.00386
Sn9 0.00964 -0.01135 0.00920
Sn10 -0.00225 0.01105 0.03604
Sn11 -0.00069 0.00000 0.00184
Sn12 0.00154 0.00043 -0.00147
Sn13 0.00098 0.00119 0.00017
Sn14 -0.00093 0.00009 0.00022
Sn15 0.00062 -0.00134 0.00515
Sn16 0.00421 0.00598 0.00300
Sn17 0.00178 -0.00185 -0.00060
Sn18 0.00043 -0.00487 0.00026
Sn19 -0.01333 -0.01034 0.00682
Sn20 -0.00541 -0.00362 -0.07536
Pb1 0.00129 0.00214 0.00019
Pb2 0.00541 0.00554 0.00511
Pb3 0.00155 -0.00060 0.00093
Pb4 -0.00478 0.00739 0.00683

Sn20 moved by -0.00062 -0.00335 -0.01461
C1 -0.00081 0.00263 0.00085
C2 -0.00267 0.00065 0.00520
C3 0.00281 0.00127 0.00102
C4 0.00066 -0.00261 -0.00208
O1 0.00083 0.00018 -0.00185
O2 0.00009 -0.00132 -0.00180
O3 0.00105 -0.00024 -0.00334
O4 -0.00106 -0.00078 -0.00191
O5 -0.00025 -0.00065 0.00036
O6 -0.00008 -0.00047 -0.00100
O7 -0.00055 -0.00277 -0.00478
O8 0.00027 -0.00160 0.00008
O9 0.00026 0.00247 0.00032
O10 -0.00043 0.00064 -0.00094
O11 0.00011 0.00074 -0.00064
O12 0.00066 -0.00032 -0.00145
O13 0.00039 0.00002 0.00227
O14 -0.00066 -0.00106 -0.00064
O15 -0.00045 -0.00005 -0.00247
O16 -0.00117 0.00011 -0.00054
Sn1 -0.00032 -0.00055 0.00040
Sn2 0.00047 -0.00032 0.00137
Sn3 -0.00085 -0.00057 0.00142
Sn4 0.00009 0.00028 0.00070
Sn5 -0.00201 0.00125 -0.00512
Sn6 0.00210 0.00067 -0.00154
Sn7 0.00259 -0.00073 -0.00272
Sn8 0.00193 -0.00221 0.00288
Sn9 -0.01063 0.01097 -0.00634
Sn10 0.00464 -0.00961 -0.03635
Sn11 -0.00181 -0.00044 0.00145
Sn12 0.00120 0.00062 0.00029
Sn13 0.00080 0.00088 0.00229
Sn14 -0.00032 0.00027 0.00140
Sn15 0.00063 0.00145 -0.00366
Sn16 -0.00595 -0.00347 -0.00225
Sn17 0.00151 -0.00023 -0.00074
Sn18 -0.00262 0.00124 0.00058
Sn19 0.00995 0.01248 -0.00631
Sn20 0.00039 0.00527 0.07293
Pb1 -0.00265 -0.00122 -0.00071
Pb2 -0.00632 -0.00822 -0.00565
Pb3 0.00125 -0.00157 -0.00097
Pb4 0.00694 -0.00306 -0.00013

Pb1 moved by 0.01500 0.00002 -0.00016
C1 -0.00047 0.00175 -0.00044
C2 -0.00355 0.00060 0.00607
C3 0.00160 0.00082 0.00038
C4 0.00067 -0.00209 -0.00265
O1 0.00126 0.00036 -0.00211
O2 0.00019 -0.00086 -0.00128
O3 0.00142 -0.00061 -0.00386
O4 -0.00068 0.00002 -0.00082
O5 -0.00019 -0.00120 -0.00004
O6 -0.00018 -0.00064 -0.00029
O7 -0.00018 -0.00243 -0.00408
O8 0.00095 -0.00161 0.00049
O9 0.00013 0.00201 0.00119
O10 -0.00035 0.00108 -0.00076
O11 -0.00004 0.00040 -0.00071
O12 0.00023 -0.00046 0.00053
O13 -0.00019 -0.00040 0.00283
O14 -0.00048 -0.00137 0.00032
O15 0.00009 0.00010 -0.00087
O16 -0.00050 0.00126 0.00030
Sn1 -0.00137 -0.00298 0.00201
Sn2 0.00001 0.00043 -0.00116
Sn3 -0.00009 0.00026 0.00056
Sn4 0.00047 0.00026 0.00059
Sn5 0.00094 -0.00015 -0.00316
Sn6 0.00305 -0.00079 -0.00125
Sn7 0.01058 -0.01427 -0.00718
Sn8 -0.00042 0.00129 -0.00005
Sn9 -0.00015 -0.00091 0.00180
Sn10 -0.00054 0.00037 -0.00266
Sn11 -0.00041 0.00042 0.00228
Sn12 0.00196 0.00096 -0.00044
Sn13 0.00047 0.00168 0.00076
Sn14 -0.00093 -0.00001 0.00110
Sn15 0.00070 -0.00002 0.00002
Sn16 0.00608 0.01066 0.00607
Sn17 -0.00172 -0.00282 -0.00042
Sn18 0.00642 -0.00735 0.00570
Sn19 -0.00387 0.00285 -0.00133
Sn20 0.00167 0.00015 0.00190
Pb1 -0.03370 0.01327 -0.00400
Pb2 -0.00015 -0.00186 -0.00031
Pb3 0.01002 -0.00162 0.00071
Pb4 0.00124 0.00344 0.00412

Pb1 moved by -0.01500 -0.00002 0.00016
C1 -0.00030 0.00282 -0.00053
C2 -0.00145 0.00088 0.00334
C3 0.00172 0.00149 0.00065
C4 0.00067 -0.00219 -0.00207
O1 0.00035 0.00007 -0.00083
O2 -0.00004 -0.00153 -0.00115
O3 0.00066 0.00031 -0.00167
O4 -0.00068 -0.00006 -0.00137
O5 -0.00127 -0.00104 0.00093
O6 -0.00082 -0.00119 0.00068
O7 0.00003 -0.00093 -0.00193
O8 -0.00098 -0.00092 -0.00039
O9 0.00047 0.00240 0.00109
O10 -0.00009 0.00058 -0.00061
O11 -0.00010 0.00056 -0.00100
O12 -0.00032 -0.00062 0.00062
O13 0.00083 0.00010 0.00215
O14 -0.00048 -0.00147 0.00057
O15 -0.00023 0.00024 -0.00326
O16 -0.00143 -0.00033 -0.00021
Sn1 0.00102 0.00188 -0.00147
Sn2 0.00080 -0.00183 0.00371
Sn3 -0.00139 -0.00031 0.00086
Sn4 0.00049 0.00022 0.00009
Sn5 0.00023 0.00120 -0.00214
Sn6 -0.00148 0.00079 -0.00031
Sn7 -0.00868 0.01277 0.00582
Sn8 0.00271 -0.00043 -0.00082
Sn9 -0.00076 0.00033 0.00096
Sn10 0.00321 0.00057 0.00010
Sn11 -0.00204 -0.00090 0.00099
Sn12 0.00074 0.00004 -0.00069
Sn13 0.00131 0.00037 0.00169
Sn14 -0.00032 0.00038 0.00052
Sn15 0.00055 0.00010 0.00164
Sn16 -0.00825 -0.00870 -0.00559
Sn17 0.00501 0.00072 -0.00101
Sn18 -0.00879 0.00412 -0.00516
Sn19 0.00074 -0.00043 0.00185
Sn20 -0.00689 0.00179 -0.00215
Pb1 0.03209 -0.01190 0.00427
Pb2 -0.00059 -0.00056 -0.00026
Pb3 -0.00689 -0.00059 -0.00069
Pb4 0.00065 0.00118 0.00269

Pb1 moved by 0.00027 0.01500 -0.00008
C1 -0.00027 0.00262 -0.00066
C2 -0.00454 -0.00221 0.01018
C3 0.00187 0.00033 0.00066
C4 0.00081 -0.00143 -0.00230
O1 0.00087 0.00215 -0.00247
O2 0.00005 -0.00128 -0.00128
O3 0.00198 -0.00040 -0.00525
O4 -0.00072 0.00017 -0.00115
O5 -0.00089 -0.00091 -0.00241
O6 -0.00071 -0.00103 0.00075
O7 0.00039 -0.00161 -0.00343
O8 -0.00031 -0.00219 0.00065
O9 0.00015 0.00168 0.00079
O10 -0.00031 0.00138 -0.00101
O11 -0.00012 0.00017 -0.00114
O12 -0.00016 -0.00059 0.00094
O13 0.00055 -0.00027 0.00259
O14 -0.00089 -0.00105 0.00005
O15 0.00028 0.00031 -0.00268
O16 -0.00115 -0.00102 0.00019
Sn1 -0.00148 0.00148 -0.00240
Sn2 0.00140 -0.00177 0.00018
Sn3 -0.00070 0.00023 0.00093
Sn4 0.00061 0.00033 0.00071
Sn5 0.00099 0.00293 -0.00209
Sn6 0.00078 0.00063 -0.00131
Sn7 -0.01457 0.01122 0.00731
Sn8 0.00223 -0.00059 -0.00556
Sn9 -0.00019 -0.00126 0.00086
Sn10 0.00143 -0.00219 0.00001
Sn11 -0.00171 0.00118 0.00194
Sn12 0.00288 0.00210 -0.00015
Sn13 0.00057 0.00361 0.00179
Sn14 -0.00079 -0.00027 0.00176
Sn15 0.00061 -0.00021 0.00159
Sn16 0.01076 0.01602 0.00801
Sn17 0.00121 -0.00185 -0.00070
Sn18 -0.01074 0.00512 -0.00738
Sn19 -0.00193 0.00435 -0.00118
Sn20 -0.00192 0.00611 0.00043
Pb1 0.01152 -0.03668 -0.00241
Pb2 -0.00054 -0.00201 -0.00052
Pb3 0.00146 -0.00518 0.00154
Pb4 0.00128 0.00187 0.00351

Pb1 moved by -0.00027 -0.01500 0.00008
C1 -0.00050 0.00196 -0.00028
C2 -0.00050 0.00363 -0.00070
C3 0.00145 0.00195 0.00037
C4 0.00053 -0.00285 -0.00241
O1 0.00074 -0.00169 -0.00049
O2 0.00010 -0.00112 -0.00116
O3 0.00011 0.00010 -0.00033
O4 -0.00064 -0.00020 -0.00104
O5 -0.00057 -0.00129 0.00326
O6 -0.00029 -0.00079 -0.00037
O7 -0.00054 -0.00175 -0.00259
O8 0.00027 -0.00033 -0.00058
O9 0.00044 0.00272 0.00149
O10 -0.00013 0.00030 -0.00038
O11 -0.00002 0.00079 -0.00059
O12 0.00008 -0.00050 0.00020
O13 0.00011 -0.00003 0.00240
O14 -0.00007 -0.00178 0.00083
O15 -0.00041 0.00003 -0.00148
O16 -0.00078 0.00194 -0.00010
Sn1 0.00123 -0.00259 0.00301
Sn2 -0.00064 0.00042 0.00237
Sn3 -0.00077 -0.00027 0.00049
Sn4 0.00035 0.00014 -0.00002
Sn5 0.00021 -0.00189 -0.00324
Sn6 0.00078 -0.00061 -0.00016
Sn7 0.01676 -0.01264 -0.00879
Sn8 0.00002 0.00147 0.00470
Sn9 -0.00071 0.00068 0.00193
Sn10 0.00122 0.00313 -0.00256
Sn11 -0.00078 -0.00163 0.00133
Sn12 -0.00015 -0.00109 -0.00098
Sn13 0.00121 -0.00158 0.00067
Sn14 -0.00046 0.00063 -0.00012
Sn15 0.00064 0.00028 0.00008
Sn16 -0.01325 -0.01430 -0.00778
Sn17 0.00205 -0.00033 -0.00069
Sn18 0.00821 -0.00859 0.00793
Sn19 -0.00124 -0.00200 0.00174
Sn20 -0.00332 -0.00418 -0.00067
Pb1 -0.01254 0.03854 0.00288
Pb2 -0.00014 -0.00041 -0.00005
Pb3 0.00137 0.00299 -0.00160
Pb4 0.00059 0.00278 0.00332

Pb1 moved by 0.00062 0.00335 0.01461
C1 -0.00113 0.00132 0.00068
C2 -0.00613 0.00129 0.01414
C3 0.00222 0.00162 0.00099
C4 0.00049 -0.00285 -0.00063
O1 0.00110 0.00122 -0.00426
O2 0.00036 -0.00059 -0.00133
O3 0.00296 -0.00224 -0.00763
O4 -0.00091 -0.00047 -0.00189
O5 -0.00191 -0.00300 -0.00361
O6 -0.00021 0.00018 -0.00074
O7 -0.00045 -0.00221 -0.00486
O8 -0.00074 -0.00028 0.00030
O9 0.00033 0.00295 0.00021
O10 -0.00046 0.00050 -0.00145
O11 -0.00009 0.00061 -0.00175
O12 -0.00013 0.00032 -0.00061
O13 0.00071 0.00128 0.00091
O14 -0.00115 -0.00179 0.00021
O15 0.00034 0.00046 -0.00408
O16 -0.00082 0.00137 0.00077
Sn1 0.00166 -0.00468 0.00058
Sn2 -0.00149 -0.00316 0.00433
Sn3 -0.00044 0.00048 0.00225
Sn4 0.00058 0.00133 0.00319
Sn5 -0.00052 0.00125 -0.00298
Sn6 0.00058 0.00124 -0.00076
Sn7 -0.01262 0.01315 0.00874
Sn8 0.00112 -0.00191 0.02645
Sn9 -0.00055 -0.00013 0.00208
Sn10 0.00173 -0.00165 -0.00240
Sn11 -0.00119 0.00064 0.00408
Sn12 0.00520 0.00267 -0.00172
Sn13 -0.00052 0.00258 -0.00032
Sn14 -0.00033 -0.00077 0.00387
Sn15 0.00036 -0.00027 0.00329
Sn16 0.00868 0.01425 0.00714
Sn17 0.00140 -0.00297 -0.00050
Sn18 0.00916 -0.01181 0.00545
Sn19 -0.00356 0.00067 0.00104
Sn20 -0.00161 0.00345 0.00019
Pb1 -0.00375 -0.01001 -0.05494
Pb2 -0.00093 -0.00197 0.00139
Pb3 0.00155 -0.00355 -0.00100
Pb4 0.00114 0.00148 0.00508

Pb1 moved by -0.00062 -0.00335 -0.01461
C1 0.00036 0.00324 -0.00162
C2 0.00101 0.00019 -0.00440
C3 0.00112 0.00066 0.00005
C4 0.00085 -0.00143 -0.00403
O1 0.00052 -0.00073 0.00121
O2 -0.00021 -0.00179 -0.00111
O3 -0.00081 0.00188 0.00193
O4 -0.00046 0.00044 -0.00032
O5 0.00041 0.00071 0.00435
O6 -0.00079 -0.00200 0.00111
O7 0.00030 -0.00115 -0.00116
O8 0.00068 -0.00223 -0.00020
O9 0.00027 0.00146 0.00205
O10 0.00002 0.00118 0.00004
O11 -0.00005 0.00033 0.00000
O12 0.00005 -0.00140 0.00176
O13 -0.00005 -0.00155 0.00404
O14 0.00016 -0.00103 0.00065
O15 -0.00047 -0.00011 -0.00013
O16 -0.00110 -0.00046 -0.00067
Sn1 -0.00193 0.00352 -0.00004
Sn2 0.00223 0.00171 -0.00173
Sn3 -0.00103 -0.00053 -0.00080
Sn4 0.00038 -0.00085 -0.00243
Sn5 0.00175 -0.00024 -0.00236
Sn6 0.00100 -0.00122 -0.00073
Sn7 0.01466 -0.01454 -0.00990
Sn8 0.00109 0.00305 -0.02886
Sn9 -0.00032 -0.00044 0.00067
Sn10 0.00091 0.00262 -0.00013
Sn11 -0.00130 -0.00107 -0.00086
Sn12 -0.00240 -0.00162 0.00058
Sn13 0.00227 -0.00047 0.00274
Sn14 -0.00092 0.00111 -0.00216
Sn15 0.00089 0.00035 -0.00156
Sn16 -0.01090 -0.01232 -0.00654
Sn17 0.00185 0.00087 -0.00087
Sn18 -0.01139 0.00827 -0.00450
Sn19 0.00035 0.00166 -0.00043
Sn20 -0.00366 -0.00150 -0.00042
Pb1 0.00253 0.01143 0.05596
Pb2 0.00024 -0.00049 -0.00197
Pb3 0.00118 0.00137 0.00095
Pb4 0.00073 0.00314 0.00171

Pb2 moved by 0.01500 0.00002 -0.00016
C1 -0.00157 0.00429 0.00565
C2 -0.00262 0.00040 0.00497
C3 0.00136 0.00074 0.00028
C4 0.00069 -0.00124 -0.00202
O1 0.00075 0.00049 -0.00178
O2 -0.00028 -0.00324 -0.00252
O3 0.00094 0.00000 -0.00319
O4 -0.00072 0.00035 -0.00080
O5 -0.00059 -0.00078 0.00041
O6 0.00030 0.00009 -0.00193
O7 -0.00051 -0.00248 -0.00383
O8 -0.00050 -0.00174 0.00027
O9 0.00017 0.00157 0.00164
O10 -0.00007 0.00120 -0.00078
O11 0.00006 0.00007 -0.00186
O12 0.00137 -0.00121 -0.00141
O13 0.00041 -0.00040 0.00247
O14 -0.00032 -0.00121 0.00027
O15 -0.00063 0.00035 -0.00251
O16 -0.00076 0.00003 0.00055
Sn1 -0.00030 -0.00048 0.00072
Sn2 0.00078 -0.00072 0.00149
Sn3 0.00159 -0.00164 -0.00203
Sn4 0.00082 0.00177 0.00097
Sn5 0.00212 0.00044 -0.00355
Sn6 0.00850 -0.00896 0.00486
Sn7 -0.00220 0.00048 -0.00015
Sn8 0.01404 0.01517 -0.00997
Sn9 0.00047 0.00041 0.00050
Sn10 -0.00014 0.00032 -0.00156
Sn11 -0.00306 0.00003 0.00226
Sn12 0.00069 0.00060 -0.00032
Sn13 0.00213 0.00141 0.00110
Sn14 -0.00041 -0.00158 0.00174
Sn15 0.00127 0.00026 0.00056
Sn16 0.00376 0.00167 0.00016
Sn17 -0.00084 -0.00477 -0.00196
Sn18 0.00182 -0.00142 0.00157
Sn19 -0.00183 0.00218 0.00233
Sn20 0.00286 0.00674 0.00445
Pb1 -0.00046 0.00023 -0.00085
Pb2 -0.04023 -0.01138 0.00113
Pb3 0.00114 -0.00065 -0.00024
Pb4 0.01002 0.00261 0.00282

Pb2 moved by -0.01500 -0.00002 0.00016
C1 0.00081 0.00028 -0.00661
C2 -0.00240 0.00107 0.00450
C3 0.00197 0.00158 0.00075
C4 0.00066 -0.00304 -0.00268
O1 0.00086 -0.00004 -0.00119
O2 0.00043 0.00085 0.00008
O3 0.00115 -0.00031 -0.00237
O4 -0.00064 -0.00042 -0.00140
O5 -0.00089 -0.00148 0.00044
O6 -0.00130 -0.00191 0.00232
O7 0.00042 -0.00088 -0.00220
O8 0.00046 -0.00078 -0.00018
O9 0.00043 0.00284 0.00064
O10 -0.00037 0.00045 -0.00059
O11 -0.00019 0.00090 0.00014
O12 -0.00149 0.00015 0.00245
O13 0.00025 0.00011 0.00252
O14 -0.00064 -0.00163 0.00061
O15 0.00048 0.00000 -0.00163
O16 -0.00117 0.00089 -0.00045
Sn1 0.00001 -0.00063 -0.00018
Sn2 -0.00001 -0.00068 0.00105
Sn3 -0.00311 0.00156 0.00346
Sn4 0.00014 -0.00129 -0.00028
Sn5 -0.00089 0.00061 -0.00179
Sn6 -0.00683 0.00877 -0.00622
Sn7 0.00392 -0.00148 -0.00085
Sn8 -0.01225 -0.01501 0.00942
Sn9 -0.00139 -0.00097 0.00227
Sn10 0.00281 0.00065 -0.00098
Sn11 0.00060 -0.00048 0.00105
Sn12 0.00204 0.00040 -0.00081
Sn13 -0.00034 0.00065 0.00136
Sn14 -0.00083 0.00193 -0.00010
Sn15 -0.00003 -0.00017 0.00105
Sn16 -0.00577 0.00068 0.00053
Sn17 0.00412 0.00278 0.00059
Sn18 -0.00404 -0.00231 -0.00068
Sn19 -0.00136 0.00013 -0.00185
Sn20 -0.00802 -0.00450 -0.00446
Pb1 -0.00089 0.00064 0.00032
Pb2 0.03969 0.00963 -0.00232
Pb3 0.00164 -0.00155 0.00019
Pb4 -0.00798 0.00198 0.00398

Pb2 moved by 0.00027 0.01500 -0.00008
C1 0.00017 0.00085 -0.00277
C2 -0.00273 0.00118 0.00506
C3 0.00245 0.00196 0.00102
C4 0.00047 -0.00375 -0.00248
O1 0.00082 -0.00011 -0.00146
O2 0.00002 -0.00006 -0.00084
O3 0.00118 -0.00052 -0.00326
O4 -0.00089 -0.00086 -0.00168
O5 -0.00065 -0.00106 0.00029
O6 -0.00061 -0.00107 0.00055
O7 0.00206 -0.00128 -0.00279
O8 -0.00002 -0.00112 0.00010
O9 0.00066 0.00322 -0.00012
O10 -0.00038 0.00014 -0.00043
O11 0.00023 0.00179 -0.00119
O12 0.00001 -0.00041 0.00130
O13 0.00038 0.00048 0.00206
O14 -0.00047 -0.00162 -0.00004
O15 0.00002 0.00014 -0.00202
O16 -0.00084 0.00066 -0.00028
Sn1 -0.00029 -0.00061 0.00007
Sn2 0.00019 -0.00075 0.00137
Sn3 -0.00486 0.00222 0.00692
Sn4 0.00062 0.00059 0.00133
Sn5 0.00041 0.00090 -0.00244
Sn6 -0.00865 0.01775 -0.01012
Sn7 0.00111 -0.00183 0.00055
Sn8 0.01762 0.01141 -0.00853
Sn9 -0.00122 0.00295 -0.00014
Sn10 0.00100 -0.00099 -0.00128
Sn11 -0.00036 -0.00336 0.00109
Sn12 0.00175 0.00067 0.00029
Sn13 0.00053 0.00096 0.00115
Sn14 -0.00075 0.00094 0.00038
Sn15 0.00120 0.00066 -0.00035
Sn16 -0.00090 0.00595 0.00064
Sn17 -0.00141 0.00203 0.00072
Sn18 -0.00105 -0.00143 0.00134
Sn19 -0.00124 0.00133 0.00563
Sn20 0.00631 0.00605 0.00563
Pb1 -0.00133 -0.00037 -0.00086
Pb2 -0.01156 -0.04090 0.00376
Pb3 0.00144 -0.00127 -0.00035
Pb4 -0.00044 -0.00146 0.00205

Pb2 moved by -0.00027 -0.01500 0.00008
C1 -0.00095 0.00375 0.00188
C2 -0.00230 0.00029 0.00441
C3 0.00087 0.00033 0.00001
C4 0.00088 -0.00051 -0.00223
O1 0.00079 0.00056 -0.00151
O2 0.00013 -0.00235 -0.00160
O3 0.00091 0.00022 -0.00230
O4 -0.00047 0.00082 -0.00050
O5 -0.00083 -0.00119 0.00056
O6 -0.00038 -0.00075 -0.00016
O7 -0.00223 -0.00206 -0.00321
O8 -0.00002 -0.00140 0.00000
O9 -0.00007 0.00118 0.00241
O10 -0.00006 0.00153 -0.00095
O11 -0.00037 -0.00085 -0.00052
O12 -0.00014 -0.00067 -0.00019
O13 0.00028 -0.00078 0.00293
O14 -0.00049 -0.00122 0.00092
O15 -0.00016 0.00021 -0.00214
O16 -0.00108 0.00024 0.00037
Sn1 -0.00001 -0.00049 0.00047
Sn2 0.00059 -0.00065 0.00117
Sn3 0.00344 -0.00231 -0.00562
Sn4 0.00034 -0.00012 -0.00065
Sn5 0.00083 0.00013 -0.00292
Sn6 0.01079 -0.01844 0.00914
Sn7 0.00061 0.00077 -0.00154
Sn8 -0.01590 -0.01084 0.00787
Sn9 0.00031 -0.00352 0.00289
Sn10 0.00163 0.00196 -0.00127
Sn11 -0.00212 0.00291 0.00220
Sn12 0.00096 0.00033 -0.00143
Sn13 0.00124 0.00109 0.00130
Sn14 -0.00051 -0.00060 0.00126
Sn15 0.00006 -0.00057 0.00198
Sn16 -0.00107 -0.00363 0.00003
Sn17 0.00459 -0.00402 -0.00201
Sn18 -0.00114 -0.00223 -0.00051
Sn19 -0.00195 0.00097 -0.00517
Sn20 -0.01132 -0.00397 -0.00561
Pb1 -0.00003 0.00123 0.00028
Pb2 0.01070 0.03950 -0.00521
Pb3 0.00134 -0.00094 0.00028
Pb4 0.00231 0.00608 0.00478

Pb2 moved by 0.00062 0.00335 0.01461
C1 -0.00130 0.00359 0.00747
C2 -0.00296 0.00023 0.00594
C3 0.00456 0.00199 0.00200
C4 0.00044 -0.00247 -0.00030
O1 0.00084 0.00050 -0.00173
O2 -0.00037 -0.00362 -0.00267
O3 0.00124 -0.00023 -0.00352
O4 -0.00089 -0.00265 -0.00325
O5 -0.00031 -0.00070 -0.00050
O6 0.00004 0.00039 -0.00167
O7 0.00354 -0.00031 -0.00126
O8 -0.00027 -0.00183 -0.00004
O9 0.00044 0.00220 -0.00161
O10 -0.00090 -0.00026 -0.00003
O11 0.00047 0.00108 -0.00043
O12 -0.00078 -0.00066 -0.00108
O13 0.00064 0.00087 0.00113
O14 -0.00080 -0.00102 -0.00159
O15 -0.00041 0.00066 -0.00209
O16 -0.00075 -0.00063 -0.00096
Sn1 0.00007 -0.00001 0.00186
Sn2 0.00012 -0.00119 0.00214
Sn3 -0.00908 0.00445 0.00778
Sn4 0.00164 0.00266 -0.00053
Sn5 -0.00006 0.00057 -0.00116
Sn6 0.00428 -0.00788 0.00250
Sn7 0.00154 0.00078 0.00030
Sn8 -0.00618 -0.00464 0.00393
Sn9 -0.00066 0.00006 0.00028
Sn10 0.00072 0.00056 0.00029
Sn11 -0.00172 0.00055 0.00010
Sn12 0.00121 0.00110 0.00197
Sn13 0.00078 0.00142 0.00241
Sn14 -0.00019 -0.00251 0.00084
Sn15 -0.00024 -0.00157 -0.00163
Sn16 -0.00102 0.00113 -0.00010
Sn17 -0.00193 0.00221 0.00070
Sn18 0.00045 -0.00327 0.00109
Sn19 -0.00176 0.00428 0.03112
Sn20 0.00896 0.01180 0.00415
Pb1 -0.00081 0.00003 0.00131
Pb2 -0.00337 -0.00674 -0.05451
Pb3 0.00175 -0.00220 0.00327
Pb4 0.00302 0.00129 -0.00202

Pb2 moved by -0.00062 -0.00335 -0.01461
C1 0.00054 0.00097 -0.00861
C2 -0.00206 0.00125 0.00350
C3 -0.00133 0.00027 -0.00101
C4 0.00092 -0.00178 -0.00450
O1 0.00078 -0.00004 -0.00122
O2 0.00053 0.00127 0.00026
O3 0.00084 -0.00007 -0.00201
O4 -0.00046 0.00272 0.00114
O5 -0.00117 -0.00157 0.00137
O6 -0.00106 -0.00225 0.00213
O7 -0.00379 -0.00307 -0.00479
O8 0.00022 -0.00067 0.00015
O9 0.00015 0.00218 0.00400
O10 0.00049 0.00198 -0.00135
O11 -0.00061 -0.00013 -0.00128
O12 0.00068 -0.00043 0.00228
O13 0.00001 -0.00121 0.00393
O14 -0.00015 -0.00182 0.00253
O15 0.00028 -0.00032 -0.00204
O16 -0.00118 0.00155 0.00106
Sn1 -0.00036 -0.00109 -0.00137
Sn2 0.00066 -0.00020 0.00035
Sn3 0.00786 -0.00468 -0.00659
Sn4 -0.00071 -0.00226 0.00123
Sn5 0.00131 0.00046 -0.00417
Sn6 -0.00269 0.00792 -0.00409
Sn7 0.00011 -0.00178 -0.00133
Sn8 0.00847 0.00552 -0.00502
Sn9 -0.00023 -0.00063 0.00251
Sn10 0.00192 0.00040 -0.00276
Sn11 -0.00077 -0.00102 0.00316
Sn12 0.00151 -0.00009 -0.00321
Sn13 0.00098 0.00064 0.00001
Sn14 -0.00108 0.00292 0.00078
Sn15 0.00151 0.00167 0.00335
Sn16 -0.00093 0.00118 0.00078
Sn17 0.00516 -0.00425 -0.00210
Sn18 -0.00263 -0.00033 -0.00025
Sn19 -0.00137 -0.00169 -0.02881
Sn20 -0.01399 -0.00964 -0.00437
Pb1 -0.00052 0.00085 -0.00186
Pb2 0.00237 0.00388 0.05248
Pb3 0.00102 0.00002 -0.00329
Pb4 -0.00122 0.00338 0.00894

Pb3 moved by 0.01500 0.00002 -0.00016
C1 -0.00028 0.00205 -0.00069
C2 -0.00233 0.00122 0.00450
C3 0.00150 0.00200 0.00060
C4 0.00060 -0.00284 -0.00196
O1 0.00039 -0.00014 -0.00142
O2 -0.00001 -0.00077 -0.00128
O3 0.00085 -0.00025 -0.00280
O4 -0.00052 -0.00045 -0.00132
O5 -0.00086 -0.00113 0.00044
O6 -0.00062 -0.00082 0.00027
O7 -0.00015 -0.00110 -0.00223
O8 -0.00119 -0.00026 -0.00014
O9 0.00053 0.00299 0.00098
O10 -0.00006 0.00024 -0.00058
O11 -0.00008 0.00078 -0.00082
O12 0.00003 -0.00053 0.00064
O13 0.00084 0.00054 0.00192
O14 -0.00032 -0.00188 0.00066
O15 -0.00048 0.00024 -0.00326
O16 -0.00123 0.00044 -0.00028
Sn1 0.00093 0.00051 -0.00063
Sn2 0.00176 -0.00275 0.00390
Sn3 -0.00145 -0.00032 0.00060
Sn4 0.00118 0.00014 0.00019
Sn5 -0.00038 0.00028 -0.00237
Sn6 0.00061 -0.00005 -0.00034
Sn7 0.00412 0.00282 0.00226
Sn8 0.00170 0.00134 0.00013
Sn9 -0.00110 -0.00054 0.00094
Sn10 0.00177 0.00076 -0.00108
Sn11 -0.00081 -0.00013 0.00170
Sn12 0.00136 -0.00026 -0.00123
Sn13 0.00087 0.00043 0.00140
Sn14 -0.00036 0.00033 0.00085
Sn15 0.00046 0.00009 0.00107
Sn16 -0.00272 0.00041 -0.00068
Sn17 0.00556 0.00017 -0.00088
Sn18 0.01116 0.00965 -0.00960
Sn19 0.00692 -0.01102 0.00822
Sn20 -0.00448 0.00181 -0.00012
Pb1 0.00762 0.00035 -0.00039
Pb2 -0.00056 -0.00115 0.00006
Pb3 -0.03223 -0.00429 0.00003
Pb4 0.00147 0.00111 0.00264

Pb3 moved by -0.01500 -0.00002 0.00016
C1 -0.00049 0.00252 -0.00027
C2 -0.00270 0.00025 0.00497
C3 0.00181 0.00031 0.00042
C4 0.00075 -0.00145 -0.00276
O1 0.00122 0.00059 -0.00154
O2 0.00016 -0.00161 -0.00115
O3 0.00124 -0.00006 -0.00276
O4 -0.00084 0.00041 -0.00087
O5 -0.00062 -0.00113 0.00040
O6 -0.00038 -0.00101 0.00014
O7 0.00000 -0.00224 -0.00376
O8 0.00116 -0.00227 0.00023
O9 0.00008 0.00144 0.00131
O10 -0.00038 0.00142 -0.00079
O11 -0.00006 0.00019 -0.00088
O12 -0.00012 -0.00056 0.00051
O13 -0.00019 -0.00084 0.00307
O14 -0.00064 -0.00096 0.00023
O15 0.00035 0.00010 -0.00086
O16 -0.00071 0.00048 0.00038
Sn1 -0.00123 -0.00163 0.00118
Sn2 -0.00099 0.00137 -0.00136
Sn3 -0.00004 0.00026 0.00081
Sn4 -0.00022 0.00033 0.00050
Sn5 0.00157 0.00076 -0.00301
Sn6 0.00096 0.00013 -0.00101
Sn7 -0.00250 -0.00405 -0.00349
Sn8 0.00059 -0.00038 -0.00115
Sn9 0.00020 -0.00002 0.00181
Sn10 0.00091 0.00018 -0.00145
Sn11 -0.00170 -0.00032 0.00154
Sn12 0.00139 0.00126 0.00009
Sn13 0.00092 0.00163 0.00104
Sn14 -0.00090 0.00003 0.00078
Sn15 0.00080 0.00000 0.00058
Sn16 0.00075 0.00185 0.00136
Sn17 -0.00224 -0.00229 -0.00047
Sn18 -0.01290 -0.01271 0.00998
Sn19 -0.01015 0.01362 -0.00782
Sn20 -0.00084 0.00014 -0.00018
Pb1 -0.00928 0.00061 -0.00014
Pb2 -0.00007 -0.00128 -0.00061
Pb3 0.03499 0.00142 0.00071
Pb4 0.00036 0.00353 0.00417

Pb3 moved by 0.00027 0.01500 -0.00008
C1 -0.00033 0.00317 -0.00041
C2 -0.00276 -0.00074 0.00563
C3 0.00233 -0.00029 0.00076
C4 0.00099 -0.00063 -0.00327
O1 0.00096 0.00119 -0.00146
O2 0.00004 -0.00166 -0.00127
O3 0.00113 0.00005 -0.00300
O4 -0.00095 0.00049 -0.00106
O5 0.00016 -0.00054 -0.00033
O6 -0.00069 -0.00132 0.00073
O7 0.00002 -0.00168 -0.00311
O8 -0.00001 -0.00269 0.00011
O9 -0.00003 0.00094 0.00087
O10 -0.00036 0.00164 -0.00064
O11 -0.00004 0.00017 -0.00083
O12 -0.00029 -0.00058 0.00060
O13 0.00024 -0.00108 0.00334
O14 -0.00072 -0.00042 -0.00066
O15 0.00020 0.00003 -0.00108
O16 -0.00030 -0.00189 -0.00002
Sn1 0.00127 0.00140 -0.00127
Sn2 -0.00072 0.00051 -0.00041
Sn3 -0.00051 0.00014 0.00122
Sn4 0.00021 0.00046 0.00018
Sn5 0.00148 -0.00157 -0.00373
Sn6 0.00039 0.00045 0.00468
Sn7 0.00692 0.00539 0.00447
Sn8 0.00028 0.00179 0.00020
Sn9 -0.00061 -0.00166 0.00154
Sn10 0.00047 0.00316 -0.00272
Sn11 -0.00108 -0.00053 0.00165
Sn12 -0.00033 0.00300 0.00235
Sn13 0.00061 0.00175 0.00144
Sn14 -0.00090 -0.00014 0.00048
Sn15 0.00071 0.00032 0.00054
Sn16 -0.00346 0.00338 0.00175
Sn17 0.00210 0.00279 -0.00040
Sn18 0.01324 0.00766 -0.00866
Sn19 -0.01446 0.02586 -0.01255
Sn20 -0.00306 0.00037 0.00050
Pb1 -0.00103 -0.00365 -0.00184
Pb2 0.00011 -0.00139 -0.00141
Pb3 -0.00165 -0.04492 0.01313
Pb4 0.00045 0.00123 0.00381

Pb3 moved by -0.00027 -0.01500 0.00008
C1 -0.00043 0.00140 -0.00055
C2 -0.00227 0.00219 0.00385
C3 0.00100 0.00256 0.00027
C4 0.00036 -0.00364 -0.00145
O1 0.00066 -0.00073 -0.00150
O2 0.00011 -0.00073 -0.00117
O3 0.00097 -0.00036 -0.00256
O4 -0.00042 -0.00051 -0.00112
O5 -0.00162 -0.00171 0.00117
O6 -0.00031 -0.00050 -0.00034
O7 -0.00017 -0.00167 -0.00289
O8 0.00001 0.00015 -0.00003
O9 0.00063 0.00345 0.00142
O10 -0.00008 0.00004 -0.00074
O11 -0.00010 0.00078 -0.00089
O12 0.00021 -0.00052 0.00055
O13 0.00040 0.00077 0.00165
O14 -0.00024 -0.00240 0.00152
O15 -0.00033 0.00031 -0.00305
O16 -0.00161 0.00280 0.00011
Sn1 -0.00160 -0.00251 0.00185
Sn2 0.00149 -0.00187 0.00294
Sn3 -0.00098 -0.00019 0.00021
Sn4 0.00075 0.00000 0.00051
Sn5 -0.00025 0.00261 -0.00165
Sn6 0.00119 -0.00037 -0.00610
Sn7 -0.00551 -0.00654 -0.00577
Sn8 0.00200 -0.00090 -0.00117
Sn9 -0.00028 0.00109 0.00124
Sn10 0.00220 -0.00220 0.00020
Sn11 -0.00143 0.00008 0.00162
Sn12 0.00301 -0.00196 -0.00341
Sn13 0.00117 0.00031 0.00100
Sn14 -0.00037 0.00050 0.00115
Sn15 0.00055 -0.00023 0.00112
Sn16 0.00155 -0.00109 -0.00110
Sn17 0.00120 -0.00491 -0.00097
Sn18 -0.01502 -0.01106 0.00916
Sn19 0.01058 -0.02260 0.01250
Sn20 -0.00226 0.00162 -0.00081
Pb1 -0.00027 0.00454 0.00128
Pb2 -0.00076 -0.00104 0.00085
Pb3 0.00488 0.04159 -0.01205
Pb4 0.00139 0.00345 0.00305

Pb3 moved by 0.00062 0.00335 0.01461
C1 -0.00057 0.00154 -0.00011
C2 -0.00299 0.00187 0.00550
C3 0.00278 0.00148 0.00126
C4 0.00071 -0.00236 -0.00161
O1 0.00029 -0.00040 -0.00245
O2 0.00028 -0.00081 -0.00130
O3 0.00126 -0.00091 -0.00351
O4 -0.00113 -0.00082 -0.00173
O5 0.00024 -0.00108 0.00066
O6 -0.00038 -0.00074 -0.00035
O7 0.00036 -0.00200 -0.00437
O8 -0.00074 0.00125 0.00015
O9 0.00025 0.00247 -0.00034
O10 -0.00008 0.00057 -0.00146
O11 -0.00001 0.00063 -0.00125
O12 -0.00002 -0.00029 0.00043
O13 0.00084 0.00116 0.00155
O14 -0.00070 -0.00130 -0.00066
O15 -0.00112 0.00036 -0.00412
O16 0.00082 -0.00086 0.00040
Sn1 -0.00010 -0.00126 0.00031
Sn2 0.00308 -0.00436 0.00470
Sn3 -0.00052 -0.00005 0.00257
Sn4 -0.00001 0.00071 0.00159
Sn5 0.00007 0.00106 -0.00432
Sn6 0.00112 0.00268 0.02557
Sn7 0.00990 0.00895 0.00472
Sn8 0.00210 -0.00066 -0.00011
Sn9 -0.00085 -0.00055 0.00256
Sn10 0.00111 0.00035 -0.00260
Sn11 -0.00195 -0.00069 0.00296
Sn12 -0.00052 0.00402 0.00054
Sn13 -0.00052 -0.00006 -0.00024
Sn14 0.00012 0.00030 0.00223
Sn15 0.00018 0.00027 0.00310
Sn16 -0.00431 0.00379 0.00191
Sn17 0.00175 -0.00187 -0.00194
Sn18 -0.01219 -0.01000 0.00925
Sn19 0.00349 -0.00795 0.00575
Sn20 -0.00135 0.00232 0.00056
Pb1 0.00024 0.00104 -0.00197
Pb2 -0.00041 -0.00155 0.00282
Pb3 -0.00149 0.00132 -0.05192
Pb4 0.00098 0.00244 0.00517

Pb3 moved by -0.00062 -0.00335 -0.01461
C1 -0.00021 0.00303 -0.00082
C2 -0.00205 -0.00040 0.00400
C3 0.00059 0.00080 -0.00021
C4 0.00064 -0.00191 -0.00308
O1 0.00132 0.00085 -0.00054
O2 -0.00013 -0.00158 -0.00114
O3 0.00084 0.00059 -0.00207
O4 -0.00024 0.00077 -0.00049
O5 -0.00169 -0.00116 0.00018
O6 -0.00062 -0.00107 0.00073
O7 -0.00049 -0.00136 -0.00165
O8 0.00069 -0.00373 -0.00006
O9 0.00035 0.00193 0.00257
O10 -0.00037 0.00111 0.00006
O11 -0.00013 0.00031 -0.00050
O12 -0.00006 -0.00079 0.00069
O13 -0.00017 -0.00143 0.00342
O14 -0.00027 -0.00151 0.00149
O15 0.00098 -0.00001 -0.00010
O16 -0.00269 0.00171 -0.00030
Sn1 -0.00018 0.00017 0.00022
Sn2 -0.00225 0.00290 -0.00208
Sn3 -0.00099 0.00001 -0.00109
Sn4 0.00097 -0.00023 -0.00087
Sn5 0.00115 -0.00003 -0.00102
Sn6 0.00045 -0.00288 -0.02860
Sn7 -0.00845 -0.01018 -0.00582
Sn8 0.00017 0.00153 -0.00086
Sn9 -0.00004 -0.00002 0.00016
Sn10 0.00152 0.00061 0.00007
Sn11 -0.00057 0.00026 0.00030
Sn12 0.00318 -0.00293 -0.00163
Sn13 0.00227 0.00210 0.00267
Sn14 -0.00137 0.00006 -0.00055
Sn15 0.00107 -0.00019 -0.00138
Sn16 0.00240 -0.00154 -0.00121
Sn17 0.00151 -0.00022 0.00059
Sn18 0.01011 0.00650 -0.00832
Sn19 -0.00669 0.01031 -0.00507
Sn20 -0.00393 -0.00040 -0.00084
Pb1 -0.00155 -0.00014 0.00143
Pb2 -0.00023 -0.00090 -0.00342
Pb3 0.00435 -0.00314 0.05338
Pb4 0.00084 0.00221 0.00165

Pb4 moved by 0.01500 0.00002 -0.00016
C1 0.00368 -0.00543 -0.01832
C2 -0.00206 0.00135 0.00408
C3 0.00214 0.00089 0.00078
C4 0.00089 -0.00182 -0.00067
O1 0.00100 -0.00018 -0.00050
O2 0.00048 0.00530 0.00239
O3 0.00137 -0.00031 -0.00204
O4 -0.00079 -0.00002 -0.00162
O5 -0.00130 -0.00173 0.00078
O6 -0.00358 -0.00433 0.00873
O7 0.00588 -0.00123 -0.00180
O8 0.00053 -0.00102 0.00027
O9 0.00005 0.00197 0.00057
O10 -0.00086 0.00119 -0.00142
O11 -0.00025 0.00005 -0.00119
O12 0.00299 0.00348 0.00364
O13 0.00044 0.00025 0.00173
O14 -0.00109 -0.00115 0.00042
O15 0.00209 -0.00039 -0.00224
O16 -0.00104 0.00111 0.00070
Sn1 0.00050 -0.00068 -0.00205
Sn2 -0.00029 -0.00076 0.00104
Sn3 0.00378 0.00459 0.00478
Sn4 -0.00182 -0.00556 -0.00151
Sn5 0.00048 0.00058 -0.00178
Sn6 -0.00167 0.00055 -0.00110
Sn7 0.00421 -0.00109 -0.00008
Sn8 0.00976 -0.00816 0.00828
Sn9 -0.00208 -0.00042 0.00141
Sn10 0.00176 0.00065 -0.00165
Sn11 -0.00077 -0.00109 0.00106
Sn12 0.00227 0.00036 -0.00097
Sn13 0.00010 0.00080 -0.00003
Sn14 -0.00146 0.00588 -0.00204
Sn15 0.00057 -0.00267 0.00502
Sn16 -0.00352 0.00020 0.00108
Sn17 0.00734 0.00623 0.00304
Sn18 -0.00225 -0.00221 -0.00001
Sn19 -0.00118 0.00007 0.00008
Sn20 0.00108 -0.00588 -0.00465
Pb1 -0.00039 0.00079 -0.00016
Pb2 0.00860 -0.00271 0.00195
Pb3 0.00197 -0.00159 0.00011
Pb4 -0.03757 0.01410 -0.00621

Pb4 moved by -0.01500 -0.00002 0.00016
C1 -0.00440 0.00994 0.01727
C2 -0.00298 0.00014 0.00540
C3 0.00119 0.00144 0.00026
C4 0.00046 -0.00250 -0.00406
O1 0.00061 0.00061 -0.00246
O2 -0.00032 -0.00764 -0.00480
O3 0.00074 -0.00001 -0.00354
O4 -0.00060 -0.00006 -0.00057
O5 -0.00018 -0.00052 0.00006
O6 0.00255 0.00250 -0.00830
O7 -0.00605 -0.00225 -0.00428
O8 -0.00057 -0.00150 -0.00018
O9 0.00054 0.00246 0.00171
O10 0.00042 0.00044 0.00007
O11 0.00009 0.00094 -0.00053
O12 -0.00281 -0.00446 -0.00280
O13 0.00022 -0.00054 0.00327
O14 0.00013 -0.00170 0.00046
O15 -0.00224 0.00074 -0.00188
O16 -0.00089 -0.00020 -0.00061
Sn1 -0.00080 -0.00041 0.00258
Sn2 0.00107 -0.00063 0.00149
Sn3 -0.00515 -0.00472 -0.00342
Sn4 0.00261 0.00606 0.00222
Sn5 0.00069 0.00047 -0.00361
Sn6 0.00322 -0.00053 -0.00033
Sn7 -0.00259 0.00011 -0.00099
Sn8 -0.00732 0.00861 -0.00884
Sn9 0.00116 -0.00012 0.00138
Sn10 0.00091 0.00031 -0.00090
Sn11 -0.00170 0.00065 0.00216
Sn12 0.00045 0.00063 -0.00015
Sn13 0.00169 0.00125 0.00250
Sn14 0.00021 -0.00549 0.00366
Sn15 0.00071 0.00278 -0.00344
Sn16 0.00157 0.00211 -0.00036
Sn17 -0.00392 -0.00819 -0.00430
Sn18 0.00009 -0.00145 0.00072
Sn19 -0.00202 0.00229 0.00054
Sn20 -0.00644 0.00802 0.00457
Pb1 -0.00096 0.00011 -0.00037
Pb2 -0.00947 0.00033 -0.00244
Pb3 0.00085 -0.00062 -0.00017
Pb4 0.03924 -0.00938 0.01293

Pb4 moved by 0.00027 0.01500 -0.00008
C1 -0.00082 -0.00292 -0.00531
C2 -0.00432 0.00250 0.00722
C3 0.00323 0.00377 0.00143
C4 0.00041 -0.00488 -0.00134
O1 0.00130 -0.00138 -0.00154
O2 0.00126 0.00285 -0.00056
O3 0.00215 -0.00232 -0.00650
O4 -0.00254 -0.00274 -0.00168
O5 -0.00001 -0.00072 -0.00083
O6 -0.00071 -0.00060 0.00084
O7 -0.00073 -0.00012 0.00079
O8 0.00033 -0.00141 -0.00007
O9 -0.00054 0.00418 -0.00059
O10 -0.00065 -0.00153 -0.00026
O11 -0.00043 0.00292 -0.00055
O12 0.00310 0.00284 0.00016
O13 0.00074 0.00090 0.00129
O14 -0.00015 -0.00231 -0.00079
O15 -0.00095 0.00008 -0.00074
O16 -0.00130 0.00089 -0.00074
Sn1 -0.00040 -0.00083 0.00102
Sn2 -0.00007 -0.00046 0.00127
Sn3 0.01665 0.00460 0.00661
Sn4 -0.01489 0.00978 0.00846
Sn5 0.00061 0.00178 -0.00346
Sn6 0.00050 0.00233 -0.00257
Sn7 0.00180 0.00351 0.00043
Sn8 -0.00832 0.00893 -0.00905
Sn9 -0.00024 -0.00206 0.00132
Sn10 0.00157 -0.00089 -0.00177
Sn11 -0.00151 0.00423 0.00090
Sn12 0.00151 0.00015 0.00108
Sn13 0.00110 0.00053 0.00285
Sn14 0.00030 0.00232 -0.00028
Sn15 -0.00239 0.00272 -0.00520
Sn16 -0.00200 -0.00014 -0.00024
Sn17 0.00724 0.00555 0.00261
Sn18 -0.00021 -0.00223 -0.00485
Sn19 -0.00231 0.00135 -0.00025
Sn20 -0.01102 0.00672 0.00426
Pb1 0.00045 -0.00004 -0.00106
Pb2 0.00014 -0.00503 -0.00045
Pb3 0.00021 -0.00221 0.00040
Pb4 0.01192 -0.04059 0.00763

Pb4 moved by -0.00027 -0.01500 0.00008
C1 0.00002 0.00760 0.00452
C2 -0.00070 -0.00103 0.00224
C3 0.00009 -0.00145 -0.00040
C4 0.00094 0.00063 -0.00337
O1 0.00032 0.00183 -0.00142
O2 -0.00112 -0.00530 -0.00190
O3 -0.00006 0.00202 0.00093
O4 0.00117 0.00268 -0.00051
O5 -0.00147 -0.00153 0.00167
O6 -0.00027 -0.00119 -0.00053
O7 0.00052 -0.00391 -0.00750
O8 -0.00037 -0.00111 0.00017
O9 0.00115 0.00022 0.00287
O10 0.00021 0.00318 -0.00110
O11 0.00030 -0.00195 -0.00115
O12 -0.00310 -0.00398 0.00086
O13 -0.00008 -0.00120 0.00370
O14 -0.00081 -0.00053 0.00168
O15 0.00079 0.00027 -0.00339
O16 -0.00063 0.00000 0.00084
Sn1 0.00010 -0.00025 -0.00047
Sn2 0.00086 -0.00094 0.00126
Sn3 -0.01822 -0.00464 -0.00524
Sn4 0.01594 -0.00937 -0.00790
Sn5 0.00059 -0.00076 -0.00192
Sn6 0.00107 -0.00227 0.00110
Sn7 -0.00016 -0.00447 -0.00147
Sn8 0.01098 -0.00826 0.00850
Sn9 -0.00067 0.00149 0.00146
Sn10 0.00110 0.00185 -0.00079
Sn11 -0.00096 -0.00469 0.00236
Sn12 0.00120 0.00086 -0.00221
Sn13 0.00069 0.00154 -0.00039
Sn14 -0.00153 -0.00201 0.00191
Sn15 0.00357 -0.00259 0.00670
Sn16 0.00004 0.00248 0.00093
Sn17 -0.00372 -0.00740 -0.00374
Sn18 -0.00191 -0.00142 0.00564
Sn19 -0.00087 0.00101 0.00082
Sn20 0.00554 -0.00465 -0.00431
Pb1 -0.00180 0.00090 0.00054
Pb2 -0.00083 0.00257 -0.00014
Pb3 0.00259 -0.00001 -0.00043
Pb4 -0.01047 0.04579 -0.00055

Pb4 moved by 0.00062 0.00335 0.01461
C1 -0.00662 0.00599 0.02191
C2 -0.00521 0.00142 0.00983
C3 0.00350 0.00180 0.00162
C4 0.00057 -0.00274 0.00496
O1 0.00120 -0.00076 -0.00326
O2 0.00128 -0.00645 -0.00619
O3 0.00279 -0.00228 -0.00808
O4 -0.00376 -0.00221 -0.00146
O5 0.00067 0.00010 -0.00260
O6 0.00263 0.00529 -0.01155
O7 -0.00236 -0.01015 0.00299
O8 0.00009 -0.00222 -0.00133
O9 -0.00125 0.00229 -0.00152
O10 -0.00041 -0.00037 -0.00042
O11 -0.00059 0.00163 -0.00203
O12 0.00443 -0.00155 -0.00689
O13 0.00113 0.00176 -0.00152
O14 -0.00035 -0.00108 -0.00231
O15 -0.00186 0.00191 -0.00311
O16 -0.00110 0.00038 -0.00223
Sn1 -0.00124 -0.00089 0.00657
Sn2 0.00044 -0.00147 0.00495
Sn3 0.02502 0.00895 0.00466
Sn4 -0.01987 0.01901 0.00540
Sn5 0.00149 0.00085 -0.00151
Sn6 -0.00011 -0.00117 0.00027
Sn7 0.00156 0.00232 0.00046
Sn8 0.01011 -0.00999 0.00782
Sn9 -0.00003 -0.00162 -0.00003
Sn10 0.00093 -0.00036 0.00045
Sn11 -0.00245 0.00232 -0.00121
Sn12 0.00099 0.00039 0.00440
Sn13 0.00213 0.00115 0.00625
Sn14 -0.00031 -0.00742 0.00262
Sn15 0.00291 -0.00538 -0.00529
Sn16 -0.00106 -0.00162 -0.00012
Sn17 0.00601 0.00448 0.00191
Sn18 -0.00088 -0.00495 0.01610
Sn19 -0.00250 0.00115 0.00028
Sn20 -0.01030 0.00804 0.00313
Pb1 0.00029 0.00044 0.00121
Pb2 -0.00052 -0.00350 -0.00539
Pb3 0.00043 -0.00097 0.00179
Pb4 -0.00782 -0.00254 -0.04164

Pb4 moved by -0.00062 -0.00335 -0.01461
C1 0.00599 -0.00138 -0.02313
C2 0.00021 0.00005 -0.00042
C3 -0.00019 0.00046 -0.00060
C4 0.00077 -0.00153 -0.00980
O1 0.00041 0.00122 0.00031
O2 -0.00117 0.00411 0.00381
O3 -0.00071 0.00199 0.00257
O4 0.00242 0.00219 -0.00072
O5 -0.00216 -0.00237 0.00347
O6 -0.00366 -0.00718 0.01205
O7 0.00207 0.00605 -0.00999
O8 -0.00013 -0.00028 0.00145
O9 0.00186 0.00212 0.00383
O10 -0.00004 0.00206 -0.00097
O11 0.00045 -0.00070 0.00030
O12 -0.00448 0.00046 0.00800
O13 -0.00048 -0.00208 0.00656
O14 -0.00062 -0.00175 0.00322
O15 0.00175 -0.00160 -0.00104
O16 -0.00081 0.00053 0.00237
Sn1 0.00095 -0.00021 -0.00609
Sn2 0.00035 0.00008 -0.00245
Sn3 -0.02687 -0.00917 -0.00329
Sn4 0.02112 -0.01886 -0.00475
Sn5 -0.00028 0.00019 -0.00377
Sn6 0.00165 0.00120 -0.00175
Sn7 0.00009 -0.00329 -0.00153
Sn8 -0.00763 0.01069 -0.00880
Sn9 -0.00086 0.00106 0.00276
Sn10 0.00173 0.00132 -0.00298
Sn11 -0.00004 -0.00273 0.00444
Sn12 0.00173 0.00061 -0.00558
Sn13 -0.00036 0.00091 -0.00388
Sn14 -0.00095 0.00786 -0.00101
Sn15 -0.00168 0.00554 0.00706
Sn16 -0.00087 0.00393 0.00083
Sn17 -0.00254 -0.00633 -0.00312
Sn18 -0.00130 0.00121 -0.01454
Sn19 -0.00070 0.00121 0.00031
Sn20 0.00479 -0.00586 -0.00318
Pb1 -0.00166 0.00045 -0.00172
Pb2 -0.00017 0.00101 0.00483
Pb3 0.00237 -0.00123 -0.00182
Pb4 0.00969 0.00804 0.04864
```

### The stretched cell

Its vectors, as rows in Å, are:

```
 7.5573   0.0020  -0.0820
 0.1562   9.0911  -0.0602
 0.5747   3.1162  13.7593
```

It returned this stress in GPa, positive in tension:

```
 0.2469   0.0035  -0.0027
 0.0035   0.2574  -0.0008
-0.0027  -0.0008   0.2536
```

So its pressure is -0.2532 GPa from the relaxed cell's 0.0006, at a volume +1.20% from it. The largest force left on an atom is 5.8 meV/Å. Its displaced cells returned these forces in eV/Å, with the shifts in Å:

```
at rest
C1 -0.00044 0.00186 -0.00001
C2 -0.00267 0.00055 0.00494
C3 0.00187 0.00088 0.00056
C4 0.00062 -0.00225 -0.00174
O1 0.00084 0.00038 -0.00163
O2 0.00007 -0.00095 -0.00104
O3 0.00096 -0.00032 -0.00296
O4 -0.00088 -0.00003 -0.00114
O5 -0.00060 -0.00128 0.00002
O6 -0.00031 -0.00084 0.00011
O7 -0.00068 -0.00073 -0.00177
O8 0.00029 -0.00085 0.00007
O9 0.00015 0.00215 0.00110
O10 -0.00030 0.00101 -0.00087
O11 -0.00005 0.00017 -0.00151
O12 -0.00028 -0.00024 0.00034
O13 0.00026 0.00004 0.00241
O14 -0.00044 -0.00128 0.00035
O15 -0.00008 0.00013 -0.00145
O16 -0.00054 0.00064 0.00015
Sn1 -0.00021 -0.00078 0.00021
Sn2 0.00014 -0.00056 0.00101
Sn3 -0.00093 -0.00050 0.00034
Sn4 0.00099 0.00007 0.00060
Sn5 -0.00047 -0.00120 -0.00084
Sn6 -0.00143 -0.00213 0.00051
Sn7 0.00022 -0.00185 -0.00112
Sn8 0.00272 0.00282 -0.00151
Sn9 -0.00217 -0.00114 0.00153
Sn10 0.00243 0.00223 -0.00289
Sn11 -0.00093 0.00070 0.00050
Sn12 0.00134 0.00066 -0.00057
Sn13 0.00055 0.00099 0.00041
Sn14 -0.00053 0.00040 0.00105
Sn15 0.00042 -0.00008 0.00141
Sn16 -0.00324 -0.00168 0.00036
Sn17 0.00487 0.00113 -0.00097
Sn18 0.00080 -0.00190 0.00114
Sn19 -0.00059 -0.00021 -0.00095
Sn20 -0.00238 0.00051 0.00169
Pb1 -0.00097 0.00113 -0.00043
Pb2 -0.00544 -0.00170 0.00123
Pb3 0.00401 0.00202 -0.00024
Pb4 0.00302 0.00205 0.00157

C1 moved by 0.01500 0.00000 -0.00016
C1 -0.41399 -0.07124 0.17929
C2 -0.00292 0.00432 0.00607
C3 0.00153 0.00309 0.00037
C4 0.00642 -0.00588 -0.00613
O1 0.00186 -0.00550 -0.00349
O2 0.11653 0.03657 0.00744
O3 0.00109 -0.00135 -0.00460
O4 -0.00146 -0.00075 -0.00135
O5 -0.00060 -0.00228 0.00032
O6 0.13721 0.05079 -0.06864
O7 -0.00485 -0.00285 -0.00063
O8 0.00606 0.00177 0.00355
O9 -0.00013 0.00461 0.00092
O10 -0.00054 -0.00083 -0.00158
O11 -0.00491 0.00118 -0.00129
O12 0.15142 -0.02702 -0.11620
O13 -0.00108 -0.00020 0.00378
O14 0.00055 -0.00253 0.00045
O15 0.00253 0.00243 -0.00344
O16 0.00082 0.00515 0.00017
Sn1 0.00426 -0.00232 -0.02224
Sn2 -0.00052 0.00035 0.00239
Sn3 0.00262 -0.00258 0.00251
Sn4 0.00391 0.01286 -0.00071
Sn5 -0.00036 -0.00139 -0.00053
Sn6 -0.00135 -0.00242 0.00077
Sn7 0.00030 -0.00192 -0.00100
Sn8 0.00285 0.00283 -0.00141
Sn9 -0.00224 -0.00112 0.00186
Sn10 0.00257 0.00212 -0.00306
Sn11 -0.00097 0.00060 0.00063
Sn12 0.00114 -0.00058 -0.00047
Sn13 0.00054 0.00040 0.00413
Sn14 -0.01582 0.00091 0.02278
Sn15 0.00467 0.00093 0.00307
Sn16 -0.00332 -0.00171 0.00040
Sn17 0.00485 0.00106 -0.00111
Sn18 0.00079 -0.00172 0.00143
Sn19 -0.00047 -0.00014 -0.00039
Sn20 -0.00247 0.00059 0.00210
Pb1 -0.00107 0.00124 -0.00118
Pb2 -0.00654 -0.00109 0.00024
Pb3 0.00411 0.00204 -0.00042
Pb4 0.00698 0.00156 -0.00487

C1 moved by -0.01500 0.00000 0.00016
C1 0.40875 0.06705 -0.17729
C2 -0.00247 -0.00323 0.00386
C3 0.00217 -0.00129 0.00073
C4 -0.00510 0.00126 0.00243
O1 -0.00021 0.00635 0.00016
O2 -0.11538 -0.03524 -0.00827
O3 0.00080 0.00066 -0.00137
O4 -0.00028 0.00068 -0.00093
O5 -0.00057 -0.00025 -0.00031
O6 -0.13739 -0.04803 0.06437
O7 0.00345 0.00147 -0.00297
O8 -0.00556 -0.00345 -0.00339
O9 0.00043 -0.00024 0.00130
O10 -0.00002 0.00280 -0.00016
O11 0.00476 -0.00080 -0.00169
O12 -0.14941 0.02674 0.11814
O13 0.00158 0.00026 0.00112
O14 -0.00140 -0.00006 0.00027
O15 -0.00270 -0.00231 0.00052
O16 -0.00187 -0.00390 0.00011
Sn1 -0.00474 0.00092 0.02281
Sn2 0.00083 -0.00144 -0.00047
Sn3 -0.00450 0.00150 -0.00178
Sn4 -0.00163 -0.01270 0.00180
Sn5 -0.00058 -0.00101 -0.00114
Sn6 -0.00149 -0.00184 0.00024
Sn7 0.00014 -0.00179 -0.00124
Sn8 0.00258 0.00280 -0.00162
Sn9 -0.00210 -0.00117 0.00120
Sn10 0.00229 0.00234 -0.00272
Sn11 -0.00089 0.00079 0.00036
Sn12 0.00147 0.00188 -0.00070
Sn13 0.00064 0.00154 -0.00323
Sn14 0.01496 -0.00021 -0.02066
Sn15 -0.00387 -0.00097 -0.00012
Sn16 -0.00317 -0.00166 0.00032
Sn17 0.00489 0.00119 -0.00084
Sn18 0.00080 -0.00206 0.00085
Sn19 -0.00072 -0.00028 -0.00150
Sn20 -0.00229 0.00042 0.00127
Pb1 -0.00087 0.00102 0.00033
Pb2 -0.00439 -0.00229 0.00217
Pb3 0.00392 0.00199 -0.00007
Pb4 -0.00088 0.00256 0.00809

C1 moved by 0.00026 0.01500 -0.00010
C1 -0.08053 -1.00003 -0.12874
C2 -0.00733 0.01567 0.01026
C3 0.00094 0.01185 -0.00046
C4 0.00070 -0.01901 -0.00204
O1 0.00315 -0.01144 -0.00016
O2 0.03187 0.45998 0.13733
O3 0.00239 -0.01170 -0.01108
O4 -0.00183 -0.00546 -0.00309
O5 -0.00079 -0.00431 -0.00064
O6 0.06492 0.22652 -0.10094
O7 -0.01285 0.00181 0.00836
O8 0.00929 0.00599 0.00576
O9 0.00463 0.00877 0.00047
O10 -0.00147 -0.00769 -0.00112
O11 -0.00404 0.00630 -0.00031
O12 -0.02910 0.17430 0.12290
O13 -0.00065 0.00446 0.00077
O14 0.00309 -0.00681 0.00124
O15 0.01100 -0.00327 -0.00204
O16 0.00272 0.01249 -0.01015
Sn1 0.00270 -0.01210 -0.04290
Sn2 -0.00377 0.00140 -0.00418
Sn3 -0.00103 0.00167 0.00142
Sn4 0.02130 0.06545 -0.03857
Sn5 0.00064 0.00000 -0.00249
Sn6 -0.00141 -0.00160 0.00112
Sn7 -0.00039 -0.00206 -0.00091
Sn8 0.00278 0.00178 -0.00203
Sn9 -0.00228 -0.00096 0.00129
Sn10 0.00270 0.00175 -0.00290
Sn11 -0.00064 0.00088 -0.00154
Sn12 -0.00187 0.00348 0.00608
Sn13 0.00882 -0.00440 0.02743
Sn14 -0.01694 0.08871 0.01678
Sn15 -0.00113 0.00165 0.00753
Sn16 -0.00286 -0.00241 0.00035
Sn17 0.00463 0.00130 0.00005
Sn18 0.00086 -0.00166 0.00082
Sn19 -0.00079 -0.00036 -0.00141
Sn20 -0.00199 0.00060 0.00120
Pb1 -0.00148 0.00137 -0.00148
Pb2 -0.00378 -0.00316 0.00231
Pb3 0.00369 0.00280 -0.00112
Pb4 -0.00391 -0.00255 0.00677

C1 moved by -0.00026 -0.01500 0.00010
C1 0.07746 1.04606 0.16714
C2 0.00199 -0.01461 -0.00044
C3 0.00284 -0.01016 0.00160
C4 0.00057 0.01463 -0.00144
O1 -0.00151 0.01230 -0.00310
O2 -0.03880 -0.52117 -0.16396
O3 -0.00052 0.01095 0.00519
O4 0.00009 0.00543 0.00080
O5 -0.00041 0.00175 0.00071
O6 -0.05490 -0.21054 0.08351
O7 0.01161 -0.00331 -0.01199
O8 -0.00876 -0.00767 -0.00564
O9 -0.00437 -0.00452 0.00173
O10 0.00091 0.00977 -0.00062
O11 0.00395 -0.00598 -0.00273
O12 0.02787 -0.17609 -0.11908
O13 0.00119 -0.00441 0.00406
O14 -0.00401 0.00425 -0.00055
O15 -0.01109 0.00364 -0.00087
O16 -0.00383 -0.01125 0.01075
Sn1 -0.00299 0.01087 0.04310
Sn2 0.00403 -0.00254 0.00614
Sn3 -0.00089 -0.00267 -0.00071
Sn4 -0.01986 -0.06689 0.04052
Sn5 -0.00159 -0.00241 0.00083
Sn6 -0.00145 -0.00267 -0.00012
Sn7 0.00083 -0.00165 -0.00134
Sn8 0.00266 0.00386 -0.00098
Sn9 -0.00205 -0.00133 0.00178
Sn10 0.00215 0.00272 -0.00286
Sn11 -0.00120 0.00053 0.00248
Sn12 0.00461 -0.00223 -0.00729
Sn13 -0.00785 0.00639 -0.02658
Sn14 0.01549 -0.08611 -0.01455
Sn15 0.00195 -0.00185 -0.00465
Sn16 -0.00364 -0.00095 0.00038
Sn17 0.00512 0.00095 -0.00200
Sn18 0.00073 -0.00213 0.00147
Sn19 -0.00039 -0.00005 -0.00047
Sn20 -0.00278 0.00041 0.00217
Pb1 -0.00045 0.00088 0.00064
Pb2 -0.00715 -0.00021 0.00008
Pb3 0.00433 0.00122 0.00064
Pb4 0.01008 0.00673 -0.00380

C1 moved by 0.00061 0.00331 0.01462
C1 0.14023 -0.38607 -0.98082
C2 -0.00358 0.00507 0.00604
C3 0.00154 0.00079 -0.00020
C4 -0.00365 -0.00507 -0.00492
O1 0.00180 0.00122 0.00670
O2 0.01911 0.21566 0.21423
O3 0.00169 -0.00362 -0.00392
O4 0.00031 0.00050 0.00023
O5 -0.00123 -0.00298 -0.00073
O6 -0.04898 -0.02805 0.19707
O7 -0.00445 0.00561 0.00349
O8 -0.00467 0.00044 -0.00679
O9 0.00280 0.00310 0.00234
O10 0.00093 0.00323 0.00106
O11 0.00222 0.00166 0.00267
O12 -0.11609 0.15727 0.57232
O13 0.00139 0.00071 0.00261
O14 0.00040 -0.00212 0.00095
O15 0.00106 -0.00304 0.00819
O16 0.00021 -0.00321 -0.00861
Sn1 -0.00812 -0.01105 0.02992
Sn2 0.00355 -0.00622 -0.00009
Sn3 -0.00185 0.00019 -0.00352
Sn4 0.01261 0.01452 -0.02881
Sn5 0.00000 -0.00011 -0.00210
Sn6 -0.00158 -0.00104 0.00024
Sn7 -0.00024 -0.00189 -0.00097
Sn8 0.00220 0.00199 -0.00302
Sn9 -0.00209 -0.00099 0.00031
Sn10 0.00230 0.00220 -0.00227
Sn11 -0.00057 0.00098 -0.00125
Sn12 -0.00256 0.00569 0.00477
Sn13 0.00948 0.00891 0.01777
Sn14 0.01179 0.03050 -0.05312
Sn15 -0.00435 0.00183 -0.00211
Sn16 -0.00283 -0.00235 0.00027
Sn17 0.00458 0.00155 -0.00017
Sn18 0.00078 -0.00157 -0.00054
Sn19 -0.00082 -0.00047 -0.00259
Sn20 -0.00191 0.00027 0.00021
Pb1 -0.00103 0.00093 0.00044
Pb2 0.00006 -0.00445 0.00865
Pb3 0.00366 0.00224 -0.00016
Pb4 -0.01410 -0.00276 0.02617

C1 moved by -0.00061 -0.00331 -0.01462
C1 -0.12372 0.37762 0.92519
C2 -0.00182 -0.00391 0.00391
C3 0.00222 0.00092 0.00133
C4 0.00487 0.00062 0.00148
O1 -0.00012 -0.00043 -0.00989
O2 -0.02006 -0.23546 -0.21928
O3 0.00021 0.00288 -0.00208
O4 -0.00206 -0.00053 -0.00250
O5 0.00004 0.00043 0.00075
O6 0.05249 0.03322 -0.20206
O7 0.00306 -0.00704 -0.00703
O8 0.00526 -0.00219 0.00695
O9 -0.00252 0.00118 -0.00015
O10 -0.00149 -0.00114 -0.00279
O11 -0.00229 -0.00133 -0.00570
O12 0.09535 -0.13499 -0.50734
O13 -0.00085 -0.00063 0.00218
O14 -0.00128 -0.00044 -0.00028
O15 -0.00128 0.00332 -0.01109
O16 -0.00137 0.00454 0.00914
Sn1 0.00791 0.00988 -0.02957
Sn2 -0.00330 0.00510 0.00213
Sn3 -0.00005 -0.00118 0.00418
Sn4 -0.01060 -0.01470 0.02996
Sn5 -0.00096 -0.00230 0.00045
Sn6 -0.00128 -0.00322 0.00077
Sn7 0.00068 -0.00182 -0.00128
Sn8 0.00324 0.00363 0.00001
Sn9 -0.00225 -0.00129 0.00274
Sn10 0.00256 0.00226 -0.00350
Sn11 -0.00126 0.00043 0.00220
Sn12 0.00528 -0.00446 -0.00587
Sn13 -0.00857 -0.00704 -0.01713
Sn14 -0.01289 -0.02926 0.05463
Sn15 0.00519 -0.00201 0.00492
Sn16 -0.00366 -0.00101 0.00046
Sn17 0.00517 0.00072 -0.00178
Sn18 0.00082 -0.00222 0.00282
Sn19 -0.00038 0.00004 0.00070
Sn20 -0.00283 0.00074 0.00314
Pb1 -0.00092 0.00132 -0.00127
Pb2 -0.01094 0.00104 -0.00617
Pb3 0.00436 0.00179 -0.00032
Pb4 0.02003 0.00691 -0.02298

C2 moved by 0.01500 0.00000 -0.00016
C1 -0.00066 -0.00283 0.00015
C2 -0.48942 0.03352 0.26471
C3 0.01810 -0.01193 0.01109
C4 0.00022 -0.00237 0.00023
O1 0.11446 -0.03444 -0.01023
O2 0.00161 0.00498 -0.00061
O3 0.20325 -0.07224 -0.10921
O4 -0.01130 -0.00006 -0.00662
O5 0.16238 0.05880 -0.11394
O6 0.00050 -0.00018 -0.00278
O7 -0.00790 0.00193 0.00077
O8 0.00005 -0.00291 0.00083
O9 -0.00068 0.00149 -0.00093
O10 -0.00235 0.00638 -0.00442
O11 -0.00009 0.00042 -0.00277
O12 -0.00040 0.00052 0.00100
O13 0.00053 0.00023 0.00131
O14 -0.00639 0.00380 -0.00548
O15 0.00232 -0.00016 -0.00474
O16 -0.00086 -0.00728 0.00118
Sn1 0.00093 0.00058 0.00149
Sn2 -0.00244 0.00389 0.00237
Sn3 0.00356 0.00212 0.00365
Sn4 -0.00186 -0.01582 -0.02858
Sn5 -0.00037 -0.00089 -0.00166
Sn6 -0.00139 -0.00210 0.00087
Sn7 0.00013 -0.00185 -0.00062
Sn8 0.00261 0.00263 -0.00079
Sn9 -0.00214 -0.00095 0.00180
Sn10 0.00251 0.00216 -0.00281
Sn11 -0.00029 0.00126 -0.00001
Sn12 0.02658 0.02059 -0.01217
Sn13 -0.00700 0.00772 0.00758
Sn14 -0.00629 0.00606 0.00778
Sn15 0.00214 -0.00086 0.00235
Sn16 -0.00313 -0.00140 0.00114
Sn17 0.00481 0.00131 -0.00085
Sn18 0.00080 -0.00178 0.00162
Sn19 -0.00052 -0.00024 -0.00096
Sn20 -0.00227 0.00027 0.00190
Pb1 -0.00182 -0.00041 -0.00289
Pb2 -0.00560 -0.00193 0.00078
Pb3 0.00421 0.00179 -0.00071
Pb4 0.00346 0.00018 -0.00086

C2 moved by -0.01500 0.00000 0.00016
C1 -0.00019 0.00658 -0.00017
C2 0.49087 -0.04562 -0.26084
C3 -0.01398 0.01270 -0.00962
C4 0.00103 -0.00201 -0.00376
O1 -0.11397 0.03716 0.00679
O2 -0.00145 -0.00686 -0.00147
O3 -0.20545 0.07936 0.11585
O4 0.00929 0.00011 0.00399
O5 -0.16473 -0.05833 0.10829
O6 -0.00109 -0.00156 0.00304
O7 0.00641 -0.00336 -0.00427
O8 0.00048 0.00115 -0.00072
O9 0.00093 0.00268 0.00308
O10 0.00168 -0.00401 0.00257
O11 -0.00002 -0.00011 -0.00026
O12 -0.00017 -0.00104 -0.00031
O13 -0.00003 -0.00020 0.00358
O14 0.00495 -0.00604 0.00599
O15 -0.00260 0.00045 0.00187
O16 -0.00012 0.00860 -0.00088
Sn1 -0.00145 -0.00198 -0.00099
Sn2 0.00291 -0.00503 -0.00041
Sn3 -0.00534 -0.00292 -0.00276
Sn4 0.00376 0.01593 0.02978
Sn5 -0.00057 -0.00151 0.00000
Sn6 -0.00146 -0.00216 0.00015
Sn7 0.00030 -0.00186 -0.00161
Sn8 0.00282 0.00300 -0.00226
Sn9 -0.00222 -0.00134 0.00126
Sn10 0.00235 0.00228 -0.00296
Sn11 -0.00155 0.00015 0.00097
Sn12 -0.02389 -0.01869 0.01061
Sn13 0.00822 -0.00592 -0.00679
Sn14 0.00527 -0.00507 -0.00601
Sn15 -0.00121 0.00058 0.00056
Sn16 -0.00336 -0.00198 -0.00042
Sn17 0.00493 0.00094 -0.00110
Sn18 0.00080 -0.00201 0.00066
Sn19 -0.00067 -0.00019 -0.00094
Sn20 -0.00249 0.00074 0.00148
Pb1 -0.00012 0.00272 0.00213
Pb2 -0.00530 -0.00147 0.00168
Pb3 0.00382 0.00224 0.00022
Pb4 0.00259 0.00391 0.00397

C2 moved by 0.00026 0.01500 -0.00010
C1 0.00335 0.01682 0.00098
C2 0.02461 -0.92016 0.07713
C3 -0.00230 -0.01729 -0.00181
C4 0.00193 0.00798 -0.00585
O1 -0.04245 0.40458 0.01020
O2 -0.00153 -0.01304 -0.00330
O3 -0.08875 0.20091 0.11339
O4 0.00194 0.00558 -0.00163
O5 0.06737 0.20939 -0.16536
O6 -0.00116 -0.00938 0.00613
O7 0.00255 -0.00390 -0.00334
O8 -0.00117 -0.02018 -0.00273
O9 -0.00117 -0.00633 -0.00109
O10 0.00376 0.00871 0.00334
O11 -0.00115 -0.00401 -0.00129
O12 -0.00036 -0.00984 -0.00026
O13 -0.00234 -0.00957 0.00913
O14 -0.00309 0.01285 -0.00258
O15 -0.01475 -0.00558 0.00898
O16 -0.00124 -0.01584 0.00391
Sn1 -0.00589 0.02790 0.00718
Sn2 0.02814 0.02663 0.00552
Sn3 -0.00314 0.00062 0.00111
Sn4 0.00284 0.01875 0.02882
Sn5 -0.00105 -0.00138 -0.00054
Sn6 -0.00155 -0.00241 0.00050
Sn7 0.00057 -0.00154 -0.00068
Sn8 0.00247 0.00356 -0.00158
Sn9 -0.00236 -0.00133 0.00116
Sn10 0.00235 0.00251 -0.00247
Sn11 -0.00128 0.00040 0.00178
Sn12 0.03228 0.02225 -0.00280
Sn13 -0.00570 0.04394 -0.01213
Sn14 0.00288 0.02861 -0.06928
Sn15 0.00500 -0.00088 -0.00570
Sn16 -0.00358 -0.00088 0.00090
Sn17 0.00493 0.00123 -0.00156
Sn18 0.00070 -0.00191 0.00058
Sn19 -0.00065 0.00011 -0.00113
Sn20 -0.00243 0.00008 0.00196
Pb1 -0.00100 -0.00095 0.00109
Pb2 -0.00580 -0.00129 0.00069
Pb3 0.00451 0.00063 0.00095
Pb4 0.00364 0.00366 0.00163

C2 moved by -0.00026 -0.01500 0.00010
C1 -0.00419 -0.01312 -0.00109
C2 -0.03647 0.97630 -0.06629
C3 0.00608 0.01918 0.00297
C4 -0.00071 -0.01257 0.00244
O1 0.05150 -0.46713 -0.01070
O2 0.00167 0.01115 0.00121
O3 0.08436 -0.19817 -0.11031
O4 -0.00373 -0.00569 -0.00064
O5 -0.06289 -0.20628 0.15155
O6 0.00057 0.00750 -0.00585
O7 -0.00400 0.00254 -0.00013
O8 0.00167 0.01837 0.00286
O9 0.00148 0.01071 0.00331
O10 -0.00437 -0.00676 -0.00513
O11 0.00104 0.00439 -0.00174
O12 -0.00022 0.00949 0.00097
O13 0.00289 0.00972 -0.00439
O14 0.00213 -0.01552 0.00324
O15 0.01472 0.00589 -0.01194
O16 0.00010 0.01712 -0.00356
Sn1 0.00550 -0.02945 -0.00673
Sn2 -0.02812 -0.02791 -0.00364
Sn3 0.00133 -0.00164 -0.00041
Sn4 -0.00093 -0.01882 -0.02742
Sn5 0.00010 -0.00103 -0.00109
Sn6 -0.00131 -0.00185 0.00051
Sn7 -0.00014 -0.00217 -0.00155
Sn8 0.00297 0.00207 -0.00145
Sn9 -0.00199 -0.00097 0.00188
Sn10 0.00251 0.00194 -0.00329
Sn11 -0.00058 0.00099 -0.00080
Sn12 -0.02934 -0.02109 0.00145
Sn13 0.00658 -0.04153 0.01267
Sn14 -0.00381 -0.02842 0.07275
Sn15 -0.00421 0.00074 0.00864
Sn16 -0.00291 -0.00250 -0.00019
Sn17 0.00482 0.00104 -0.00040
Sn18 0.00090 -0.00188 0.00171
Sn19 -0.00054 -0.00053 -0.00076
Sn20 -0.00233 0.00093 0.00140
Pb1 -0.00095 0.00324 -0.00192
Pb2 -0.00509 -0.00211 0.00177
Pb3 0.00352 0.00341 -0.00142
Pb4 0.00239 0.00041 0.00148

C2 moved by 0.00061 0.00331 0.01462
C1 0.00149 0.01025 0.00002
C2 0.24016 -0.16613 -0.82351
C3 -0.00118 -0.00852 0.00141
C4 0.00089 -0.00286 -0.00561
O1 -0.00637 0.09279 0.13331
O2 -0.00249 -0.01176 -0.00230
O3 -0.15924 0.17109 0.32148
O4 0.00455 0.00219 -0.00569
O5 -0.06567 -0.07384 0.31167
O6 -0.00223 -0.00443 0.00769
O7 0.00781 -0.00627 -0.00763
O8 0.00129 0.00615 0.00015
O9 0.00163 0.00312 0.00755
O10 -0.00037 0.00633 0.00019
O11 0.00004 0.00104 0.00116
O12 -0.00036 -0.00141 -0.00162
O13 -0.00050 -0.00066 0.00496
O14 -0.00133 -0.00026 0.01162
O15 -0.00188 0.00145 0.00352
O16 0.00075 0.01824 -0.00137
Sn1 0.00001 -0.00371 -0.00208
Sn2 0.00529 0.00104 -0.00299
Sn3 -0.00585 0.00319 0.00120
Sn4 0.00349 0.02933 0.05838
Sn5 -0.00089 -0.00201 0.00082
Sn6 -0.00145 -0.00220 -0.00010
Sn7 0.00033 -0.00180 -0.00206
Sn8 0.00269 0.00303 -0.00273
Sn9 -0.00223 -0.00141 0.00138
Sn10 0.00222 0.00232 -0.00302
Sn11 -0.00157 0.00017 0.00121
Sn12 -0.03745 -0.02156 -0.01100
Sn13 0.01231 -0.01858 -0.00952
Sn14 0.00511 -0.02911 -0.00336
Sn15 0.00040 -0.00332 0.00414
Sn16 -0.00347 -0.00209 -0.00085
Sn17 0.00497 0.00082 -0.00156
Sn18 0.00087 -0.00200 0.00034
Sn19 -0.00057 -0.00018 -0.00101
Sn20 -0.00253 0.00097 0.00115
Pb1 0.00009 0.00461 0.00565
Pb2 -0.00528 -0.00130 0.00228
Pb3 0.00390 0.00250 0.00069
Pb4 0.00261 0.00478 0.00603

C2 moved by -0.00061 -0.00331 -0.01462
C1 -0.00231 -0.00642 -0.00013
C2 -0.23266 0.12910 0.82181
C3 0.00500 0.00992 -0.00016
C4 0.00035 -0.00164 0.00207
O1 0.00819 -0.09094 -0.13573
O2 0.00266 0.00984 0.00025
O3 0.13715 -0.15113 -0.29833
O4 -0.00638 -0.00221 0.00333
O5 0.07596 0.08727 -0.33091
O6 0.00161 0.00263 -0.00736
O7 -0.00918 0.00488 0.00422
O8 -0.00073 -0.00795 -0.00003
O9 -0.00134 0.00118 -0.00528
O10 -0.00021 -0.00423 -0.00191
O11 -0.00015 -0.00068 -0.00413
O12 -0.00022 0.00095 0.00235
O13 0.00101 0.00071 -0.00010
O14 0.00013 -0.00212 -0.01095
O15 0.00162 -0.00123 -0.00629
O16 -0.00184 -0.01686 0.00169
Sn1 -0.00047 0.00229 0.00258
Sn2 -0.00489 -0.00202 0.00504
Sn3 0.00403 -0.00416 -0.00054
Sn4 -0.00178 -0.02872 -0.05643
Sn5 -0.00005 -0.00040 -0.00247
Sn6 -0.00141 -0.00206 0.00111
Sn7 0.00011 -0.00190 -0.00018
Sn8 0.00275 0.00260 -0.00030
Sn9 -0.00211 -0.00088 0.00167
Sn10 0.00264 0.00212 -0.00273
Sn11 -0.00030 0.00124 -0.00022
Sn12 0.04023 0.02290 0.00964
Sn13 -0.01129 0.02065 0.01039
Sn14 -0.00614 0.02959 0.00535
Sn15 0.00047 0.00313 -0.00136
Sn16 -0.00302 -0.00127 0.00158
Sn17 0.00479 0.00143 -0.00039
Sn18 0.00073 -0.00179 0.00194
Sn19 -0.00062 -0.00024 -0.00089
Sn20 -0.00223 0.00004 0.00222
Pb1 -0.00204 -0.00239 -0.00655
Pb2 -0.00561 -0.00210 0.00016
Pb3 0.00413 0.00154 -0.00114
Pb4 0.00342 -0.00069 -0.00292

C3 moved by 0.01500 0.00000 -0.00016
C1 -0.00076 0.00094 -0.00013
C2 0.01321 -0.00387 0.00192
C3 -0.79623 0.03093 -0.30817
C4 0.00336 -0.00356 -0.00684
O1 -0.00536 -0.00059 -0.00116
O2 -0.00016 -0.00034 -0.00032
O3 -0.00785 0.00248 0.00223
O4 0.36583 0.07649 0.14503
O5 -0.00609 -0.00086 0.00010
O6 0.00093 0.00026 -0.00002
O7 -0.01082 -0.00454 -0.00688
O8 -0.00157 0.00053 0.00032
O9 0.00562 0.00754 0.00560
O10 0.13643 0.05864 0.02079
O11 -0.00052 -0.00186 0.00767
O12 -0.00050 -0.00118 0.00101
O13 0.00024 -0.00041 0.00384
O14 0.29948 -0.15789 0.10071
O15 -0.00286 0.00317 -0.00118
O16 -0.00662 0.00702 0.00093
Sn1 -0.00015 -0.00208 0.00058
Sn2 0.00159 -0.00289 -0.00197
Sn3 -0.01877 0.04924 0.00592
Sn4 0.01520 -0.00374 -0.00396
Sn5 -0.00054 -0.00118 -0.00126
Sn6 -0.00159 -0.00199 0.00044
Sn7 0.00053 -0.00138 -0.00190
Sn8 0.00271 0.00247 -0.00178
Sn9 -0.00231 -0.00094 0.00118
Sn10 0.00247 0.00277 -0.00349
Sn11 -0.00064 0.00092 0.00100
Sn12 0.00221 -0.02916 0.03188
Sn13 0.00450 -0.00036 0.00115
Sn14 0.01321 0.00976 -0.00186
Sn15 -0.00421 -0.03907 0.00347
Sn16 -0.00362 -0.00154 -0.00009
Sn17 0.00490 0.00076 -0.00158
Sn18 0.00079 -0.00188 0.00094
Sn19 -0.00052 -0.00063 -0.00255
Sn20 -0.00220 0.00133 0.00031
Pb1 -0.00096 0.00129 -0.00003
Pb2 -0.00572 -0.00090 0.00432
Pb3 0.00384 0.00268 0.00070
Pb4 0.00351 0.00362 0.00310

C3 moved by -0.01500 0.00000 0.00016
C1 -0.00012 0.00280 0.00010
C2 -0.01857 0.00504 0.00760
C3 0.78589 -0.06498 0.29993
C4 -0.00210 -0.00083 0.00338
O1 0.00713 0.00136 -0.00205
O2 0.00030 -0.00156 -0.00175
O3 0.00969 -0.00311 -0.00806
O4 -0.33925 -0.06268 -0.12392
O5 0.00474 -0.00180 -0.00001
O6 -0.00159 -0.00193 0.00026
O7 0.00958 0.00314 0.00332
O8 0.00214 -0.00225 -0.00017
O9 -0.00531 -0.00326 -0.00344
O10 -0.13572 -0.05504 -0.02280
O11 0.00043 0.00210 -0.01066
O12 -0.00006 0.00073 -0.00032
O13 0.00032 0.00047 0.00095
O14 -0.31522 0.17570 -0.11430
O15 0.00277 -0.00280 -0.00175
O16 0.00550 -0.00572 -0.00063
Sn1 -0.00023 0.00051 -0.00016
Sn2 -0.00144 0.00174 0.00394
Sn3 0.01681 -0.04997 -0.00476
Sn4 -0.01327 0.00402 0.00530
Sn5 -0.00040 -0.00122 -0.00042
Sn6 -0.00126 -0.00227 0.00057
Sn7 -0.00011 -0.00232 -0.00035
Sn8 0.00272 0.00315 -0.00123
Sn9 -0.00201 -0.00134 0.00185
Sn10 0.00239 0.00166 -0.00225
Sn11 -0.00124 0.00048 -0.00003
Sn12 0.00050 0.03040 -0.03304
Sn13 -0.00339 0.00237 -0.00035
Sn14 -0.01438 -0.00919 0.00409
Sn15 0.00462 0.03864 -0.00048
Sn16 -0.00286 -0.00182 0.00081
Sn17 0.00485 0.00150 -0.00037
Sn18 0.00082 -0.00192 0.00134
Sn19 -0.00067 0.00020 0.00067
Sn20 -0.00255 -0.00032 0.00305
Pb1 -0.00098 0.00097 -0.00082
Pb2 -0.00515 -0.00253 -0.00194
Pb3 0.00419 0.00136 -0.00116
Pb4 0.00250 0.00051 0.00002

C3 moved by 0.00026 0.01500 -0.00010
C1 0.00171 0.01278 -0.00263
C2 -0.01480 -0.01742 0.00006
C3 0.05119 -0.99767 0.05512
C4 0.00252 0.01964 0.00096
O1 0.00297 0.01309 -0.00281
O2 -0.00068 -0.00812 -0.00204
O3 0.00295 0.00388 -0.00200
O4 0.09944 0.18654 0.05537
O5 0.00877 0.00089 0.00385
O6 -0.00431 -0.00637 0.00270
O7 -0.00335 -0.00247 -0.00225
O8 0.00387 -0.00975 -0.00059
O9 -0.00299 -0.01350 -0.00111
O10 0.05954 0.42280 0.04679
O11 -0.00021 -0.01267 -0.00277
O12 0.00007 -0.00318 0.00118
O13 0.00008 -0.00900 0.00393
O14 -0.18768 0.29546 -0.11551
O15 0.00767 -0.00108 -0.00864
O16 0.00557 -0.00980 -0.00016
Sn1 0.00188 0.00662 0.00448
Sn2 -0.01304 0.00731 0.01286
Sn3 0.01901 0.04541 0.03089
Sn4 -0.00375 0.00502 0.00642
Sn5 -0.00058 -0.00140 -0.00137
Sn6 -0.00099 -0.00246 0.00088
Sn7 -0.00013 -0.00140 -0.00108
Sn8 0.00242 0.00338 -0.00047
Sn9 -0.00189 -0.00176 0.00167
Sn10 0.00236 0.00227 -0.00343
Sn11 -0.00075 0.00086 0.00140
Sn12 -0.00615 0.03353 -0.03543
Sn13 -0.00120 0.00743 -0.00077
Sn14 0.01862 -0.00231 0.00162
Sn15 -0.04861 0.03153 -0.05292
Sn16 -0.00302 -0.00068 0.00127
Sn17 0.00463 0.00091 -0.00146
Sn18 0.00156 -0.00308 0.00089
Sn19 -0.00109 -0.00050 -0.00102
Sn20 -0.00204 0.00013 0.00164
Pb1 -0.00118 0.00052 0.00039
Pb2 -0.00590 -0.00081 0.00227
Pb3 0.00480 0.00069 0.00028
Pb4 0.00273 0.00473 0.00146

C3 moved by -0.00026 -0.01500 0.00010
C1 -0.00261 -0.00910 0.00265
C2 0.00950 0.01880 0.00988
C3 -0.02313 1.04774 -0.04104
C4 -0.00127 -0.02409 -0.00441
O1 -0.00123 -0.01247 -0.00046
O2 0.00084 0.00626 -0.00004
O3 -0.00104 -0.00456 -0.00396
O4 -0.09722 -0.18696 -0.05497
O5 -0.01010 -0.00350 -0.00392
O6 0.00368 0.00467 -0.00255
O7 0.00198 0.00109 -0.00128
O8 -0.00331 0.00811 0.00073
O9 0.00326 0.01771 0.00323
O10 -0.06956 -0.48361 -0.05333
O11 0.00012 0.01289 -0.00031
O12 -0.00062 0.00272 -0.00051
O13 0.00044 0.00905 0.00090
O14 0.16698 -0.28256 0.10374
O15 -0.00786 0.00132 0.00573
O16 -0.00669 0.01116 0.00046
Sn1 -0.00230 -0.00824 -0.00407
Sn2 0.01334 -0.00845 -0.01092
Sn3 -0.02061 -0.04590 -0.02942
Sn4 0.00574 -0.00495 -0.00525
Sn5 -0.00037 -0.00101 -0.00031
Sn6 -0.00187 -0.00181 0.00012
Sn7 0.00056 -0.00231 -0.00116
Sn8 0.00303 0.00224 -0.00256
Sn9 -0.00246 -0.00051 0.00137
Sn10 0.00251 0.00216 -0.00232
Sn11 -0.00112 0.00051 -0.00044
Sn12 0.00878 -0.03228 0.03397
Sn13 0.00230 -0.00550 0.00160
Sn14 -0.01978 0.00319 0.00067
Sn15 0.05047 -0.03264 0.05716
Sn16 -0.00346 -0.00269 -0.00055
Sn17 0.00512 0.00134 -0.00048
Sn18 0.00003 -0.00070 0.00140
Sn19 -0.00009 0.00008 -0.00087
Sn20 -0.00272 0.00088 0.00172
Pb1 -0.00076 0.00175 -0.00123
Pb2 -0.00498 -0.00261 0.00016
Pb3 0.00323 0.00335 -0.00076
Pb4 0.00328 -0.00058 0.00161

C3 moved by 0.00061 0.00331 0.01462
C1 -0.00016 0.00324 -0.00115
C2 0.00535 -0.00606 0.00478
C3 -0.33080 -0.17868 -0.57158
C4 0.00244 0.00030 -0.00311
O1 -0.00273 0.00242 -0.00162
O2 -0.00043 -0.00200 -0.00044
O3 -0.00655 0.00241 0.00091
O4 0.20219 0.09749 0.22480
O5 -0.00048 -0.00011 0.00153
O6 -0.00109 -0.00148 0.00076
O7 -0.00766 -0.00417 -0.00600
O8 0.00117 -0.00307 -0.00012
O9 0.00339 0.00250 0.00299
O10 0.03636 0.12863 0.13964
O11 0.00025 -0.00320 0.00368
O12 -0.00029 -0.00105 0.00132
O13 -0.00062 -0.00131 0.00392
O14 0.09402 -0.06080 0.17603
O15 -0.00099 0.00169 -0.00281
O16 -0.00220 0.00173 -0.00020
Sn1 -0.00048 0.00034 0.00137
Sn2 -0.00369 0.00355 0.00270
Sn3 -0.00343 0.05352 0.01508
Sn4 0.01014 -0.00050 -0.00258
Sn5 -0.00049 -0.00115 -0.00131
Sn6 -0.00119 -0.00210 0.00061
Sn7 0.00019 -0.00140 -0.00174
Sn8 0.00252 0.00283 -0.00146
Sn9 -0.00233 -0.00170 0.00264
Sn10 0.00237 0.00232 -0.00325
Sn11 -0.00062 0.00095 0.00128
Sn12 0.00378 -0.01341 0.01616
Sn13 0.00239 0.00185 0.00097
Sn14 0.00689 0.00220 -0.00113
Sn15 -0.00736 -0.02898 -0.00797
Sn16 -0.00327 -0.00132 0.00034
Sn17 0.00471 0.00085 -0.00150
Sn18 0.00111 -0.00238 0.00101
Sn19 -0.00074 -0.00043 -0.00180
Sn20 -0.00228 0.00076 0.00103
Pb1 -0.00111 0.00112 0.00015
Pb2 -0.00579 -0.00100 0.00307
Pb3 0.00425 0.00197 0.00053
Pb4 0.00324 0.00361 0.00241

C3 moved by -0.00061 -0.00331 -0.01462
C1 -0.00073 0.00049 0.00109
C2 -0.01069 0.00726 0.00530
C3 0.31662 0.17217 0.56008
C4 -0.00120 -0.00481 -0.00030
O1 0.00442 -0.00171 -0.00168
O2 0.00056 0.00010 -0.00163
O3 0.00843 -0.00306 -0.00690
O4 -0.18279 -0.09015 -0.21813
O5 -0.00071 -0.00246 -0.00157
O6 0.00041 -0.00023 -0.00056
O7 0.00629 0.00283 0.00252
O8 -0.00060 0.00138 0.00025
O9 -0.00308 0.00187 -0.00080
O10 -0.03801 -0.12901 -0.13919
O11 -0.00032 0.00343 -0.00667
O12 -0.00027 0.00057 -0.00060
O13 0.00115 0.00143 0.00085
O14 -0.09743 0.06059 -0.17372
O15 0.00087 -0.00147 -0.00016
O16 0.00112 -0.00042 0.00047
Sn1 0.00005 -0.00193 -0.00089
Sn2 0.00400 -0.00468 -0.00061
Sn3 0.00174 -0.05373 -0.01433
Sn4 -0.00811 0.00057 0.00365
Sn5 -0.00045 -0.00125 -0.00038
Sn6 -0.00167 -0.00216 0.00041
Sn7 0.00024 -0.00230 -0.00050
Sn8 0.00291 0.00279 -0.00155
Sn9 -0.00201 -0.00059 0.00040
Sn10 0.00249 0.00213 -0.00253
Sn11 -0.00125 0.00044 -0.00031
Sn12 -0.00116 0.01494 -0.01719
Sn13 -0.00128 0.00011 -0.00011
Sn14 -0.00774 -0.00130 0.00324
Sn15 0.00816 0.02866 0.01055
Sn16 -0.00322 -0.00205 0.00039
Sn17 0.00504 0.00140 -0.00045
Sn18 0.00049 -0.00141 0.00127
Sn19 -0.00045 0.00001 -0.00009
Sn20 -0.00248 0.00026 0.00233
Pb1 -0.00084 0.00114 -0.00100
Pb2 -0.00509 -0.00241 -0.00065
Pb3 0.00378 0.00206 -0.00100
Pb4 0.00279 0.00050 0.00065

C4 moved by 0.01500 0.00000 -0.00016
C1 0.00524 0.00177 -0.00449
C2 -0.00309 0.00193 0.00497
C3 0.00469 0.00272 0.00193
C4 -0.37556 -0.11789 0.07803
O1 0.00089 -0.00076 -0.00206
O2 -0.00260 -0.00160 -0.00033
O3 0.00110 -0.00076 -0.00335
O4 -0.00204 -0.00142 -0.00119
O5 -0.00199 -0.00135 0.00008
O6 -0.00214 0.00086 0.00085
O7 0.00161 0.00031 -0.00110
O8 0.00266 0.00148 -0.00030
O9 0.11975 0.05486 0.01352
O10 -0.00072 -0.00002 -0.00206
O11 0.11305 0.00238 -0.01925
O12 -0.00126 0.00021 0.00247
O13 0.13027 0.04929 -0.06095
O14 -0.00110 0.00053 -0.00030
O15 -0.00169 -0.00264 -0.00413
O16 -0.00308 0.00205 -0.00200
Sn1 -0.00114 -0.00697 0.00907
Sn2 0.00645 0.00946 -0.00636
Sn3 -0.00538 0.00318 -0.01186
Sn4 0.00160 0.00058 0.00026
Sn5 -0.00055 -0.00141 -0.00036
Sn6 -0.00145 -0.00211 0.00065
Sn7 0.00025 -0.00185 -0.00088
Sn8 0.00277 0.00284 -0.00141
Sn9 -0.00210 -0.00118 0.00154
Sn10 0.00243 0.00212 -0.00310
Sn11 -0.00093 0.00056 0.00053
Sn12 0.00527 0.00552 0.00371
Sn13 0.00700 -0.00306 -0.00262
Sn14 0.00185 -0.00079 0.00101
Sn15 -0.00018 -0.00041 0.00626
Sn16 -0.00327 -0.00160 0.00037
Sn17 0.00488 0.00126 -0.00090
Sn18 0.00077 -0.00183 0.00124
Sn19 -0.00056 -0.00023 -0.00064
Sn20 -0.00237 0.00058 0.00173
Pb1 -0.00097 0.00126 -0.00066
Pb2 -0.00541 -0.00194 0.00094
Pb3 0.00393 0.00233 -0.00025
Pb4 0.00315 0.00176 0.00137

C4 moved by -0.01500 0.00000 0.00016
C1 -0.00627 0.00189 0.00463
C2 -0.00224 -0.00083 0.00492
C3 -0.00091 -0.00094 -0.00078
C4 0.37715 0.11446 -0.07986
O1 0.00082 0.00151 -0.00119
O2 0.00279 -0.00023 -0.00176
O3 0.00083 0.00013 -0.00256
O4 0.00027 0.00135 -0.00109
O5 0.00075 -0.00120 -0.00003
O6 0.00158 -0.00258 -0.00067
O7 -0.00292 -0.00174 -0.00246
O8 -0.00207 -0.00321 0.00046
O9 -0.11811 -0.04965 -0.01114
O10 0.00011 0.00207 0.00032
O11 -0.11265 -0.00332 0.01333
O12 0.00072 -0.00071 -0.00187
O13 -0.13185 -0.05006 0.06709
O14 0.00012 -0.00313 0.00098
O15 0.00162 0.00285 0.00122
O16 0.00195 -0.00072 0.00234
Sn1 0.00079 0.00545 -0.00875
Sn2 -0.00637 -0.01038 0.00824
Sn3 0.00355 -0.00403 0.01229
Sn4 0.00039 -0.00050 0.00096
Sn5 -0.00040 -0.00100 -0.00129
Sn6 -0.00141 -0.00216 0.00036
Sn7 0.00019 -0.00185 -0.00135
Sn8 0.00267 0.00279 -0.00161
Sn9 -0.00223 -0.00111 0.00150
Sn10 0.00245 0.00233 -0.00268
Sn11 -0.00094 0.00084 0.00047
Sn12 -0.00239 -0.00429 -0.00484
Sn13 -0.00592 0.00502 0.00341
Sn14 -0.00293 0.00171 0.00112
Sn15 0.00086 0.00013 -0.00338
Sn16 -0.00322 -0.00177 0.00035
Sn17 0.00487 0.00100 -0.00106
Sn18 0.00082 -0.00196 0.00104
Sn19 -0.00063 -0.00019 -0.00125
Sn20 -0.00240 0.00043 0.00164
Pb1 -0.00098 0.00100 -0.00018
Pb2 -0.00547 -0.00146 0.00151
Pb3 0.00410 0.00171 -0.00022
Pb4 0.00286 0.00235 0.00178

C4 moved by 0.00026 0.01500 -0.00010
C1 -0.00385 -0.01485 0.00096
C2 -0.00290 0.01084 0.00204
C3 0.00053 0.02280 -0.00170
C4 -0.11815 -0.93204 0.06223
O1 -0.00063 -0.00715 -0.00140
O2 -0.00252 0.00705 0.00068
O3 0.00174 -0.00271 -0.00288
O4 -0.00406 -0.00709 0.00156
O5 -0.00767 -0.00540 0.00340
O6 0.00563 0.00314 -0.00245
O7 0.00819 0.00337 0.00585
O8 -0.00529 0.00639 0.00258
O9 0.03985 0.39951 0.03142
O10 0.00038 -0.01572 -0.00243
O11 0.00271 0.19816 0.12894
O12 0.00061 0.00264 -0.00015
O13 0.05185 0.24853 -0.19898
O14 0.00167 -0.01477 0.00497
O15 -0.01073 -0.01046 -0.00814
O16 -0.00903 0.01153 -0.00553
Sn1 -0.01610 -0.00706 -0.00522
Sn2 0.02553 0.03579 -0.01769
Sn3 -0.00335 0.01290 -0.06905
Sn4 -0.00197 0.00211 -0.00074
Sn5 -0.00010 -0.00102 -0.00144
Sn6 -0.00157 -0.00169 0.00076
Sn7 0.00055 -0.00219 -0.00109
Sn8 0.00288 0.00239 -0.00183
Sn9 -0.00220 -0.00094 0.00153
Sn10 0.00216 0.00183 -0.00309
Sn11 -0.00114 0.00077 -0.00019
Sn12 0.03166 0.02416 0.03744
Sn13 0.00500 -0.01035 0.00187
Sn14 0.00377 0.00552 0.00370
Sn15 0.00602 0.03416 0.03088
Sn16 -0.00326 -0.00174 -0.00003
Sn17 0.00485 0.00116 -0.00052
Sn18 0.00033 -0.00152 0.00151
Sn19 -0.00019 -0.00007 -0.00029
Sn20 -0.00239 0.00078 0.00212
Pb1 -0.00092 0.00168 -0.00140
Pb2 -0.00446 -0.00338 0.00082
Pb3 0.00330 0.00346 -0.00063
Pb4 0.00328 -0.00052 0.00157

C4 moved by -0.00026 -0.01500 0.00010
C1 0.00301 0.01865 -0.00098
C2 -0.00243 -0.00979 0.00788
C3 0.00316 -0.02097 0.00278
C4 0.12699 0.98109 -0.05241
O1 0.00230 0.00794 -0.00187
O2 0.00269 -0.00899 -0.00277
O3 0.00018 0.00209 -0.00304
O4 0.00234 0.00700 -0.00385
O5 0.00655 0.00287 -0.00339
O6 -0.00631 -0.00479 0.00269
O7 -0.00962 -0.00491 -0.00946
O8 0.00595 -0.00809 -0.00247
O9 -0.05043 -0.45563 -0.03384
O10 -0.00099 0.01768 0.00062
O11 -0.00299 -0.19698 -0.12451
O12 -0.00118 -0.00313 0.00084
O13 -0.04785 -0.24133 0.18648
O14 -0.00261 0.01200 -0.00422
O15 0.01054 0.01072 0.00523
O16 0.00793 -0.01030 0.00584
Sn1 0.01580 0.00550 0.00564
Sn2 -0.02501 -0.03692 0.01936
Sn3 0.00145 -0.01441 0.07120
Sn4 0.00401 -0.00198 0.00194
Sn5 -0.00085 -0.00138 -0.00023
Sn6 -0.00129 -0.00258 0.00023
Sn7 -0.00012 -0.00151 -0.00114
Sn8 0.00255 0.00325 -0.00119
Sn9 -0.00213 -0.00135 0.00151
Sn10 0.00271 0.00263 -0.00265
Sn11 -0.00073 0.00062 0.00118
Sn12 -0.02933 -0.02324 -0.03894
Sn13 -0.00401 0.01244 -0.00102
Sn14 -0.00480 -0.00475 -0.00158
Sn15 -0.00508 -0.03430 -0.02754
Sn16 -0.00323 -0.00163 0.00075
Sn17 0.00490 0.00110 -0.00143
Sn18 0.00127 -0.00227 0.00077
Sn19 -0.00100 -0.00035 -0.00160
Sn20 -0.00237 0.00022 0.00124
Pb1 -0.00103 0.00057 0.00057
Pb2 -0.00642 -0.00001 0.00160
Pb3 0.00473 0.00057 0.00018
Pb4 0.00274 0.00465 0.00155

C4 moved by 0.00061 0.00331 0.01462
C1 -0.00521 -0.00213 -0.00296
C2 -0.00082 -0.00123 0.00132
C3 -0.00335 0.00855 -0.00172
C4 0.02407 -0.19310 -1.05545
O1 0.00326 0.00191 0.00378
O2 -0.00037 0.00159 0.00052
O3 0.00038 0.00114 0.00093
O4 -0.00064 -0.00192 0.00672
O5 -0.00031 -0.00463 0.00190
O6 0.00544 -0.00142 0.00487
O7 -0.00427 0.00666 -0.00450
O8 0.00432 -0.00516 0.00037
O9 0.02739 0.12557 0.15199
O10 -0.00010 -0.00795 0.00083
O11 -0.01744 0.18355 0.47525
O12 -0.00017 -0.00021 0.00160
O13 -0.03070 -0.10995 0.36690
O14 0.00307 -0.00889 0.00504
O15 -0.00780 -0.00531 0.01729
O16 -0.00293 -0.00150 -0.00257
Sn1 0.01800 -0.00677 -0.00081
Sn2 -0.03316 -0.03506 -0.00215
Sn3 -0.00529 -0.04798 -0.00816
Sn4 0.00274 -0.00236 -0.00189
Sn5 -0.00017 -0.00013 -0.00239
Sn6 -0.00143 -0.00149 -0.00008
Sn7 0.00036 -0.00217 -0.00228
Sn8 0.00237 0.00275 -0.00343
Sn9 -0.00276 -0.00083 0.00182
Sn10 0.00228 0.00212 -0.00114
Sn11 -0.00119 0.00063 -0.00008
Sn12 0.00537 0.01810 0.00635
Sn13 -0.00699 0.00859 0.00426
Sn14 -0.00024 0.00535 -0.00150
Sn15 0.02449 0.07299 0.02811
Sn16 -0.00305 -0.00250 -0.00023
Sn17 0.00495 0.00067 -0.00128
Sn18 0.00024 -0.00139 0.00042
Sn19 -0.00040 0.00046 -0.00188
Sn20 -0.00260 0.00035 0.00146
Pb1 -0.00128 0.00128 0.00104
Pb2 -0.00493 -0.00212 0.00312
Pb3 0.00419 0.00153 0.00042
Pb4 0.00465 0.00239 0.00815

C4 moved by -0.00061 -0.00331 -0.01462
C1 0.00430 0.00576 0.00290
C2 -0.00452 0.00231 0.00860
C3 0.00705 -0.00664 0.00278
C4 -0.02592 0.14199 1.01468
O1 -0.00154 -0.00114 -0.00703
O2 0.00048 -0.00345 -0.00258
O3 0.00155 -0.00177 -0.00685
O4 -0.00112 0.00185 -0.00890
O5 -0.00088 0.00209 -0.00186
O6 -0.00601 -0.00024 -0.00462
O7 0.00293 -0.00807 0.00100
O8 -0.00367 0.00343 -0.00025
O9 -0.02742 -0.12344 -0.14872
O10 -0.00054 0.00989 -0.00266
O11 0.01429 -0.15564 -0.41682
O12 -0.00039 -0.00026 -0.00088
O13 0.03746 0.13088 -0.38803
O14 -0.00399 0.00614 -0.00430
O15 0.00754 0.00546 -0.02022
O16 0.00180 0.00279 0.00283
Sn1 -0.01848 0.00528 0.00122
Sn2 0.03355 0.03418 0.00386
Sn3 0.00342 0.04631 0.00871
Sn4 -0.00073 0.00251 0.00303
Sn5 -0.00078 -0.00227 0.00072
Sn6 -0.00142 -0.00278 0.00107
Sn7 0.00007 -0.00155 0.00005
Sn8 0.00306 0.00288 0.00040
Sn9 -0.00156 -0.00147 0.00120
Sn10 0.00258 0.00235 -0.00463
Sn11 -0.00068 0.00074 0.00105
Sn12 -0.00271 -0.01693 -0.00728
Sn13 0.00810 -0.00659 -0.00342
Sn14 -0.00076 -0.00451 0.00363
Sn15 -0.02342 -0.07215 -0.02431
Sn16 -0.00343 -0.00087 0.00095
Sn17 0.00480 0.00158 -0.00067
Sn18 0.00136 -0.00240 0.00186
Sn19 -0.00079 -0.00088 0.00001
Sn20 -0.00216 0.00067 0.00190
Pb1 -0.00068 0.00098 -0.00184
Pb2 -0.00595 -0.00126 -0.00069
Pb3 0.00385 0.00251 -0.00087
Pb4 0.00137 0.00172 -0.00505

O1 moved by 0.01500 0.00000 -0.00016
C1 0.00064 0.00419 0.00027
C2 0.11216 -0.04987 0.00208
C3 -0.00446 0.00302 -0.00337
C4 0.00069 -0.00366 0.00095
O1 -0.10440 0.07575 0.05220
O2 -0.00090 -0.00457 -0.00193
O3 -0.01268 -0.06154 -0.03619
O4 0.00203 0.00046 0.00095
O5 -0.02931 0.02754 -0.01322
O6 -0.00074 -0.00308 0.00271
O7 0.00060 -0.00126 -0.00249
O8 -0.00224 0.00363 0.00066
O9 0.00063 0.00458 0.00038
O10 0.00446 -0.00140 0.00231
O11 0.00071 0.00071 -0.00250
O12 -0.00022 -0.00278 -0.00006
O13 0.00327 0.00489 -0.00167
O14 0.00847 0.00538 0.00419
O15 0.00902 0.00715 -0.01548
O16 -0.00134 -0.00266 0.00099
Sn1 0.00307 0.00074 -0.00175
Sn2 -0.00089 -0.01046 0.00342
Sn3 -0.00214 -0.00202 -0.00017
Sn4 0.00237 0.00200 0.00789
Sn5 -0.00052 -0.00127 -0.00058
Sn6 -0.00135 -0.00211 0.00067
Sn7 0.00034 -0.00194 -0.00098
Sn8 0.00276 0.00289 -0.00146
Sn9 -0.00228 -0.00119 0.00148
Sn10 0.00237 0.00230 -0.00279
Sn11 -0.00111 0.00051 0.00072
Sn12 -0.00028 -0.00170 0.00081
Sn13 0.00179 -0.00275 -0.00090
Sn14 0.01195 0.00416 -0.00378
Sn15 -0.00287 0.00236 0.00337
Sn16 -0.00332 -0.00162 0.00026
Sn17 0.00485 0.00119 -0.00117
Sn18 0.00076 -0.00184 0.00112
Sn19 -0.00054 -0.00032 -0.00091
Sn20 -0.00222 0.00041 0.00168
Pb1 -0.00053 0.00118 -0.00027
Pb2 -0.00546 -0.00169 0.00127
Pb3 0.00368 0.00214 -0.00064
Pb4 0.00318 0.00253 0.00189

O1 moved by -0.01500 0.00000 0.00016
C1 -0.00147 -0.00040 -0.00039
C2 -0.11645 0.04769 0.00742
C3 0.00812 -0.00137 0.00444
C4 0.00055 -0.00076 -0.00451
O1 0.10445 -0.07078 -0.05563
O2 0.00103 0.00262 -0.00012
O3 0.01545 0.06094 0.03038
O4 -0.00373 -0.00047 -0.00320
O5 0.02770 -0.03097 0.01367
O6 0.00014 0.00122 -0.00238
O7 -0.00194 -0.00022 -0.00107
O8 0.00280 -0.00551 -0.00054
O9 -0.00035 -0.00036 0.00183
O10 -0.00490 0.00344 -0.00394
O11 -0.00083 -0.00039 -0.00049
O12 -0.00034 0.00235 0.00078
O13 -0.00282 -0.00496 0.00659
O14 -0.00916 -0.00771 -0.00340
O15 -0.00941 -0.00714 0.01284
O16 0.00024 0.00382 -0.00067
Sn1 -0.00359 -0.00219 0.00223
Sn2 0.00105 0.00951 -0.00154
Sn3 0.00026 0.00100 0.00084
Sn4 -0.00034 -0.00176 -0.00655
Sn5 -0.00042 -0.00114 -0.00110
Sn6 -0.00150 -0.00216 0.00034
Sn7 0.00010 -0.00177 -0.00126
Sn8 0.00268 0.00275 -0.00157
Sn9 -0.00206 -0.00111 0.00158
Sn10 0.00250 0.00216 -0.00299
Sn11 -0.00076 0.00088 0.00028
Sn12 0.00312 0.00308 -0.00191
Sn13 -0.00073 0.00495 0.00169
Sn14 -0.01285 -0.00341 0.00536
Sn15 0.00374 -0.00252 -0.00062
Sn16 -0.00317 -0.00175 0.00045
Sn17 0.00490 0.00106 -0.00077
Sn18 0.00084 -0.00195 0.00116
Sn19 -0.00065 -0.00010 -0.00099
Sn20 -0.00255 0.00060 0.00169
Pb1 -0.00142 0.00107 -0.00058
Pb2 -0.00543 -0.00171 0.00119
Pb3 0.00436 0.00188 0.00018
Pb4 0.00285 0.00157 0.00125

O1 moved by 0.00026 0.01500 -0.00010
C1 -0.00622 -0.00989 0.00355
C2 -0.04032 0.46757 -0.00040
C3 0.00083 0.01374 -0.00020
C4 -0.00048 -0.00981 0.00159
O1 0.07700 -0.72047 0.02696
O2 0.00289 0.01020 0.00039
O3 -0.05421 0.12347 0.08329
O4 -0.00185 -0.00378 -0.00004
O5 0.02940 0.12992 -0.08372
O6 0.00072 0.01285 -0.01117
O7 -0.00361 0.00190 0.00082
O8 0.00261 0.01661 0.00343
O9 0.00105 0.00869 0.00214
O10 -0.00231 -0.00495 -0.00313
O11 0.00079 0.00318 -0.00203
O12 0.00047 0.00459 -0.00036
O13 0.00154 0.00694 -0.00290
O14 0.00665 -0.00400 0.00327
O15 0.01674 0.00514 -0.01574
O16 0.00190 0.01887 -0.00222
Sn1 0.00226 -0.01838 -0.00239
Sn2 -0.01539 -0.01211 -0.00119
Sn3 0.00109 -0.00175 -0.00041
Sn4 -0.00364 -0.01145 -0.02382
Sn5 -0.00018 -0.00101 -0.00085
Sn6 -0.00134 -0.00194 0.00061
Sn7 -0.00010 -0.00197 -0.00139
Sn8 0.00275 0.00236 -0.00149
Sn9 -0.00212 -0.00102 0.00170
Sn10 0.00245 0.00212 -0.00319
Sn11 -0.00067 0.00091 -0.00040
Sn12 -0.01639 -0.01298 -0.00055
Sn13 0.00396 -0.02444 0.00495
Sn14 -0.00252 0.00798 0.01513
Sn15 -0.00369 0.00144 0.00668
Sn16 -0.00303 -0.00219 0.00006
Sn17 0.00476 0.00111 -0.00053
Sn18 0.00091 -0.00187 0.00144
Sn19 -0.00057 -0.00033 -0.00069
Sn20 -0.00233 0.00080 0.00160
Pb1 -0.00090 0.00258 -0.00044
Pb2 -0.00518 -0.00204 0.00152
Pb3 0.00366 0.00292 -0.00095
Pb4 0.00261 0.00049 0.00103

O1 moved by -0.00026 -0.01500 0.00010
C1 0.00548 0.01354 -0.00386
C2 0.02792 -0.40360 0.00717
C3 0.00303 -0.01194 0.00141
C4 0.00171 0.00524 -0.00505
O1 -0.06657 0.65279 -0.02743
O2 -0.00274 -0.01203 -0.00237
O3 0.05392 -0.12078 -0.08672
O4 0.00003 0.00369 -0.00228
O5 -0.02982 -0.12858 0.08080
O6 -0.00119 -0.01510 0.01169
O7 0.00219 -0.00333 -0.00431
O8 -0.00218 -0.01856 -0.00340
O9 -0.00076 -0.00433 0.00008
O10 0.00167 0.00698 0.00134
O11 -0.00089 -0.00280 -0.00097
O12 -0.00108 -0.00481 0.00117
O13 -0.00097 -0.00678 0.00765
O14 -0.00762 0.00130 -0.00257
O15 -0.01699 -0.00479 0.01301
O16 -0.00297 -0.01751 0.00253
Sn1 -0.00273 0.01692 0.00284
Sn2 0.01578 0.01075 0.00321
Sn3 -0.00291 0.00076 0.00110
Sn4 0.00555 0.01147 0.02468
Sn5 -0.00076 -0.00139 -0.00082
Sn6 -0.00151 -0.00232 0.00040
Sn7 0.00053 -0.00174 -0.00085
Sn8 0.00269 0.00326 -0.00154
Sn9 -0.00221 -0.00127 0.00136
Sn10 0.00241 0.00234 -0.00258
Sn11 -0.00119 0.00048 0.00138
Sn12 0.01880 0.01420 -0.00067
Sn13 -0.00277 0.02616 -0.00409
Sn14 0.00148 -0.00781 -0.01231
Sn15 0.00448 -0.00161 -0.00377
Sn16 -0.00346 -0.00119 0.00066
Sn17 0.00499 0.00114 -0.00141
Sn18 0.00068 -0.00192 0.00084
Sn19 -0.00062 -0.00009 -0.00121
Sn20 -0.00243 0.00021 0.00176
Pb1 -0.00104 -0.00031 -0.00043
Pb2 -0.00571 -0.00136 0.00094
Pb3 0.00437 0.00112 0.00046
Pb4 0.00341 0.00360 0.00210

O1 moved by 0.00061 0.00331 0.01462
C1 -0.00337 0.00093 0.00888
C2 -0.01289 0.10513 0.13606
C3 0.00184 0.00259 0.00051
C4 0.00002 -0.00367 0.00445
O1 0.06348 -0.12296 -0.19765
O2 0.00095 -0.00075 -0.00391
O3 -0.03301 0.09115 0.00715
O4 -0.00156 -0.00040 -0.00048
O5 -0.01337 -0.07257 -0.00062
O6 -0.00014 0.00432 -0.00413
O7 -0.00289 0.00014 -0.00024
O8 -0.00037 0.00276 0.00044
O9 0.00031 0.00397 -0.00127
O10 0.00080 -0.00010 -0.00169
O11 -0.00010 -0.00060 -0.00426
O12 0.00052 -0.00968 -0.00210
O13 0.00168 0.00499 -0.00317
O14 0.00302 0.00187 -0.00068
O15 -0.00500 -0.00316 -0.00537
O16 -0.00015 0.00180 -0.00023
Sn1 -0.00162 -0.00350 0.00458
Sn2 -0.00658 -0.00894 0.00745
Sn3 0.00010 -0.00129 0.00085
Sn4 -0.00040 -0.00369 -0.00798
Sn5 -0.00039 -0.00112 -0.00112
Sn6 -0.00129 -0.00226 0.00121
Sn7 0.00025 -0.00153 -0.00070
Sn8 0.00285 0.00271 -0.00080
Sn9 -0.00246 -0.00077 0.00126
Sn10 0.00260 0.00222 -0.00283
Sn11 -0.00094 0.00069 0.00068
Sn12 0.00912 0.00197 0.00107
Sn13 -0.00345 0.00127 0.00245
Sn14 0.00008 0.00646 0.06148
Sn15 0.00205 0.00088 0.00080
Sn16 -0.00321 -0.00130 0.00077
Sn17 0.00474 0.00142 -0.00102
Sn18 0.00086 -0.00182 0.00172
Sn19 -0.00062 -0.00042 -0.00061
Sn20 -0.00221 0.00047 0.00205
Pb1 -0.00144 0.00070 -0.00248
Pb2 -0.00563 -0.00175 0.00105
Pb3 0.00398 0.00222 -0.00127
Pb4 0.00381 0.00165 -0.00031

O1 moved by -0.00061 -0.00331 -0.01462
C1 0.00252 0.00289 -0.00886
C2 0.00740 -0.10551 -0.12715
C3 0.00192 -0.00094 0.00062
C4 0.00123 -0.00077 -0.00796
O1 -0.06131 0.12558 0.19102
O2 -0.00083 -0.00125 0.00180
O3 0.03397 -0.09033 -0.01392
O4 -0.00018 0.00037 -0.00182
O5 0.01233 0.06943 0.00159
O6 -0.00049 -0.00610 0.00447
O7 0.00155 -0.00163 -0.00333
O8 0.00091 -0.00467 -0.00036
O9 -0.00002 0.00028 0.00346
O10 -0.00136 0.00217 -0.00004
O11 -0.00001 0.00092 0.00124
O12 -0.00109 0.00906 0.00279
O13 -0.00118 -0.00498 0.00803
O14 -0.00389 -0.00436 0.00135
O15 0.00487 0.00346 0.00246
O16 -0.00094 -0.00063 0.00054
Sn1 0.00117 0.00204 -0.00405
Sn2 0.00707 0.00795 -0.00550
Sn3 -0.00196 0.00030 -0.00015
Sn4 0.00239 0.00395 0.00937
Sn5 -0.00055 -0.00128 -0.00057
Sn6 -0.00157 -0.00200 -0.00018
Sn7 0.00019 -0.00217 -0.00154
Sn8 0.00258 0.00293 -0.00224
Sn9 -0.00189 -0.00153 0.00178
Sn10 0.00227 0.00223 -0.00294
Sn11 -0.00092 0.00070 0.00031
Sn12 -0.00624 -0.00051 -0.00221
Sn13 0.00448 0.00094 -0.00162
Sn14 -0.00107 -0.00705 -0.05540
Sn15 -0.00120 -0.00104 0.00206
Sn16 -0.00328 -0.00207 -0.00004
Sn17 0.00501 0.00083 -0.00093
Sn18 0.00074 -0.00197 0.00055
Sn19 -0.00057 0.00000 -0.00129
Sn20 -0.00255 0.00054 0.00132
Pb1 -0.00050 0.00155 0.00167
Pb2 -0.00527 -0.00164 0.00140
Pb3 0.00405 0.00180 0.00079
Pb4 0.00223 0.00247 0.00344

O2 moved by 0.01500 0.00000 -0.00016
C1 0.11504 0.03138 0.00480
C2 -0.00119 -0.00102 0.00263
C3 0.00164 0.00016 0.00023
C4 -0.00208 -0.00489 -0.00148
O1 -0.00010 0.00317 -0.00127
O2 -0.07715 -0.08152 0.03414
O3 0.00057 0.00251 -0.00124
O4 -0.00028 0.00000 -0.00113
O5 -0.00084 -0.00108 -0.00028
O6 -0.01736 0.05327 -0.00576
O7 0.01011 0.00488 -0.01015
O8 -0.00067 -0.00143 -0.00026
O9 0.00366 0.00247 0.00168
O10 0.00009 0.00138 -0.00065
O11 0.00046 0.00032 -0.00059
O12 -0.03862 -0.01087 -0.00951
O13 0.00060 0.00084 0.00145
O14 -0.00044 -0.00090 0.00097
O15 -0.00207 0.00062 -0.00178
O16 -0.00103 0.00044 -0.00802
Sn1 -0.00004 -0.00168 0.00533
Sn2 -0.00003 -0.00056 0.00179
Sn3 -0.00587 0.00006 -0.00248
Sn4 0.01135 0.00312 -0.00515
Sn5 -0.00124 -0.00191 0.00118
Sn6 -0.00159 -0.00207 0.00044
Sn7 0.00031 -0.00177 -0.00095
Sn8 0.00270 0.00285 -0.00153
Sn9 -0.00221 -0.00109 0.00146
Sn10 0.00242 0.00224 -0.00259
Sn11 -0.00074 0.00038 0.00104
Sn12 0.00029 0.00273 0.00182
Sn13 0.00254 0.00127 -0.00554
Sn14 0.00151 -0.00558 -0.00290
Sn15 0.00033 -0.00029 0.00006
Sn16 -0.00344 -0.00161 0.00033
Sn17 0.00483 0.00130 -0.00142
Sn18 0.00082 -0.00197 0.00107
Sn19 -0.00058 -0.00020 -0.00062
Sn20 -0.00238 0.00054 0.00167
Pb1 -0.00087 0.00111 -0.00014
Pb2 -0.00574 -0.00176 0.00081
Pb3 0.00395 0.00199 -0.00002
Pb4 0.00333 0.00314 0.00249

O2 moved by -0.01500 0.00000 0.00016
C1 -0.11685 -0.03209 -0.00659
C2 -0.00419 0.00222 0.00729
C3 0.00211 0.00166 0.00090
C4 0.00332 0.00026 -0.00197
O1 0.00181 -0.00247 -0.00196
O2 0.07876 0.08515 -0.03376
O3 0.00133 -0.00331 -0.00474
O4 -0.00149 -0.00010 -0.00118
O5 -0.00036 -0.00151 0.00033
O6 0.01605 -0.05521 0.00597
O7 -0.01172 -0.00645 0.00686
O8 0.00127 -0.00024 0.00039
O9 -0.00324 0.00187 0.00050
O10 -0.00071 0.00059 -0.00109
O11 -0.00057 0.00006 -0.00242
O12 0.03826 0.00945 0.00952
O13 -0.00009 -0.00071 0.00333
O14 -0.00043 -0.00171 -0.00027
O15 0.00198 -0.00034 -0.00108
O16 -0.00013 0.00088 0.00832
Sn1 -0.00038 0.00009 -0.00504
Sn2 0.00029 -0.00060 0.00021
Sn3 0.00399 -0.00102 0.00317
Sn4 -0.00907 -0.00284 0.00610
Sn5 0.00031 -0.00047 -0.00289
Sn6 -0.00126 -0.00218 0.00058
Sn7 0.00012 -0.00194 -0.00130
Sn8 0.00274 0.00277 -0.00149
Sn9 -0.00213 -0.00120 0.00160
Sn10 0.00244 0.00221 -0.00320
Sn11 -0.00112 0.00102 -0.00007
Sn12 0.00241 -0.00141 -0.00292
Sn13 -0.00146 0.00070 0.00655
Sn14 -0.00267 0.00667 0.00490
Sn15 0.00050 0.00012 0.00278
Sn16 -0.00305 -0.00177 0.00039
Sn17 0.00492 0.00095 -0.00052
Sn18 0.00077 -0.00182 0.00120
Sn19 -0.00061 -0.00023 -0.00128
Sn20 -0.00238 0.00047 0.00169
Pb1 -0.00108 0.00115 -0.00072
Pb2 -0.00512 -0.00165 0.00165
Pb3 0.00408 0.00205 -0.00047
Pb4 0.00263 0.00092 0.00069

O2 moved by 0.00026 0.01500 -0.00010
C1 0.04220 0.52201 0.13029
C2 0.00314 -0.01174 -0.00360
C3 0.00247 -0.00636 0.00106
C4 -0.00010 0.00579 -0.00097
O1 -0.00279 0.01161 -0.00374
O2 -0.09042 -0.77188 -0.18671
O3 0.00046 0.01473 0.00480
O4 -0.00005 0.00342 0.00010
O5 -0.00032 0.00037 0.00126
O6 0.04273 0.16441 -0.02533
O7 0.00958 -0.00679 -0.00688
O8 -0.00360 -0.00342 -0.00332
O9 -0.00152 -0.00182 0.00179
O10 0.00136 0.00701 -0.00068
O11 0.00169 -0.00288 -0.00184
O12 -0.01238 0.07951 0.10786
O13 0.00054 -0.00205 0.00293
O14 -0.00274 0.00215 -0.00067
O15 -0.00588 0.00186 -0.00238
O16 -0.00075 -0.00841 0.00162
Sn1 -0.00328 0.00254 0.02207
Sn2 0.00230 -0.00201 0.00414
Sn3 -0.00332 -0.00065 -0.00150
Sn4 0.00080 0.02566 -0.01681
Sn5 -0.00087 -0.00165 -0.00085
Sn6 -0.00122 -0.00254 0.00000
Sn7 0.00053 -0.00172 -0.00147
Sn8 0.00293 0.00379 -0.00074
Sn9 -0.00221 -0.00140 0.00182
Sn10 0.00227 0.00231 -0.00291
Sn11 -0.00115 0.00091 0.00130
Sn12 0.00292 0.00054 -0.00429
Sn13 -0.00042 0.00813 -0.00716
Sn14 0.01021 -0.03560 -0.00280
Sn15 0.00177 -0.00167 -0.00254
Sn16 -0.00328 -0.00096 0.00034
Sn17 0.00510 0.00068 -0.00164
Sn18 0.00080 -0.00235 0.00141
Sn19 -0.00034 -0.00003 -0.00049
Sn20 -0.00273 0.00038 0.00195
Pb1 -0.00065 0.00110 0.00022
Pb2 -0.00722 -0.00045 -0.00105
Pb3 0.00447 0.00159 0.00024
Pb4 0.00899 0.00586 -0.00488

O2 moved by -0.00026 -0.01500 0.00010
C1 -0.03610 -0.45867 -0.10611
C2 -0.00857 0.01278 0.01357
C3 0.00126 0.00804 0.00003
C4 0.00136 -0.01017 -0.00254
O1 0.00447 -0.01079 0.00045
O2 0.08308 0.70758 0.15638
O3 0.00132 -0.01577 -0.01089
O4 -0.00168 -0.00344 -0.00234
O5 -0.00086 -0.00288 -0.00128
O6 -0.04127 -0.16030 0.02454
O7 -0.01098 0.00543 0.00332
O8 0.00415 0.00168 0.00345
O9 0.00174 0.00610 0.00041
O10 -0.00189 -0.00493 -0.00105
O11 -0.00179 0.00318 -0.00119
O12 0.01162 -0.07925 -0.10474
O13 -0.00002 0.00210 0.00191
O14 0.00190 -0.00475 0.00135
O15 0.00566 -0.00160 -0.00053
O16 -0.00044 0.00966 -0.00092
Sn1 0.00287 -0.00388 -0.02146
Sn2 -0.00201 0.00092 -0.00211
Sn3 0.00148 -0.00041 0.00221
Sn4 0.00006 -0.02884 0.02074
Sn5 -0.00008 -0.00077 -0.00080
Sn6 -0.00163 -0.00172 0.00101
Sn7 -0.00009 -0.00199 -0.00077
Sn8 0.00251 0.00185 -0.00228
Sn9 -0.00213 -0.00088 0.00123
Sn10 0.00260 0.00216 -0.00287
Sn11 -0.00066 0.00052 -0.00040
Sn12 -0.00025 0.00065 0.00317
Sn13 0.00137 -0.00630 0.00772
Sn14 -0.01109 0.03621 0.00476
Sn15 -0.00093 0.00154 0.00535
Sn16 -0.00321 -0.00241 0.00040
Sn17 0.00464 0.00158 -0.00033
Sn18 0.00080 -0.00144 0.00088
Sn19 -0.00085 -0.00039 -0.00139
Sn20 -0.00203 0.00063 0.00143
Pb1 -0.00129 0.00116 -0.00105
Pb2 -0.00369 -0.00293 0.00348
Pb3 0.00356 0.00243 -0.00072
Pb4 -0.00291 -0.00173 0.00796

O2 moved by 0.00061 0.00331 0.01462
C1 0.02290 0.26807 0.21036
C2 -0.00095 -0.00440 0.00222
C3 0.00268 -0.00170 0.00144
C4 0.00108 0.00109 -0.00043
O1 -0.00090 0.00426 -0.00523
O2 0.00794 -0.34669 -0.30820
O3 0.00202 0.00833 -0.00153
O4 -0.00122 0.00070 -0.00125
O5 0.00071 0.00010 -0.00077
O6 0.00113 -0.00957 -0.03033
O7 -0.00254 -0.00147 -0.00240
O8 0.00045 -0.00225 -0.00028
O9 -0.00175 0.00085 0.00049
O10 0.00024 0.00258 -0.00153
O11 -0.00010 -0.00113 -0.00281
O12 -0.01519 0.12395 0.07667
O13 0.00012 -0.00084 0.00229
O14 -0.00155 0.00064 -0.00123
O15 -0.00371 0.00064 -0.00419
O16 -0.00780 -0.00179 0.02316
Sn1 0.00030 0.00520 0.00284
Sn2 -0.00007 0.00072 0.00292
Sn3 0.00042 -0.00119 0.00222
Sn4 -0.00753 -0.03036 0.03945
Sn5 -0.00167 -0.00239 0.00183
Sn6 -0.00163 -0.00245 0.00062
Sn7 0.00044 -0.00166 -0.00094
Sn8 0.00286 0.00308 -0.00126
Sn9 -0.00227 -0.00105 0.00165
Sn10 0.00266 0.00247 -0.00304
Sn11 -0.00107 0.00019 0.00165
Sn12 0.00444 -0.00353 -0.00219
Sn13 -0.00519 -0.00047 -0.01247
Sn14 0.00034 -0.01325 0.01323
Sn15 0.00173 -0.00037 0.00049
Sn16 -0.00357 -0.00141 0.00053
Sn17 0.00486 0.00136 -0.00165
Sn18 0.00081 -0.00192 0.00158
Sn19 -0.00060 -0.00022 -0.00008
Sn20 -0.00253 0.00059 0.00232
Pb1 -0.00096 0.00110 -0.00036
Pb2 -0.00696 -0.00107 -0.00063
Pb3 0.00408 0.00187 -0.00016
Pb4 0.00755 0.00340 -0.00505

O2 moved by -0.00061 -0.00331 -0.01462
C1 -0.02217 -0.24593 -0.20868
C2 -0.00447 0.00555 0.00777
C3 0.00102 0.00349 -0.00034
C4 0.00018 -0.00560 -0.00309
O1 0.00261 -0.00357 0.00192
O2 -0.00860 0.32461 0.30346
O3 -0.00020 -0.00926 -0.00456
O4 -0.00053 -0.00075 -0.00102
O5 -0.00189 -0.00263 0.00080
O6 -0.00196 0.00668 0.03050
O7 0.00124 0.00001 -0.00121
O8 0.00014 0.00061 0.00039
O9 0.00206 0.00346 0.00173
O10 -0.00083 -0.00060 -0.00021
O11 -0.00003 0.00148 -0.00020
O12 0.01405 -0.12030 -0.07410
O13 0.00039 0.00092 0.00255
O14 0.00071 -0.00325 0.00194
O15 0.00356 -0.00037 0.00127
O16 0.00706 0.00314 -0.02358
Sn1 -0.00072 -0.00679 -0.00259
Sn2 0.00036 -0.00183 -0.00092
Sn3 -0.00230 0.00015 -0.00155
Sn4 0.00925 0.02943 -0.03836
Sn5 0.00074 0.00001 -0.00355
Sn6 -0.00122 -0.00181 0.00039
Sn7 0.00000 -0.00205 -0.00130
Sn8 0.00257 0.00255 -0.00176
Sn9 -0.00208 -0.00124 0.00141
Sn10 0.00220 0.00198 -0.00274
Sn11 -0.00079 0.00121 -0.00067
Sn12 -0.00178 0.00484 0.00104
Sn13 0.00630 0.00249 0.01352
Sn14 -0.00149 0.01414 -0.01091
Sn15 -0.00087 0.00022 0.00236
Sn16 -0.00291 -0.00196 0.00018
Sn17 0.00489 0.00089 -0.00030
Sn18 0.00079 -0.00188 0.00070
Sn19 -0.00058 -0.00020 -0.00183
Sn20 -0.00224 0.00042 0.00104
Pb1 -0.00098 0.00116 -0.00050
Pb2 -0.00393 -0.00232 0.00308
Pb3 0.00395 0.00217 -0.00032
Pb4 -0.00150 0.00074 0.00818

O3 moved by 0.01500 0.00000 -0.00016
C1 -0.00029 0.00339 0.00041
C2 0.20291 -0.09529 -0.14361
C3 -0.00701 0.00301 -0.00727
C4 0.00074 -0.00149 -0.00256
O1 -0.01353 -0.05447 -0.02314
O2 -0.00030 -0.00143 0.00021
O3 -0.23186 0.14006 0.22605
O4 0.00906 0.00170 -0.00061
O5 0.01394 0.00213 -0.07975
O6 -0.00061 -0.00147 0.00099
O7 -0.00083 -0.00410 -0.00895
O8 -0.00120 -0.00279 -0.00055
O9 0.00073 0.00209 0.00241
O10 0.00096 0.00130 0.00069
O11 0.00000 0.00008 -0.00110
O12 -0.00040 -0.00090 0.00042
O13 0.00031 -0.00081 0.00322
O14 0.01053 -0.00598 0.00351
O15 -0.00120 0.00200 -0.00130
O16 -0.00129 0.00250 -0.00043
Sn1 -0.00097 0.00164 0.00063
Sn2 0.00356 -0.00064 -0.00047
Sn3 -0.00489 0.00079 0.00117
Sn4 0.02022 0.01398 0.03010
Sn5 -0.00078 -0.00160 0.00044
Sn6 -0.00150 -0.00213 0.00045
Sn7 0.00028 -0.00182 -0.00120
Sn8 0.00262 0.00276 -0.00165
Sn9 -0.00221 -0.00118 0.00153
Sn10 0.00242 0.00226 -0.00289
Sn11 -0.00092 0.00042 0.00086
Sn12 -0.00922 -0.00484 -0.00028
Sn13 0.00627 0.00014 -0.00188
Sn14 0.00469 -0.00156 -0.00393
Sn15 -0.00038 -0.00125 0.00240
Sn16 -0.00343 -0.00175 0.00014
Sn17 0.00479 0.00119 -0.00128
Sn18 0.00081 -0.00192 0.00098
Sn19 -0.00057 -0.00025 -0.00087
Sn20 -0.00242 0.00062 0.00166
Pb1 -0.00066 0.00185 0.00092
Pb2 -0.00553 -0.00156 0.00142
Pb3 0.00384 0.00210 0.00000
Pb4 0.00332 0.00320 0.00309

O3 moved by -0.01500 0.00000 0.00016
C1 -0.00062 0.00031 -0.00042
C2 -0.20516 0.08912 0.14199
C3 0.01081 -0.00116 0.00839
C4 0.00049 -0.00303 -0.00092
O1 0.01435 0.05522 0.01976
O2 0.00046 -0.00044 -0.00230
O3 0.23252 -0.13318 -0.21956
O4 -0.01093 -0.00179 -0.00158
O5 -0.01575 -0.00484 0.07862
O6 -0.00001 -0.00019 -0.00079
O7 -0.00060 0.00273 0.00550
O8 0.00178 0.00106 0.00069
O9 -0.00045 0.00223 -0.00022
O10 -0.00157 0.00067 -0.00244
O11 -0.00011 0.00026 -0.00191
O12 -0.00016 0.00043 0.00027
O13 0.00021 0.00089 0.00160
O14 -0.01110 0.00334 -0.00285
O15 0.00106 -0.00177 -0.00160
O16 0.00022 -0.00121 0.00074
Sn1 0.00055 -0.00325 -0.00021
Sn2 -0.00332 -0.00045 0.00249
Sn3 0.00306 -0.00182 -0.00050
Sn4 -0.01875 -0.01386 -0.02880
Sn5 -0.00016 -0.00080 -0.00210
Sn6 -0.00136 -0.00213 0.00057
Sn7 0.00016 -0.00189 -0.00104
Sn8 0.00281 0.00287 -0.00137
Sn9 -0.00213 -0.00111 0.00153
Sn10 0.00244 0.00220 -0.00289
Sn11 -0.00095 0.00097 0.00014
Sn12 0.01198 0.00617 -0.00082
Sn13 -0.00523 0.00185 0.00270
Sn14 -0.00576 0.00228 0.00617
Sn15 0.00123 0.00111 0.00042
Sn16 -0.00306 -0.00161 0.00058
Sn17 0.00496 0.00106 -0.00067
Sn18 0.00078 -0.00187 0.00130
Sn19 -0.00062 -0.00017 -0.00102
Sn20 -0.00235 0.00039 0.00172
Pb1 -0.00129 0.00041 -0.00177
Pb2 -0.00536 -0.00184 0.00104
Pb3 0.00419 0.00194 -0.00048
Pb4 0.00271 0.00089 0.00003

O3 moved by 0.00026 0.01500 -0.00010
C1 -0.00142 -0.00939 -0.00076
C2 -0.06970 0.19832 0.11815
C3 0.00451 0.00504 0.00216
C4 0.00020 -0.00461 0.00027
O1 -0.05859 0.12078 0.06432
O2 0.00311 0.01444 0.00455
O3 0.12593 -0.27787 -0.20732
O4 -0.00271 -0.00285 -0.00286
O5 -0.00732 -0.04195 -0.00263
O6 0.00016 0.00727 -0.00117
O7 -0.00564 0.00315 0.00167
O8 0.00115 0.00471 0.00174
O9 -0.00002 0.00348 -0.00096
O10 -0.00273 -0.00113 -0.00225
O11 0.00015 0.00117 -0.00263
O12 -0.00033 0.00682 0.00104
O13 0.00080 0.00270 0.00038
O14 -0.00049 -0.00410 -0.00031
O15 0.00438 0.00284 -0.00421
O16 0.00024 0.00282 0.00004
Sn1 0.00197 -0.01064 -0.00222
Sn2 -0.00811 -0.00725 -0.00165
Sn3 0.00232 0.00020 0.00225
Sn4 0.00849 -0.00007 0.00795
Sn5 0.00017 -0.00059 -0.00241
Sn6 -0.00131 -0.00195 0.00073
Sn7 -0.00013 -0.00203 -0.00105
Sn8 0.00264 0.00247 -0.00101
Sn9 -0.00211 -0.00104 0.00177
Sn10 0.00247 0.00204 -0.00314
Sn11 -0.00057 0.00125 -0.00028
Sn12 0.00555 0.00438 -0.00006
Sn13 -0.00254 -0.00339 0.00444
Sn14 0.00084 -0.01300 0.01970
Sn15 -0.00127 -0.00051 0.00511
Sn16 -0.00294 -0.00191 0.00069
Sn17 0.00477 0.00107 -0.00040
Sn18 0.00094 -0.00187 0.00157
Sn19 -0.00065 -0.00030 -0.00103
Sn20 -0.00231 0.00044 0.00174
Pb1 -0.00139 0.00096 -0.00216
Pb2 -0.00532 -0.00206 0.00119
Pb3 0.00391 0.00222 -0.00101
Pb4 0.00285 -0.00008 -0.00002

O3 moved by -0.00026 -0.01500 0.00010
C1 0.00058 0.01308 0.00070
C2 0.07088 -0.20034 -0.11812
C3 -0.00073 -0.00339 -0.00100
C4 0.00104 0.00013 -0.00375
O1 0.06257 -0.12346 -0.07035
O2 -0.00279 -0.01591 -0.00640
O3 -0.13196 0.28316 0.21129
O4 0.00096 0.00278 0.00051
O5 0.00501 0.03930 0.00433
O6 -0.00077 -0.00892 0.00137
O7 0.00417 -0.00443 -0.00501
O8 -0.00060 -0.00645 -0.00158
O9 0.00030 0.00080 0.00310
O10 0.00213 0.00318 0.00050
O11 -0.00026 -0.00083 -0.00040
O12 -0.00025 -0.00722 -0.00030
O13 -0.00028 -0.00262 0.00443
O14 -0.00050 0.00155 0.00098
O15 -0.00451 -0.00257 0.00131
O16 -0.00134 -0.00167 0.00028
Sn1 -0.00242 0.00925 0.00267
Sn2 0.00843 0.00610 0.00365
Sn3 -0.00410 -0.00118 -0.00152
Sn4 -0.00658 0.00032 -0.00617
Sn5 -0.00110 -0.00180 0.00070
Sn6 -0.00155 -0.00231 0.00029
Sn7 0.00056 -0.00168 -0.00119
Sn8 0.00280 0.00316 -0.00202
Sn9 -0.00223 -0.00125 0.00129
Sn10 0.00239 0.00242 -0.00264
Sn11 -0.00129 0.00016 0.00126
Sn12 -0.00264 -0.00285 -0.00105
Sn13 0.00355 0.00543 -0.00352
Sn14 -0.00184 0.01361 -0.01757
Sn15 0.00211 0.00032 -0.00225
Sn16 -0.00354 -0.00146 0.00003
Sn17 0.00498 0.00118 -0.00154
Sn18 0.00065 -0.00192 0.00071
Sn19 -0.00054 -0.00012 -0.00087
Sn20 -0.00245 0.00057 0.00163
Pb1 -0.00056 0.00128 0.00129
Pb2 -0.00557 -0.00135 0.00125
Pb3 0.00412 0.00180 0.00052
Pb4 0.00319 0.00414 0.00311

O3 moved by 0.00061 0.00331 0.01462
C1 -0.00223 -0.00848 0.00077
C2 -0.10626 0.14411 0.30061
C3 0.00720 0.00273 0.00416
C4 0.00018 -0.00265 0.00257
O1 -0.04522 0.10825 0.00591
O2 0.00244 0.01005 -0.00005
O3 0.21965 -0.25932 -0.48309
O4 -0.00619 -0.00284 -0.00258
O5 -0.09993 -0.02561 0.12524
O6 0.00165 0.00316 -0.00606
O7 -0.01300 0.00491 0.00363
O8 -0.00107 -0.00299 0.00032
O9 -0.00146 0.00176 -0.00458
O10 -0.00166 -0.00013 -0.00360
O11 0.00007 0.00021 -0.00454
O12 -0.00030 0.00232 0.00078
O13 0.00138 0.00205 -0.00083
O14 -0.00042 -0.00176 -0.00470
O15 0.00169 0.00147 -0.00626
O16 0.00041 -0.00259 -0.00015
Sn1 0.00240 -0.00765 0.00050
Sn2 -0.00846 -0.00654 0.00149
Sn3 0.00447 0.00042 0.00415
Sn4 0.02725 0.01532 0.03705
Sn5 -0.00097 -0.00115 0.00037
Sn6 -0.00151 -0.00196 0.00105
Sn7 0.00003 -0.00182 -0.00018
Sn8 0.00247 0.00246 0.00011
Sn9 -0.00220 -0.00079 0.00190
Sn10 0.00265 0.00200 -0.00291
Sn11 0.00059 0.00168 -0.00070
Sn12 0.02113 0.01582 0.00403
Sn13 -0.00414 0.01438 0.00119
Sn14 -0.00010 -0.00267 0.02447
Sn15 -0.00019 0.00031 0.00289
Sn16 -0.00318 -0.00132 0.00155
Sn17 0.00468 0.00172 -0.00070
Sn18 0.00097 -0.00179 0.00215
Sn19 -0.00047 -0.00034 -0.00044
Sn20 -0.00223 0.00028 0.00227
Pb1 -0.00195 -0.00067 -0.00403
Pb2 -0.00585 -0.00225 0.00048
Pb3 0.00401 0.00187 -0.00109
Pb4 0.00365 -0.00199 -0.00321

O3 moved by -0.00061 -0.00331 -0.01462
C1 0.00133 0.01218 -0.00081
C2 0.12384 -0.16359 -0.31977
C3 -0.00342 -0.00107 -0.00296
C4 0.00105 -0.00187 -0.00604
O1 0.04774 -0.10863 -0.00824
O2 -0.00224 -0.01187 -0.00200
O3 -0.24609 0.27705 0.50314
O4 0.00438 0.00275 0.00021
O5 0.10210 0.02367 -0.12820
O6 -0.00226 -0.00480 0.00626
O7 0.01146 -0.00618 -0.00696
O8 0.00162 0.00130 -0.00019
O9 0.00175 0.00255 0.00681
O10 0.00106 0.00217 0.00184
O11 -0.00018 0.00016 0.00152
O12 -0.00026 -0.00277 -0.00011
O13 -0.00085 -0.00194 0.00562
O14 -0.00063 -0.00077 0.00538
O15 -0.00184 -0.00117 0.00335
O16 -0.00151 0.00392 0.00045
Sn1 -0.00282 0.00608 -0.00006
Sn2 0.00872 0.00535 0.00051
Sn3 -0.00628 -0.00139 -0.00342
Sn4 -0.02371 -0.01262 -0.03067
Sn5 0.00001 -0.00126 -0.00199
Sn6 -0.00135 -0.00230 -0.00004
Sn7 0.00040 -0.00188 -0.00206
Sn8 0.00298 0.00316 -0.00319
Sn9 -0.00216 -0.00148 0.00114
Sn10 0.00222 0.00245 -0.00285
Sn11 -0.00241 -0.00026 0.00163
Sn12 -0.01857 -0.01462 -0.00535
Sn13 0.00522 -0.01223 -0.00054
Sn14 -0.00085 0.00329 -0.02218
Sn15 0.00103 -0.00049 -0.00003
Sn16 -0.00331 -0.00206 -0.00082
Sn17 0.00507 0.00054 -0.00125
Sn18 0.00063 -0.00199 0.00014
Sn19 -0.00072 -0.00009 -0.00145
Sn20 -0.00253 0.00073 0.00110
Pb1 0.00001 0.00295 0.00321
Pb2 -0.00506 -0.00116 0.00195
Pb3 0.00401 0.00216 0.00061
Pb4 0.00241 0.00603 0.00626

O4 moved by 0.01500 0.00000 -0.00016
C1 -0.00101 0.00094 0.00143
C2 -0.01280 0.00364 0.01035
C3 0.34079 0.08689 0.14857
C4 -0.00051 -0.00543 -0.00083
O1 0.00369 -0.00065 -0.00224
O2 0.00068 -0.00016 -0.00159
O3 0.01095 -0.00233 -0.00834
O4 -0.48251 -0.11680 -0.25640
O5 0.00409 -0.00116 -0.00060
O6 0.00085 -0.00013 -0.00088
O7 0.00656 0.01117 0.00667
O8 0.00118 -0.00083 -0.00024
O9 -0.00143 0.00394 -0.00179
O10 0.01320 0.07274 0.02789
O11 -0.00069 -0.00104 -0.00407
O12 0.00020 0.00009 -0.00034
O13 0.00005 0.00137 0.00197
O14 0.09371 -0.03431 0.09150
O15 0.00197 -0.00475 -0.00172
O16 0.00161 -0.00089 -0.00015
Sn1 -0.00109 -0.00129 -0.00045
Sn2 0.00184 -0.00024 0.00234
Sn3 0.02234 -0.03485 -0.00785
Sn4 -0.00950 0.00098 0.00213
Sn5 -0.00048 -0.00124 -0.00071
Sn6 -0.00126 -0.00235 0.00059
Sn7 0.00002 -0.00191 -0.00085
Sn8 0.00276 0.00293 -0.00131
Sn9 -0.00180 -0.00098 0.00114
Sn10 0.00240 0.00201 -0.00289
Sn11 -0.00094 0.00058 0.00053
Sn12 0.00277 0.01355 -0.01322
Sn13 -0.00108 0.00106 0.00049
Sn14 -0.00907 -0.00043 0.00217
Sn15 0.01220 0.01063 0.00739
Sn16 -0.00288 -0.00170 0.00046
Sn17 0.00475 0.00139 -0.00063
Sn18 0.00096 -0.00181 0.00133
Sn19 -0.00082 -0.00023 -0.00077
Sn20 -0.00222 0.00035 0.00210
Pb1 -0.00098 0.00112 -0.00058
Pb2 -0.00547 -0.00187 0.00109
Pb3 0.00418 0.00177 -0.00063
Pb4 0.00285 0.00023 -0.00108

O4 moved by -0.01500 0.00000 0.00016
C1 0.00012 0.00279 -0.00144
C2 0.00756 -0.00247 -0.00044
C3 -0.36486 -0.09919 -0.17039
C4 0.00178 0.00099 -0.00270
O1 -0.00202 0.00136 -0.00102
O2 -0.00052 -0.00174 -0.00048
O3 -0.00892 0.00172 0.00239
O4 0.51027 0.13099 0.28115
O5 -0.00536 -0.00139 0.00056
O6 -0.00147 -0.00154 0.00110
O7 -0.00786 -0.01245 -0.01017
O8 -0.00060 -0.00088 0.00037
O9 0.00173 0.00028 0.00399
O10 -0.01348 -0.07200 -0.03042
O11 0.00056 0.00133 0.00110
O12 -0.00076 -0.00058 0.00103
O13 0.00046 -0.00133 0.00289
O14 -0.09724 0.03268 -0.09437
O15 -0.00210 0.00492 -0.00122
O16 -0.00272 0.00220 0.00047
Sn1 0.00066 -0.00028 0.00089
Sn2 -0.00157 -0.00085 -0.00031
Sn3 -0.02381 0.03412 0.00876
Sn4 0.01151 -0.00087 -0.00100
Sn5 -0.00046 -0.00116 -0.00097
Sn6 -0.00159 -0.00191 0.00042
Sn7 0.00042 -0.00179 -0.00140
Sn8 0.00267 0.00270 -0.00171
Sn9 -0.00254 -0.00131 0.00192
Sn10 0.00247 0.00245 -0.00289
Sn11 -0.00094 0.00082 0.00044
Sn12 -0.00013 -0.01247 0.01221
Sn13 0.00219 0.00090 0.00035
Sn14 0.00800 0.00128 -0.00008
Sn15 -0.01126 -0.01077 -0.00457
Sn16 -0.00361 -0.00167 0.00026
Sn17 0.00500 0.00086 -0.00132
Sn18 0.00065 -0.00199 0.00095
Sn19 -0.00037 -0.00020 -0.00115
Sn20 -0.00254 0.00067 0.00126
Pb1 -0.00096 0.00115 -0.00026
Pb2 -0.00541 -0.00152 0.00140
Pb3 0.00386 0.00226 0.00015
Pb4 0.00319 0.00388 0.00421

O4 moved by 0.00026 0.01500 -0.00010
C1 -0.00114 -0.00357 0.00179
C2 -0.00295 0.00623 0.00604
C3 0.07466 0.18807 0.05176
C4 -0.00082 -0.00940 -0.00208
O1 0.00136 -0.00337 -0.00122
O2 0.00013 0.00248 -0.00109
O3 0.00289 -0.00322 -0.00536
O4 -0.12877 -0.28783 -0.11412
O5 -0.00139 -0.00227 -0.00025
O6 0.00160 0.00209 -0.00140
O7 0.00704 0.00301 0.00242
O8 -0.00051 0.00180 0.00062
O9 -0.00046 0.00947 0.00367
O10 0.09334 0.09845 0.05247
O11 0.00256 0.01389 0.00127
O12 -0.00033 0.00119 -0.00035
O13 0.00099 0.00392 0.00049
O14 -0.03037 -0.03914 -0.01895
O15 -0.00318 0.00416 0.00228
O16 -0.00043 0.00195 -0.00028
Sn1 -0.00077 -0.00313 -0.00188
Sn2 0.00286 -0.00346 -0.00470
Sn3 -0.02046 0.03842 0.01451
Sn4 -0.00285 0.00100 0.00204
Sn5 -0.00029 -0.00091 -0.00005
Sn6 -0.00142 -0.00153 0.00049
Sn7 0.00041 -0.00228 -0.00089
Sn8 0.00279 0.00270 -0.00213
Sn9 -0.00255 -0.00078 0.00238
Sn10 0.00245 0.00198 -0.00199
Sn11 -0.00073 0.00069 0.00025
Sn12 0.00194 0.00220 -0.00087
Sn13 -0.00039 -0.00064 0.00029
Sn14 -0.00551 0.00075 0.00284
Sn15 0.01105 -0.02225 0.01224
Sn16 -0.00322 -0.00206 0.00021
Sn17 0.00495 0.00145 -0.00067
Sn18 0.00018 -0.00129 0.00135
Sn19 -0.00035 0.00053 0.00007
Sn20 -0.00288 0.00036 0.00255
Pb1 -0.00101 0.00126 -0.00095
Pb2 -0.00502 -0.00268 -0.00181
Pb3 0.00361 0.00248 -0.00108
Pb4 0.00299 -0.00073 0.00003

O4 moved by -0.00026 -0.01500 0.00010
C1 0.00026 0.00729 -0.00180
C2 -0.00252 -0.00517 0.00384
C3 -0.07542 -0.18624 -0.05335
C4 0.00200 0.00480 -0.00144
O1 0.00034 0.00416 -0.00206
O2 0.00002 -0.00438 -0.00100
O3 -0.00089 0.00255 -0.00061
O4 0.13436 0.28626 0.11392
O5 0.00027 -0.00029 0.00032
O6 -0.00224 -0.00377 0.00161
O7 -0.00819 -0.00424 -0.00582
O8 0.00107 -0.00350 -0.00048
O9 0.00064 -0.00488 -0.00153
O10 -0.09720 -0.09862 -0.05630
O11 -0.00267 -0.01355 -0.00436
O12 -0.00023 -0.00166 0.00103
O13 -0.00042 -0.00376 0.00426
O14 0.03090 0.03578 0.02055
O15 0.00306 -0.00392 -0.00519
O16 -0.00062 -0.00072 0.00057
Sn1 0.00037 0.00159 0.00232
Sn2 -0.00261 0.00227 0.00671
Sn3 0.01751 -0.03510 -0.01172
Sn4 0.00464 -0.00080 -0.00076
Sn5 -0.00066 -0.00148 -0.00163
Sn6 -0.00144 -0.00273 0.00053
Sn7 0.00003 -0.00143 -0.00135
Sn8 0.00264 0.00293 -0.00089
Sn9 -0.00179 -0.00152 0.00069
Sn10 0.00241 0.00248 -0.00378
Sn11 -0.00114 0.00071 0.00073
Sn12 0.00076 -0.00058 -0.00055
Sn13 0.00146 0.00264 0.00053
Sn14 0.00452 -0.00001 -0.00073
Sn15 -0.01017 0.02164 -0.00920
Sn16 -0.00327 -0.00131 0.00052
Sn17 0.00480 0.00081 -0.00127
Sn18 0.00141 -0.00251 0.00093
Sn19 -0.00083 -0.00095 -0.00193
Sn20 -0.00188 0.00065 0.00082
Pb1 -0.00093 0.00099 0.00009
Pb2 -0.00584 -0.00079 0.00411
Pb3 0.00442 0.00155 0.00058
Pb4 0.00303 0.00480 0.00302

O4 moved by 0.00061 0.00331 0.01462
C1 -0.00081 -0.00127 0.00224
C2 -0.00832 0.00152 0.00121
C3 0.15526 0.09512 0.21799
C4 0.00030 -0.00126 0.00543
O1 0.00309 0.00056 -0.00122
O2 0.00013 0.00103 -0.00145
O3 0.00219 -0.00269 -0.00473
O4 -0.30207 -0.17323 -0.27106
O5 0.00123 -0.00256 0.00280
O6 0.00101 0.00134 -0.00102
O7 0.00740 0.00244 0.00074
O8 -0.00062 0.00089 0.00058
O9 -0.00014 -0.00260 -0.00307
O10 0.05987 0.08219 -0.00297
O11 0.00114 0.00532 -0.00969
O12 -0.00026 0.00115 -0.00101
O13 0.00049 0.00135 0.00036
O14 0.09264 -0.03216 0.02960
O15 -0.00054 0.00439 -0.00015
O16 0.00085 -0.00042 0.00016
Sn1 -0.00006 -0.00200 -0.00205
Sn2 0.00227 -0.00420 -0.00320
Sn3 -0.01251 0.01991 0.02532
Sn4 -0.00440 0.00314 0.00630
Sn5 -0.00044 -0.00131 -0.00008
Sn6 -0.00150 -0.00215 0.00010
Sn7 0.00016 -0.00242 -0.00064
Sn8 0.00283 0.00278 -0.00134
Sn9 -0.00267 -0.00146 0.00261
Sn10 0.00252 0.00188 -0.00217
Sn11 -0.00043 0.00035 0.00101
Sn12 0.00152 0.01259 -0.01532
Sn13 -0.00125 0.00135 -0.00116
Sn14 -0.00672 -0.00306 0.00403
Sn15 0.00801 -0.00629 0.02046
Sn16 -0.00313 -0.00198 0.00029
Sn17 0.00504 0.00154 -0.00040
Sn18 0.00059 -0.00160 0.00145
Sn19 -0.00038 0.00035 0.00048
Sn20 -0.00268 -0.00003 0.00282
Pb1 -0.00080 0.00111 -0.00122
Pb2 -0.00508 -0.00255 -0.00186
Pb3 0.00377 0.00212 -0.00099
Pb4 0.00249 0.00079 0.00083

O4 moved by -0.00061 -0.00331 -0.01462
C1 -0.00009 0.00497 -0.00226
C2 0.00297 -0.00038 0.00874
C3 -0.17064 -0.10039 -0.22567
C4 0.00094 -0.00326 -0.00892
O1 -0.00140 0.00018 -0.00205
O2 0.00002 -0.00292 -0.00063
O3 -0.00029 0.00205 -0.00121
O4 0.32229 0.17940 0.27563
O5 -0.00241 0.00000 -0.00276
O6 -0.00164 -0.00301 0.00123
O7 -0.00869 -0.00374 -0.00421
O8 0.00120 -0.00259 -0.00044
O9 0.00043 0.00692 0.00521
O10 -0.06175 -0.08131 0.00210
O11 -0.00124 -0.00490 0.00670
O12 -0.00029 -0.00162 0.00170
O13 0.00003 -0.00127 0.00446
O14 -0.09500 0.03001 -0.02827
O15 0.00040 -0.00415 -0.00275
O16 -0.00193 0.00169 0.00014
Sn1 -0.00036 0.00043 0.00249
Sn2 -0.00199 0.00307 0.00522
Sn3 0.01037 -0.01937 -0.02415
Sn4 0.00638 -0.00301 -0.00511
Sn5 -0.00051 -0.00109 -0.00160
Sn6 -0.00136 -0.00212 0.00092
Sn7 0.00027 -0.00130 -0.00159
Sn8 0.00260 0.00285 -0.00169
Sn9 -0.00169 -0.00082 0.00046
Sn10 0.00235 0.00257 -0.00360
Sn11 -0.00143 0.00104 -0.00001
Sn12 0.00116 -0.01124 0.01414
Sn13 0.00234 0.00062 0.00199
Sn14 0.00572 0.00388 -0.00191
Sn15 -0.00712 0.00591 -0.01762
Sn16 -0.00335 -0.00139 0.00043
Sn17 0.00471 0.00072 -0.00153
Sn18 0.00101 -0.00219 0.00082
Sn19 -0.00080 -0.00078 -0.00237
Sn20 -0.00207 0.00105 0.00055
Pb1 -0.00114 0.00115 0.00037
Pb2 -0.00579 -0.00089 0.00423
Pb3 0.00426 0.00191 0.00050
Pb4 0.00354 0.00330 0.00227

O5 moved by 0.01500 0.00000 -0.00016
C1 -0.00047 0.00167 -0.00062
C2 0.16142 0.06260 -0.09015
C3 -0.00361 0.01039 -0.00125
C4 -0.00073 -0.00939 0.00018
O1 -0.02743 0.03184 -0.02104
O2 -0.00015 -0.00068 0.00026
O3 0.01594 -0.00736 -0.10644
O4 0.00392 -0.00093 0.00070
O5 -0.18598 -0.09604 0.19042
O6 -0.00114 0.00056 0.00082
O7 0.00262 -0.00168 -0.00274
O8 -0.00439 -0.00829 0.00050
O9 0.00359 0.00887 0.00941
O10 -0.00019 -0.00203 -0.00008
O11 0.00014 0.00314 0.00020
O12 -0.00021 0.00134 0.00022
O13 0.00215 0.00217 0.00001
O14 0.01096 -0.00957 0.01290
O15 0.00177 0.00056 -0.00156
O16 -0.00280 0.01981 -0.00222
Sn1 0.00380 -0.00791 -0.00218
Sn2 -0.00430 -0.00246 0.00103
Sn3 -0.00324 -0.00096 -0.00280
Sn4 0.00286 0.00879 0.01156
Sn5 -0.00042 -0.00140 -0.00110
Sn6 -0.00162 -0.00226 0.00003
Sn7 0.00048 -0.00150 -0.00153
Sn8 0.00287 0.00270 -0.00145
Sn9 -0.00218 -0.00109 0.00110
Sn10 0.00249 0.00267 -0.00295
Sn11 -0.00115 0.00072 0.00071
Sn12 0.01236 -0.00850 -0.00129
Sn13 0.01514 0.00717 -0.00347
Sn14 -0.00099 -0.00643 0.00712
Sn15 -0.00116 -0.00019 0.00200
Sn16 -0.00360 -0.00140 -0.00043
Sn17 0.00506 0.00112 -0.00094
Sn18 0.00066 -0.00191 0.00103
Sn19 -0.00044 -0.00013 -0.00082
Sn20 -0.00254 0.00100 0.00107
Pb1 -0.00056 0.00091 -0.00143
Pb2 -0.00531 -0.00163 0.00160
Pb3 0.00388 0.00289 0.00066
Pb4 0.00251 0.00281 0.00289

O5 moved by -0.01500 0.00000 0.00016
C1 -0.00042 0.00204 0.00059
C2 -0.16601 -0.06423 0.10451
C3 0.00726 -0.00855 0.00238
C4 0.00197 0.00483 -0.00369
O1 0.02970 -0.02996 0.01696
O2 0.00030 -0.00122 -0.00232
O3 -0.01322 0.00681 0.10167
O4 -0.00559 0.00086 -0.00298
O5 0.18054 0.09355 -0.19595
O6 0.00051 -0.00221 -0.00060
O7 -0.00396 0.00021 -0.00083
O8 0.00495 0.00669 -0.00034
O9 -0.00328 -0.00451 -0.00710
O10 -0.00041 0.00401 -0.00166
O11 -0.00024 -0.00275 -0.00319
O12 -0.00035 -0.00178 0.00045
O13 -0.00162 -0.00204 0.00479
O14 -0.01156 0.00688 -0.01176
O15 -0.00183 -0.00025 -0.00137
O16 0.00157 -0.01833 0.00253
Sn1 -0.00420 0.00625 0.00256
Sn2 0.00447 0.00125 0.00094
Sn3 0.00136 -0.00005 0.00347
Sn4 -0.00083 -0.00861 -0.01018
Sn5 -0.00053 -0.00101 -0.00057
Sn6 -0.00123 -0.00200 0.00098
Sn7 -0.00005 -0.00220 -0.00073
Sn8 0.00257 0.00293 -0.00157
Sn9 -0.00216 -0.00120 0.00196
Sn10 0.00238 0.00176 -0.00279
Sn11 -0.00072 0.00068 0.00027
Sn12 -0.00751 0.01080 0.00005
Sn13 -0.01428 -0.00482 0.00421
Sn14 -0.00003 0.00710 -0.00476
Sn15 0.00197 0.00003 0.00086
Sn16 -0.00288 -0.00197 0.00114
Sn17 0.00469 0.00113 -0.00101
Sn18 0.00094 -0.00188 0.00124
Sn19 -0.00075 -0.00029 -0.00108
Sn20 -0.00222 0.00001 0.00229
Pb1 -0.00139 0.00136 0.00058
Pb2 -0.00557 -0.00177 0.00087
Pb3 0.00415 0.00116 -0.00112
Pb4 0.00352 0.00130 0.00026

O5 moved by 0.00026 0.01500 -0.00010
C1 -0.00146 -0.00113 -0.00105
C2 0.05479 0.20605 -0.12373
C3 0.00227 0.00311 0.00123
C4 0.00050 -0.00652 -0.00425
O1 0.02810 0.12773 -0.10344
O2 0.00029 0.00065 0.00001
O3 0.00541 -0.04108 -0.02265
O4 -0.00070 -0.00103 -0.00224
O5 -0.09409 -0.30700 0.23457
O6 -0.00100 0.00257 -0.00003
O7 0.00133 -0.00154 -0.00241
O8 0.00367 0.01412 0.00124
O9 0.00087 0.00598 0.00608
O10 -0.00154 0.00029 -0.00162
O11 0.00053 0.00283 0.00107
O12 -0.00036 0.00309 0.00050
O13 0.00026 0.00314 0.00236
O14 -0.00094 -0.00536 0.00105
O15 0.00710 0.00325 -0.00399
O16 0.00540 0.02999 -0.00418
Sn1 0.00108 -0.01443 -0.00413
Sn2 -0.00713 -0.01015 -0.00318
Sn3 -0.00172 0.00080 -0.00091
Sn4 0.00069 0.00496 0.00724
Sn5 -0.00038 -0.00052 -0.00076
Sn6 -0.00145 -0.00202 0.00029
Sn7 0.00020 -0.00185 -0.00143
Sn8 0.00300 0.00258 -0.00136
Sn9 -0.00215 -0.00112 0.00152
Sn10 0.00209 0.00202 -0.00260
Sn11 -0.00105 0.00076 0.00032
Sn12 -0.00081 0.00051 -0.00496
Sn13 -0.00088 -0.01182 0.00274
Sn14 -0.00040 -0.00982 0.02242
Sn15 -0.00150 -0.00125 0.00412
Sn16 -0.00294 -0.00187 -0.00005
Sn17 0.00501 0.00093 -0.00076
Sn18 0.00068 -0.00185 0.00113
Sn19 -0.00052 -0.00019 -0.00129
Sn20 -0.00256 0.00067 0.00112
Pb1 -0.00107 0.00101 -0.00225
Pb2 -0.00510 -0.00163 0.00166
Pb3 0.00401 0.00259 -0.00032
Pb4 0.00244 0.00252 0.00289

O5 moved by -0.00026 -0.01500 0.00010
C1 0.00060 0.00491 0.00100
C2 -0.06646 -0.21015 0.14753
C3 0.00150 -0.00154 -0.00009
C4 0.00075 0.00206 0.00070
O1 -0.02731 -0.13055 0.10355
O2 -0.00016 -0.00260 -0.00209
O3 -0.00273 0.04072 0.01498
O4 -0.00107 0.00100 -0.00009
O5 0.09901 0.31143 -0.24982
O6 0.00038 -0.00430 0.00032
O7 -0.00266 0.00004 -0.00117
O8 -0.00307 -0.01571 -0.00110
O9 -0.00059 -0.00170 -0.00386
O10 0.00095 0.00180 -0.00013
O11 -0.00064 -0.00249 -0.00406
O12 -0.00020 -0.00358 0.00020
O13 0.00024 -0.00306 0.00249
O14 -0.00010 0.00286 -0.00046
O15 -0.00733 -0.00300 0.00116
O16 -0.00617 -0.02778 0.00436
Sn1 -0.00150 0.01281 0.00456
Sn2 0.00748 0.00901 0.00520
Sn3 -0.00016 -0.00177 0.00161
Sn4 0.00135 -0.00462 -0.00578
Sn5 -0.00056 -0.00186 -0.00091
Sn6 -0.00140 -0.00224 0.00073
Sn7 0.00023 -0.00185 -0.00081
Sn8 0.00243 0.00305 -0.00166
Sn9 -0.00220 -0.00117 0.00153
Sn10 0.00277 0.00242 -0.00316
Sn11 -0.00082 0.00063 0.00066
Sn12 0.00386 0.00110 0.00358
Sn13 0.00168 0.01406 -0.00195
Sn14 -0.00064 0.01053 -0.02040
Sn15 0.00237 0.00106 -0.00129
Sn16 -0.00354 -0.00150 0.00076
Sn17 0.00474 0.00132 -0.00119
Sn18 0.00092 -0.00194 0.00115
Sn19 -0.00067 -0.00023 -0.00061
Sn20 -0.00220 0.00034 0.00225
Pb1 -0.00089 0.00121 0.00135
Pb2 -0.00578 -0.00176 0.00080
Pb3 0.00402 0.00144 -0.00016
Pb4 0.00359 0.00160 0.00026

O5 moved by 0.00061 0.00331 0.01462
C1 -0.00038 0.00050 -0.00085
C2 -0.09340 -0.11016 0.34113
C3 0.00186 0.00553 0.00136
C4 0.00060 -0.00016 -0.00107
O1 -0.00697 -0.04979 -0.00818
O2 -0.00019 0.00068 -0.00181
O3 -0.07504 -0.01123 0.12118
O4 -0.00123 -0.00054 0.00154
O5 0.16156 0.16574 -0.44778
O6 0.00035 -0.00181 -0.00087
O7 -0.00339 0.00151 0.00074
O8 -0.00026 -0.00653 -0.00041
O9 -0.00090 -0.00013 -0.00215
O10 0.00065 -0.00104 -0.00010
O11 -0.00022 -0.00093 -0.00251
O12 -0.00037 -0.00079 0.00164
O13 0.00009 -0.00113 0.00245
O14 0.00784 -0.00525 0.00403
O15 -0.00305 -0.00184 -0.00049
O16 -0.00063 -0.00457 -0.00252
Sn1 -0.00090 0.00262 0.00227
Sn2 0.00309 0.00377 0.00396
Sn3 0.00063 -0.00267 -0.00050
Sn4 -0.00234 -0.01092 -0.01806
Sn5 0.00005 -0.00142 -0.00140
Sn6 -0.00146 -0.00213 0.00069
Sn7 0.00047 -0.00164 -0.00039
Sn8 0.00274 0.00298 -0.00046
Sn9 -0.00206 -0.00096 0.00153
Sn10 0.00250 0.00237 -0.00274
Sn11 -0.00076 0.00107 0.00054
Sn12 0.01462 0.00907 0.01180
Sn13 -0.00230 0.01159 0.00758
Sn14 -0.00227 0.00860 -0.00683
Sn15 0.00119 0.00156 -0.00205
Sn16 -0.00335 -0.00094 0.00148
Sn17 0.00495 0.00119 -0.00094
Sn18 0.00060 -0.00173 0.00132
Sn19 -0.00052 -0.00007 -0.00108
Sn20 -0.00231 0.00017 0.00173
Pb1 -0.00140 -0.00112 -0.00340
Pb2 -0.00541 -0.00183 0.00045
Pb3 0.00411 0.00147 -0.00005
Pb4 0.00320 0.00096 -0.00080

O5 moved by -0.00061 -0.00331 -0.01462
C1 -0.00052 0.00318 0.00085
C2 0.07715 0.09466 -0.31260
C3 0.00197 -0.00380 -0.00018
C4 0.00063 -0.00438 -0.00237
O1 0.00874 0.05085 0.00381
O2 0.00034 -0.00253 -0.00027
O3 0.07394 0.00982 -0.12365
O4 -0.00059 0.00047 -0.00384
O5 -0.14897 -0.15108 0.42720
O6 -0.00096 0.00015 0.00105
O7 0.00199 -0.00294 -0.00427
O8 0.00077 0.00467 0.00055
O9 0.00122 0.00447 0.00437
O10 -0.00125 0.00306 -0.00167
O11 0.00011 0.00129 -0.00052
O12 -0.00018 0.00032 -0.00096
O13 0.00045 0.00122 0.00233
O14 -0.00862 0.00267 -0.00324
O15 0.00293 0.00211 -0.00245
O16 -0.00051 0.00569 0.00289
Sn1 0.00052 -0.00417 -0.00184
Sn2 -0.00287 -0.00487 -0.00194
Sn3 -0.00245 0.00166 0.00120
Sn4 0.00425 0.01093 0.01916
Sn5 -0.00099 -0.00098 -0.00028
Sn6 -0.00139 -0.00214 0.00033
Sn7 -0.00004 -0.00207 -0.00186
Sn8 0.00269 0.00265 -0.00258
Sn9 -0.00228 -0.00133 0.00153
Sn10 0.00237 0.00208 -0.00304
Sn11 -0.00110 0.00033 0.00045
Sn12 -0.01184 -0.00784 -0.01342
Sn13 0.00337 -0.00933 -0.00691
Sn14 0.00119 -0.00777 0.00910
Sn15 -0.00035 -0.00171 0.00491
Sn16 -0.00316 -0.00243 -0.00078
Sn17 0.00480 0.00106 -0.00101
Sn18 0.00101 -0.00206 0.00096
Sn19 -0.00067 -0.00035 -0.00082
Sn20 -0.00245 0.00085 0.00165
Pb1 -0.00054 0.00344 0.00262
Pb2 -0.00548 -0.00157 0.00201
Pb3 0.00392 0.00257 -0.00043
Pb4 0.00284 0.00313 0.00393

O6 moved by 0.01500 0.00000 -0.00016
C1 0.13686 0.05818 -0.07155
C2 -0.00185 -0.00043 0.00305
C3 0.00314 -0.00321 0.00065
C4 -0.00118 0.00386 0.00281
O1 0.00036 0.00150 -0.00164
O2 -0.01631 0.04174 -0.00811
O3 0.00067 0.00019 -0.00095
O4 0.00031 0.00192 -0.00024
O5 -0.00142 -0.00195 0.00090
O6 -0.15393 -0.10206 0.14502
O7 0.00173 -0.00156 -0.00167
O8 0.00319 -0.00096 0.01202
O9 -0.00067 -0.00014 0.00109
O10 0.00316 0.00815 -0.00035
O11 0.00927 -0.00330 -0.00109
O12 -0.00554 0.01952 -0.06742
O13 0.00220 0.00043 0.00065
O14 -0.00155 -0.00007 0.00013
O15 0.01109 -0.00466 -0.00614
O16 -0.00251 -0.00403 -0.00064
Sn1 0.00851 0.00165 0.00404
Sn2 -0.00316 -0.00138 -0.00021
Sn3 -0.00155 0.00083 -0.00158
Sn4 -0.00335 -0.00442 0.00274
Sn5 -0.00054 -0.00106 -0.00089
Sn6 -0.00156 -0.00201 0.00002
Sn7 0.00032 -0.00193 -0.00145
Sn8 0.00258 0.00283 -0.00167
Sn9 -0.00204 -0.00121 0.00150
Sn10 0.00217 0.00245 -0.00265
Sn11 -0.00086 0.00084 0.00034
Sn12 0.00124 0.00255 0.00013
Sn13 0.00159 0.00032 -0.00153
Sn14 0.01710 -0.01027 -0.01284
Sn15 -0.00570 -0.00295 0.00083
Sn16 -0.00323 -0.00169 0.00025
Sn17 0.00500 0.00119 -0.00097
Sn18 0.00076 -0.00194 0.00071
Sn19 -0.00057 -0.00023 -0.00130
Sn20 -0.00232 0.00041 0.00125
Pb1 -0.00065 0.00092 -0.00009
Pb2 -0.00473 -0.00183 0.00169
Pb3 0.00391 0.00184 -0.00008
Pb4 0.00004 0.00198 0.00519

O6 moved by -0.01500 0.00000 0.00016
C1 -0.13762 -0.05782 0.07475
C2 -0.00347 0.00148 0.00679
C3 0.00062 0.00488 0.00048
C4 0.00246 -0.00825 -0.00625
O1 0.00129 -0.00068 -0.00164
O2 0.01712 -0.04333 0.00593
O3 0.00125 -0.00081 -0.00491
O4 -0.00205 -0.00193 -0.00202
O5 0.00022 -0.00062 -0.00084
O6 0.15146 0.10300 -0.14895
O7 -0.00302 0.00010 -0.00190
O8 -0.00271 -0.00077 -0.01211
O9 0.00095 0.00438 0.00112
O10 -0.00364 -0.00594 -0.00138
O11 -0.00909 0.00354 -0.00187
O12 0.00597 -0.02020 0.06860
O13 -0.00156 -0.00037 0.00413
O14 0.00063 -0.00246 0.00055
O15 -0.01158 0.00516 0.00337
O16 0.00139 0.00529 0.00095
Sn1 -0.00891 -0.00311 -0.00318
Sn2 0.00339 0.00020 0.00226
Sn3 -0.00033 -0.00181 0.00221
Sn4 0.00531 0.00446 -0.00148
Sn5 -0.00040 -0.00134 -0.00079
Sn6 -0.00129 -0.00225 0.00099
Sn7 0.00012 -0.00178 -0.00079
Sn8 0.00285 0.00280 -0.00135
Sn9 -0.00230 -0.00108 0.00156
Sn10 0.00269 0.00202 -0.00312
Sn11 -0.00100 0.00055 0.00065
Sn12 0.00146 -0.00123 -0.00124
Sn13 -0.00051 0.00169 0.00234
Sn14 -0.01804 0.01144 0.01502
Sn15 0.00649 0.00275 0.00190
Sn16 -0.00326 -0.00167 0.00047
Sn17 0.00475 0.00107 -0.00097
Sn18 0.00084 -0.00185 0.00156
Sn19 -0.00062 -0.00020 -0.00060
Sn20 -0.00245 0.00060 0.00212
Pb1 -0.00129 0.00133 -0.00075
Pb2 -0.00616 -0.00156 0.00075
Pb3 0.00411 0.00219 -0.00041
Pb4 0.00596 0.00212 -0.00201

O6 moved by 0.00026 0.01500 -0.00010
C1 0.04601 0.21279 -0.07687
C2 -0.00200 -0.00801 0.00315
C3 0.00301 -0.00477 0.00113
C4 0.00229 0.00174 -0.00326
O1 -0.00140 0.01477 0.00054
O2 0.05249 0.15842 -0.04729
O3 0.00033 0.00784 -0.00065
O4 -0.00013 0.00296 0.00044
O5 0.00077 0.00216 -0.00183
O6 -0.09824 -0.39650 0.14071
O7 0.00420 -0.00043 -0.00529
O8 -0.00112 -0.00630 -0.00036
O9 -0.00101 0.00037 0.00114
O10 0.00170 0.00868 -0.00019
O11 -0.00137 -0.00181 -0.00196
O12 0.02353 -0.02446 -0.05469
O13 -0.00049 -0.00197 0.00349
O14 -0.00125 0.00156 -0.00091
O15 -0.01050 -0.00181 -0.00022
O16 -0.00147 0.00306 0.01076
Sn1 0.00009 0.01817 0.00337
Sn2 0.00279 0.00026 0.00455
Sn3 -0.00197 -0.00254 0.00007
Sn4 -0.00504 -0.02441 0.01614
Sn5 -0.00085 -0.00139 -0.00058
Sn6 -0.00135 -0.00204 0.00016
Sn7 0.00039 -0.00173 -0.00103
Sn8 0.00248 0.00313 -0.00143
Sn9 -0.00227 -0.00117 0.00102
Sn10 0.00236 0.00248 -0.00286
Sn11 -0.00119 0.00072 0.00120
Sn12 0.00272 -0.00287 -0.00137
Sn13 -0.00349 0.00186 -0.00688
Sn14 -0.01052 0.03736 0.01157
Sn15 0.00217 0.00244 -0.00258
Sn16 -0.00328 -0.00131 0.00034
Sn17 0.00485 0.00135 -0.00136
Sn18 0.00088 -0.00189 0.00065
Sn19 -0.00052 -0.00028 -0.00133
Sn20 -0.00228 0.00024 0.00129
Pb1 -0.00067 0.00104 0.00066
Pb2 -0.00457 -0.00189 0.00249
Pb3 0.00409 0.00164 0.00000
Pb4 -0.00015 0.00253 0.00802

O6 moved by -0.00026 -0.01500 0.00010
C1 -0.05670 -0.22471 0.09424
C2 -0.00341 0.00903 0.00677
C3 0.00076 0.00647 0.00000
C4 -0.00103 -0.00635 -0.00022
O1 0.00291 -0.01347 -0.00400
O2 -0.05442 -0.16560 0.04676
O3 0.00159 -0.00844 -0.00534
O4 -0.00162 -0.00298 -0.00268
O5 -0.00192 -0.00462 0.00179
O6 0.11080 0.41039 -0.16060
O7 -0.00566 -0.00100 0.00181
O8 0.00200 0.00461 0.00070
O9 0.00132 0.00398 0.00106
O10 -0.00210 -0.00648 -0.00154
O11 0.00118 0.00218 -0.00107
O12 -0.02384 0.02491 0.05485
O13 0.00098 0.00206 0.00132
O14 0.00037 -0.00410 0.00158
O15 0.01020 0.00201 -0.00274
O16 0.00038 -0.00174 -0.01051
Sn1 -0.00051 -0.01932 -0.00315
Sn2 -0.00253 -0.00126 -0.00245
Sn3 0.00013 0.00149 0.00062
Sn4 0.00710 0.02455 -0.01516
Sn5 -0.00009 -0.00101 -0.00110
Sn6 -0.00151 -0.00222 0.00087
Sn7 0.00005 -0.00197 -0.00120
Sn8 0.00296 0.00250 -0.00158
Sn9 -0.00208 -0.00112 0.00202
Sn10 0.00250 0.00198 -0.00291
Sn11 -0.00067 0.00067 -0.00024
Sn12 -0.00005 0.00411 0.00026
Sn13 0.00457 -0.00004 0.00779
Sn14 0.00789 -0.03323 -0.00738
Sn15 -0.00131 -0.00253 0.00538
Sn16 -0.00322 -0.00205 0.00038
Sn17 0.00489 0.00091 -0.00059
Sn18 0.00072 -0.00190 0.00163
Sn19 -0.00067 -0.00015 -0.00056
Sn20 -0.00248 0.00077 0.00209
Pb1 -0.00127 0.00122 -0.00152
Pb2 -0.00631 -0.00151 -0.00003
Pb3 0.00393 0.00240 -0.00049
Pb4 0.00617 0.00156 -0.00489

O6 moved by 0.00061 0.00331 0.01462
C1 -0.04850 -0.03881 0.20301
C2 -0.00525 0.00454 0.01075
C3 0.00203 0.00205 0.00078
C4 0.00171 -0.00358 0.00329
O1 0.00279 -0.00760 -0.00301
O2 0.00552 0.01286 -0.03655
O3 0.00161 0.00024 -0.00823
O4 -0.00164 -0.00076 -0.00152
O5 0.00035 -0.00076 -0.00127
O6 0.11339 0.05117 -0.37499
O7 -0.00377 -0.00194 -0.00116
O8 0.01771 0.00164 0.01265
O9 -0.00009 0.00248 -0.00032
O10 -0.00168 0.00018 -0.00172
O11 0.00109 -0.00094 -0.00413
O12 -0.07338 -0.05728 0.13478
O13 0.00004 0.00102 0.00040
O14 0.00000 -0.00110 -0.00089
O15 -0.00274 -0.00250 -0.00767
O16 -0.00093 0.01297 0.00501
Sn1 -0.00100 0.00096 0.02264
Sn2 -0.00374 0.00400 0.00534
Sn3 0.00010 -0.00036 0.00160
Sn4 0.00183 0.00257 0.00180
Sn5 -0.00051 -0.00148 -0.00073
Sn6 -0.00116 -0.00252 0.00127
Sn7 -0.00007 -0.00157 -0.00059
Sn8 0.00295 0.00293 -0.00064
Sn9 -0.00248 -0.00113 0.00131
Sn10 0.00267 0.00219 -0.00309
Sn11 -0.00116 0.00072 0.00114
Sn12 0.00419 -0.00321 0.00040
Sn13 -0.00304 -0.00650 0.00067
Sn14 -0.01368 0.02606 0.04451
Sn15 0.00240 -0.00030 0.00140
Sn16 -0.00343 -0.00131 0.00056
Sn17 0.00465 0.00118 -0.00096
Sn18 0.00090 -0.00180 0.00247
Sn19 -0.00069 -0.00023 0.00000
Sn20 -0.00253 0.00080 0.00272
Pb1 -0.00133 0.00164 -0.00114
Pb2 -0.00699 -0.00137 -0.00013
Pb3 0.00408 0.00240 -0.00076
Pb4 0.00978 0.00242 -0.00902

O6 moved by -0.00061 -0.00331 -0.01462
C1 0.04378 0.03506 -0.19860
C2 -0.00006 -0.00350 -0.00095
C3 0.00170 -0.00030 0.00035
C4 -0.00049 -0.00085 -0.00694
O1 -0.00115 0.00852 -0.00027
O2 -0.00487 -0.01297 0.03411
O3 0.00030 -0.00082 0.00241
O4 -0.00011 0.00071 -0.00076
O5 -0.00156 -0.00183 0.00136
O6 -0.10739 -0.04689 0.37083
O7 0.00247 0.00044 -0.00244
O8 -0.01773 -0.00338 -0.01291
O9 0.00039 0.00180 0.00257
O10 0.00107 0.00184 0.00001
O11 -0.00122 0.00130 0.00116
O12 0.07038 0.05457 -0.13057
O13 0.00055 -0.00098 0.00447
O14 -0.00089 -0.00147 0.00161
O15 0.00279 0.00271 0.00483
O16 -0.00015 -0.01215 -0.00492
Sn1 0.00127 -0.00222 -0.02541
Sn2 0.00404 -0.00520 -0.00346
Sn3 -0.00196 -0.00066 -0.00093
Sn4 0.00003 -0.00268 -0.00037
Sn5 -0.00044 -0.00092 -0.00095
Sn6 -0.00170 -0.00174 -0.00027
Sn7 0.00050 -0.00214 -0.00166
Sn8 0.00248 0.00271 -0.00239
Sn9 -0.00186 -0.00116 0.00175
Sn10 0.00218 0.00228 -0.00266
Sn11 -0.00070 0.00067 -0.00015
Sn12 -0.00157 0.00459 -0.00161
Sn13 0.00416 0.00859 0.00004
Sn14 0.01155 -0.02298 -0.04182
Sn15 -0.00159 0.00014 0.00149
Sn16 -0.00306 -0.00206 0.00016
Sn17 0.00511 0.00107 -0.00099
Sn18 0.00069 -0.00199 -0.00021
Sn19 -0.00050 -0.00019 -0.00190
Sn20 -0.00223 0.00021 0.00064
Pb1 -0.00060 0.00059 0.00032
Pb2 -0.00390 -0.00203 0.00258
Pb3 0.00394 0.00161 0.00030
Pb4 -0.00369 0.00170 0.01209

O7 moved by 0.01500 0.00000 -0.00016
C1 -0.00462 -0.01052 -0.00099
C2 -0.00980 0.00403 0.01325
C3 -0.00832 -0.00161 -0.00557
C4 0.00279 0.00647 -0.00746
O1 0.00211 -0.00259 -0.00331
O2 0.01115 0.00929 -0.00586
O3 0.00079 -0.00537 -0.01451
O4 0.00629 0.00734 0.00506
O5 0.00268 0.00066 -0.00335
O6 0.00203 0.00411 -0.00433
O7 -0.31837 0.02965 0.00669
O8 -0.00011 -0.00045 -0.00040
O9 0.00293 -0.00397 0.00970
O10 0.00297 0.00521 -0.00030
O11 0.00258 -0.00626 0.00085
O12 0.00275 0.00431 0.00284
O13 -0.00201 -0.00537 0.00805
O14 0.00705 -0.00029 0.00243
O15 -0.00456 -0.00049 -0.00264
O16 0.00075 -0.00022 -0.00061
Sn1 -0.00206 -0.00038 0.00251
Sn2 0.00296 0.00120 0.00111
Sn3 0.15870 0.01994 0.00308
Sn4 0.13412 -0.05822 -0.01258
Sn5 -0.00070 -0.00130 -0.00050
Sn6 -0.00094 -0.00175 0.00004
Sn7 -0.00029 -0.00175 -0.00129
Sn8 0.00211 0.00254 -0.00010
Sn9 -0.00240 -0.00116 0.00126
Sn10 0.00235 0.00238 -0.00391
Sn11 0.00000 0.00108 0.00006
Sn12 -0.00309 -0.00087 -0.00334
Sn13 0.00219 -0.00019 0.00282
Sn14 0.00111 0.00093 0.00436
Sn15 0.00302 0.00101 0.00291
Sn16 -0.00303 -0.00196 0.00048
Sn17 0.00428 0.00063 -0.00150
Sn18 0.00072 -0.00160 0.00199
Sn19 -0.00167 -0.00098 -0.00191
Sn20 -0.00194 0.00142 0.00186
Pb1 -0.00106 0.00161 -0.00079
Pb2 -0.00593 0.00054 0.00499
Pb3 0.00396 0.00208 0.00012
Pb4 0.00853 0.00086 -0.00125

O7 moved by -0.01500 0.00000 0.00016
C1 0.00372 0.01403 0.00093
C2 0.00438 -0.00291 -0.00333
C3 0.01210 0.00345 0.00666
C4 -0.00161 -0.01102 0.00400
O1 -0.00041 0.00333 0.00005
O2 -0.01076 -0.01094 0.00350
O3 0.00112 0.00466 0.00841
O4 -0.00808 -0.00764 -0.00741
O5 -0.00385 -0.00319 0.00336
O6 -0.00263 -0.00569 0.00450
O7 0.32193 -0.02264 -0.00588
O8 0.00068 -0.00128 0.00051
O9 -0.00273 0.00835 -0.00771
O10 -0.00359 -0.00327 -0.00141
O11 -0.00274 0.00678 -0.00393
O12 -0.00327 -0.00463 -0.00214
O13 0.00257 0.00550 -0.00330
O14 -0.00788 -0.00236 -0.00186
O15 0.00439 0.00075 -0.00027
O16 -0.00186 0.00151 0.00086
Sn1 0.00164 -0.00118 -0.00202
Sn2 -0.00270 -0.00233 0.00094
Sn3 -0.17672 -0.02385 -0.00371
Sn4 -0.12102 0.05260 0.01166
Sn5 -0.00023 -0.00111 -0.00121
Sn6 -0.00192 -0.00251 0.00097
Sn7 0.00073 -0.00193 -0.00093
Sn8 0.00334 0.00310 -0.00291
Sn9 -0.00195 -0.00111 0.00176
Sn10 0.00250 0.00207 -0.00187
Sn11 -0.00185 0.00031 0.00094
Sn12 0.00578 0.00216 0.00229
Sn13 -0.00105 0.00218 -0.00193
Sn14 -0.00212 -0.00010 -0.00224
Sn15 -0.00221 -0.00116 -0.00015
Sn16 -0.00348 -0.00141 0.00022
Sn17 0.00546 0.00157 -0.00049
Sn18 0.00088 -0.00220 0.00025
Sn19 0.00049 0.00056 0.00003
Sn20 -0.00283 -0.00042 0.00149
Pb1 -0.00086 0.00065 -0.00004
Pb2 -0.00499 -0.00400 -0.00261
Pb3 0.00406 0.00194 -0.00058
Pb4 -0.00244 0.00338 0.00459

O7 moved by 0.00026 0.01500 -0.00010
C1 -0.00262 0.00427 0.00599
C2 -0.00022 -0.00267 0.00003
C3 -0.00212 -0.00092 -0.00253
C4 0.00175 0.00211 0.00480
O1 0.00035 0.00294 -0.00134
O2 0.00597 -0.00696 -0.00075
O3 -0.00232 0.00343 0.00175
O4 0.01091 0.00343 0.00080
O5 -0.00145 -0.00200 0.00243
O6 -0.00111 -0.00043 -0.00124
O7 0.01869 -0.06818 -0.01723
O8 0.00001 -0.00085 0.00044
O9 -0.00147 -0.00104 0.00220
O10 0.00086 0.00549 -0.00008
O11 -0.00683 0.00195 -0.00587
O12 0.00388 0.00199 -0.00160
O13 0.00104 -0.00012 0.00096
O14 -0.00056 -0.00119 0.00292
O15 0.00058 0.00157 -0.00131
O16 -0.00015 -0.00010 0.00058
Sn1 0.00003 -0.00082 -0.00003
Sn2 -0.00006 -0.00189 0.00091
Sn3 0.02642 0.01887 0.00413
Sn4 -0.05401 0.03935 0.00839
Sn5 -0.00048 -0.00106 -0.00078
Sn6 -0.00180 -0.00210 0.00068
Sn7 -0.00037 -0.00262 -0.00229
Sn8 0.00308 0.00303 -0.00053
Sn9 -0.00257 -0.00145 0.00268
Sn10 0.00259 0.00296 -0.00336
Sn11 -0.00041 0.00135 0.00040
Sn12 0.00166 0.00243 -0.00207
Sn13 0.00014 0.00263 -0.00045
Sn14 -0.00101 -0.00310 0.00158
Sn15 0.00126 -0.00514 0.00214
Sn16 -0.00343 -0.00024 0.00143
Sn17 0.00654 0.00322 -0.00054
Sn18 0.00080 -0.00217 0.00285
Sn19 -0.00066 -0.00039 -0.00089
Sn20 -0.00260 0.00092 0.00264
Pb1 -0.00163 0.00124 -0.00090
Pb2 -0.00622 -0.00131 0.00269
Pb3 0.00458 0.00214 -0.00059
Pb4 0.00295 0.00141 -0.00908

O7 moved by -0.00026 -0.01500 0.00010
C1 0.00172 -0.00045 -0.00590
C2 -0.00512 0.00378 0.00982
C3 0.00592 0.00262 0.00369
C4 -0.00051 -0.00643 -0.00821
O1 0.00133 -0.00218 -0.00193
O2 -0.00586 0.00503 -0.00139
O3 0.00432 -0.00411 -0.00769
O4 -0.01288 -0.00364 -0.00320
O5 0.00027 -0.00056 -0.00240
O6 0.00050 -0.00123 0.00144
O7 -0.02218 0.06579 0.01389
O8 0.00056 -0.00086 -0.00031
O9 0.00181 0.00525 0.00006
O10 -0.00147 -0.00349 -0.00168
O11 0.00657 -0.00156 0.00270
O12 -0.00433 -0.00241 0.00222
O13 -0.00052 0.00017 0.00385
O14 -0.00037 -0.00133 -0.00222
O15 -0.00072 -0.00129 -0.00159
O16 -0.00093 0.00137 -0.00026
Sn1 -0.00045 -0.00073 0.00044
Sn2 0.00034 0.00077 0.00111
Sn3 -0.02781 -0.01929 -0.00336
Sn4 0.05783 -0.03913 -0.00748
Sn5 -0.00047 -0.00135 -0.00090
Sn6 -0.00105 -0.00216 0.00033
Sn7 0.00080 -0.00109 0.00004
Sn8 0.00236 0.00261 -0.00247
Sn9 -0.00177 -0.00084 0.00039
Sn10 0.00228 0.00150 -0.00242
Sn11 -0.00149 0.00006 0.00056
Sn12 0.00100 -0.00113 0.00090
Sn13 0.00096 -0.00065 0.00126
Sn14 -0.00006 0.00389 0.00052
Sn15 -0.00040 0.00497 0.00069
Sn16 -0.00306 -0.00312 -0.00069
Sn17 0.00323 -0.00097 -0.00141
Sn18 0.00080 -0.00164 -0.00055
Sn19 -0.00054 -0.00003 -0.00101
Sn20 -0.00216 0.00008 0.00072
Pb1 -0.00032 0.00102 0.00006
Pb2 -0.00468 -0.00208 -0.00020
Pb3 0.00346 0.00188 0.00011
Pb4 0.00312 0.00296 0.01242

O7 moved by 0.00061 0.00331 0.01462
C1 0.00011 0.01191 0.00424
C2 0.00000 -0.00168 -0.00150
C3 -0.00440 -0.00005 -0.00430
C4 0.00156 0.00643 -0.00504
O1 0.00010 0.00334 -0.00063
O2 -0.00648 -0.00675 -0.00028
O3 -0.00671 0.00368 0.00242
O4 0.01022 0.00485 0.00080
O5 -0.00156 -0.00194 0.00310
O6 -0.00028 -0.00404 0.00108
O7 -0.00257 -0.03053 -0.04362
O8 0.00013 -0.00013 0.00096
O9 0.00847 -0.00234 0.00453
O10 0.00092 0.00484 -0.00023
O11 0.00103 -0.00293 -0.00247
O12 0.00031 -0.00211 -0.00294
O13 -0.00130 -0.00310 0.00580
O14 0.00106 -0.00266 0.00238
O15 0.00045 -0.00037 -0.00128
O16 0.00037 0.00003 0.00214
Sn1 -0.00027 -0.00056 -0.00244
Sn2 0.00080 0.00004 -0.00122
Sn3 0.00184 0.00660 0.01569
Sn4 -0.00574 0.00889 0.01488
Sn5 -0.00097 -0.00120 0.00072
Sn6 -0.00180 -0.00249 0.00092
Sn7 -0.00031 -0.00258 -0.00255
Sn8 0.00314 0.00287 -0.00021
Sn9 -0.00256 -0.00118 0.00299
Sn10 0.00313 0.00282 -0.00326
Sn11 -0.00115 0.00058 0.00170
Sn12 0.00045 0.00080 -0.00513
Sn13 0.00011 0.00196 -0.00484
Sn14 -0.00052 0.00006 0.00260
Sn15 0.00105 0.00004 0.00580
Sn16 -0.00268 -0.00131 0.00178
Sn17 0.00616 0.00421 0.00121
Sn18 0.00060 -0.00144 0.00248
Sn19 -0.00068 -0.00034 -0.00096
Sn20 -0.00225 0.00148 0.00338
Pb1 -0.00204 0.00083 -0.00208
Pb2 -0.00645 -0.00130 0.00338
Pb3 0.00485 0.00200 -0.00155
Pb4 0.00385 0.00277 0.00149

O7 moved by -0.00061 -0.00331 -0.01462
C1 -0.00097 -0.00810 -0.00425
C2 -0.00536 0.00278 0.01138
C3 0.00817 0.00175 0.00545
C4 -0.00033 -0.01098 0.00144
O1 0.00159 -0.00262 -0.00264
O2 0.00669 0.00481 -0.00176
O3 0.00877 -0.00444 -0.00846
O4 -0.01204 -0.00503 -0.00306
O5 0.00038 -0.00062 -0.00307
O6 -0.00035 0.00234 -0.00084
O7 0.00059 0.02821 0.03878
O8 0.00045 -0.00157 -0.00081
O9 -0.00833 0.00672 -0.00239
O10 -0.00152 -0.00280 -0.00154
O11 -0.00111 0.00324 -0.00047
O12 -0.00088 0.00161 0.00360
O13 0.00182 0.00317 -0.00095
O14 -0.00198 0.00013 -0.00164
O15 -0.00059 0.00063 -0.00159
O16 -0.00146 0.00124 -0.00183
Sn1 -0.00015 -0.00099 0.00284
Sn2 -0.00052 -0.00116 0.00321
Sn3 -0.00297 -0.00739 -0.01465
Sn4 0.00751 -0.00850 -0.01329
Sn5 0.00002 -0.00120 -0.00243
Sn6 -0.00107 -0.00178 0.00012
Sn7 0.00073 -0.00112 0.00028
Sn8 0.00232 0.00276 -0.00274
Sn9 -0.00178 -0.00110 0.00009
Sn10 0.00175 0.00165 -0.00253
Sn11 -0.00073 0.00084 -0.00071
Sn12 0.00223 0.00052 0.00396
Sn13 0.00095 0.00001 0.00569
Sn14 -0.00055 0.00075 -0.00053
Sn15 -0.00020 -0.00017 -0.00293
Sn16 -0.00381 -0.00203 -0.00102
Sn17 0.00364 -0.00193 -0.00314
Sn18 0.00100 -0.00238 -0.00021
Sn19 -0.00051 -0.00009 -0.00094
Sn20 -0.00253 -0.00045 -0.00001
Pb1 0.00008 0.00143 0.00122
Pb2 -0.00446 -0.00208 -0.00087
Pb3 0.00319 0.00202 0.00105
Pb4 0.00231 0.00191 0.00218

O8 moved by 0.01500 0.00000 -0.00016
C1 0.00529 0.01073 -0.00726
C2 -0.00289 -0.00088 0.00632
C3 0.00001 0.00450 0.00073
C4 0.00303 -0.00781 0.00341
O1 -0.00167 0.00283 -0.00272
O2 -0.00089 -0.00478 0.00003
O3 -0.00055 0.00058 -0.00450
O4 0.00001 -0.00084 -0.00193
O5 -0.00534 0.00219 -0.00111
O6 0.00272 -0.00233 0.01854
O7 -0.00107 -0.00100 -0.00186
O8 -0.22399 0.04721 0.01869
O9 0.00051 0.00495 0.00047
O10 0.00200 -0.00055 -0.00304
O11 -0.00021 0.00127 -0.00295
O12 -0.00362 -0.00024 0.00564
O13 0.02035 0.00356 -0.00132
O14 -0.00011 -0.00281 0.00210
O15 -0.00420 -0.00035 -0.01701
O16 0.01692 -0.03117 -0.00025
Sn1 0.10263 0.01878 -0.01112
Sn2 0.06424 -0.05883 -0.00516
Sn3 -0.00133 0.00006 0.00112
Sn4 0.00185 0.00194 0.00095
Sn5 -0.00071 -0.00240 -0.00030
Sn6 -0.00142 -0.00174 0.00030
Sn7 0.00053 -0.00210 -0.00066
Sn8 0.00266 0.00313 -0.00145
Sn9 -0.00226 -0.00130 0.00212
Sn10 0.00170 0.00259 -0.00156
Sn11 -0.00067 0.00074 0.00069
Sn12 -0.00257 0.00836 -0.00284
Sn13 0.02500 0.00948 -0.00091
Sn14 0.00619 -0.00393 0.00062
Sn15 -0.00281 -0.00088 0.00586
Sn16 -0.00348 -0.00160 0.00011
Sn17 0.00513 0.00102 -0.00136
Sn18 0.00073 -0.00171 0.00076
Sn19 -0.00026 -0.00045 -0.00126
Sn20 -0.00215 0.00022 0.00143
Pb1 -0.00002 0.00084 -0.00110
Pb2 -0.00586 -0.00168 0.00102
Pb3 0.00305 0.00208 -0.00080
Pb4 0.00351 0.00233 0.00153

O8 moved by -0.01500 0.00000 0.00016
C1 -0.00609 -0.00691 0.00726
C2 -0.00247 0.00188 0.00361
C3 0.00372 -0.00275 0.00040
C4 -0.00183 0.00349 -0.00713
O1 0.00341 -0.00198 -0.00053
O2 0.00103 0.00285 -0.00210
O3 0.00245 -0.00117 -0.00146
O4 -0.00176 0.00079 -0.00035
O5 0.00403 -0.00468 0.00111
O6 -0.00332 0.00065 -0.01796
O7 -0.00029 -0.00046 -0.00168
O8 0.21671 -0.05447 -0.02029
O9 -0.00019 -0.00076 0.00176
O10 -0.00258 0.00258 0.00129
O11 0.00011 -0.00090 0.00007
O12 0.00302 -0.00027 -0.00489
O13 -0.02029 -0.00358 0.00646
O14 -0.00079 0.00024 -0.00141
O15 0.00409 0.00061 0.01413
O16 -0.01745 0.03178 0.00057
Sn1 -0.09226 -0.01886 0.01097
Sn2 -0.06733 0.06201 0.00865
Sn3 -0.00053 -0.00105 -0.00047
Sn4 0.00015 -0.00178 0.00025
Sn5 -0.00024 0.00001 -0.00133
Sn6 -0.00144 -0.00252 0.00070
Sn7 -0.00009 -0.00160 -0.00158
Sn8 0.00278 0.00250 -0.00157
Sn9 -0.00208 -0.00099 0.00094
Sn10 0.00314 0.00189 -0.00416
Sn11 -0.00119 0.00066 0.00032
Sn12 0.00524 -0.00700 0.00172
Sn13 -0.02356 -0.00726 0.00171
Sn14 -0.00721 0.00471 0.00150
Sn15 0.00364 0.00068 -0.00305
Sn16 -0.00302 -0.00176 0.00062
Sn17 0.00463 0.00125 -0.00059
Sn18 0.00086 -0.00208 0.00152
Sn19 -0.00092 0.00003 -0.00063
Sn20 -0.00263 0.00079 0.00193
Pb1 -0.00193 0.00142 0.00026
Pb2 -0.00503 -0.00172 0.00143
Pb3 0.00498 0.00194 0.00037
Pb4 0.00253 0.00177 0.00159

O8 moved by 0.00026 0.01500 -0.00010
C1 0.00220 0.00866 -0.00031
C2 -0.00454 -0.01865 0.01662
C3 0.00322 -0.00799 0.00025
C4 0.00291 0.00475 -0.00774
O1 0.00541 0.01805 -0.00193
O2 -0.00053 -0.00351 -0.00187
O3 -0.00105 0.00531 -0.00635
O4 -0.00082 0.00260 0.00002
O5 -0.00826 0.01375 -0.00881
O6 -0.00043 -0.00628 0.00401
O7 -0.00026 -0.00073 -0.00107
O8 0.04924 -0.18083 -0.03034
O9 -0.00091 -0.00342 0.00155
O10 -0.00244 0.00576 0.00357
O11 -0.00078 -0.00126 0.00026
O12 -0.00036 -0.00177 0.00156
O13 0.00204 -0.00923 0.00803
O14 -0.00200 0.00225 -0.00278
O15 0.00158 0.00103 0.01455
O16 -0.02526 0.01331 0.00130
Sn1 0.01732 0.02515 -0.00054
Sn2 -0.05797 0.07931 0.00934
Sn3 -0.00127 -0.00073 -0.00094
Sn4 0.00138 0.00004 0.00109
Sn5 -0.00086 -0.00108 0.00180
Sn6 -0.00191 -0.00256 -0.00036
Sn7 0.00068 -0.00159 -0.00094
Sn8 0.00262 0.00369 -0.00175
Sn9 -0.00201 -0.00102 0.00147
Sn10 0.00252 0.00262 -0.00276
Sn11 -0.00084 0.00086 0.00160
Sn12 0.00485 -0.00260 0.00312
Sn13 0.01890 0.05638 0.00063
Sn14 -0.00464 -0.00174 -0.00316
Sn15 0.00300 0.00035 -0.00533
Sn16 -0.00386 -0.00079 0.00066
Sn17 0.00502 0.00182 -0.00131
Sn18 0.00043 -0.00198 0.00085
Sn19 -0.00044 0.00031 -0.00057
Sn20 -0.00282 0.00047 0.00213
Pb1 -0.00132 0.00028 0.00110
Pb2 -0.00600 -0.00157 0.00048
Pb3 0.00492 0.00068 0.00233
Pb4 0.00329 0.00188 0.00049

O8 moved by -0.00026 -0.01500 0.00010
C1 -0.00315 -0.00514 0.00042
C2 -0.00073 0.01969 -0.00672
C3 0.00050 0.00979 0.00087
C4 -0.00174 -0.00934 0.00433
O1 -0.00362 -0.01699 -0.00121
O2 0.00071 0.00167 -0.00017
O3 0.00292 -0.00588 0.00048
O4 -0.00093 -0.00267 -0.00231
O5 0.00708 -0.01633 0.00887
O6 -0.00028 0.00463 -0.00406
O7 -0.00111 -0.00073 -0.00250
O8 -0.04408 0.18444 0.02902
O9 0.00125 0.00777 0.00065
O10 0.00184 -0.00377 -0.00533
O11 0.00068 0.00161 -0.00330
O12 -0.00017 0.00131 -0.00095
O13 -0.00165 0.00931 -0.00325
O14 0.00113 -0.00484 0.00349
O15 -0.00174 -0.00078 -0.01746
O16 0.02479 -0.01239 -0.00100
Sn1 -0.01797 -0.02714 0.00103
Sn2 0.05400 -0.07724 -0.00585
Sn3 -0.00059 -0.00029 0.00165
Sn4 0.00060 0.00008 0.00011
Sn5 -0.00008 -0.00135 -0.00353
Sn6 -0.00095 -0.00170 0.00138
Sn7 -0.00025 -0.00212 -0.00131
Sn8 0.00281 0.00194 -0.00128
Sn9 -0.00234 -0.00127 0.00158
Sn10 0.00234 0.00183 -0.00302
Sn11 -0.00103 0.00053 -0.00063
Sn12 -0.00214 0.00390 -0.00430
Sn13 -0.01849 -0.06226 0.00011
Sn14 0.00358 0.00266 0.00527
Sn15 -0.00217 -0.00050 0.00822
Sn16 -0.00262 -0.00260 0.00005
Sn17 0.00473 0.00044 -0.00065
Sn18 0.00116 -0.00181 0.00142
Sn19 -0.00075 -0.00074 -0.00132
Sn20 -0.00194 0.00055 0.00123
Pb1 -0.00063 0.00199 -0.00191
Pb2 -0.00488 -0.00183 0.00198
Pb3 0.00312 0.00335 -0.00279
Pb4 0.00274 0.00222 0.00266

O8 moved by 0.00061 0.00331 0.01462
C1 0.00369 0.00918 -0.00865
C2 -0.00235 -0.00650 0.00828
C3 0.00235 -0.00160 0.00046
C4 0.00084 0.00156 -0.00308
O1 0.00234 0.00772 -0.00213
O2 -0.00040 -0.00497 -0.00074
O3 -0.00014 0.00259 -0.00387
O4 -0.00113 0.00107 -0.00052
O5 -0.00208 0.00333 -0.00275
O6 0.01185 -0.00276 0.01431
O7 -0.00105 -0.00037 -0.00080
O8 0.02160 -0.06923 -0.05289
O9 0.00028 -0.00016 0.00108
O10 -0.00058 0.00234 -0.00007
O11 0.00019 -0.00092 -0.00128
O12 -0.00264 -0.00031 0.00420
O13 -0.00506 -0.00164 0.00342
O14 -0.00085 -0.00011 -0.00063
O15 -0.00716 0.00832 0.00975
O16 -0.00696 0.00526 -0.00172
Sn1 -0.00137 0.00330 0.01429
Sn2 -0.02133 0.02775 0.01965
Sn3 -0.00100 -0.00044 -0.00051
Sn4 0.00184 0.00117 -0.00039
Sn5 0.00042 0.00167 -0.00124
Sn6 -0.00170 -0.00267 0.00034
Sn7 0.00062 -0.00176 -0.00138
Sn8 0.00323 0.00251 -0.00094
Sn9 -0.00179 -0.00098 0.00106
Sn10 0.00225 0.00226 -0.00310
Sn11 -0.00119 0.00086 -0.00014
Sn12 0.00240 -0.00071 0.00072
Sn13 0.00456 0.01549 0.01135
Sn14 -0.00322 -0.00436 -0.00302
Sn15 0.00346 0.00014 -0.00314
Sn16 -0.00357 -0.00158 0.00005
Sn17 0.00489 0.00195 -0.00028
Sn18 0.00021 -0.00168 0.00216
Sn19 -0.00021 -0.00016 -0.00074
Sn20 -0.00261 0.00073 0.00165
Pb1 -0.00064 0.00160 -0.00020
Pb2 -0.00537 -0.00161 0.00091
Pb3 0.00403 0.00176 0.00043
Pb4 0.00330 0.00196 0.00001

O8 moved by -0.00061 -0.00331 -0.01462
C1 -0.00450 -0.00543 0.00856
C2 -0.00302 0.00754 0.00168
C3 0.00140 0.00336 0.00068
C4 0.00039 -0.00607 -0.00034
O1 -0.00062 -0.00683 -0.00114
O2 0.00057 0.00304 -0.00129
O3 0.00206 -0.00322 -0.00208
O4 -0.00063 -0.00113 -0.00177
O5 0.00086 -0.00582 0.00274
O6 -0.01217 0.00103 -0.01373
O7 -0.00033 -0.00110 -0.00274
O8 -0.01974 0.06678 0.05256
O9 0.00002 0.00447 0.00110
O10 -0.00001 -0.00032 -0.00171
O11 -0.00030 0.00125 -0.00177
O12 0.00204 -0.00016 -0.00345
O13 0.00551 0.00177 0.00134
O14 -0.00004 -0.00245 0.00131
O15 0.00679 -0.00783 -0.01237
O16 0.00586 -0.00393 0.00209
Sn1 0.00016 -0.00502 -0.01396
Sn2 0.02095 -0.02842 -0.01794
Sn3 -0.00085 -0.00056 0.00121
Sn4 0.00015 -0.00099 0.00157
Sn5 -0.00137 -0.00410 -0.00046
Sn6 -0.00115 -0.00159 0.00068
Sn7 -0.00019 -0.00194 -0.00086
Sn8 0.00219 0.00312 -0.00210
Sn9 -0.00256 -0.00131 0.00200
Sn10 0.00263 0.00219 -0.00270
Sn11 -0.00067 0.00054 0.00114
Sn12 0.00029 0.00201 -0.00184
Sn13 -0.00339 -0.01336 -0.01029
Sn14 0.00214 0.00511 0.00508
Sn15 -0.00258 -0.00030 0.00597
Sn16 -0.00292 -0.00179 0.00068
Sn17 0.00486 0.00030 -0.00167
Sn18 0.00139 -0.00213 0.00010
Sn19 -0.00098 -0.00027 -0.00116
Sn20 -0.00216 0.00029 0.00172
Pb1 -0.00131 0.00063 -0.00064
Pb2 -0.00552 -0.00179 0.00154
Pb3 0.00401 0.00228 -0.00093
Pb4 0.00274 0.00214 0.00310

O9 moved by 0.01500 0.00000 -0.00016
C1 -0.00071 0.00631 0.00166
C2 -0.00343 -0.00071 0.00672
C3 0.00731 -0.00224 0.00434
C4 0.11891 0.03918 0.00988
O1 0.00133 0.00125 -0.00166
O2 0.00342 -0.00262 -0.00272
O3 0.00152 -0.00048 -0.00454
O4 -0.00242 -0.00063 -0.00117
O5 0.00275 -0.00067 -0.00131
O6 -0.00112 -0.00196 0.00017
O7 0.00221 -0.00239 0.00716
O8 0.00062 -0.00192 0.00045
O9 -0.07911 -0.09605 -0.00229
O10 -0.00132 0.00438 -0.00130
O11 -0.03329 0.01916 0.01097
O12 -0.00017 -0.00122 -0.00084
O13 -0.02399 0.03658 -0.01719
O14 -0.00147 0.00678 -0.00191
O15 0.00008 0.00009 -0.00131
O16 0.00840 -0.00203 0.00597
Sn1 0.00155 0.00337 -0.00070
Sn2 -0.00403 -0.00374 0.00199
Sn3 0.01200 0.00465 -0.00944
Sn4 -0.00227 0.00000 0.00219
Sn5 -0.00025 -0.00077 -0.00177
Sn6 -0.00123 -0.00219 0.00039
Sn7 -0.00010 -0.00194 -0.00120
Sn8 0.00265 0.00284 -0.00130
Sn9 -0.00210 -0.00130 0.00149
Sn10 0.00256 0.00235 -0.00308
Sn11 -0.00091 0.00089 0.00031
Sn12 0.00040 -0.00313 -0.00395
Sn13 -0.00443 0.00134 0.00097
Sn14 -0.00097 0.00038 0.00105
Sn15 -0.00250 -0.00390 -0.00082
Sn16 -0.00297 -0.00178 0.00057
Sn17 0.00486 0.00112 -0.00077
Sn18 0.00099 -0.00195 0.00112
Sn19 -0.00081 -0.00015 -0.00095
Sn20 -0.00226 0.00045 0.00173
Pb1 -0.00112 0.00103 -0.00032
Pb2 -0.00560 -0.00129 0.00140
Pb3 0.00424 0.00170 -0.00028
Pb4 0.00277 0.00124 0.00025

O9 moved by -0.01500 0.00000 0.00016
C1 -0.00019 -0.00274 -0.00175
C2 -0.00191 0.00185 0.00318
C3 -0.00361 0.00411 -0.00324
C4 -0.11897 -0.04619 -0.01381
O1 0.00033 -0.00052 -0.00161
O2 -0.00342 0.00080 0.00069
O3 0.00041 -0.00017 -0.00140
O4 0.00068 0.00048 -0.00106
O5 -0.00392 -0.00190 0.00135
O6 0.00049 0.00034 0.00004
O7 -0.00345 0.00090 -0.01050
O8 -0.00010 0.00026 -0.00029
O9 0.08184 0.10431 0.00571
O10 0.00074 -0.00244 -0.00046
O11 0.03266 -0.01981 -0.01458
O12 -0.00038 0.00078 0.00157
O13 0.02388 -0.03701 0.02223
O14 0.00056 -0.00960 0.00264
O15 -0.00030 0.00014 -0.00160
O16 -0.00969 0.00339 -0.00587
Sn1 -0.00198 -0.00501 0.00116
Sn2 0.00444 0.00272 -0.00002
Sn3 -0.01374 -0.00563 0.00961
Sn4 0.00424 0.00020 -0.00103
Sn5 -0.00069 -0.00162 0.00007
Sn6 -0.00162 -0.00207 0.00062
Sn7 0.00054 -0.00177 -0.00105
Sn8 0.00278 0.00279 -0.00172
Sn9 -0.00224 -0.00099 0.00158
Sn10 0.00230 0.00210 -0.00271
Sn11 -0.00096 0.00050 0.00067
Sn12 0.00230 0.00446 0.00286
Sn13 0.00558 0.00061 -0.00013
Sn14 -0.00004 0.00042 0.00106
Sn15 0.00339 0.00398 0.00374
Sn16 -0.00352 -0.00159 0.00015
Sn17 0.00489 0.00114 -0.00117
Sn18 0.00061 -0.00185 0.00116
Sn19 -0.00038 -0.00027 -0.00095
Sn20 -0.00250 0.00057 0.00164
Pb1 -0.00083 0.00123 -0.00054
Pb2 -0.00529 -0.00211 0.00106
Pb3 0.00379 0.00234 -0.00021
Pb4 0.00327 0.00285 0.00286

O9 moved by 0.00026 0.01500 -0.00010
C1 0.00197 0.00862 -0.00058
C2 -0.00323 -0.00801 0.00792
C3 0.00736 -0.01485 0.00426
C4 0.06076 0.45508 0.02883
O1 0.00334 0.00690 -0.00129
O2 0.00045 -0.00499 -0.00152
O3 0.00090 0.00104 -0.00365
O4 0.00089 0.00694 -0.00759
O5 0.00610 0.00244 -0.00348
O6 -0.00258 -0.00264 0.00097
O7 -0.00696 -0.00383 -0.00539
O8 0.00318 -0.00657 -0.00116
O9 -0.10799 -0.70946 -0.04267
O10 -0.00176 0.01368 -0.00032
O11 0.01940 0.12314 0.11074
O12 -0.00074 -0.00139 0.00071
O13 0.03899 0.13576 -0.08409
O14 0.00240 0.01942 -0.00346
O15 0.00657 0.00554 0.00140
O16 0.00232 -0.00768 0.00046
Sn1 0.00632 0.00228 0.00175
Sn2 -0.01884 -0.01923 0.00763
Sn3 0.00223 0.01594 0.00855
Sn4 0.00256 -0.00015 0.00111
Sn5 -0.00075 -0.00127 -0.00082
Sn6 -0.00115 -0.00256 0.00021
Sn7 -0.00030 -0.00161 -0.00101
Sn8 0.00246 0.00310 -0.00133
Sn9 -0.00192 -0.00158 0.00131
Sn10 0.00252 0.00258 -0.00301
Sn11 -0.00064 0.00077 0.00089
Sn12 -0.01104 0.00465 -0.00964
Sn13 -0.00313 0.00792 0.00079
Sn14 -0.00421 -0.00285 -0.00041
Sn15 -0.00571 -0.02955 -0.01035
Sn16 -0.00298 -0.00154 0.00079
Sn17 0.00474 0.00111 -0.00120
Sn18 0.00130 -0.00224 0.00093
Sn19 -0.00103 -0.00026 -0.00102
Sn20 -0.00214 0.00044 0.00140
Pb1 -0.00115 0.00075 0.00058
Pb2 -0.00614 -0.00060 0.00137
Pb3 0.00479 0.00081 0.00019
Pb4 0.00281 0.00394 0.00119

O9 moved by -0.00026 -0.01500 0.00010
C1 -0.00285 -0.00474 0.00060
C2 -0.00211 0.00899 0.00206
C3 -0.00365 0.01658 -0.00312
C4 -0.04856 -0.39976 -0.02819
O1 -0.00163 -0.00606 -0.00197
O2 -0.00025 0.00302 -0.00058
O3 0.00105 -0.00165 -0.00226
O4 -0.00261 -0.00721 0.00549
O5 -0.00721 -0.00492 0.00346
O6 0.00194 0.00092 -0.00074
O7 0.00546 0.00236 0.00173
O8 -0.00252 0.00478 0.00126
O9 0.09615 0.64850 0.03943
O10 0.00117 -0.01163 -0.00143
O11 -0.01902 -0.11959 -0.11020
O12 0.00017 0.00087 -0.00004
O13 -0.03716 -0.13139 0.08603
O14 -0.00361 -0.02256 0.00419
O15 -0.00665 -0.00521 -0.00427
O16 -0.00331 0.00891 -0.00005
Sn1 -0.00663 -0.00373 -0.00134
Sn2 0.01883 0.01781 -0.00554
Sn3 -0.00405 -0.01730 -0.00702
Sn4 -0.00052 0.00024 0.00006
Sn5 -0.00019 -0.00114 -0.00085
Sn6 -0.00170 -0.00171 0.00078
Sn7 0.00073 -0.00209 -0.00123
Sn8 0.00297 0.00254 -0.00169
Sn9 -0.00240 -0.00071 0.00173
Sn10 0.00235 0.00188 -0.00277
Sn11 -0.00122 0.00061 0.00011
Sn12 0.01337 -0.00383 0.00813
Sn13 0.00416 -0.00583 0.00005
Sn14 0.00312 0.00366 0.00249
Sn15 0.00645 0.02909 0.01306
Sn16 -0.00350 -0.00182 -0.00007
Sn17 0.00500 0.00114 -0.00075
Sn18 0.00031 -0.00155 0.00135
Sn19 -0.00016 -0.00016 -0.00088
Sn20 -0.00262 0.00057 0.00196
Pb1 -0.00080 0.00150 -0.00140
Pb2 -0.00476 -0.00278 0.00108
Pb3 0.00325 0.00322 -0.00062
Pb4 0.00321 0.00020 0.00194

O9 moved by 0.00061 0.00331 0.01462
C1 -0.00010 0.00289 0.00132
C2 -0.00469 -0.00339 0.01259
C3 0.00764 -0.00479 0.00367
C4 0.03066 0.12717 0.14690
O1 0.00065 0.00280 -0.00413
O2 0.00085 -0.00123 -0.00200
O3 0.00220 -0.00206 -0.00844
O4 -0.00341 0.00408 -0.00716
O5 0.00892 0.00420 -0.00542
O6 -0.00086 -0.00124 -0.00116
O7 0.00659 -0.00055 0.00070
O8 0.00028 -0.00166 -0.00026
O9 -0.03172 -0.19444 -0.25468
O10 -0.00109 0.00524 -0.00163
O11 0.01552 0.13897 0.06185
O12 -0.00013 -0.00031 -0.00029
O13 -0.01813 -0.06575 -0.00383
O14 -0.00210 0.00541 -0.00109
O15 0.00246 0.00158 -0.00545
O16 0.00495 -0.00488 0.00322
Sn1 -0.00086 0.00365 0.00005
Sn2 0.00444 0.00128 0.00301
Sn3 -0.00425 0.00074 0.05019
Sn4 -0.00172 0.00157 0.00399
Sn5 -0.00066 -0.00139 0.00004
Sn6 -0.00147 -0.00166 0.00165
Sn7 0.00015 -0.00208 0.00021
Sn8 0.00271 0.00276 -0.00094
Sn9 -0.00209 -0.00159 0.00176
Sn10 0.00250 0.00226 -0.00309
Sn11 -0.00076 0.00083 0.00070
Sn12 -0.00652 -0.00032 0.00774
Sn13 -0.00272 0.00197 -0.00009
Sn14 -0.00127 -0.00098 0.00269
Sn15 -0.00599 -0.01821 -0.00299
Sn16 -0.00340 -0.00132 0.00079
Sn17 0.00491 0.00155 -0.00088
Sn18 0.00083 -0.00202 0.00133
Sn19 -0.00040 0.00028 0.00115
Sn20 -0.00239 0.00038 0.00252
Pb1 -0.00095 0.00075 -0.00099
Pb2 -0.00503 -0.00281 -0.00148
Pb3 0.00404 0.00148 -0.00143
Pb4 0.00241 0.00082 -0.00071

O9 moved by -0.00061 -0.00331 -0.01462
C1 -0.00081 0.00082 -0.00132
C2 -0.00062 0.00460 -0.00279
C3 -0.00408 0.00674 -0.00266
C4 -0.02931 -0.12911 -0.15196
O1 0.00100 -0.00213 0.00086
O2 -0.00069 -0.00065 -0.00008
O3 -0.00027 0.00143 0.00258
O4 0.00168 -0.00412 0.00495
O5 -0.01028 -0.00683 0.00554
O6 0.00026 -0.00043 0.00137
O7 -0.00794 -0.00089 -0.00419
O8 0.00026 0.00003 0.00041
O9 0.03229 0.19517 0.25363
O10 0.00054 -0.00331 -0.00011
O11 -0.01536 -0.13489 -0.06397
O12 -0.00042 -0.00018 0.00097
O13 0.01853 0.06484 0.00973
O14 0.00115 -0.00829 0.00196
O15 -0.00261 -0.00134 0.00248
O16 -0.00624 0.00630 -0.00304
Sn1 0.00034 -0.00528 0.00036
Sn2 -0.00392 -0.00213 -0.00103
Sn3 0.00251 -0.00328 -0.04599
Sn4 0.00373 -0.00147 -0.00281
Sn5 -0.00028 -0.00101 -0.00172
Sn6 -0.00138 -0.00260 -0.00067
Sn7 0.00028 -0.00163 -0.00246
Sn8 0.00273 0.00287 -0.00208
Sn9 -0.00225 -0.00070 0.00129
Sn10 0.00236 0.00218 -0.00269
Sn11 -0.00111 0.00056 0.00028
Sn12 0.00884 0.00119 -0.00959
Sn13 0.00391 -0.00008 0.00090
Sn14 0.00024 0.00183 -0.00059
Sn15 0.00681 0.01818 0.00586
Sn16 -0.00309 -0.00205 -0.00008
Sn17 0.00484 0.00070 -0.00106
Sn18 0.00077 -0.00176 0.00094
Sn19 -0.00079 -0.00071 -0.00303
Sn20 -0.00237 0.00063 0.00085
Pb1 -0.00099 0.00152 0.00014
Pb2 -0.00584 -0.00061 0.00391
Pb3 0.00399 0.00259 0.00101
Pb4 0.00363 0.00329 0.00386

O10 moved by 0.01500 0.00000 -0.00016
C1 -0.00067 0.00072 0.00149
C2 -0.00469 0.00451 0.00400
C3 0.13697 0.06147 0.01753
C4 0.00022 -0.00147 -0.00167
O1 0.00543 -0.00158 -0.00029
O2 0.00047 0.00064 -0.00087
O3 0.00220 -0.00273 -0.00381
O4 0.01235 0.09540 0.03963
O5 -0.00046 -0.00249 0.00126
O6 0.00303 0.00095 -0.00184
O7 0.00259 0.00037 -0.00092
O8 0.00262 -0.00311 0.00016
O9 -0.00090 0.00065 0.00064
O10 -0.18692 -0.07103 -0.09787
O11 -0.00071 0.00307 -0.00322
O12 -0.00052 0.00162 -0.00027
O13 0.00062 -0.00032 0.00225
O14 -0.01227 -0.06847 0.01675
O15 0.02013 0.00097 0.00584
O16 0.00062 -0.00019 0.00017
Sn1 -0.00101 -0.00193 -0.00136
Sn2 -0.00165 0.00149 0.00071
Sn3 0.00189 -0.01034 0.00022
Sn4 -0.00177 0.00149 0.00223
Sn5 -0.00045 -0.00129 -0.00072
Sn6 -0.00144 -0.00210 0.00038
Sn7 0.00009 -0.00179 -0.00089
Sn8 0.00276 0.00297 -0.00103
Sn9 -0.00158 -0.00165 0.00130
Sn10 0.00251 0.00214 -0.00303
Sn11 -0.00070 0.00076 0.00032
Sn12 0.00178 0.00507 -0.00704
Sn13 -0.00051 0.00218 -0.00028
Sn14 -0.01470 -0.00778 -0.00246
Sn15 0.03476 -0.00825 0.02920
Sn16 -0.00313 -0.00165 0.00046
Sn17 0.00493 0.00108 -0.00083
Sn18 0.00107 -0.00240 0.00118
Sn19 -0.00065 -0.00013 -0.00051
Sn20 -0.00251 0.00039 0.00192
Pb1 -0.00111 0.00107 -0.00060
Pb2 -0.00535 -0.00188 0.00046
Pb3 0.00418 0.00188 -0.00011
Pb4 0.00244 0.00171 0.00148

O10 moved by -0.01500 0.00000 0.00016
C1 -0.00020 0.00308 -0.00151
C2 -0.00071 -0.00359 0.00586
C3 -0.13510 -0.06189 -0.01644
C4 0.00103 -0.00288 -0.00179
O1 -0.00389 0.00249 -0.00305
O2 -0.00033 -0.00260 -0.00122
O3 -0.00028 0.00216 -0.00209
O4 -0.01455 -0.09407 -0.04123
O5 -0.00068 -0.00003 -0.00123
O6 -0.00372 -0.00270 0.00208
O7 -0.00398 -0.00185 -0.00263
O8 -0.00201 0.00134 -0.00004
O9 0.00116 0.00355 0.00155
O10 0.18668 0.07547 0.09381
O11 0.00066 -0.00286 0.00019
O12 -0.00003 -0.00216 0.00096
O13 -0.00009 0.00033 0.00256
O14 0.01216 0.06543 -0.01609
O15 -0.02003 -0.00091 -0.00880
O16 -0.00167 0.00142 0.00012
Sn1 0.00058 0.00040 0.00183
Sn2 0.00189 -0.00258 0.00137
Sn3 -0.00373 0.00954 0.00057
Sn4 0.00375 -0.00134 -0.00101
Sn5 -0.00049 -0.00110 -0.00096
Sn6 -0.00141 -0.00216 0.00064
Sn7 0.00035 -0.00191 -0.00135
Sn8 0.00267 0.00266 -0.00200
Sn9 -0.00277 -0.00064 0.00176
Sn10 0.00235 0.00232 -0.00275
Sn11 -0.00116 0.00063 0.00067
Sn12 0.00088 -0.00358 0.00571
Sn13 0.00159 -0.00017 0.00111
Sn14 0.01379 0.00870 0.00469
Sn15 -0.03298 0.00688 -0.02465
Sn16 -0.00336 -0.00172 0.00026
Sn17 0.00482 0.00117 -0.00111
Sn18 0.00052 -0.00139 0.00110
Sn19 -0.00054 -0.00029 -0.00138
Sn20 -0.00226 0.00062 0.00145
Pb1 -0.00083 0.00119 -0.00025
Pb2 -0.00554 -0.00152 0.00198
Pb3 0.00385 0.00214 -0.00037
Pb4 0.00360 0.00241 0.00164

O10 moved by 0.00026 0.01500 -0.00010
C1 -0.00221 -0.00685 0.00425
C2 0.00258 0.00837 0.00841
C3 0.06607 0.48514 0.02991
C4 -0.00047 -0.01898 -0.00701
O1 -0.00148 -0.00563 -0.00132
O2 0.00048 0.00506 -0.00076
O3 0.00128 -0.00255 -0.00367
O4 0.07336 0.10002 0.05923
O5 -0.00367 -0.00203 -0.00179
O6 0.00666 0.00657 -0.00277
O7 0.00367 0.00376 0.00100
O8 -0.00126 0.00392 0.00041
O9 0.00356 0.01475 0.00247
O10 -0.08197 -0.73146 -0.04300
O11 -0.00227 0.01556 -0.00278
O12 -0.00030 0.00105 -0.00079
O13 -0.00116 0.00690 0.00313
O14 -0.05653 0.14674 -0.04622
O15 -0.00830 -0.00044 0.00329
O16 -0.00369 0.00648 0.00013
Sn1 -0.00176 -0.00454 -0.00285
Sn2 0.00703 -0.00253 -0.00550
Sn3 -0.00186 -0.02889 -0.01000
Sn4 0.00163 -0.00233 -0.00266
Sn5 -0.00033 -0.00102 -0.00032
Sn6 -0.00174 -0.00185 0.00031
Sn7 0.00056 -0.00228 -0.00113
Sn8 0.00298 0.00244 -0.00248
Sn9 -0.00256 -0.00046 0.00144
Sn10 0.00242 0.00221 -0.00246
Sn11 -0.00127 0.00040 -0.00026
Sn12 0.00319 -0.01610 0.02001
Sn13 0.00165 -0.00290 0.00106
Sn14 -0.00557 0.00604 -0.00005
Sn15 0.00153 0.01508 0.00188
Sn16 -0.00340 -0.00250 -0.00026
Sn17 0.00514 0.00136 -0.00056
Sn18 0.00008 -0.00087 0.00126
Sn19 -0.00026 0.00015 -0.00073
Sn20 -0.00276 0.00067 0.00187
Pb1 -0.00084 0.00154 -0.00098
Pb2 -0.00504 -0.00246 -0.00010
Pb3 0.00345 0.00278 -0.00059
Pb4 0.00335 -0.00035 0.00095

O10 moved by -0.00026 -0.01500 0.00010
C1 0.00132 0.01052 -0.00433
C2 -0.00785 -0.00705 0.00152
C3 -0.05282 -0.42121 -0.02441
C4 0.00173 0.01440 0.00365
O1 0.00322 0.00626 -0.00193
O2 -0.00033 -0.00693 -0.00129
O3 0.00064 0.00185 -0.00228
O4 -0.07269 -0.09788 -0.05980
O5 0.00241 -0.00057 0.00182
O6 -0.00747 -0.00837 0.00294
O7 -0.00497 -0.00514 -0.00449
O8 0.00176 -0.00553 -0.00028
O9 -0.00325 -0.01041 -0.00031
O10 0.07061 0.66548 0.03549
O11 0.00229 -0.01559 -0.00020
O12 -0.00027 -0.00147 0.00151
O13 0.00175 -0.00684 0.00155
O14 0.05360 -0.14409 0.04539
O15 0.00824 0.00076 -0.00611
O16 0.00254 -0.00510 0.00016
Sn1 0.00136 0.00291 0.00330
Sn2 -0.00676 0.00127 0.00753
Sn3 0.00000 0.02765 0.01058
Sn4 0.00040 0.00246 0.00378
Sn5 -0.00061 -0.00138 -0.00136
Sn6 -0.00112 -0.00241 0.00070
Sn7 -0.00012 -0.00143 -0.00111
Sn8 0.00247 0.00318 -0.00056
Sn9 -0.00178 -0.00182 0.00162
Sn10 0.00245 0.00224 -0.00331
Sn11 -0.00061 0.00098 0.00123
Sn12 -0.00046 0.01718 -0.02077
Sn13 -0.00054 0.00483 -0.00020
Sn14 0.00440 -0.00534 0.00217
Sn15 0.00006 -0.01579 0.00194
Sn16 -0.00309 -0.00088 0.00097
Sn17 0.00462 0.00089 -0.00137
Sn18 0.00151 -0.00290 0.00103
Sn19 -0.00092 -0.00056 -0.00116
Sn20 -0.00201 0.00034 0.00149
Pb1 -0.00111 0.00072 0.00013
Pb2 -0.00584 -0.00096 0.00251
Pb3 0.00457 0.00126 0.00010
Pb4 0.00268 0.00446 0.00211

O10 moved by 0.00061 0.00331 0.01462
C1 -0.00150 -0.00029 0.00299
C2 -0.00503 0.00656 0.00591
C3 0.04278 0.15305 0.13348
C4 -0.00078 -0.00730 -0.00081
O1 0.00353 -0.00321 -0.00196
O2 0.00039 0.00059 -0.00168
O3 0.00259 -0.00227 -0.00561
O4 0.04457 0.07841 -0.00255
O5 -0.00047 -0.00222 0.00059
O6 0.00185 0.00151 -0.00162
O7 0.00093 0.00106 -0.00067
O8 -0.00205 0.00444 0.00007
O9 0.00043 0.00538 0.00053
O10 -0.12061 -0.19343 -0.14859
O11 -0.00268 0.00558 -0.00451
O12 0.00034 -0.00023 -0.00112
O13 -0.00025 0.00313 0.00211
O14 0.00054 -0.02743 -0.02809
O15 -0.00692 0.00071 -0.00918
O16 -0.00093 0.00297 0.00045
Sn1 -0.00113 -0.00370 -0.00118
Sn2 0.00703 -0.00511 0.00042
Sn3 0.00403 -0.01040 -0.00231
Sn4 -0.00122 -0.00021 0.00228
Sn5 -0.00053 -0.00145 -0.00067
Sn6 -0.00133 -0.00222 0.00077
Sn7 0.00009 -0.00175 -0.00103
Sn8 0.00263 0.00295 -0.00018
Sn9 -0.00170 -0.00140 0.00168
Sn10 0.00264 0.00227 -0.00327
Sn11 -0.00094 0.00067 0.00048
Sn12 0.00293 0.00145 -0.00300
Sn13 -0.00015 -0.00094 -0.00049
Sn14 -0.00654 0.00198 0.00808
Sn15 0.03750 -0.01023 0.05550
Sn16 -0.00330 -0.00121 0.00067
Sn17 0.00471 0.00120 -0.00104
Sn18 0.00133 -0.00262 0.00131
Sn19 -0.00060 -0.00039 -0.00063
Sn20 -0.00220 0.00047 0.00195
Pb1 -0.00093 0.00098 -0.00114
Pb2 -0.00544 -0.00163 0.00154
Pb3 0.00401 0.00219 -0.00096
Pb4 0.00237 0.00207 0.00149

O10 moved by -0.00061 -0.00331 -0.01462
C1 0.00063 0.00406 -0.00302
C2 -0.00036 -0.00554 0.00396
C3 -0.03870 -0.14949 -0.13493
C4 0.00202 0.00293 -0.00272
O1 -0.00187 0.00404 -0.00131
O2 -0.00024 -0.00252 -0.00040
O3 -0.00065 0.00166 -0.00029
O4 -0.04523 -0.07727 -0.00058
O5 -0.00069 -0.00033 -0.00055
O6 -0.00250 -0.00321 0.00185
O7 -0.00231 -0.00254 -0.00287
O8 0.00268 -0.00625 0.00007
O9 -0.00016 -0.00115 0.00168
O10 0.11687 0.19473 0.14865
O11 0.00256 -0.00534 0.00153
O12 -0.00089 -0.00026 0.00181
O13 0.00078 -0.00314 0.00271
O14 -0.00117 0.02371 0.02930
O15 0.00673 -0.00040 0.00625
O16 -0.00013 -0.00176 -0.00014
Sn1 0.00072 0.00219 0.00160
Sn2 -0.00694 0.00411 0.00163
Sn3 -0.00583 0.00954 0.00303
Sn4 0.00318 0.00036 -0.00108
Sn5 -0.00042 -0.00095 -0.00101
Sn6 -0.00153 -0.00204 0.00026
Sn7 0.00034 -0.00196 -0.00121
Sn8 0.00281 0.00268 -0.00284
Sn9 -0.00265 -0.00088 0.00142
Sn10 0.00223 0.00218 -0.00251
Sn11 -0.00093 0.00072 0.00051
Sn12 -0.00026 -0.00002 0.00167
Sn13 0.00124 0.00296 0.00131
Sn14 0.00550 -0.00119 -0.00597
Sn15 -0.03500 0.00874 -0.05143
Sn16 -0.00319 -0.00215 0.00005
Sn17 0.00503 0.00105 -0.00091
Sn18 0.00028 -0.00118 0.00097
Sn19 -0.00059 -0.00003 -0.00128
Sn20 -0.00256 0.00054 0.00142
Pb1 -0.00102 0.00127 0.00030
Pb2 -0.00545 -0.00177 0.00092
Pb3 0.00403 0.00183 0.00049
Pb4 0.00365 0.00206 0.00162

O11 moved by 0.01500 0.00000 -0.00016
C1 -0.00523 -0.00200 0.00332
C2 -0.00270 -0.00056 0.00528
C3 0.00131 0.00070 0.00085
C4 0.11301 -0.00191 -0.02508
O1 0.00162 0.00122 -0.00189
O2 0.00057 0.00076 -0.00147
O3 0.00102 -0.00010 -0.00286
O4 -0.00147 0.00259 -0.00039
O5 -0.00042 -0.00071 -0.00028
O6 0.00874 -0.00223 0.00122
O7 0.00202 -0.00749 0.00077
O8 0.00014 -0.00159 0.00048
O9 -0.03265 0.02123 0.01372
O10 -0.00099 -0.00121 -0.00300
O11 -0.07388 -0.03623 0.01875
O12 0.00078 -0.00054 -0.00078
O13 -0.03477 -0.00069 -0.01718
O14 -0.00015 -0.00188 0.00074
O15 0.01068 0.01094 -0.00180
O16 -0.00120 0.00020 0.00024
Sn1 0.00073 -0.00029 -0.00272
Sn2 -0.00018 -0.00122 0.00450
Sn3 0.00597 -0.00094 0.00054
Sn4 -0.00098 -0.00030 0.00166
Sn5 -0.00053 -0.00126 -0.00063
Sn6 -0.00138 -0.00206 0.00032
Sn7 0.00001 -0.00172 -0.00124
Sn8 0.00258 0.00288 -0.00153
Sn9 -0.00236 -0.00099 0.00183
Sn10 0.00249 0.00234 -0.00299
Sn11 -0.00088 0.00067 0.00047
Sn12 0.00011 0.00087 -0.00132
Sn13 0.00052 0.00139 0.00013
Sn14 -0.00564 0.00256 0.00041
Sn15 0.01310 0.01612 0.00634
Sn16 -0.00314 -0.00178 0.00051
Sn17 0.00492 0.00118 -0.00080
Sn18 0.00087 -0.00188 0.00102
Sn19 -0.00068 -0.00025 -0.00093
Sn20 -0.00241 0.00065 0.00150
Pb1 -0.00098 0.00111 -0.00038
Pb2 -0.00538 -0.00139 0.00179
Pb3 0.00403 0.00205 -0.00018
Pb4 0.00279 0.00176 0.00104

O11 moved by -0.01500 0.00000 0.00016
C1 0.00437 0.00580 -0.00339
C2 -0.00266 0.00163 0.00465
C3 0.00245 0.00099 0.00027
C4 -0.11252 -0.00075 0.02628
O1 0.00006 -0.00044 -0.00142
O2 -0.00043 -0.00270 -0.00060
O3 0.00092 -0.00054 -0.00308
O4 -0.00029 -0.00262 -0.00189
O5 -0.00075 -0.00182 0.00029
O6 -0.00964 0.00062 -0.00109
O7 -0.00331 0.00587 -0.00425
O8 0.00042 -0.00011 -0.00036
O9 0.03331 -0.01614 -0.01093
O10 0.00039 0.00332 0.00122
O11 0.07496 0.03367 -0.02769
O12 -0.00134 0.00005 0.00148
O13 0.03485 0.00075 0.02281
O14 -0.00075 -0.00064 -0.00006
O15 -0.01062 -0.01035 -0.00123
O16 0.00014 0.00105 0.00007
Sn1 -0.00120 -0.00125 0.00322
Sn2 0.00060 0.00023 -0.00243
Sn3 -0.00778 0.00005 0.00027
Sn4 0.00296 0.00049 -0.00047
Sn5 -0.00041 -0.00115 -0.00104
Sn6 -0.00148 -0.00220 0.00070
Sn7 0.00043 -0.00199 -0.00100
Sn8 0.00285 0.00275 -0.00149
Sn9 -0.00198 -0.00130 0.00123
Sn10 0.00237 0.00212 -0.00280
Sn11 -0.00098 0.00072 0.00052
Sn12 0.00245 0.00035 0.00007
Sn13 0.00059 0.00059 0.00071
Sn14 0.00458 -0.00183 0.00168
Sn15 -0.01269 -0.01646 -0.00347
Sn16 -0.00335 -0.00159 0.00021
Sn17 0.00483 0.00107 -0.00114
Sn18 0.00073 -0.00192 0.00126
Sn19 -0.00051 -0.00017 -0.00096
Sn20 -0.00235 0.00036 0.00188
Pb1 -0.00097 0.00115 -0.00048
Pb2 -0.00551 -0.00200 0.00066
Pb3 0.00401 0.00198 -0.00031
Pb4 0.00325 0.00233 0.00205

O11 moved by 0.00026 0.01500 -0.00010
C1 0.00044 0.00793 0.00015
C2 -0.00237 -0.00366 0.00675
C3 -0.00023 -0.01197 0.00006
C4 0.00695 0.19476 0.11937
O1 0.00139 0.00337 -0.00312
O2 0.00021 -0.00396 -0.00170
O3 0.00087 0.00070 -0.00313
O4 -0.00202 0.01380 0.00110
O5 0.00230 0.00132 -0.00182
O6 -0.00356 -0.00283 -0.00044
O7 -0.00722 0.00103 -0.00505
O8 0.00136 -0.00232 -0.00075
O9 0.01988 0.12206 0.11114
O10 0.00266 0.01682 0.00103
O11 -0.03952 -0.33438 -0.22631
O12 -0.00034 -0.00143 0.00004
O13 -0.00026 -0.04007 -0.01327
O14 -0.00314 0.00678 -0.00205
O15 0.01292 0.00716 -0.00777
O16 0.00217 -0.00224 0.00164
Sn1 -0.00135 0.00164 0.00159
Sn2 0.00177 0.00216 0.00679
Sn3 0.00417 -0.01343 0.01250
Sn4 0.00297 -0.00063 0.00003
Sn5 -0.00075 -0.00151 -0.00057
Sn6 -0.00111 -0.00250 0.00025
Sn7 -0.00032 -0.00142 -0.00073
Sn8 0.00249 0.00297 -0.00058
Sn9 -0.00162 -0.00169 0.00077
Sn10 0.00261 0.00254 -0.00366
Sn11 -0.00031 0.00103 0.00126
Sn12 -0.01136 -0.00742 -0.01268
Sn13 0.00013 0.00189 -0.00076
Sn14 -0.00475 -0.00184 0.00027
Sn15 0.01511 0.04062 0.01425
Sn16 -0.00298 -0.00111 0.00080
Sn17 0.00468 0.00114 -0.00110
Sn18 0.00136 -0.00235 0.00129
Sn19 -0.00094 -0.00041 -0.00075
Sn20 -0.00227 0.00062 0.00140
Pb1 -0.00100 0.00093 -0.00015
Pb2 -0.00595 -0.00028 0.00188
Pb3 0.00433 0.00172 -0.00006
Pb4 0.00261 0.00442 0.00207

O11 moved by -0.00026 -0.01500 0.00010
C1 -0.00137 -0.00416 -0.00012
C2 -0.00296 0.00476 0.00314
C3 0.00387 0.01351 0.00098
C4 -0.00545 -0.20029 -0.13101
O1 0.00028 -0.00261 -0.00019
O2 -0.00005 0.00205 -0.00039
O3 0.00106 -0.00133 -0.00278
O4 0.00030 -0.01376 -0.00340
O5 -0.00353 -0.00386 0.00186
O6 0.00298 0.00109 0.00063
O7 0.00583 -0.00248 0.00148
O8 -0.00081 0.00064 0.00089
O9 -0.02016 -0.12067 -0.11290
O10 -0.00330 -0.01420 -0.00285
O11 0.03808 0.33471 0.23132
O12 -0.00022 0.00093 0.00063
O13 0.00049 0.03975 0.02009
O14 0.00220 -0.00920 0.00271
O15 -0.01266 -0.00674 0.00461
O16 -0.00329 0.00357 -0.00133
Sn1 0.00079 -0.00319 -0.00117
Sn2 -0.00123 -0.00291 -0.00470
Sn3 -0.00608 0.01174 -0.01151
Sn4 -0.00095 0.00073 0.00117
Sn5 -0.00019 -0.00090 -0.00110
Sn6 -0.00175 -0.00178 0.00076
Sn7 0.00075 -0.00228 -0.00150
Sn8 0.00295 0.00267 -0.00243
Sn9 -0.00269 -0.00062 0.00225
Sn10 0.00225 0.00192 -0.00213
Sn11 -0.00156 0.00034 -0.00028
Sn12 0.01414 0.00867 0.01157
Sn13 0.00102 0.00001 0.00156
Sn14 0.00367 0.00267 0.00185
Sn15 -0.01277 -0.03680 -0.00918
Sn16 -0.00351 -0.00225 -0.00008
Sn17 0.00507 0.00111 -0.00084
Sn18 0.00024 -0.00145 0.00099
Sn19 -0.00025 -0.00002 -0.00114
Sn20 -0.00249 0.00039 0.00196
Pb1 -0.00094 0.00133 -0.00071
Pb2 -0.00493 -0.00311 0.00058
Pb3 0.00369 0.00232 -0.00041
Pb4 0.00343 -0.00030 0.00110

O11 moved by 0.00061 0.00331 0.01462
C1 -0.00022 0.00422 0.00410
C2 -0.00380 -0.00015 0.00798
C3 0.01037 -0.00322 0.00555
C4 -0.00405 0.15473 0.41325
O1 -0.00002 0.00055 -0.00454
O2 0.00099 -0.00187 -0.00247
O3 0.00131 -0.00119 -0.00577
O4 -0.00378 0.00588 -0.00930
O5 0.00168 0.00176 -0.00200
O6 -0.00025 -0.00179 -0.00251
O7 0.00028 -0.00478 -0.00258
O8 -0.00093 0.00055 -0.00018
O9 0.01607 0.13568 0.06371
O10 -0.00136 0.00305 -0.00322
O11 0.00281 -0.28871 -0.64422
O12 -0.00009 -0.00081 -0.00188
O13 -0.02575 -0.03083 0.15604
O14 -0.00439 0.00422 -0.00373
O15 0.00232 -0.00141 -0.01480
O16 0.00187 -0.00042 0.00229
Sn1 -0.00846 0.00202 0.00017
Sn2 0.01766 0.02032 0.00225
Sn3 0.00026 0.00069 0.02356
Sn4 0.00024 -0.00012 0.00345
Sn5 -0.00079 -0.00191 0.00003
Sn6 -0.00121 -0.00276 0.00086
Sn7 -0.00015 -0.00149 0.00024
Sn8 0.00292 0.00314 -0.00037
Sn9 -0.00128 -0.00191 0.00075
Sn10 0.00256 0.00265 -0.00422
Sn11 -0.00037 0.00094 0.00135
Sn12 -0.01081 -0.01111 -0.01444
Sn13 0.00299 -0.00274 -0.00250
Sn14 -0.00229 -0.00070 0.00391
Sn15 0.00653 0.01511 0.02597
Sn16 -0.00323 -0.00081 0.00104
Sn17 0.00469 0.00143 -0.00073
Sn18 0.00134 -0.00229 0.00148
Sn19 -0.00094 -0.00073 -0.00024
Sn20 -0.00210 0.00071 0.00146
Pb1 -0.00082 0.00092 -0.00106
Pb2 -0.00637 -0.00169 0.00162
Pb3 0.00416 0.00198 -0.00050
Pb4 0.00241 0.00293 0.00017

O11 moved by -0.00061 -0.00331 -0.01462
C1 -0.00075 -0.00057 -0.00403
C2 -0.00153 0.00127 0.00187
C3 -0.00669 0.00505 -0.00448
C4 0.00786 -0.18696 -0.47749
O1 0.00170 0.00020 0.00132
O2 -0.00085 0.00001 0.00039
O3 0.00062 0.00057 -0.00011
O4 0.00201 -0.00586 0.00709
O5 -0.00290 -0.00436 0.00208
O6 -0.00019 0.00009 0.00276
O7 -0.00170 0.00338 -0.00104
O8 0.00157 -0.00227 0.00033
O9 -0.01605 -0.13508 -0.06277
O10 0.00076 -0.00113 0.00142
O11 -0.00664 0.31822 0.70726
O12 -0.00048 0.00033 0.00253
O13 0.02712 0.03177 -0.15648
O14 0.00354 -0.00689 0.00450
O15 -0.00267 0.00145 0.01200
O16 -0.00299 0.00171 -0.00200
Sn1 0.00818 -0.00360 0.00015
Sn2 -0.01759 -0.02171 -0.00039
Sn3 -0.00209 -0.00218 -0.02292
Sn4 0.00177 0.00023 -0.00228
Sn5 -0.00016 -0.00049 -0.00170
Sn6 -0.00165 -0.00150 0.00013
Sn7 0.00058 -0.00221 -0.00248
Sn8 0.00251 0.00249 -0.00263
Sn9 -0.00302 -0.00039 0.00226
Sn10 0.00231 0.00181 -0.00152
Sn11 -0.00151 0.00042 -0.00039
Sn12 0.01363 0.01253 0.01342
Sn13 -0.00198 0.00478 0.00332
Sn14 0.00127 0.00159 -0.00176
Sn15 -0.00500 -0.01296 -0.02202
Sn16 -0.00326 -0.00257 -0.00033
Sn17 0.00507 0.00082 -0.00122
Sn18 0.00026 -0.00151 0.00079
Sn19 -0.00025 0.00031 -0.00166
Sn20 -0.00266 0.00030 0.00188
Pb1 -0.00112 0.00134 0.00023
Pb2 -0.00452 -0.00169 0.00084
Pb3 0.00387 0.00206 0.00004
Pb4 0.00362 0.00119 0.00300

O12 moved by 0.01500 0.00000 -0.00016
C1 0.14881 -0.03133 -0.11279
C2 -0.00279 0.00049 0.00489
C3 0.00166 0.00121 0.00048
C4 -0.00038 -0.00131 -0.00177
O1 0.00092 0.00117 -0.00095
O2 -0.03857 -0.01306 -0.01205
O3 0.00085 -0.00036 -0.00296
O4 -0.00040 -0.00008 -0.00113
O5 -0.00053 -0.00137 -0.00007
O6 -0.00667 0.02307 -0.08041
O7 0.00228 0.00327 -0.00218
O8 -0.00310 -0.00092 -0.00221
O9 0.00026 0.00168 0.00135
O10 -0.00054 0.00102 -0.00022
O11 0.00102 0.00009 -0.00134
O12 -0.11973 0.01912 0.19935
O13 0.00072 0.00004 0.00234
O14 -0.00028 -0.00140 0.00062
O15 0.00320 -0.00677 0.00460
O16 -0.00029 -0.00122 -0.00075
Sn1 -0.00252 -0.00008 0.01056
Sn2 0.00107 -0.00248 -0.00129
Sn3 -0.00323 0.00006 -0.00019
Sn4 0.00423 0.00057 -0.00201
Sn5 -0.00004 -0.00079 -0.00121
Sn6 -0.00125 -0.00258 0.00046
Sn7 0.00040 -0.00203 -0.00076
Sn8 0.00255 0.00268 -0.00228
Sn9 -0.00216 -0.00104 0.00125
Sn10 0.00233 0.00214 -0.00248
Sn11 -0.00099 0.00069 0.00056
Sn12 0.00068 0.00145 -0.00059
Sn13 0.00173 0.00213 0.00280
Sn14 0.00962 0.00186 -0.00616
Sn15 -0.00324 0.00023 0.00245
Sn16 -0.00330 -0.00175 0.00007
Sn17 0.00497 0.00123 -0.00093
Sn18 0.00082 -0.00161 -0.00028
Sn19 -0.00012 0.00001 -0.00108
Sn20 -0.00239 0.00011 0.00093
Pb1 -0.00070 0.00095 -0.00051
Pb2 -0.00442 -0.00152 0.00034
Pb3 0.00403 0.00172 -0.00017
Pb4 0.00549 0.00471 0.00569

O12 moved by -0.01500 0.00000 0.00016
C1 -0.15216 0.03484 0.11273
C2 -0.00254 0.00061 0.00496
C3 0.00211 0.00053 0.00066
C4 0.00165 -0.00315 -0.00165
O1 0.00078 -0.00040 -0.00229
O2 0.03834 0.01203 0.01066
O3 0.00108 -0.00028 -0.00294
O4 -0.00137 0.00002 -0.00118
O5 -0.00067 -0.00120 0.00013
O6 0.00510 -0.02462 0.08035
O7 -0.00368 -0.00488 -0.00138
O8 0.00370 -0.00079 0.00236
O9 0.00002 0.00260 0.00084
O10 -0.00008 0.00100 -0.00154
O11 -0.00113 0.00024 -0.00173
O12 0.12338 -0.02019 -0.19906
O13 -0.00021 0.00004 0.00246
O14 -0.00063 -0.00116 0.00007
O15 -0.00345 0.00722 -0.00769
O16 -0.00080 0.00251 0.00113
Sn1 0.00210 -0.00145 -0.01031
Sn2 -0.00082 0.00137 0.00334
Sn3 0.00140 -0.00106 0.00090
Sn4 -0.00236 -0.00056 0.00338
Sn5 -0.00091 -0.00162 -0.00046
Sn6 -0.00161 -0.00169 0.00057
Sn7 0.00004 -0.00167 -0.00148
Sn8 0.00288 0.00295 -0.00072
Sn9 -0.00218 -0.00125 0.00183
Sn10 0.00254 0.00232 -0.00330
Sn11 -0.00087 0.00070 0.00044
Sn12 0.00204 -0.00017 -0.00059
Sn13 -0.00070 -0.00015 -0.00206
Sn14 -0.01085 -0.00104 0.00833
Sn15 0.00412 -0.00043 0.00039
Sn16 -0.00319 -0.00161 0.00065
Sn17 0.00478 0.00102 -0.00101
Sn18 0.00078 -0.00219 0.00258
Sn19 -0.00106 -0.00043 -0.00080
Sn20 -0.00238 0.00091 0.00245
Pb1 -0.00124 0.00131 -0.00034
Pb2 -0.00647 -0.00187 0.00210
Pb3 0.00400 0.00230 -0.00031
Pb4 0.00052 -0.00066 -0.00251

O12 moved by 0.00026 0.01500 -0.00010
C1 -0.02237 0.17768 0.10348
C2 -0.00191 -0.00912 0.00595
C3 0.00089 -0.00204 0.00043
C4 0.00105 0.00062 -0.00241
O1 -0.00185 0.00505 -0.01226
O2 -0.00941 0.07806 0.10443
O3 0.00030 0.00674 -0.00197
O4 -0.00052 0.00139 -0.00005
O5 0.00097 0.00203 -0.00139
O6 0.01916 -0.02591 -0.05416
O7 0.00375 0.00145 -0.00435
O8 0.00025 -0.00239 0.00030
O9 -0.00084 0.00104 0.00134
O10 0.00159 0.00222 -0.00120
O11 -0.00034 -0.00100 -0.00180
O12 0.01383 -0.21564 -0.16119
O13 -0.00004 -0.00123 0.00310
O14 -0.00055 0.00063 -0.00036
O15 -0.00554 0.00102 -0.00582
O16 -0.00201 -0.00181 0.00424
Sn1 0.00037 0.00248 0.00338
Sn2 0.00091 0.00137 0.00376
Sn3 -0.00199 -0.00176 -0.00001
Sn4 -0.00301 -0.02313 0.01058
Sn5 -0.00090 -0.00162 -0.00046
Sn6 -0.00162 -0.00228 0.00046
Sn7 0.00029 -0.00162 -0.00123
Sn8 0.00274 0.00287 -0.00127
Sn9 -0.00240 -0.00107 0.00101
Sn10 0.00240 0.00240 -0.00284
Sn11 -0.00082 0.00054 0.00076
Sn12 0.00223 -0.00171 -0.00217
Sn13 -0.00251 0.00093 -0.00737
Sn14 0.00179 -0.00149 0.01749
Sn15 0.00256 0.00076 -0.00097
Sn16 -0.00324 -0.00141 0.00030
Sn17 0.00482 0.00130 -0.00084
Sn18 0.00095 -0.00223 0.00115
Sn19 -0.00063 -0.00049 -0.00082
Sn20 -0.00225 0.00044 0.00149
Pb1 -0.00087 0.00112 0.00042
Pb2 -0.00597 -0.00151 0.00121
Pb3 0.00403 0.00197 0.00001
Pb4 0.00669 0.00534 -0.00041

O12 moved by -0.00026 -0.01500 0.00010
C1 0.02248 -0.17231 -0.10705
C2 -0.00349 0.01022 0.00403
C3 0.00282 0.00383 0.00069
C4 0.00020 -0.00516 -0.00110
O1 0.00351 -0.00433 0.00882
O2 0.00983 -0.08063 -0.10947
O3 0.00162 -0.00733 -0.00405
O4 -0.00124 -0.00146 -0.00223
O5 -0.00212 -0.00456 0.00139
O6 -0.02008 0.02331 0.05538
O7 -0.00520 -0.00293 0.00077
O8 0.00039 0.00071 -0.00012
O9 0.00114 0.00328 0.00086
O10 -0.00218 -0.00025 -0.00055
O11 0.00021 0.00135 -0.00122
O12 -0.01523 0.21412 0.16770
O13 0.00055 0.00131 0.00173
O14 -0.00031 -0.00320 0.00104
O15 0.00531 -0.00074 0.00280
O16 0.00095 0.00315 -0.00394
Sn1 -0.00076 -0.00407 -0.00327
Sn2 -0.00066 -0.00244 -0.00173
Sn3 0.00014 0.00072 0.00070
Sn4 0.00502 0.02307 -0.00927
Sn5 -0.00004 -0.00079 -0.00122
Sn6 -0.00123 -0.00199 0.00057
Sn7 0.00014 -0.00208 -0.00101
Sn8 0.00270 0.00276 -0.00174
Sn9 -0.00194 -0.00121 0.00204
Sn10 0.00247 0.00205 -0.00294
Sn11 -0.00105 0.00085 0.00023
Sn12 0.00044 0.00298 0.00102
Sn13 0.00360 0.00099 0.00823
Sn14 -0.00292 0.00335 -0.01524
Sn15 -0.00168 -0.00088 0.00381
Sn16 -0.00324 -0.00195 0.00041
Sn17 0.00492 0.00096 -0.00109
Sn18 0.00066 -0.00158 0.00112
Sn19 -0.00056 0.00006 -0.00107
Sn20 -0.00251 0.00057 0.00187
Pb1 -0.00108 0.00114 -0.00126
Pb2 -0.00492 -0.00187 0.00123
Pb3 0.00400 0.00207 -0.00050
Pb4 -0.00066 -0.00107 0.00359

O12 moved by 0.00061 0.00331 0.01462
C1 -0.09909 0.15157 0.50413
C2 -0.00187 -0.00215 0.00325
C3 0.00231 0.00106 0.00128
C4 0.00279 -0.00210 -0.00067
O1 -0.00017 0.00067 -0.00612
O2 -0.01187 0.11877 0.07336
O3 0.00089 0.00185 -0.00241
O4 -0.00146 -0.00039 -0.00208
O5 -0.00037 -0.00043 0.00100
O6 -0.05984 -0.05595 0.13056
O7 0.00284 -0.00199 -0.00530
O8 0.00529 -0.00003 0.00338
O9 -0.00124 0.00228 0.00050
O10 -0.00051 0.00016 -0.00211
O11 -0.00120 -0.00036 -0.00364
O12 0.17403 -0.20382 -0.71324
O13 -0.00068 -0.00024 0.00283
O14 -0.00127 -0.00085 0.00030
O15 0.00169 -0.00139 -0.00383
O16 -0.00113 0.00343 0.00645
Sn1 0.00229 0.00027 -0.02376
Sn2 -0.00179 0.00245 0.00024
Sn3 -0.00088 -0.00135 0.00308
Sn4 -0.00543 -0.01593 0.01803
Sn5 -0.00088 -0.00234 -0.00005
Sn6 -0.00121 -0.00312 0.00109
Sn7 0.00063 -0.00195 -0.00123
Sn8 0.00332 0.00358 -0.00083
Sn9 -0.00216 -0.00127 0.00254
Sn10 0.00257 0.00216 -0.00338
Sn11 -0.00119 0.00044 0.00199
Sn12 0.00471 -0.00260 -0.00515
Sn13 -0.00541 -0.00208 -0.01042
Sn14 -0.00673 0.00745 0.02621
Sn15 0.00186 0.00010 0.00530
Sn16 -0.00366 -0.00127 0.00027
Sn17 0.00486 0.00086 -0.00046
Sn18 0.00031 -0.00182 0.00344
Sn19 -0.00037 0.00009 0.00077
Sn20 -0.00306 0.00087 0.00369
Pb1 -0.00103 0.00154 -0.00141
Pb2 -0.00729 -0.00068 -0.00049
Pb3 0.00418 0.00202 -0.00029
Pb4 0.00720 0.00249 -0.00690

O12 moved by -0.00061 -0.00331 -0.01462
C1 0.11830 -0.17102 -0.56895
C2 -0.00345 0.00337 0.00658
C3 0.00144 0.00071 -0.00016
C4 -0.00158 -0.00243 -0.00291
O1 0.00188 0.00005 0.00300
O2 0.01274 -0.12396 -0.07756
O3 0.00103 -0.00256 -0.00346
O4 -0.00028 0.00033 -0.00021
O5 -0.00086 -0.00219 -0.00092
O6 0.06156 0.05599 -0.13387
O7 -0.00415 0.00059 0.00173
O8 -0.00478 -0.00166 -0.00325
O9 0.00155 0.00204 0.00171
O10 -0.00010 0.00187 0.00037
O11 0.00110 0.00072 0.00067
O12 -0.19790 0.22757 0.78435
O13 0.00122 0.00032 0.00201
O14 0.00039 -0.00175 0.00042
O15 -0.00171 0.00156 0.00106
O16 0.00005 -0.00215 -0.00615
Sn1 -0.00266 -0.00181 0.02434
Sn2 0.00206 -0.00362 0.00167
Sn3 -0.00100 0.00033 -0.00239
Sn4 0.00746 0.01602 -0.01699
Sn5 -0.00007 -0.00005 -0.00161
Sn6 -0.00165 -0.00117 -0.00007
Sn7 -0.00019 -0.00176 -0.00102
Sn8 0.00211 0.00205 -0.00217
Sn9 -0.00219 -0.00102 0.00054
Sn10 0.00229 0.00230 -0.00239
Sn11 -0.00066 0.00096 -0.00099
Sn12 -0.00206 0.00395 0.00401
Sn13 0.00655 0.00407 0.01133
Sn14 0.00572 -0.00607 -0.02453
Sn15 -0.00109 -0.00022 -0.00238
Sn16 -0.00283 -0.00209 0.00046
Sn17 0.00490 0.00142 -0.00146
Sn18 0.00130 -0.00197 -0.00117
Sn19 -0.00082 -0.00052 -0.00266
Sn20 -0.00169 0.00016 -0.00034
Pb1 -0.00091 0.00072 0.00054
Pb2 -0.00364 -0.00271 0.00292
Pb3 0.00385 0.00200 -0.00020
Pb4 -0.00122 0.00162 0.01007

O13 moved by 0.01500 0.00000 -0.00016
C1 -0.00177 0.00105 0.00135
C2 -0.00237 -0.00216 0.00472
C3 0.00180 0.00065 -0.00031
C4 0.13256 0.04783 -0.05879
O1 0.00394 0.00166 -0.00050
O2 0.00043 -0.00071 -0.00125
O3 0.00101 0.00026 -0.00190
O4 -0.00107 0.00072 -0.00103
O5 0.00133 -0.00132 -0.00023
O6 0.00153 -0.00163 0.00001
O7 -0.00310 0.00010 -0.00351
O8 0.02072 0.00057 -0.00660
O9 -0.02342 0.04180 -0.02580
O10 0.00006 -0.00044 -0.00107
O11 -0.03474 0.00046 -0.02952
O12 0.00017 -0.00057 -0.00056
O13 -0.09890 -0.10737 0.10809
O14 0.00043 -0.00110 0.00074
O15 0.00584 0.00619 0.00796
O16 0.00421 0.00197 0.00057
Sn1 -0.01370 -0.00103 0.00067
Sn2 0.00962 0.01216 -0.00009
Sn3 -0.00192 -0.00464 0.00805
Sn4 0.00171 -0.00080 -0.00012
Sn5 -0.00038 -0.00077 -0.00162
Sn6 -0.00129 -0.00220 0.00059
Sn7 0.00008 -0.00184 -0.00119
Sn8 0.00277 0.00267 -0.00181
Sn9 -0.00221 -0.00125 0.00147
Sn10 0.00254 0.00211 -0.00310
Sn11 -0.00099 0.00068 0.00041
Sn12 -0.00121 -0.00389 -0.00382
Sn13 -0.00474 0.00348 0.00221
Sn14 -0.00460 0.00152 -0.00001
Sn15 0.00557 0.00403 0.00068
Sn16 -0.00311 -0.00178 0.00033
Sn17 0.00476 0.00103 -0.00094
Sn18 0.00084 -0.00197 0.00127
Sn19 -0.00072 -0.00014 -0.00116
Sn20 -0.00246 0.00054 0.00160
Pb1 -0.00145 0.00133 0.00001
Pb2 -0.00541 -0.00160 0.00161
Pb3 0.00446 0.00189 0.00021
Pb4 0.00318 0.00248 0.00234

O13 moved by -0.01500 0.00000 0.00016
C1 0.00088 0.00279 -0.00145
C2 -0.00296 0.00324 0.00513
C3 0.00193 0.00106 0.00144
C4 -0.12978 -0.05087 0.05269
O1 -0.00227 -0.00087 -0.00274
O2 -0.00028 -0.00124 -0.00082
O3 0.00090 -0.00088 -0.00400
O4 -0.00067 -0.00075 -0.00123
O5 -0.00249 -0.00127 0.00029
O6 -0.00226 -0.00006 0.00030
O7 0.00165 -0.00155 -0.00007
O8 -0.01987 -0.00220 0.00659
O9 0.02460 -0.03671 0.02748
O10 -0.00065 0.00249 -0.00066
O11 0.03504 0.00004 0.02540
O12 -0.00074 0.00007 0.00129
O13 0.09576 0.10373 -0.09905
O14 -0.00130 -0.00144 -0.00003
O15 -0.00593 -0.00575 -0.01062
O16 -0.00538 -0.00081 -0.00029
Sn1 0.01339 -0.00056 -0.00023
Sn2 -0.00879 -0.01229 0.00174
Sn3 0.00015 0.00342 -0.00713
Sn4 0.00030 0.00094 0.00129
Sn5 -0.00057 -0.00162 -0.00007
Sn6 -0.00156 -0.00206 0.00042
Sn7 0.00036 -0.00187 -0.00106
Sn8 0.00266 0.00296 -0.00122
Sn9 -0.00213 -0.00104 0.00159
Sn10 0.00232 0.00235 -0.00267
Sn11 -0.00088 0.00072 0.00058
Sn12 0.00374 0.00519 0.00252
Sn13 0.00579 -0.00137 -0.00136
Sn14 0.00353 -0.00074 0.00209
Sn15 -0.00460 -0.00395 0.00222
Sn16 -0.00337 -0.00160 0.00039
Sn17 0.00499 0.00122 -0.00101
Sn18 0.00076 -0.00183 0.00100
Sn19 -0.00047 -0.00028 -0.00075
Sn20 -0.00230 0.00047 0.00176
Pb1 -0.00049 0.00092 -0.00084
Pb2 -0.00548 -0.00179 0.00086
Pb3 0.00357 0.00213 -0.00068
Pb4 0.00286 0.00164 0.00082

O13 moved by 0.00026 0.01500 -0.00010
C1 -0.00073 0.00629 -0.00029
C2 -0.00242 -0.00922 0.00642
C3 0.00141 -0.00817 0.00120
C4 0.04933 0.23932 -0.17692
O1 0.00591 0.00726 0.00180
O2 0.00086 -0.00303 -0.00150
O3 0.00013 0.00240 -0.00145
O4 0.00049 0.00382 -0.00067
O5 0.00153 0.00180 -0.00199
O6 0.00017 -0.00288 0.00159
O7 -0.00623 -0.00076 -0.00480
O8 0.00431 -0.01026 0.00016
O9 0.03495 0.13376 -0.09621
O10 -0.00061 0.00793 0.00085
O11 -0.00146 -0.03953 -0.02697
O12 -0.00027 -0.00152 0.00032
O13 -0.10315 -0.36108 0.28715
O14 0.00029 0.00425 -0.00046
O15 0.00468 0.00337 0.00992
O16 0.00304 -0.00361 0.00262
Sn1 0.00043 0.00603 -0.00326
Sn2 0.00871 0.02584 -0.00698
Sn3 0.00210 -0.00931 0.02363
Sn4 0.00250 -0.00177 0.00005
Sn5 -0.00059 -0.00140 -0.00059
Sn6 -0.00132 -0.00233 -0.00006
Sn7 0.00015 -0.00174 -0.00159
Sn8 0.00243 0.00312 -0.00228
Sn9 -0.00213 -0.00122 0.00161
Sn10 0.00240 0.00255 -0.00270
Sn11 -0.00089 0.00069 0.00073
Sn12 -0.00855 -0.00830 -0.01276
Sn13 0.00036 0.00741 -0.00092
Sn14 -0.00404 0.00089 -0.00192
Sn15 0.00561 0.00759 -0.00156
Sn16 -0.00312 -0.00179 0.00056
Sn17 0.00485 0.00103 -0.00127
Sn18 0.00098 -0.00205 0.00077
Sn19 -0.00089 -0.00001 -0.00149
Sn20 -0.00229 0.00038 0.00154
Pb1 -0.00128 0.00108 0.00114
Pb2 -0.00577 -0.00102 0.00229
Pb3 0.00469 0.00115 0.00106
Pb4 0.00345 0.00306 0.00318

O13 moved by -0.00026 -0.01500 0.00010
C1 -0.00019 -0.00258 0.00028
C2 -0.00292 0.01024 0.00350
C3 0.00229 0.00987 -0.00006
C4 -0.05133 -0.25070 0.19136
O1 -0.00416 -0.00644 -0.00503
O2 -0.00071 0.00115 -0.00057
O3 0.00180 -0.00301 -0.00446
O4 -0.00222 -0.00387 -0.00154
O5 -0.00272 -0.00431 0.00200
O6 -0.00075 0.00119 -0.00136
O7 0.00486 -0.00066 0.00125
O8 -0.00358 0.00842 -0.00004
O9 -0.03588 -0.13330 0.10182
O10 -0.00001 -0.00578 -0.00249
O11 0.00142 0.04035 0.02208
O12 -0.00028 0.00103 0.00036
O13 0.10620 0.36968 -0.30132
O14 -0.00119 -0.00683 0.00113
O15 -0.00467 -0.00302 -0.01257
O16 -0.00408 0.00486 -0.00229
Sn1 -0.00097 -0.00745 0.00358
Sn2 -0.00695 -0.02542 0.00817
Sn3 -0.00399 0.00809 -0.02303
Sn4 -0.00050 0.00190 0.00113
Sn5 -0.00036 -0.00100 -0.00108
Sn6 -0.00153 -0.00193 0.00107
Sn7 0.00029 -0.00197 -0.00066
Sn8 0.00300 0.00251 -0.00076
Sn9 -0.00221 -0.00107 0.00145
Sn10 0.00246 0.00192 -0.00309
Sn11 -0.00097 0.00071 0.00027
Sn12 0.01119 0.00949 0.01164
Sn13 0.00082 -0.00542 0.00171
Sn14 0.00295 -0.00005 0.00401
Sn15 -0.00465 -0.00740 0.00439
Sn16 -0.00337 -0.00157 0.00015
Sn17 0.00490 0.00122 -0.00068
Sn18 0.00062 -0.00174 0.00151
Sn19 -0.00030 -0.00040 -0.00039
Sn20 -0.00247 0.00063 0.00183
Pb1 -0.00069 0.00117 -0.00194
Pb2 -0.00511 -0.00239 0.00017
Pb3 0.00335 0.00287 -0.00151
Pb4 0.00259 0.00104 -0.00003

O13 moved by 0.00061 0.00331 0.01462
C1 0.00076 0.00117 0.00054
C2 -0.00370 0.00495 0.00633
C3 0.00322 0.00036 0.00182
C4 -0.04470 -0.14176 0.39045
O1 -0.00202 -0.00318 -0.00512
O2 -0.00066 -0.00088 -0.00136
O3 0.00154 -0.00171 -0.00540
O4 -0.00105 -0.00102 -0.00269
O5 -0.00239 -0.00064 -0.00026
O6 -0.00185 -0.00023 -0.00179
O7 0.00360 -0.00221 0.00098
O8 -0.00188 0.00275 -0.00020
O9 -0.01191 -0.04934 -0.00955
O10 -0.00052 0.00323 -0.00099
O11 -0.01996 -0.02426 0.15561
O12 -0.00032 0.00014 0.00055
O13 0.07204 0.20885 -0.53074
O14 -0.00242 -0.00108 -0.00159
O15 0.00787 0.00641 -0.00639
O16 -0.00195 0.00313 -0.00045
Sn1 -0.00587 -0.00244 0.00522
Sn2 0.01201 0.00838 0.01250
Sn3 -0.00196 0.01453 -0.00983
Sn4 -0.00006 0.00158 0.00137
Sn5 -0.00040 -0.00169 -0.00041
Sn6 -0.00143 -0.00229 0.00102
Sn7 0.00030 -0.00188 -0.00038
Sn8 0.00290 0.00271 -0.00068
Sn9 -0.00196 -0.00120 0.00172
Sn10 0.00268 0.00286 -0.00231
Sn11 -0.00084 0.00073 0.00066
Sn12 0.00604 0.00017 0.00690
Sn13 0.00372 -0.00372 0.00022
Sn14 -0.00102 -0.00131 0.00306
Sn15 -0.00740 -0.02227 -0.00812
Sn16 -0.00325 -0.00127 0.00049
Sn17 0.00480 0.00139 -0.00055
Sn18 0.00096 -0.00206 0.00157
Sn19 -0.00065 -0.00047 -0.00005
Sn20 -0.00212 0.00064 0.00191
Pb1 -0.00071 0.00117 -0.00167
Pb2 -0.00548 -0.00200 0.00007
Pb3 0.00367 0.00260 -0.00087
Pb4 0.00236 0.00118 -0.00160

O13 moved by -0.00061 -0.00331 -0.01462
C1 -0.00163 0.00253 -0.00050
C2 -0.00164 -0.00381 0.00355
C3 0.00056 0.00143 -0.00069
C4 0.03942 0.11565 -0.36896
O1 0.00368 0.00392 0.00184
O2 0.00081 -0.00101 -0.00072
O3 0.00039 0.00107 -0.00052
O4 -0.00071 0.00092 0.00035
O5 0.00120 -0.00194 0.00031
O6 0.00125 -0.00143 0.00199
O7 -0.00494 0.00071 -0.00453
O8 0.00247 -0.00438 0.00037
O9 0.01241 0.05407 0.01069
O10 -0.00010 -0.00123 -0.00078
O11 0.01883 0.02322 -0.15290
O12 -0.00025 -0.00062 0.00011
O13 -0.06421 -0.18598 0.50654
O14 0.00152 -0.00149 0.00228
O15 -0.00802 -0.00619 0.00341
O16 0.00083 -0.00184 0.00074
Sn1 0.00549 0.00089 -0.00487
Sn2 -0.01169 -0.00963 -0.01101
Sn3 0.00011 -0.01534 0.01065
Sn4 0.00204 -0.00143 -0.00016
Sn5 -0.00055 -0.00072 -0.00125
Sn6 -0.00142 -0.00197 0.00000
Sn7 0.00014 -0.00182 -0.00185
Sn8 0.00253 0.00293 -0.00234
Sn9 -0.00238 -0.00109 0.00134
Sn10 0.00219 0.00159 -0.00348
Sn11 -0.00102 0.00066 0.00034
Sn12 -0.00338 0.00113 -0.00810
Sn13 -0.00266 0.00569 0.00058
Sn14 -0.00001 0.00212 -0.00093
Sn15 0.00816 0.02188 0.01104
Sn16 -0.00324 -0.00210 0.00023
Sn17 0.00495 0.00086 -0.00139
Sn18 0.00064 -0.00174 0.00071
Sn19 -0.00054 0.00004 -0.00185
Sn20 -0.00265 0.00037 0.00145
Pb1 -0.00123 0.00108 0.00083
Pb2 -0.00540 -0.00139 0.00237
Pb3 0.00436 0.00144 0.00038
Pb4 0.00366 0.00293 0.00471

O14 moved by 0.01500 0.00000 -0.00016
C1 0.00052 0.00537 0.00000
C2 -0.00830 -0.00194 0.00490
C3 0.31661 -0.19008 0.13174
C4 0.00003 -0.00011 0.00137
O1 0.00950 0.00719 -0.00009
O2 0.00005 -0.00324 -0.00165
O3 0.01150 -0.00047 -0.00324
O4 0.09602 -0.03217 0.09971
O5 0.01047 -0.00183 0.00790
O6 -0.00138 -0.00161 0.00079
O7 0.00671 -0.00095 -0.00048
O8 0.00061 -0.00238 0.00000
O9 -0.00089 0.00518 -0.00121
O10 -0.01302 -0.05292 0.01300
O11 0.00020 -0.00252 -0.00496
O12 -0.00012 -0.00036 -0.00048
O13 0.00109 0.00074 0.00023
O14 -0.42892 0.26174 -0.22625
O15 0.00404 -0.00061 -0.00374
O16 -0.00062 -0.00069 0.00164
Sn1 0.00085 -0.00046 0.00022
Sn2 -0.00385 -0.00087 0.00394
Sn3 0.00459 -0.01914 -0.00630
Sn4 -0.00802 0.00405 0.00609
Sn5 -0.00053 -0.00135 -0.00089
Sn6 -0.00136 -0.00231 0.00044
Sn7 0.00018 -0.00187 -0.00093
Sn8 0.00280 0.00312 -0.00100
Sn9 -0.00185 -0.00126 0.00141
Sn10 0.00255 0.00218 -0.00294
Sn11 -0.00121 0.00059 0.00038
Sn12 0.01197 0.01343 -0.02269
Sn13 -0.00149 0.00459 -0.00085
Sn14 -0.00250 -0.00524 0.00437
Sn15 -0.00625 0.01525 -0.00388
Sn16 -0.00317 -0.00143 0.00056
Sn17 0.00490 0.00114 -0.00084
Sn18 0.00099 -0.00213 0.00123
Sn19 -0.00063 -0.00018 -0.00066
Sn20 -0.00238 0.00026 0.00194
Pb1 -0.00097 0.00081 -0.00084
Pb2 -0.00530 -0.00169 0.00084
Pb3 0.00417 0.00177 -0.00040
Pb4 0.00243 0.00238 0.00155

O14 moved by -0.01500 0.00000 0.00016
C1 -0.00143 -0.00168 -0.00002
C2 0.00290 0.00302 0.00505
C3 -0.29851 0.17106 -0.11714
C4 0.00117 -0.00434 -0.00487
O1 -0.00809 -0.00674 -0.00332
O2 0.00008 0.00139 -0.00042
O3 -0.01005 -0.00012 -0.00276
O4 -0.09506 0.03070 -0.09846
O5 -0.01196 -0.00069 -0.00823
O6 0.00078 -0.00006 -0.00059
O7 -0.00820 -0.00046 -0.00304
O8 -0.00003 0.00069 0.00013
O9 0.00114 -0.00092 0.00338
O10 0.01147 0.05550 -0.01496
O11 -0.00031 0.00283 0.00190
O12 -0.00044 -0.00012 0.00118
O13 -0.00058 -0.00069 0.00462
O14 0.41327 -0.24257 0.21054
O15 -0.00426 0.00085 0.00084
O16 -0.00044 0.00198 -0.00139
Sn1 -0.00129 -0.00109 0.00021
Sn2 0.00420 -0.00023 -0.00193
Sn3 -0.00622 0.01815 0.00719
Sn4 0.01010 -0.00399 -0.00500
Sn5 -0.00041 -0.00105 -0.00079
Sn6 -0.00150 -0.00195 0.00058
Sn7 0.00026 -0.00184 -0.00131
Sn8 0.00263 0.00251 -0.00203
Sn9 -0.00249 -0.00102 0.00166
Sn10 0.00232 0.00227 -0.00284
Sn11 -0.00065 0.00080 0.00060
Sn12 -0.00977 -0.01206 0.02153
Sn13 0.00260 -0.00266 0.00169
Sn14 0.00143 0.00612 -0.00229
Sn15 0.00722 -0.01530 0.00685
Sn16 -0.00331 -0.00194 0.00016
Sn17 0.00485 0.00112 -0.00110
Sn18 0.00061 -0.00166 0.00105
Sn19 -0.00057 -0.00024 -0.00124
Sn20 -0.00238 0.00075 0.00143
Pb1 -0.00097 0.00146 -0.00001
Pb2 -0.00559 -0.00171 0.00162
Pb3 0.00386 0.00225 -0.00009
Pb4 0.00361 0.00172 0.00157

O14 moved by 0.00026 0.01500 -0.00010
C1 -0.00166 -0.00360 0.00041
C2 0.00200 0.01467 0.00230
C3 -0.15164 0.28225 -0.11362
C4 0.00243 -0.01571 -0.00644
O1 0.00756 -0.00226 0.00195
O2 0.00047 0.00249 0.00017
O3 -0.00352 -0.00309 -0.00262
O4 -0.03418 -0.03700 -0.02219
O5 -0.00876 -0.00539 -0.00264
O6 0.00085 0.00197 -0.00037
O7 0.00048 -0.00073 -0.00326
O8 -0.00124 0.00271 0.00052
O9 0.00855 0.02341 0.00302
O10 -0.06698 0.14421 -0.05614
O11 -0.00063 0.00816 0.00240
O12 -0.00040 0.00170 0.00037
O13 0.00044 0.00564 0.00129
O14 0.23730 -0.40225 0.17710
O15 -0.00407 0.00165 0.00167
O16 -0.00425 0.00609 0.00141
Sn1 -0.00043 -0.00530 -0.00165
Sn2 0.00313 -0.00441 -0.00454
Sn3 -0.01105 0.00653 -0.00485
Sn4 0.00531 -0.00033 -0.00107
Sn5 -0.00043 -0.00109 -0.00069
Sn6 -0.00174 -0.00188 0.00031
Sn7 0.00060 -0.00192 -0.00149
Sn8 0.00288 0.00239 -0.00214
Sn9 -0.00241 -0.00081 0.00160
Sn10 0.00249 0.00258 -0.00299
Sn11 -0.00096 0.00077 0.00039
Sn12 0.00795 -0.00837 0.00486
Sn13 0.00220 -0.00150 0.00095
Sn14 -0.00557 -0.00084 0.00331
Sn15 0.01560 -0.01289 0.02034
Sn16 -0.00357 -0.00206 -0.00029
Sn17 0.00506 0.00108 -0.00094
Sn18 0.00037 -0.00135 0.00122
Sn19 -0.00026 -0.00016 -0.00150
Sn20 -0.00263 0.00101 0.00120
Pb1 -0.00094 0.00140 -0.00094
Pb2 -0.00521 -0.00194 0.00158
Pb3 0.00356 0.00297 -0.00026
Pb4 0.00328 0.00120 0.00223

O14 moved by -0.00026 -0.01500 0.00010
C1 0.00076 0.00730 -0.00045
C2 -0.00765 -0.01344 0.00735
C3 0.17555 -0.29523 0.12738
C4 -0.00113 0.01116 0.00297
O1 -0.00586 0.00302 -0.00521
O2 -0.00035 -0.00434 -0.00222
O3 0.00547 0.00239 -0.00329
O4 0.03116 0.03786 0.01899
O5 0.00751 0.00262 0.00275
O6 -0.00149 -0.00364 0.00058
O7 -0.00179 -0.00077 -0.00032
O8 0.00181 -0.00442 -0.00039
O9 -0.00786 -0.01847 -0.00084
O10 0.06888 -0.14693 0.05618
O11 0.00053 -0.00783 -0.00534
O12 -0.00016 -0.00215 0.00033
O13 0.00010 -0.00546 0.00345
O14 -0.25958 0.41740 -0.18933
O15 0.00402 -0.00134 -0.00458
O16 0.00320 -0.00481 -0.00114
Sn1 0.00003 0.00370 0.00208
Sn2 -0.00293 0.00324 0.00659
Sn3 0.00904 -0.00721 0.00553
Sn4 -0.00325 0.00053 0.00223
Sn5 -0.00051 -0.00131 -0.00100
Sn6 -0.00112 -0.00238 0.00070
Sn7 -0.00017 -0.00178 -0.00075
Sn8 0.00256 0.00324 -0.00087
Sn9 -0.00194 -0.00148 0.00147
Sn10 0.00237 0.00185 -0.00276
Sn11 -0.00091 0.00063 0.00060
Sn12 -0.00530 0.00996 -0.00637
Sn13 -0.00110 0.00350 -0.00011
Sn14 0.00448 0.00150 -0.00115
Sn15 -0.01489 0.01250 -0.01760
Sn16 -0.00292 -0.00130 0.00101
Sn17 0.00469 0.00117 -0.00100
Sn18 0.00123 -0.00245 0.00105
Sn19 -0.00093 -0.00026 -0.00039
Sn20 -0.00213 0.00000 0.00217
Pb1 -0.00100 0.00086 0.00009
Pb2 -0.00567 -0.00147 0.00086
Pb3 0.00447 0.00108 -0.00021
Pb4 0.00274 0.00293 0.00089

O14 moved by 0.00061 0.00331 0.01462
C1 -0.00059 0.00165 0.00051
C2 -0.00730 0.00095 0.01647
C3 0.08500 -0.05049 0.17310
C4 0.00040 -0.00063 0.00099
O1 0.00630 0.00279 -0.00257
O2 0.00076 -0.00128 -0.00218
O3 0.00340 -0.00165 -0.00789
O4 0.08724 -0.03050 0.02753
O5 0.00992 -0.00163 0.00266
O6 -0.00030 -0.00145 -0.00094
O7 0.00197 0.00174 -0.00071
O8 0.00166 -0.00319 -0.00017
O9 -0.00031 0.00314 0.00088
O10 -0.00026 -0.01324 -0.03233
O11 0.00018 -0.00048 -0.00438
O12 -0.00003 -0.00050 0.00039
O13 0.00068 0.00049 0.00034
O14 -0.17779 0.09888 -0.18055
O15 0.00164 -0.00157 -0.00289
O16 0.00714 -0.00680 -0.00264
Sn1 0.00011 0.00157 0.00110
Sn2 -0.00177 -0.00033 0.00401
Sn3 -0.00520 -0.01685 -0.00552
Sn4 -0.00042 -0.00055 0.00340
Sn5 -0.00054 -0.00109 -0.00028
Sn6 -0.00124 -0.00203 0.00117
Sn7 -0.00012 -0.00216 -0.00017
Sn8 0.00255 0.00291 -0.00130
Sn9 -0.00218 -0.00120 0.00161
Sn10 0.00221 0.00140 -0.00197
Sn11 -0.00075 0.00065 0.00039
Sn12 -0.01039 0.01004 0.01159
Sn13 -0.00232 0.00268 0.00039
Sn14 0.00041 0.00151 0.00321
Sn15 -0.00027 0.00924 -0.00488
Sn16 -0.00287 -0.00174 0.00102
Sn17 0.00467 0.00143 -0.00069
Sn18 0.00092 -0.00193 0.00123
Sn19 -0.00072 -0.00011 0.00029
Sn20 -0.00232 -0.00022 0.00285
Pb1 -0.00108 0.00089 -0.00058
Pb2 -0.00555 -0.00226 -0.00075
Pb3 0.00415 0.00122 -0.00108
Pb4 0.00300 0.00070 -0.00069

O14 moved by -0.00061 -0.00331 -0.01462
C1 -0.00031 0.00204 -0.00051
C2 0.00191 0.00027 -0.00669
C3 -0.07948 0.05028 -0.17315
C4 0.00083 -0.00390 -0.00453
O1 -0.00467 -0.00211 -0.00066
O2 -0.00060 -0.00061 0.00011
O3 -0.00151 0.00100 0.00202
O4 -0.08749 0.02966 -0.03043
O5 -0.01146 -0.00092 -0.00278
O6 -0.00031 -0.00020 0.00115
O7 -0.00329 -0.00322 -0.00288
O8 -0.00111 0.00153 0.00032
O9 0.00059 0.00107 0.00139
O10 -0.00105 0.01675 0.02981
O11 -0.00030 0.00090 0.00137
O12 -0.00053 0.00003 0.00029
O13 -0.00016 -0.00043 0.00452
O14 0.17457 -0.10089 0.18449
O15 -0.00186 0.00183 0.00003
O16 -0.00837 0.00822 0.00296
Sn1 -0.00054 -0.00319 -0.00070
Sn2 0.00209 -0.00081 -0.00207
Sn3 0.00325 0.01602 0.00643
Sn4 0.00237 0.00069 -0.00218
Sn5 -0.00040 -0.00132 -0.00140
Sn6 -0.00161 -0.00222 -0.00016
Sn7 0.00055 -0.00154 -0.00208
Sn8 0.00289 0.00272 -0.00173
Sn9 -0.00216 -0.00108 0.00145
Sn10 0.00266 0.00303 -0.00377
Sn11 -0.00112 0.00075 0.00059
Sn12 0.01340 -0.00812 -0.01380
Sn13 0.00346 -0.00074 0.00044
Sn14 -0.00153 -0.00070 -0.00107
Sn15 0.00135 -0.00955 0.00796
Sn16 -0.00361 -0.00164 -0.00031
Sn17 0.00508 0.00083 -0.00126
Sn18 0.00068 -0.00185 0.00104
Sn19 -0.00047 -0.00032 -0.00218
Sn20 -0.00244 0.00123 0.00052
Pb1 -0.00086 0.00138 -0.00028
Pb2 -0.00533 -0.00116 0.00319
Pb3 0.00388 0.00284 0.00062
Pb4 0.00304 0.00339 0.00384

O15 moved by 0.01500 0.00000 -0.00016
C1 0.00225 0.01293 -0.00155
C2 -0.00013 -0.01440 0.00634
C3 -0.00103 0.00866 -0.00205
C4 -0.00111 -0.01280 -0.00728
O1 0.01024 0.01737 -0.01101
O2 -0.00200 -0.00674 -0.00337
O3 -0.00018 0.00421 -0.00206
O4 0.00118 -0.00318 -0.00098
O5 0.00116 0.00595 -0.00478
O6 0.01130 -0.01157 -0.00076
O7 -0.00514 0.00001 -0.00121
O8 -0.00385 0.00067 -0.00738
O9 0.00035 0.00871 0.00223
O10 0.01936 -0.00756 -0.00661
O11 0.01048 0.01265 -0.00209
O12 0.00304 -0.00572 0.00326
O13 0.00610 0.00448 0.00926
O14 0.00377 -0.00537 0.00289
O15 -0.23123 -0.03264 0.02220
O16 -0.00014 -0.00004 -0.00059
Sn1 -0.00370 0.00116 0.00639
Sn2 0.02839 -0.00304 0.02282
Sn3 -0.00012 -0.00203 0.00273
Sn4 0.00453 -0.00117 -0.00136
Sn5 -0.00032 -0.00111 -0.00074
Sn6 -0.00134 -0.00205 0.00105
Sn7 0.00058 -0.00202 -0.00128
Sn8 0.00245 0.00273 -0.00162
Sn9 -0.00309 -0.00050 0.00151
Sn10 0.00245 0.00195 -0.00228
Sn11 -0.00082 0.00050 0.00019
Sn12 -0.00227 -0.00048 -0.00161
Sn13 0.00235 0.00002 0.00197
Sn14 0.07559 0.02883 0.02941
Sn15 0.06872 0.00033 -0.05216
Sn16 -0.00316 -0.00182 0.00020
Sn17 0.00488 0.00137 -0.00142
Sn18 0.00062 -0.00136 0.00113
Sn19 -0.00034 -0.00016 -0.00099
Sn20 -0.00192 0.00006 0.00213
Pb1 -0.00077 0.00144 -0.00020
Pb2 -0.00585 -0.00162 0.00093
Pb3 0.00364 0.00224 -0.00123
Pb4 0.00504 0.00109 -0.00006

O15 moved by -0.01500 0.00000 0.00016
C1 -0.00299 -0.00906 0.00146
C2 -0.00516 0.01537 0.00351
C3 0.00467 -0.00709 0.00316
C4 0.00227 0.00835 0.00395
O1 -0.00829 -0.01624 0.00742
O2 0.00209 0.00474 0.00127
O3 0.00207 -0.00480 -0.00385
O4 -0.00289 0.00320 -0.00126
O5 -0.00234 -0.00842 0.00478
O6 -0.01147 0.00956 0.00093
O7 0.00377 -0.00146 -0.00232
O8 0.00427 -0.00234 0.00752
O9 -0.00005 -0.00446 -0.00007
O10 -0.02051 0.00986 0.00495
O11 -0.01081 -0.01269 -0.00088
O12 -0.00354 0.00512 -0.00246
O13 -0.00561 -0.00452 -0.00463
O14 -0.00464 0.00290 -0.00225
O15 0.22757 0.03008 -0.03286
O16 -0.00096 0.00133 0.00087
Sn1 0.00332 -0.00270 -0.00584
Sn2 -0.02778 0.00185 -0.02064
Sn3 -0.00175 0.00104 -0.00208
Sn4 -0.00251 0.00130 0.00253
Sn5 -0.00062 -0.00129 -0.00094
Sn6 -0.00151 -0.00221 -0.00002
Sn7 -0.00014 -0.00169 -0.00094
Sn8 0.00298 0.00290 -0.00139
Sn9 -0.00125 -0.00182 0.00147
Sn10 0.00241 0.00250 -0.00349
Sn11 -0.00104 0.00089 0.00080
Sn12 0.00494 0.00178 0.00051
Sn13 -0.00124 0.00189 -0.00112
Sn14 -0.06937 -0.02509 -0.02441
Sn15 -0.07191 -0.00022 0.06008
Sn16 -0.00333 -0.00154 0.00051
Sn17 0.00487 0.00088 -0.00053
Sn18 0.00098 -0.00243 0.00115
Sn19 -0.00084 -0.00027 -0.00090
Sn20 -0.00284 0.00095 0.00124
Pb1 -0.00117 0.00082 -0.00064
Pb2 -0.00504 -0.00177 0.00151
Pb3 0.00439 0.00179 0.00072
Pb4 0.00101 0.00301 0.00316

O15 moved by 0.00026 0.01500 -0.00010
C1 0.00194 -0.00147 -0.00266
C2 -0.00291 -0.00548 0.00768
C3 0.00487 -0.00014 0.00232
C4 -0.00218 -0.01292 -0.00497
O1 0.00827 0.00557 -0.00664
O2 0.00053 0.00067 -0.00094
O3 0.00287 0.00249 -0.00226
O4 -0.00571 0.00409 0.00252
O5 -0.00019 0.00197 -0.00284
O6 -0.00499 -0.00288 -0.00194
O7 -0.00138 0.00071 -0.00256
O8 -0.00007 0.00006 0.00793
O9 0.00013 0.00760 0.00143
O10 0.00094 0.00019 -0.00025
O11 0.01062 0.00710 -0.00487
O12 -0.00723 0.00066 -0.00101
O13 0.00626 0.00313 0.00804
O14 -0.00112 0.00012 -0.00166
O15 -0.03620 -0.06075 -0.00674
O16 -0.00063 0.00118 0.00063
Sn1 0.00067 0.00057 -0.00090
Sn2 -0.00350 0.01569 -0.01642
Sn3 -0.00105 -0.00569 0.00127
Sn4 0.00139 -0.00377 -0.00007
Sn5 -0.00048 -0.00135 -0.00056
Sn6 -0.00152 -0.00220 0.00059
Sn7 0.00045 -0.00174 -0.00106
Sn8 0.00274 0.00274 -0.00149
Sn9 -0.00217 -0.00099 0.00113
Sn10 0.00247 0.00219 -0.00293
Sn11 -0.00093 0.00057 0.00051
Sn12 0.00001 -0.00199 -0.00090
Sn13 0.00124 -0.00295 -0.00094
Sn14 0.03317 0.03005 0.01553
Sn15 -0.00617 0.01553 0.00910
Sn16 -0.00327 -0.00161 0.00034
Sn17 0.00492 0.00125 -0.00118
Sn18 0.00078 -0.00182 0.00110
Sn19 -0.00054 -0.00013 -0.00089
Sn20 -0.00234 0.00032 0.00193
Pb1 -0.00104 0.00126 -0.00020
Pb2 -0.00533 -0.00173 0.00165
Pb3 0.00407 0.00189 -0.00008
Pb4 0.00261 0.00198 0.00322

O15 moved by -0.00026 -0.01500 0.00010
C1 -0.00286 0.00517 0.00266
C2 -0.00249 0.00659 0.00230
C3 -0.00104 0.00198 -0.00114
C4 0.00340 0.00849 0.00152
O1 -0.00641 -0.00482 0.00324
O2 -0.00037 -0.00258 -0.00112
O3 -0.00087 -0.00305 -0.00368
O4 0.00381 -0.00404 -0.00476
O5 -0.00100 -0.00452 0.00284
O6 0.00442 0.00119 0.00211
O7 0.00002 -0.00218 -0.00096
O8 0.00065 -0.00172 -0.00787
O9 0.00017 -0.00334 0.00077
O10 -0.00155 0.00177 -0.00150
O11 -0.01096 -0.00691 0.00187
O12 0.00675 -0.00119 0.00176
O13 -0.00587 -0.00313 -0.00331
O14 0.00021 -0.00269 0.00233
O15 0.03477 0.06162 0.00374
O16 -0.00046 0.00010 -0.00033
Sn1 -0.00107 -0.00213 0.00135
Sn2 0.00396 -0.01699 0.01921
Sn3 -0.00079 0.00467 -0.00062
Sn4 0.00057 0.00392 0.00121
Sn5 -0.00046 -0.00105 -0.00112
Sn6 -0.00133 -0.00206 0.00043
Sn7 -0.00002 -0.00197 -0.00118
Sn8 0.00269 0.00289 -0.00153
Sn9 -0.00217 -0.00131 0.00191
Sn10 0.00240 0.00227 -0.00285
Sn11 -0.00094 0.00083 0.00048
Sn12 0.00267 0.00330 -0.00022
Sn13 -0.00015 0.00492 0.00181
Sn14 -0.03372 -0.02953 -0.01322
Sn15 0.00776 -0.01577 -0.00699
Sn16 -0.00321 -0.00176 0.00038
Sn17 0.00483 0.00101 -0.00077
Sn18 0.00082 -0.00198 0.00118
Sn19 -0.00064 -0.00029 -0.00101
Sn20 -0.00242 0.00069 0.00144
Pb1 -0.00091 0.00100 -0.00066
Pb2 -0.00556 -0.00166 0.00080
Pb3 0.00396 0.00214 -0.00041
Pb4 0.00343 0.00211 -0.00013

O15 moved by 0.00061 0.00331 0.01462
C1 -0.00163 0.00102 0.00920
C2 -0.00580 0.00894 0.00829
C3 0.00269 -0.00607 0.00108
C4 -0.00245 -0.01133 0.01751
O1 -0.01098 -0.01158 -0.00329
O2 -0.00026 -0.00171 -0.00362
O3 0.00142 -0.00227 -0.00695
O4 -0.00209 0.00441 0.00014
O5 -0.00052 -0.00280 0.00078
O6 -0.00567 -0.00040 -0.00671
O7 -0.00215 -0.00023 -0.00177
O8 -0.01496 0.01521 0.00946
O9 0.00024 0.00630 -0.00335
O10 0.00778 0.00495 -0.01001
O11 0.00237 -0.00392 -0.01428
O12 0.00429 -0.00456 -0.00159
O13 0.01068 0.01155 -0.00379
O14 -0.00270 0.00195 -0.00205
O15 0.01086 -0.02162 -0.20598
O16 -0.00231 0.00367 0.00017
Sn1 0.00704 -0.00080 0.00105
Sn2 0.02192 -0.00995 0.08055
Sn3 -0.00100 -0.00308 0.00099
Sn4 0.00303 -0.00124 0.00250
Sn5 -0.00085 -0.00164 -0.00001
Sn6 -0.00175 -0.00265 0.00205
Sn7 0.00027 -0.00100 0.00084
Sn8 0.00315 0.00275 0.00003
Sn9 -0.00198 -0.00048 0.00068
Sn10 0.00239 0.00253 -0.00334
Sn11 -0.00076 -0.00005 0.00035
Sn12 0.00217 -0.00118 0.00008
Sn13 0.00093 -0.00869 -0.00040
Sn14 0.04472 0.02323 0.04165
Sn15 -0.06752 0.00772 0.08884
Sn16 -0.00367 -0.00126 0.00069
Sn17 0.00488 0.00132 -0.00093
Sn18 0.00073 -0.00195 0.00135
Sn19 -0.00036 -0.00116 0.00031
Sn20 -0.00229 0.00081 0.00205
Pb1 0.00020 0.00071 -0.00226
Pb2 -0.00577 -0.00166 0.00125
Pb3 0.00302 0.00287 -0.00198
Pb4 0.00268 0.00333 0.00038

O15 moved by -0.00061 -0.00331 -0.01462
C1 0.00077 0.00262 -0.00920
C2 0.00051 -0.00787 0.00156
C3 0.00104 0.00785 0.00001
C4 0.00368 0.00688 -0.02129
O1 0.01275 0.01250 0.00001
O2 0.00042 -0.00018 0.00155
O3 0.00048 0.00163 0.00107
O4 0.00033 -0.00445 -0.00244
O5 -0.00067 0.00024 -0.00073
O6 0.00499 -0.00126 0.00696
O7 0.00080 -0.00123 -0.00179
O8 0.01573 -0.01718 -0.00968
O9 0.00005 -0.00207 0.00561
O10 -0.00835 -0.00289 0.00818
O11 -0.00236 0.00430 0.01129
O12 -0.00483 0.00407 0.00226
O13 -0.01040 -0.01173 0.00864
O14 0.00180 -0.00452 0.00277
O15 -0.00578 0.02151 0.20940
O16 0.00124 -0.00243 0.00014
Sn1 -0.00751 -0.00077 -0.00068
Sn2 -0.02397 0.00925 -0.08769
Sn3 -0.00086 0.00207 -0.00032
Sn4 -0.00105 0.00138 -0.00130
Sn5 -0.00010 -0.00076 -0.00167
Sn6 -0.00110 -0.00162 -0.00106
Sn7 0.00017 -0.00271 -0.00305
Sn8 0.00228 0.00288 -0.00307
Sn9 -0.00231 -0.00189 0.00223
Sn10 0.00248 0.00193 -0.00242
Sn11 -0.00111 0.00146 0.00065
Sn12 0.00051 0.00250 -0.00122
Sn13 0.00016 0.01078 0.00121
Sn14 -0.04442 -0.02205 -0.03951
Sn15 0.06390 -0.00787 -0.08252
Sn16 -0.00282 -0.00211 0.00003
Sn17 0.00487 0.00092 -0.00102
Sn18 0.00088 -0.00185 0.00093
Sn19 -0.00083 0.00075 -0.00221
Sn20 -0.00247 0.00020 0.00130
Pb1 -0.00219 0.00155 0.00149
Pb2 -0.00511 -0.00173 0.00119
Pb3 0.00506 0.00112 0.00159
Pb4 0.00335 0.00076 0.00276

O16 moved by 0.01500 0.00000 -0.00016
C1 0.00088 0.00521 0.00012
C2 -0.00304 -0.00010 0.00644
C3 -0.00423 0.00711 -0.00228
C4 -0.00186 -0.01065 -0.00220
O1 0.00007 0.00280 -0.00177
O2 -0.00032 -0.00114 -0.00887
O3 0.00023 0.00048 -0.00213
O4 0.00131 0.00003 0.00017
O5 -0.00280 0.00453 -0.00123
O6 -0.00222 -0.00188 -0.00010
O7 0.00065 -0.00036 -0.00100
O8 0.01719 -0.02588 -0.00145
O9 0.00926 0.00482 0.00593
O10 0.00085 -0.00213 -0.00063
O11 -0.00072 0.00294 0.00041
O12 -0.00001 -0.00177 -0.00003
O13 0.00508 0.00352 0.00006
O14 -0.00045 -0.00497 0.00918
O15 0.00034 0.00003 -0.00326
O16 -0.17560 0.04890 0.00266
Sn1 0.02095 0.00922 -0.00051
Sn2 -0.00471 0.00239 0.00496
Sn3 -0.00217 -0.00058 -0.00346
Sn4 0.00081 -0.00105 0.00087
Sn5 0.00170 -0.00188 0.00371
Sn6 -0.00217 -0.00279 -0.00057
Sn7 0.00090 -0.00147 -0.00164
Sn8 0.00310 0.00298 -0.00121
Sn9 -0.00190 -0.00093 0.00134
Sn10 0.00501 0.00160 -0.00343
Sn11 -0.00080 0.00067 0.00124
Sn12 0.06441 -0.05539 -0.00430
Sn13 0.07033 0.01040 -0.00214
Sn14 0.00029 0.00136 0.00062
Sn15 -0.00093 -0.00028 0.00054
Sn16 -0.00425 -0.00130 -0.00072
Sn17 0.00540 0.00193 -0.00181
Sn18 0.00043 -0.00137 0.00155
Sn19 0.00011 -0.00010 -0.00084
Sn20 -0.00199 0.00133 0.00165
Pb1 -0.00058 0.00093 -0.00025
Pb2 -0.00529 -0.00163 0.00129
Pb3 0.00381 0.00267 0.00159
Pb4 0.00297 0.00180 0.00147

O16 moved by -0.01500 0.00000 0.00016
C1 -0.00181 -0.00154 -0.00005
C2 -0.00230 0.00130 0.00339
C3 0.00798 -0.00533 0.00343
C4 0.00313 0.00611 -0.00142
O1 0.00167 -0.00216 -0.00153
O2 0.00058 -0.00071 0.00677
O3 0.00171 -0.00114 -0.00380
O4 -0.00306 -0.00010 -0.00247
O5 0.00153 -0.00720 0.00132
O6 0.00167 0.00014 0.00018
O7 -0.00199 -0.00110 -0.00256
O8 -0.01715 0.02481 0.00161
O9 -0.00881 -0.00055 -0.00351
O10 -0.00145 0.00414 -0.00113
O11 0.00059 -0.00254 -0.00334
O12 -0.00054 0.00129 0.00064
O13 -0.00446 -0.00335 0.00485
O14 -0.00043 0.00238 -0.00847
O15 -0.00046 0.00025 0.00038
O16 0.18155 -0.04224 -0.00277
Sn1 -0.02176 -0.01135 0.00105
Sn2 0.00495 -0.00355 -0.00295
Sn3 0.00032 -0.00040 0.00411
Sn4 0.00117 0.00117 0.00037
Sn5 -0.00266 -0.00049 -0.00553
Sn6 -0.00067 -0.00147 0.00159
Sn7 -0.00048 -0.00224 -0.00061
Sn8 0.00234 0.00263 -0.00181
Sn9 -0.00244 -0.00137 0.00171
Sn10 -0.00014 0.00285 -0.00232
Sn11 -0.00106 0.00073 -0.00028
Sn12 -0.05958 0.05283 0.00331
Sn13 -0.07790 -0.00980 0.00306
Sn14 -0.00138 -0.00051 0.00154
Sn15 0.00178 0.00010 0.00229
Sn16 -0.00222 -0.00208 0.00143
Sn17 0.00435 0.00033 -0.00014
Sn18 0.00116 -0.00244 0.00073
Sn19 -0.00130 -0.00033 -0.00105
Sn20 -0.00277 -0.00032 0.00171
Pb1 -0.00137 0.00134 -0.00061
Pb2 -0.00559 -0.00177 0.00117
Pb3 0.00422 0.00140 -0.00203
Pb4 0.00306 0.00230 0.00167

O16 moved by 0.00026 0.01500 -0.00010
C1 0.00407 0.01389 -0.00682
C2 -0.01035 -0.01570 0.02685
C3 0.00816 -0.00960 0.00374
C4 0.00193 0.00854 -0.00647
O1 -0.00245 0.01864 -0.00431
O2 -0.00007 -0.01003 -0.00193
O3 0.00273 0.00192 -0.00680
O4 -0.00239 0.00134 -0.00243
O5 0.01806 0.02681 -0.01243
O6 -0.00492 0.00167 0.01276
O7 -0.00152 -0.00144 -0.00219
O8 -0.03117 0.01230 0.00306
O9 -0.00249 -0.00607 -0.00257
O10 -0.00107 0.00677 0.00029
O11 -0.00050 -0.00269 -0.00190
O12 -0.00212 -0.00276 0.00383
O13 0.00179 -0.00417 0.00584
O14 -0.00186 0.00406 -0.00837
O15 -0.00073 0.00070 0.00156
O16 0.03965 -0.24556 0.00229
Sn1 0.01295 0.10123 -0.01146
Sn2 0.00446 -0.00514 -0.00296
Sn3 -0.00027 0.00057 0.00305
Sn4 0.00115 0.00156 0.00200
Sn5 -0.00055 -0.00234 0.00026
Sn6 -0.00114 -0.00164 0.00040
Sn7 0.00001 -0.00219 -0.00012
Sn8 0.00214 0.00370 -0.00211
Sn9 -0.00222 -0.00155 0.00243
Sn10 0.00256 0.00248 -0.00291
Sn11 -0.00061 0.00082 0.00099
Sn12 -0.05097 0.08038 0.00666
Sn13 0.01340 0.03109 -0.00179
Sn14 0.00053 -0.00514 -0.00164
Sn15 0.00154 -0.00074 0.00045
Sn16 -0.00319 -0.00170 0.00097
Sn17 0.00521 0.00110 -0.00161
Sn18 0.00090 -0.00184 0.00049
Sn19 -0.00038 0.00005 -0.00087
Sn20 -0.00190 -0.00003 0.00215
Pb1 -0.00018 -0.00013 0.00101
Pb2 -0.00590 -0.00148 0.00022
Pb3 0.00404 -0.00009 -0.00101
Pb4 0.00365 0.00240 0.00130

O16 moved by -0.00026 -0.01500 0.00010
C1 -0.00488 -0.00986 0.00674
C2 0.00506 0.01677 -0.01723
C3 -0.00444 0.01131 -0.00262
C4 -0.00066 -0.01296 0.00296
O1 0.00413 -0.01793 0.00119
O2 0.00029 0.00806 -0.00040
O3 -0.00087 -0.00248 0.00100
O4 0.00065 -0.00138 0.00017
O5 -0.01976 -0.03040 0.01261
O6 0.00419 -0.00328 -0.01219
O7 0.00016 -0.00001 -0.00135
O8 0.03112 -0.01363 -0.00289
O9 0.00278 0.01038 0.00480
O10 0.00049 -0.00474 -0.00201
O11 0.00038 0.00304 -0.00110
O12 0.00152 0.00219 -0.00307
O13 -0.00122 0.00422 -0.00099
O14 0.00103 -0.00664 0.00902
O15 0.00055 -0.00044 -0.00442
O16 -0.04557 0.24170 -0.00228
Sn1 -0.01274 -0.09214 0.01142
Sn2 -0.00417 0.00402 0.00496
Sn3 -0.00159 -0.00159 -0.00238
Sn4 0.00083 -0.00146 -0.00085
Sn5 -0.00033 -0.00006 -0.00186
Sn6 -0.00173 -0.00263 0.00060
Sn7 0.00043 -0.00151 -0.00212
Sn8 0.00330 0.00195 -0.00092
Sn9 -0.00212 -0.00074 0.00062
Sn10 0.00229 0.00197 -0.00285
Sn11 -0.00126 0.00058 0.00001
Sn12 0.05871 -0.08437 -0.00749
Sn13 -0.01227 -0.02884 0.00260
Sn14 -0.00156 0.00592 0.00366
Sn15 -0.00069 0.00059 0.00233
Sn16 -0.00329 -0.00167 -0.00024
Sn17 0.00455 0.00116 -0.00035
Sn18 0.00070 -0.00194 0.00179
Sn19 -0.00081 -0.00048 -0.00104
Sn20 -0.00287 0.00103 0.00122
Pb1 -0.00173 0.00237 -0.00177
Pb2 -0.00498 -0.00192 0.00222
Pb3 0.00398 0.00413 0.00062
Pb4 0.00239 0.00170 0.00181

O16 moved by 0.00061 0.00331 0.01462
C1 0.00056 -0.00566 -0.00812
C2 -0.00343 0.00056 0.00752
C3 0.00380 -0.00152 0.00087
C4 -0.00132 -0.00572 -0.00416
O1 0.00091 0.00216 -0.00216
O2 -0.00782 -0.00146 0.02224
O3 0.00076 0.00007 -0.00406
O4 -0.00144 -0.00014 -0.00127
O5 0.00119 0.00113 -0.00446
O6 -0.00218 0.01021 0.00561
O7 -0.00153 -0.00044 0.00009
O8 -0.00636 0.00217 -0.00150
O9 0.00577 0.00061 0.00336
O10 -0.00040 0.00215 -0.00032
O11 -0.00007 0.00111 0.00029
O12 -0.00154 0.00322 0.00657
O13 0.00120 0.00163 0.00192
O14 0.00069 0.00095 -0.00440
O15 -0.00093 0.00074 -0.00093
O16 0.00445 -0.04984 -0.04893
Sn1 0.00190 0.00834 0.00982
Sn2 0.00078 -0.00272 0.00102
Sn3 -0.00143 0.00112 -0.00186
Sn4 0.00288 0.00453 -0.00289
Sn5 0.00303 -0.00057 0.00199
Sn6 -0.00215 -0.00229 0.00029
Sn7 0.00047 -0.00166 -0.00134
Sn8 0.00311 0.00306 -0.00147
Sn9 -0.00187 -0.00059 0.00135
Sn10 0.00093 0.00292 -0.00219
Sn11 -0.00104 0.00100 0.00063
Sn12 -0.01292 0.02335 0.01349
Sn13 0.01114 0.00735 0.00992
Sn14 0.00066 -0.00397 0.00004
Sn15 0.00068 -0.00137 -0.00066
Sn16 -0.00322 -0.00150 0.00147
Sn17 0.00554 0.00150 -0.00082
Sn18 0.00075 -0.00147 0.00186
Sn19 -0.00041 -0.00078 -0.00151
Sn20 -0.00292 -0.00017 0.00253
Pb1 -0.00059 0.00096 0.00050
Pb2 -0.00511 -0.00188 0.00017
Pb3 0.00371 0.00150 0.00002
Pb4 0.00377 0.00138 -0.00054

O16 moved by -0.00061 -0.00331 -0.01462
C1 -0.00143 0.00934 0.00801
C2 -0.00195 0.00055 0.00246
C3 -0.00004 0.00327 0.00027
C4 0.00255 0.00119 0.00068
O1 0.00079 -0.00142 -0.00116
O2 0.00773 -0.00051 -0.02363
O3 0.00118 -0.00074 -0.00190
O4 -0.00032 0.00008 -0.00102
O5 -0.00233 -0.00365 0.00451
O6 0.00148 -0.01164 -0.00517
O7 0.00014 -0.00102 -0.00363
O8 0.00697 -0.00391 0.00159
O9 -0.00535 0.00371 -0.00108
O10 -0.00020 -0.00013 -0.00144
O11 -0.00004 -0.00075 -0.00330
O12 0.00096 -0.00366 -0.00580
O13 -0.00063 -0.00153 0.00289
O14 -0.00157 -0.00354 0.00508
O15 0.00076 -0.00046 -0.00199
O16 -0.00540 0.05053 0.04830
Sn1 -0.00237 -0.01025 -0.00964
Sn2 -0.00054 0.00159 0.00104
Sn3 -0.00042 -0.00211 0.00254
Sn4 -0.00088 -0.00434 0.00408
Sn5 -0.00397 -0.00183 -0.00366
Sn6 -0.00070 -0.00197 0.00074
Sn7 -0.00004 -0.00206 -0.00090
Sn8 0.00233 0.00257 -0.00155
Sn9 -0.00247 -0.00171 0.00172
Sn10 0.00392 0.00153 -0.00356
Sn11 -0.00082 0.00039 0.00036
Sn12 0.01509 -0.02135 -0.01444
Sn13 -0.00956 -0.00523 -0.00904
Sn14 -0.00169 0.00472 0.00210
Sn15 0.00017 0.00120 0.00349
Sn16 -0.00326 -0.00186 -0.00076
Sn17 0.00421 0.00077 -0.00115
Sn18 0.00084 -0.00235 0.00041
Sn19 -0.00078 0.00036 -0.00041
Sn20 -0.00184 0.00118 0.00083
Pb1 -0.00135 0.00130 -0.00136
Pb2 -0.00579 -0.00151 0.00230
Pb3 0.00432 0.00254 -0.00051
Pb4 0.00227 0.00272 0.00366

Sn1 moved by 0.01500 0.00000 -0.00016
C1 0.00428 0.00515 -0.00954
C2 -0.00149 -0.00523 0.00647
C3 0.00188 0.00294 -0.00019
C4 -0.00028 -0.01824 0.02093
O1 0.00414 0.00287 -0.00378
O2 0.00018 -0.00431 0.00022
O3 0.00021 0.00195 -0.00076
O4 -0.00174 -0.00056 -0.00080
O5 0.00338 -0.00003 -0.00118
O6 0.00830 -0.00076 -0.00169
O7 -0.00258 -0.00045 -0.00179
O8 0.09207 0.01427 -0.00820
O9 0.00194 0.00869 -0.00107
O10 -0.00107 -0.00052 -0.00144
O11 0.00088 -0.00099 -0.00995
O12 -0.00272 0.00033 0.00322
O13 -0.01343 0.00107 -0.00326
O14 0.00064 -0.00152 0.00069
O15 -0.00361 0.00110 0.00586
O16 0.02090 0.01347 -0.00151
Sn1 -0.16548 -0.04435 0.02565
Sn2 0.03852 -0.01181 -0.01205
Sn3 -0.00007 -0.00231 0.00251
Sn4 0.00177 0.00050 -0.00195
Sn5 -0.00028 -0.00058 -0.00103
Sn6 -0.00096 -0.00211 0.00116
Sn7 -0.00078 -0.00158 -0.00143
Sn8 0.00250 0.00262 -0.00191
Sn9 -0.00241 -0.00115 0.00150
Sn10 0.00350 0.00141 -0.00562
Sn11 -0.00103 0.00064 0.00031
Sn12 -0.00010 -0.00626 -0.00259
Sn13 0.01040 0.04625 0.00198
Sn14 -0.00237 -0.00331 -0.00596
Sn15 0.00425 0.00250 0.00134
Sn16 -0.00252 -0.00167 0.00118
Sn17 0.00454 0.00073 -0.00068
Sn18 0.00111 -0.00225 0.00102
Sn19 -0.00103 -0.00027 -0.00053
Sn20 -0.00238 0.00065 0.00186
Pb1 -0.00201 0.00001 0.00155
Pb2 -0.00555 -0.00182 0.00155
Pb3 0.00485 0.00319 -0.00057
Pb4 0.00361 0.00174 0.00044

Sn1 moved by -0.01500 0.00000 0.00016
C1 -0.00500 -0.00118 0.00940
C2 -0.00388 0.00631 0.00340
C3 0.00183 -0.00114 0.00130
C4 0.00136 0.01323 -0.02372
O1 -0.00251 -0.00203 0.00058
O2 -0.00007 0.00230 -0.00226
O3 0.00169 -0.00254 -0.00515
O4 -0.00001 0.00050 -0.00148
O5 -0.00463 -0.00256 0.00123
O6 -0.00900 -0.00098 0.00192
O7 0.00117 -0.00101 -0.00176
O8 -0.10288 -0.01766 0.00904
O9 -0.00155 -0.00415 0.00321
O10 0.00050 0.00251 -0.00032
O11 -0.00094 0.00132 0.00668
O12 0.00207 -0.00085 -0.00233
O13 0.01379 -0.00081 0.00779
O14 -0.00150 -0.00107 0.00003
O15 0.00339 -0.00088 -0.00889
O16 -0.02178 -0.01174 0.00182
Sn1 0.17696 0.04436 -0.02626
Sn2 -0.03846 0.01093 0.01414
Sn3 -0.00178 0.00126 -0.00177
Sn4 0.00025 -0.00033 0.00311
Sn5 -0.00067 -0.00180 -0.00061
Sn6 -0.00191 -0.00215 -0.00014
Sn7 0.00121 -0.00211 -0.00080
Sn8 0.00290 0.00303 -0.00115
Sn9 -0.00194 -0.00113 0.00156
Sn10 0.00130 0.00310 -0.00011
Sn11 -0.00083 0.00076 0.00069
Sn12 0.00257 0.00765 0.00139
Sn13 -0.00932 -0.04490 -0.00116
Sn14 0.00146 0.00401 0.00802
Sn15 -0.00340 -0.00260 0.00158
Sn16 -0.00395 -0.00170 -0.00046
Sn17 0.00521 0.00152 -0.00126
Sn18 0.00049 -0.00155 0.00123
Sn19 -0.00016 -0.00015 -0.00134
Sn20 -0.00238 0.00036 0.00150
Pb1 0.00013 0.00221 -0.00232
Pb2 -0.00535 -0.00157 0.00090
Pb3 0.00316 0.00084 0.00007
Pb4 0.00245 0.00235 0.00266

Sn1 moved by 0.00026 0.01500 -0.00010
C1 -0.00186 -0.00906 -0.00857
C2 -0.00149 0.02925 -0.00466
C3 0.00060 0.00833 0.00010
C4 -0.00567 -0.00855 -0.00594
O1 0.00242 -0.01739 -0.00062
O2 -0.00078 0.00203 0.00441
O3 0.00337 -0.01038 -0.00787
O4 -0.00141 -0.00239 -0.00183
O5 -0.00754 -0.01479 0.00685
O6 0.00212 0.01776 -0.00277
O7 -0.00033 -0.00078 -0.00155
O8 0.02092 0.02535 -0.00253
O9 0.00438 0.00516 0.00479
O10 -0.00150 -0.00270 -0.00303
O11 0.00048 0.00256 0.00070
O12 0.00025 0.00299 0.00096
O13 -0.00021 0.00677 -0.00089
O14 -0.00008 -0.00576 0.00377
O15 0.00175 0.00150 -0.00170
O16 0.00956 0.09174 -0.01242
Sn1 -0.04692 -0.16797 0.02198
Sn2 -0.00647 -0.00599 0.00075
Sn3 -0.00128 0.00101 -0.00204
Sn4 0.00190 0.00318 0.00124
Sn5 0.00020 -0.00025 -0.00057
Sn6 -0.00114 -0.00217 0.00092
Sn7 0.00009 -0.00183 -0.00144
Sn8 0.00327 0.00165 -0.00110
Sn9 -0.00240 -0.00103 0.00102
Sn10 0.00106 0.00096 0.00008
Sn11 -0.00098 0.00053 0.00008
Sn12 -0.01213 0.02949 -0.00479
Sn13 0.04371 0.02071 0.00155
Sn14 -0.00247 -0.00304 0.01384
Sn15 0.00042 -0.00165 0.00232
Sn16 -0.00301 -0.00189 -0.00036
Sn17 0.00448 0.00095 -0.00068
Sn18 0.00064 -0.00213 0.00175
Sn19 -0.00082 -0.00003 -0.00067
Sn20 -0.00237 0.00151 0.00134
Pb1 -0.00309 0.00261 -0.00438
Pb2 -0.00529 -0.00179 0.00178
Pb3 0.00476 0.00368 -0.00124
Pb4 0.00285 0.00185 0.00137

Sn1 moved by -0.00026 -0.01500 0.00010
C1 0.00111 0.01330 0.00840
C2 -0.00386 -0.02763 0.01443
C3 0.00320 -0.00658 0.00106
C4 0.00699 0.00432 0.00233
O1 -0.00067 0.01784 -0.00267
O2 0.00093 -0.00409 -0.00656
O3 -0.00139 0.00954 0.00181
O4 -0.00036 0.00232 -0.00048
O5 0.00630 0.01202 -0.00671
O6 -0.00282 -0.01957 0.00298
O7 -0.00104 -0.00070 -0.00201
O8 -0.02007 -0.02682 0.00267
O9 -0.00415 -0.00095 -0.00262
O10 0.00088 0.00475 0.00124
O11 -0.00060 -0.00223 -0.00365
O12 -0.00091 -0.00352 -0.00007
O13 0.00080 -0.00676 0.00582
O14 -0.00084 0.00318 -0.00311
O15 -0.00190 -0.00118 -0.00116
O16 -0.01145 -0.10169 0.01319
Sn1 0.04741 0.17831 -0.02201
Sn2 0.00675 0.00460 0.00122
Sn3 -0.00057 -0.00199 0.00275
Sn4 0.00010 -0.00299 0.00001
Sn5 -0.00113 -0.00214 -0.00109
Sn6 -0.00172 -0.00210 0.00010
Sn7 0.00036 -0.00189 -0.00077
Sn8 0.00218 0.00397 -0.00192
Sn9 -0.00194 -0.00127 0.00203
Sn10 0.00378 0.00354 -0.00576
Sn11 -0.00088 0.00086 0.00092
Sn12 0.01495 -0.02850 0.00363
Sn13 -0.04331 -0.01889 -0.00074
Sn14 0.00143 0.00358 -0.01158
Sn15 0.00044 0.00144 0.00049
Sn16 -0.00348 -0.00148 0.00108
Sn17 0.00528 0.00130 -0.00128
Sn18 0.00095 -0.00165 0.00054
Sn19 -0.00037 -0.00040 -0.00123
Sn20 -0.00239 -0.00051 0.00200
Pb1 0.00114 -0.00040 0.00354
Pb2 -0.00560 -0.00161 0.00067
Pb3 0.00328 0.00035 0.00074
Pb4 0.00320 0.00227 0.00175

Sn1 moved by 0.00061 0.00331 0.01462
C1 -0.02228 -0.04199 0.03816
C2 -0.00118 0.01339 -0.00106
C3 0.00193 0.00679 0.00059
C4 0.00795 -0.00970 -0.00211
O1 -0.00062 -0.00588 0.00352
O2 0.00495 0.02089 -0.00209
O3 0.00187 -0.00481 -0.00311
O4 -0.00170 -0.00262 -0.00306
O5 -0.00428 -0.00844 0.00461
O6 0.00392 0.00633 0.02459
O7 0.00152 -0.00101 -0.00439
O8 -0.00196 0.00505 0.01395
O9 0.00023 0.00456 0.00141
O10 -0.00216 -0.00287 -0.00199
O11 -0.00283 0.00208 -0.00147
O12 0.00967 0.00339 -0.02463
O13 0.00019 -0.00179 0.00732
O14 -0.00029 -0.00411 0.00245
O15 0.00622 -0.00073 -0.00031
O16 0.00196 0.01134 0.00968
Sn1 0.00758 -0.02016 -0.08666
Sn2 -0.00234 -0.00173 -0.00653
Sn3 -0.00116 -0.00145 0.00279
Sn4 -0.00168 -0.00460 0.00660
Sn5 -0.00043 -0.00097 0.00007
Sn6 -0.00167 -0.00192 0.00020
Sn7 0.00042 -0.00224 0.00059
Sn8 0.00253 0.00304 -0.00200
Sn9 -0.00227 -0.00126 0.00180
Sn10 0.00013 0.00315 -0.00072
Sn11 -0.00091 0.00071 0.00076
Sn12 -0.00255 0.00793 -0.00480
Sn13 0.00972 0.00690 -0.00851
Sn14 -0.01170 0.02272 0.01753
Sn15 0.00095 0.00122 0.00861
Sn16 -0.00303 -0.00190 -0.00025
Sn17 0.00519 0.00082 -0.00147
Sn18 0.00103 -0.00215 0.00010
Sn19 -0.00056 0.00000 -0.00148
Sn20 -0.00193 0.00077 0.00140
Pb1 0.00009 -0.00085 -0.00030
Pb2 -0.00508 -0.00190 0.00284
Pb3 0.00358 0.00123 -0.00015
Pb4 0.00096 0.00275 0.00746

Sn1 moved by -0.00061 -0.00331 -0.01462
C1 0.02114 0.04541 -0.03753
C2 -0.00412 -0.01223 0.01087
C3 0.00178 -0.00498 0.00051
C4 -0.00659 0.00521 -0.00164
O1 0.00223 0.00669 -0.00670
O2 -0.00474 -0.02253 -0.00003
O3 0.00004 0.00420 -0.00275
O4 -0.00005 0.00255 0.00078
O5 0.00304 0.00576 -0.00450
O6 -0.00534 -0.00845 -0.02036
O7 -0.00287 -0.00045 0.00085
O8 0.00303 -0.00666 -0.01368
O9 0.00005 -0.00030 0.00085
O10 0.00156 0.00486 0.00030
O11 0.00267 -0.00169 -0.00145
O12 -0.01023 -0.00391 0.02527
O13 0.00041 0.00178 -0.00236
O14 -0.00058 0.00151 -0.00172
O15 -0.00629 0.00100 -0.00251
O16 -0.00300 -0.01006 -0.00911
Sn1 -0.00772 0.01853 0.08173
Sn2 0.00270 0.00045 0.00837
Sn3 -0.00070 0.00045 -0.00214
Sn4 0.00365 0.00469 -0.00539
Sn5 -0.00050 -0.00141 -0.00176
Sn6 -0.00117 -0.00234 0.00081
Sn7 0.00000 -0.00146 -0.00289
Sn8 0.00289 0.00259 -0.00103
Sn9 -0.00206 -0.00103 0.00126
Sn10 0.00475 0.00127 -0.00505
Sn11 -0.00095 0.00069 0.00021
Sn12 0.00512 -0.00646 0.00364
Sn13 -0.00839 -0.00459 0.00940
Sn14 0.01045 -0.02161 -0.01518
Sn15 -0.00008 -0.00138 -0.00578
Sn16 -0.00346 -0.00146 0.00097
Sn17 0.00455 0.00143 -0.00047
Sn18 0.00055 -0.00164 0.00217
Sn19 -0.00063 -0.00042 -0.00043
Sn20 -0.00284 0.00023 0.00195
Pb1 -0.00204 0.00312 -0.00050
Pb2 -0.00579 -0.00150 -0.00039
Pb3 0.00445 0.00281 -0.00030
Pb4 0.00507 0.00135 -0.00435

Sn2 moved by 0.01500 0.00000 -0.00016
C1 -0.00111 -0.00198 0.00446
C2 -0.00542 0.02888 0.00396
C3 0.00345 -0.01236 -0.00042
C4 0.00661 0.02281 -0.04190
O1 -0.00001 -0.01526 -0.00511
O2 -0.00010 0.00119 -0.00176
O3 0.00438 -0.00873 -0.01008
O4 0.00079 0.00273 0.00037
O5 -0.00494 -0.00849 0.00488
O6 -0.00361 0.00183 -0.00444
O7 0.00215 -0.00098 -0.00114
O8 0.06782 -0.06048 -0.01239
O9 -0.00398 -0.01666 0.00980
O10 -0.00201 0.00798 0.00471
O11 -0.00031 0.00173 0.01620
O12 0.00069 0.00048 -0.00185
O13 0.00917 0.00723 0.01253
O14 -0.00453 0.00183 -0.00220
O15 0.02790 -0.00373 0.02095
O16 -0.00538 0.00509 0.00002
Sn1 0.03850 -0.00824 -0.00230
Sn2 -0.13752 0.06799 -0.00857
Sn3 -0.00192 0.00175 -0.00517
Sn4 0.00051 0.00106 0.00425
Sn5 -0.00042 -0.00121 -0.00074
Sn6 -0.00166 -0.00228 0.00015
Sn7 0.00063 -0.00180 -0.00158
Sn8 0.00307 0.00272 -0.00156
Sn9 -0.00198 -0.00110 0.00161
Sn10 0.00270 0.00226 -0.00241
Sn11 -0.00095 0.00085 0.00082
Sn12 0.00841 0.00296 0.00353
Sn13 -0.00052 -0.01679 0.00030
Sn14 0.00770 0.00101 0.02091
Sn15 -0.00782 -0.00362 -0.01012
Sn16 -0.00363 -0.00154 0.00019
Sn17 0.00487 0.00146 -0.00082
Sn18 0.00074 -0.00202 0.00163
Sn19 -0.00049 -0.00009 -0.00087
Sn20 -0.00275 0.00052 0.00161
Pb1 -0.00148 0.00209 -0.00210
Pb2 -0.00513 -0.00189 0.00086
Pb3 0.00514 0.00113 0.00207
Pb4 0.00242 0.00164 0.00168

Sn2 moved by -0.01500 0.00000 0.00016
C1 0.00017 0.00563 -0.00437
C2 0.00000 -0.02737 0.00594
C3 0.00037 0.01434 0.00159
C4 -0.00549 -0.02740 0.03838
O1 0.00205 0.01587 0.00190
O2 0.00026 -0.00305 -0.00033
O3 -0.00238 0.00796 0.00406
O4 -0.00262 -0.00283 -0.00269
O5 0.00372 0.00582 -0.00478
O6 0.00300 -0.00346 0.00457
O7 -0.00352 -0.00049 -0.00242
O8 -0.06364 0.05404 0.01100
O9 0.00432 0.02091 -0.00759
O10 0.00141 -0.00608 -0.00659
O11 0.00017 -0.00138 -0.01926
O12 -0.00121 -0.00097 0.00249
O13 -0.00948 -0.00841 -0.00721
O14 0.00364 -0.00446 0.00291
O15 -0.02828 0.00400 -0.02359
O16 0.00437 -0.00379 0.00027
Sn1 -0.03870 0.00634 0.00262
Sn2 0.13459 -0.06274 0.01133
Sn3 0.00008 -0.00273 0.00587
Sn4 0.00148 -0.00090 -0.00301
Sn5 -0.00052 -0.00119 -0.00093
Sn6 -0.00119 -0.00199 0.00087
Sn7 -0.00020 -0.00191 -0.00067
Sn8 0.00236 0.00291 -0.00148
Sn9 -0.00236 -0.00120 0.00145
Sn10 0.00217 0.00220 -0.00338
Sn11 -0.00091 0.00054 0.00017
Sn12 -0.00569 -0.00162 -0.00470
Sn13 0.00158 0.01881 0.00050
Sn14 -0.00889 -0.00021 -0.01848
Sn15 0.00891 0.00343 0.01293
Sn16 -0.00285 -0.00183 0.00053
Sn17 0.00488 0.00079 -0.00113
Sn18 0.00086 -0.00178 0.00065
Sn19 -0.00070 -0.00033 -0.00102
Sn20 -0.00201 0.00050 0.00177
Pb1 -0.00050 0.00018 0.00130
Pb2 -0.00576 -0.00151 0.00160
Pb3 0.00290 0.00291 -0.00258
Pb4 0.00362 0.00246 0.00145

Sn2 moved by 0.00026 0.01500 -0.00010
C1 0.00037 0.00377 -0.00620
C2 0.00176 0.02825 0.00020
C3 -0.00040 0.00846 0.00309
C4 0.01006 0.03400 -0.04634
O1 -0.00929 -0.01113 -0.00748
O2 0.00010 -0.00240 0.00057
O3 0.00086 -0.00716 -0.00768
O4 -0.00057 -0.00282 -0.00419
O5 -0.00246 -0.01088 0.00675
O6 -0.00109 -0.00002 0.00458
O7 0.00114 -0.00209 -0.00091
O8 -0.05655 0.07578 0.01238
O9 -0.00307 -0.01665 0.00732
O10 0.00167 -0.00075 -0.00517
O11 -0.00058 0.00283 0.01970
O12 -0.00214 0.00170 0.00307
O13 0.01175 0.02455 0.00591
O14 -0.00085 -0.00499 0.00139
O15 -0.00241 0.01657 -0.01529
O16 0.00232 -0.00396 -0.00113
Sn1 -0.01084 -0.00597 0.00071
Sn2 0.06221 -0.15728 0.01785
Sn3 -0.00136 0.00644 -0.00407
Sn4 0.00083 0.00397 0.00340
Sn5 -0.00049 -0.00067 -0.00143
Sn6 -0.00132 -0.00182 0.00110
Sn7 -0.00003 -0.00209 -0.00052
Sn8 0.00266 0.00279 -0.00092
Sn9 -0.00225 -0.00115 0.00151
Sn10 0.00261 0.00205 -0.00146
Sn11 -0.00087 0.00054 0.00012
Sn12 0.00453 0.00998 0.00126
Sn13 -0.00742 0.02803 0.00349
Sn14 0.00445 -0.00743 0.00975
Sn15 -0.00311 -0.01059 0.00221
Sn16 -0.00319 -0.00186 0.00073
Sn17 0.00489 0.00078 -0.00102
Sn18 0.00079 -0.00182 0.00108
Sn19 -0.00038 -0.00065 -0.00133
Sn20 -0.00230 0.00011 0.00138
Pb1 0.00012 0.00006 -0.00260
Pb2 -0.00537 -0.00178 0.00080
Pb3 0.00232 0.00310 -0.00347
Pb4 0.00287 0.00222 0.00082

Sn2 moved by -0.00026 -0.01500 0.00010
C1 -0.00124 0.00001 0.00620
C2 -0.00693 -0.02699 0.00970
C3 0.00408 -0.00680 -0.00194
C4 -0.00911 -0.03891 0.04313
O1 0.01086 0.01196 0.00411
O2 0.00004 0.00048 -0.00266
O3 0.00101 0.00651 0.00172
O4 -0.00116 0.00279 0.00189
O5 0.00124 0.00832 -0.00669
O6 0.00048 -0.00168 -0.00436
O7 -0.00251 0.00062 -0.00265
O8 0.06167 -0.08095 -0.01373
O9 0.00341 0.02093 -0.00509
O10 -0.00225 0.00285 0.00338
O11 0.00047 -0.00252 -0.02287
O12 0.00159 -0.00219 -0.00238
O13 -0.01310 -0.02670 -0.00017
O14 -0.00006 0.00245 -0.00071
O15 0.00211 -0.01612 0.01194
O16 -0.00337 0.00512 0.00145
Sn1 0.01039 0.00447 -0.00032
Sn2 -0.06437 0.16224 -0.01476
Sn3 -0.00050 -0.00746 0.00479
Sn4 0.00117 -0.00381 -0.00216
Sn5 -0.00046 -0.00174 -0.00022
Sn6 -0.00153 -0.00244 -0.00009
Sn7 0.00047 -0.00161 -0.00171
Sn8 0.00276 0.00284 -0.00211
Sn9 -0.00209 -0.00115 0.00154
Sn10 0.00226 0.00242 -0.00431
Sn11 -0.00099 0.00084 0.00088
Sn12 -0.00185 -0.00865 -0.00242
Sn13 0.00870 -0.02622 -0.00279
Sn14 -0.00567 0.00813 -0.00762
Sn15 0.00409 0.01046 0.00048
Sn16 -0.00330 -0.00150 0.00000
Sn17 0.00486 0.00148 -0.00093
Sn18 0.00081 -0.00197 0.00119
Sn19 -0.00081 0.00023 -0.00056
Sn20 -0.00247 0.00090 0.00199
Pb1 -0.00210 0.00217 0.00181
Pb2 -0.00552 -0.00161 0.00166
Pb3 0.00574 0.00089 0.00303
Pb4 0.00317 0.00189 0.00231

Sn2 moved by 0.00061 0.00331 0.01462
C1 0.00112 -0.00295 -0.00126
C2 -0.00049 0.01205 -0.00123
C3 -0.00151 0.01377 0.00021
C4 -0.00414 -0.01115 -0.01210
O1 0.00111 -0.00485 0.00387
O2 0.00086 0.00186 0.00050
O3 -0.00037 -0.00468 -0.00310
O4 0.00053 -0.00618 -0.00476
O5 -0.00108 -0.00774 0.00556
O6 -0.00180 0.00292 0.00462
O7 -0.00011 -0.00115 -0.00374
O8 -0.01642 0.02158 0.01999
O9 0.00025 0.00361 0.00340
O10 -0.00025 -0.00549 -0.00073
O11 0.00322 0.00643 0.00390
O12 -0.00294 0.00293 -0.00036
O13 0.00260 -0.00130 0.01706
O14 0.00225 -0.00747 0.00466
O15 0.02393 -0.01390 0.08839
O16 0.00381 -0.00417 0.00058
Sn1 -0.01403 -0.00225 -0.00668
Sn2 -0.00439 -0.01787 -0.17541
Sn3 -0.00119 0.00116 0.00306
Sn4 0.00044 0.00094 0.00346
Sn5 -0.00042 -0.00097 -0.00112
Sn6 -0.00123 -0.00173 -0.00008
Sn7 0.00010 -0.00231 -0.00208
Sn8 0.00244 0.00303 -0.00267
Sn9 -0.00245 -0.00134 0.00254
Sn10 0.00266 0.00205 -0.00278
Sn11 -0.00086 0.00076 0.00023
Sn12 0.00155 0.00344 -0.00477
Sn13 -0.00233 0.01854 -0.00160
Sn14 0.02919 0.00537 0.01479
Sn15 -0.01994 -0.00169 0.03700
Sn16 -0.00299 -0.00198 0.00077
Sn17 0.00477 0.00081 -0.00129
Sn18 0.00069 -0.00181 0.00020
Sn19 -0.00049 0.00005 -0.00198
Sn20 -0.00255 0.00033 0.00154
Pb1 -0.00283 0.00004 0.00237
Pb2 -0.00524 -0.00159 0.00199
Pb3 0.00567 0.00085 0.00203
Pb4 0.00284 0.00203 0.00499

Sn2 moved by -0.00061 -0.00331 -0.01462
C1 -0.00198 0.00663 0.00120
C2 -0.00481 -0.01105 0.01110
C3 0.00517 -0.01192 0.00090
C4 0.00540 0.00682 0.00790
O1 0.00064 0.00569 -0.00705
O2 -0.00071 -0.00375 -0.00256
O3 0.00227 0.00407 -0.00276
O4 -0.00225 0.00608 0.00247
O5 -0.00011 0.00517 -0.00552
O6 0.00113 -0.00456 -0.00436
O7 -0.00124 -0.00031 0.00021
O8 0.01788 -0.02405 -0.01966
O9 0.00001 0.00046 -0.00104
O10 -0.00036 0.00749 -0.00095
O11 -0.00329 -0.00597 -0.00666
O12 0.00236 -0.00340 0.00107
O13 -0.00208 0.00140 -0.01194
O14 -0.00310 0.00485 -0.00393
O15 -0.02157 0.01360 -0.08175
O16 -0.00483 0.00536 -0.00028
Sn1 0.01353 0.00069 0.00711
Sn2 0.00105 0.01784 0.16662
Sn3 -0.00067 -0.00212 -0.00245
Sn4 0.00155 -0.00079 -0.00229
Sn5 -0.00052 -0.00142 -0.00056
Sn6 -0.00163 -0.00253 0.00110
Sn7 0.00034 -0.00140 -0.00015
Sn8 0.00299 0.00260 -0.00036
Sn9 -0.00189 -0.00096 0.00049
Sn10 0.00221 0.00242 -0.00297
Sn11 -0.00101 0.00064 0.00075
Sn12 0.00114 -0.00209 0.00365
Sn13 0.00343 -0.01640 0.00248
Sn14 -0.02985 -0.00448 -0.01245
Sn15 0.02053 0.00147 -0.03355
Sn16 -0.00350 -0.00140 -0.00006
Sn17 0.00499 0.00144 -0.00065
Sn18 0.00090 -0.00198 0.00209
Sn19 -0.00070 -0.00047 0.00008
Sn20 -0.00221 0.00068 0.00182
Pb1 0.00091 0.00222 -0.00321
Pb2 -0.00564 -0.00181 0.00046
Pb3 0.00233 0.00320 -0.00253
Pb4 0.00319 0.00207 -0.00189

Sn3 moved by 0.01500 0.00000 -0.00016
C1 0.00310 0.00182 -0.00101
C2 0.00173 -0.00183 0.00017
C3 -0.01572 0.02072 -0.00579
C4 -0.00382 -0.00404 -0.00550
O1 -0.00035 0.00244 -0.00098
O2 -0.00480 -0.00327 0.00105
O3 -0.00300 0.00302 0.00199
O4 0.02206 -0.01974 -0.00975
O5 -0.00287 -0.00201 0.00189
O6 -0.00090 -0.00190 0.00142
O7 0.17521 0.02491 -0.01131
O8 -0.00012 -0.00118 0.00008
O9 0.01301 0.00498 -0.00404
O10 0.00250 0.00011 0.00426
O11 0.00680 0.00513 -0.00193
O12 -0.00259 -0.00128 0.00069
O13 -0.00083 0.00294 0.00078
O14 0.00488 -0.01132 -0.00190
O15 0.00074 -0.00002 -0.00153
O16 -0.00177 0.00130 -0.00044
Sn1 0.00063 -0.00113 -0.00001
Sn2 -0.00084 -0.00094 0.00085
Sn3 -0.24744 -0.01943 0.01488
Sn4 0.04466 -0.00867 -0.00528
Sn5 -0.00040 -0.00127 -0.00075
Sn6 -0.00236 -0.00147 0.00132
Sn7 0.00118 -0.00197 0.00029
Sn8 0.00275 0.00263 -0.00244
Sn9 -0.00223 -0.00102 0.00089
Sn10 0.00208 0.00177 -0.00186
Sn11 0.00037 -0.00147 0.00328
Sn12 0.00270 -0.00065 0.00466
Sn13 0.00127 0.00204 -0.00079
Sn14 0.00041 -0.00008 0.00083
Sn15 -0.00080 -0.00129 0.00080
Sn16 -0.00443 -0.00140 -0.00034
Sn17 0.00469 0.00028 -0.00225
Sn18 0.00022 -0.00190 0.00071
Sn19 0.00026 0.00013 -0.00002
Sn20 -0.00322 -0.00018 0.00189
Pb1 -0.00042 0.00108 -0.00024
Pb2 -0.00293 -0.00623 -0.00735
Pb3 0.00334 0.00214 0.00009
Pb4 0.00723 0.01825 0.02258

Sn3 moved by -0.01500 0.00000 0.00016
C1 -0.00396 0.00211 0.00098
C2 -0.00700 0.00287 0.00962
C3 0.02010 -0.01880 0.00727
C4 0.00493 -0.00087 0.00219
O1 0.00203 -0.00163 -0.00227
O2 0.00495 0.00129 -0.00314
O3 0.00487 -0.00357 -0.00779
O4 -0.02408 0.01938 0.00733
O5 0.00162 -0.00058 -0.00180
O6 0.00024 0.00016 -0.00117
O7 -0.15991 -0.02348 0.00895
O8 0.00070 -0.00055 0.00005
O9 -0.01281 -0.00062 0.00632
O10 -0.00324 0.00179 -0.00605
O11 -0.00692 -0.00461 -0.00105
O12 0.00202 0.00075 -0.00003
O13 0.00144 -0.00266 0.00385
O14 -0.00603 0.00889 0.00252
O15 -0.00083 0.00028 -0.00137
O16 0.00064 0.00000 0.00074
Sn1 -0.00103 -0.00044 0.00043
Sn2 0.00104 -0.00021 0.00120
Sn3 0.22862 0.01542 -0.01569
Sn4 -0.04230 0.00875 0.00651
Sn5 -0.00055 -0.00113 -0.00096
Sn6 -0.00051 -0.00279 -0.00037
Sn7 -0.00074 -0.00171 -0.00253
Sn8 0.00268 0.00300 -0.00058
Sn9 -0.00210 -0.00124 0.00215
Sn10 0.00278 0.00267 -0.00393
Sn11 -0.00225 0.00288 -0.00231
Sn12 0.00012 0.00201 -0.00569
Sn13 -0.00018 -0.00003 0.00160
Sn14 -0.00147 0.00090 0.00125
Sn15 0.00158 0.00117 0.00193
Sn16 -0.00207 -0.00196 0.00107
Sn17 0.00506 0.00197 0.00028
Sn18 0.00138 -0.00190 0.00156
Sn19 -0.00145 -0.00056 -0.00186
Sn20 -0.00154 0.00118 0.00144
Pb1 -0.00152 0.00118 -0.00061
Pb2 -0.00789 0.00278 0.00975
Pb3 0.00469 0.00188 -0.00055
Pb4 -0.00115 -0.01400 -0.01928

Sn3 moved by 0.00026 0.01500 -0.00010
C1 -0.00246 0.00400 0.00029
C2 -0.00008 0.00163 0.00828
C3 0.05145 0.04566 0.04279
C4 0.00365 0.01116 -0.05403
O1 -0.00068 -0.00083 -0.00210
O2 0.00055 -0.00107 -0.00171
O3 0.00221 0.00038 -0.00220
O4 -0.03417 0.03458 0.01060
O5 -0.00109 -0.00001 -0.00244
O6 0.00104 -0.00287 0.00068
O7 0.02386 0.01812 -0.00002
O8 0.00082 -0.00107 0.00017
O9 0.00554 0.01887 -0.00130
O10 -0.01026 -0.02704 -0.00423
O11 -0.00035 -0.01220 0.00277
O12 0.00024 -0.00149 -0.00027
O13 -0.00364 -0.00853 0.02001
O14 -0.01903 0.00559 -0.01727
O15 -0.00165 -0.00506 -0.00285
O16 -0.00061 0.00173 0.00157
Sn1 -0.00202 0.00075 -0.00106
Sn2 0.00241 0.00638 0.00098
Sn3 -0.02294 -0.11798 -0.01018
Sn4 0.00296 -0.00591 -0.00351
Sn5 -0.00055 -0.00136 -0.00036
Sn6 -0.00119 -0.00266 -0.00011
Sn7 0.00021 -0.00206 -0.00093
Sn8 0.00237 0.00255 -0.00183
Sn9 -0.00165 -0.00009 0.00007
Sn10 0.00252 0.00243 -0.00248
Sn11 -0.00196 0.00039 -0.00091
Sn12 -0.00251 -0.01249 0.00271
Sn13 0.00153 -0.00083 -0.00055
Sn14 0.00144 0.00511 0.00052
Sn15 0.00095 0.03539 0.00223
Sn16 -0.00287 -0.00205 0.00022
Sn17 0.00448 0.00131 -0.00082
Sn18 0.00059 -0.00149 0.00104
Sn19 0.00003 0.00048 0.00023
Sn20 -0.00235 0.00038 0.00221
Pb1 -0.00071 0.00129 -0.00002
Pb2 -0.00692 0.00038 0.00503
Pb3 0.00372 0.00214 -0.00029
Pb4 0.00714 0.00637 0.00906

Sn3 moved by -0.00026 -0.01500 0.00010
C1 0.00152 -0.00040 -0.00030
C2 -0.00531 -0.00049 0.00163
C3 -0.04797 -0.04478 -0.04233
C4 -0.00244 -0.01620 0.04921
O1 0.00237 0.00156 -0.00117
O2 -0.00038 -0.00075 -0.00039
O3 -0.00027 -0.00106 -0.00378
O4 0.03367 -0.03945 -0.01511
O5 -0.00009 -0.00255 0.00248
O6 -0.00162 0.00123 -0.00048
O7 -0.02557 -0.02009 -0.00354
O8 -0.00026 -0.00061 -0.00002
O9 -0.00525 -0.01417 0.00324
O10 0.00959 0.02911 0.00248
O11 0.00031 0.01289 -0.00560
O12 -0.00079 0.00104 0.00096
O13 0.00416 0.00872 -0.01497
O14 0.01836 -0.00828 0.01811
O15 0.00145 0.00529 -0.00003
O16 -0.00047 -0.00044 -0.00128
Sn1 0.00158 -0.00232 0.00147
Sn2 -0.00210 -0.00748 0.00099
Sn3 0.02035 0.12259 0.01470
Sn4 -0.00114 0.00620 0.00479
Sn5 -0.00039 -0.00104 -0.00131
Sn6 -0.00167 -0.00157 0.00113
Sn7 0.00023 -0.00165 -0.00130
Sn8 0.00305 0.00307 -0.00120
Sn9 -0.00269 -0.00221 0.00299
Sn10 0.00235 0.00202 -0.00329
Sn11 0.00008 0.00103 0.00187
Sn12 0.00522 0.01388 -0.00389
Sn13 -0.00045 0.00279 0.00139
Sn14 -0.00248 -0.00429 0.00161
Sn15 0.00002 -0.03534 0.00074
Sn16 -0.00363 -0.00132 0.00051
Sn17 0.00527 0.00095 -0.00113
Sn18 0.00100 -0.00229 0.00124
Sn19 -0.00121 -0.00090 -0.00211
Sn20 -0.00242 0.00063 0.00119
Pb1 -0.00124 0.00097 -0.00084
Pb2 -0.00399 -0.00377 -0.00253
Pb3 0.00431 0.00189 -0.00021
Pb4 -0.00108 -0.00238 -0.00598

Sn3 moved by 0.00061 0.00331 0.01462
C1 0.00129 0.00326 -0.00415
C2 0.00118 0.00139 0.00612
C3 0.01769 0.04069 0.01766
C4 -0.01052 -0.06728 -0.00564
O1 -0.00002 -0.00054 -0.00104
O2 -0.00274 -0.00278 0.00127
O3 0.00195 0.00179 0.00069
O4 -0.01526 0.01956 0.02319
O5 -0.00384 -0.00219 -0.00093
O6 -0.00187 -0.00154 0.00165
O7 0.01420 0.00801 0.01232
O8 0.00116 -0.00220 -0.00052
O9 -0.00694 0.01462 0.04515
O10 -0.00264 -0.01530 -0.00182
O11 0.00048 0.00947 0.01988
O12 -0.00074 -0.00086 0.00308
O13 0.00660 0.02081 -0.00951
O14 -0.01101 -0.00507 -0.00834
O15 0.00196 -0.00013 -0.00142
O16 -0.00433 0.00359 -0.00222
Sn1 0.00154 -0.00281 0.00287
Sn2 -0.00475 -0.00326 0.00496
Sn3 -0.00091 -0.04064 -0.12280
Sn4 0.00484 -0.00383 -0.00963
Sn5 -0.00036 -0.00069 -0.00184
Sn6 -0.00056 -0.00294 0.00267
Sn7 -0.00032 -0.00158 -0.00221
Sn8 0.00197 0.00238 -0.00136
Sn9 -0.00192 -0.00157 -0.00014
Sn10 0.00246 0.00240 -0.00200
Sn11 0.00006 -0.00026 -0.00015
Sn12 0.01179 0.00154 0.02396
Sn13 0.00138 0.00123 0.00417
Sn14 -0.00044 0.00179 -0.00271
Sn15 -0.00352 0.00718 -0.00817
Sn16 -0.00315 -0.00172 0.00031
Sn17 0.00447 0.00039 -0.00138
Sn18 0.00112 -0.00203 0.00072
Sn19 -0.00023 0.00032 -0.00087
Sn20 -0.00203 0.00105 0.00095
Pb1 -0.00100 0.00137 0.00106
Pb2 -0.00843 0.00478 0.00839
Pb3 0.00376 0.00260 0.00128
Pb4 0.00763 0.00899 0.00645

Sn3 moved by -0.00061 -0.00331 -0.01462
C1 -0.00219 0.00034 0.00412
C2 -0.00657 -0.00029 0.00383
C3 -0.01352 -0.03955 -0.01635
C4 0.01183 0.06323 0.00244
O1 0.00172 0.00129 -0.00225
O2 0.00287 0.00095 -0.00339
O3 -0.00001 -0.00246 -0.00670
O4 0.01375 -0.02144 -0.02615
O5 0.00268 -0.00034 0.00093
O6 0.00126 -0.00010 -0.00148
O7 -0.01595 -0.00958 -0.01615
O8 -0.00058 0.00048 0.00064
O9 0.00732 -0.00896 -0.04694
O10 0.00187 0.01725 0.00007
O11 -0.00058 -0.00907 -0.02311
O12 0.00020 0.00042 -0.00236
O13 -0.00607 -0.02070 0.01423
O14 0.01011 0.00259 0.00880
O15 -0.00211 0.00040 -0.00151
O16 0.00325 -0.00233 0.00251
Sn1 -0.00196 0.00125 -0.00239
Sn2 0.00501 0.00213 -0.00289
Sn3 -0.00103 0.04005 0.12874
Sn4 -0.00294 0.00408 0.01093
Sn5 -0.00059 -0.00171 0.00018
Sn6 -0.00225 -0.00135 -0.00164
Sn7 0.00072 -0.00213 -0.00005
Sn8 0.00344 0.00323 -0.00165
Sn9 -0.00242 -0.00071 0.00314
Sn10 0.00241 0.00205 -0.00375
Sn11 -0.00192 0.00167 0.00107
Sn12 -0.00917 -0.00019 -0.02529
Sn13 -0.00028 0.00076 -0.00330
Sn14 -0.00061 -0.00099 0.00484
Sn15 0.00435 -0.00734 0.01090
Sn16 -0.00333 -0.00166 0.00042
Sn17 0.00527 0.00186 -0.00055
Sn18 0.00048 -0.00175 0.00156
Sn19 -0.00094 -0.00072 -0.00099
Sn20 -0.00272 -0.00003 0.00243
Pb1 -0.00095 0.00089 -0.00188
Pb2 -0.00256 -0.00801 -0.00584
Pb3 0.00427 0.00145 -0.00174
Pb4 -0.00155 -0.00494 -0.00350

Sn4 moved by 0.01500 0.00000 -0.00016
C1 0.00241 0.02276 0.00729
C2 -0.00539 0.00231 0.00693
C3 0.01628 -0.00424 0.01048
C4 0.00126 -0.00517 0.00068
O1 0.00216 -0.00408 -0.00205
O2 0.01019 -0.00061 -0.01050
O3 0.02053 0.00682 0.02003
O4 -0.01140 -0.00359 -0.00546
O5 0.00120 -0.00168 -0.00322
O6 -0.00462 -0.00694 0.00257
O7 0.12141 -0.05588 0.00015
O8 0.00114 -0.00047 0.00082
O9 -0.00314 0.00369 -0.00191
O10 -0.00308 0.00178 -0.00320
O11 -0.00205 0.00213 -0.00268
O12 0.00297 -0.00444 -0.00561
O13 0.00095 0.00150 0.00099
O14 -0.00963 0.00320 -0.00170
O15 0.00345 0.00050 0.00040
O16 -0.00069 0.00079 0.00208
Sn1 0.00052 0.00009 -0.00279
Sn2 -0.00036 -0.00074 0.00047
Sn3 0.04249 0.00099 0.00235
Sn4 -0.18202 0.04837 0.00727
Sn5 -0.00048 -0.00108 -0.00173
Sn6 -0.00121 -0.00234 0.00009
Sn7 -0.00001 -0.00201 -0.00177
Sn8 0.00267 0.00337 -0.00092
Sn9 -0.00180 -0.00158 0.00273
Sn10 0.00267 0.00244 -0.00299
Sn11 -0.00251 0.00341 -0.00265
Sn12 0.00347 0.00185 -0.00375
Sn13 -0.00247 -0.00119 -0.00017
Sn14 -0.00545 0.00258 -0.00392
Sn15 0.00062 -0.00038 0.00207
Sn16 -0.00261 -0.00156 0.00028
Sn17 0.00548 0.00169 0.00040
Sn18 0.00084 -0.00197 0.00135
Sn19 -0.00085 -0.00018 -0.00101
Sn20 -0.00219 0.00080 0.00204
Pb1 -0.00097 0.00125 -0.00041
Pb2 -0.00503 -0.00154 0.00241
Pb3 0.00468 0.00182 -0.00069
Pb4 0.00057 -0.01247 -0.01479

Sn4 moved by -0.01500 0.00000 0.00016
C1 -0.00332 -0.01928 -0.00743
C2 -0.00044 -0.00096 0.00332
C3 -0.01251 0.00574 -0.00937
C4 -0.00001 0.00078 -0.00423
O1 -0.00039 0.00463 -0.00125
O2 -0.01015 -0.00127 0.00859
O3 -0.01831 -0.00774 -0.02655
O4 0.00973 0.00362 0.00320
O5 -0.00219 -0.00078 0.00307
O6 0.00403 0.00538 -0.00241
O7 -0.13400 0.06065 -0.00156
O8 -0.00057 -0.00122 -0.00070
O9 0.00346 0.00054 0.00419
O10 0.00252 0.00041 0.00143
O11 0.00194 -0.00184 -0.00032
O12 -0.00356 0.00401 0.00637
O13 -0.00045 -0.00147 0.00389
O14 0.00866 -0.00569 0.00247
O15 -0.00367 -0.00023 -0.00328
O16 -0.00037 0.00047 -0.00180
Sn1 -0.00098 -0.00163 0.00327
Sn2 0.00070 -0.00036 0.00154
Sn3 -0.04463 -0.00172 -0.00161
Sn4 0.19542 -0.05475 -0.00803
Sn5 -0.00046 -0.00133 0.00007
Sn6 -0.00164 -0.00191 0.00093
Sn7 0.00043 -0.00169 -0.00048
Sn8 0.00276 0.00225 -0.00215
Sn9 -0.00255 -0.00071 0.00034
Sn10 0.00220 0.00202 -0.00281
Sn11 0.00071 -0.00202 0.00353
Sn12 -0.00090 -0.00052 0.00249
Sn13 0.00360 0.00310 0.00108
Sn14 0.00440 -0.00161 0.00603
Sn15 0.00027 0.00018 0.00079
Sn16 -0.00389 -0.00182 0.00047
Sn17 0.00425 0.00057 -0.00237
Sn18 0.00076 -0.00182 0.00093
Sn19 -0.00036 -0.00026 -0.00090
Sn20 -0.00255 0.00022 0.00132
Pb1 -0.00098 0.00100 -0.00042
Pb2 -0.00587 -0.00184 0.00009
Pb3 0.00335 0.00221 0.00021
Pb4 0.00550 0.01668 0.01799

Sn4 moved by 0.00026 0.01500 -0.00010
C1 0.01252 0.06863 -0.00067
C2 -0.01824 0.01969 0.03072
C3 -0.00171 0.00583 -0.00077
C4 0.00113 -0.00031 -0.00466
O1 0.00272 -0.01112 -0.00298
O2 0.00327 0.02779 -0.03973
O3 0.01516 -0.00067 0.01057
O4 -0.00012 0.00077 0.00164
O5 0.00794 0.00324 -0.01252
O6 -0.00473 -0.02533 0.00863
O7 -0.05480 0.03850 0.00046
O8 0.00217 -0.00089 0.00114
O9 -0.00001 0.00202 0.00262
O10 0.00104 -0.00140 -0.00072
O11 -0.00050 -0.00044 -0.00157
O12 0.00021 -0.02362 -0.01097
O13 -0.00056 -0.00172 0.00435
O14 0.00337 -0.00172 -0.00040
O15 -0.00119 -0.00368 -0.00183
O16 -0.00161 0.00219 0.00446
Sn1 0.00017 0.00227 -0.00537
Sn2 0.00108 0.00329 0.00093
Sn3 -0.00883 -0.00636 -0.00186
Sn4 0.04990 -0.13148 0.00716
Sn5 -0.00092 -0.00157 0.00038
Sn6 -0.00141 -0.00216 0.00080
Sn7 0.00038 -0.00149 -0.00037
Sn8 0.00232 0.00228 -0.00214
Sn9 -0.00235 -0.00049 0.00071
Sn10 0.00254 0.00247 -0.00293
Sn11 -0.00005 -0.00017 -0.00035
Sn12 -0.00037 -0.00571 -0.00148
Sn13 -0.00220 -0.00461 -0.00717
Sn14 -0.00265 0.03137 0.00120
Sn15 0.00059 0.00401 0.00127
Sn16 -0.00361 -0.00157 -0.00027
Sn17 0.00433 0.00126 -0.00111
Sn18 0.00073 -0.00166 0.00112
Sn19 -0.00065 -0.00058 -0.00147
Sn20 -0.00179 0.00061 0.00144
Pb1 -0.00098 0.00125 0.00051
Pb2 -0.00405 -0.00151 0.00347
Pb3 0.00390 0.00219 0.00012
Pb4 -0.00213 0.01058 0.01759

Sn4 moved by -0.00026 -0.01500 0.00010
C1 -0.01312 -0.06449 -0.00023
C2 0.01267 -0.01844 -0.02079
C3 0.00553 -0.00400 0.00190
C4 0.00010 -0.00426 0.00118
O1 -0.00096 0.01171 -0.00023
O2 -0.00232 -0.02638 0.03498
O3 -0.01326 -0.00013 -0.01740
O4 -0.00166 -0.00090 -0.00397
O5 -0.00910 -0.00579 0.01252
O6 0.00412 0.02378 -0.00827
O7 0.05129 -0.03980 -0.00366
O8 -0.00159 -0.00080 -0.00098
O9 0.00029 0.00233 -0.00045
O10 -0.00168 0.00337 -0.00100
O11 0.00038 0.00083 -0.00146
O12 -0.00084 0.02302 0.01175
O13 0.00110 0.00183 0.00044
O14 -0.00428 -0.00088 0.00110
O15 0.00113 0.00396 -0.00102
O16 0.00053 -0.00090 -0.00415
Sn1 -0.00059 -0.00383 0.00575
Sn2 -0.00081 -0.00441 0.00104
Sn3 0.00706 0.00538 0.00266
Sn4 -0.04661 0.12823 -0.00198
Sn5 -0.00003 -0.00082 -0.00206
Sn6 -0.00145 -0.00209 0.00020
Sn7 0.00005 -0.00222 -0.00189
Sn8 0.00311 0.00333 -0.00088
Sn9 -0.00200 -0.00180 0.00236
Sn10 0.00233 0.00198 -0.00287
Sn11 -0.00179 0.00165 0.00128
Sn12 0.00303 0.00701 0.00036
Sn13 0.00329 0.00654 0.00803
Sn14 0.00156 -0.03085 0.00064
Sn15 0.00023 -0.00418 0.00159
Sn16 -0.00286 -0.00181 0.00101
Sn17 0.00542 0.00099 -0.00083
Sn18 0.00088 -0.00214 0.00117
Sn19 -0.00054 0.00015 -0.00041
Sn20 -0.00298 0.00040 0.00192
Pb1 -0.00098 0.00102 -0.00137
Pb2 -0.00683 -0.00191 -0.00103
Pb3 0.00413 0.00184 -0.00061
Pb4 0.00806 -0.00654 -0.01440

Sn4 moved by 0.00061 0.00331 0.01462
C1 0.00100 -0.02169 -0.02047
C2 -0.03421 0.03289 0.06258
C3 -0.00294 0.00752 -0.00358
C4 0.00039 -0.00325 -0.00440
O1 0.00832 -0.02604 -0.00551
O2 -0.00383 -0.01234 0.03344
O3 0.03314 0.00525 0.02946
O4 0.00047 0.00138 0.00462
O5 0.01175 0.00576 -0.02325
O6 0.00063 0.00885 -0.00044
O7 -0.01944 0.01375 0.01133
O8 0.00105 -0.00040 -0.00078
O9 0.00160 0.00269 0.00453
O10 0.00151 -0.00265 0.00140
O11 0.00084 -0.00043 0.00137
O12 -0.00251 0.00433 0.01309
O13 -0.00057 -0.00079 0.00366
O14 0.00551 -0.00290 0.00299
O15 -0.00212 -0.00126 0.00062
O16 -0.00058 0.00234 -0.00266
Sn1 -0.00251 0.00060 0.00488
Sn2 0.00388 0.00293 0.00313
Sn3 -0.00685 -0.00572 -0.00918
Sn4 0.01151 -0.02218 -0.11927
Sn5 0.00023 -0.00046 -0.00318
Sn6 -0.00151 -0.00233 0.00034
Sn7 0.00051 -0.00188 -0.00179
Sn8 0.00316 0.00350 -0.00035
Sn9 -0.00186 -0.00167 0.00107
Sn10 0.00231 0.00246 -0.00270
Sn11 -0.00283 -0.00218 0.00353
Sn12 -0.00779 -0.00502 0.00626
Sn13 0.00461 -0.00842 0.01386
Sn14 -0.00246 0.01416 -0.01192
Sn15 0.00118 0.00190 -0.00397
Sn16 -0.00310 -0.00145 0.00076
Sn17 0.00524 0.00072 -0.00146
Sn18 0.00034 -0.00209 0.00046
Sn19 -0.00038 -0.00020 -0.00154
Sn20 -0.00251 0.00050 0.00131
Pb1 -0.00080 0.00132 0.00207
Pb2 -0.00450 -0.00070 0.00087
Pb3 0.00389 0.00197 0.00096
Pb4 0.00022 0.01122 0.00782

Sn4 moved by -0.00061 -0.00331 -0.01462
C1 -0.00200 0.02482 0.02030
C2 0.02865 -0.03222 -0.05346
C3 0.00674 -0.00579 0.00474
C4 0.00083 -0.00127 0.00101
O1 -0.00663 0.02697 0.00231
O2 0.00423 0.01156 -0.03590
O3 -0.03280 -0.00843 -0.04086
O4 -0.00226 -0.00148 -0.00696
O5 -0.01292 -0.00828 0.02341
O6 -0.00116 -0.01033 0.00054
O7 0.01789 -0.01531 -0.01520
O8 -0.00050 -0.00134 0.00089
O9 -0.00131 0.00163 -0.00237
O10 -0.00210 0.00466 -0.00315
O11 -0.00096 0.00081 -0.00442
O12 0.00195 -0.00473 -0.01229
O13 0.00111 0.00090 0.00109
O14 -0.00640 0.00033 -0.00243
O15 0.00189 0.00155 -0.00356
O16 -0.00051 -0.00109 0.00292
Sn1 0.00208 -0.00218 -0.00435
Sn2 -0.00363 -0.00409 -0.00107
Sn3 0.00516 0.00479 0.00997
Sn4 -0.00799 0.02439 0.12746
Sn5 -0.00118 -0.00193 0.00152
Sn6 -0.00135 -0.00193 0.00068
Sn7 -0.00006 -0.00183 -0.00045
Sn8 0.00229 0.00214 -0.00265
Sn9 -0.00249 -0.00062 0.00197
Sn10 0.00256 0.00200 -0.00306
Sn11 0.00095 0.00355 -0.00258
Sn12 0.01055 0.00637 -0.00740
Sn13 -0.00350 0.01052 -0.01305
Sn14 0.00149 -0.01345 0.01426
Sn15 -0.00033 -0.00208 0.00673
Sn16 -0.00338 -0.00191 -0.00001
Sn17 0.00452 0.00155 -0.00051
Sn18 0.00123 -0.00170 0.00181
Sn19 -0.00078 -0.00022 -0.00034
Sn20 -0.00226 0.00051 0.00208
Pb1 -0.00115 0.00092 -0.00289
Pb2 -0.00639 -0.00270 0.00152
Pb3 0.00414 0.00206 -0.00142
Pb4 0.00578 -0.00714 -0.00489

Sn5 moved by 0.01500 0.00000 -0.00016
C1 -0.00033 0.00300 0.00024
C2 -0.00257 -0.00003 0.00462
C3 0.00181 0.00078 0.00057
C4 0.00054 -0.00186 -0.00149
O1 0.00079 0.00067 -0.00162
O2 -0.00074 -0.00134 -0.00219
O3 0.00063 0.00034 -0.00362
O4 -0.00089 0.00015 -0.00115
O5 -0.00053 -0.00119 0.00054
O6 -0.00038 -0.00122 0.00016
O7 -0.00093 -0.00073 -0.00229
O8 0.00006 -0.00127 0.00108
O9 0.00038 0.00186 0.00095
O10 -0.00028 0.00115 -0.00096
O11 -0.00012 -0.00012 -0.00178
O12 0.00016 -0.00069 0.00000
O13 0.00036 -0.00008 0.00250
O14 -0.00050 -0.00124 0.00026
O15 0.00007 0.00012 -0.00185
O16 0.00162 0.00050 0.00366
Sn1 -0.00002 -0.00011 0.00008
Sn2 0.00018 -0.00057 0.00107
Sn3 -0.00085 -0.00059 0.00050
Sn4 0.00100 -0.00039 0.00145
Sn5 -0.06933 0.00988 -0.00147
Sn6 0.00241 -0.00217 0.00204
Sn7 0.00008 -0.00182 -0.00041
Sn8 0.00082 0.00183 -0.00151
Sn9 -0.00225 -0.00206 0.00189
Sn10 0.00519 0.00396 -0.00355
Sn11 -0.00029 0.00161 0.00030
Sn12 0.00235 0.00039 0.00037
Sn13 0.00055 0.00148 -0.00587
Sn14 -0.00053 0.00045 0.00124
Sn15 0.00067 -0.00001 0.00184
Sn16 0.00149 -0.01150 0.00325
Sn17 0.00383 0.00201 -0.00135
Sn18 0.02019 0.01800 0.01358
Sn19 0.03401 -0.02319 -0.01587
Sn20 0.00007 -0.00077 0.00463
Pb1 -0.00082 0.00180 -0.00168
Pb2 -0.00453 -0.00212 0.00053
Pb3 0.00341 0.00304 -0.00092
Pb4 0.00320 0.00202 0.00218

Sn5 moved by -0.01500 0.00000 0.00016
C1 -0.00056 0.00073 -0.00025
C2 -0.00277 0.00113 0.00527
C3 0.00194 0.00097 0.00056
C4 0.00070 -0.00263 -0.00199
O1 0.00090 0.00009 -0.00165
O2 0.00088 -0.00056 0.00010
O3 0.00129 -0.00097 -0.00231
O4 -0.00086 -0.00020 -0.00113
O5 -0.00065 -0.00137 -0.00049
O6 -0.00024 -0.00045 0.00005
O7 -0.00044 -0.00073 -0.00126
O8 0.00052 -0.00046 -0.00097
O9 -0.00008 0.00243 0.00125
O10 -0.00031 0.00087 -0.00078
O11 0.00001 0.00045 -0.00125
O12 -0.00071 0.00020 0.00068
O13 0.00016 0.00015 0.00231
O14 -0.00038 -0.00132 0.00042
O15 -0.00022 0.00015 -0.00105
O16 -0.00271 0.00077 -0.00334
Sn1 -0.00040 -0.00143 0.00035
Sn2 0.00008 -0.00054 0.00095
Sn3 -0.00100 -0.00041 0.00020
Sn4 0.00099 0.00053 -0.00025
Sn5 0.06704 -0.01047 0.00131
Sn6 -0.00522 -0.00204 -0.00101
Sn7 0.00028 -0.00190 -0.00183
Sn8 0.00462 0.00372 -0.00153
Sn9 -0.00210 -0.00020 0.00112
Sn10 -0.00030 0.00038 -0.00215
Sn11 -0.00155 -0.00025 0.00066
Sn12 0.00033 0.00090 -0.00149
Sn13 0.00060 0.00046 0.00657
Sn14 -0.00053 0.00035 0.00087
Sn15 0.00018 -0.00015 0.00100
Sn16 -0.00795 0.00856 -0.00276
Sn17 0.00590 0.00019 -0.00045
Sn18 -0.01900 -0.02254 -0.01174
Sn19 -0.03360 0.02152 0.01315
Sn20 -0.00479 0.00179 -0.00135
Pb1 -0.00112 0.00050 0.00087
Pb2 -0.00634 -0.00123 0.00190
Pb3 0.00460 0.00096 0.00044
Pb4 0.00283 0.00204 0.00094

Sn5 moved by 0.00026 0.01500 -0.00010
C1 -0.00062 0.00310 0.00086
C2 -0.00237 0.00036 0.00414
C3 0.00189 0.00069 0.00066
C4 0.00042 -0.00205 -0.00067
O1 0.00077 0.00057 -0.00159
O2 -0.00069 -0.00139 -0.00217
O3 0.00055 0.00032 -0.00305
O4 -0.00092 0.00025 -0.00132
O5 -0.00079 -0.00062 -0.00033
O6 -0.00017 -0.00104 -0.00014
O7 -0.00079 -0.00058 -0.00182
O8 -0.00090 -0.00068 0.00306
O9 0.00058 0.00207 0.00089
O10 -0.00040 0.00119 -0.00116
O11 -0.00012 -0.00014 -0.00218
O12 0.00013 -0.00068 -0.00076
O13 0.00069 -0.00017 0.00194
O14 -0.00059 -0.00118 0.00044
O15 0.00001 -0.00002 -0.00188
O16 -0.00122 -0.00049 0.00111
Sn1 0.00041 0.00016 0.00021
Sn2 0.00012 -0.00002 0.00113
Sn3 -0.00099 -0.00067 0.00092
Sn4 0.00113 -0.00031 0.00146
Sn5 0.00904 -0.06927 -0.01149
Sn6 -0.00143 0.00092 0.00016
Sn7 0.00174 0.00040 -0.00108
Sn8 0.00363 0.00456 -0.00112
Sn9 -0.00253 -0.00113 0.00129
Sn10 0.00136 0.00096 -0.00242
Sn11 -0.00041 -0.00060 0.00012
Sn12 0.00138 -0.00015 -0.00091
Sn13 0.00249 0.00212 0.00207
Sn14 -0.00052 0.00050 0.00139
Sn15 0.00028 0.00027 0.00248
Sn16 -0.01446 0.01955 -0.00598
Sn17 0.00534 0.00062 -0.01144
Sn18 0.01978 0.02478 0.01794
Sn19 -0.01938 0.01086 0.00491
Sn20 -0.00238 0.00204 0.00047
Pb1 -0.00124 0.00344 -0.00012
Pb2 -0.00507 -0.00149 0.00121
Pb3 0.00338 -0.00030 0.00088
Pb4 0.00284 0.00323 0.00187

Sn5 moved by -0.00026 -0.01500 0.00010
C1 -0.00027 0.00061 -0.00088
C2 -0.00298 0.00075 0.00576
C3 0.00185 0.00107 0.00046
C4 0.00081 -0.00245 -0.00282
O1 0.00091 0.00018 -0.00168
O2 0.00083 -0.00050 0.00010
O3 0.00138 -0.00095 -0.00288
O4 -0.00083 -0.00031 -0.00096
O5 -0.00040 -0.00196 0.00039
O6 -0.00045 -0.00063 0.00035
O7 -0.00058 -0.00087 -0.00173
O8 0.00147 -0.00098 -0.00293
O9 -0.00029 0.00223 0.00131
O10 -0.00020 0.00083 -0.00058
O11 0.00001 0.00049 -0.00084
O12 -0.00070 0.00020 0.00145
O13 -0.00017 0.00026 0.00288
O14 -0.00030 -0.00139 0.00025
O15 -0.00017 0.00029 -0.00102
O16 0.00012 0.00177 -0.00083
Sn1 -0.00082 -0.00172 0.00024
Sn2 0.00014 -0.00110 0.00090
Sn3 -0.00086 -0.00034 -0.00023
Sn4 0.00086 0.00046 -0.00026
Sn5 -0.00876 0.06714 0.01138
Sn6 -0.00138 -0.00513 0.00088
Sn7 -0.00129 -0.00414 -0.00118
Sn8 0.00177 0.00098 -0.00191
Sn9 -0.00182 -0.00115 0.00175
Sn10 0.00349 0.00341 -0.00333
Sn11 -0.00146 0.00200 0.00086
Sn12 0.00129 0.00147 -0.00024
Sn13 -0.00139 -0.00025 -0.00137
Sn14 -0.00054 0.00031 0.00072
Sn15 0.00057 -0.00042 0.00035
Sn16 0.00733 -0.02196 0.00617
Sn17 0.00438 0.00153 0.00954
Sn18 -0.01920 -0.02945 -0.01640
Sn19 0.01863 -0.01132 -0.00700
Sn20 -0.00238 -0.00099 0.00288
Pb1 -0.00073 -0.00117 -0.00072
Pb2 -0.00580 -0.00189 0.00125
Pb3 0.00467 0.00428 -0.00138
Pb4 0.00320 0.00085 0.00126

Sn5 moved by 0.00061 0.00331 0.01462
C1 -0.00019 0.00055 -0.00071
C2 -0.00340 0.00076 0.00639
C3 0.00147 0.00032 0.00026
C4 0.00101 -0.00280 -0.00291
O1 0.00107 0.00042 -0.00192
O2 0.00189 -0.00111 0.00127
O3 0.00212 -0.00168 -0.00155
O4 -0.00076 0.00080 -0.00061
O5 -0.00090 -0.00104 -0.00061
O6 -0.00033 -0.00064 0.00010
O7 -0.00035 -0.00064 -0.00026
O8 0.00050 0.00171 -0.00023
O9 -0.00064 0.00216 0.00195
O10 -0.00020 0.00156 -0.00089
O11 0.00014 0.00035 -0.00089
O12 -0.00053 0.00002 0.00078
O13 -0.00039 0.00025 0.00269
O14 -0.00053 -0.00110 0.00088
O15 0.00006 0.00038 -0.00080
O16 0.00390 0.00136 0.00292
Sn1 -0.00023 -0.00023 0.00108
Sn2 0.00020 -0.00102 0.00090
Sn3 -0.00086 -0.00009 -0.00062
Sn4 0.00011 0.00116 -0.00175
Sn5 -0.00317 -0.02740 -0.09461
Sn6 -0.00152 -0.00049 -0.00101
Sn7 -0.00075 -0.00242 -0.00063
Sn8 0.00379 0.00342 -0.00123
Sn9 -0.00269 -0.00061 0.00275
Sn10 0.00413 0.00042 -0.00366
Sn11 -0.00068 -0.00031 0.00415
Sn12 0.00260 0.00054 -0.00013
Sn13 -0.00845 0.00108 0.03507
Sn14 -0.00067 0.00022 0.00056
Sn15 0.00036 -0.00050 0.00151
Sn16 0.00242 -0.00931 0.00097
Sn17 0.00360 -0.00253 0.02234
Sn18 0.01648 0.02192 0.01548
Sn19 -0.01911 0.00855 0.00648
Sn20 0.00026 0.00299 0.00312
Pb1 -0.00154 0.00239 -0.00088
Pb2 -0.00589 -0.00139 0.00242
Pb3 0.00390 0.00030 -0.00135
Pb4 0.00375 0.00166 0.00317

Sn5 moved by -0.00061 -0.00331 -0.01462
C1 -0.00071 0.00318 0.00073
C2 -0.00196 0.00031 0.00354
C3 0.00229 0.00144 0.00088
C4 0.00022 -0.00170 -0.00053
O1 0.00061 0.00036 -0.00137
O2 -0.00174 -0.00080 -0.00337
O3 -0.00019 0.00105 -0.00441
O4 -0.00100 -0.00087 -0.00169
O5 -0.00029 -0.00148 0.00064
O6 -0.00028 -0.00103 0.00009
O7 -0.00101 -0.00083 -0.00331
O8 0.00006 -0.00350 0.00038
O9 0.00094 0.00214 0.00023
O10 -0.00039 0.00046 -0.00086
O11 -0.00025 -0.00001 -0.00216
O12 -0.00002 -0.00052 -0.00013
O13 0.00092 -0.00016 0.00210
O14 -0.00037 -0.00146 -0.00020
O15 -0.00021 -0.00011 -0.00211
O16 -0.00503 -0.00008 -0.00261
Sn1 -0.00013 -0.00123 -0.00063
Sn2 0.00002 -0.00007 0.00114
Sn3 -0.00101 -0.00092 0.00135
Sn4 0.00186 -0.00102 0.00298
Sn5 0.00261 0.02542 0.09207
Sn6 -0.00134 -0.00374 0.00203
Sn7 0.00114 -0.00130 -0.00160
Sn8 0.00168 0.00216 -0.00178
Sn9 -0.00167 -0.00169 0.00031
Sn10 0.00079 0.00403 -0.00214
Sn11 -0.00117 0.00167 -0.00320
Sn12 0.00016 0.00070 -0.00101
Sn13 0.00929 0.00100 -0.03234
Sn14 -0.00038 0.00059 0.00159
Sn15 0.00049 0.00033 0.00137
Sn16 -0.00883 0.00581 0.00003
Sn17 0.00624 0.00518 -0.02572
Sn18 -0.01545 -0.02636 -0.01325
Sn19 0.01814 -0.00905 -0.00814
Sn20 -0.00503 -0.00196 0.00025
Pb1 -0.00043 -0.00013 0.00001
Pb2 -0.00498 -0.00200 0.00001
Pb3 0.00416 0.00374 0.00084
Pb4 0.00227 0.00249 -0.00005

Sn6 moved by 0.01500 0.00000 -0.00016
C1 -0.00038 0.00187 -0.00017
C2 -0.00264 0.00043 0.00496
C3 0.00171 0.00131 0.00072
C4 0.00060 -0.00239 -0.00171
O1 0.00091 0.00046 -0.00152
O2 -0.00009 -0.00073 -0.00129
O3 0.00089 -0.00020 -0.00307
O4 -0.00071 -0.00002 -0.00122
O5 -0.00078 -0.00130 0.00000
O6 -0.00044 -0.00075 0.00036
O7 -0.00019 -0.00113 -0.00210
O8 0.00029 -0.00132 -0.00010
O9 0.00034 0.00243 0.00097
O10 -0.00031 0.00070 -0.00070
O11 0.00000 0.00050 -0.00136
O12 -0.00009 -0.00043 0.00060
O13 0.00039 0.00015 0.00237
O14 -0.00037 -0.00159 0.00059
O15 -0.00001 0.00004 -0.00179
O16 -0.00128 0.00094 -0.00063
Sn1 0.00025 -0.00050 -0.00013
Sn2 -0.00009 -0.00046 0.00121
Sn3 -0.00185 -0.00023 0.00117
Sn4 0.00120 0.00008 0.00051
Sn5 0.00332 -0.00129 -0.00105
Sn6 -0.05760 0.01209 0.01325
Sn7 0.01108 0.00721 -0.01517
Sn8 0.01093 0.00313 -0.00187
Sn9 0.00212 0.00709 0.01003
Sn10 0.00107 0.00190 -0.00202
Sn11 0.02134 -0.01603 -0.01515
Sn12 0.00215 0.00046 -0.00076
Sn13 0.00051 0.00113 0.00115
Sn14 -0.00067 0.00034 0.00075
Sn15 0.00042 -0.00020 0.00143
Sn16 -0.00275 -0.00255 0.00338
Sn17 0.00644 0.00013 -0.00025
Sn18 -0.00002 -0.00102 0.00240
Sn19 -0.00026 -0.00224 -0.00162
Sn20 -0.00402 -0.00062 0.00092
Pb1 0.00110 0.00131 -0.00037
Pb2 0.00266 -0.01175 0.00686
Pb3 0.00397 0.00133 -0.00028
Pb4 0.00082 0.00174 0.00067

Sn6 moved by -0.01500 0.00000 0.00016
C1 -0.00051 0.00185 0.00014
C2 -0.00270 0.00067 0.00494
C3 0.00204 0.00044 0.00041
C4 0.00064 -0.00211 -0.00179
O1 0.00077 0.00029 -0.00175
O2 0.00024 -0.00116 -0.00079
O3 0.00104 -0.00044 -0.00285
O4 -0.00104 -0.00004 -0.00106
O5 -0.00040 -0.00126 0.00005
O6 -0.00018 -0.00093 -0.00015
O7 -0.00117 -0.00035 -0.00148
O8 0.00028 -0.00038 0.00024
O9 -0.00005 0.00187 0.00123
O10 -0.00028 0.00131 -0.00104
O11 -0.00011 -0.00015 -0.00165
O12 -0.00046 -0.00005 0.00008
O13 0.00013 -0.00007 0.00245
O14 -0.00052 -0.00098 0.00009
O15 -0.00016 0.00023 -0.00112
O16 0.00021 0.00033 0.00093
Sn1 -0.00068 -0.00105 0.00055
Sn2 0.00036 -0.00067 0.00081
Sn3 0.00001 -0.00078 -0.00047
Sn4 0.00077 0.00007 0.00069
Sn5 -0.00426 -0.00111 -0.00063
Sn6 0.05408 -0.01502 -0.01170
Sn7 -0.01090 -0.01136 0.01335
Sn8 -0.00557 0.00239 -0.00114
Sn9 -0.00657 -0.00961 -0.00710
Sn10 0.00379 0.00250 -0.00378
Sn11 -0.02226 0.01641 0.01550
Sn12 0.00052 0.00085 -0.00039
Sn13 0.00057 0.00085 -0.00032
Sn14 -0.00038 0.00048 0.00137
Sn15 0.00043 0.00004 0.00139
Sn16 -0.00369 -0.00077 -0.00264
Sn17 0.00331 0.00210 -0.00178
Sn18 0.00162 -0.00263 -0.00002
Sn19 -0.00088 0.00181 -0.00025
Sn20 -0.00066 0.00163 0.00246
Pb1 -0.00304 0.00095 -0.00042
Pb2 -0.01356 0.00881 -0.00456
Pb3 0.00404 0.00263 -0.00028
Pb4 0.00520 0.00235 0.00244

Sn6 moved by 0.00026 0.01500 -0.00010
C1 -0.00073 0.00241 0.00101
C2 -0.00265 0.00027 0.00495
C3 0.00201 0.00055 0.00066
C4 0.00065 -0.00180 -0.00118
O1 0.00086 0.00057 -0.00182
O2 0.00013 -0.00136 -0.00129
O3 0.00097 -0.00014 -0.00284
O4 -0.00110 0.00058 -0.00128
O5 -0.00073 -0.00117 0.00000
O6 -0.00019 -0.00075 -0.00032
O7 -0.00030 -0.00072 -0.00218
O8 0.00068 -0.00129 -0.00041
O9 0.00010 0.00174 0.00167
O10 -0.00027 0.00129 -0.00103
O11 0.00001 -0.00018 -0.00207
O12 -0.00073 -0.00039 -0.00062
O13 0.00019 -0.00015 0.00229
O14 -0.00062 -0.00103 0.00039
O15 -0.00001 0.00006 -0.00199
O16 -0.00121 0.00115 -0.00012
Sn1 -0.00018 -0.00081 0.00044
Sn2 -0.00001 -0.00025 0.00136
Sn3 -0.00029 -0.00106 -0.00037
Sn4 0.00078 0.00004 0.00041
Sn5 -0.00048 0.00184 0.00014
Sn6 0.01164 -0.06743 0.00849
Sn7 0.00838 0.00978 -0.01610
Sn8 0.00216 -0.00021 -0.00101
Sn9 0.00521 0.01359 0.01109
Sn10 0.00287 0.00401 -0.00146
Sn11 -0.01948 0.01119 0.00840
Sn12 0.00170 0.00045 -0.00025
Sn13 0.00066 0.00062 0.00134
Sn14 -0.00052 0.00017 0.00143
Sn15 0.00012 0.00009 0.00204
Sn16 -0.00244 -0.00264 -0.00152
Sn17 0.00468 0.00059 -0.00296
Sn18 0.00172 -0.00170 0.00236
Sn19 -0.00210 0.00046 0.00013
Sn20 -0.00146 0.00509 -0.00024
Pb1 -0.00151 0.00206 0.00095
Pb2 -0.01517 0.01800 -0.01125
Pb3 0.00351 0.00235 0.00257
Pb4 0.00313 0.00412 0.00014

Sn6 moved by -0.00026 -0.01500 0.00010
C1 -0.00017 0.00132 -0.00100
C2 -0.00270 0.00084 0.00495
C3 0.00173 0.00120 0.00046
C4 0.00059 -0.00270 -0.00231
O1 0.00082 0.00019 -0.00146
O2 0.00002 -0.00055 -0.00079
O3 0.00096 -0.00050 -0.00309
O4 -0.00066 -0.00063 -0.00100
O5 -0.00047 -0.00139 0.00004
O6 -0.00042 -0.00092 0.00052
O7 -0.00107 -0.00075 -0.00139
O8 -0.00010 -0.00041 0.00054
O9 0.00020 0.00256 0.00053
O10 -0.00032 0.00073 -0.00072
O11 -0.00012 0.00053 -0.00094
O12 0.00017 -0.00009 0.00127
O13 0.00033 0.00024 0.00253
O14 -0.00026 -0.00154 0.00030
O15 -0.00015 0.00021 -0.00093
O16 0.00013 0.00013 0.00041
Sn1 -0.00024 -0.00075 -0.00001
Sn2 0.00028 -0.00088 0.00066
Sn3 -0.00155 0.00005 0.00107
Sn4 0.00120 0.00012 0.00079
Sn5 -0.00048 -0.00423 -0.00184
Sn6 -0.01356 0.06384 -0.00676
Sn7 -0.00835 -0.01381 0.01426
Sn8 0.00330 0.00574 -0.00205
Sn9 -0.01010 -0.01655 -0.00840
Sn10 0.00198 0.00038 -0.00430
Sn11 0.01813 -0.00996 -0.00764
Sn12 0.00098 0.00086 -0.00089
Sn13 0.00042 0.00135 -0.00050
Sn14 -0.00053 0.00063 0.00069
Sn15 0.00072 -0.00024 0.00080
Sn16 -0.00404 -0.00075 0.00223
Sn17 0.00512 0.00164 0.00095
Sn18 -0.00009 -0.00202 0.00001
Sn19 0.00092 -0.00091 -0.00199
Sn20 -0.00330 -0.00411 0.00361
Pb1 -0.00045 0.00025 -0.00180
Pb2 0.00370 -0.02070 0.01324
Pb3 0.00449 0.00163 -0.00309
Pb4 0.00293 -0.00004 0.00298

Sn6 moved by 0.00061 0.00331 0.01462
C1 -0.00025 0.00258 -0.00021
C2 -0.00231 0.00046 0.00431
C3 0.00182 0.00119 0.00060
C4 0.00076 -0.00191 -0.00227
O1 0.00102 0.00053 -0.00100
O2 0.00002 -0.00153 -0.00087
O3 0.00091 -0.00005 -0.00242
O4 -0.00084 0.00009 -0.00158
O5 -0.00110 -0.00146 0.00027
O6 -0.00076 -0.00115 0.00090
O7 -0.00103 -0.00056 -0.00151
O8 0.00018 -0.00182 -0.00001
O9 0.00005 0.00181 0.00247
O10 -0.00041 0.00088 -0.00060
O11 -0.00022 -0.00013 -0.00118
O12 -0.00042 -0.00033 0.00075
O13 0.00034 -0.00055 0.00302
O14 -0.00054 -0.00143 0.00109
O15 0.00048 0.00019 -0.00005
O16 -0.00180 0.00070 -0.00011
Sn1 0.00045 -0.00038 -0.00018
Sn2 -0.00027 0.00010 0.00038
Sn3 0.00004 -0.00123 0.00243
Sn4 0.00054 0.00037 0.00032
Sn5 0.00115 -0.00092 -0.00213
Sn6 0.01073 -0.00911 -0.05894
Sn7 -0.01064 -0.01439 0.00495
Sn8 0.00387 0.00202 -0.00156
Sn9 0.00367 0.00874 0.00706
Sn10 0.00218 0.00193 -0.00239
Sn11 -0.01812 0.00876 0.00943
Sn12 0.00212 0.00062 -0.00115
Sn13 0.00096 0.00147 0.00105
Sn14 -0.00077 -0.00010 -0.00005
Sn15 0.00026 -0.00027 0.00078
Sn16 -0.00204 -0.00186 0.00034
Sn17 0.00558 0.00390 -0.00034
Sn18 0.00346 0.00093 0.00123
Sn19 -0.00115 0.00052 0.00102
Sn20 -0.00285 -0.00010 0.00255
Pb1 -0.00108 0.00067 0.00004
Pb2 -0.00125 -0.00802 0.00449
Pb3 0.00445 0.00798 0.02652
Pb4 0.00283 0.00088 0.00251

Sn6 moved by -0.00061 -0.00331 -0.01462
C1 -0.00063 0.00115 0.00018
C2 -0.00302 0.00063 0.00555
C3 0.00189 0.00056 0.00051
C4 0.00048 -0.00260 -0.00124
O1 0.00066 0.00023 -0.00226
O2 0.00013 -0.00038 -0.00120
O3 0.00102 -0.00057 -0.00347
O4 -0.00091 -0.00013 -0.00068
O5 -0.00011 -0.00110 -0.00021
O6 0.00013 -0.00053 -0.00066
O7 -0.00034 -0.00090 -0.00207
O8 0.00040 0.00011 0.00014
O9 0.00026 0.00251 -0.00023
O10 -0.00017 0.00115 -0.00115
O11 0.00011 0.00049 -0.00180
O12 -0.00014 -0.00015 -0.00004
O13 0.00018 0.00062 0.00181
O14 -0.00035 -0.00115 -0.00037
O15 -0.00064 0.00008 -0.00282
O16 0.00067 0.00060 0.00040
Sn1 -0.00086 -0.00117 0.00060
Sn2 0.00053 -0.00121 0.00162
Sn3 -0.00187 0.00021 -0.00184
Sn4 0.00144 -0.00021 0.00085
Sn5 -0.00208 -0.00148 0.00045
Sn6 -0.01374 0.00519 0.05846
Sn7 0.01097 0.01051 -0.00720
Sn8 0.00156 0.00362 -0.00145
Sn9 -0.00826 -0.01141 -0.00403
Sn10 0.00268 0.00252 -0.00341
Sn11 0.01670 -0.00764 -0.00844
Sn12 0.00060 0.00067 -0.00003
Sn13 0.00015 0.00051 -0.00022
Sn14 -0.00028 0.00091 0.00215
Sn15 0.00059 0.00013 0.00204
Sn16 -0.00450 -0.00144 0.00036
Sn17 0.00416 -0.00164 -0.00167
Sn18 -0.00174 -0.00464 0.00104
Sn19 -0.00004 -0.00095 -0.00292
Sn20 -0.00188 0.00113 0.00082
Pb1 -0.00086 0.00157 -0.00089
Pb2 -0.00963 0.00464 -0.00192
Pb3 0.00354 -0.00367 -0.02544
Pb4 0.00321 0.00323 0.00064

Sn7 moved by 0.01500 0.00000 -0.00016
C1 -0.00037 0.00125 -0.00034
C2 -0.00276 0.00090 0.00499
C3 0.00220 0.00052 0.00061
C4 0.00065 -0.00191 -0.00167
O1 0.00096 0.00007 -0.00154
O2 0.00017 -0.00064 -0.00089
O3 0.00102 -0.00066 -0.00308
O4 -0.00108 0.00016 -0.00123
O5 -0.00032 -0.00129 0.00027
O6 -0.00021 -0.00067 -0.00023
O7 -0.00119 -0.00130 -0.00214
O8 0.00059 -0.00040 0.00036
O9 -0.00017 0.00164 0.00115
O10 -0.00043 0.00136 -0.00108
O11 -0.00027 -0.00036 -0.00176
O12 -0.00010 -0.00017 0.00074
O13 0.00012 -0.00003 0.00251
O14 -0.00049 -0.00089 -0.00010
O15 0.00028 0.00036 -0.00148
O16 0.00016 0.00040 0.00044
Sn1 -0.00119 -0.00088 0.00047
Sn2 0.00055 -0.00082 0.00094
Sn3 0.00002 -0.00053 -0.00020
Sn4 0.00078 0.00024 0.00087
Sn5 -0.00061 0.00031 -0.00212
Sn6 0.00971 0.00634 -0.01319
Sn7 -0.05951 0.02378 0.00486
Sn8 0.00254 0.00164 -0.00064
Sn9 -0.00437 -0.00367 -0.00180
Sn10 0.02188 -0.01509 0.01092
Sn11 0.00091 0.00016 0.00149
Sn12 0.00053 0.00070 0.00014
Sn13 -0.00003 0.00080 -0.00018
Sn14 -0.00065 0.00027 0.00082
Sn15 0.00075 -0.00031 0.00239
Sn16 0.00646 -0.00346 0.00083
Sn17 0.00555 0.00185 -0.00011
Sn18 0.00335 -0.00320 0.00019
Sn19 -0.00264 0.00009 -0.00156
Sn20 0.00087 -0.00113 0.00034
Pb1 0.01063 -0.01513 -0.01204
Pb2 -0.00828 -0.00178 0.00229
Pb3 0.00779 0.00864 0.00765
Pb4 0.00620 0.00284 0.00210

Sn7 moved by -0.01500 0.00000 0.00016
C1 -0.00052 0.00249 0.00033
C2 -0.00258 0.00020 0.00490
C3 0.00155 0.00122 0.00052
C4 0.00059 -0.00258 -0.00183
O1 0.00072 0.00070 -0.00172
O2 -0.00002 -0.00127 -0.00119
O3 0.00091 0.00003 -0.00284
O4 -0.00068 -0.00022 -0.00105
O5 -0.00086 -0.00126 -0.00022
O6 -0.00042 -0.00100 0.00045
O7 -0.00017 -0.00017 -0.00141
O8 -0.00002 -0.00131 -0.00023
O9 0.00046 0.00265 0.00106
O10 -0.00016 0.00067 -0.00067
O11 0.00016 0.00071 -0.00125
O12 -0.00046 -0.00032 -0.00006
O13 0.00040 0.00009 0.00232
O14 -0.00040 -0.00167 0.00078
O15 -0.00044 -0.00009 -0.00140
O16 -0.00123 0.00086 -0.00014
Sn1 0.00079 -0.00065 -0.00006
Sn2 -0.00029 -0.00030 0.00108
Sn3 -0.00186 -0.00047 0.00091
Sn4 0.00120 -0.00009 0.00032
Sn5 -0.00036 -0.00272 0.00050
Sn6 -0.01229 -0.01018 0.01379
Sn7 0.05975 -0.02793 -0.00764
Sn8 0.00292 0.00400 -0.00239
Sn9 0.00000 0.00142 0.00496
Sn10 -0.01668 0.01888 -0.01615
Sn11 -0.00278 0.00125 -0.00056
Sn12 0.00213 0.00061 -0.00126
Sn13 0.00112 0.00118 0.00101
Sn14 -0.00040 0.00054 0.00128
Sn15 0.00010 0.00016 0.00045
Sn16 -0.01311 0.00018 -0.00013
Sn17 0.00419 0.00030 -0.00196
Sn18 -0.00174 -0.00063 0.00217
Sn19 0.00145 -0.00057 -0.00037
Sn20 -0.00562 0.00205 0.00291
Pb1 -0.01287 0.01804 0.01157
Pb2 -0.00260 -0.00157 0.00018
Pb3 0.00034 -0.00445 -0.00802
Pb4 -0.00021 0.00123 0.00103

Sn7 moved by 0.00026 0.01500 -0.00010
C1 -0.00051 0.00165 0.00000
C2 -0.00267 0.00087 0.00493
C3 0.00236 0.00132 0.00090
C4 0.00062 -0.00258 -0.00198
O1 0.00076 0.00026 -0.00128
O2 0.00016 -0.00081 -0.00087
O3 0.00100 -0.00050 -0.00290
O4 -0.00095 -0.00046 -0.00162
O5 -0.00024 -0.00128 0.00023
O6 -0.00038 -0.00071 0.00037
O7 -0.00061 -0.00150 -0.00235
O8 0.00004 -0.00058 0.00012
O9 0.00006 0.00238 0.00082
O10 -0.00024 0.00060 -0.00067
O11 0.00008 0.00059 -0.00125
O12 -0.00046 -0.00001 0.00020
O13 0.00027 0.00015 0.00235
O14 -0.00047 -0.00135 0.00004
O15 -0.00023 0.00026 -0.00060
O16 -0.00014 0.00029 0.00043
Sn1 0.00004 -0.00075 -0.00022
Sn2 0.00019 -0.00081 0.00059
Sn3 -0.00105 -0.00071 0.00068
Sn4 0.00083 0.00043 0.00050
Sn5 -0.00047 0.00110 -0.00194
Sn6 0.00815 0.00981 -0.01573
Sn7 0.02474 -0.05972 0.00645
Sn8 0.00245 0.00291 -0.00378
Sn9 -0.00328 -0.00137 0.00695
Sn10 -0.01526 0.02174 -0.01883
Sn11 -0.00247 0.00199 0.00226
Sn12 0.00074 0.00110 -0.00011
Sn13 0.00028 0.00079 0.00027
Sn14 -0.00024 0.00012 0.00059
Sn15 -0.00005 0.00028 0.00102
Sn16 -0.00351 -0.00574 0.00046
Sn17 0.00477 0.00069 0.00077
Sn18 0.00170 -0.00104 -0.00155
Sn19 -0.00197 0.00418 -0.00264
Sn20 -0.00396 0.00076 0.00119
Pb1 -0.01559 0.01330 0.01141
Pb2 -0.00458 -0.00229 0.00261
Pb3 0.00780 0.00830 0.00862
Pb4 0.00229 0.00632 0.00355

Sn7 moved by -0.00026 -0.01500 0.00010
C1 -0.00038 0.00208 -0.00001
C2 -0.00267 0.00023 0.00496
C3 0.00138 0.00043 0.00022
C4 0.00062 -0.00192 -0.00151
O1 0.00092 0.00050 -0.00199
O2 -0.00002 -0.00110 -0.00120
O3 0.00093 -0.00013 -0.00302
O4 -0.00080 0.00040 -0.00066
O5 -0.00095 -0.00128 -0.00018
O6 -0.00024 -0.00096 -0.00015
O7 -0.00076 0.00005 -0.00120
O8 0.00053 -0.00113 0.00002
O9 0.00024 0.00192 0.00139
O10 -0.00035 0.00143 -0.00107
O11 -0.00019 -0.00024 -0.00176
O12 -0.00010 -0.00048 0.00047
O13 0.00025 -0.00007 0.00247
O14 -0.00042 -0.00122 0.00066
O15 0.00007 0.00001 -0.00229
O16 -0.00095 0.00100 -0.00012
Sn1 -0.00046 -0.00080 0.00064
Sn2 0.00008 -0.00031 0.00142
Sn3 -0.00081 -0.00030 0.00002
Sn4 0.00115 -0.00029 0.00068
Sn5 -0.00051 -0.00347 0.00029
Sn6 -0.01062 -0.01373 0.01640
Sn7 -0.02504 0.05539 -0.00936
Sn8 0.00297 0.00274 0.00073
Sn9 -0.00106 -0.00087 -0.00386
Sn10 0.02085 -0.01772 0.01362
Sn11 0.00063 -0.00058 -0.00126
Sn12 0.00195 0.00021 -0.00104
Sn13 0.00082 0.00120 0.00056
Sn14 -0.00081 0.00068 0.00151
Sn15 0.00089 -0.00044 0.00181
Sn16 -0.00301 0.00243 0.00028
Sn17 0.00494 0.00144 -0.00283
Sn18 -0.00010 -0.00281 0.00386
Sn19 0.00081 -0.00461 0.00075
Sn20 -0.00078 0.00027 0.00210
Pb1 0.01302 -0.01062 -0.01187
Pb2 -0.00630 -0.00105 -0.00018
Pb3 0.00052 -0.00406 -0.00892
Pb4 0.00373 -0.00222 -0.00042

Sn7 moved by 0.00061 0.00331 0.01462
C1 -0.00034 0.00200 0.00008
C2 -0.00221 0.00104 0.00389
C3 0.00123 0.00101 0.00005
C4 0.00083 -0.00230 -0.00295
O1 0.00097 0.00009 -0.00109
O2 0.00027 -0.00125 -0.00075
O3 0.00091 -0.00029 -0.00203
O4 -0.00063 0.00011 -0.00084
O5 -0.00088 -0.00157 0.00089
O6 -0.00064 -0.00071 0.00068
O7 -0.00087 -0.00206 -0.00305
O8 0.00069 -0.00060 -0.00023
O9 0.00006 0.00230 0.00235
O10 -0.00006 0.00092 -0.00075
O11 -0.00015 0.00062 -0.00019
O12 0.00003 -0.00031 0.00024
O13 0.00021 -0.00038 0.00323
O14 -0.00026 -0.00164 0.00128
O15 -0.00024 0.00024 0.00063
O16 -0.00094 0.00155 -0.00021
Sn1 -0.00049 -0.00110 0.00199
Sn2 -0.00029 -0.00005 -0.00015
Sn3 0.00044 -0.00041 -0.00077
Sn4 0.00032 0.00090 -0.00023
Sn5 0.00021 -0.00060 -0.00068
Sn6 -0.01267 -0.01366 0.00645
Sn7 0.00870 -0.00649 -0.07395
Sn8 0.00281 0.00205 -0.00198
Sn9 -0.00489 0.00771 0.03731
Sn10 0.01468 -0.01153 0.00645
Sn11 0.00027 0.00022 0.00180
Sn12 0.00209 0.00044 -0.00142
Sn13 0.00014 0.00073 0.00040
Sn14 -0.00042 -0.00022 0.00030
Sn15 -0.00041 0.00001 0.00122
Sn16 -0.00362 -0.00279 0.00078
Sn17 0.00639 0.00191 -0.00039
Sn18 -0.00129 0.00211 -0.00267
Sn19 -0.00197 -0.00132 -0.00070
Sn20 -0.00299 0.00013 0.00361
Pb1 -0.01122 0.01165 0.01032
Pb2 -0.00464 -0.00070 0.00218
Pb3 0.00757 0.00839 0.00622
Pb4 0.00328 0.00383 0.00264

Sn7 moved by -0.00061 -0.00331 -0.01462
C1 -0.00055 0.00173 -0.00010
C2 -0.00314 0.00005 0.00601
C3 0.00252 0.00074 0.00109
C4 0.00040 -0.00220 -0.00050
O1 0.00071 0.00068 -0.00221
O2 -0.00013 -0.00066 -0.00133
O3 0.00102 -0.00034 -0.00390
O4 -0.00112 -0.00016 -0.00145
O5 -0.00030 -0.00099 -0.00085
O6 0.00002 -0.00097 -0.00046
O7 -0.00049 0.00061 -0.00048
O8 -0.00011 -0.00110 0.00036
O9 0.00025 0.00200 -0.00015
O10 -0.00052 0.00110 -0.00099
O11 0.00003 -0.00029 -0.00285
O12 -0.00059 -0.00018 0.00045
O13 0.00031 0.00047 0.00157
O14 -0.00064 -0.00093 -0.00060
O15 0.00009 0.00003 -0.00361
O16 -0.00015 -0.00025 0.00050
Sn1 0.00004 -0.00048 -0.00149
Sn2 0.00056 -0.00108 0.00220
Sn3 -0.00231 -0.00062 0.00147
Sn4 0.00168 -0.00077 0.00142
Sn5 -0.00118 -0.00180 -0.00099
Sn6 0.00999 0.00958 -0.00537
Sn7 -0.00844 0.00278 0.07374
Sn8 0.00266 0.00352 -0.00102
Sn9 0.00083 -0.01045 -0.03645
Sn10 -0.00969 0.01579 -0.01233
Sn11 -0.00218 0.00120 -0.00083
Sn12 0.00060 0.00086 0.00028
Sn13 0.00097 0.00125 0.00043
Sn14 -0.00063 0.00104 0.00183
Sn15 0.00126 -0.00015 0.00166
Sn16 -0.00288 -0.00058 -0.00007
Sn17 0.00324 0.00025 -0.00159
Sn18 0.00289 -0.00592 0.00499
Sn19 0.00077 0.00090 -0.00118
Sn20 -0.00175 0.00091 -0.00021
Pb1 0.00880 -0.00898 -0.01102
Pb2 -0.00625 -0.00271 0.00026
Pb3 0.00070 -0.00415 -0.00669
Pb4 0.00273 0.00024 0.00041

Sn8 moved by 0.01500 0.00000 -0.00016
C1 -0.00032 0.00192 -0.00054
C2 -0.00279 0.00031 0.00499
C3 0.00187 0.00056 0.00044
C4 0.00066 -0.00208 -0.00211
O1 0.00088 0.00041 -0.00151
O2 0.00005 -0.00074 -0.00094
O3 0.00087 -0.00041 -0.00323
O4 -0.00083 0.00005 -0.00105
O5 -0.00045 -0.00100 -0.00003
O6 -0.00044 -0.00107 0.00039
O7 -0.00131 -0.00036 -0.00143
O8 0.00023 -0.00094 0.00062
O9 0.00008 0.00189 0.00114
O10 -0.00026 0.00128 -0.00104
O11 -0.00019 -0.00006 -0.00125
O12 -0.00043 -0.00021 0.00096
O13 0.00032 -0.00024 0.00265
O14 -0.00037 -0.00112 0.00013
O15 -0.00034 0.00017 -0.00102
O16 -0.00016 0.00006 0.00067
Sn1 -0.00041 -0.00023 -0.00008
Sn2 0.00049 -0.00062 0.00074
Sn3 -0.00089 -0.00084 -0.00033
Sn4 0.00096 -0.00031 0.00113
Sn5 -0.00238 -0.00020 0.00009
Sn6 0.00686 -0.00281 0.00153
Sn7 -0.00001 -0.00213 -0.00093
Sn8 -0.06019 -0.01176 0.00564
Sn9 -0.00255 -0.00205 0.00021
Sn10 0.00627 0.00278 -0.00227
Sn11 0.01344 0.01599 0.00882
Sn12 0.00063 0.00084 -0.00002
Sn13 0.00103 0.00125 -0.00027
Sn14 -0.00038 0.00058 0.00110
Sn15 0.00052 -0.00016 0.00174
Sn16 -0.00236 0.00028 -0.00092
Sn17 0.00429 0.00167 -0.00098
Sn18 0.01685 -0.01373 -0.01507
Sn19 -0.00130 -0.00035 0.00034
Sn20 -0.00049 0.00211 0.00061
Pb1 -0.00257 0.00248 -0.00091
Pb2 0.00915 0.01437 -0.01066
Pb3 0.00481 0.00143 0.00069
Pb4 0.01115 -0.00697 0.01195

Sn8 moved by -0.01500 0.00000 0.00016
C1 -0.00057 0.00180 0.00053
C2 -0.00256 0.00080 0.00491
C3 0.00188 0.00119 0.00069
C4 0.00058 -0.00241 -0.00137
O1 0.00080 0.00034 -0.00175
O2 0.00009 -0.00115 -0.00114
O3 0.00106 -0.00024 -0.00272
O4 -0.00092 -0.00011 -0.00124
O5 -0.00074 -0.00156 0.00007
O6 -0.00018 -0.00059 -0.00018
O7 -0.00005 -0.00109 -0.00212
O8 0.00034 -0.00077 -0.00048
O9 0.00021 0.00240 0.00105
O10 -0.00034 0.00075 -0.00071
O11 0.00008 0.00041 -0.00177
O12 -0.00012 -0.00027 -0.00027
O13 0.00020 0.00032 0.00216
O14 -0.00052 -0.00145 0.00056
O15 0.00019 0.00010 -0.00188
O16 -0.00093 0.00122 -0.00036
Sn1 -0.00001 -0.00132 0.00050
Sn2 -0.00022 -0.00050 0.00128
Sn3 -0.00097 -0.00015 0.00104
Sn4 0.00105 0.00045 0.00008
Sn5 0.00140 -0.00213 -0.00180
Sn6 -0.00967 -0.00138 -0.00048
Sn7 0.00039 -0.00167 -0.00121
Sn8 0.06573 0.01649 -0.00812
Sn9 -0.00180 -0.00022 0.00282
Sn10 -0.00137 0.00169 -0.00351
Sn11 -0.01550 -0.01523 -0.00818
Sn12 0.00205 0.00046 -0.00112
Sn13 0.00007 0.00074 0.00111
Sn14 -0.00068 0.00022 0.00100
Sn15 0.00033 -0.00002 0.00112
Sn16 -0.00407 -0.00367 0.00171
Sn17 0.00548 0.00053 -0.00093
Sn18 -0.01566 0.01046 0.01788
Sn19 0.00014 -0.00012 -0.00227
Sn20 -0.00429 -0.00112 0.00269
Pb1 0.00065 -0.00019 -0.00004
Pb2 -0.01942 -0.01697 0.01265
Pb3 0.00321 0.00259 -0.00114
Pb4 -0.00531 0.01134 -0.00908

Sn8 moved by 0.00026 0.01500 -0.00010
C1 -0.00044 0.00082 -0.00061
C2 -0.00287 0.00130 0.00502
C3 0.00154 0.00144 0.00047
C4 0.00064 -0.00267 -0.00170
O1 0.00091 -0.00007 -0.00166
O2 0.00011 0.00002 -0.00099
O3 0.00090 -0.00067 -0.00327
O4 -0.00076 -0.00014 -0.00116
O5 -0.00070 -0.00150 0.00023
O6 -0.00030 -0.00052 0.00015
O7 -0.00098 -0.00051 -0.00175
O8 0.00059 0.00001 -0.00044
O9 0.00017 0.00242 0.00097
O10 -0.00015 0.00065 -0.00068
O11 0.00001 0.00031 -0.00122
O12 -0.00040 -0.00018 0.00112
O13 0.00012 0.00035 0.00222
O14 -0.00014 -0.00170 0.00052
O15 -0.00017 0.00006 -0.00150
O16 -0.00036 0.00150 0.00021
Sn1 -0.00041 -0.00193 0.00072
Sn2 0.00005 -0.00059 0.00125
Sn3 -0.00111 -0.00076 -0.00003
Sn4 0.00156 -0.00046 0.00140
Sn5 -0.00146 0.00064 -0.00053
Sn6 -0.00091 -0.00509 0.00034
Sn7 -0.00095 -0.00175 -0.00181
Sn8 -0.01200 -0.06583 -0.00684
Sn9 -0.00190 0.00078 0.00248
Sn10 0.00285 0.00497 -0.00412
Sn11 0.01580 0.02554 0.01373
Sn12 0.00163 0.00071 -0.00073
Sn13 0.00036 0.00050 -0.00048
Sn14 -0.00049 0.00057 0.00102
Sn15 0.00027 0.00010 0.00068
Sn16 -0.00185 -0.00146 -0.00045
Sn17 0.00565 0.00577 0.00114
Sn18 -0.00951 0.01244 0.01505
Sn19 -0.00195 0.00004 0.00006
Sn20 -0.00284 0.00111 0.00434
Pb1 -0.00039 0.00014 -0.00374
Pb2 0.01001 0.00874 -0.00690
Pb3 0.00506 0.00356 -0.00178
Pb4 -0.00517 0.01132 -0.01077

Sn8 moved by -0.00026 -0.01500 0.00010
C1 -0.00046 0.00290 0.00060
C2 -0.00248 -0.00019 0.00489
C3 0.00221 0.00031 0.00066
C4 0.00059 -0.00182 -0.00177
O1 0.00077 0.00083 -0.00162
O2 0.00003 -0.00191 -0.00109
O3 0.00103 0.00002 -0.00268
O4 -0.00099 0.00009 -0.00113
O5 -0.00049 -0.00105 -0.00021
O6 -0.00032 -0.00114 0.00006
O7 -0.00039 -0.00094 -0.00180
O8 -0.00002 -0.00172 0.00059
O9 0.00013 0.00187 0.00122
O10 -0.00045 0.00138 -0.00108
O11 -0.00012 0.00003 -0.00181
O12 -0.00016 -0.00030 -0.00044
O13 0.00040 -0.00026 0.00258
O14 -0.00075 -0.00086 0.00017
O15 0.00001 0.00020 -0.00140
O16 -0.00072 -0.00023 0.00009
Sn1 -0.00001 0.00038 -0.00029
Sn2 0.00022 -0.00054 0.00078
Sn3 -0.00074 -0.00024 0.00073
Sn4 0.00043 0.00061 -0.00019
Sn5 0.00049 -0.00300 -0.00112
Sn6 -0.00194 0.00090 0.00064
Sn7 0.00144 -0.00198 -0.00036
Sn8 0.01859 0.07138 0.00474
Sn9 -0.00244 -0.00305 0.00054
Sn10 0.00204 -0.00054 -0.00167
Sn11 -0.01854 -0.02497 -0.01331
Sn12 0.00104 0.00060 -0.00039
Sn13 0.00074 0.00149 0.00130
Sn14 -0.00056 0.00023 0.00108
Sn15 0.00059 -0.00028 0.00220
Sn16 -0.00465 -0.00182 0.00123
Sn17 0.00408 -0.00353 -0.00311
Sn18 0.01072 -0.01599 -0.01247
Sn19 0.00078 -0.00045 -0.00196
Sn20 -0.00192 -0.00016 -0.00103
Pb1 -0.00161 0.00213 0.00284
Pb2 -0.02032 -0.01185 0.00909
Pb3 0.00296 0.00042 0.00129
Pb4 0.01079 -0.00693 0.01355

Sn8 moved by 0.00061 0.00331 0.01462
C1 -0.00035 0.00113 -0.00156
C2 -0.00200 0.00061 0.00371
C3 0.00152 0.00201 0.00036
C4 0.00070 -0.00266 -0.00362
O1 0.00092 0.00031 -0.00091
O2 0.00006 0.00001 -0.00094
O3 0.00081 0.00012 -0.00148
O4 -0.00065 -0.00065 -0.00083
O5 -0.00054 -0.00116 0.00111
O6 -0.00047 -0.00070 0.00100
O7 0.00059 0.00025 -0.00078
O8 0.00042 -0.00090 0.00062
O9 0.00036 0.00237 0.00160
O10 0.00023 0.00000 0.00069
O11 -0.00005 0.00111 -0.00051
O12 -0.00107 0.00002 0.00118
O13 -0.00005 -0.00065 0.00340
O14 0.00013 -0.00200 0.00071
O15 -0.00020 0.00015 0.00012
O16 -0.00020 0.00021 0.00035
Sn1 -0.00064 -0.00059 -0.00026
Sn2 0.00008 0.00001 -0.00025
Sn3 -0.00186 -0.00087 0.00048
Sn4 0.00173 -0.00066 0.00202
Sn5 -0.00077 -0.00037 -0.00055
Sn6 -0.00136 -0.00231 0.00036
Sn7 0.00081 -0.00407 -0.00129
Sn8 0.00357 -0.01896 -0.07222
Sn9 -0.00136 -0.00054 0.00247
Sn10 0.00299 0.00293 -0.00391
Sn11 0.01312 0.02002 0.01066
Sn12 0.00081 0.00067 -0.00102
Sn13 0.00066 0.00127 -0.00065
Sn14 -0.00066 0.00062 0.00038
Sn15 0.00049 0.00009 -0.00120
Sn16 -0.00302 -0.00211 0.00200
Sn17 0.00391 0.00314 0.00118
Sn18 -0.01691 0.01596 0.01505
Sn19 -0.00107 -0.00046 -0.00030
Sn20 -0.00362 -0.00018 -0.00089
Pb1 -0.00020 -0.00487 0.02899
Pb2 -0.01123 -0.00632 0.00593
Pb3 0.00500 0.00298 -0.00024
Pb4 0.00937 -0.00497 0.00899

Sn8 moved by -0.00061 -0.00331 -0.01462
C1 -0.00054 0.00263 0.00154
C2 -0.00332 0.00048 0.00613
C3 0.00221 -0.00026 0.00076
C4 0.00054 -0.00183 0.00009
O1 0.00077 0.00045 -0.00233
O2 0.00009 -0.00194 -0.00112
O3 0.00109 -0.00073 -0.00442
O4 -0.00111 0.00061 -0.00145
O5 -0.00065 -0.00139 -0.00103
O6 -0.00016 -0.00098 -0.00076
O7 -0.00199 -0.00174 -0.00282
O8 0.00016 -0.00082 -0.00046
O9 -0.00006 0.00192 0.00061
O10 -0.00082 0.00202 -0.00243
O11 -0.00006 -0.00076 -0.00250
O12 0.00050 -0.00050 -0.00051
O13 0.00057 0.00070 0.00144
O14 -0.00102 -0.00057 -0.00001
O15 0.00005 0.00012 -0.00299
O16 -0.00089 0.00104 -0.00004
Sn1 0.00021 -0.00093 0.00066
Sn2 0.00020 -0.00112 0.00223
Sn3 0.00002 -0.00014 0.00019
Sn4 0.00025 0.00084 -0.00091
Sn5 -0.00023 -0.00202 -0.00112
Sn6 -0.00149 -0.00195 0.00065
Sn7 -0.00035 0.00033 -0.00095
Sn8 0.00303 0.02479 0.06742
Sn9 -0.00297 -0.00172 0.00059
Sn10 0.00191 0.00153 -0.00188
Sn11 -0.01543 -0.01919 -0.00971
Sn12 0.00186 0.00063 -0.00014
Sn13 0.00044 0.00073 0.00147
Sn14 -0.00041 0.00019 0.00171
Sn15 0.00037 -0.00025 0.00404
Sn16 -0.00348 -0.00120 -0.00127
Sn17 0.00583 -0.00089 -0.00314
Sn18 0.01787 -0.01921 -0.01241
Sn19 -0.00012 0.00000 -0.00161
Sn20 -0.00112 0.00118 0.00429
Pb1 -0.00176 0.00683 -0.02837
Pb2 0.00034 0.00291 -0.00338
Pb3 0.00305 0.00107 -0.00023
Pb4 -0.00343 0.00915 -0.00589

Sn9 moved by 0.01500 0.00000 -0.00016
C1 -0.00052 0.00175 0.00012
C2 -0.00264 0.00037 0.00493
C3 0.00172 0.00117 0.00033
C4 0.00068 -0.00228 -0.00236
O1 0.00073 0.00042 -0.00192
O2 0.00004 -0.00099 -0.00113
O3 0.00093 -0.00026 -0.00300
O4 -0.00051 -0.00043 -0.00159
O5 -0.00060 -0.00125 0.00013
O6 -0.00018 -0.00093 -0.00019
O7 -0.00091 -0.00115 -0.00209
O8 0.00019 -0.00069 0.00043
O9 0.00022 0.00239 0.00113
O10 0.00031 0.00061 -0.00031
O11 -0.00024 0.00072 -0.00073
O12 -0.00026 -0.00047 0.00039
O13 0.00023 0.00008 0.00261
O14 -0.00012 -0.00153 0.00038
O15 -0.00099 0.00016 -0.00124
O16 -0.00027 0.00058 0.00046
Sn1 -0.00045 -0.00100 0.00016
Sn2 0.00032 -0.00065 0.00072
Sn3 -0.00098 0.00004 0.00050
Sn4 0.00136 -0.00009 0.00094
Sn5 -0.00057 -0.00155 -0.00130
Sn6 0.00288 0.00556 0.00483
Sn7 -0.00194 -0.00301 -0.00419
Sn8 0.00239 0.00309 -0.00073
Sn9 -0.04484 -0.00386 -0.00563
Sn10 0.00285 0.00202 -0.00244
Sn11 0.00155 -0.00065 0.00133
Sn12 0.00120 0.00092 -0.00071
Sn13 0.00078 0.00103 -0.00013
Sn14 0.00039 0.00108 0.00266
Sn15 0.00122 -0.00109 -0.00134
Sn16 -0.00190 -0.00177 0.00101
Sn17 0.02035 0.01362 -0.00850
Sn18 0.00439 -0.00060 0.00152
Sn19 -0.00206 0.00040 -0.00149
Sn20 0.01518 -0.01484 0.01470
Pb1 -0.00054 0.00158 -0.00058
Pb2 -0.00434 -0.00201 0.00094
Pb3 0.00356 0.00150 -0.00060
Pb4 0.00139 0.00198 0.00192

Sn9 moved by -0.01500 0.00000 0.00016
C1 -0.00037 0.00197 -0.00013
C2 -0.00271 0.00073 0.00496
C3 0.00202 0.00059 0.00080
C4 0.00056 -0.00221 -0.00113
O1 0.00095 0.00034 -0.00134
O2 0.00011 -0.00091 -0.00095
O3 0.00100 -0.00038 -0.00293
O4 -0.00125 0.00037 -0.00071
O5 -0.00059 -0.00131 -0.00008
O6 -0.00044 -0.00074 0.00041
O7 -0.00046 -0.00033 -0.00146
O8 0.00038 -0.00102 -0.00030
O9 0.00008 0.00191 0.00109
O10 -0.00090 0.00140 -0.00142
O11 0.00013 -0.00038 -0.00229
O12 -0.00029 -0.00001 0.00029
O13 0.00029 0.00000 0.00220
O14 -0.00077 -0.00104 0.00031
O15 0.00085 0.00011 -0.00167
O16 -0.00082 0.00070 -0.00016
Sn1 0.00003 -0.00055 0.00026
Sn2 -0.00005 -0.00047 0.00130
Sn3 -0.00087 -0.00104 0.00018
Sn4 0.00063 0.00025 0.00025
Sn5 -0.00040 -0.00084 -0.00039
Sn6 -0.00572 -0.00944 -0.00353
Sn7 0.00242 -0.00071 0.00180
Sn8 0.00309 0.00255 -0.00227
Sn9 0.04083 0.00270 0.00759
Sn10 0.00204 0.00240 -0.00337
Sn11 -0.00338 0.00194 -0.00039
Sn12 0.00148 0.00038 -0.00044
Sn13 0.00031 0.00095 0.00097
Sn14 -0.00145 -0.00029 -0.00058
Sn15 -0.00036 0.00091 0.00415
Sn16 -0.00461 -0.00160 -0.00023
Sn17 -0.01140 -0.01215 0.00713
Sn18 -0.00290 -0.00319 0.00074
Sn19 0.00089 -0.00087 -0.00039
Sn20 -0.01955 0.01528 -0.01088
Pb1 -0.00139 0.00069 -0.00027
Pb2 -0.00654 -0.00134 0.00149
Pb3 0.00448 0.00252 0.00014
Pb4 0.00465 0.00214 0.00123

Sn9 moved by 0.00026 0.01500 -0.00010
C1 -0.00042 0.00205 0.00011
C2 -0.00248 0.00036 0.00470
C3 0.00206 0.00024 0.00012
C4 0.00059 -0.00204 -0.00147
O1 0.00080 0.00051 -0.00129
O2 0.00013 -0.00121 -0.00089
O3 0.00093 -0.00021 -0.00263
O4 -0.00071 0.00033 -0.00157
O5 -0.00053 -0.00125 0.00020
O6 -0.00037 -0.00086 0.00013
O7 -0.00072 -0.00106 -0.00176
O8 0.00013 -0.00072 0.00022
O9 -0.00001 0.00171 0.00075
O10 -0.00079 0.00169 -0.00126
O11 0.00008 -0.00036 -0.00216
O12 -0.00017 -0.00018 0.00019
O13 0.00015 -0.00004 0.00238
O14 -0.00056 -0.00095 0.00021
O15 0.00057 0.00029 -0.00080
O16 -0.00031 0.00023 0.00082
Sn1 -0.00024 -0.00066 0.00007
Sn2 0.00019 -0.00056 0.00081
Sn3 -0.00081 0.00058 -0.00035
Sn4 0.00054 0.00073 -0.00007
Sn5 -0.00141 -0.00118 -0.00029
Sn6 0.00726 0.01322 0.00740
Sn7 -0.00225 -0.00210 0.00799
Sn8 0.00180 0.00474 -0.00129
Sn9 -0.00646 -0.04879 0.00594
Sn10 0.00263 0.00371 -0.00286
Sn11 -0.00024 -0.00042 -0.00004
Sn12 0.00100 0.00109 -0.00047
Sn13 0.00071 0.00130 -0.00002
Sn14 -0.00060 -0.00005 0.00069
Sn15 -0.00006 -0.00032 0.00270
Sn16 -0.00284 -0.00063 0.00155
Sn17 0.01692 0.00833 -0.00587
Sn18 0.00141 0.00125 0.00195
Sn19 -0.00041 0.00169 -0.00193
Sn20 -0.01608 0.01741 -0.01285
Pb1 -0.00138 0.00030 -0.00002
Pb2 -0.00457 0.00147 0.00071
Pb3 0.00367 0.00041 -0.00028
Pb4 0.00282 -0.00006 0.00048

Sn9 moved by -0.00026 -0.01500 0.00010
C1 -0.00047 0.00168 -0.00013
C2 -0.00286 0.00073 0.00518
C3 0.00167 0.00149 0.00101
C4 0.00065 -0.00245 -0.00202
O1 0.00088 0.00026 -0.00200
O2 0.00002 -0.00069 -0.00119
O3 0.00100 -0.00042 -0.00329
O4 -0.00104 -0.00038 -0.00070
O5 -0.00066 -0.00131 -0.00016
O6 -0.00024 -0.00082 0.00009
O7 -0.00067 -0.00041 -0.00179
O8 0.00045 -0.00099 -0.00009
O9 0.00031 0.00257 0.00146
O10 0.00021 0.00033 -0.00048
O11 -0.00020 0.00069 -0.00086
O12 -0.00039 -0.00031 0.00050
O13 0.00037 0.00011 0.00244
O14 -0.00033 -0.00161 0.00048
O15 -0.00073 -0.00003 -0.00214
O16 -0.00077 0.00105 -0.00051
Sn1 -0.00020 -0.00090 0.00036
Sn2 0.00009 -0.00055 0.00123
Sn3 -0.00102 -0.00157 0.00099
Sn4 0.00143 -0.00059 0.00124
Sn5 0.00045 -0.00123 -0.00142
Sn6 -0.00962 -0.01685 -0.00589
Sn7 0.00268 -0.00170 -0.01033
Sn8 0.00363 0.00088 -0.00172
Sn9 0.00135 0.04673 -0.00406
Sn10 0.00224 0.00071 -0.00294
Sn11 -0.00161 0.00175 0.00101
Sn12 0.00168 0.00022 -0.00068
Sn13 0.00039 0.00068 0.00086
Sn14 -0.00046 0.00087 0.00143
Sn15 0.00093 0.00016 0.00015
Sn16 -0.00363 -0.00270 -0.00082
Sn17 -0.00758 -0.00624 0.00418
Sn18 0.00013 -0.00496 0.00030
Sn19 -0.00075 -0.00218 0.00007
Sn20 0.01200 -0.01692 0.01680
Pb1 -0.00055 0.00198 -0.00083
Pb2 -0.00629 -0.00483 0.00175
Pb3 0.00435 0.00358 -0.00021
Pb4 0.00320 0.00415 0.00265

Sn9 moved by 0.00061 0.00331 0.01462
C1 -0.00013 0.00164 -0.00115
C2 -0.00236 0.00017 0.00480
C3 0.00158 0.00092 0.00153
C4 0.00064 -0.00220 -0.00142
O1 0.00078 0.00056 -0.00185
O2 0.00002 -0.00072 -0.00095
O3 0.00096 -0.00006 -0.00256
O4 -0.00119 0.00086 -0.00035
O5 -0.00101 -0.00128 0.00010
O6 -0.00035 -0.00133 0.00001
O7 -0.00092 0.00031 -0.00058
O8 0.00081 -0.00088 -0.00036
O9 0.00008 0.00187 0.00132
O10 -0.00060 0.00106 -0.00079
O11 0.00026 -0.00063 -0.00220
O12 -0.00053 -0.00072 0.00144
O13 0.00018 0.00010 0.00260
O14 -0.00057 -0.00117 0.00041
O15 0.00004 -0.00021 -0.00195
O16 -0.00067 0.00143 -0.00008
Sn1 -0.00024 -0.00124 0.00054
Sn2 0.00024 -0.00058 0.00195
Sn3 -0.00153 -0.00166 -0.00108
Sn4 0.00206 -0.00061 0.00016
Sn5 -0.00029 -0.00143 0.00054
Sn6 0.00912 0.01103 0.00519
Sn7 -0.00344 0.00385 0.03767
Sn8 0.00125 0.00423 -0.00068
Sn9 -0.01189 -0.00759 -0.06326
Sn10 0.00360 0.00299 0.00163
Sn11 0.00043 0.00141 0.00007
Sn12 0.00202 0.00038 -0.00038
Sn13 0.00022 0.00053 0.00055
Sn14 0.00016 0.00151 0.00185
Sn15 -0.00106 0.00225 0.00242
Sn16 -0.00352 -0.00304 0.00146
Sn17 -0.00166 -0.00221 0.00191
Sn18 0.00241 -0.00243 0.00115
Sn19 -0.00044 0.00139 -0.00088
Sn20 0.00590 -0.00997 0.00951
Pb1 -0.00076 0.00031 0.00055
Pb2 -0.00643 -0.00262 0.00016
Pb3 0.00385 0.00199 0.00129
Pb4 0.00299 0.00179 -0.00035

Sn9 moved by -0.00061 -0.00331 -0.01462
C1 -0.00076 0.00207 0.00114
C2 -0.00298 0.00097 0.00506
C3 0.00214 0.00086 -0.00046
C4 0.00061 -0.00231 -0.00212
O1 0.00091 0.00018 -0.00138
O2 0.00013 -0.00117 -0.00112
O3 0.00097 -0.00059 -0.00335
O4 -0.00055 -0.00094 -0.00194
O5 -0.00020 -0.00130 -0.00003
O6 -0.00028 -0.00033 0.00023
O7 -0.00043 -0.00178 -0.00298
O8 -0.00025 -0.00081 0.00050
O9 0.00022 0.00245 0.00091
O10 0.00002 0.00095 -0.00097
O11 -0.00037 0.00103 -0.00076
O12 -0.00003 0.00025 -0.00076
O13 0.00035 -0.00002 0.00224
O14 -0.00030 -0.00143 0.00032
O15 -0.00020 0.00049 -0.00087
O16 -0.00043 -0.00015 0.00037
Sn1 -0.00016 -0.00030 -0.00015
Sn2 0.00002 -0.00055 0.00001
Sn3 -0.00032 0.00067 0.00180
Sn4 -0.00009 0.00077 0.00105
Sn5 -0.00065 -0.00097 -0.00219
Sn6 -0.01172 -0.01494 -0.00421
Sn7 0.00364 -0.00712 -0.03778
Sn8 0.00420 0.00141 -0.00238
Sn9 0.00731 0.00459 0.06448
Sn10 0.00126 0.00147 -0.00736
Sn11 -0.00229 0.00001 0.00091
Sn12 0.00068 0.00094 -0.00080
Sn13 0.00087 0.00145 0.00026
Sn14 -0.00122 -0.00074 0.00021
Sn15 0.00193 -0.00248 0.00034
Sn16 -0.00297 -0.00032 -0.00075
Sn17 0.01146 0.00447 -0.00405
Sn18 -0.00083 -0.00134 0.00115
Sn19 -0.00074 -0.00180 -0.00103
Sn20 -0.01057 0.01084 -0.00624
Pb1 -0.00117 0.00195 -0.00138
Pb2 -0.00445 -0.00076 0.00229
Pb3 0.00417 0.00204 -0.00173
Pb4 0.00304 0.00231 0.00346

Sn10 moved by 0.01500 0.00000 -0.00016
C1 -0.00031 0.00214 -0.00021
C2 -0.00259 0.00046 0.00475
C3 0.00192 0.00080 0.00052
C4 0.00061 -0.00251 -0.00186
O1 0.00078 0.00041 -0.00147
O2 0.00006 -0.00112 -0.00077
O3 0.00096 -0.00027 -0.00275
O4 -0.00091 -0.00002 -0.00107
O5 -0.00053 -0.00162 0.00016
O6 -0.00057 -0.00090 0.00039
O7 -0.00074 -0.00056 -0.00110
O8 -0.00046 -0.00076 -0.00012
O9 0.00028 0.00223 0.00115
O10 -0.00021 0.00099 -0.00066
O11 0.00001 0.00036 -0.00141
O12 -0.00039 -0.00028 0.00050
O13 0.00037 0.00001 0.00265
O14 -0.00033 -0.00122 0.00008
O15 -0.00006 0.00017 -0.00150
O16 0.00200 0.00071 -0.00149
Sn1 0.00091 -0.00218 -0.00189
Sn2 0.00039 -0.00040 0.00120
Sn3 -0.00129 -0.00042 0.00036
Sn4 0.00123 0.00017 0.00044
Sn5 0.00228 -0.00228 0.00104
Sn6 -0.00281 -0.00166 0.00019
Sn7 0.01931 -0.01963 0.01430
Sn8 0.00657 0.00314 -0.00117
Sn9 -0.00177 -0.00093 0.00260
Sn10 -0.04775 -0.00025 -0.00480
Sn11 -0.00092 -0.00005 0.00000
Sn12 -0.00005 0.00230 -0.00127
Sn13 0.00141 0.00063 0.00068
Sn14 -0.00046 0.00021 0.00090
Sn15 0.00074 -0.00011 0.00112
Sn16 0.01498 0.01561 -0.01196
Sn17 0.00606 0.00078 -0.00120
Sn18 0.00084 -0.00156 0.00183
Sn19 0.00547 0.00616 0.00208
Sn20 -0.00381 -0.00124 -0.00167
Pb1 -0.00254 0.00101 -0.00002
Pb2 -0.00647 -0.00229 0.00068
Pb3 0.00441 0.00144 -0.00046
Pb4 0.00339 0.00253 0.00118

Sn10 moved by -0.01500 0.00000 0.00016
C1 -0.00059 0.00160 0.00020
C2 -0.00275 0.00063 0.00514
C3 0.00183 0.00094 0.00061
C4 0.00063 -0.00197 -0.00163
O1 0.00090 0.00036 -0.00180
O2 0.00008 -0.00079 -0.00132
O3 0.00097 -0.00036 -0.00317
O4 -0.00084 -0.00004 -0.00122
O5 -0.00065 -0.00094 -0.00011
O6 -0.00005 -0.00077 -0.00017
O7 -0.00062 -0.00090 -0.00245
O8 0.00102 -0.00096 0.00025
O9 0.00002 0.00206 0.00105
O10 -0.00038 0.00103 -0.00109
O11 -0.00012 -0.00002 -0.00161
O12 -0.00018 -0.00021 0.00018
O13 0.00014 0.00007 0.00216
O14 -0.00056 -0.00134 0.00060
O15 -0.00009 0.00010 -0.00140
O16 -0.00312 0.00055 0.00184
Sn1 -0.00131 0.00067 0.00234
Sn2 -0.00013 -0.00072 0.00083
Sn3 -0.00056 -0.00059 0.00034
Sn4 0.00076 -0.00003 0.00076
Sn5 -0.00326 -0.00006 -0.00268
Sn6 -0.00007 -0.00256 0.00081
Sn7 -0.01930 0.01658 -0.01709
Sn8 -0.00107 0.00243 -0.00182
Sn9 -0.00259 -0.00132 0.00043
Sn10 0.05244 0.00350 0.00025
Sn11 -0.00091 0.00144 0.00100
Sn12 0.00274 -0.00099 0.00014
Sn13 -0.00030 0.00134 0.00020
Sn14 -0.00060 0.00060 0.00120
Sn15 0.00010 -0.00004 0.00172
Sn16 -0.02074 -0.01816 0.01201
Sn17 0.00371 0.00146 -0.00081
Sn18 0.00071 -0.00223 0.00045
Sn19 -0.00667 -0.00695 -0.00423
Sn20 -0.00097 0.00229 0.00519
Pb1 0.00056 0.00126 -0.00085
Pb2 -0.00444 -0.00106 0.00174
Pb3 0.00362 0.00254 0.00002
Pb4 0.00263 0.00156 0.00196

Sn10 moved by 0.00026 0.01500 -0.00010
C1 -0.00055 0.00138 0.00007
C2 -0.00273 0.00083 0.00498
C3 0.00244 0.00092 0.00063
C4 0.00052 -0.00264 -0.00179
O1 0.00091 0.00028 -0.00161
O2 0.00009 -0.00087 -0.00080
O3 0.00099 -0.00051 -0.00315
O4 -0.00110 -0.00029 -0.00143
O5 -0.00014 -0.00149 0.00020
O6 -0.00010 -0.00059 0.00000
O7 -0.00052 0.00000 -0.00134
O8 0.00061 -0.00046 0.00000
O9 0.00027 0.00250 0.00105
O10 -0.00038 0.00100 -0.00081
O11 0.00006 0.00049 -0.00114
O12 -0.00038 -0.00006 0.00024
O13 0.00015 0.00036 0.00300
O14 -0.00050 -0.00092 -0.00058
O15 -0.00035 0.00010 -0.00111
O16 -0.00111 0.00090 0.00079
Sn1 -0.00100 -0.00210 0.00145
Sn2 0.00016 -0.00076 0.00086
Sn3 -0.00139 -0.00029 0.00050
Sn4 0.00121 0.00032 0.00076
Sn5 0.00132 -0.00245 -0.00244
Sn6 -0.00178 -0.00027 -0.00022
Sn7 -0.01707 0.01809 -0.01905
Sn8 0.00334 0.00554 -0.00142
Sn9 -0.00236 0.00037 0.00197
Sn10 0.00026 -0.05135 0.00659
Sn11 -0.00173 0.00108 0.00101
Sn12 0.00113 0.00296 -0.00337
Sn13 0.00070 0.00109 0.00022
Sn14 -0.00054 0.00034 0.00106
Sn15 0.00031 -0.00024 0.00139
Sn16 0.00974 0.00701 -0.00576
Sn17 0.00552 0.00196 -0.00023
Sn18 0.00017 0.00040 0.00223
Sn19 0.00842 0.01530 0.00578
Sn20 -0.00566 0.00168 0.01204
Pb1 -0.00102 -0.00177 -0.00219
Pb2 -0.00575 -0.00346 0.00158
Pb3 0.00447 0.00476 -0.00100
Pb4 0.00335 0.00086 0.00098

Sn10 moved by -0.00026 -0.01500 0.00010
C1 -0.00034 0.00234 -0.00009
C2 -0.00261 0.00027 0.00491
C3 0.00131 0.00083 0.00050
C4 0.00073 -0.00183 -0.00172
O1 0.00077 0.00049 -0.00165
O2 0.00006 -0.00102 -0.00128
O3 0.00094 -0.00013 -0.00277
O4 -0.00065 0.00023 -0.00085
O5 -0.00105 -0.00106 -0.00016
O6 -0.00052 -0.00108 0.00021
O7 -0.00085 -0.00147 -0.00222
O8 -0.00004 -0.00125 0.00014
O9 0.00002 0.00179 0.00114
O10 -0.00021 0.00103 -0.00093
O11 -0.00017 -0.00014 -0.00187
O12 -0.00018 -0.00041 0.00044
O13 0.00037 -0.00029 0.00184
O14 -0.00039 -0.00164 0.00127
O15 0.00019 0.00017 -0.00177
O16 0.00003 0.00036 -0.00049
Sn1 0.00059 0.00052 -0.00103
Sn2 0.00010 -0.00038 0.00115
Sn3 -0.00046 -0.00071 0.00021
Sn4 0.00078 -0.00017 0.00043
Sn5 -0.00233 0.00012 0.00077
Sn6 -0.00110 -0.00390 0.00120
Sn7 0.01681 -0.02131 0.01619
Sn8 0.00213 0.00001 -0.00158
Sn9 -0.00199 -0.00264 0.00110
Sn10 0.00549 0.05562 -0.01108
Sn11 -0.00012 0.00034 -0.00001
Sn12 0.00150 -0.00163 0.00232
Sn13 0.00039 0.00091 0.00062
Sn14 -0.00051 0.00046 0.00104
Sn15 0.00054 0.00007 0.00142
Sn16 -0.01580 -0.01020 0.00618
Sn17 0.00420 0.00026 -0.00173
Sn18 0.00143 -0.00418 0.00004
Sn19 -0.01014 -0.01635 -0.00814
Sn20 0.00093 -0.00059 -0.00864
Pb1 -0.00091 0.00405 0.00132
Pb2 -0.00513 0.00006 0.00088
Pb3 0.00353 -0.00077 0.00051
Pb4 0.00266 0.00325 0.00216

Sn10 moved by 0.00061 0.00331 0.01462
C1 -0.00062 0.00174 0.00065
C2 -0.00262 0.00101 0.00472
C3 0.00140 0.00035 0.00037
C4 0.00040 -0.00258 0.00010
O1 0.00096 0.00005 -0.00151
O2 0.00037 -0.00096 -0.00114
O3 0.00097 -0.00061 -0.00298
O4 -0.00093 0.00079 -0.00069
O5 -0.00057 -0.00106 0.00015
O6 -0.00003 -0.00076 -0.00015
O7 -0.00165 -0.00101 -0.00189
O8 0.00163 -0.00065 -0.00024
O9 0.00000 0.00213 0.00091
O10 -0.00046 0.00142 -0.00133
O11 -0.00013 -0.00051 -0.00263
O12 0.00009 -0.00016 -0.00021
O13 0.00003 0.00032 0.00309
O14 -0.00049 -0.00131 0.00105
O15 0.00045 0.00007 -0.00187
O16 -0.00110 0.00069 0.00095
Sn1 -0.00308 0.00181 0.00206
Sn2 0.00063 0.00080 0.00076
Sn3 -0.00002 -0.00008 0.00114
Sn4 0.00096 0.00010 0.00083
Sn5 -0.00068 -0.00108 -0.00195
Sn6 -0.00070 -0.00034 0.00051
Sn7 0.01048 -0.01408 0.00810
Sn8 0.00359 0.00222 -0.00225
Sn9 -0.00168 -0.00076 0.00611
Sn10 -0.00313 -0.00112 -0.07203
Sn11 -0.00090 0.00089 0.00232
Sn12 0.00152 -0.00318 0.00111
Sn13 -0.00041 0.00002 0.00011
Sn14 -0.00076 0.00023 0.00115
Sn15 0.00088 -0.00010 0.00248
Sn16 -0.01316 -0.00766 0.00553
Sn17 0.00465 -0.00024 -0.00027
Sn18 -0.00065 -0.00051 0.00281
Sn19 0.01067 0.01384 0.00581
Sn20 -0.00472 0.00789 0.03572
Pb1 -0.00226 0.00186 -0.00223
Pb2 -0.00538 -0.00187 0.00307
Pb3 0.00385 0.00121 -0.00159
Pb4 0.00261 0.00115 0.00332

Sn10 moved by -0.00061 -0.00331 -0.01462
C1 -0.00028 0.00196 -0.00063
C2 -0.00274 0.00011 0.00519
C3 0.00237 0.00140 0.00077
C4 0.00082 -0.00198 -0.00348
O1 0.00073 0.00069 -0.00177
O2 -0.00022 -0.00093 -0.00095
O3 0.00096 -0.00004 -0.00297
O4 -0.00083 -0.00085 -0.00161
O5 -0.00062 -0.00148 -0.00012
O6 -0.00057 -0.00090 0.00033
O7 0.00028 -0.00047 -0.00168
O8 -0.00099 -0.00104 0.00036
O9 0.00030 0.00220 0.00126
O10 -0.00014 0.00060 -0.00043
O11 0.00003 0.00085 -0.00045
O12 -0.00064 -0.00032 0.00086
O13 0.00049 -0.00021 0.00171
O14 -0.00040 -0.00125 -0.00037
O15 -0.00060 0.00019 -0.00106
O16 0.00003 0.00060 -0.00064
Sn1 0.00254 -0.00333 -0.00157
Sn2 -0.00034 -0.00188 0.00128
Sn3 -0.00183 -0.00094 -0.00042
Sn4 0.00102 0.00004 0.00039
Sn5 -0.00031 -0.00133 0.00029
Sn6 -0.00216 -0.00392 0.00052
Sn7 -0.01018 0.01054 -0.01023
Sn8 0.00185 0.00339 -0.00077
Sn9 -0.00264 -0.00156 -0.00310
Sn10 0.00822 0.00622 0.06789
Sn11 -0.00096 0.00049 -0.00137
Sn12 0.00115 0.00437 -0.00222
Sn13 0.00148 0.00192 0.00069
Sn14 -0.00029 0.00059 0.00098
Sn15 -0.00003 -0.00004 0.00039
Sn16 0.00673 0.00437 -0.00460
Sn17 0.00509 0.00249 -0.00168
Sn18 0.00226 -0.00329 -0.00052
Sn19 -0.01213 -0.01462 -0.00765
Sn20 0.00014 -0.00733 -0.03432
Pb1 0.00031 0.00042 0.00139
Pb2 -0.00549 -0.00151 -0.00065
Pb3 0.00419 0.00281 0.00110
Pb4 0.00341 0.00298 -0.00017

Sn11 moved by 0.01500 0.00000 -0.00016
C1 -0.00048 0.00217 0.00030
C2 -0.00204 0.00017 0.00434
C3 0.00217 0.00105 0.00082
C4 0.00062 -0.00245 -0.00195
O1 0.00066 0.00065 -0.00170
O2 0.00026 -0.00121 -0.00115
O3 0.00099 0.00006 -0.00149
O4 -0.00088 0.00018 -0.00069
O5 -0.00081 -0.00139 0.00023
O6 -0.00024 -0.00110 -0.00008
O7 0.00024 -0.00020 -0.00217
O8 0.00054 -0.00078 -0.00022
O9 0.00017 0.00243 0.00121
O10 -0.00006 0.00069 -0.00081
O11 0.00000 0.00079 -0.00108
O12 -0.00035 -0.00013 0.00003
O13 0.00021 0.00008 0.00249
O14 -0.00072 -0.00130 0.00055
O15 0.00005 0.00014 -0.00127
O16 -0.00042 0.00095 -0.00004
Sn1 -0.00031 -0.00082 0.00025
Sn2 0.00011 -0.00050 0.00108
Sn3 0.00038 -0.00152 0.00154
Sn4 -0.00063 0.00097 -0.00151
Sn5 0.00015 -0.00067 -0.00075
Sn6 0.01994 -0.02102 -0.01362
Sn7 0.00207 -0.00343 0.00044
Sn8 0.01736 0.01993 0.00877
Sn9 0.00029 -0.00045 0.00264
Sn10 0.00245 0.00141 -0.00268
Sn11 -0.05339 0.01213 -0.00150
Sn12 0.00171 0.00045 -0.00069
Sn13 0.00010 0.00063 0.00072
Sn14 -0.00023 0.00026 0.00099
Sn15 0.00063 0.00054 0.00128
Sn16 -0.00310 -0.00048 -0.00004
Sn17 0.01251 -0.00940 0.00186
Sn18 -0.00140 -0.00258 0.00197
Sn19 0.00288 -0.00072 -0.00001
Sn20 -0.00231 0.00057 0.00198
Pb1 -0.00002 0.00076 -0.00025
Pb2 -0.00672 -0.00066 0.00059
Pb3 0.00436 0.00195 -0.00093
Pb4 0.00325 0.00183 0.00052

Sn11 moved by -0.01500 0.00000 0.00016
C1 -0.00041 0.00155 -0.00031
C2 -0.00330 0.00093 0.00554
C3 0.00158 0.00070 0.00030
C4 0.00061 -0.00205 -0.00153
O1 0.00102 0.00011 -0.00157
O2 -0.00011 -0.00068 -0.00093
O3 0.00093 -0.00069 -0.00442
O4 -0.00089 -0.00024 -0.00161
O5 -0.00038 -0.00117 -0.00018
O6 -0.00038 -0.00057 0.00030
O7 -0.00160 -0.00124 -0.00140
O8 0.00003 -0.00093 0.00036
O9 0.00012 0.00186 0.00099
O10 -0.00053 0.00134 -0.00094
O11 -0.00011 -0.00045 -0.00195
O12 -0.00022 -0.00035 0.00066
O13 0.00031 0.00000 0.00233
O14 -0.00017 -0.00126 0.00013
O15 -0.00019 0.00013 -0.00162
O16 -0.00066 0.00032 0.00035
Sn1 -0.00012 -0.00074 0.00018
Sn2 0.00016 -0.00062 0.00094
Sn3 -0.00221 0.00053 -0.00086
Sn4 0.00257 -0.00081 0.00270
Sn5 -0.00112 -0.00170 -0.00088
Sn6 -0.02368 0.01771 0.01536
Sn7 -0.00164 -0.00025 -0.00260
Sn8 -0.01162 -0.01375 -0.01146
Sn9 -0.00464 -0.00176 0.00034
Sn10 0.00244 0.00303 -0.00308
Sn11 0.05214 -0.01192 0.00135
Sn12 0.00097 0.00087 -0.00045
Sn13 0.00099 0.00135 0.00010
Sn14 -0.00082 0.00054 0.00111
Sn15 0.00022 -0.00071 0.00155
Sn16 -0.00341 -0.00286 0.00064
Sn17 -0.00276 0.01118 -0.00357
Sn18 0.00299 -0.00119 0.00034
Sn19 -0.00408 0.00027 -0.00191
Sn20 -0.00237 0.00044 0.00138
Pb1 -0.00195 0.00153 -0.00059
Pb2 -0.00413 -0.00272 0.00189
Pb3 0.00366 0.00204 0.00043
Pb4 0.00275 0.00223 0.00256

Sn11 moved by 0.00026 0.01500 -0.00010
C1 -0.00054 0.00204 0.00024
C2 -0.00211 0.00024 0.00443
C3 0.00210 0.00106 0.00078
C4 0.00048 -0.00218 -0.00181
O1 0.00065 0.00060 -0.00168
O2 -0.00026 -0.00074 -0.00160
O3 0.00069 0.00025 -0.00205
O4 -0.00100 -0.00004 -0.00148
O5 -0.00058 -0.00122 0.00039
O6 -0.00016 -0.00081 0.00011
O7 -0.00029 -0.00007 -0.00208
O8 0.00033 -0.00068 0.00019
O9 0.00035 0.00223 0.00122
O10 -0.00023 0.00072 -0.00083
O11 -0.00008 0.00052 -0.00132
O12 -0.00029 -0.00039 0.00010
O13 0.00024 0.00003 0.00245
O14 -0.00055 -0.00122 0.00029
O15 -0.00028 0.00001 -0.00218
O16 -0.00057 0.00077 0.00044
Sn1 -0.00027 -0.00095 0.00026
Sn2 0.00029 -0.00071 0.00110
Sn3 -0.00313 -0.00081 -0.00047
Sn4 0.00371 -0.00090 -0.00231
Sn5 0.00045 -0.00251 -0.00161
Sn6 -0.01734 0.00848 0.00697
Sn7 -0.00031 -0.00061 -0.00187
Sn8 0.01910 0.02855 0.01271
Sn9 -0.00342 -0.00217 0.00256
Sn10 0.00171 0.00258 -0.00275
Sn11 0.00958 -0.06548 -0.00501
Sn12 0.00107 0.00057 -0.00056
Sn13 0.00090 0.00111 0.00026
Sn14 -0.00067 0.00089 0.00192
Sn15 0.00163 0.00072 0.00224
Sn16 -0.00280 -0.00222 -0.00760
Sn17 -0.00925 0.02154 -0.00811
Sn18 0.00163 -0.00026 0.00079
Sn19 -0.00095 0.00263 -0.00119
Sn20 -0.00057 0.00294 0.00166
Pb1 -0.00044 0.00254 0.00010
Pb2 -0.00583 -0.00513 0.00289
Pb3 0.00435 0.00178 -0.00070
Pb4 0.00262 0.00629 0.00308

Sn11 moved by -0.00026 -0.01500 0.00010
C1 -0.00035 0.00165 -0.00028
C2 -0.00324 0.00088 0.00546
C3 0.00165 0.00072 0.00035
C4 0.00076 -0.00233 -0.00168
O1 0.00103 0.00014 -0.00158
O2 0.00040 -0.00112 -0.00048
O3 0.00123 -0.00089 -0.00388
O4 -0.00076 -0.00003 -0.00080
O5 -0.00061 -0.00134 -0.00034
O6 -0.00045 -0.00084 0.00010
O7 -0.00109 -0.00135 -0.00147
O8 0.00024 -0.00101 -0.00006
O9 -0.00005 0.00207 0.00099
O10 -0.00036 0.00130 -0.00091
O11 -0.00003 -0.00018 -0.00170
O12 -0.00028 -0.00008 0.00059
O13 0.00028 0.00005 0.00237
O14 -0.00033 -0.00136 0.00041
O15 0.00012 0.00026 -0.00071
O16 -0.00052 0.00052 -0.00013
Sn1 -0.00015 -0.00063 0.00017
Sn2 -0.00002 -0.00042 0.00092
Sn3 0.00123 -0.00022 0.00115
Sn4 -0.00164 0.00100 0.00347
Sn5 -0.00142 0.00011 -0.00004
Sn6 0.01401 -0.01255 -0.00567
Sn7 0.00076 -0.00311 -0.00036
Sn8 -0.01279 -0.02200 -0.01512
Sn9 -0.00093 -0.00008 0.00049
Sn10 0.00319 0.00185 -0.00303
Sn11 -0.01260 0.06633 0.00465
Sn12 0.00161 0.00074 -0.00059
Sn13 0.00020 0.00086 0.00055
Sn14 -0.00039 -0.00008 0.00017
Sn15 -0.00080 -0.00088 0.00057
Sn16 -0.00368 -0.00111 0.00825
Sn17 0.01972 -0.02012 0.00669
Sn18 0.00000 -0.00344 0.00153
Sn19 -0.00027 -0.00307 -0.00070
Sn20 -0.00420 -0.00190 0.00172
Pb1 -0.00153 -0.00024 -0.00097
Pb2 -0.00509 0.00177 -0.00040
Pb3 0.00369 0.00227 0.00020
Pb4 0.00344 -0.00217 0.00004

Sn11 moved by 0.00061 0.00331 0.01462
C1 -0.00035 -0.00004 -0.00121
C2 -0.00298 0.00173 0.00523
C3 0.00243 0.00181 0.00118
C4 0.00061 -0.00291 -0.00220
O1 0.00101 -0.00043 -0.00127
O2 0.00056 -0.00011 -0.00021
O3 0.00125 -0.00093 -0.00369
O4 -0.00085 -0.00025 -0.00065
O5 -0.00039 -0.00144 0.00020
O6 -0.00042 -0.00014 0.00059
O7 -0.00098 -0.00065 -0.00063
O8 0.00048 0.00026 -0.00080
O9 0.00002 0.00256 0.00127
O10 -0.00044 0.00021 -0.00070
O11 -0.00008 0.00103 -0.00074
O12 -0.00021 -0.00001 0.00170
O13 0.00017 0.00026 0.00254
O14 -0.00058 -0.00138 0.00028
O15 -0.00042 0.00012 -0.00174
O16 0.00019 0.00115 0.00021
Sn1 -0.00041 -0.00122 0.00058
Sn2 0.00048 -0.00097 0.00083
Sn3 0.00134 -0.00200 -0.00019
Sn4 -0.00144 -0.00079 0.00319
Sn5 -0.00040 -0.00179 0.00277
Sn6 -0.01915 0.00773 0.00906
Sn7 0.00118 0.00008 -0.00035
Sn8 0.01533 0.02236 0.00883
Sn9 -0.00152 -0.00188 0.00146
Sn10 0.00182 0.00279 -0.00110
Sn11 -0.00240 -0.01874 -0.05712
Sn12 0.00099 0.00085 -0.00005
Sn13 -0.00023 -0.00039 0.00060
Sn14 -0.00095 0.00090 0.00098
Sn15 0.00106 0.00086 0.00096
Sn16 -0.00291 -0.00475 0.02715
Sn17 0.00992 -0.00528 -0.00230
Sn18 0.00177 -0.00197 0.00163
Sn19 -0.00064 0.00170 -0.00186
Sn20 -0.00399 -0.00145 0.00260
Pb1 -0.00015 0.00177 0.00248
Pb2 -0.00533 -0.00315 0.00025
Pb3 0.00418 0.00200 0.00098
Pb4 0.00241 0.00246 -0.00080

Sn11 moved by -0.00061 -0.00331 -0.01462
C1 -0.00054 0.00380 0.00122
C2 -0.00233 -0.00063 0.00461
C3 0.00129 -0.00006 -0.00008
C4 0.00063 -0.00158 -0.00132
O1 0.00067 0.00119 -0.00199
O2 -0.00042 -0.00183 -0.00186
O3 0.00068 0.00031 -0.00218
O4 -0.00090 0.00020 -0.00165
O5 -0.00081 -0.00112 -0.00012
O6 -0.00020 -0.00155 -0.00037
O7 -0.00038 -0.00084 -0.00294
O8 0.00010 -0.00198 0.00095
O9 0.00028 0.00174 0.00095
O10 -0.00015 0.00181 -0.00103
O11 -0.00003 -0.00068 -0.00226
O12 -0.00035 -0.00047 -0.00103
O13 0.00035 -0.00019 0.00229
O14 -0.00030 -0.00121 0.00044
O15 0.00026 0.00014 -0.00114
O16 -0.00129 0.00013 0.00010
Sn1 -0.00002 -0.00034 -0.00018
Sn2 -0.00021 -0.00016 0.00116
Sn3 -0.00324 0.00102 0.00089
Sn4 0.00346 0.00101 -0.00208
Sn5 -0.00058 -0.00059 -0.00442
Sn6 0.01591 -0.01176 -0.00813
Sn7 -0.00075 -0.00377 -0.00191
Sn8 -0.00951 -0.01624 -0.01183
Sn9 -0.00282 -0.00041 0.00159
Sn10 0.00308 0.00166 -0.00468
Sn11 0.00059 0.01956 0.05701
Sn12 0.00170 0.00047 -0.00113
Sn13 0.00133 0.00238 0.00021
Sn14 -0.00010 -0.00012 0.00110
Sn15 -0.00022 -0.00106 0.00186
Sn16 -0.00359 0.00107 -0.02500
Sn17 -0.00024 0.00764 0.00010
Sn18 -0.00020 -0.00180 0.00066
Sn19 -0.00054 -0.00214 -0.00004
Sn20 -0.00075 0.00245 0.00074
Pb1 -0.00179 0.00047 -0.00328
Pb2 -0.00555 -0.00024 0.00221
Pb3 0.00384 0.00203 -0.00144
Pb4 0.00363 0.00165 0.00396

Sn12 moved by 0.01500 0.00000 -0.00016
C1 -0.00064 -0.00144 -0.00333
C2 0.02194 0.03044 -0.04249
C3 0.00219 -0.00605 0.00441
C4 0.00437 0.02768 -0.00459
O1 -0.00072 -0.01704 0.01020
O2 -0.00099 0.00069 0.00183
O3 -0.00939 0.00411 0.01675
O4 0.00080 0.00055 -0.00094
O5 0.00814 -0.00423 0.01363
O6 -0.00041 0.00057 0.00274
O7 -0.00508 -0.00031 -0.00254
O8 -0.00364 0.00263 0.00050
O9 -0.00069 -0.00986 -0.00397
O10 0.00027 0.00251 0.00043
O11 -0.00133 -0.01246 -0.01095
O12 -0.00092 0.00070 0.00368
O13 -0.00208 -0.00959 0.00941
O14 0.01063 0.00493 -0.01378
O15 -0.00365 -0.00112 -0.00019
O16 0.06022 -0.05325 -0.00438
Sn1 -0.00151 -0.01428 -0.00057
Sn2 0.00711 0.00248 0.00030
Sn3 0.00040 -0.00438 0.01159
Sn4 0.00312 -0.00171 -0.00854
Sn5 0.00054 -0.00117 0.00037
Sn6 -0.00060 -0.00178 0.00118
Sn7 -0.00058 -0.00244 -0.00018
Sn8 0.00200 0.00312 -0.00208
Sn9 -0.00230 -0.00148 0.00230
Sn10 0.00104 0.00206 -0.00258
Sn11 -0.00056 0.00042 0.00018
Sn12 -0.12697 0.06974 0.01839
Sn13 0.03533 -0.01590 0.00169
Sn14 0.00018 0.00276 -0.00526
Sn15 0.00266 0.00292 0.00197
Sn16 -0.00246 -0.00214 0.00048
Sn17 0.00441 0.00115 -0.00096
Sn18 0.00095 -0.00224 0.00069
Sn19 -0.00121 0.00005 -0.00028
Sn20 -0.00192 -0.00024 0.00205
Pb1 -0.00050 0.00233 0.00247
Pb2 -0.00606 -0.00128 0.00114
Pb3 0.00404 0.00043 -0.00190
Pb4 0.00387 0.00212 0.00108

Sn12 moved by -0.01500 0.00000 0.00016
C1 -0.00023 0.00521 0.00331
C2 -0.02775 -0.02977 0.05271
C3 0.00111 0.00808 -0.00344
C4 -0.00311 -0.03232 0.00117
O1 0.00244 0.01795 -0.01358
O2 0.00112 -0.00263 -0.00393
O3 0.01139 -0.00469 -0.02277
O4 -0.00238 -0.00059 -0.00125
O5 -0.01205 0.00049 -0.01349
O6 -0.00023 -0.00225 -0.00251
O7 0.00375 -0.00115 -0.00099
O8 0.00411 -0.00441 -0.00036
O9 0.00124 0.01439 0.00641
O10 -0.00080 -0.00069 -0.00213
O11 0.00120 0.01286 0.00798
O12 0.00037 -0.00120 -0.00300
O13 0.00264 0.00972 -0.00466
O14 -0.01128 -0.00763 0.01466
O15 0.00351 0.00139 -0.00273
O16 -0.06376 0.05869 0.00450
Sn1 0.00112 0.01266 0.00099
Sn2 -0.00689 -0.00361 0.00175
Sn3 -0.00232 0.00333 -0.01099
Sn4 -0.00111 0.00186 0.00980
Sn5 -0.00149 -0.00125 -0.00202
Sn6 -0.00225 -0.00248 -0.00017
Sn7 0.00101 -0.00126 -0.00206
Sn8 0.00344 0.00252 -0.00094
Sn9 -0.00204 -0.00081 0.00077
Sn10 0.00381 0.00232 -0.00310
Sn11 -0.00130 0.00097 0.00082
Sn12 0.13535 -0.07154 -0.02009
Sn13 -0.03460 0.01832 -0.00096
Sn14 -0.00120 -0.00196 0.00740
Sn15 -0.00186 -0.00305 0.00080
Sn16 -0.00403 -0.00122 0.00024
Sn17 0.00535 0.00110 -0.00099
Sn18 0.00065 -0.00155 0.00158
Sn19 0.00003 -0.00049 -0.00160
Sn20 -0.00284 0.00124 0.00131
Pb1 -0.00144 -0.00008 -0.00332
Pb2 -0.00483 -0.00211 0.00131
Pb3 0.00397 0.00365 0.00148
Pb4 0.00217 0.00198 0.00204

Sn12 moved by 0.00026 0.01500 -0.00010
C1 -0.00164 0.00466 0.00452
C2 0.01705 0.02227 -0.02424
C3 -0.02833 0.03421 -0.02023
C4 0.00573 0.02163 0.01080
O1 -0.00151 -0.01348 0.00300
O2 0.00208 -0.00101 -0.00534
O3 -0.00456 0.00356 0.01233
O4 0.01235 0.00122 0.01034
O5 -0.01018 -0.00149 0.00930
O6 0.00155 -0.00435 -0.00314
O7 -0.00225 0.00110 -0.00196
O8 0.00788 -0.00415 -0.00088
O9 -0.00354 0.00654 -0.00045
O10 0.00414 -0.01579 0.00352
O11 0.00008 -0.00802 -0.01188
O12 0.00049 -0.00259 -0.00243
O13 -0.00431 -0.00884 0.00409
O14 0.01276 -0.01068 0.01114
O15 -0.00127 -0.00252 -0.00268
O16 -0.05620 0.08578 0.00618
Sn1 -0.00727 0.02825 0.00128
Sn2 0.00254 0.00877 0.00166
Sn3 -0.00223 -0.01372 0.00427
Sn4 0.00219 -0.00636 -0.00406
Sn5 -0.00070 -0.00200 -0.00070
Sn6 -0.00161 -0.00233 0.00055
Sn7 0.00024 -0.00142 -0.00142
Sn8 0.00289 0.00287 -0.00151
Sn9 -0.00190 -0.00072 0.00114
Sn10 0.00401 0.00449 -0.00735
Sn11 -0.00113 0.00061 0.00071
Sn12 0.07255 -0.13575 -0.00239
Sn13 -0.01941 -0.01082 0.00090
Sn14 0.00107 0.00804 -0.00292
Sn15 -0.00137 0.00847 -0.00116
Sn16 -0.00324 -0.00146 0.00095
Sn17 0.00504 0.00108 -0.00064
Sn18 0.00102 -0.00187 0.00147
Sn19 -0.00056 -0.00103 -0.00109
Sn20 -0.00270 0.00022 0.00177
Pb1 -0.00068 0.00245 0.00105
Pb2 -0.00537 -0.00153 0.00165
Pb3 0.00339 0.00399 0.00238
Pb4 0.00292 0.00173 0.00143

Sn12 moved by -0.00026 -0.01500 0.00010
C1 0.00074 -0.00095 -0.00451
C2 -0.02259 -0.02108 0.03407
C3 0.03208 -0.03256 0.02159
C4 -0.00440 -0.02630 -0.01391
O1 0.00324 0.01416 -0.00625
O2 -0.00190 -0.00087 0.00324
O3 0.00649 -0.00420 -0.01824
O4 -0.01414 -0.00129 -0.01264
O5 0.00859 -0.00131 -0.00917
O6 -0.00215 0.00267 0.00334
O7 0.00090 -0.00255 -0.00158
O8 -0.00735 0.00255 0.00102
O9 0.00407 -0.00175 0.00305
O10 -0.00471 0.01778 -0.00531
O11 -0.00019 0.00849 0.00889
O12 -0.00105 0.00211 0.00311
O13 0.00478 0.00894 0.00061
O14 -0.01363 0.00782 -0.00999
O15 0.00112 0.00279 -0.00023
O16 0.04979 -0.07890 -0.00615
Sn1 0.00664 -0.02959 -0.00089
Sn2 -0.00224 -0.00988 0.00035
Sn3 0.00036 0.01273 -0.00364
Sn4 -0.00020 0.00650 0.00523
Sn5 -0.00022 -0.00040 -0.00097
Sn6 -0.00125 -0.00193 0.00046
Sn7 0.00019 -0.00228 -0.00083
Sn8 0.00254 0.00275 -0.00150
Sn9 -0.00243 -0.00156 0.00191
Sn10 0.00086 -0.00002 0.00156
Sn11 -0.00073 0.00079 0.00028
Sn12 -0.06408 0.13139 0.00028
Sn13 0.02045 0.01273 -0.00007
Sn14 -0.00213 -0.00722 0.00504
Sn15 0.00221 -0.00865 0.00400
Sn16 -0.00325 -0.00191 -0.00023
Sn17 0.00471 0.00117 -0.00131
Sn18 0.00058 -0.00192 0.00081
Sn19 -0.00063 0.00062 -0.00080
Sn20 -0.00206 0.00080 0.00158
Pb1 -0.00126 -0.00019 -0.00191
Pb2 -0.00551 -0.00187 0.00082
Pb3 0.00464 0.00003 -0.00289
Pb4 0.00311 0.00237 0.00170

Sn12 moved by 0.00061 0.00331 0.01462
C1 -0.00054 0.00897 0.00470
C2 -0.00849 0.00464 -0.01303
C3 0.02708 -0.02631 0.01932
C4 0.00608 0.04159 -0.00087
O1 0.00160 -0.00339 0.00148
O2 0.00280 -0.00463 -0.00276
O3 -0.00036 0.00127 0.00587
O4 -0.01043 0.00027 -0.01282
O5 -0.00301 -0.00556 0.01627
O6 0.00077 -0.00237 0.00068
O7 -0.00402 -0.00174 -0.00596
O8 -0.00044 0.00227 0.00042
O9 -0.00359 -0.00555 0.01195
O10 -0.00559 0.01734 -0.00647
O11 -0.00089 -0.01404 -0.01539
O12 -0.00019 -0.00233 -0.00437
O13 -0.00383 -0.01416 0.01344
O14 -0.01870 0.00233 0.01526
O15 -0.00151 -0.00082 -0.00089
O16 -0.01350 0.02373 0.01377
Sn1 -0.00379 0.00088 -0.00282
Sn2 0.00492 0.00333 -0.00366
Sn3 0.00420 -0.00029 0.02545
Sn4 -0.00164 -0.00225 0.00635
Sn5 0.00042 -0.00171 -0.00028
Sn6 -0.00162 -0.00185 -0.00009
Sn7 0.00085 -0.00135 -0.00213
Sn8 0.00326 0.00266 -0.00196
Sn9 -0.00225 -0.00096 0.00165
Sn10 0.00206 -0.00004 -0.00150
Sn11 -0.00107 0.00069 0.00106
Sn12 0.02928 -0.02810 -0.07923
Sn13 0.00048 -0.00231 -0.00476
Sn14 -0.00222 0.00072 0.00240
Sn15 0.00490 0.00133 0.01056
Sn16 -0.00381 -0.00175 -0.00082
Sn17 0.00513 0.00091 -0.00152
Sn18 0.00047 -0.00164 0.00113
Sn19 0.00025 -0.00036 -0.00063
Sn20 -0.00300 0.00121 0.00059
Pb1 -0.00077 0.00173 -0.00110
Pb2 -0.00530 -0.00077 0.00373
Pb3 0.00330 0.00488 0.00098
Pb4 0.00274 0.00355 0.00595

Sn12 moved by -0.00061 -0.00331 -0.01462
C1 -0.00031 -0.00512 -0.00474
C2 0.00337 -0.00326 0.02222
C3 -0.02353 0.02801 -0.01801
C4 -0.00473 -0.04561 -0.00257
O1 0.00008 0.00392 -0.00459
O2 -0.00261 0.00265 0.00069
O3 0.00221 -0.00179 -0.01148
O4 0.00874 -0.00026 0.01055
O5 0.00140 0.00279 -0.01596
O6 -0.00140 0.00067 -0.00039
O7 0.00259 0.00029 0.00241
O8 0.00093 -0.00385 -0.00027
O9 0.00455 0.01060 -0.00841
O10 0.00502 -0.01532 0.00469
O11 0.00075 0.01435 0.01235
O12 -0.00038 0.00181 0.00507
O13 0.00431 0.01408 -0.00847
O14 0.01759 -0.00590 -0.01289
O15 0.00133 0.00107 -0.00197
O16 0.01246 -0.02258 -0.01371
Sn1 0.00333 -0.00270 0.00320
Sn2 -0.00459 -0.00441 0.00564
Sn3 -0.00595 -0.00074 -0.02454
Sn4 0.00360 0.00232 -0.00522
Sn5 -0.00137 -0.00068 -0.00139
Sn6 -0.00123 -0.00242 0.00109
Sn7 -0.00044 -0.00236 -0.00011
Sn8 0.00216 0.00297 -0.00107
Sn9 -0.00210 -0.00133 0.00139
Sn10 0.00278 0.00448 -0.00420
Sn11 -0.00079 0.00071 -0.00010
Sn12 -0.02705 0.02988 0.07476
Sn13 0.00094 0.00417 0.00562
Sn14 0.00117 0.00015 -0.00040
Sn15 -0.00403 -0.00145 -0.00777
Sn16 -0.00265 -0.00163 0.00153
Sn17 0.00461 0.00135 -0.00042
Sn18 0.00113 -0.00216 0.00113
Sn19 -0.00148 -0.00005 -0.00123
Sn20 -0.00173 -0.00019 0.00277
Pb1 -0.00117 0.00054 0.00030
Pb2 -0.00558 -0.00265 -0.00131
Pb3 0.00475 -0.00089 -0.00141
Pb4 0.00330 0.00056 -0.00285

Sn13 moved by 0.01500 0.00000 -0.00016
C1 -0.00047 0.00995 0.00725
C2 -0.01022 -0.00520 0.01880
C3 0.00585 -0.00094 0.00269
C4 0.00698 0.00211 -0.01066
O1 0.00206 0.00364 -0.00652
O2 0.00212 -0.00183 -0.00669
O3 0.00668 -0.00353 -0.00729
O4 -0.00254 -0.00093 -0.00270
O5 0.01429 -0.00302 -0.00322
O6 0.00076 -0.00485 -0.00274
O7 0.00089 -0.00116 -0.00213
O8 0.02448 0.01730 -0.00111
O9 -0.00489 -0.00143 -0.00130
O10 -0.00135 0.00213 -0.00179
O11 -0.00006 -0.00027 0.00110
O12 0.00084 -0.00327 -0.00505
O13 -0.00496 -0.00010 0.00590
O14 -0.00251 0.00039 -0.00292
O15 0.00169 0.00081 -0.00125
O16 0.07817 0.01303 0.00492
Sn1 0.00964 0.04291 -0.00064
Sn2 -0.00083 -0.00862 -0.00008
Sn3 -0.00018 0.00047 0.00095
Sn4 -0.00199 -0.00252 0.00532
Sn5 -0.00060 0.00069 -0.01062
Sn6 -0.00145 -0.00202 0.00090
Sn7 -0.00037 -0.00212 -0.00146
Sn8 0.00321 0.00262 -0.00137
Sn9 -0.00193 -0.00099 0.00114
Sn10 0.00328 0.00236 -0.00392
Sn11 -0.00139 0.00105 -0.00039
Sn12 0.03658 -0.02004 0.00242
Sn13 -0.16130 -0.03667 0.01293
Sn14 -0.00239 0.00206 0.00333
Sn15 0.00063 -0.00119 0.00258
Sn16 -0.00252 -0.00251 0.00151
Sn17 0.00547 0.00051 -0.00018
Sn18 0.00103 -0.00118 0.00190
Sn19 -0.00059 -0.00053 -0.00258
Sn20 -0.00284 -0.00010 0.00186
Pb1 -0.00133 0.00091 -0.00157
Pb2 -0.00425 -0.00196 0.00129
Pb3 0.00395 0.00176 -0.00157
Pb4 0.00233 0.00226 0.00289

Sn13 moved by -0.01500 0.00000 0.00016
C1 -0.00044 -0.00622 -0.00722
C2 0.00485 0.00634 -0.00888
C3 -0.00207 0.00265 -0.00154
C4 -0.00581 -0.00653 0.00740
O1 -0.00038 -0.00288 0.00323
O2 -0.00188 -0.00006 0.00458
O3 -0.00478 0.00290 0.00135
O4 0.00077 0.00088 0.00040
O5 -0.01515 0.00015 0.00327
O6 -0.00133 0.00313 0.00294
O7 -0.00228 -0.00030 -0.00145
O8 -0.02408 -0.01924 0.00127
O9 0.00518 0.00573 0.00345
O10 0.00075 -0.00008 0.00003
O11 -0.00006 0.00056 -0.00425
O12 -0.00141 0.00278 0.00571
O13 0.00553 0.00010 -0.00113
O14 0.00162 -0.00292 0.00358
O15 -0.00187 -0.00054 -0.00161
O16 -0.07022 -0.01028 -0.00466
Sn1 -0.01002 -0.04377 0.00103
Sn2 0.00130 0.00753 0.00202
Sn3 -0.00166 -0.00151 -0.00016
Sn4 0.00396 0.00264 -0.00411
Sn5 -0.00047 -0.00302 0.00917
Sn6 -0.00139 -0.00224 0.00013
Sn7 0.00078 -0.00159 -0.00078
Sn8 0.00222 0.00300 -0.00166
Sn9 -0.00241 -0.00131 0.00191
Sn10 0.00160 0.00209 -0.00186
Sn11 -0.00047 0.00034 0.00135
Sn12 -0.03338 0.02100 -0.00359
Sn13 0.15247 0.03735 -0.01229
Sn14 0.00131 -0.00124 -0.00121
Sn15 0.00025 0.00106 0.00028
Sn16 -0.00393 -0.00088 -0.00078
Sn17 0.00428 0.00176 -0.00180
Sn18 0.00057 -0.00262 0.00037
Sn19 -0.00059 0.00009 0.00070
Sn20 -0.00190 0.00111 0.00150
Pb1 -0.00062 0.00135 0.00072
Pb2 -0.00664 -0.00144 0.00116
Pb3 0.00408 0.00227 0.00109
Pb4 0.00370 0.00185 0.00025

Sn13 moved by 0.00026 0.01500 -0.00010
C1 -0.00095 -0.00361 0.00949
C2 0.00363 0.04258 -0.02451
C3 0.00057 0.00733 0.00009
C4 -0.00318 -0.01349 0.00859
O1 -0.00290 -0.02466 0.00425
O2 0.00041 0.00632 -0.00419
O3 0.00039 -0.00470 0.01148
O4 -0.00082 -0.00169 -0.00044
O5 0.00582 -0.01440 0.01326
O6 -0.00107 0.00009 -0.00791
O7 -0.00184 0.00092 -0.00109
O8 0.00947 0.06279 0.00107
O9 0.00043 0.00897 0.00054
O10 0.00085 -0.00287 -0.00206
O11 0.00030 0.00109 -0.00552
O12 0.00083 -0.00028 -0.00288
O13 0.00250 0.00645 -0.00391
O14 0.00315 -0.00381 0.00247
O15 -0.00107 -0.00383 -0.01054
O16 0.01074 0.03061 -0.00056
Sn1 0.04592 0.01907 -0.00008
Sn2 -0.01768 0.02700 0.01349
Sn3 0.00013 -0.00229 0.00095
Sn4 -0.00128 -0.00545 -0.00771
Sn5 0.00008 0.00002 -0.00139
Sn6 -0.00128 -0.00250 0.00108
Sn7 0.00002 -0.00206 -0.00134
Sn8 0.00299 0.00232 -0.00113
Sn9 -0.00213 -0.00084 0.00098
Sn10 0.00208 0.00232 -0.00388
Sn11 -0.00132 0.00083 -0.00096
Sn12 -0.01508 -0.01102 -0.00052
Sn13 -0.03988 -0.13772 0.00317
Sn14 0.00093 0.00955 0.00022
Sn15 -0.00108 0.00190 0.00498
Sn16 -0.00311 -0.00170 -0.00180
Sn17 0.00446 0.00163 0.00046
Sn18 0.00072 -0.00125 0.00237
Sn19 -0.00052 -0.00038 -0.00034
Sn20 -0.00211 0.00089 0.00164
Pb1 -0.00040 0.00337 -0.00012
Pb2 -0.00496 -0.00176 0.00165
Pb3 0.00342 0.00265 -0.00136
Pb4 0.00277 0.00163 0.00196

Sn13 moved by -0.00026 -0.01500 0.00010
C1 0.00003 0.00710 -0.00943
C2 -0.00898 -0.04222 0.03492
C3 0.00319 -0.00559 0.00106
C4 0.00441 0.00889 -0.01206
O1 0.00460 0.02568 -0.00763
O2 -0.00023 -0.00813 0.00218
O3 0.00155 0.00406 -0.01769
O4 -0.00094 0.00161 -0.00189
O5 -0.00701 0.01161 -0.01336
O6 0.00042 -0.00169 0.00804
O7 0.00049 -0.00241 -0.00248
O8 -0.00813 -0.05621 -0.00089
O9 -0.00011 -0.00463 0.00165
O10 -0.00145 0.00489 0.00029
O11 -0.00041 -0.00073 0.00250
O12 -0.00139 -0.00013 0.00356
O13 -0.00200 -0.00624 0.00870
O14 -0.00409 0.00124 -0.00178
O15 0.00095 0.00408 0.00753
O16 -0.01196 -0.02940 0.00084
Sn1 -0.04552 -0.02043 0.00045
Sn2 0.01770 -0.02771 -0.01138
Sn3 -0.00199 0.00131 -0.00024
Sn4 0.00329 0.00572 0.00905
Sn5 -0.00100 -0.00237 -0.00011
Sn6 -0.00157 -0.00176 -0.00006
Sn7 0.00041 -0.00165 -0.00090
Sn8 0.00245 0.00331 -0.00189
Sn9 -0.00221 -0.00146 0.00208
Sn10 0.00278 0.00213 -0.00189
Sn11 -0.00055 0.00057 0.00194
Sn12 0.01794 0.01265 -0.00067
Sn13 0.03952 0.13121 -0.00264
Sn14 -0.00196 -0.00880 0.00202
Sn15 0.00190 -0.00208 -0.00208
Sn16 -0.00337 -0.00167 0.00253
Sn17 0.00530 0.00061 -0.00241
Sn18 0.00086 -0.00256 -0.00011
Sn19 -0.00067 -0.00004 -0.00157
Sn20 -0.00265 0.00012 0.00171
Pb1 -0.00154 -0.00113 -0.00077
Pb2 -0.00591 -0.00164 0.00081
Pb3 0.00461 0.00138 0.00086
Pb4 0.00325 0.00248 0.00119

Sn13 moved by 0.00061 0.00331 0.01462
C1 0.00323 0.02766 0.01381
C2 0.00538 -0.00254 -0.00865
C3 0.00246 0.00108 0.00130
C4 -0.00291 -0.00306 0.00378
O1 -0.00120 -0.00061 0.00061
O2 -0.00584 -0.00668 -0.01316
O3 -0.00117 0.00251 0.00024
O4 -0.00087 -0.00056 -0.00258
O5 -0.00236 -0.00180 0.00969
O6 -0.00234 -0.00798 0.00030
O7 0.00141 -0.00128 -0.00683
O8 0.00193 0.01321 0.01093
O9 0.00054 0.00387 0.00031
O10 -0.00077 0.00082 -0.00217
O11 -0.00029 -0.00078 -0.00492
O12 0.00229 -0.00817 -0.00987
O13 0.00230 0.00012 0.00122
O14 -0.00096 -0.00125 0.00062
O15 0.00129 -0.00210 -0.00398
O16 0.00201 0.00559 0.01016
Sn1 0.01161 0.00611 -0.00922
Sn2 -0.00393 0.00821 0.00093
Sn3 -0.00180 -0.00177 0.00448
Sn4 -0.00008 -0.00868 0.01417
Sn5 -0.00588 0.00114 0.03121
Sn6 -0.00067 -0.00132 0.00105
Sn7 -0.00043 -0.00204 -0.00115
Sn8 0.00212 0.00184 -0.00225
Sn9 -0.00268 -0.00149 0.00165
Sn10 0.00262 0.00205 -0.00339
Sn11 -0.00073 0.00060 0.00034
Sn12 0.00017 -0.00225 -0.00582
Sn13 -0.00199 -0.02758 -0.04761
Sn14 -0.00061 0.00473 0.00332
Sn15 -0.00033 0.00151 0.00699
Sn16 -0.00252 -0.00193 -0.00048
Sn17 0.00432 -0.00028 0.00074
Sn18 0.00126 -0.00287 -0.00005
Sn19 -0.00125 -0.00026 -0.00137
Sn20 -0.00247 0.00008 0.00070
Pb1 -0.00121 0.00212 -0.00189
Pb2 -0.00542 -0.00177 0.00260
Pb3 0.00398 0.00234 -0.00205
Pb4 0.00176 0.00347 0.00624

Sn13 moved by -0.00061 -0.00331 -0.01462
C1 -0.00397 -0.02334 -0.01360
C2 -0.01072 0.00372 0.01841
C3 0.00126 0.00069 -0.00019
C4 0.00411 -0.00142 -0.00736
O1 0.00288 0.00137 -0.00383
O2 0.00591 0.00467 0.01092
O3 0.00313 -0.00317 -0.00602
O4 -0.00088 0.00050 0.00030
O5 0.00107 -0.00074 -0.00968
O6 0.00165 0.00615 0.00001
O7 -0.00273 -0.00017 0.00322
O8 -0.00142 -0.01504 -0.01103
O9 -0.00026 0.00043 0.00193
O10 0.00017 0.00120 0.00044
O11 0.00018 0.00114 0.00195
O12 -0.00283 0.00752 0.01043
O13 -0.00179 -0.00005 0.00365
O14 0.00008 -0.00133 0.00010
O15 -0.00141 0.00234 0.00112
O16 -0.00361 -0.00444 -0.00999
Sn1 -0.01216 -0.00787 0.00949
Sn2 0.00422 -0.00936 0.00098
Sn3 -0.00008 0.00075 -0.00381
Sn4 0.00204 0.00861 -0.01279
Sn5 0.00531 -0.00353 -0.03488
Sn6 -0.00218 -0.00295 -0.00004
Sn7 0.00086 -0.00166 -0.00111
Sn8 0.00333 0.00380 -0.00077
Sn9 -0.00166 -0.00080 0.00140
Sn10 0.00225 0.00240 -0.00237
Sn11 -0.00114 0.00081 0.00061
Sn12 0.00240 0.00365 0.00463
Sn13 0.00356 0.02984 0.05083
Sn14 -0.00047 -0.00384 -0.00125
Sn15 0.00117 -0.00166 -0.00416
Sn16 -0.00396 -0.00144 0.00121
Sn17 0.00545 0.00252 -0.00269
Sn18 0.00032 -0.00092 0.00233
Sn19 0.00007 -0.00017 -0.00055
Sn20 -0.00229 0.00094 0.00267
Pb1 -0.00073 0.00012 0.00106
Pb2 -0.00545 -0.00163 -0.00014
Pb3 0.00405 0.00170 0.00159
Pb4 0.00426 0.00064 -0.00307

Sn14 moved by 0.01500 0.00000 -0.00016
C1 -0.01589 -0.01390 0.01758
C2 -0.00847 0.00463 0.01011
C3 0.01580 0.02022 0.00319
C4 0.00299 0.00195 -0.00255
O1 0.01325 -0.00199 -0.00149
O2 0.00215 0.00959 -0.00277
O3 0.00621 0.00079 -0.00330
O4 -0.00952 -0.00508 -0.00615
O5 -0.00112 -0.00132 -0.00165
O6 0.01733 -0.01074 -0.01201
O7 0.00087 -0.00125 -0.00173
O8 0.00694 -0.00503 -0.00197
O9 -0.00031 -0.00149 0.00117
O10 -0.01464 -0.00389 -0.00552
O11 -0.00517 -0.00393 -0.00219
O12 0.00997 0.00167 -0.00718
O13 -0.00380 -0.00336 0.00282
O14 -0.00236 -0.00641 0.00260
O15 0.06864 0.03092 0.03192
O16 0.00031 0.00169 0.00108
Sn1 -0.00220 -0.00290 -0.01070
Sn2 0.00852 0.00441 0.02954
Sn3 0.00002 0.00150 0.00003
Sn4 -0.00388 -0.00198 -0.00066
Sn5 -0.00048 -0.00119 -0.00098
Sn6 -0.00157 -0.00213 0.00028
Sn7 0.00009 -0.00156 -0.00106
Sn8 0.00286 0.00285 -0.00165
Sn9 -0.00126 -0.00123 0.00222
Sn10 0.00250 0.00221 -0.00313
Sn11 -0.00064 0.00054 0.00009
Sn12 0.00204 0.00230 -0.00277
Sn13 -0.00132 0.00246 0.00008
Sn14 -0.13112 -0.01816 -0.02478
Sn15 0.04391 -0.00159 -0.01330
Sn16 -0.00298 -0.00171 0.00042
Sn17 0.00487 0.00091 -0.00071
Sn18 0.00090 -0.00217 0.00102
Sn19 -0.00080 -0.00021 -0.00103
Sn20 -0.00254 0.00065 0.00137
Pb1 -0.00131 0.00098 -0.00007
Pb2 -0.00532 -0.00179 0.00165
Pb3 0.00427 0.00180 0.00047
Pb4 0.00223 0.00292 0.00169

Sn14 moved by -0.01500 0.00000 0.00016
C1 0.01498 0.01806 -0.01749
C2 0.00312 -0.00389 -0.00007
C3 -0.01190 -0.01773 -0.00213
C4 -0.00177 -0.00648 -0.00103
O1 -0.01164 0.00273 -0.00141
O2 -0.00207 -0.01168 0.00063
O3 -0.00435 -0.00129 -0.00263
O4 0.00769 0.00477 0.00373
O5 0.00001 -0.00110 0.00162
O6 -0.01785 0.00858 0.01192
O7 -0.00229 -0.00023 -0.00182
O8 -0.00643 0.00336 0.00211
O9 0.00062 0.00580 0.00106
O10 0.01387 0.00563 0.00364
O11 0.00505 0.00431 -0.00077
O12 -0.01049 -0.00223 0.00790
O13 0.00430 0.00342 0.00203
O14 0.00159 0.00360 -0.00177
O15 -0.07650 -0.03374 -0.03806
O16 -0.00138 -0.00044 -0.00080
Sn1 0.00172 0.00135 0.01125
Sn2 -0.00826 -0.00561 -0.02776
Sn3 -0.00185 -0.00240 0.00073
Sn4 0.00589 0.00207 0.00177
Sn5 -0.00046 -0.00120 -0.00070
Sn6 -0.00128 -0.00213 0.00075
Sn7 0.00034 -0.00215 -0.00117
Sn8 0.00257 0.00278 -0.00138
Sn9 -0.00308 -0.00107 0.00086
Sn10 0.00236 0.00225 -0.00265
Sn11 -0.00122 0.00085 0.00092
Sn12 0.00057 -0.00093 0.00154
Sn13 0.00244 -0.00052 0.00078
Sn14 0.13825 0.02273 0.02996
Sn15 -0.04336 0.00117 0.01649
Sn16 -0.00352 -0.00165 0.00030
Sn17 0.00487 0.00134 -0.00124
Sn18 0.00069 -0.00161 0.00126
Sn19 -0.00039 -0.00021 -0.00087
Sn20 -0.00222 0.00036 0.00200
Pb1 -0.00063 0.00128 -0.00077
Pb2 -0.00557 -0.00161 0.00081
Pb3 0.00376 0.00223 -0.00097
Pb4 0.00385 0.00119 0.00141

Sn14 moved by 0.00026 0.01500 -0.00010
C1 0.00003 0.08804 0.01117
C2 0.00248 0.02890 -0.03224
C3 0.01168 -0.00188 0.00269
C4 -0.00054 0.00302 0.00218
O1 0.00486 0.00837 0.00281
O2 -0.00606 -0.03653 -0.00679
O3 -0.00091 -0.01365 -0.00293
O4 -0.00192 0.00030 -0.00484
O5 -0.00730 -0.01130 0.01104
O6 -0.00991 0.03275 0.01623
O7 -0.00012 -0.00426 -0.00138
O8 -0.00393 -0.00308 -0.00412
O9 0.00011 -0.00119 0.00039
O10 -0.00873 0.00688 -0.00036
O11 0.00203 -0.00222 -0.00229
O12 0.00143 -0.00328 0.00762
O13 0.00129 0.00041 0.00050
O14 -0.00623 -0.00239 0.00199
O15 0.02767 0.03005 0.01418
O16 0.00038 -0.00491 -0.00306
Sn1 -0.00359 -0.00396 0.02347
Sn2 0.00087 -0.00821 0.00831
Sn3 -0.00141 0.00423 0.00073
Sn4 0.00308 0.03134 0.00781
Sn5 -0.00043 -0.00111 -0.00105
Sn6 -0.00150 -0.00237 0.00005
Sn7 0.00007 -0.00212 -0.00169
Sn8 0.00290 0.00299 -0.00133
Sn9 -0.00147 -0.00161 0.00274
Sn10 0.00223 0.00217 -0.00306
Sn11 -0.00106 0.00118 0.00090
Sn12 0.00373 0.00829 -0.00216
Sn13 0.00217 0.01019 0.00262
Sn14 -0.02399 -0.14918 -0.03973
Sn15 0.00828 -0.00832 -0.00327
Sn16 -0.00304 -0.00184 0.00026
Sn17 0.00509 0.00051 -0.00089
Sn18 0.00096 -0.00226 0.00152
Sn19 -0.00071 -0.00008 -0.00067
Sn20 -0.00264 0.00069 0.00165
Pb1 -0.00117 0.00071 -0.00109
Pb2 -0.00696 -0.00089 -0.00125
Pb3 0.00420 0.00172 -0.00009
Pb4 0.00808 0.00389 -0.00660

Sn14 moved by -0.00026 -0.01500 0.00010
C1 -0.00047 -0.08616 -0.01185
C2 -0.00755 -0.02851 0.04117
C3 -0.00783 0.00327 -0.00154
C4 0.00179 -0.00745 -0.00570
O1 -0.00329 -0.00710 -0.00647
O2 0.00617 0.03473 0.00480
O3 0.00267 0.01311 -0.00272
O4 0.00018 -0.00025 0.00257
O5 0.00609 0.00895 -0.01095
O6 0.01069 -0.03799 -0.01793
O7 -0.00117 0.00276 -0.00220
O8 0.00456 0.00132 0.00428
O9 0.00018 0.00544 0.00182
O10 0.00818 -0.00465 -0.00140
O11 -0.00218 0.00250 -0.00073
O12 -0.00208 0.00166 -0.00665
O13 -0.00080 -0.00039 0.00433
O14 0.00520 -0.00007 -0.00129
O15 -0.02863 -0.02972 -0.01741
O16 -0.00147 0.00616 0.00337
Sn1 0.00319 0.00248 -0.02313
Sn2 -0.00054 0.00721 -0.00608
Sn3 -0.00047 -0.00526 -0.00006
Sn4 -0.00115 -0.03083 -0.00638
Sn5 -0.00052 -0.00129 -0.00063
Sn6 -0.00135 -0.00190 0.00096
Sn7 0.00036 -0.00158 -0.00055
Sn8 0.00253 0.00265 -0.00169
Sn9 -0.00289 -0.00069 0.00027
Sn10 0.00263 0.00229 -0.00272
Sn11 -0.00080 0.00021 0.00008
Sn12 -0.00105 -0.00698 0.00099
Sn13 -0.00108 -0.00819 -0.00184
Sn14 0.02187 0.15576 0.04524
Sn15 -0.00729 0.00825 0.00596
Sn16 -0.00344 -0.00152 0.00046
Sn17 0.00467 0.00174 -0.00107
Sn18 0.00064 -0.00154 0.00075
Sn19 -0.00048 -0.00034 -0.00123
Sn20 -0.00212 0.00032 0.00172
Pb1 -0.00078 0.00155 0.00027
Pb2 -0.00392 -0.00251 0.00372
Pb3 0.00383 0.00231 -0.00039
Pb4 -0.00209 0.00022 0.00981

Sn14 moved by 0.00061 0.00331 0.01462
C1 0.01962 0.03529 -0.05479
C2 0.00501 -0.06215 0.00813
C3 0.00158 0.00138 -0.00107
C4 0.00036 0.00166 -0.00401
O1 -0.00175 0.01652 0.05271
O2 -0.00490 -0.01210 0.01064
O3 -0.00394 0.01519 0.01627
O4 -0.00030 0.00165 0.00045
O5 0.00361 0.01722 -0.01055
O6 -0.01464 0.01522 0.04445
O7 0.00274 -0.00106 -0.00033
O8 -0.00084 -0.00562 -0.00403
O9 0.00014 -0.00014 0.00290
O10 -0.00600 0.00120 0.00646
O11 -0.00037 -0.00128 0.00132
O12 -0.00632 0.01540 0.02375
O13 -0.00066 -0.00286 0.00465
O14 0.00148 0.00046 0.00226
O15 0.03464 0.02152 0.03959
O16 -0.00077 -0.00311 -0.00098
Sn1 -0.00765 0.01094 0.01874
Sn2 0.01977 0.00613 0.01467
Sn3 -0.00124 0.00004 -0.00327
Sn4 -0.00372 0.00706 -0.01094
Sn5 -0.00029 -0.00086 -0.00149
Sn6 -0.00178 -0.00182 -0.00078
Sn7 -0.00006 -0.00236 -0.00190
Sn8 0.00281 0.00282 -0.00214
Sn9 -0.00039 -0.00165 0.00265
Sn10 0.00225 0.00223 -0.00285
Sn11 -0.00100 0.00165 0.00030
Sn12 -0.00426 -0.00138 0.00155
Sn13 0.00309 0.00216 0.00332
Sn14 -0.03844 -0.07526 -0.15028
Sn15 0.00272 -0.00338 -0.01115
Sn16 -0.00304 -0.00269 -0.00020
Sn17 0.00520 0.00061 0.00024
Sn18 0.00103 -0.00239 0.00071
Sn19 -0.00063 0.00006 -0.00149
Sn20 -0.00278 0.00068 0.00105
Pb1 -0.00085 0.00177 0.00175
Pb2 -0.00505 -0.00194 0.00068
Pb3 0.00410 0.00169 0.00108
Pb4 0.00153 0.00148 0.00189

Sn14 moved by -0.00061 -0.00331 -0.01462
C1 -0.02051 -0.03107 0.05509
C2 -0.01051 0.06363 0.00182
C3 0.00210 0.00012 0.00216
C4 0.00087 -0.00608 0.00060
O1 0.00326 -0.01434 -0.06051
O2 0.00498 0.00993 -0.01277
O3 0.00591 -0.01581 -0.02246
O4 -0.00145 -0.00159 -0.00262
O5 -0.00469 -0.01976 0.01055
O6 0.01493 -0.01916 -0.04539
O7 -0.00409 -0.00041 -0.00317
O8 0.00146 0.00393 0.00418
O9 0.00016 0.00440 -0.00071
O10 0.00560 0.00096 -0.00823
O11 0.00025 0.00155 -0.00436
O12 0.00583 -0.01615 -0.02290
O13 0.00116 0.00293 0.00010
O14 -0.00238 -0.00292 -0.00167
O15 -0.03639 -0.02171 -0.04280
O16 -0.00033 0.00441 0.00123
Sn1 0.00735 -0.01271 -0.01836
Sn2 -0.01985 -0.00728 -0.01258
Sn3 -0.00062 -0.00109 0.00388
Sn4 0.00570 -0.00705 0.01195
Sn5 -0.00065 -0.00154 -0.00019
Sn6 -0.00110 -0.00243 0.00177
Sn7 0.00048 -0.00136 -0.00034
Sn8 0.00264 0.00281 -0.00088
Sn9 -0.00395 -0.00067 0.00036
Sn10 0.00262 0.00223 -0.00293
Sn11 -0.00084 -0.00026 0.00065
Sn12 0.00693 0.00266 -0.00261
Sn13 -0.00197 -0.00021 -0.00243
Sn14 0.03810 0.07739 0.15885
Sn15 -0.00168 0.00329 0.01369
Sn16 -0.00345 -0.00071 0.00092
Sn17 0.00455 0.00163 -0.00217
Sn18 0.00058 -0.00142 0.00158
Sn19 -0.00056 -0.00048 -0.00041
Sn20 -0.00199 0.00033 0.00231
Pb1 -0.00109 0.00050 -0.00257
Pb2 -0.00585 -0.00146 0.00173
Pb3 0.00393 0.00233 -0.00154
Pb4 0.00454 0.00262 0.00112

Sn15 moved by 0.01500 0.00000 -0.00016
C1 0.00376 0.00010 -0.00469
C2 -0.00101 0.00521 0.00374
C3 -0.00246 -0.04793 0.00391
C4 0.00028 0.00320 0.02152
O1 -0.00244 -0.00369 0.00112
O2 0.00001 0.00049 0.00000
O3 0.00014 -0.00205 -0.00317
O4 0.01082 0.01029 0.00358
O5 -0.00216 -0.00322 0.00136
O6 -0.00637 0.00108 0.00200
O7 0.00195 0.00005 -0.00146
O8 -0.00295 0.00188 0.00273
O9 -0.00284 -0.00387 -0.00399
O10 0.03307 0.00198 0.03326
O11 0.01292 0.01365 0.00043
O12 -0.00397 0.00199 0.00148
O13 0.00527 0.00508 -0.00688
O14 -0.00720 0.01389 -0.00357
O15 0.07217 -0.00871 -0.07349
O16 -0.00189 0.00179 0.00023
Sn1 0.00363 -0.00086 0.00050
Sn2 -0.00835 -0.00417 -0.01897
Sn3 -0.00215 -0.00003 -0.00367
Sn4 0.00115 0.00026 0.00139
Sn5 -0.00023 -0.00136 -0.00088
Sn6 -0.00143 -0.00243 0.00042
Sn7 0.00052 -0.00232 -0.00187
Sn8 0.00281 0.00266 -0.00139
Sn9 -0.00138 -0.00166 0.00010
Sn10 0.00276 0.00211 -0.00243
Sn11 -0.00072 0.00190 0.00088
Sn12 0.00367 -0.00111 0.00423
Sn13 0.00071 -0.00054 -0.00008
Sn14 0.04347 0.00755 -0.00011
Sn15 -0.15200 0.00951 0.03893
Sn16 -0.00342 -0.00115 0.00055
Sn17 0.00504 0.00107 -0.00101
Sn18 0.00061 -0.00205 0.00131
Sn19 -0.00035 -0.00017 -0.00092
Sn20 -0.00241 0.00001 0.00173
Pb1 -0.00080 0.00106 -0.00079
Pb2 -0.00493 -0.00128 0.00031
Pb3 0.00384 0.00207 -0.00067
Pb4 0.00287 -0.00027 0.00430

Sn15 moved by -0.01500 0.00000 0.00016
C1 -0.00464 0.00351 0.00460
C2 -0.00430 -0.00408 0.00612
C3 0.00633 0.04973 -0.00284
C4 0.00093 -0.00760 -0.02467
O1 0.00415 0.00445 -0.00434
O2 0.00014 -0.00231 -0.00205
O3 0.00178 0.00139 -0.00273
O4 -0.01262 -0.01035 -0.00586
O5 0.00095 0.00064 -0.00131
O6 0.00577 -0.00272 -0.00174
O7 -0.00326 -0.00151 -0.00208
O8 0.00354 -0.00359 -0.00260
O9 0.00311 0.00802 0.00610
O10 -0.03486 0.00122 -0.03694
O11 -0.01281 -0.01354 -0.00363
O12 0.00339 -0.00244 -0.00077
O13 -0.00472 -0.00495 0.01157
O14 0.00625 -0.01636 0.00423
O15 -0.06818 0.00872 0.06521
O16 0.00080 -0.00050 0.00007
Sn1 -0.00403 -0.00070 -0.00012
Sn2 0.00855 0.00302 0.02100
Sn3 0.00029 -0.00094 0.00429
Sn4 0.00081 -0.00011 -0.00018
Sn5 -0.00071 -0.00104 -0.00080
Sn6 -0.00142 -0.00182 0.00061
Sn7 -0.00009 -0.00137 -0.00036
Sn8 0.00263 0.00297 -0.00163
Sn9 -0.00299 -0.00060 0.00301
Sn10 0.00210 0.00235 -0.00336
Sn11 -0.00115 -0.00050 0.00012
Sn12 -0.00095 0.00242 -0.00533
Sn13 0.00037 0.00252 0.00090
Sn14 -0.04410 -0.00660 0.00197
Sn15 0.14924 -0.01067 -0.02847
Sn16 -0.00307 -0.00221 0.00017
Sn17 0.00471 0.00118 -0.00093
Sn18 0.00099 -0.00175 0.00096
Sn19 -0.00084 -0.00026 -0.00098
Sn20 -0.00235 0.00101 0.00162
Pb1 -0.00114 0.00120 -0.00006
Pb2 -0.00595 -0.00213 0.00214
Pb3 0.00419 0.00195 0.00019
Pb4 0.00313 0.00435 -0.00114

Sn15 moved by 0.00026 0.01500 -0.00010
C1 0.00059 0.00357 0.00148
C2 -0.00339 -0.00020 0.00178
C3 -0.03805 0.03276 -0.03522
C4 0.00095 0.03204 0.06485
O1 0.00323 0.00181 -0.00105
O2 -0.00013 -0.00252 -0.00096
O3 -0.00025 -0.00074 -0.00240
O4 0.01016 -0.02194 -0.00284
O5 -0.00071 -0.00246 0.00201
O6 -0.00324 0.00172 -0.00054
O7 0.00041 -0.00579 -0.00062
O8 -0.00056 -0.00035 0.00028
O9 -0.00394 -0.02720 -0.01085
O10 -0.00782 0.01679 -0.01379
O11 0.01566 0.03649 0.00216
O12 -0.00001 0.00061 0.00030
O13 0.00404 0.00738 -0.02201
O14 0.01498 -0.01397 0.01233
O15 0.00151 0.01560 0.00147
O16 -0.00076 -0.00001 -0.00099
Sn1 0.00240 -0.00236 0.00177
Sn2 -0.00342 -0.01104 0.00146
Sn3 -0.00222 0.03497 -0.00011
Sn4 0.00076 0.00418 0.00177
Sn5 -0.00041 -0.00087 -0.00135
Sn6 -0.00155 -0.00198 0.00027
Sn7 -0.00002 -0.00149 -0.00112
Sn8 0.00265 0.00301 -0.00135
Sn9 -0.00311 -0.00138 0.00400
Sn10 0.00241 0.00207 -0.00289
Sn11 -0.00029 0.00151 0.00129
Sn12 0.00434 0.00915 -0.00121
Sn13 -0.00057 0.00297 0.00159
Sn14 -0.00118 -0.00777 -0.00039
Sn15 0.00953 -0.10723 0.00595
Sn16 -0.00334 -0.00179 0.00052
Sn17 0.00519 0.00070 -0.00087
Sn18 0.00090 -0.00236 0.00078
Sn19 -0.00074 -0.00052 -0.00125
Sn20 -0.00248 0.00061 0.00033
Pb1 -0.00102 0.00098 -0.00064
Pb2 -0.00535 -0.00115 -0.00026
Pb3 0.00407 0.00226 -0.00007
Pb4 0.00078 0.00392 -0.00365

Sn15 moved by -0.00026 -0.01500 0.00010
C1 -0.00147 0.00022 -0.00150
C2 -0.00194 0.00118 0.00808
C3 0.04063 -0.03132 0.03531
C4 0.00014 -0.03709 -0.06884
O1 -0.00153 -0.00096 -0.00226
O2 0.00026 0.00058 -0.00113
O3 0.00214 0.00015 -0.00349
O4 -0.01154 0.02212 0.00059
O5 -0.00047 -0.00007 -0.00197
O6 0.00267 -0.00345 0.00076
O7 -0.00185 0.00433 -0.00298
O8 0.00117 -0.00141 -0.00018
O9 0.00427 0.03152 0.01301
O10 0.00676 -0.01419 0.01151
O11 -0.01743 -0.04076 -0.00770
O12 -0.00053 -0.00113 0.00039
O13 -0.00359 -0.00738 0.02710
O14 -0.01567 0.01152 -0.01149
O15 -0.00226 -0.01533 -0.00389
O16 -0.00031 0.00127 0.00130
Sn1 -0.00287 0.00082 -0.00133
Sn2 0.00374 0.01001 0.00083
Sn3 0.00030 -0.03580 0.00093
Sn4 0.00130 -0.00404 -0.00057
Sn5 -0.00053 -0.00153 -0.00034
Sn6 -0.00130 -0.00229 0.00074
Sn7 0.00045 -0.00220 -0.00112
Sn8 0.00279 0.00262 -0.00166
Sn9 -0.00123 -0.00093 -0.00097
Sn10 0.00246 0.00238 -0.00291
Sn11 -0.00156 -0.00011 -0.00029
Sn12 -0.00168 -0.00784 0.00000
Sn13 0.00167 -0.00096 -0.00077
Sn14 -0.00009 0.00847 0.00249
Sn15 -0.00507 0.11158 0.00029
Sn16 -0.00315 -0.00157 0.00021
Sn17 0.00456 0.00155 -0.00108
Sn18 0.00070 -0.00144 0.00150
Sn19 -0.00045 0.00009 -0.00065
Sn20 -0.00228 0.00040 0.00303
Pb1 -0.00092 0.00128 -0.00020
Pb2 -0.00554 -0.00224 0.00274
Pb3 0.00397 0.00176 -0.00040
Pb4 0.00530 0.00019 0.00685

Sn15 moved by 0.00061 0.00331 0.01462
C1 0.00145 0.00810 -0.00474
C2 -0.00184 -0.00647 0.00853
C3 -0.00489 -0.04780 -0.00420
C4 0.00550 0.03391 0.03371
O1 0.00318 0.00564 -0.00330
O2 -0.00131 -0.00511 -0.00100
O3 0.00165 0.00312 -0.00224
O4 0.00792 0.00615 0.01511
O5 -0.00017 0.00102 -0.00362
O6 -0.00169 -0.00409 0.00087
O7 0.00122 -0.00110 0.00268
O8 0.00430 -0.00736 -0.00303
O9 -0.00311 -0.01605 -0.00357
O10 0.02532 0.00504 0.04917
O11 0.00877 0.01953 0.02030
O12 0.00071 -0.00231 0.00470
O13 0.00045 -0.00101 -0.01232
O14 -0.00277 0.01513 -0.00763
O15 -0.04855 0.01257 0.08052
O16 -0.00153 -0.00037 -0.00195
Sn1 0.00046 -0.00018 0.00760
Sn2 -0.01168 -0.00172 0.03575
Sn3 -0.00191 0.00797 -0.00967
Sn4 0.00151 0.00078 -0.00449
Sn5 -0.00004 -0.00009 -0.00113
Sn6 -0.00145 -0.00151 -0.00032
Sn7 0.00114 -0.00219 -0.00130
Sn8 0.00300 0.00207 -0.00393
Sn9 -0.00502 0.00006 0.00281
Sn10 0.00216 0.00219 -0.00180
Sn11 -0.00094 0.00171 0.00001
Sn12 0.00278 -0.00004 0.00925
Sn13 0.00149 0.00483 0.00544
Sn14 -0.01379 -0.00548 -0.01011
Sn15 0.02603 -0.02237 -0.19730
Sn16 -0.00323 -0.00267 -0.00042
Sn17 0.00553 0.00099 -0.00120
Sn18 -0.00053 -0.00115 0.00179
Sn19 -0.00021 0.00066 -0.00204
Sn20 -0.00314 -0.00005 0.00524
Pb1 -0.00180 0.00162 0.00148
Pb2 -0.00549 -0.00263 -0.00149
Pb3 0.00414 0.00185 0.00170
Pb4 0.00638 -0.00321 -0.00389

Sn15 moved by -0.00061 -0.00331 -0.01462
C1 -0.00232 -0.00430 0.00478
C2 -0.00348 0.00747 0.00142
C3 0.00885 0.04916 0.00549
C4 -0.00448 -0.03888 -0.03668
O1 -0.00149 -0.00479 -0.00005
O2 0.00144 0.00314 -0.00110
O3 0.00029 -0.00371 -0.00369
O4 -0.00976 -0.00584 -0.01737
O5 -0.00102 -0.00352 0.00360
O6 0.00109 0.00237 -0.00069
O7 -0.00256 -0.00035 -0.00616
O8 -0.00372 0.00562 0.00312
O9 0.00340 0.02017 0.00558
O10 -0.02769 -0.00151 -0.05280
O11 -0.00953 -0.02145 -0.02448
O12 -0.00124 0.00179 -0.00401
O13 0.00010 0.00126 0.01699
O14 0.00168 -0.01746 0.00822
O15 0.05314 -0.01230 -0.08751
O16 0.00041 0.00166 0.00222
Sn1 -0.00091 -0.00136 -0.00710
Sn2 0.01227 0.00066 -0.03394
Sn3 0.00006 -0.00904 0.01021
Sn4 0.00048 -0.00064 0.00561
Sn5 -0.00090 -0.00229 -0.00054
Sn6 -0.00141 -0.00275 0.00133
Sn7 -0.00068 -0.00151 -0.00090
Sn8 0.00247 0.00353 0.00093
Sn9 0.00068 -0.00240 0.00009
Sn10 0.00270 0.00227 -0.00396
Sn11 -0.00097 -0.00036 0.00091
Sn12 -0.00008 0.00129 -0.01026
Sn13 -0.00037 -0.00284 -0.00455
Sn14 0.01254 0.00623 0.01230
Sn15 -0.02743 0.02334 0.20757
Sn16 -0.00326 -0.00070 0.00113
Sn17 0.00424 0.00125 -0.00076
Sn18 0.00211 -0.00266 0.00053
Sn19 -0.00098 -0.00107 0.00014
Sn20 -0.00163 0.00105 -0.00180
Pb1 -0.00017 0.00064 -0.00227
Pb2 -0.00539 -0.00076 0.00385
Pb3 0.00390 0.00219 -0.00212
Pb4 -0.00039 0.00741 0.00668

Sn16 moved by 0.01500 0.00000 -0.00016
C1 -0.00052 0.00226 0.00034
C2 -0.00257 0.00020 0.00480
C3 0.00150 0.00109 0.00050
C4 0.00059 -0.00226 -0.00154
O1 0.00077 0.00060 -0.00165
O2 -0.00012 -0.00099 -0.00136
O3 0.00078 -0.00002 -0.00297
O4 -0.00051 -0.00001 -0.00105
O5 -0.00095 -0.00097 -0.00014
O6 -0.00030 -0.00087 -0.00008
O7 -0.00045 -0.00093 -0.00118
O8 0.00006 -0.00147 -0.00011
O9 0.00042 0.00240 0.00087
O10 -0.00018 0.00086 -0.00091
O11 0.00005 0.00043 -0.00156
O12 -0.00033 -0.00024 -0.00009
O13 0.00039 0.00016 0.00236
O14 -0.00037 -0.00160 0.00079
O15 0.00001 0.00010 -0.00188
O16 -0.00155 0.00070 0.00019
Sn1 0.00050 -0.00056 0.00036
Sn2 -0.00025 -0.00050 0.00127
Sn3 -0.00210 -0.00010 0.00040
Sn4 0.00163 -0.00030 0.00079
Sn5 0.00432 -0.01216 0.00723
Sn6 -0.00098 -0.00125 0.00153
Sn7 0.01006 -0.00234 -0.00182
Sn8 0.00356 0.00421 -0.00167
Sn9 -0.00082 -0.00080 0.00106
Sn10 0.01987 0.01425 -0.01645
Sn11 -0.00076 0.00119 0.00047
Sn12 0.00211 0.00064 -0.00119
Sn13 0.00125 0.00114 0.00110
Sn14 -0.00026 0.00060 0.00121
Sn15 0.00025 -0.00017 0.00147
Sn16 -0.05328 -0.01484 0.00890
Sn17 0.00941 -0.00440 -0.01248
Sn18 -0.00107 -0.00080 -0.00020
Sn19 0.00198 0.00112 -0.00030
Sn20 -0.00091 0.00280 0.00588
Pb1 0.00702 0.01330 0.00679
Pb2 -0.00099 -0.00126 0.00085
Pb3 0.00216 -0.00024 -0.00237
Pb4 0.00059 0.00105 0.00178

Sn16 moved by -0.01500 0.00000 0.00016
C1 -0.00037 0.00147 -0.00034
C2 -0.00278 0.00089 0.00509
C3 0.00225 0.00066 0.00063
C4 0.00064 -0.00224 -0.00195
O1 0.00091 0.00016 -0.00162
O2 0.00027 -0.00092 -0.00072
O3 0.00115 -0.00062 -0.00295
O4 -0.00124 -0.00005 -0.00124
O5 -0.00024 -0.00159 0.00018
O6 -0.00032 -0.00080 0.00029
O7 -0.00092 -0.00054 -0.00238
O8 0.00052 -0.00023 0.00025
O9 -0.00012 0.00190 0.00133
O10 -0.00041 0.00116 -0.00084
O11 -0.00016 -0.00008 -0.00145
O12 -0.00022 -0.00024 0.00076
O13 0.00013 -0.00008 0.00245
O14 -0.00052 -0.00097 -0.00009
O15 -0.00016 0.00017 -0.00101
O16 0.00046 0.00058 0.00013
Sn1 -0.00092 -0.00102 0.00007
Sn2 0.00052 -0.00062 0.00075
Sn3 0.00025 -0.00091 0.00029
Sn4 0.00035 0.00046 0.00040
Sn5 -0.00523 0.00954 -0.00882
Sn6 -0.00189 -0.00290 -0.00059
Sn7 -0.00948 -0.00149 -0.00043
Sn8 0.00182 0.00143 -0.00140
Sn9 -0.00351 -0.00152 0.00193
Sn10 -0.01581 -0.01065 0.01122
Sn11 -0.00108 0.00015 0.00060
Sn12 0.00056 0.00068 0.00003
Sn13 -0.00015 0.00084 -0.00028
Sn14 -0.00080 0.00020 0.00090
Sn15 0.00060 0.00002 0.00136
Sn16 0.04739 0.01248 -0.00877
Sn17 0.00035 0.00640 0.01029
Sn18 0.00261 -0.00295 0.00246
Sn19 -0.00317 -0.00154 -0.00155
Sn20 -0.00383 -0.00187 -0.00256
Pb1 -0.00885 -0.01058 -0.00742
Pb2 -0.00992 -0.00212 0.00165
Pb3 0.00586 0.00429 0.00193
Pb4 0.00545 0.00303 0.00138

Sn16 moved by 0.00026 0.01500 -0.00010
C1 -0.00048 0.00114 -0.00052
C2 -0.00238 0.00135 0.00432
C3 0.00201 0.00188 0.00070
C4 0.00070 -0.00231 -0.00257
O1 0.00091 -0.00011 -0.00113
O2 0.00015 -0.00023 -0.00093
O3 0.00089 -0.00053 -0.00253
O4 -0.00088 -0.00040 -0.00136
O5 -0.00030 -0.00146 0.00082
O6 -0.00032 -0.00046 0.00040
O7 -0.00096 0.00069 -0.00174
O8 0.00036 0.00003 -0.00003
O9 0.00006 0.00230 0.00144
O10 -0.00025 0.00020 -0.00021
O11 -0.00014 0.00076 -0.00073
O12 -0.00034 0.00003 0.00069
O13 0.00018 -0.00007 0.00286
O14 -0.00019 -0.00167 0.00038
O15 -0.00021 0.00021 -0.00102
O16 -0.00016 0.00062 0.00032
Sn1 -0.00019 -0.00098 0.00004
Sn2 0.00027 -0.00075 0.00075
Sn3 -0.00066 -0.00086 0.00039
Sn4 0.00113 0.00019 0.00080
Sn5 -0.01025 0.01901 -0.01258
Sn6 -0.00234 -0.00300 0.00053
Sn7 -0.00145 -0.00594 -0.00126
Sn8 0.00471 0.00295 -0.00210
Sn9 -0.00224 -0.00012 -0.00010
Sn10 0.01937 0.01066 -0.01181
Sn11 0.00027 0.00015 -0.00258
Sn12 0.00089 0.00088 -0.00068
Sn13 -0.00025 0.00100 0.00021
Sn14 -0.00057 0.00024 0.00008
Sn15 0.00094 -0.00020 0.00040
Sn16 -0.01834 -0.06446 -0.00597
Sn17 -0.00087 0.01152 0.01536
Sn18 0.00058 0.00295 0.00268
Sn19 -0.00063 -0.00204 0.00038
Sn20 0.00037 0.00075 0.00540
Pb1 0.01038 0.01802 0.01030
Pb2 -0.00460 0.00314 0.00002
Pb3 0.00325 0.00387 0.00143
Pb4 0.00159 0.00105 -0.00090

Sn16 moved by -0.00026 -0.01500 0.00010
C1 -0.00041 0.00259 0.00051
C2 -0.00295 -0.00024 0.00555
C3 0.00173 -0.00012 0.00042
C4 0.00054 -0.00219 -0.00093
O1 0.00077 0.00087 -0.00214
O2 0.00000 -0.00168 -0.00115
O3 0.00103 -0.00010 -0.00338
O4 -0.00087 0.00034 -0.00092
O5 -0.00089 -0.00110 -0.00075
O6 -0.00030 -0.00121 -0.00019
O7 -0.00041 -0.00218 -0.00185
O8 0.00021 -0.00175 0.00017
O9 0.00024 0.00201 0.00077
O10 -0.00034 0.00182 -0.00153
O11 0.00003 -0.00040 -0.00227
O12 -0.00022 -0.00051 -0.00002
O13 0.00034 0.00014 0.00196
O14 -0.00070 -0.00090 0.00032
O15 0.00006 0.00006 -0.00186
O16 -0.00093 0.00066 -0.00002
Sn1 -0.00023 -0.00058 0.00039
Sn2 0.00000 -0.00037 0.00127
Sn3 -0.00119 -0.00014 0.00030
Sn4 0.00084 -0.00005 0.00040
Sn5 0.00996 -0.02239 0.01128
Sn6 -0.00054 -0.00120 0.00043
Sn7 0.00186 0.00218 -0.00095
Sn8 0.00072 0.00261 -0.00092
Sn9 -0.00208 -0.00217 0.00318
Sn10 -0.01495 -0.00636 0.00625
Sn11 -0.00206 0.00122 0.00359
Sn12 0.00178 0.00043 -0.00048
Sn13 0.00137 0.00097 0.00062
Sn14 -0.00049 0.00056 0.00202
Sn15 -0.00009 0.00005 0.00240
Sn16 0.01090 0.06218 0.00602
Sn17 0.01088 -0.00957 -0.01769
Sn18 0.00100 -0.00675 -0.00041
Sn19 -0.00056 0.00163 -0.00227
Sn20 -0.00523 0.00013 -0.00210
Pb1 -0.01175 -0.01519 -0.01075
Pb2 -0.00631 -0.00648 0.00246
Pb3 0.00476 0.00014 -0.00185
Pb4 0.00446 0.00305 0.00407

Sn16 moved by 0.00061 0.00331 0.01462
C1 -0.00042 0.00169 -0.00020
C2 -0.00187 0.00122 0.00345
C3 0.00145 0.00200 0.00038
C4 0.00064 -0.00265 -0.00241
O1 0.00077 -0.00001 -0.00106
O2 0.00006 -0.00080 -0.00086
O3 0.00074 -0.00002 -0.00176
O4 -0.00078 -0.00027 -0.00122
O5 -0.00129 -0.00168 0.00143
O6 -0.00041 -0.00077 0.00036
O7 -0.00060 0.00064 -0.00060
O8 0.00004 -0.00038 -0.00033
O9 0.00035 0.00261 0.00150
O10 -0.00018 0.00023 -0.00030
O11 0.00008 0.00073 -0.00077
O12 -0.00058 -0.00023 0.00033
O13 0.00022 0.00023 0.00258
O14 -0.00018 -0.00201 0.00116
O15 -0.00025 0.00013 -0.00104
O16 -0.00154 0.00125 0.00120
Sn1 0.00062 -0.00153 -0.00029
Sn2 -0.00002 -0.00023 0.00132
Sn3 -0.00158 -0.00070 0.00036
Sn4 0.00096 -0.00056 0.00121
Sn5 0.00041 -0.00293 -0.00153
Sn6 0.00132 -0.00416 0.00087
Sn7 0.00069 -0.00268 -0.00080
Sn8 0.00194 0.00210 0.00022
Sn9 -0.00155 0.00023 0.00198
Sn10 -0.00475 -0.00103 0.00141
Sn11 -0.00069 -0.00677 0.02690
Sn12 0.00138 0.00126 -0.00192
Sn13 0.00151 -0.00115 0.00000
Sn14 -0.00046 0.00028 0.00032
Sn15 0.00071 0.00004 0.00039
Sn16 -0.00068 -0.02267 -0.06228
Sn17 -0.00699 0.01715 0.01453
Sn18 0.00094 0.00153 0.00276
Sn19 -0.00064 -0.00206 -0.00067
Sn20 0.00104 0.00386 0.00399
Pb1 0.00828 0.01374 0.00734
Pb2 -0.00484 -0.00057 0.00031
Pb3 0.00299 0.00365 0.00108
Pb4 0.00319 0.00130 0.00059

Sn16 moved by -0.00061 -0.00331 -0.01462
C1 -0.00048 0.00201 0.00018
C2 -0.00349 -0.00012 0.00646
C3 0.00230 -0.00025 0.00074
C4 0.00059 -0.00185 -0.00105
O1 0.00091 0.00077 -0.00223
O2 0.00008 -0.00106 -0.00125
O3 0.00119 -0.00062 -0.00419
O4 -0.00099 0.00021 -0.00106
O5 0.00011 -0.00087 -0.00140
O6 -0.00020 -0.00090 -0.00017
O7 -0.00078 -0.00207 -0.00299
O8 0.00053 -0.00133 0.00047
O9 -0.00005 0.00169 0.00070
O10 -0.00041 0.00179 -0.00146
O11 -0.00019 -0.00040 -0.00227
O12 0.00002 -0.00025 0.00035
O13 0.00030 -0.00014 0.00222
O14 -0.00071 -0.00055 -0.00048
O15 0.00009 0.00013 -0.00187
O16 0.00044 0.00004 -0.00092
Sn1 -0.00103 -0.00001 0.00074
Sn2 0.00028 -0.00088 0.00074
Sn3 -0.00024 -0.00032 0.00034
Sn4 0.00102 0.00066 0.00005
Sn5 -0.00139 0.00067 -0.00025
Sn6 -0.00421 -0.00007 0.00019
Sn7 -0.00025 -0.00102 -0.00146
Sn8 0.00352 0.00350 -0.00325
Sn9 -0.00284 -0.00255 0.00109
Sn10 0.00960 0.00546 -0.00724
Sn11 -0.00115 0.00855 -0.02741
Sn12 0.00131 0.00003 0.00079
Sn13 -0.00041 0.00311 0.00087
Sn14 -0.00058 0.00055 0.00182
Sn15 0.00014 -0.00018 0.00245
Sn16 -0.00641 0.01910 0.06505
Sn17 0.01726 -0.01551 -0.01696
Sn18 0.00060 -0.00533 -0.00047
Sn19 -0.00054 0.00160 -0.00122
Sn20 -0.00588 -0.00292 -0.00066
Pb1 -0.00993 -0.01109 -0.00813
Pb2 -0.00611 -0.00280 0.00215
Pb3 0.00504 0.00039 -0.00158
Pb4 0.00290 0.00281 0.00254

Sn17 moved by 0.01500 0.00000 -0.00016
C1 -0.00047 0.00161 -0.00027
C2 -0.00273 0.00062 0.00503
C3 0.00190 0.00064 0.00045
C4 0.00062 -0.00228 -0.00166
O1 0.00081 0.00026 -0.00174
O2 0.00003 -0.00071 -0.00110
O3 0.00088 -0.00042 -0.00313
O4 -0.00101 0.00005 -0.00099
O5 -0.00041 -0.00115 0.00007
O6 -0.00018 -0.00086 -0.00013
O7 -0.00126 0.00096 -0.00083
O8 0.00054 -0.00071 0.00003
O9 0.00013 0.00202 0.00117
O10 -0.00025 0.00126 -0.00109
O11 -0.00002 -0.00002 -0.00166
O12 -0.00019 -0.00029 0.00032
O13 0.00014 0.00001 0.00234
O14 -0.00042 -0.00110 0.00009
O15 -0.00007 0.00018 -0.00145
O16 -0.00001 0.00097 0.00073
Sn1 -0.00055 -0.00117 0.00065
Sn2 0.00012 -0.00054 0.00089
Sn3 -0.00111 -0.00091 0.00004
Sn4 0.00161 -0.00048 0.00107
Sn5 -0.00154 -0.00056 -0.00259
Sn6 0.00012 -0.00236 0.00119
Sn7 0.00092 -0.00194 0.00050
Sn8 0.00213 0.00355 -0.00266
Sn9 0.01411 0.01124 -0.00884
Sn10 0.00362 0.00287 -0.00330
Sn11 0.00672 -0.01361 0.00862
Sn12 0.00087 0.00083 -0.00032
Sn13 0.00113 0.00054 -0.00011
Sn14 -0.00052 0.00062 0.00133
Sn15 0.00059 0.00024 0.00200
Sn16 0.00126 -0.00777 -0.01091
Sn17 -0.04031 0.00047 0.01058
Sn18 0.00287 -0.00023 0.00016
Sn19 -0.00015 0.00087 0.00068
Sn20 0.00548 0.00049 0.00208
Pb1 -0.00426 0.00072 -0.00040
Pb2 -0.00842 -0.00472 -0.00093
Pb3 0.00794 0.00311 -0.00060
Pb4 0.00931 0.00770 0.00467

Sn17 moved by -0.01500 0.00000 0.00016
C1 -0.00042 0.00212 0.00024
C2 -0.00261 0.00048 0.00485
C3 0.00184 0.00112 0.00067
C4 0.00062 -0.00221 -0.00183
O1 0.00087 0.00050 -0.00153
O2 0.00011 -0.00119 -0.00098
O3 0.00105 -0.00021 -0.00278
O4 -0.00075 -0.00010 -0.00129
O5 -0.00079 -0.00141 -0.00001
O6 -0.00044 -0.00082 0.00035
O7 -0.00010 -0.00237 -0.00266
O8 0.00003 -0.00100 0.00010
O9 0.00017 0.00228 0.00104
O10 -0.00034 0.00076 -0.00065
O11 -0.00009 0.00037 -0.00136
O12 -0.00038 -0.00019 0.00036
O13 0.00038 0.00006 0.00248
O14 -0.00047 -0.00147 0.00060
O15 -0.00009 0.00009 -0.00144
O16 -0.00109 0.00030 -0.00042
Sn1 0.00013 -0.00038 -0.00023
Sn2 0.00014 -0.00058 0.00112
Sn3 -0.00077 -0.00012 0.00066
Sn4 0.00040 0.00062 0.00012
Sn5 0.00055 -0.00176 0.00084
Sn6 -0.00301 -0.00192 -0.00022
Sn7 -0.00046 -0.00173 -0.00271
Sn8 0.00334 0.00201 -0.00035
Sn9 -0.01758 -0.01271 0.01146
Sn10 0.00128 0.00161 -0.00244
Sn11 -0.00867 0.01533 -0.00774
Sn12 0.00181 0.00048 -0.00083
Sn13 -0.00003 0.00144 0.00093
Sn14 -0.00053 0.00019 0.00079
Sn15 0.00025 -0.00039 0.00083
Sn16 -0.00780 0.00464 0.01187
Sn17 0.04960 0.00061 -0.01208
Sn18 -0.00123 -0.00365 0.00219
Sn19 -0.00102 -0.00137 -0.00254
Sn20 -0.01051 0.00066 0.00130
Pb1 0.00227 0.00158 -0.00044
Pb2 -0.00246 0.00128 0.00333
Pb3 0.00012 0.00090 0.00009
Pb4 -0.00332 -0.00386 -0.00173

Sn17 moved by 0.00026 0.01500 -0.00010
C1 -0.00051 0.00203 0.00038
C2 -0.00249 0.00065 0.00460
C3 0.00151 0.00066 0.00035
C4 0.00074 -0.00223 -0.00221
O1 0.00091 0.00036 -0.00133
O2 0.00026 -0.00139 -0.00070
O3 0.00104 -0.00038 -0.00235
O4 -0.00062 0.00029 -0.00081
O5 -0.00059 -0.00147 0.00014
O6 -0.00025 -0.00061 0.00010
O7 -0.00113 0.00141 0.00089
O8 0.00019 -0.00016 0.00075
O9 0.00014 0.00214 0.00154
O10 -0.00035 0.00125 -0.00085
O11 0.00000 0.00019 -0.00121
O12 -0.00018 -0.00008 0.00000
O13 0.00017 -0.00005 0.00269
O14 -0.00043 -0.00132 0.00065
O15 0.00017 0.00025 -0.00128
O16 0.00027 0.00061 0.00051
Sn1 -0.00062 -0.00096 -0.00003
Sn2 0.00047 -0.00091 0.00075
Sn3 -0.00177 -0.00032 -0.00041
Sn4 0.00154 0.00019 0.00014
Sn5 0.00034 -0.00158 -0.00492
Sn6 -0.00237 -0.00260 0.00350
Sn7 0.00102 -0.00220 -0.00019
Sn8 0.00328 0.00748 -0.00055
Sn9 0.01117 0.00620 -0.00431
Sn10 0.00210 0.00307 -0.00448
Sn11 -0.01161 0.02189 -0.01050
Sn12 0.00135 0.00060 -0.00078
Sn13 -0.00008 0.00148 -0.00113
Sn14 -0.00075 -0.00021 0.00068
Sn15 0.00037 -0.00050 0.00139
Sn16 -0.00846 0.00897 0.01481
Sn17 0.00437 -0.05470 -0.00261
Sn18 0.00266 -0.00163 0.00124
Sn19 -0.00105 -0.00080 -0.00116
Sn20 -0.00533 -0.00255 0.00173
Pb1 -0.00312 0.00102 -0.00201
Pb2 -0.00872 0.00062 0.00326
Pb3 0.00555 0.00612 -0.00198
Pb4 0.01077 0.00919 0.00566

Sn17 moved by -0.00026 -0.01500 0.00010
C1 -0.00038 0.00169 -0.00038
C2 -0.00285 0.00046 0.00528
C3 0.00224 0.00109 0.00078
C4 0.00049 -0.00227 -0.00127
O1 0.00077 0.00040 -0.00193
O2 -0.00011 -0.00051 -0.00138
O3 0.00089 -0.00026 -0.00357
O4 -0.00114 -0.00035 -0.00148
O5 -0.00060 -0.00108 -0.00008
O6 -0.00037 -0.00106 0.00010
O7 -0.00023 -0.00289 -0.00448
O8 0.00039 -0.00156 -0.00062
O9 0.00015 0.00216 0.00066
O10 -0.00025 0.00077 -0.00089
O11 -0.00011 0.00016 -0.00181
O12 -0.00038 -0.00041 0.00068
O13 0.00035 0.00013 0.00211
O14 -0.00046 -0.00124 0.00003
O15 -0.00033 0.00001 -0.00161
O16 -0.00136 0.00067 -0.00021
Sn1 0.00019 -0.00060 0.00047
Sn2 -0.00020 -0.00020 0.00126
Sn3 -0.00008 -0.00069 0.00112
Sn4 0.00043 -0.00004 0.00106
Sn5 -0.00136 -0.00075 0.00324
Sn6 -0.00050 -0.00164 -0.00250
Sn7 -0.00056 -0.00141 -0.00205
Sn8 0.00215 -0.00182 -0.00247
Sn9 -0.01511 -0.00833 0.00721
Sn10 0.00278 0.00137 -0.00131
Sn11 0.00899 -0.01958 0.01110
Sn12 0.00132 0.00070 -0.00036
Sn13 0.00119 0.00049 0.00196
Sn14 -0.00031 0.00102 0.00144
Sn15 0.00048 0.00034 0.00144
Sn16 0.00174 -0.01206 -0.01372
Sn17 0.00620 0.05564 0.00118
Sn18 -0.00109 -0.00209 0.00104
Sn19 -0.00012 0.00038 -0.00070
Sn20 0.00060 0.00359 0.00160
Pb1 0.00115 0.00129 0.00117
Pb2 -0.00208 -0.00405 -0.00087
Pb3 0.00247 -0.00215 0.00147
Pb4 -0.00503 -0.00533 -0.00274

Sn17 moved by 0.00061 0.00331 0.01462
C1 -0.00058 0.00288 0.00062
C2 -0.00251 0.00002 0.00441
C3 0.00119 0.00035 0.00011
C4 0.00072 -0.00181 -0.00227
O1 0.00066 0.00079 -0.00170
O2 -0.00032 -0.00167 -0.00146
O3 0.00068 0.00022 -0.00266
O4 -0.00048 0.00033 -0.00057
O5 -0.00055 -0.00112 0.00004
O6 -0.00029 -0.00116 0.00021
O7 -0.00127 0.00025 0.00096
O8 -0.00008 -0.00097 0.00100
O9 0.00034 0.00192 0.00134
O10 -0.00017 0.00146 -0.00103
O11 0.00013 0.00005 -0.00117
O12 -0.00021 -0.00009 0.00073
O13 0.00027 -0.00026 0.00296
O14 -0.00030 -0.00126 0.00068
O15 -0.00046 -0.00003 -0.00129
O16 -0.00112 0.00005 0.00059
Sn1 -0.00005 -0.00056 -0.00040
Sn2 0.00036 -0.00070 0.00062
Sn3 -0.00237 -0.00030 -0.00025
Sn4 0.00248 -0.00008 -0.00001
Sn5 -0.00053 -0.01157 0.02530
Sn6 -0.00083 -0.00414 0.00226
Sn7 0.00134 -0.00019 -0.00066
Sn8 0.00283 0.00594 0.00034
Sn9 -0.00629 -0.00386 0.00428
Sn10 0.00224 0.00319 -0.00271
Sn11 -0.00024 -0.00259 -0.00122
Sn12 0.00132 0.00098 -0.00124
Sn13 0.00120 0.00244 0.00140
Sn14 -0.00030 0.00037 0.00212
Sn15 0.00037 -0.00006 0.00117
Sn16 -0.01544 0.01711 0.01586
Sn17 0.01381 -0.01333 -0.05812
Sn18 -0.00004 -0.00251 0.00286
Sn19 0.00199 -0.00141 -0.00006
Sn20 -0.00245 -0.00031 0.00206
Pb1 -0.00147 0.00121 -0.00049
Pb2 -0.00741 -0.00016 0.00265
Pb3 0.00476 0.00311 -0.00205
Pb4 0.00904 0.00742 0.00472

Sn17 moved by -0.00061 -0.00331 -0.01462
C1 -0.00029 0.00081 -0.00069
C2 -0.00283 0.00112 0.00547
C3 0.00254 0.00141 0.00100
C4 0.00052 -0.00270 -0.00126
O1 0.00102 -0.00005 -0.00156
O2 0.00049 -0.00022 -0.00057
O3 0.00125 -0.00088 -0.00323
O4 -0.00127 -0.00039 -0.00170
O5 -0.00064 -0.00146 0.00002
O6 -0.00033 -0.00051 0.00003
O7 -0.00009 -0.00172 -0.00449
O8 0.00067 -0.00067 -0.00087
O9 -0.00005 0.00238 0.00088
O10 -0.00042 0.00056 -0.00070
O11 -0.00023 0.00031 -0.00182
O12 -0.00036 -0.00041 -0.00006
O13 0.00024 0.00035 0.00187
O14 -0.00057 -0.00131 0.00002
O15 0.00030 0.00030 -0.00157
O16 0.00010 0.00124 -0.00028
Sn1 -0.00040 -0.00102 0.00083
Sn2 -0.00008 -0.00045 0.00137
Sn3 0.00050 -0.00069 0.00092
Sn4 -0.00050 0.00023 0.00115
Sn5 -0.00053 0.00872 -0.02549
Sn6 -0.00204 -0.00008 -0.00125
Sn7 -0.00087 -0.00350 -0.00154
Sn8 0.00264 -0.00033 -0.00338
Sn9 0.00190 0.00154 -0.00118
Sn10 0.00267 0.00129 -0.00308
Sn11 -0.00157 0.00386 0.00228
Sn12 0.00134 0.00035 0.00008
Sn13 -0.00018 -0.00053 -0.00062
Sn14 -0.00075 0.00044 -0.00008
Sn15 0.00047 -0.00011 0.00163
Sn16 0.00845 -0.01988 -0.01464
Sn17 -0.00337 0.01583 0.05417
Sn18 0.00161 -0.00127 -0.00056
Sn19 -0.00314 0.00096 -0.00187
Sn20 -0.00232 0.00133 0.00133
Pb1 -0.00054 0.00107 -0.00034
Pb2 -0.00348 -0.00324 -0.00015
Pb3 0.00332 0.00090 0.00156
Pb4 -0.00320 -0.00358 -0.00167

Sn18 moved by 0.01500 0.00000 -0.00016
C1 -0.00045 0.00193 -0.00003
C2 -0.00268 0.00046 0.00504
C3 0.00186 0.00164 0.00071
C4 0.00059 -0.00272 -0.00220
O1 0.00080 0.00049 -0.00160
O2 0.00010 -0.00096 -0.00104
O3 0.00098 -0.00017 -0.00283
O4 -0.00073 -0.00065 -0.00122
O5 -0.00075 -0.00139 -0.00016
O6 -0.00035 -0.00075 0.00019
O7 -0.00077 -0.00074 -0.00198
O8 0.00022 -0.00123 -0.00046
O9 0.00034 0.00264 0.00101
O10 -0.00001 0.00029 -0.00018
O11 0.00002 0.00073 -0.00109
O12 -0.00026 -0.00010 -0.00022
O13 0.00030 0.00022 0.00253
O14 -0.00025 -0.00172 0.00056
O15 -0.00026 0.00011 -0.00152
O16 -0.00093 0.00074 0.00009
Sn1 0.00011 -0.00093 0.00048
Sn2 0.00007 -0.00057 0.00092
Sn3 -0.00150 -0.00069 0.00075
Sn4 0.00103 -0.00001 0.00017
Sn5 0.01926 0.01823 0.01047
Sn6 -0.00224 -0.00121 0.00299
Sn7 0.00275 -0.00097 -0.00350
Sn8 0.01919 -0.00812 -0.01802
Sn9 0.00148 -0.00058 0.00291
Sn10 0.00248 0.00156 -0.00425
Sn11 -0.00311 0.00153 0.00140
Sn12 0.00149 0.00086 -0.00097
Sn13 0.00078 0.00091 0.00094
Sn14 -0.00042 0.00056 0.00125
Sn15 0.00022 0.00001 0.00005
Sn16 -0.00508 -0.00184 0.00061
Sn17 0.00688 0.00297 -0.00237
Sn18 -0.06954 -0.01641 0.00687
Sn19 0.00918 -0.00007 -0.00024
Sn20 -0.00266 -0.00336 0.00372
Pb1 0.00585 -0.00789 0.01106
Pb2 -0.00281 -0.00156 0.00252
Pb3 0.01682 0.01538 -0.01493
Pb4 0.00199 0.00337 0.00152

Sn18 moved by -0.01500 0.00000 0.00016
C1 -0.00043 0.00180 0.00000
C2 -0.00266 0.00064 0.00484
C3 0.00188 0.00011 0.00042
C4 0.00065 -0.00177 -0.00129
O1 0.00088 0.00027 -0.00167
O2 0.00004 -0.00094 -0.00104
O3 0.00094 -0.00046 -0.00310
O4 -0.00103 0.00059 -0.00106
O5 -0.00046 -0.00116 0.00020
O6 -0.00027 -0.00093 0.00004
O7 -0.00060 -0.00070 -0.00156
O8 0.00034 -0.00050 0.00060
O9 -0.00004 0.00166 0.00119
O10 -0.00058 0.00173 -0.00156
O11 -0.00013 -0.00039 -0.00193
O12 -0.00031 -0.00038 0.00091
O13 0.00022 -0.00014 0.00229
O14 -0.00064 -0.00085 0.00014
O15 0.00010 0.00015 -0.00138
O16 -0.00018 0.00052 0.00021
Sn1 -0.00052 -0.00060 -0.00008
Sn2 0.00020 -0.00055 0.00110
Sn3 -0.00036 -0.00031 -0.00005
Sn4 0.00096 0.00015 0.00103
Sn5 -0.01990 -0.01987 -0.01172
Sn6 -0.00063 -0.00306 -0.00200
Sn7 -0.00231 -0.00272 0.00131
Sn8 -0.01333 0.01318 0.01450
Sn9 -0.00583 -0.00173 0.00016
Sn10 0.00239 0.00286 -0.00151
Sn11 0.00128 -0.00019 -0.00040
Sn12 0.00119 0.00044 -0.00019
Sn13 0.00033 0.00107 -0.00007
Sn14 -0.00063 0.00025 0.00086
Sn15 0.00064 -0.00018 0.00279
Sn16 -0.00143 -0.00145 0.00005
Sn17 0.00279 -0.00069 0.00036
Sn18 0.07087 0.01306 -0.00507
Sn19 -0.01053 -0.00033 -0.00166
Sn20 -0.00206 0.00464 -0.00054
Pb1 -0.00752 0.00988 -0.01170
Pb2 -0.00805 -0.00181 -0.00010
Pb3 -0.00927 -0.01200 0.01496
Pb4 0.00401 0.00069 0.00166

Sn18 moved by 0.00026 0.01500 -0.00010
C1 -0.00027 0.00210 0.00027
C2 -0.00256 0.00053 0.00483
C3 0.00189 -0.00030 0.00034
C4 0.00069 -0.00188 -0.00131
O1 0.00090 0.00041 -0.00157
O2 0.00000 -0.00140 -0.00096
O3 0.00094 -0.00029 -0.00286
O4 -0.00078 0.00057 -0.00098
O5 -0.00061 -0.00123 0.00018
O6 -0.00036 -0.00083 0.00020
O7 -0.00038 -0.00100 -0.00125
O8 0.00047 -0.00095 0.00030
O9 0.00010 0.00181 0.00105
O10 -0.00081 0.00202 -0.00181
O11 -0.00003 -0.00027 -0.00180
O12 0.00002 -0.00057 0.00047
O13 0.00019 -0.00011 0.00228
O14 -0.00068 -0.00074 0.00019
O15 0.00046 0.00020 -0.00154
O16 -0.00002 0.00068 0.00056
Sn1 -0.00056 -0.00101 0.00002
Sn2 0.00002 -0.00049 0.00109
Sn3 -0.00094 -0.00011 0.00012
Sn4 0.00091 0.00031 0.00035
Sn5 0.02073 0.02631 0.01745
Sn6 -0.00065 -0.00197 0.00331
Sn7 -0.00097 -0.00085 0.00284
Sn8 -0.00862 0.01693 0.01322
Sn9 -0.00082 0.00194 0.00026
Sn10 0.00278 0.00449 -0.00201
Sn11 -0.00167 0.00228 0.00008
Sn12 0.00100 0.00069 -0.00031
Sn13 0.00126 0.00162 -0.00074
Sn14 -0.00081 0.00005 0.00065
Sn15 0.00028 -0.00052 0.00228
Sn16 -0.00214 0.00316 0.00275
Sn17 0.00662 0.00131 -0.00179
Sn18 -0.01579 -0.07341 -0.00926
Sn19 -0.00044 -0.00306 -0.00083
Sn20 -0.00719 0.00394 -0.00140
Pb1 -0.00597 0.00809 -0.01121
Pb2 -0.00444 -0.00074 -0.00061
Pb3 0.01557 0.01082 -0.01092
Pb4 0.00270 0.00146 -0.00197

Sn18 moved by -0.00026 -0.01500 0.00010
C1 -0.00061 0.00163 -0.00030
C2 -0.00278 0.00057 0.00504
C3 0.00185 0.00205 0.00079
C4 0.00055 -0.00261 -0.00217
O1 0.00078 0.00035 -0.00169
O2 0.00014 -0.00050 -0.00112
O3 0.00099 -0.00034 -0.00306
O4 -0.00097 -0.00062 -0.00130
O5 -0.00058 -0.00133 -0.00013
O6 -0.00027 -0.00085 0.00003
O7 -0.00098 -0.00044 -0.00228
O8 0.00010 -0.00077 -0.00015
O9 0.00020 0.00248 0.00116
O10 0.00022 0.00001 0.00006
O11 -0.00008 0.00061 -0.00122
O12 -0.00059 0.00008 0.00024
O13 0.00033 0.00019 0.00254
O14 -0.00021 -0.00183 0.00050
O15 -0.00061 0.00006 -0.00136
O16 -0.00108 0.00058 -0.00026
Sn1 0.00014 -0.00053 0.00038
Sn2 0.00026 -0.00064 0.00092
Sn3 -0.00092 -0.00090 0.00057
Sn4 0.00108 -0.00017 0.00085
Sn5 -0.02070 -0.02788 -0.01846
Sn6 -0.00228 -0.00232 -0.00234
Sn7 0.00140 -0.00278 -0.00504
Sn8 0.01447 -0.01157 -0.01656
Sn9 -0.00350 -0.00422 0.00283
Sn10 0.00210 -0.00007 -0.00373
Sn11 -0.00019 -0.00095 0.00089
Sn12 0.00167 0.00062 -0.00084
Sn13 -0.00015 0.00037 0.00157
Sn14 -0.00025 0.00076 0.00145
Sn15 0.00057 0.00037 0.00056
Sn16 -0.00430 -0.00650 -0.00200
Sn17 0.00313 0.00086 -0.00022
Sn18 0.01635 0.06936 0.01088
Sn19 -0.00076 0.00255 -0.00103
Sn20 0.00215 -0.00258 0.00444
Pb1 0.00443 -0.00610 0.01059
Pb2 -0.00640 -0.00259 0.00308
Pb3 -0.00806 -0.00704 0.01073
Pb4 0.00334 0.00261 0.00511

Sn18 moved by 0.00061 0.00331 0.01462
C1 -0.00014 0.00159 -0.00154
C2 -0.00219 -0.00002 0.00424
C3 0.00168 0.00039 0.00046
C4 0.00072 -0.00182 -0.00246
O1 0.00084 0.00068 -0.00110
O2 0.00000 -0.00080 -0.00064
O3 0.00081 0.00012 -0.00203
O4 -0.00066 0.00029 -0.00085
O5 -0.00070 -0.00128 0.00023
O6 -0.00072 -0.00129 0.00158
O7 0.00023 0.00083 -0.00073
O8 -0.00003 -0.00115 0.00120
O9 0.00013 0.00189 0.00133
O10 -0.00036 0.00133 -0.00092
O11 -0.00016 0.00024 -0.00125
O12 -0.00155 -0.00026 0.00268
O13 0.00038 -0.00035 0.00289
O14 -0.00040 -0.00109 0.00039
O15 0.00002 0.00011 -0.00126
O16 -0.00004 0.00001 0.00109
Sn1 -0.00039 -0.00025 -0.00097
Sn2 0.00057 -0.00062 0.00008
Sn3 -0.00137 -0.00052 -0.00007
Sn4 0.00118 0.00010 -0.00015
Sn5 0.01758 0.02243 0.01369
Sn6 -0.00011 -0.00093 0.00102
Sn7 -0.00096 -0.00426 -0.00356
Sn8 -0.01485 0.01907 0.01231
Sn9 -0.00138 0.00034 0.00111
Sn10 0.00321 0.00376 -0.00135
Sn11 -0.00036 0.00070 0.00098
Sn12 0.00083 0.00100 -0.00058
Sn13 0.00145 0.00232 -0.00130
Sn14 -0.00071 0.00070 0.00046
Sn15 0.00057 -0.00053 0.00226
Sn16 -0.00436 0.00092 0.00223
Sn17 0.00436 0.00134 0.00052
Sn18 -0.00075 -0.02858 -0.06065
Sn19 -0.00060 -0.00017 -0.00145
Sn20 -0.00019 -0.00437 0.00193
Pb1 0.00269 -0.00468 0.00360
Pb2 -0.00400 -0.00061 0.00144
Pb3 -0.00278 -0.00356 0.00798
Pb4 0.00252 -0.00306 0.01712

Sn18 moved by -0.00061 -0.00331 -0.01462
C1 -0.00075 0.00215 0.00157
C2 -0.00316 0.00112 0.00567
C3 0.00206 0.00134 0.00067
C4 0.00052 -0.00266 -0.00101
O1 0.00084 0.00008 -0.00217
O2 0.00014 -0.00112 -0.00144
O3 0.00111 -0.00076 -0.00392
O4 -0.00109 -0.00033 -0.00144
O5 -0.00048 -0.00128 -0.00020
O6 0.00010 -0.00037 -0.00139
O7 -0.00161 -0.00234 -0.00282
O8 0.00060 -0.00055 -0.00107
O9 0.00016 0.00240 0.00088
O10 -0.00024 0.00071 -0.00084
O11 0.00005 0.00009 -0.00178
O12 0.00105 -0.00023 -0.00204
O13 0.00014 0.00043 0.00192
O14 -0.00049 -0.00147 0.00030
O15 -0.00018 0.00015 -0.00165
O16 -0.00105 0.00126 -0.00079
Sn1 -0.00003 -0.00131 0.00141
Sn2 -0.00030 -0.00051 0.00195
Sn3 -0.00048 -0.00049 0.00076
Sn4 0.00082 0.00006 0.00135
Sn5 -0.01794 -0.02417 -0.01527
Sn6 -0.00278 -0.00334 0.00001
Sn7 0.00138 0.00055 0.00128
Sn8 0.02098 -0.01401 -0.01567
Sn9 -0.00300 -0.00264 0.00196
Sn10 0.00168 0.00067 -0.00442
Sn11 -0.00147 0.00067 0.00001
Sn12 0.00184 0.00031 -0.00056
Sn13 -0.00034 -0.00032 0.00216
Sn14 -0.00034 0.00010 0.00165
Sn15 0.00029 0.00036 0.00059
Sn16 -0.00214 -0.00427 -0.00149
Sn17 0.00539 0.00086 -0.00248
Sn18 0.00117 0.02466 0.06404
Sn19 -0.00057 -0.00025 -0.00043
Sn20 -0.00458 0.00545 0.00146
Pb1 -0.00460 0.00694 -0.00451
Pb2 -0.00692 -0.00280 0.00101
Pb3 0.01070 0.00749 -0.00848
Pb4 0.00352 0.00737 -0.01481

Sn19 moved by 0.01500 0.00000 -0.00016
C1 -0.00033 0.00166 -0.00018
C2 -0.00260 0.00050 0.00498
C3 0.00196 0.00037 0.00053
C4 0.00065 -0.00184 -0.00163
O1 0.00089 0.00039 -0.00167
O2 0.00008 -0.00070 -0.00111
O3 0.00099 -0.00037 -0.00283
O4 -0.00111 0.00021 -0.00098
O5 -0.00044 -0.00121 0.00008
O6 -0.00028 -0.00076 -0.00002
O7 -0.00176 -0.00078 -0.00182
O8 0.00062 -0.00070 0.00041
O9 -0.00006 0.00172 0.00139
O10 -0.00035 0.00135 -0.00095
O11 -0.00014 -0.00018 -0.00179
O12 0.00020 -0.00029 0.00054
O13 0.00014 -0.00025 0.00241
O14 -0.00048 -0.00094 0.00013
O15 0.00018 0.00018 -0.00125
O16 0.00016 0.00084 0.00027
Sn1 -0.00065 -0.00100 0.00033
Sn2 0.00024 -0.00035 0.00108
Sn3 -0.00007 0.00010 0.00054
Sn4 0.00075 0.00003 0.00083
Sn5 0.03249 -0.02033 -0.01657
Sn6 -0.00113 -0.00366 0.00023
Sn7 -0.00186 -0.00321 -0.00214
Sn8 0.00198 0.00143 -0.00168
Sn9 -0.00362 -0.00090 0.00170
Sn10 0.00865 0.01151 0.00648
Sn11 0.00252 0.00031 0.00040
Sn12 0.00071 0.00071 0.00032
Sn13 0.00055 0.00106 -0.00027
Sn14 -0.00073 0.00029 0.00105
Sn15 0.00068 -0.00023 0.00185
Sn16 -0.00068 -0.00177 0.00024
Sn17 0.00529 0.00064 0.00172
Sn18 0.01074 -0.00190 0.00072
Sn19 -0.07282 0.01855 0.01356
Sn20 0.01023 0.01024 -0.01448
Pb1 -0.00303 0.00088 -0.00191
Pb2 -0.00498 -0.00139 0.00039
Pb3 0.01320 -0.01151 0.00787
Pb4 0.00320 0.00127 0.00117

Sn19 moved by -0.01500 0.00000 0.00016
C1 -0.00056 0.00206 0.00016
C2 -0.00275 0.00061 0.00491
C3 0.00178 0.00137 0.00059
C4 0.00059 -0.00265 -0.00186
O1 0.00079 0.00036 -0.00160
O2 0.00007 -0.00120 -0.00096
O3 0.00094 -0.00027 -0.00309
O4 -0.00065 -0.00026 -0.00129
O5 -0.00075 -0.00135 -0.00003
O6 -0.00034 -0.00091 0.00023
O7 0.00039 -0.00070 -0.00175
O8 -0.00005 -0.00100 -0.00027
O9 0.00035 0.00258 0.00082
O10 -0.00024 0.00068 -0.00080
O11 0.00003 0.00052 -0.00124
O12 -0.00075 -0.00020 0.00014
O13 0.00038 0.00032 0.00241
O14 -0.00041 -0.00163 0.00056
O15 -0.00033 0.00009 -0.00166
O16 -0.00125 0.00044 0.00003
Sn1 0.00023 -0.00056 0.00010
Sn2 0.00003 -0.00078 0.00094
Sn3 -0.00176 -0.00109 0.00016
Sn4 0.00123 0.00012 0.00037
Sn5 -0.03508 0.01920 0.01570
Sn6 -0.00176 -0.00060 0.00075
Sn7 0.00224 -0.00053 -0.00010
Sn8 0.00346 0.00415 -0.00137
Sn9 -0.00070 -0.00132 0.00136
Sn10 -0.00362 -0.00680 -0.01211
Sn11 -0.00441 0.00110 0.00059
Sn12 0.00195 0.00060 -0.00147
Sn13 0.00054 0.00093 0.00110
Sn14 -0.00033 0.00052 0.00105
Sn15 0.00017 0.00006 0.00099
Sn16 -0.00581 -0.00159 0.00053
Sn17 0.00440 0.00155 -0.00369
Sn18 -0.00894 -0.00187 0.00156
Sn19 0.07273 -0.02059 -0.01624
Sn20 -0.01466 -0.00875 0.01740
Pb1 0.00109 0.00138 0.00111
Pb2 -0.00590 -0.00196 0.00215
Pb3 -0.00518 0.01511 -0.00817
Pb4 0.00282 0.00282 0.00195

Sn19 moved by 0.00026 0.01500 -0.00010
C1 -0.00038 0.00170 -0.00024
C2 -0.00269 0.00087 0.00490
C3 0.00146 0.00058 0.00042
C4 0.00060 -0.00210 -0.00109
O1 0.00073 0.00026 -0.00182
O2 0.00009 -0.00077 -0.00110
O3 0.00092 -0.00040 -0.00306
O4 -0.00089 0.00072 -0.00073
O5 -0.00051 -0.00126 0.00016
O6 -0.00032 -0.00090 0.00010
O7 -0.00147 -0.00090 -0.00184
O8 0.00006 -0.00033 0.00002
O9 0.00021 0.00209 0.00162
O10 -0.00022 0.00137 -0.00114
O11 -0.00010 -0.00003 -0.00200
O12 -0.00005 -0.00052 0.00071
O13 0.00033 0.00022 0.00210
O14 -0.00041 -0.00123 0.00044
O15 -0.00003 0.00021 -0.00244
O16 -0.00042 0.00090 -0.00049
Sn1 -0.00028 -0.00059 0.00039
Sn2 0.00026 -0.00099 0.00137
Sn3 -0.00056 0.00019 0.00071
Sn4 0.00103 -0.00030 0.00070
Sn5 -0.02229 0.00995 0.00626
Sn6 -0.00343 -0.00143 0.00116
Sn7 0.00049 0.00252 -0.00329
Sn8 0.00259 0.00301 -0.00181
Sn9 -0.00154 0.00082 0.00270
Sn10 0.00949 0.01846 0.00817
Sn11 -0.00136 0.00354 0.00185
Sn12 0.00159 -0.00017 -0.00055
Sn13 0.00025 0.00082 0.00041
Sn14 -0.00053 0.00053 0.00130
Sn15 0.00048 -0.00038 0.00238
Sn16 -0.00192 -0.00354 -0.00114
Sn17 0.00600 0.00051 -0.00206
Sn18 0.00107 -0.00464 0.00182
Sn19 0.01716 -0.07126 0.00895
Sn20 0.00584 0.01110 -0.01323
Pb1 0.00003 0.00392 -0.00147
Pb2 -0.00489 -0.00150 0.00401
Pb3 -0.00861 0.02654 -0.01465
Pb4 0.00223 0.00239 0.00144

Sn19 moved by -0.00026 -0.01500 0.00010
C1 -0.00051 0.00202 0.00020
C2 -0.00265 0.00023 0.00498
C3 0.00226 0.00117 0.00070
C4 0.00064 -0.00239 -0.00242
O1 0.00096 0.00050 -0.00144
O2 0.00006 -0.00113 -0.00098
O3 0.00100 -0.00022 -0.00285
O4 -0.00086 -0.00076 -0.00154
O5 -0.00068 -0.00131 -0.00011
O6 -0.00030 -0.00078 0.00012
O7 0.00009 -0.00057 -0.00171
O8 0.00052 -0.00139 0.00012
O9 0.00009 0.00220 0.00060
O10 -0.00036 0.00066 -0.00060
O11 -0.00001 0.00038 -0.00101
O12 -0.00051 0.00003 -0.00001
O13 0.00019 -0.00016 0.00273
O14 -0.00047 -0.00134 0.00027
O15 -0.00013 0.00006 -0.00043
O16 -0.00067 0.00037 0.00079
Sn1 -0.00014 -0.00096 0.00003
Sn2 0.00000 -0.00012 0.00063
Sn3 -0.00128 -0.00119 -0.00003
Sn4 0.00096 0.00043 0.00049
Sn5 0.02090 -0.01234 -0.00779
Sn6 0.00058 -0.00281 -0.00016
Sn7 -0.00005 -0.00621 0.00104
Sn8 0.00288 0.00259 -0.00123
Sn9 -0.00279 -0.00306 0.00035
Sn10 -0.00402 -0.01333 -0.01358
Sn11 -0.00051 -0.00218 -0.00084
Sn12 0.00108 0.00148 -0.00061
Sn13 0.00085 0.00117 0.00042
Sn14 -0.00053 0.00028 0.00080
Sn15 0.00036 0.00022 0.00044
Sn16 -0.00462 0.00021 0.00189
Sn17 0.00378 0.00176 0.00011
Sn18 0.00047 0.00096 0.00049
Sn19 -0.01952 0.07062 -0.01174
Sn20 -0.01022 -0.00986 0.01626
Pb1 -0.00204 -0.00166 0.00067
Pb2 -0.00598 -0.00186 -0.00153
Pb3 0.01735 -0.02341 0.01476
Pb4 0.00380 0.00170 0.00170

Sn19 moved by 0.00061 0.00331 0.01462
C1 0.00010 0.00134 -0.00161
C2 -0.00269 0.00044 0.00493
C3 0.00022 0.00075 -0.00024
C4 0.00090 -0.00158 -0.00268
O1 0.00086 0.00061 -0.00140
O2 0.00040 -0.00047 -0.00029
O3 0.00103 -0.00041 -0.00247
O4 -0.00069 0.00110 0.00013
O5 -0.00044 -0.00161 -0.00001
O6 -0.00064 -0.00121 0.00115
O7 -0.00183 -0.00069 -0.00177
O8 -0.00006 -0.00037 0.00021
O9 0.00018 0.00208 0.00332
O10 0.00014 0.00129 -0.00067
O11 -0.00004 0.00031 -0.00097
O12 -0.00034 -0.00017 0.00211
O13 0.00009 -0.00045 0.00336
O14 -0.00015 -0.00180 0.00170
O15 -0.00009 0.00022 -0.00042
O16 -0.00040 0.00079 -0.00055
Sn1 0.00015 -0.00049 -0.00033
Sn2 0.00023 -0.00103 0.00015
Sn3 0.00006 0.00079 0.00021
Sn4 0.00094 -0.00052 0.00015
Sn5 -0.01822 0.00667 0.00656
Sn6 -0.00251 -0.00098 0.00240
Sn7 -0.00039 -0.00258 -0.00101
Sn8 0.00392 0.00376 -0.00119
Sn9 -0.00261 -0.00167 0.00212
Sn10 0.00742 0.01304 0.00495
Sn11 0.00001 0.00105 -0.00010
Sn12 0.00203 0.00032 -0.00019
Sn13 -0.00112 0.00159 -0.00009
Sn14 -0.00062 0.00070 0.00051
Sn15 0.00046 -0.00045 0.00062
Sn16 -0.00224 -0.00082 0.00000
Sn17 0.00673 0.00071 -0.00020
Sn18 0.00190 -0.00243 0.00070
Sn19 0.01456 -0.00589 -0.06287
Sn20 -0.01471 -0.01209 0.00935
Pb1 -0.00191 0.00044 0.00009
Pb2 -0.00342 0.00386 0.02786
Pb3 0.00986 -0.00574 0.00482
Pb4 0.00293 0.00156 0.00163

Sn19 moved by -0.00061 -0.00331 -0.01462
C1 -0.00099 0.00239 0.00162
C2 -0.00266 0.00066 0.00498
C3 0.00355 0.00102 0.00138
C4 0.00033 -0.00293 -0.00078
O1 0.00082 0.00015 -0.00187
O2 -0.00026 -0.00144 -0.00179
O3 0.00089 -0.00022 -0.00347
O4 -0.00106 -0.00121 -0.00245
O5 -0.00075 -0.00095 0.00005
O6 0.00003 -0.00046 -0.00094
O7 0.00049 -0.00076 -0.00177
O8 0.00063 -0.00135 -0.00008
O9 0.00013 0.00225 -0.00114
O10 -0.00074 0.00071 -0.00107
O11 -0.00006 0.00004 -0.00206
O12 -0.00024 -0.00031 -0.00145
O13 0.00044 0.00054 0.00143
O14 -0.00075 -0.00078 -0.00101
O15 -0.00007 0.00005 -0.00250
O16 -0.00070 0.00051 0.00087
Sn1 -0.00056 -0.00107 0.00078
Sn2 0.00004 -0.00010 0.00188
Sn3 -0.00196 -0.00180 0.00050
Sn4 0.00106 0.00068 0.00106
Sn5 0.01700 -0.00898 -0.00841
Sn6 -0.00034 -0.00329 -0.00139
Sn7 0.00079 -0.00113 -0.00125
Sn8 0.00147 0.00183 -0.00182
Sn9 -0.00171 -0.00061 0.00095
Sn10 -0.00228 -0.00820 -0.01070
Sn11 -0.00188 0.00034 0.00110
Sn12 0.00066 0.00097 -0.00088
Sn13 0.00223 0.00041 0.00094
Sn14 -0.00043 0.00010 0.00160
Sn15 0.00038 0.00029 0.00221
Sn16 -0.00425 -0.00255 0.00075
Sn17 0.00305 0.00150 -0.00172
Sn18 -0.00033 -0.00135 0.00156
Sn19 -0.01581 0.00514 0.06275
Sn20 0.01010 0.01330 -0.00595
Pb1 -0.00002 0.00183 -0.00096
Pb2 -0.00749 -0.00753 -0.02706
Pb3 -0.00185 0.00976 -0.00543
Pb4 0.00311 0.00255 0.00149

Sn20 moved by 0.01500 0.00000 -0.00016
C1 -0.00054 0.00227 0.00040
C2 -0.00257 0.00050 0.00481
C3 0.00206 0.00121 0.00059
C4 0.00063 -0.00226 -0.00196
O1 0.00101 0.00042 -0.00148
O2 0.00007 -0.00131 -0.00112
O3 0.00093 -0.00025 -0.00283
O4 -0.00072 -0.00054 -0.00136
O5 -0.00075 -0.00145 0.00014
O6 -0.00024 -0.00074 -0.00009
O7 -0.00025 -0.00096 -0.00161
O8 0.00053 -0.00130 -0.00007
O9 0.00027 0.00239 0.00102
O10 -0.00042 0.00064 -0.00060
O11 -0.00008 0.00028 -0.00126
O12 -0.00028 -0.00011 -0.00042
O13 0.00019 0.00013 0.00266
O14 -0.00045 -0.00152 0.00045
O15 0.00038 0.00016 -0.00139
O16 -0.00016 0.00110 -0.00053
Sn1 -0.00021 -0.00076 0.00068
Sn2 -0.00024 -0.00047 0.00083
Sn3 -0.00177 -0.00046 0.00073
Sn4 0.00117 0.00067 0.00034
Sn5 0.00195 -0.00122 0.00179
Sn6 -0.00310 -0.00113 -0.00013
Sn7 0.00347 -0.00345 -0.00149
Sn8 0.00461 0.00230 -0.00276
Sn9 0.01504 -0.01496 0.01214
Sn10 0.00105 -0.00120 -0.00499
Sn11 -0.00092 0.00250 -0.00160
Sn12 0.00178 0.00032 -0.00115
Sn13 0.00007 0.00127 0.00029
Sn14 -0.00069 0.00015 0.00071
Sn15 0.00038 -0.00017 0.00063
Sn16 -0.00180 0.00114 0.00325
Sn17 0.01302 -0.00198 -0.00070
Sn18 0.00049 -0.00658 0.00449
Sn19 0.01170 0.00746 -0.01584
Sn20 -0.05797 0.01467 0.00024
Pb1 0.00309 0.00170 0.00034
Pb2 -0.00014 0.00726 0.01026
Pb3 0.00200 0.00094 0.00148
Pb4 0.00739 -0.00668 -0.00495

Sn20 moved by -0.01500 0.00000 0.00016
C1 -0.00035 0.00146 -0.00041
C2 -0.00278 0.00061 0.00508
C3 0.00168 0.00053 0.00053
C4 0.00061 -0.00223 -0.00152
O1 0.00067 0.00033 -0.00179
O2 0.00008 -0.00059 -0.00096
O3 0.00100 -0.00039 -0.00309
O4 -0.00103 0.00049 -0.00092
O5 -0.00044 -0.00111 -0.00009
O6 -0.00038 -0.00093 0.00029
O7 -0.00114 -0.00049 -0.00194
O8 0.00005 -0.00041 0.00020
O9 0.00003 0.00190 0.00118
O10 -0.00018 0.00139 -0.00115
O11 -0.00003 0.00005 -0.00178
O12 -0.00027 -0.00036 0.00109
O13 0.00033 -0.00005 0.00215
O14 -0.00044 -0.00104 0.00024
O15 -0.00053 0.00011 -0.00152
O16 -0.00092 0.00017 0.00084
Sn1 -0.00022 -0.00079 -0.00025
Sn2 0.00051 -0.00065 0.00119
Sn3 -0.00009 -0.00054 -0.00004
Sn4 0.00083 -0.00052 0.00087
Sn5 -0.00290 -0.00120 -0.00341
Sn6 0.00026 -0.00306 0.00118
Sn7 -0.00303 -0.00016 -0.00065
Sn8 0.00082 0.00335 -0.00033
Sn9 -0.01965 0.01323 -0.00952
Sn10 0.00386 0.00559 -0.00089
Sn11 -0.00093 -0.00110 0.00256
Sn12 0.00089 0.00098 0.00001
Sn13 0.00102 0.00071 0.00053
Sn14 -0.00037 0.00066 0.00139
Sn15 0.00047 0.00001 0.00221
Sn16 -0.00468 -0.00436 -0.00243
Sn17 -0.00298 0.00422 -0.00129
Sn18 0.00105 0.00264 -0.00212
Sn19 -0.01322 -0.00830 0.01441
Sn20 0.05355 -0.01339 0.00328
Pb1 -0.00503 0.00061 -0.00119
Pb2 -0.01092 -0.01091 -0.00794
Pb3 0.00605 0.00306 -0.00198
Pb4 -0.00125 0.01049 0.00792

Sn20 moved by 0.00026 0.01500 -0.00010
C1 -0.00037 0.00197 -0.00025
C2 -0.00291 0.00013 0.00554
C3 0.00271 0.00049 0.00088
C4 0.00069 -0.00198 -0.00197
O1 0.00075 0.00068 -0.00173
O2 0.00011 -0.00109 -0.00093
O3 0.00108 -0.00039 -0.00318
O4 -0.00104 -0.00019 -0.00167
O5 -0.00010 -0.00112 -0.00039
O6 -0.00039 -0.00109 0.00046
O7 0.00025 -0.00032 -0.00092
O8 0.00001 -0.00090 0.00032
O9 0.00009 0.00209 0.00098
O10 -0.00042 0.00117 -0.00094
O11 0.00009 0.00029 -0.00133
O12 -0.00067 -0.00029 0.00070
O13 0.00029 -0.00008 0.00257
O14 -0.00070 -0.00078 -0.00051
O15 -0.00051 -0.00004 -0.00108
O16 0.00029 0.00009 -0.00047
Sn1 -0.00007 0.00023 0.00027
Sn2 0.00014 -0.00095 0.00091
Sn3 -0.00162 -0.00061 0.00097
Sn4 0.00129 0.00019 0.00056
Sn5 -0.00173 0.00035 0.00142
Sn6 -0.00261 0.00251 -0.00113
Sn7 -0.00132 -0.00162 -0.00152
Sn8 0.00438 0.00340 -0.00242
Sn9 -0.01750 0.01629 -0.01256
Sn10 0.00074 0.00327 0.00447
Sn11 -0.00087 0.00313 -0.00213
Sn12 0.00061 0.00038 0.00024
Sn13 -0.00008 0.00139 -0.00008
Sn14 -0.00038 0.00058 0.00118
Sn15 -0.00008 0.00003 0.00081
Sn16 -0.00081 -0.00127 0.00379
Sn17 0.00495 -0.00203 -0.00113
Sn18 -0.00317 0.00119 -0.00429
Sn19 0.00888 0.01012 -0.01684
Sn20 0.01118 -0.05461 0.01116
Pb1 -0.00195 0.00619 0.00074
Pb2 -0.00005 0.00356 0.01089
Pb3 0.00484 0.00207 0.00106
Pb4 -0.00399 0.00757 0.00752

Sn20 moved by -0.00026 -0.01500 0.00010
C1 -0.00053 0.00177 0.00025
C2 -0.00244 0.00097 0.00436
C3 0.00103 0.00125 0.00025
C4 0.00054 -0.00252 -0.00151
O1 0.00094 0.00008 -0.00154
O2 0.00003 -0.00082 -0.00115
O3 0.00085 -0.00025 -0.00274
O4 -0.00071 0.00013 -0.00062
O5 -0.00109 -0.00144 0.00042
O6 -0.00022 -0.00058 -0.00025
O7 -0.00163 -0.00112 -0.00262
O8 0.00057 -0.00081 -0.00018
O9 0.00021 0.00221 0.00122
O10 -0.00018 0.00086 -0.00081
O11 -0.00020 0.00006 -0.00170
O12 0.00011 -0.00019 -0.00004
O13 0.00023 0.00016 0.00224
O14 -0.00018 -0.00179 0.00119
O15 0.00036 0.00031 -0.00182
O16 -0.00137 0.00118 0.00076
Sn1 -0.00036 -0.00178 0.00016
Sn2 0.00013 -0.00016 0.00110
Sn3 -0.00024 -0.00039 -0.00027
Sn4 0.00070 -0.00004 0.00065
Sn5 0.00073 -0.00277 -0.00313
Sn6 -0.00028 -0.00677 0.00216
Sn7 0.00174 -0.00210 -0.00069
Sn8 0.00109 0.00225 -0.00062
Sn9 0.01249 -0.01809 0.01514
Sn10 0.00411 0.00109 -0.01022
Sn11 -0.00094 -0.00174 0.00305
Sn12 0.00207 0.00093 -0.00138
Sn13 0.00116 0.00059 0.00092
Sn14 -0.00067 0.00022 0.00092
Sn15 0.00094 -0.00020 0.00203
Sn16 -0.00555 -0.00191 -0.00291
Sn17 0.00486 0.00422 -0.00085
Sn18 0.00499 -0.00527 0.00683
Sn19 -0.01039 -0.01077 0.01529
Sn20 -0.01522 0.05606 -0.00762
Pb1 -0.00005 -0.00389 -0.00160
Pb2 -0.01117 -0.00717 -0.00861
Pb3 0.00323 0.00187 -0.00153
Pb4 0.01031 -0.00366 -0.00461

Sn20 moved by 0.00061 0.00331 0.01462
C1 -0.00003 0.00141 -0.00143
C2 -0.00252 0.00072 0.00446
C3 0.00071 0.00079 0.00004
C4 0.00068 -0.00175 -0.00216
O1 0.00082 0.00037 -0.00126
O2 0.00008 -0.00074 -0.00043
O3 0.00096 -0.00027 -0.00243
O4 -0.00049 0.00076 -0.00033
O5 -0.00109 -0.00180 0.00012
O6 -0.00074 -0.00127 0.00133
O7 -0.00028 0.00030 -0.00010
O8 -0.00003 -0.00044 0.00000
O9 0.00019 0.00187 0.00197
O10 -0.00010 0.00121 -0.00066
O11 -0.00021 -0.00006 -0.00157
O12 -0.00109 -0.00039 0.00248
O13 0.00019 -0.00012 0.00274
O14 -0.00023 -0.00166 0.00144
O15 0.00028 0.00032 -0.00104
O16 -0.00038 0.00099 0.00075
Sn1 0.00002 -0.00088 0.00001
Sn2 0.00004 -0.00095 0.00089
Sn3 -0.00090 -0.00003 -0.00037
Sn4 0.00142 -0.00012 0.00023
Sn5 0.00231 -0.00208 0.00136
Sn6 -0.00249 -0.00292 0.00143
Sn7 -0.00125 -0.00228 0.00081
Sn8 0.00211 0.00553 -0.00491
Sn9 0.00772 -0.01241 0.00959
Sn10 -0.00111 0.01296 0.03257
Sn11 -0.00063 0.00127 0.00078
Sn12 0.00155 0.00068 -0.00156
Sn13 0.00056 0.00106 -0.00068
Sn14 -0.00081 0.00040 0.00045
Sn15 0.00041 -0.00134 0.00499
Sn16 0.00157 0.00218 0.00258
Sn17 0.00558 0.00039 -0.00065
Sn18 0.00197 -0.00422 0.00084
Sn19 -0.01354 -0.01177 0.00642
Sn20 -0.00370 -0.00259 -0.07105
Pb1 0.00077 0.00281 -0.00030
Pb2 -0.00028 0.00464 0.00658
Pb3 0.00468 0.00263 0.00068
Pb4 -0.00274 0.00682 0.00534

Sn20 moved by -0.00061 -0.00331 -0.01462
C1 -0.00085 0.00232 0.00140
C2 -0.00283 0.00038 0.00542
C3 0.00302 0.00098 0.00108
C4 0.00057 -0.00272 -0.00139
O1 0.00086 0.00039 -0.00199
O2 0.00007 -0.00116 -0.00164
O3 0.00096 -0.00036 -0.00348
O4 -0.00126 -0.00082 -0.00194
O5 -0.00011 -0.00078 -0.00007
O6 0.00012 -0.00041 -0.00109
O7 -0.00113 -0.00175 -0.00344
O8 0.00058 -0.00127 0.00015
O9 0.00010 0.00242 0.00024
O10 -0.00050 0.00080 -0.00108
O11 0.00010 0.00043 -0.00139
O12 0.00053 -0.00007 -0.00179
O13 0.00033 0.00020 0.00213
O14 -0.00064 -0.00092 -0.00072
O15 -0.00044 -0.00006 -0.00182
O16 -0.00073 0.00027 -0.00043
Sn1 -0.00040 -0.00067 0.00038
Sn2 0.00022 -0.00019 0.00109
Sn3 -0.00095 -0.00097 0.00105
Sn4 0.00059 0.00027 0.00096
Sn5 -0.00321 -0.00033 -0.00302
Sn6 -0.00037 -0.00132 -0.00042
Sn7 0.00166 -0.00144 -0.00309
Sn8 0.00334 0.00007 0.00187
Sn9 -0.01215 0.01028 -0.00644
Sn10 0.00574 -0.00801 -0.03625
Sn11 -0.00125 0.00012 0.00023
Sn12 0.00114 0.00067 0.00037
Sn13 0.00053 0.00094 0.00152
Sn14 -0.00024 0.00040 0.00164
Sn15 0.00045 0.00120 -0.00231
Sn16 -0.00785 -0.00536 -0.00179
Sn17 0.00420 0.00187 -0.00128
Sn18 -0.00039 0.00045 0.00144
Sn19 0.01216 0.01114 -0.00836
Sn20 -0.00083 0.00337 0.07235
Pb1 -0.00274 -0.00051 -0.00051
Pb2 -0.01085 -0.00826 -0.00411
Pb3 0.00336 0.00141 -0.00114
Pb4 0.00911 -0.00302 -0.00237

Pb1 moved by 0.01500 0.00000 -0.00016
C1 -0.00054 0.00136 0.00004
C2 -0.00347 0.00053 0.00599
C3 0.00187 0.00066 0.00047
C4 0.00062 -0.00218 -0.00209
O1 0.00128 0.00043 -0.00212
O2 0.00018 -0.00064 -0.00110
O3 0.00125 -0.00072 -0.00384
O4 -0.00088 -0.00006 -0.00095
O5 -0.00017 -0.00135 -0.00037
O6 0.00000 -0.00055 -0.00034
O7 -0.00080 -0.00139 -0.00270
O8 0.00126 -0.00124 0.00046
O9 0.00000 0.00197 0.00117
O10 -0.00043 0.00115 -0.00084
O11 -0.00006 0.00014 -0.00134
O12 -0.00001 -0.00015 0.00026
O13 -0.00022 -0.00026 0.00278
O14 -0.00044 -0.00125 0.00023
O15 0.00013 0.00007 -0.00019
O16 -0.00015 0.00140 0.00034
Sn1 -0.00131 -0.00282 0.00181
Sn2 -0.00035 0.00056 -0.00118
Sn3 -0.00037 -0.00026 0.00022
Sn4 0.00100 0.00007 0.00075
Sn5 -0.00033 -0.00145 -0.00133
Sn6 0.00064 -0.00273 0.00040
Sn7 0.01217 -0.01683 -0.00887
Sn8 0.00112 0.00347 -0.00106
Sn9 -0.00175 -0.00158 0.00180
Sn10 0.00088 0.00219 -0.00414
Sn11 0.00006 0.00121 0.00114
Sn12 0.00178 0.00092 -0.00044
Sn13 0.00020 0.00156 0.00007
Sn14 -0.00087 0.00023 0.00120
Sn15 0.00059 -0.00014 0.00057
Sn16 0.00457 0.00900 0.00672
Sn17 0.00161 -0.00094 -0.00088
Sn18 0.00733 -0.00686 0.00558
Sn19 -0.00262 0.00090 -0.00211
Sn20 0.00173 -0.00049 0.00356
Pb1 -0.03427 0.01354 -0.00341
Pb2 -0.00498 -0.00188 0.00098
Pb3 0.01047 0.00141 0.00061
Pb4 0.00326 0.00301 0.00206

Pb1 moved by -0.01500 0.00000 0.00016
C1 -0.00035 0.00236 -0.00006
C2 -0.00185 0.00058 0.00386
C3 0.00186 0.00110 0.00065
C4 0.00061 -0.00231 -0.00141
O1 0.00040 0.00031 -0.00113
O2 -0.00003 -0.00126 -0.00098
O3 0.00067 0.00009 -0.00207
O4 -0.00087 0.00000 -0.00133
O5 -0.00101 -0.00119 0.00044
O6 -0.00062 -0.00111 0.00055
O7 -0.00058 -0.00008 -0.00086
O8 -0.00068 -0.00048 -0.00031
O9 0.00029 0.00233 0.00103
O10 -0.00016 0.00087 -0.00090
O11 -0.00005 0.00021 -0.00168
O12 -0.00055 -0.00033 0.00042
O13 0.00074 0.00034 0.00204
O14 -0.00044 -0.00132 0.00047
O15 -0.00029 0.00020 -0.00270
O16 -0.00094 -0.00011 -0.00004
Sn1 0.00084 0.00127 -0.00138
Sn2 0.00064 -0.00169 0.00320
Sn3 -0.00147 -0.00075 0.00046
Sn4 0.00099 0.00008 0.00044
Sn5 -0.00066 -0.00093 -0.00031
Sn6 -0.00351 -0.00156 0.00055
Sn7 -0.01143 0.01254 0.00624
Sn8 0.00432 0.00212 -0.00185
Sn9 -0.00261 -0.00072 0.00125
Sn10 0.00401 0.00223 -0.00167
Sn11 -0.00188 0.00015 -0.00016
Sn12 0.00089 0.00038 -0.00070
Sn13 0.00089 0.00042 0.00077
Sn14 -0.00019 0.00059 0.00089
Sn15 0.00026 -0.00003 0.00227
Sn16 -0.01128 -0.01272 -0.00622
Sn17 0.00813 0.00318 -0.00113
Sn18 -0.00589 0.00346 -0.00360
Sn19 0.00149 -0.00125 0.00015
Sn20 -0.00642 0.00154 -0.00016
Pb1 0.03211 -0.01063 0.00341
Pb2 -0.00596 -0.00149 0.00148
Pb3 -0.00225 0.00257 -0.00102
Pb4 0.00280 0.00106 0.00104

Pb1 moved by 0.00026 0.01500 -0.00010
C1 -0.00034 0.00210 -0.00026
C2 -0.00420 -0.00152 0.00904
C3 0.00203 0.00024 0.00068
C4 0.00075 -0.00168 -0.00174
O1 0.00090 0.00183 -0.00239
O2 0.00005 -0.00098 -0.00107
O3 0.00166 -0.00050 -0.00480
O4 -0.00089 0.00011 -0.00118
O5 -0.00082 -0.00136 -0.00227
O6 -0.00051 -0.00092 0.00067
O7 -0.00021 -0.00064 -0.00214
O8 0.00003 -0.00172 0.00077
O9 0.00004 0.00176 0.00080
O10 -0.00036 0.00143 -0.00111
O11 -0.00007 -0.00003 -0.00167
O12 -0.00045 -0.00025 0.00077
O13 0.00045 -0.00003 0.00248
O14 -0.00077 -0.00101 0.00004
O15 0.00024 0.00025 -0.00189
O16 -0.00075 -0.00061 0.00027
Sn1 -0.00135 0.00072 -0.00207
Sn2 0.00107 -0.00159 0.00004
Sn3 -0.00096 -0.00034 0.00054
Sn4 0.00111 0.00019 0.00076
Sn5 0.00019 0.00109 -0.00010
Sn6 -0.00124 -0.00126 -0.00015
Sn7 -0.01573 0.00991 0.00696
Sn8 0.00395 0.00178 -0.00746
Sn9 -0.00173 -0.00202 0.00087
Sn10 0.00230 -0.00067 -0.00151
Sn11 -0.00129 0.00209 0.00086
Sn12 0.00254 0.00195 -0.00029
Sn13 0.00033 0.00325 0.00095
Sn14 -0.00068 -0.00001 0.00179
Sn15 0.00037 -0.00023 0.00193
Sn16 0.00858 0.01458 0.00871
Sn17 0.00439 0.00092 -0.00087
Sn18 -0.00830 0.00537 -0.00619
Sn19 -0.00088 0.00260 -0.00231
Sn20 -0.00175 0.00553 0.00227
Pb1 0.01070 -0.03755 -0.00399
Pb2 -0.00557 -0.00235 0.00117
Pb3 0.00377 -0.00166 0.00134
Pb4 0.00337 0.00119 0.00171

Pb1 moved by -0.00026 -0.01500 0.00010
C1 -0.00056 0.00163 0.00026
C2 -0.00116 0.00258 0.00086
C3 0.00171 0.00149 0.00044
C4 0.00049 -0.00280 -0.00175
O1 0.00079 -0.00106 -0.00087
O2 0.00009 -0.00093 -0.00101
O3 0.00027 -0.00013 -0.00113
O4 -0.00086 -0.00016 -0.00110
O5 -0.00036 -0.00116 0.00232
O6 -0.00011 -0.00075 -0.00046
O7 -0.00116 -0.00083 -0.00142
O8 0.00055 0.00000 -0.00065
O9 0.00026 0.00253 0.00140
O10 -0.00023 0.00060 -0.00064
O11 -0.00004 0.00037 -0.00135
O12 -0.00011 -0.00024 -0.00010
O13 0.00007 0.00010 0.00235
O14 -0.00012 -0.00155 0.00065
O15 -0.00038 0.00002 -0.00101
O16 -0.00035 0.00188 0.00003
Sn1 0.00096 -0.00227 0.00255
Sn2 -0.00082 0.00050 0.00198
Sn3 -0.00089 -0.00067 0.00014
Sn4 0.00086 -0.00003 0.00044
Sn5 -0.00115 -0.00349 -0.00158
Sn6 -0.00165 -0.00302 0.00120
Sn7 0.01670 -0.01402 -0.00964
Sn8 0.00147 0.00383 0.00454
Sn9 -0.00263 -0.00029 0.00220
Sn10 0.00258 0.00510 -0.00429
Sn11 -0.00057 -0.00071 0.00014
Sn12 0.00014 -0.00064 -0.00084
Sn13 0.00076 -0.00128 -0.00011
Sn14 -0.00038 0.00082 0.00031
Sn15 0.00049 0.00006 0.00091
Sn16 -0.01566 -0.01857 -0.00846
Sn17 0.00536 0.00123 -0.00111
Sn18 0.00955 -0.00899 0.00817
Sn19 -0.00030 -0.00301 0.00040
Sn20 -0.00298 -0.00449 0.00113
Pb1 -0.01231 0.04080 0.00419
Pb2 -0.00535 -0.00102 0.00128
Pb3 0.00431 0.00567 -0.00183
Pb4 0.00269 0.00292 0.00141

Pb1 moved by 0.00061 0.00331 0.01462
C1 -0.00115 0.00087 0.00106
C2 -0.00546 0.00166 0.01185
C3 0.00230 0.00151 0.00098
C4 0.00043 -0.00307 -0.00007
O1 0.00100 0.00069 -0.00393
O2 0.00035 -0.00032 -0.00113
O3 0.00243 -0.00212 -0.00675
O4 -0.00105 -0.00051 -0.00183
O5 -0.00165 -0.00308 -0.00312
O6 -0.00002 0.00021 -0.00078
O7 -0.00097 -0.00121 -0.00343
O8 -0.00040 0.00043 0.00016
O9 0.00021 0.00302 0.00024
O10 -0.00050 0.00057 -0.00153
O11 -0.00002 0.00038 -0.00227
O12 -0.00040 0.00057 -0.00073
O13 0.00069 0.00151 0.00082
O14 -0.00093 -0.00171 0.00025
O15 0.00019 0.00037 -0.00346
O16 -0.00039 0.00175 0.00080
Sn1 0.00140 -0.00444 0.00067
Sn2 -0.00131 -0.00288 0.00408
Sn3 -0.00071 -0.00005 0.00177
Sn4 0.00105 0.00104 0.00294
Sn5 -0.00156 -0.00040 -0.00116
Sn6 -0.00129 -0.00063 0.00052
Sn7 -0.01416 0.01167 0.00891
Sn8 0.00280 -0.00026 0.02589
Sn9 -0.00219 -0.00095 0.00227
Sn10 0.00274 -0.00014 -0.00407
Sn11 -0.00078 0.00157 0.00333
Sn12 0.00447 0.00236 -0.00164
Sn13 -0.00066 0.00185 -0.00099
Sn14 -0.00020 -0.00036 0.00355
Sn15 0.00008 -0.00031 0.00346
Sn16 0.00657 0.01238 0.00761
Sn17 0.00466 -0.00055 -0.00067
Sn18 0.01022 -0.01126 0.00582
Sn19 -0.00220 -0.00057 -0.00046
Sn20 -0.00135 0.00273 0.00171
Pb1 -0.00356 -0.01111 -0.05616
Pb2 -0.00570 -0.00211 0.00293
Pb3 0.00406 -0.00036 -0.00096
Pb4 0.00295 0.00123 0.00348

Pb1 moved by -0.00061 -0.00331 -0.01462
C1 0.00026 0.00284 -0.00106
C2 0.00004 -0.00054 -0.00176
C3 0.00145 0.00023 0.00016
C4 0.00080 -0.00143 -0.00337
O1 0.00069 0.00009 0.00059
O2 -0.00020 -0.00157 -0.00095
O3 -0.00046 0.00144 0.00072
O4 -0.00072 0.00045 -0.00047
O5 0.00044 0.00048 0.00308
O6 -0.00059 -0.00188 0.00097
O7 -0.00041 -0.00026 -0.00014
O8 0.00096 -0.00212 -0.00002
O9 0.00008 0.00128 0.00194
O10 -0.00010 0.00146 -0.00024
O11 -0.00009 -0.00005 -0.00079
O12 -0.00015 -0.00105 0.00140
O13 -0.00016 -0.00141 0.00396
O14 0.00002 -0.00084 0.00043
O15 -0.00035 -0.00010 0.00051
O16 -0.00070 -0.00047 -0.00050
Sn1 -0.00180 0.00283 -0.00024
Sn2 0.00156 0.00170 -0.00200
Sn3 -0.00112 -0.00095 -0.00106
Sn4 0.00093 -0.00088 -0.00168
Sn5 0.00062 -0.00202 -0.00052
Sn6 -0.00159 -0.00365 0.00050
Sn7 0.01500 -0.01576 -0.01127
Sn8 0.00258 0.00618 -0.03034
Sn9 -0.00214 -0.00135 0.00078
Sn10 0.00214 0.00460 -0.00171
Sn11 -0.00108 -0.00016 -0.00239
Sn12 -0.00172 -0.00101 0.00050
Sn13 0.00173 0.00016 0.00181
Sn14 -0.00084 0.00115 -0.00138
Sn15 0.00077 0.00015 -0.00057
Sn16 -0.01335 -0.01611 -0.00695
Sn17 0.00507 0.00278 -0.00129
Sn18 -0.00868 0.00754 -0.00343
Sn19 0.00101 0.00014 -0.00141
Sn20 -0.00341 -0.00168 0.00169
Pb1 0.00167 0.01387 0.05687
Pb2 -0.00522 -0.00130 -0.00048
Pb3 0.00394 0.00439 0.00048
Pb4 0.00312 0.00284 -0.00041

Pb2 moved by 0.01500 0.00000 -0.00016
C1 -0.00145 0.00359 0.00520
C2 -0.00281 0.00021 0.00519
C3 0.00156 0.00042 0.00030
C4 0.00066 -0.00126 -0.00146
O1 0.00082 0.00064 -0.00188
O2 -0.00024 -0.00270 -0.00217
O3 0.00087 -0.00019 -0.00338
O4 -0.00090 0.00040 -0.00085
O5 -0.00047 -0.00094 -0.00002
O6 0.00038 0.00000 -0.00168
O7 -0.00118 -0.00152 -0.00263
O8 -0.00013 -0.00140 0.00029
O9 0.00000 0.00146 0.00170
O10 -0.00020 0.00142 -0.00097
O11 0.00000 -0.00035 -0.00235
O12 0.00073 -0.00079 -0.00147
O13 0.00029 -0.00030 0.00245
O14 -0.00030 -0.00107 0.00020
O15 -0.00048 0.00025 -0.00179
O16 -0.00039 0.00019 0.00060
Sn1 -0.00031 -0.00062 0.00053
Sn2 0.00045 -0.00049 0.00117
Sn3 0.00160 -0.00209 -0.00249
Sn4 0.00140 0.00144 0.00124
Sn5 0.00044 -0.00085 -0.00143
Sn6 0.00673 -0.01165 0.00663
Sn7 -0.00261 -0.00096 -0.00037
Sn8 0.01674 0.01737 -0.01125
Sn9 -0.00109 -0.00029 0.00028
Sn10 0.00144 0.00192 -0.00275
Sn11 -0.00220 0.00033 0.00078
Sn12 0.00073 0.00073 -0.00045
Sn13 0.00174 0.00144 0.00027
Sn14 -0.00039 -0.00109 0.00180
Sn15 0.00094 0.00002 0.00133
Sn16 0.00120 -0.00086 0.00065
Sn17 0.00190 -0.00215 -0.00213
Sn18 0.00340 -0.00097 0.00233
Sn19 -0.00009 0.00029 0.00065
Sn20 0.00302 0.00605 0.00573
Pb1 -0.00048 0.00100 -0.00067
Pb2 -0.04515 -0.01056 0.00194
Pb3 0.00354 0.00203 -0.00018
Pb4 0.01029 0.00187 0.00104

Pb2 moved by -0.01500 0.00000 0.00016
C1 0.00057 0.00014 -0.00521
C2 -0.00253 0.00089 0.00470
C3 0.00220 0.00135 0.00083
C4 0.00058 -0.00323 -0.00202
O1 0.00086 0.00012 -0.00139
O2 0.00039 0.00079 0.00009
O3 0.00106 -0.00044 -0.00254
O4 -0.00085 -0.00048 -0.00145
O5 -0.00073 -0.00161 0.00006
O6 -0.00100 -0.00166 0.00189
O7 -0.00014 0.00005 -0.00094
O8 0.00069 -0.00031 -0.00016
O9 0.00030 0.00284 0.00049
O10 -0.00040 0.00059 -0.00077
O11 -0.00010 0.00070 -0.00068
O12 -0.00131 0.00032 0.00206
O13 0.00023 0.00038 0.00236
O14 -0.00059 -0.00151 0.00049
O15 0.00032 0.00002 -0.00110
O16 -0.00070 0.00109 -0.00030
Sn1 -0.00011 -0.00093 -0.00010
Sn2 -0.00019 -0.00064 0.00084
Sn3 -0.00348 0.00105 0.00318
Sn4 0.00057 -0.00128 -0.00005
Sn5 -0.00138 -0.00153 -0.00024
Sn6 -0.00950 0.00714 -0.00548
Sn7 0.00308 -0.00275 -0.00182
Sn8 -0.01188 -0.01252 0.00869
Sn9 -0.00326 -0.00198 0.00276
Sn10 0.00345 0.00251 -0.00303
Sn11 0.00037 0.00107 0.00025
Sn12 0.00196 0.00058 -0.00069
Sn13 -0.00064 0.00054 0.00057
Sn14 -0.00065 0.00189 0.00030
Sn15 -0.00010 -0.00018 0.00146
Sn16 -0.00775 -0.00244 0.00006
Sn17 0.00785 0.00445 0.00018
Sn18 -0.00184 -0.00290 0.00000
Sn19 -0.00107 -0.00074 -0.00265
Sn20 -0.00765 -0.00472 -0.00212
Pb1 -0.00146 0.00124 -0.00015
Pb2 0.03451 0.00798 -0.00016
Pb3 0.00447 0.00196 -0.00030
Pb4 -0.00415 0.00217 0.00204

Pb2 moved by 0.00026 0.01500 -0.00010
C1 0.00011 0.00039 -0.00244
C2 -0.00290 0.00097 0.00527
C3 0.00267 0.00175 0.00104
C4 0.00038 -0.00390 -0.00181
O1 0.00085 0.00005 -0.00162
O2 0.00002 0.00026 -0.00069
O3 0.00110 -0.00067 -0.00344
O4 -0.00106 -0.00095 -0.00175
O5 -0.00053 -0.00121 -0.00013
O6 -0.00043 -0.00101 0.00047
O7 0.00154 -0.00040 -0.00157
O8 0.00030 -0.00073 0.00013
O9 0.00053 0.00321 -0.00026
O10 -0.00047 0.00028 -0.00063
O11 0.00024 0.00156 -0.00185
O12 -0.00009 -0.00007 0.00130
O13 0.00035 0.00071 0.00195
O14 -0.00043 -0.00152 -0.00015
O15 -0.00001 0.00010 -0.00141
O16 -0.00047 0.00085 -0.00008
Sn1 -0.00034 -0.00086 0.00003
Sn2 -0.00005 -0.00064 0.00115
Sn3 -0.00524 0.00162 0.00645
Sn4 0.00116 0.00029 0.00158
Sn5 -0.00090 -0.00098 -0.00058
Sn6 -0.01145 0.01687 -0.00964
Sn7 0.00010 -0.00249 0.00008
Sn8 0.01836 0.01294 -0.00923
Sn9 -0.00252 0.00203 -0.00014
Sn10 0.00181 0.00046 -0.00267
Sn11 0.00009 -0.00279 -0.00022
Sn12 0.00175 0.00082 0.00032
Sn13 0.00030 0.00094 0.00036
Sn14 -0.00062 0.00120 0.00064
Sn15 0.00086 0.00046 0.00032
Sn16 -0.00275 0.00317 0.00041
Sn17 0.00184 0.00346 0.00017
Sn18 0.00096 -0.00095 0.00206
Sn19 -0.00022 -0.00003 0.00463
Sn20 0.00691 0.00586 0.00691
Pb1 -0.00117 0.00045 -0.00070
Pb2 -0.01549 -0.04150 0.00609
Pb3 0.00363 0.00170 -0.00047
Pb4 0.00127 -0.00170 0.00007

Pb2 moved by -0.00026 -0.01500 0.00010
C1 -0.00102 0.00335 0.00248
C2 -0.00245 0.00013 0.00463
C3 0.00108 0.00000 0.00009
C4 0.00086 -0.00058 -0.00169
O1 0.00083 0.00071 -0.00165
O2 0.00013 -0.00219 -0.00140
O3 0.00083 0.00004 -0.00248
O4 -0.00069 0.00089 -0.00054
O5 -0.00066 -0.00135 0.00017
O6 -0.00018 -0.00066 -0.00027
O7 -0.00293 -0.00105 -0.00197
O8 0.00027 -0.00098 0.00000
O9 -0.00024 0.00108 0.00247
O10 -0.00012 0.00174 -0.00111
O11 -0.00035 -0.00123 -0.00116
O12 -0.00050 -0.00041 -0.00065
O13 0.00017 -0.00063 0.00287
O14 -0.00046 -0.00105 0.00085
O15 -0.00015 0.00017 -0.00148
O16 -0.00061 0.00042 0.00037
Sn1 -0.00008 -0.00068 0.00040
Sn2 0.00032 -0.00049 0.00087
Sn3 0.00344 -0.00266 -0.00586
Sn4 0.00083 -0.00014 -0.00040
Sn5 -0.00005 -0.00141 -0.00111
Sn6 0.00916 -0.02189 0.01117
Sn7 0.00039 -0.00128 -0.00228
Sn8 -0.01344 -0.00763 0.00650
Sn9 -0.00186 -0.00430 0.00319
Sn10 0.00306 0.00398 -0.00312
Sn11 -0.00192 0.00419 0.00125
Sn12 0.00092 0.00049 -0.00147
Sn13 0.00078 0.00104 0.00048
Sn14 -0.00043 -0.00041 0.00146
Sn15 0.00000 -0.00062 0.00249
Sn16 -0.00376 -0.00648 0.00031
Sn17 0.00788 -0.00119 -0.00209
Sn18 0.00062 -0.00286 0.00021
Sn19 -0.00094 -0.00044 -0.00662
Sn20 -0.01142 -0.00469 -0.00328
Pb1 -0.00080 0.00177 -0.00016
Pb2 0.00428 0.03921 -0.00453
Pb3 0.00440 0.00228 -0.00002
Pb4 0.00479 0.00579 0.00304

Pb2 moved by 0.00061 0.00331 0.01462
C1 -0.00122 0.00275 0.00676
C2 -0.00315 0.00012 0.00620
C3 0.00506 0.00202 0.00214
C4 0.00032 -0.00292 0.00022
O1 0.00088 0.00060 -0.00187
O2 -0.00037 -0.00294 -0.00233
O3 0.00116 -0.00043 -0.00381
O4 -0.00110 -0.00306 -0.00361
O5 -0.00023 -0.00085 -0.00089
O6 0.00012 0.00035 -0.00150
O7 0.00347 0.00066 -0.00011
O8 0.00007 -0.00157 -0.00004
O9 0.00036 0.00247 -0.00186
O10 -0.00105 -0.00037 -0.00020
O11 0.00056 0.00108 -0.00139
O12 -0.00108 -0.00023 -0.00116
O13 0.00063 0.00117 0.00094
O14 -0.00083 -0.00098 -0.00177
O15 -0.00036 0.00054 -0.00150
O16 -0.00047 -0.00031 -0.00073
Sn1 0.00010 -0.00025 0.00164
Sn2 -0.00024 -0.00098 0.00190
Sn3 -0.00993 0.00370 0.00808
Sn4 0.00216 0.00232 -0.00002
Sn5 -0.00117 -0.00114 0.00044
Sn6 0.00224 -0.01022 0.00408
Sn7 0.00111 -0.00061 -0.00023
Sn8 -0.00454 -0.00194 0.00317
Sn9 -0.00249 -0.00093 0.00018
Sn10 0.00176 0.00219 -0.00100
Sn11 -0.00141 0.00151 -0.00098
Sn12 0.00135 0.00112 0.00201
Sn13 0.00061 0.00141 0.00166
Sn14 -0.00014 -0.00188 0.00100
Sn15 -0.00037 -0.00142 -0.00110
Sn16 -0.00337 -0.00177 -0.00025
Sn17 0.00202 0.00359 0.00024
Sn18 0.00222 -0.00346 0.00196
Sn19 -0.00104 0.00289 0.02805
Sn20 0.00887 0.01138 0.00584
Pb1 -0.00122 0.00093 0.00124
Pb2 -0.00881 -0.00633 -0.05102
Pb3 0.00455 0.00086 0.00327
Pb4 0.00496 0.00093 -0.00369

Pb2 moved by -0.00061 -0.00331 -0.01462
C1 0.00033 0.00097 -0.00693
C2 -0.00218 0.00099 0.00365
C3 -0.00141 -0.00031 -0.00106
C4 0.00093 -0.00153 -0.00378
O1 0.00080 0.00017 -0.00138
O2 0.00053 0.00107 0.00028
O3 0.00076 -0.00020 -0.00208
O4 -0.00065 0.00312 0.00141
O5 -0.00096 -0.00172 0.00096
O6 -0.00075 -0.00206 0.00177
O7 -0.00495 -0.00215 -0.00347
O8 0.00050 -0.00013 0.00020
O9 -0.00007 0.00180 0.00417
O10 0.00049 0.00244 -0.00155
O11 -0.00068 -0.00075 -0.00163
O12 0.00051 -0.00025 0.00188
O13 -0.00012 -0.00114 0.00394
O14 -0.00004 -0.00159 0.00253
O15 0.00021 -0.00028 -0.00138
O16 -0.00062 0.00159 0.00103
Sn1 -0.00051 -0.00130 -0.00126
Sn2 0.00052 -0.00014 0.00008
Sn3 0.00836 -0.00488 -0.00763
Sn4 -0.00019 -0.00223 0.00122
Sn5 0.00025 -0.00125 -0.00210
Sn6 -0.00510 0.00595 -0.00317
Sn7 -0.00069 -0.00311 -0.00203
Sn8 0.00999 0.00755 -0.00632
Sn9 -0.00186 -0.00137 0.00289
Sn10 0.00311 0.00226 -0.00471
Sn11 -0.00045 -0.00015 0.00196
Sn12 0.00133 0.00019 -0.00325
Sn13 0.00047 0.00057 -0.00086
Sn14 -0.00093 0.00273 0.00110
Sn15 0.00124 0.00127 0.00400
Sn16 -0.00313 -0.00158 0.00097
Sn17 0.00771 -0.00130 -0.00222
Sn18 -0.00063 -0.00032 0.00032
Sn19 -0.00010 -0.00303 -0.02832
Sn20 -0.01340 -0.01012 -0.00242
Pb1 -0.00073 0.00132 -0.00208
Pb2 -0.00240 0.00252 0.05209
Pb3 0.00347 0.00317 -0.00373
Pb4 0.00104 0.00319 0.00689

Pb3 moved by 0.01500 0.00000 -0.00016
C1 -0.00035 0.00155 -0.00030
C2 -0.00248 0.00102 0.00470
C3 0.00168 0.00166 0.00062
C4 0.00053 -0.00296 -0.00142
O1 0.00051 0.00004 -0.00157
O2 0.00001 -0.00050 -0.00108
O3 0.00078 -0.00041 -0.00292
O4 -0.00071 -0.00043 -0.00130
O5 -0.00075 -0.00128 0.00012
O6 -0.00041 -0.00075 0.00018
O7 -0.00073 -0.00016 -0.00104
O8 -0.00068 0.00003 -0.00009
O9 0.00038 0.00292 0.00096
O10 -0.00013 0.00045 -0.00075
O11 -0.00005 0.00050 -0.00142
O12 -0.00026 -0.00023 0.00051
O13 0.00070 0.00069 0.00190
O14 -0.00028 -0.00174 0.00060
O15 -0.00045 0.00019 -0.00246
O16 -0.00078 0.00068 -0.00016
Sn1 0.00063 -0.00005 -0.00043
Sn2 0.00125 -0.00224 0.00304
Sn3 -0.00161 -0.00079 0.00015
Sn4 0.00166 -0.00006 0.00046
Sn5 -0.00108 -0.00184 -0.00080
Sn6 -0.00147 -0.00263 0.00087
Sn7 0.00386 0.00152 0.00130
Sn8 0.00352 0.00390 -0.00081
Sn9 -0.00263 -0.00147 0.00143
Sn10 0.00284 0.00268 -0.00317
Sn11 -0.00058 0.00102 0.00056
Sn12 0.00140 -0.00001 -0.00118
Sn13 0.00050 0.00042 0.00054
Sn14 -0.00028 0.00058 0.00108
Sn15 0.00025 -0.00002 0.00151
Sn16 -0.00509 -0.00244 -0.00047
Sn17 0.00881 0.00260 -0.00071
Sn18 0.01413 0.01005 -0.00931
Sn19 0.00859 -0.01298 0.00744
Sn20 -0.00444 0.00135 0.00224
Pb1 0.00530 0.00077 -0.00051
Pb2 -0.00589 -0.00206 0.00186
Pb3 -0.03004 -0.00059 -0.00106
Pb4 0.00381 0.00100 0.00088

Pb3 moved by -0.01500 0.00000 0.00016
C1 -0.00054 0.00217 0.00028
C2 -0.00287 0.00008 0.00519
C3 0.00205 0.00009 0.00050
C4 0.00070 -0.00155 -0.00208
O1 0.00118 0.00072 -0.00170
O2 0.00014 -0.00140 -0.00100
O3 0.00114 -0.00022 -0.00300
O4 -0.00104 0.00037 -0.00098
O5 -0.00045 -0.00128 -0.00008
O6 -0.00021 -0.00092 0.00005
O7 -0.00064 -0.00130 -0.00250
O8 0.00125 -0.00175 0.00023
O9 -0.00007 0.00140 0.00125
O10 -0.00046 0.00156 -0.00099
O11 -0.00006 -0.00014 -0.00158
O12 -0.00029 -0.00026 0.00018
O13 -0.00018 -0.00061 0.00292
O14 -0.00060 -0.00083 0.00011
O15 0.00030 0.00008 -0.00042
O16 -0.00032 0.00060 0.00046
Sn1 -0.00105 -0.00152 0.00087
Sn2 -0.00099 0.00112 -0.00101
Sn3 -0.00025 -0.00022 0.00053
Sn4 0.00033 0.00021 0.00073
Sn5 0.00010 -0.00055 -0.00090
Sn6 -0.00141 -0.00159 0.00028
Sn7 -0.00347 -0.00548 -0.00373
Sn8 0.00193 0.00177 -0.00226
Sn9 -0.00172 -0.00081 0.00161
Sn10 0.00205 0.00174 -0.00260
Sn11 -0.00129 0.00036 0.00042
Sn12 0.00131 0.00131 0.00003
Sn13 0.00060 0.00158 0.00029
Sn14 -0.00078 0.00022 0.00103
Sn15 0.00060 -0.00013 0.00132
Sn16 -0.00141 -0.00095 0.00117
Sn17 0.00098 -0.00039 -0.00122
Sn18 -0.01207 -0.01323 0.01108
Sn19 -0.00980 0.01284 -0.00954
Sn20 -0.00035 -0.00031 0.00111
Pb1 -0.00741 0.00156 -0.00030
Pb2 -0.00497 -0.00131 0.00062
Pb3 0.03785 0.00386 0.00140
Pb4 0.00221 0.00309 0.00222

Pb3 moved by 0.00026 0.01500 -0.00010
C1 -0.00042 0.00265 0.00004
C2 -0.00288 -0.00084 0.00576
C3 0.00253 -0.00047 0.00079
C4 0.00092 -0.00082 -0.00259
O1 0.00097 0.00128 -0.00162
O2 0.00004 -0.00136 -0.00110
O3 0.00104 -0.00010 -0.00315
O4 -0.00112 0.00044 -0.00113
O5 0.00026 -0.00071 -0.00071
O6 -0.00048 -0.00121 0.00061
O7 -0.00062 -0.00059 -0.00180
O8 0.00036 -0.00220 0.00009
O9 -0.00017 0.00096 0.00082
O10 -0.00042 0.00177 -0.00085
O11 -0.00002 -0.00013 -0.00148
O12 -0.00057 -0.00029 0.00038
O13 0.00015 -0.00081 0.00320
O14 -0.00069 -0.00034 -0.00069
O15 0.00016 0.00001 -0.00053
O16 0.00008 -0.00148 0.00006
Sn1 0.00095 0.00088 -0.00102
Sn2 -0.00077 0.00055 -0.00040
Sn3 -0.00080 -0.00038 0.00088
Sn4 0.00081 0.00025 0.00051
Sn5 0.00055 -0.00354 -0.00213
Sn6 -0.00202 -0.00173 0.00628
Sn7 0.00670 0.00417 0.00353
Sn8 0.00215 0.00442 -0.00085
Sn9 -0.00269 -0.00273 0.00188
Sn10 0.00189 0.00500 -0.00430
Sn11 -0.00097 0.00046 0.00053
Sn12 -0.00025 0.00266 0.00201
Sn13 0.00030 0.00163 0.00062
Sn14 -0.00075 0.00011 0.00079
Sn15 0.00049 0.00017 0.00117
Sn16 -0.00550 0.00022 0.00166
Sn17 0.00607 0.00525 -0.00081
Sn18 0.01491 0.00713 -0.00747
Sn19 -0.01430 0.02525 -0.01426
Sn20 -0.00350 0.00068 0.00231
Pb1 -0.00145 -0.00256 -0.00199
Pb2 -0.00543 -0.00198 0.00010
Pb3 0.00162 -0.04267 0.01294
Pb4 0.00287 0.00100 0.00185

Pb3 moved by -0.00026 -0.01500 0.00010
C1 -0.00048 0.00107 -0.00005
C2 -0.00246 0.00193 0.00414
C3 0.00122 0.00220 0.00033
C4 0.00032 -0.00367 -0.00091
O1 0.00072 -0.00051 -0.00165
O2 0.00011 -0.00053 -0.00098
O3 0.00089 -0.00053 -0.00277
O4 -0.00064 -0.00049 -0.00115
O5 -0.00144 -0.00183 0.00074
O6 -0.00013 -0.00046 -0.00040
O7 -0.00075 -0.00087 -0.00175
O8 0.00024 0.00048 0.00004
O9 0.00047 0.00333 0.00138
O10 -0.00017 0.00026 -0.00090
O11 -0.00009 0.00047 -0.00154
O12 0.00001 -0.00020 0.00030
O13 0.00036 0.00088 0.00162
O14 -0.00020 -0.00221 0.00137
O15 -0.00031 0.00026 -0.00235
O16 -0.00116 0.00275 0.00023
Sn1 -0.00140 -0.00244 0.00147
Sn2 0.00104 -0.00165 0.00241
Sn3 -0.00105 -0.00062 -0.00019
Sn4 0.00118 -0.00010 0.00068
Sn5 -0.00149 0.00113 0.00042
Sn6 -0.00085 -0.00250 -0.00520
Sn7 -0.00652 -0.00805 -0.00605
Sn8 0.00329 0.00119 -0.00216
Sn9 -0.00166 0.00043 0.00120
Sn10 0.00301 -0.00056 -0.00147
Sn11 -0.00090 0.00093 0.00047
Sn12 0.00290 -0.00133 -0.00309
Sn13 0.00079 0.00036 0.00021
Sn14 -0.00031 0.00069 0.00131
Sn15 0.00037 -0.00033 0.00166
Sn16 -0.00097 -0.00357 -0.00096
Sn17 0.00371 -0.00305 -0.00114
Sn18 -0.01292 -0.01068 0.00941
Sn19 0.01242 -0.02474 0.01172
Sn20 -0.00130 0.00042 0.00102
Pb1 -0.00046 0.00481 0.00115
Pb2 -0.00546 -0.00138 0.00237
Pb3 0.00691 0.04557 -0.01227
Pb4 0.00317 0.00313 0.00129

Pb3 moved by 0.00061 0.00331 0.01462
C1 -0.00061 0.00117 0.00029
C2 -0.00317 0.00144 0.00580
C3 0.00295 0.00110 0.00124
C4 0.00068 -0.00234 -0.00117
O1 0.00045 -0.00012 -0.00250
O2 0.00028 -0.00056 -0.00109
O3 0.00120 -0.00104 -0.00370
O4 -0.00132 -0.00075 -0.00171
O5 0.00047 -0.00124 0.00003
O6 -0.00019 -0.00068 -0.00038
O7 -0.00034 -0.00104 -0.00299
O8 -0.00031 0.00141 0.00020
O9 0.00003 0.00229 -0.00030
O10 -0.00020 0.00082 -0.00153
O11 0.00002 0.00028 -0.00183
O12 -0.00028 0.00000 0.00024
O13 0.00068 0.00113 0.00162
O14 -0.00066 -0.00111 -0.00074
O15 -0.00101 0.00028 -0.00310
O16 0.00138 -0.00068 0.00050
Sn1 -0.00023 -0.00134 0.00022
Sn2 0.00230 -0.00360 0.00371
Sn3 -0.00060 -0.00052 0.00198
Sn4 0.00055 0.00048 0.00171
Sn5 -0.00096 -0.00063 -0.00243
Sn6 -0.00129 0.00073 0.02638
Sn7 0.00940 0.00796 0.00423
Sn8 0.00352 0.00169 -0.00104
Sn9 -0.00265 -0.00152 0.00311
Sn10 0.00208 0.00212 -0.00438
Sn11 -0.00158 0.00024 0.00183
Sn12 -0.00068 0.00371 0.00067
Sn13 -0.00084 0.00003 -0.00107
Sn14 0.00015 0.00048 0.00226
Sn15 0.00003 0.00016 0.00328
Sn16 -0.00589 0.00034 0.00168
Sn17 0.00493 0.00041 -0.00234
Sn18 -0.01006 -0.00968 0.01011
Sn19 0.00473 -0.00961 0.00463
Sn20 -0.00100 0.00181 0.00241
Pb1 -0.00005 0.00183 -0.00186
Pb2 -0.00535 -0.00198 0.00454
Pb3 0.00042 0.00436 -0.05204
Pb4 0.00303 0.00218 0.00346

Pb3 moved by -0.00061 -0.00331 -0.01462
C1 -0.00029 0.00255 -0.00028
C2 -0.00219 -0.00033 0.00413
C3 0.00084 0.00064 -0.00009
C4 0.00056 -0.00214 -0.00229
O1 0.00123 0.00088 -0.00079
O2 -0.00014 -0.00134 -0.00100
O3 0.00073 0.00039 -0.00225
O4 -0.00045 0.00068 -0.00060
O5 -0.00163 -0.00130 0.00000
O6 -0.00042 -0.00099 0.00057
O7 -0.00102 -0.00043 -0.00057
O8 0.00088 -0.00309 -0.00007
O9 0.00026 0.00199 0.00245
O10 -0.00040 0.00121 -0.00024
O11 -0.00013 0.00005 -0.00122
O12 -0.00028 -0.00048 0.00042
O13 -0.00015 -0.00103 0.00317
O14 -0.00024 -0.00143 0.00138
O15 0.00085 -0.00001 0.00014
O16 -0.00242 0.00190 -0.00020
Sn1 -0.00019 -0.00020 0.00020
Sn2 -0.00199 0.00242 -0.00163
Sn3 -0.00127 -0.00048 -0.00125
Sn4 0.00143 -0.00032 -0.00049
Sn5 0.00000 -0.00176 0.00076
Sn6 -0.00158 -0.00526 -0.02688
Sn7 -0.00919 -0.01192 -0.00653
Sn8 0.00192 0.00393 -0.00199
Sn9 -0.00170 -0.00077 -0.00010
Sn10 0.00279 0.00233 -0.00139
Sn11 -0.00030 0.00116 -0.00085
Sn12 0.00330 -0.00233 -0.00176
Sn13 0.00190 0.00193 0.00189
Sn14 -0.00120 0.00032 -0.00012
Sn15 0.00082 -0.00032 -0.00040
Sn16 -0.00058 -0.00373 -0.00094
Sn17 0.00483 0.00184 0.00040
Sn18 0.01176 0.00601 -0.00775
Sn19 -0.00591 0.00920 -0.00641
Sn20 -0.00376 -0.00079 0.00096
Pb1 -0.00188 0.00044 0.00103
Pb2 -0.00552 -0.00142 -0.00211
Pb3 0.00770 0.00006 0.05302
Pb4 0.00299 0.00192 -0.00035

Pb4 moved by 0.01500 0.00000 -0.00016
C1 0.00340 -0.00540 -0.01635
C2 -0.00222 0.00117 0.00433
C3 0.00237 0.00061 0.00083
C4 0.00078 -0.00199 -0.00021
O1 0.00101 -0.00002 -0.00072
O2 0.00045 0.00511 0.00230
O3 0.00127 -0.00048 -0.00226
O4 -0.00104 -0.00005 -0.00167
O5 -0.00111 -0.00186 0.00039
O6 -0.00324 -0.00396 0.00798
O7 0.00482 -0.00086 -0.00125
O8 0.00078 -0.00058 0.00029
O9 -0.00010 0.00196 0.00055
O10 -0.00088 0.00134 -0.00157
O11 -0.00029 -0.00023 -0.00201
O12 0.00232 0.00348 0.00369
O13 0.00041 0.00045 0.00168
O14 -0.00104 -0.00102 0.00031
O15 0.00195 -0.00033 -0.00175
O16 -0.00058 0.00128 0.00080
Sn1 0.00036 -0.00097 -0.00195
Sn2 -0.00047 -0.00069 0.00084
Sn3 0.00313 0.00345 0.00390
Sn4 -0.00139 -0.00515 -0.00103
Sn5 -0.00030 -0.00137 -0.00008
Sn6 -0.00362 -0.00198 0.00038
Sn7 0.00339 -0.00265 -0.00082
Sn8 0.01098 -0.00534 0.00663
Sn9 -0.00381 -0.00128 0.00164
Sn10 0.00283 0.00256 -0.00342
Sn11 -0.00067 0.00026 -0.00004
Sn12 0.00219 0.00054 -0.00092
Sn13 -0.00017 0.00075 -0.00082
Sn14 -0.00137 0.00559 -0.00164
Sn15 0.00033 -0.00225 0.00541
Sn16 -0.00567 -0.00304 0.00094
Sn17 0.01128 0.00897 0.00331
Sn18 -0.00021 -0.00217 0.00048
Sn19 -0.00039 -0.00099 -0.00085
Sn20 0.00191 -0.00669 -0.00286
Pb1 -0.00075 0.00147 -0.00060
Pb2 0.00175 -0.00352 0.00344
Pb3 0.00484 0.00184 -0.00024
Pb4 -0.03320 0.01400 -0.00710

Pb4 moved by -0.01500 0.00000 0.00016
C1 -0.00424 0.00906 0.01626
C2 -0.00313 -0.00006 0.00557
C3 0.00139 0.00117 0.00030
C4 0.00046 -0.00254 -0.00329
O1 0.00067 0.00077 -0.00254
O2 -0.00030 -0.00696 -0.00436
O3 0.00067 -0.00017 -0.00368
O4 -0.00074 -0.00004 -0.00062
O5 -0.00008 -0.00070 -0.00035
O6 0.00259 0.00229 -0.00774
O7 -0.00623 -0.00074 -0.00240
O8 -0.00021 -0.00114 -0.00015
O9 0.00039 0.00236 0.00164
O10 0.00029 0.00065 -0.00015
O11 0.00017 0.00060 -0.00101
O12 -0.00264 -0.00387 -0.00326
O13 0.00012 -0.00036 0.00314
O14 0.00015 -0.00156 0.00038
O15 -0.00211 0.00060 -0.00113
O16 -0.00051 0.00000 -0.00050
Sn1 -0.00078 -0.00057 0.00236
Sn2 0.00074 -0.00043 0.00116
Sn3 -0.00487 -0.00452 -0.00327
Sn4 0.00322 0.00532 0.00225
Sn5 -0.00068 -0.00101 -0.00163
Sn6 0.00074 -0.00229 0.00068
Sn7 -0.00302 -0.00106 -0.00145
Sn8 -0.00543 0.01053 -0.00925
Sn9 -0.00054 -0.00099 0.00144
Sn10 0.00206 0.00189 -0.00237
Sn11 -0.00117 0.00113 0.00098
Sn12 0.00049 0.00076 -0.00022
Sn13 0.00126 0.00123 0.00167
Sn14 0.00032 -0.00476 0.00373
Sn15 0.00055 0.00210 -0.00265
Sn16 -0.00081 -0.00031 -0.00019
Sn17 -0.00138 -0.00658 -0.00513
Sn18 0.00182 -0.00164 0.00166
Sn19 -0.00078 0.00059 -0.00101
Sn20 -0.00677 0.00795 0.00643
Pb1 -0.00120 0.00080 -0.00021
Pb2 -0.01275 0.00019 -0.00094
Pb3 0.00322 0.00217 -0.00024
Pb4 0.03905 -0.00988 0.01005

Pb4 moved by 0.00026 0.01500 -0.00010
C1 -0.00090 -0.00290 -0.00424
C2 -0.00448 0.00223 0.00741
C3 0.00344 0.00351 0.00150
C4 0.00034 -0.00480 -0.00082
O1 0.00132 -0.00119 -0.00169
O2 0.00118 0.00294 -0.00050
O3 0.00207 -0.00246 -0.00659
O4 -0.00269 -0.00277 -0.00174
O5 0.00013 -0.00086 -0.00120
O6 -0.00044 -0.00043 0.00054
O7 -0.00184 -0.00168 -0.00136
O8 0.00057 -0.00102 0.00002
O9 -0.00067 0.00402 -0.00055
O10 -0.00065 -0.00138 -0.00032
O11 -0.00034 0.00254 -0.00113
O12 0.00245 0.00297 0.00001
O13 0.00067 0.00103 0.00128
O14 -0.00013 -0.00216 -0.00083
O15 -0.00099 0.00008 -0.00006
O16 -0.00080 0.00099 -0.00059
Sn1 -0.00050 -0.00097 0.00092
Sn2 -0.00028 -0.00039 0.00094
Sn3 0.01514 0.00366 0.00590
Sn4 -0.01339 0.00871 0.00851
Sn5 -0.00050 -0.00003 -0.00154
Sn6 -0.00179 -0.00003 -0.00116
Sn7 0.00107 0.00240 -0.00028
Sn8 -0.00628 0.01186 -0.01018
Sn9 -0.00229 -0.00325 0.00176
Sn10 0.00293 0.00103 -0.00361
Sn11 -0.00112 0.00489 -0.00003
Sn12 0.00144 0.00035 0.00099
Sn13 0.00075 0.00057 0.00191
Sn14 0.00032 0.00234 -0.00004
Sn15 -0.00199 0.00179 -0.00433
Sn16 -0.00428 -0.00265 -0.00013
Sn17 0.01092 0.00855 0.00299
Sn18 0.00209 -0.00252 -0.00427
Sn19 -0.00135 0.00015 -0.00151
Sn20 -0.01090 0.00621 0.00579
Pb1 -0.00001 0.00023 -0.00109
Pb2 -0.00549 -0.00546 0.00098
Pb3 0.00301 0.00095 0.00016
Pb4 0.01424 -0.03703 0.00813

Pb4 moved by -0.00026 -0.01500 0.00010
C1 -0.00002 0.00673 0.00439
C2 -0.00086 -0.00113 0.00248
C3 0.00031 -0.00175 -0.00037
C4 0.00090 0.00033 -0.00266
O1 0.00036 0.00195 -0.00157
O2 -0.00104 -0.00490 -0.00161
O3 -0.00014 0.00183 0.00067
O4 0.00094 0.00269 -0.00054
O5 -0.00132 -0.00170 0.00125
O6 -0.00016 -0.00121 -0.00041
O7 0.00044 -0.00032 -0.00268
O8 -0.00001 -0.00069 0.00013
O9 0.00097 0.00028 0.00276
O10 0.00006 0.00339 -0.00142
O11 0.00023 -0.00218 -0.00187
O12 -0.00293 -0.00350 0.00055
O13 -0.00014 -0.00095 0.00354
O14 -0.00075 -0.00041 0.00153
O15 0.00081 0.00020 -0.00281
O16 -0.00029 0.00027 0.00088
Sn1 0.00007 -0.00056 -0.00048
Sn2 0.00056 -0.00073 0.00107
Sn3 -0.01708 -0.00465 -0.00526
Sn4 0.01546 -0.00862 -0.00743
Sn5 -0.00047 -0.00238 -0.00016
Sn6 -0.00108 -0.00420 0.00219
Sn7 -0.00066 -0.00607 -0.00197
Sn8 0.01209 -0.00647 0.00757
Sn9 -0.00207 0.00095 0.00132
Sn10 0.00196 0.00343 -0.00220
Sn11 -0.00072 -0.00353 0.00102
Sn12 0.00123 0.00097 -0.00214
Sn13 0.00035 0.00143 -0.00106
Sn14 -0.00136 -0.00157 0.00214
Sn15 0.00279 -0.00194 0.00702
Sn16 -0.00221 -0.00066 0.00087
Sn17 -0.00090 -0.00603 -0.00468
Sn18 -0.00044 -0.00129 0.00649
Sn19 0.00020 -0.00054 -0.00040
Sn20 0.00595 -0.00504 -0.00220
Pb1 -0.00195 0.00200 0.00028
Pb2 -0.00544 0.00207 0.00146
Pb3 0.00505 0.00304 -0.00063
Pb4 -0.00867 0.04150 -0.00506

Pb4 moved by 0.00061 0.00331 0.01462
C1 -0.00641 0.00596 0.02194
C2 -0.00535 0.00108 0.00998
C3 0.00374 0.00134 0.00162
C4 0.00043 -0.00275 0.00507
O1 0.00125 -0.00052 -0.00337
O2 0.00114 -0.00615 -0.00599
O3 0.00266 -0.00237 -0.00815
O4 -0.00385 -0.00203 -0.00158
O5 0.00079 0.00004 -0.00292
O6 0.00292 0.00526 -0.01155
O7 -0.00360 -0.01154 0.00018
O8 0.00033 -0.00194 -0.00123
O9 -0.00133 0.00219 -0.00142
O10 -0.00048 -0.00005 -0.00072
O11 -0.00064 0.00114 -0.00295
O12 0.00432 -0.00147 -0.00779
O13 0.00105 0.00180 -0.00138
O14 -0.00044 -0.00082 -0.00231
O15 -0.00177 0.00174 -0.00266
O16 -0.00072 0.00048 -0.00201
Sn1 -0.00127 -0.00096 0.00624
Sn2 0.00017 -0.00124 0.00457
Sn3 0.02306 0.00749 0.00423
Sn4 -0.01810 0.01756 0.00570
Sn5 0.00014 -0.00065 0.00059
Sn6 -0.00245 -0.00303 0.00142
Sn7 0.00105 0.00099 -0.00029
Sn8 0.01146 -0.00753 0.00655
Sn9 -0.00194 -0.00269 -0.00011
Sn10 0.00221 0.00142 -0.00117
Sn11 -0.00199 0.00310 -0.00233
Sn12 0.00097 0.00049 0.00419
Sn13 0.00189 0.00127 0.00518
Sn14 -0.00021 -0.00693 0.00289
Sn15 0.00250 -0.00492 -0.00386
Sn16 -0.00336 -0.00437 -0.00015
Sn17 0.00967 0.00721 0.00226
Sn18 0.00115 -0.00545 0.01705
Sn19 -0.00113 -0.00027 -0.00095
Sn20 -0.01046 0.00765 0.00527
Pb1 -0.00024 0.00109 0.00134
Pb2 -0.00573 -0.00409 -0.00368
Pb3 0.00320 0.00207 0.00172
Pb4 -0.00463 0.00039 -0.03945

Pb4 moved by -0.00061 -0.00331 -0.01462
C1 0.00565 -0.00222 -0.02224
C2 0.00003 0.00001 -0.00015
C3 -0.00001 0.00039 -0.00050
C4 0.00080 -0.00174 -0.00867
O1 0.00044 0.00129 0.00013
O2 -0.00102 0.00431 0.00397
O3 -0.00075 0.00175 0.00229
O4 0.00213 0.00201 -0.00070
O5 -0.00200 -0.00261 0.00300
O6 -0.00357 -0.00701 0.01188
O7 0.00214 0.00963 -0.00443
O8 0.00025 0.00025 0.00139
O9 0.00164 0.00210 0.00365
O10 -0.00012 0.00210 -0.00104
O11 0.00053 -0.00082 -0.00007
O12 -0.00488 0.00098 0.00846
O13 -0.00054 -0.00174 0.00625
O14 -0.00046 -0.00173 0.00304
O15 0.00165 -0.00150 -0.00024
O16 -0.00035 0.00080 0.00235
Sn1 0.00085 -0.00059 -0.00588
Sn2 0.00011 0.00012 -0.00259
Sn3 -0.02527 -0.00865 -0.00360
Sn4 0.02038 -0.01771 -0.00455
Sn5 -0.00111 -0.00175 -0.00221
Sn6 -0.00044 -0.00124 -0.00039
Sn7 -0.00062 -0.00468 -0.00200
Sn8 -0.00584 0.01298 -0.00959
Sn9 -0.00241 0.00040 0.00314
Sn10 0.00268 0.00304 -0.00461
Sn11 0.00013 -0.00169 0.00330
Sn12 0.00170 0.00083 -0.00538
Sn13 -0.00081 0.00071 -0.00442
Sn14 -0.00085 0.00782 -0.00081
Sn15 -0.00167 0.00482 0.00681
Sn16 -0.00311 0.00103 0.00089
Sn17 0.00030 -0.00470 -0.00404
Sn18 0.00044 0.00154 -0.01403
Sn19 -0.00004 -0.00012 -0.00094
Sn20 0.00544 -0.00638 -0.00167
Pb1 -0.00173 0.00116 -0.00213
Pb2 -0.00518 0.00066 0.00615
Pb3 0.00485 0.00196 -0.00219
Pb4 0.01065 0.00422 0.04235
```

### The modes' shifts

Each relaxed mode's eigenvector was applied to the two cells' dynamical matrices, which gives its frequency in each to first order and keeps the modes paired. The bulk modulus from the two cells is 0.5270/0.02400 = 22.0 GPa. For the highest mode the slope is (1519.81 − 1521.83)/0.5270 = -3.82 cm⁻¹ per GPa, and its Grüneisen parameter, the modulus times the slope over the frequency, is 22.0 × -3.82/1520.8 = -0.06. An error bar is half the difference between the slopes from squeezing and from stretching, so it holds both the noise and the curvature.

| cm⁻¹ | Symmetry | Squeezed | Stretched | Slope (cm⁻¹ per GPa) | Grüneisen parameter | Kinetic energy and motion |
| --- | --- | --- | --- | --- | --- | --- |
| 15.64 | A | 16.77 | 14.75 | 3.83 ± 0.28 | 5.38 | Sn 58%, Pb 31% |
| 21.31 | A | 22.73 | 20.37 | 4.47 ± 0.75 | 4.60 | Sn 54%, Pb 45% |
| 23.31 | A | 24.23 | 22.52 | 3.26 ± 0.14 | 3.07 | Sn 69%, Pb 18% |
| 26.96 | A | 27.41 | 26.66 | 1.42 ± 0.21 | 1.16 | Sn 82% |
| 27.37 | A | 27.81 | 27.15 | 1.26 ± 0.38 | 1.01 | Sn 46%, Pb 42% |
| 31.31 | A | 32.39 | 30.62 | 3.37 ± 0.61 | 2.36 | Sn 50%, Pb 39% |
| 32.66 | A | 33.56 | 32.18 | 2.62 ± 0.68 | 1.76 | Pb 55%, Sn 38% |
| 33.49 | A | 34.26 | 33.06 | 2.28 ± 0.57 | 1.49 | Sn 70%, Pb 28% |
| 36.06 | A | 36.79 | 35.60 | 2.25 ± 0.45 | 1.37 | Pb 50%, Sn 49% |
| 36.39 | A | 36.58 | 36.34 | 0.45 ± 0.26 | 0.27 | Pb 49%, Sn 46% |
| 37.43 | A | 37.51 | 37.57 | -0.10 ± 0.44 | -0.06 | Sn 70%, Pb 28% |
| 40.00 | A | 40.76 | 39.44 | 2.50 ± 0.30 | 1.37 | Pb 50%, Sn 46% |
| 42.04 | A | 42.43 | 41.72 | 1.34 ± 0.11 | 0.70 | Sn 69%, Pb 27% |
| 43.74 | A | 44.04 | 43.60 | 0.83 ± 0.26 | 0.42 | Sn 60%, Pb 34% |
| 45.03 | A | 45.53 | 44.63 | 1.71 ± 0.14 | 0.83 | Sn 71%, Pb 22% |
| 47.16 | A | 47.91 | 46.47 | 2.73 ± 0.01 | 1.27 | Sn 75%, Pb 16% |
| 47.69 | A | 48.17 | 47.45 | 1.37 ± 0.40 | 0.63 | Sn 67%, Pb 32% |
| 47.91 | A | 48.35 | 47.55 | 1.52 ± 0.09 | 0.70 | Sn 84% |
| 50.35 | A | 50.71 | 50.10 | 1.16 ± 0.18 | 0.51 | Sn 75%, Pb 20% |
| 51.23 | A | 51.66 | 50.90 | 1.45 ± 0.15 | 0.62 | Sn 75%, Pb 18% |
| 53.25 | A | 53.37 | 53.17 | 0.38 ± 0.06 | 0.16 | Sn 69%, Pb 26% |
| 54.86 | A | 55.38 | 54.41 | 1.84 ± 0.09 | 0.74 | Sn 65%, Pb 23% |
| 56.72 | A | 57.28 | 56.27 | 1.92 ± 0.16 | 0.75 | Sn 87% |
| 57.95 | A | 57.90 | 58.12 | -0.40 ± 0.26 | -0.15 | Sn 76%, Pb 17% |
| 61.73 | A | 62.02 | 61.55 | 0.89 ± 0.19 | 0.32 | Sn 66%, Pb 18%, O 15% |
| 62.59 | A | 63.13 | 62.17 | 1.81 ± 0.17 | 0.63 | Sn 64%, Pb 27% |
| 63.72 | A | 64.29 | 63.30 | 1.87 ± 0.21 | 0.65 | Sn 57%, Pb 34% |
| 64.91 | A | 65.13 | 64.80 | 0.64 ± 0.20 | 0.22 | Sn 74%, Pb 16% |
| 65.29 | A | 65.38 | 65.29 | 0.18 ± 0.17 | 0.06 | Sn 72%, Pb 22% |
| 67.11 | A | 67.67 | 66.69 | 1.85 ± 0.19 | 0.61 | Sn 68%, Pb 24% |
| 70.18 | A | 70.39 | 70.03 | 0.67 ± 0.10 | 0.21 | Sn 77%, Pb 17% |
| 72.16 | A | 73.00 | 71.48 | 2.88 ± 0.20 | 0.88 | Sn 79% |
| 74.24 | A | 74.24 | 74.46 | -0.41 ± 0.42 | -0.12 | Sn 66%, Pb 29% |
| 77.51 | A | 78.03 | 77.11 | 1.74 ± 0.18 | 0.49 | Sn 83% |
| 78.79 | A | 79.22 | 78.47 | 1.43 ± 0.14 | 0.40 | Sn 70%, O 23% |
| 80.55 | A | 80.74 | 80.43 | 0.59 ± 0.12 | 0.16 | Sn 72%, Pb 17% |
| 80.94 | A | 80.82 | 81.10 | -0.53 ± 0.11 | -0.14 | Sn 86% |
| 81.78 | A | 81.99 | 81.66 | 0.63 ± 0.16 | 0.17 | Sn 84% |
| 86.92 | A | 87.33 | 86.58 | 1.44 ± 0.10 | 0.36 | Sn 85% |
| 91.65 | A | 92.31 | 91.06 | 2.36 ± 0.04 | 0.57 | Sn 75%, Pb 16% |
| 92.72 | A | 93.63 | 91.94 | 3.21 ± 0.12 | 0.76 | Sn 56%, O 32% |
| 95.41 | A | 96.35 | 94.53 | 3.47 ± 0.04 | 0.80 | Sn 77%, Pb 19% |
| 95.54 | A | 95.87 | 95.29 | 1.10 ± 0.13 | 0.25 | Sn 83% |
| 97.13 | A | 97.70 | 96.64 | 2.01 ± 0.11 | 0.45 | Sn 70%, O 22% |
| 100.11 | A | 100.75 | 99.57 | 2.24 ± 0.10 | 0.49 | Sn 80% |
| 102.60 | A | 103.50 | 101.82 | 3.18 ± 0.11 | 0.68 | Sn 68%, O 27% |
| 102.99 | A | 103.57 | 102.47 | 2.08 ± 0.05 | 0.44 | Sn 76% |
| 105.94 | A | 106.29 | 105.68 | 1.16 ± 0.12 | 0.24 | Sn 84% |
| 107.98 | A | 108.31 | 107.79 | 0.98 ± 0.26 | 0.20 | Sn 86% |
| 111.24 | A | 111.11 | 111.43 | -0.62 ± 0.14 | -0.12 | Sn 80%, Pb 18% |
| 113.50 | A | 113.00 | 114.04 | -1.97 ± 0.16 | -0.38 | Sn 90% |
| 115.51 | A | 116.49 | 114.62 | 3.54 ± 0.05 | 0.67 | Sn 50%, O 43% |
| 118.38 | A | 118.72 | 118.18 | 1.02 ± 0.21 | 0.19 | Sn 69%, O 23% |
| 120.31 | A | 120.96 | 119.71 | 2.38 ± 0.02 | 0.43 | Sn 71%, O 18% |
| 121.24 | A | 121.63 | 120.97 | 1.26 ± 0.19 | 0.23 | Sn 67%, O 27% |
| 122.40 | A | 123.87 | 121.12 | 5.22 ± 0.14 | 0.94 | O 55%, Sn 40% |
| 124.95 | A | 125.07 | 124.95 | 0.23 ± 0.23 | 0.04 | Sn 89% |
| 125.73 | A | 126.90 | 124.73 | 4.12 ± 0.17 | 0.72 | Sn 51%, O 44% |
| 127.93 | A | 127.84 | 128.09 | -0.47 ± 0.14 | -0.08 | Sn 91% |
| 130.10 | A | 130.17 | 130.07 | 0.18 ± 0.06 | 0.03 | Sn 89% |
| 131.56 | A | 132.39 | 130.88 | 2.87 ± 0.18 | 0.48 | Sn 48%, O 45% |
| 132.70 | A | 132.77 | 132.74 | 0.07 ± 0.19 | 0.01 | Sn 78%, O 17% |
| 133.91 | A | 134.73 | 133.23 | 2.85 ± 0.15 | 0.47 | Sn 65%, O 31% |
| 134.99 | A | 135.07 | 134.97 | 0.20 ± 0.11 | 0.03 | Sn 86% |
| 135.70 | A | 135.82 | 135.69 | 0.24 ± 0.19 | 0.04 | Sn 89% |
| 136.18 | A | 136.84 | 135.58 | 2.40 ± 0.02 | 0.39 | Sn 61%, O 33% |
| 139.57 | A | 139.59 | 139.66 | -0.13 ± 0.23 | -0.02 | Sn 95% |
| 140.19 | A | 139.94 | 140.49 | -1.03 ± 0.14 | -0.16 | Sn 93% |
| 142.27 | A | 143.44 | 141.22 | 4.21 ± 0.06 | 0.65 | O 50%, Sn 44% |
| 143.88 | A | 143.87 | 143.96 | -0.18 ± 0.15 | -0.03 | Sn 89% |
| 144.86 | A | 146.44 | 143.42 | 5.72 ± 0.06 | 0.87 | O 57%, Sn 36% |
| 148.51 | A | 148.83 | 148.20 | 1.19 ± 0.04 | 0.18 | Sn 98% |
| 154.85 | A | 155.70 | 154.07 | 3.09 ± 0.01 | 0.44 | Sn 92% |
| 158.45 | A | 159.56 | 157.45 | 4.02 ± 0.04 | 0.56 | O 74%, Sn 20% |
| 162.51 | A | 162.97 | 162.16 | 1.54 ± 0.15 | 0.21 | O 59%, Sn 39% |
| 166.58 | A | 167.17 | 166.09 | 2.05 ± 0.12 | 0.27 | O 50%, Sn 45% |
| 166.68 | A | 167.43 | 166.03 | 2.66 ± 0.11 | 0.35 | O 64%, Sn 32% |
| 176.14 | A | 176.90 | 175.44 | 2.77 ± 0.02 | 0.34 | O 70%, Sn 25% |
| 182.10 | A | 182.28 | 181.94 | 0.65 ± 0.01 | 0.08 | Sn 70%, O 28% |
| 189.28 | A | 190.39 | 188.29 | 4.00 ± 0.09 | 0.46 | O 72%, Sn 19% |
| 196.19 | A | 196.48 | 195.95 | 1.00 ± 0.08 | 0.11 | O 51%, Sn 42% |
| 203.20 | A | 203.49 | 202.96 | 1.01 ± 0.06 | 0.11 | O 48%, Sn 48% |
| 206.78 | A | 207.08 | 206.56 | 0.99 ± 0.12 | 0.11 | O 75%, Sn 21% |
| 208.73 | A | 208.87 | 208.66 | 0.41 ± 0.10 | 0.04 | O 49%, Sn 46% |
| 218.50 | A | 218.14 | 218.98 | -1.58 ± 0.29 | -0.16 | O 72%, Sn 21% |
| 227.76 | A | 228.60 | 227.01 | 3.02 ± 0.05 | 0.29 | O 84%; turns CO₃ groups |
| 234.38 | A | 236.88 | 232.08 | 9.11 ± 0.04 | 0.85 | O 81%, Sn 16% |
| 247.03 | A | 247.33 | 246.79 | 1.03 ± 0.08 | 0.09 | O 85% |
| 253.09 | A | 253.93 | 252.39 | 2.92 ± 0.16 | 0.25 | O 80%, Sn 18% |
| 259.86 | A | 259.65 | 260.10 | -0.86 ± 0.09 | -0.07 | O 83% |
| 267.78 | A | 268.63 | 267.00 | 3.08 ± 0.02 | 0.25 | O 83%; stretches Sn–O |
| 269.47 | A | 270.32 | 268.66 | 3.15 ± 0.06 | 0.26 | O 82% |
| 280.30 | A | 281.22 | 279.37 | 3.50 ± 0.17 | 0.27 | O 79%, Sn 15%; stretches Sn–O |
| 290.46 | A | 291.14 | 289.80 | 2.54 ± 0.07 | 0.19 | O 79%, Sn 16% |
| 298.27 | A | 298.76 | 297.88 | 1.66 ± 0.13 | 0.12 | O 88%; turns CO₃ groups, stretching Sn–O |
| 306.10 | A | 307.23 | 305.05 | 4.15 ± 0.03 | 0.30 | O 82% |
| 317.33 | A | 319.93 | 315.09 | 9.20 ± 0.31 | 0.64 | O 81%, Sn 17% |
| 334.86 | A | 335.69 | 334.04 | 3.13 ± 0.12 | 0.21 | O 89%; turns CO₃ groups, stretching Sn–O |
| 407.44 | A | 408.63 | 406.19 | 4.63 ± 0.28 | 0.25 | O 97%; stretches Sn–O |
| 453.31 | A | 453.03 | 453.52 | -0.92 ± 0.11 | -0.04 | O 92%; stretches Sn–O |
| 479.91 | A | 481.03 | 478.68 | 4.46 ± 0.42 | 0.20 | O 93%; stretches Sn–O |
| 525.71 | A | 526.94 | 524.41 | 4.80 ± 0.34 | 0.20 | O 94%; stretches Sn–O |
| 550.95 | A | 552.41 | 549.43 | 5.67 ± 0.34 | 0.23 | O 95%; stretches Sn–O |
| 604.85 | A | 605.94 | 603.67 | 4.30 ± 0.34 | 0.16 | O 96%; stretches Sn–O |
| 619.17 | A | 614.99 | 623.28 | -15.74 ± 0.48 | -0.56 | O 94%; stretches Sn–O |
| 655.25 | A | 655.95 | 654.57 | 2.63 ± 0.07 | 0.09 | O 90%; bends CO₃ groups |
| 670.25 | A | 670.38 | 670.10 | 0.53 ± 0.05 | 0.02 | O 93%; bends CO₃ groups |
| 679.83 | A | 680.28 | 679.38 | 1.72 ± 0.06 | 0.06 | O 93%; bends CO₃ groups |
| 693.15 | A | 693.07 | 693.22 | -0.29 ± 0.01 | -0.01 | O 93%; bends CO₃ groups |
| 696.02 | A | 695.79 | 696.26 | -0.89 ± 0.03 | -0.03 | O 94%; bends CO₃ groups |
| 726.97 | A | 726.89 | 727.02 | -0.25 ± 0.06 | -0.01 | O 93%; bends CO₃ groups |
| 739.38 | A | 740.45 | 738.32 | 4.05 ± 0.16 | 0.12 | O 92%; bends CO₃ groups |
| 741.38 | A | 742.12 | 740.62 | 2.85 ± 0.14 | 0.08 | O 90%; bends CO₃ groups |
| 802.17 | A | 801.67 | 802.67 | -1.90 ± 0.08 | -0.05 | C 78%, O 22%; bends CO₃ groups |
| 815.51 | A | 815.01 | 816.03 | -1.93 ± 0.12 | -0.05 | C 77%, O 23%; bends CO₃ groups |
| 821.89 | A | 821.28 | 822.45 | -2.21 ± 0.02 | -0.06 | C 77%, O 23%; bends CO₃ groups |
| 824.43 | A | 823.81 | 824.99 | -2.25 ± 0.03 | -0.06 | C 78%, O 22%; bends CO₃ groups |
| 1061.34 | A | 1063.51 | 1059.15 | 8.27 ± 0.36 | 0.17 | O 94%; stretches C–O |
| 1076.05 | A | 1076.29 | 1075.72 | 1.08 ± 0.21 | 0.02 | O 99%; stretches C–O symmetrically |
| 1076.73 | A | 1077.16 | 1076.24 | 1.73 ± 0.21 | 0.04 | O 99%; stretches C–O symmetrically |
| 1093.10 | A | 1093.60 | 1092.43 | 2.21 ± 0.41 | 0.04 | O 99%; stretches C–O symmetrically |
| 1335.75 | A | 1337.66 | 1333.82 | 7.28 ± 0.31 | 0.12 | C 70%, O 30%; stretches C–O out of phase |
| 1360.78 | A | 1360.46 | 1361.02 | -1.07 ± 0.13 | -0.02 | C 72%, O 27%; stretches C–O out of phase |
| 1364.77 | A | 1365.80 | 1363.56 | 4.25 ± 0.50 | 0.07 | C 74%, O 26%; stretches C–O out of phase |
| 1400.06 | A | 1400.79 | 1399.25 | 2.93 ± 0.27 | 0.05 | C 72%, O 27%; stretches C–O out of phase |
| 1412.77 | A | 1414.47 | 1410.93 | 6.71 ± 0.55 | 0.10 | C 75%, O 25%; stretches C–O out of phase |
| 1474.90 | A | 1475.71 | 1474.01 | 3.24 ± 0.30 | 0.05 | C 73%, O 26%; stretches C–O out of phase |
| 1484.08 | A | 1484.73 | 1483.16 | 2.97 ± 0.64 | 0.04 | C 74%, O 26%; stretches C–O out of phase |
| 1520.82 | A | 1519.81 | 1521.83 | -3.82 ± 0.14 | -0.06 | C 73%, O 27%; stretches C–O out of phase |

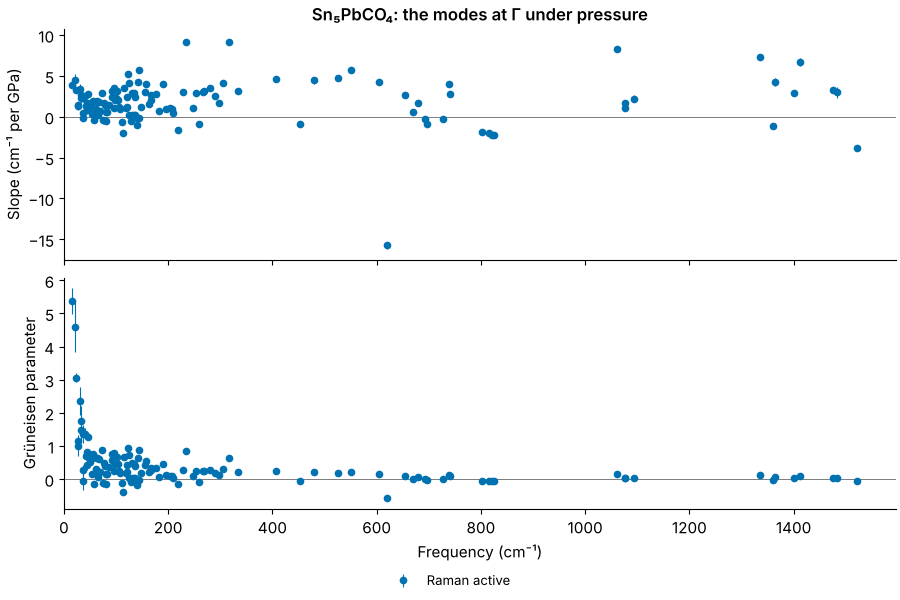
The slope with pressure (top) and the Grüneisen parameter (bottom) of each mode at Γ of polymorph S52 of Sn5PbCO4. An error bar is half the difference between the slopes from squeezing and from stretching.

The error bars are numerical, and rounded up. They leave out the functional's own error, which is usually the larger, and all effects of temperature.

```
Our DFT code, r²SCAN+rVV10, the stress and forces of a strained cell: 44 atoms (P1 at rest), 5×5×3 k-points, 500 eV, 11 s (median of 12 runs) on one NVIDIA GB200 GPU
Our DFT code, r²SCAN+rVV10, the forces in the squeezed cell: 44 atoms (P1 at rest), 5×4×3 k-points, 500 eV, 9 s (median of 265 runs) on one NVIDIA GB200 GPU
Our DFT code, r²SCAN+rVV10, the forces in the stretched cell: 44 atoms (P1 at rest), 5×4×3 k-points, 500 eV, 9 s (median of 265 runs) on one NVIDIA GB200 GPU
```

## Molecular dynamics of Sn5PbCO4, polymorph S52

Classical molecular dynamics in a learned interatomic potential, by velocity Verlet with stochastic rescaling of the velocities and of the cell, which sample the constant-temperature, constant-pressure ensemble. It asks whether the structure survives heat, where it melts, and how its atoms move. The nuclei are classical, which overstates the heat capacity and the expansion of light or stiffly bound atoms near room temperature, and understates their motion. The potential has no explicit electrons. The runs last tens of picoseconds in small boxes, so surviving them shows that nothing happens quickly, and says nothing of slow decomposition.

### The box

Relaxed again in the learned potential, the cell has 44 atoms, with a = 7.410, b = 8.977 and c = 14.167 Å, α = 77.0°, β = 87.4° and γ = 88.6°. Its volume is 20.846 Å³ per atom, 1.6% less than in r²SCAN+rVV10. This is the smallest cell with its shortest edges, and all directions below refer to it.

| Atom | Element | x | y | z |
| --- | --- | --- | --- | --- |
| 1 | C | 0.7224 | 0.6560 | 0.0637 |
| 2 | C | 0.6708 | 0.2254 | 0.9318 |
| 3 | C | 0.0743 | 0.1428 | 0.0477 |
| 4 | C | 0.1635 | 0.6537 | 0.0022 |
| 5 | O | 0.7006 | 0.0820 | 0.9327 |
| 6 | O | 0.6797 | 0.5459 | 0.0241 |
| 7 | O | 0.5713 | 0.2588 | 0.0008 |
| 8 | O | 0.1999 | 0.1716 | 0.1008 |
| 9 | O | 0.7332 | 0.3285 | 0.8612 |
| 10 | O | 0.7911 | 0.7812 | 0.0083 |
| 11 | O | 0.3859 | 0.4095 | 0.1662 |
| 12 | O | 0.5714 | 0.8217 | 0.8503 |
| 13 | O | 0.1295 | 0.5145 | 0.9967 |
| 14 | O | 0.0591 | 0.0021 | 0.0403 |
| 15 | O | 0.1520 | 0.6792 | 0.0876 |
| 16 | O | 0.6989 | 0.6483 | 0.1524 |
| 17 | O | 0.2024 | 0.7527 | 0.9254 |
| 18 | O | 0.9655 | 0.2461 | 0.0077 |
| 19 | O | 0.4374 | 0.8980 | 0.0428 |
| 20 | O | 0.8417 | 0.6188 | 0.8445 |
| 21 | Sn | 0.8508 | 0.8528 | 0.8435 |
| 22 | Sn | 0.3766 | 0.9616 | 0.8948 |
| 23 | Sn | 0.1229 | 0.3788 | 0.1535 |
| 24 | Sn | 0.6332 | 0.3343 | 0.1357 |
| 25 | Sn | 0.6220 | 0.6591 | 0.6338 |
| 26 | Sn | 0.1431 | 0.2430 | 0.4341 |
| 27 | Sn | 0.8874 | 0.9534 | 0.5607 |
| 28 | Sn | 0.6852 | 0.2877 | 0.4268 |
| 29 | Sn | 0.9245 | 0.0231 | 0.3420 |
| 30 | Sn | 0.1723 | 0.7219 | 0.6522 |
| 31 | Sn | 0.4441 | 0.0777 | 0.3417 |
| 32 | Sn | 0.0182 | 0.4347 | 0.8608 |
| 33 | Sn | 0.5573 | 0.5790 | 0.8618 |
| 34 | Sn | 0.6890 | 0.9562 | 0.0852 |
| 35 | Sn | 0.2339 | 0.8673 | 0.1482 |
| 36 | Sn | 0.4281 | 0.9806 | 0.5609 |
| 37 | Sn | 0.6414 | 0.7722 | 0.4189 |
| 38 | Sn | 0.3893 | 0.4549 | 0.5508 |
| 39 | Sn | 0.9427 | 0.5012 | 0.5608 |
| 40 | Sn | 0.1953 | 0.7730 | 0.4351 |
| 41 | Pb | 0.6712 | 0.2037 | 0.6534 |
| 42 | Pb | 0.9350 | 0.5663 | 0.3343 |
| 43 | Pb | 0.1390 | 0.1860 | 0.6594 |
| 44 | Pb | 0.4069 | 0.5334 | 0.3177 |

It was repeated 2×2×2 times, which gives 352 atoms and a box 14.8 Å wide at its narrowest. The time step was 2 fs, set by the lightest atom.

### Heating until it flows

Three independent runs began at 100 K and were heated at 20 K/ps at zero pressure, with the cell free to change size and shape. The first run's table has every element. Each row is a mean over 2 ps. An element's order is the projection of its 20 strongest Bragg amplitudes on those of the crystal at rest, Re Σ F(hkl) F₀(hkl)* / Σ |F₀(hkl)|². Vibration lowers it gently, and melting takes it to 0. Its move is the mean squared shift, in Å², of its atoms' mean positions since two rows before. The order counts as lost from where its mean over the atoms stays under 0.25, which sliding layers or turning groups can bring about too. The box flows from where every element's move stays over 1.5 Å².

| T (K) | Enthalpy (meV/atom) | V (Å³/atom) | C order | O order | Sn order | Pb order | Mean order | C move | O move | Sn move | Pb move |
| --- | --- | --- | --- | --- | --- | --- | --- | --- | --- | --- | --- |
| 120 | 0.0 | 20.975 | 0.99 | 0.98 | 0.98 | 0.98 | 0.98 | 0.00 | 0.00 | 0.00 | 0.00 |
| 160 | 9.7 | 21.005 | 0.99 | 0.97 | 0.97 | 0.97 | 0.97 | 0.00 | 0.00 | 0.01 | 0.02 |
| 200 | 20.1 | 21.152 | 0.99 | 0.96 | 0.96 | 0.96 | 0.96 | 0.00 | 0.00 | 0.01 | 0.01 |
| 240 | 32.2 | 21.220 | 0.98 | 0.94 | 0.95 | 0.95 | 0.95 | 0.00 | 0.00 | 0.01 | 0.01 |
| 280 | 40.8 | 21.193 | 0.97 | 0.91 | 0.92 | 0.94 | 0.92 | 0.03 | 0.04 | 0.03 | 0.03 |
| 320 | 52.8 | 21.312 | 0.97 | 0.90 | 0.90 | 0.92 | 0.91 | 0.01 | 0.02 | 0.04 | 0.05 |
| 360 | 61.5 | 21.245 | 0.97 | 0.89 | 0.90 | 0.91 | 0.90 | 0.05 | 0.06 | 0.03 | 0.03 |
| 400 | 73.2 | 21.352 | 0.96 | 0.89 | 0.89 | 0.92 | 0.90 | 0.03 | 0.04 | 0.02 | 0.02 |
| 440 | 86.2 | 21.330 | 0.95 | 0.87 | 0.86 | 0.90 | 0.88 | 0.04 | 0.05 | 0.04 | 0.05 |
| 480 | 99.9 | 21.412 | 0.94 | 0.83 | 0.82 | 0.87 | 0.84 | 0.04 | 0.05 | 0.05 | 0.06 |
| 520 | 108.6 | 21.605 | 0.92 | 0.79 | 0.80 | 0.85 | 0.81 | 0.08 | 0.12 | 0.11 | 0.13 |
| 560 | 121.4 | 21.860 | 0.88 | 0.74 | 0.79 | 0.86 | 0.78 | 0.17 | 0.24 | 0.12 | 0.10 |
| 600 | 130.7 | 21.816 | 0.83 | 0.67 | 0.77 | 0.85 | 0.74 | 0.17 | 0.22 | 0.10 | 0.12 |
| 640 | 138.0 | 22.068 | 0.80 | 0.63 | 0.73 | 0.81 | 0.71 | 0.16 | 0.28 | 0.15 | 0.16 |
| 680 | 155.3 | 21.879 | 0.83 | 0.64 | 0.71 | 0.77 | 0.70 | 0.17 | 0.24 | 0.14 | 0.17 |
| 720 | 164.2 | 21.890 | 0.76 | 0.55 | 0.66 | 0.80 | 0.64 | 0.28 | 0.37 | 0.31 | 0.33 |
| 760 | 190.1 | 22.448 | 0.62 | 0.40 | 0.47 | 0.62 | 0.47 | 0.69 | 0.92 | 0.56 | 0.59 |
| 800 | 205.3 | 22.615 | 0.64 | 0.45 | 0.42 | 0.59 | 0.46 | 1.32 | 1.61 | 1.18 | 1.18 |
| 840 | 211.7 | 22.471 | 0.63 | 0.35 | 0.33 | 0.42 | 0.37 | 0.92 | 1.36 | 1.39 | 1.23 |
| 880 | 226.3 | 22.615 | 0.50 | 0.25 | 0.22 | 0.36 | 0.27 | 0.93 | 1.33 | 2.38 | 2.40 |
| 920 | 254.6 | 23.077 | 0.30 | 0.12 | 0.04 | 0.18 | 0.11 | 1.42 | 1.96 | 4.56 | 7.16 |
| 960 | 272.6 | 22.930 | 0.18 | 0.08 | 0.02 | 0.09 | 0.06 | 2.09 | 2.61 | 5.67 | 6.34 |
| 1000 | 283.3 | 22.941 | 0.20 | 0.12 | 0.03 | 0.05 | 0.08 | 2.55 | 3.12 | 7.00 | 7.59 |
| 1040 | 290.4 | 23.077 | 0.09 | 0.13 | 0.07 | 0.07 | 0.09 | 2.48 | 3.21 | 7.23 | 9.30 |
| 1080 | 314.5 | 23.318 | 0.09 | 0.12 | 0.03 | 0.05 | 0.07 | 1.61 | 2.25 | 6.25 | 6.99 |
| 1120 | 318.7 | 23.060 | 0.12 | 0.12 | 0.03 | 0.04 | 0.07 | 2.93 | 3.93 | 7.08 | 7.42 |

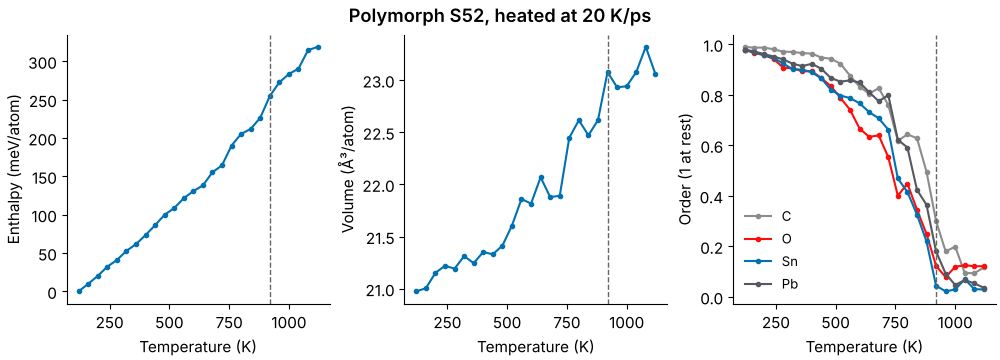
The enthalpy (from the first point), volume and each element's order as polymorph S52 is heated at 20 K/ps in the learned potential. The dashed line, at 920 K, is where the order's mean over the atoms falls under 0.25 for good.

Heated at 20 K/ps, the crystal lost its order at about 920 K, and all its atoms flowed from about 960 K. A perfect crystal with no surface superheats at this rate, so it would melt below where it flowed.

Another run, with the order's mean over the atoms, and the least move among the elements:

| T (K) | Enthalpy (meV/atom) | V (Å³/atom) | Mean order | Move |
| --- | --- | --- | --- | --- |
| 120 | 0.0 | 20.950 | 0.98 | 0.00 |
| 160 | 9.4 | 21.006 | 0.97 | 0.00 |
| 200 | 20.5 | 21.101 | 0.95 | 0.00 |
| 240 | 30.0 | 21.120 | 0.95 | 0.00 |
| 280 | 41.4 | 21.191 | 0.95 | 0.00 |
| 320 | 56.2 | 21.136 | 0.91 | 0.01 |
| 360 | 65.9 | 21.290 | 0.89 | 0.01 |
| 400 | 74.3 | 21.258 | 0.88 | 0.03 |
| 440 | 83.8 | 21.420 | 0.88 | 0.02 |
| 480 | 97.3 | 21.384 | 0.87 | 0.06 |
| 520 | 106.9 | 21.735 | 0.84 | 0.04 |
| 560 | 126.4 | 21.899 | 0.81 | 0.04 |
| 600 | 138.2 | 21.839 | 0.78 | 0.10 |
| 640 | 146.5 | 21.753 | 0.77 | 0.05 |
| 680 | 155.7 | 21.880 | 0.73 | 0.09 |
| 720 | 166.8 | 21.852 | 0.68 | 0.10 |
| 760 | 173.5 | 21.985 | 0.62 | 0.29 |
| 800 | 199.6 | 22.244 | 0.48 | 0.62 |
| 840 | 223.0 | 22.340 | 0.46 | 0.30 |
| 880 | 247.5 | 22.532 | 0.27 | 0.69 |
| 920 | 257.3 | 22.854 | 0.13 | 2.63 |
| 960 | 262.7 | 22.589 | 0.07 | 2.33 |
| 1000 | 277.2 | 22.604 | 0.05 | 2.39 |
| 1040 | 309.9 | 23.231 | 0.08 | 2.93 |
| 1080 | 323.3 | 23.277 | 0.07 | 4.75 |

Another run, with the order's mean over the atoms, and the least move among the elements:

| T (K) | Enthalpy (meV/atom) | V (Å³/atom) | Mean order | Move |
| --- | --- | --- | --- | --- |
| 120 | 0.0 | 20.917 | 0.98 | 0.00 |
| 160 | 11.5 | 20.988 | 0.97 | 0.00 |
| 200 | 22.5 | 21.070 | 0.96 | 0.00 |
| 240 | 31.1 | 21.087 | 0.95 | 0.00 |
| 280 | 44.1 | 21.273 | 0.94 | 0.00 |
| 320 | 53.4 | 21.298 | 0.92 | 0.01 |
| 360 | 64.0 | 21.287 | 0.92 | 0.00 |
| 400 | 76.2 | 21.436 | 0.89 | 0.02 |
| 440 | 86.5 | 21.484 | 0.87 | 0.03 |
| 480 | 101.9 | 21.518 | 0.87 | 0.02 |
| 520 | 111.4 | 21.510 | 0.86 | 0.04 |
| 560 | 121.7 | 21.601 | 0.84 | 0.03 |
| 600 | 133.0 | 21.890 | 0.80 | 0.07 |
| 640 | 146.3 | 21.797 | 0.72 | 0.12 |
| 680 | 164.8 | 22.117 | 0.68 | 0.19 |
| 720 | 169.6 | 21.903 | 0.69 | 0.18 |
| 760 | 185.1 | 21.950 | 0.62 | 0.30 |
| 800 | 197.1 | 22.258 | 0.51 | 0.28 |
| 840 | 217.0 | 22.383 | 0.31 | 0.53 |
| 880 | 238.9 | 22.639 | 0.28 | 0.72 |
| 920 | 269.1 | 23.038 | 0.16 | 1.15 |
| 960 | 287.6 | 23.112 | 0.12 | 2.60 |
| 1000 | 298.1 | 22.989 | 0.10 | 2.94 |
| 1040 | 310.8 | 22.767 | 0.07 | 4.45 |
| 1080 | 325.0 | 23.016 | 0.06 | 6.19 |
| 1120 | 338.3 | 23.303 | 0.05 | 3.46 |

Read in the same way, the runs give:

| Run | Order lost (K) | Flows (K) |
| --- | --- | --- |
| 1 | 920 | 960 |
| 2 | 920 | 920 |
| 3 | 920 | 960 |

Over 3 independent heating runs the order was lost at 920 ± 20 K. That error is the runs' scatter, and leaves out the potential's own. It is the standard error of the mean, or half the step between rows if that is larger.

### The crystal beside its own melt

A second copy of the box was melted, and cooled to 680 K. That melt and the crystal were each followed there for 8 ps at zero pressure. The enthalpy is from the crystal at rest. Errors are from five blocks, and are doubled, since blocks so short are correlated.

|  | Enthalpy (meV/atom) | V (Å³/atom) |
| --- | --- | --- |
| Crystal | 192.5 ± 3.6 | 21.899 ± 0.063 |
| Melt | 232.4 ± 2.2 | 22.110 ± 0.086 |

So the heat of melting at that temperature is 232.4 − 192.5 = 40 ± 4 meV per atom, and the volume changes by 22.110/21.899 − 1 = 1%. A melt that is thick at that temperature may not have had time to settle, which those errors leave out.

A surface takes away the barrier to melting, so such a melt was stacked on a slab of the crystal 35.7 Å thick, cut across the b axis where that leaves the least dipole. That gave 1056 atoms, 55.0 Å long, with two interfaces of 432 Å². Copies settled for 4 ps at each temperature and then ran for 40 ps at zero pressure. Melting takes up heat and freezing gives it out, so the enthalpy shows which side grows. The table has it in meV per atom, from the mean of each run's first three values.

| Time (ps) | 540 K | 600 K | 670 K | 740 K | 810 K | 870 K |
| --- | --- | --- | --- | --- | --- | --- |
| 1 | -0.1 | 0.2 | 0.9 | 0.0 | -0.2 | -0.3 |
| 3 | 0.2 | 1.3 | 1.6 | -1.0 | 0.9 | 1.3 |
| 5 | -0.1 | -1.6 | -2.5 | 1.0 | -0.7 | -1.0 |
| 7 | -3.6 | 1.3 | -1.2 | -4.8 | -1.7 | -3.7 |
| 9 | -1.7 | -0.8 | -0.6 | 1.6 | -1.0 | -2.2 |
| 11 | -3.9 | 1.8 | 4.3 | 4.2 | 1.2 | 0.6 |
| 13 | -2.2 | 1.3 | 0.2 | 1.8 | 0.0 | 1.1 |
| 15 | -3.6 | 2.2 | 0.0 | 4.6 | -0.3 | 3.0 |
| 17 | -3.6 | 2.1 | -0.6 | 4.9 | -4.9 | 6.0 |
| 19 | -2.5 | 2.4 | -0.8 | 5.3 | -3.0 | 6.3 |
| 21 | -1.8 | 0.1 | -1.7 | 1.6 | -6.9 | 0.5 |
| 23 | -2.1 | 0.3 | -4.0 | -0.6 | -8.9 | 3.2 |
| 25 | -4.8 | 0.1 | 1.5 | -4.3 | 3.4 | 3.1 |
| 27 | -4.5 | -1.5 | 2.1 | 0.3 | 2.2 | 3.7 |
| 29 | -7.1 | -0.8 | 0.8 | 0.3 | 1.3 | 4.4 |
| 31 | -2.1 | -2.7 | 1.2 | 2.4 | 3.7 | -0.4 |
| 33 | -6.4 | -0.3 | 1.5 | 2.6 | 2.1 | -1.4 |
| 35 | -6.4 | 3.7 | 0.7 | 2.0 | 2.5 | 1.0 |
| 37 | -4.6 | 3.2 | -2.1 | 0.5 | 0.0 | -5.0 |
| 39 | -2.4 | 2.7 | -4.4 | -2.5 | -2.1 | -5.5 |

The mean of the last three values, over the heat of melting of 40 meV per atom, is the run's rise, which is about the share of the box that melted between those times. It misses what melted sooner, so it can be small in a hot run whose slab has gone. Its error is from the scatter between successive values, taken 1.6 times since they are correlated. The table also gives the share of each element's atoms in the slab that ended within 1.5 Å of where they began, and the share of the melt's atoms within 0.7 Å of the crystal's lattice, carried on beyond its faces, at the start and at the end. A run melts if its rise is over 6% and over twice its error. If instead no element kept 30% of its places, its slab counts as gone, by melting while it settled, provided that a colder run melted. Otherwise it has only left its places, as sliding would do too. It grows if half the melt ends on the lattice, or if the enthalpy fell by 6% and the share on the lattice rose by 10 points, since a cold melt also gives out heat by relaxing.

| T (K) | Rise (%) | C kept (%) | O kept (%) | Sn kept (%) | Pb kept (%) | Melt on the lattice (%) | Verdict |
| --- | --- | --- | --- | --- | --- | --- | --- |
| 540 | -11 ± 5 | 83 | 77 | 61 | 55 | 3 to 5 | steady |
| 600 | 8 ± 4 | 34 | 31 | 18 | 3 | 4 to 3 | steady |
| 670 | -5 ± 6 | 14 | 13 | 7 | 6 | 3 to 3 | left its places |
| 740 | 0 ± 7 | 20 | 12 | 8 | 6 | 3 to 4 | left its places |
| 810 | 0 ± 8 | 8 | 5 | 4 | 2 | 3 to 4 | left its places |
| 870 | -8 ± 6 | 14 | 7 | 4 | 3 | 2 to 6 | left its places |

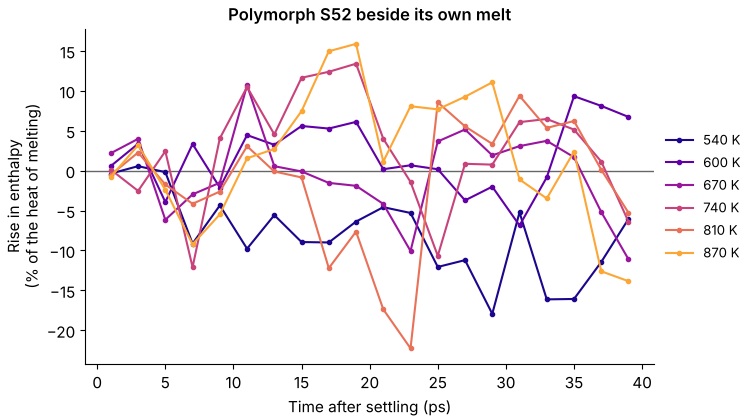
The enthalpy of a box of polymorph S52 and its melt against time, at 6 temperatures, from each run's start and as a share of the heat of melting. A rising line is melting, and a falling one is growth or a relaxing melt. A level line is a slab that neither melts nor grows, or one that has already gone.

Beside its own melt the slab's atoms left their places from 670 K, but with no clear rise in the enthalpy. That may be melting, sliding or a change of structure, so the test gave no firm bound. A complex crystal grows far more slowly than it melts, and a slab this thin can melt a little below the bulk. This is melting to a liquid of the same composition, and a real sample may first split into other compounds, which takes longer than any of these runs.

### Runs at fixed temperatures

Independent runs began from the crystal at rest. Each settled for 10 ps and was measured for 20 ps at zero pressure, and then ran for 20 ps in its mean cell with a weak thermostat, so that the vibrations are undisturbed. The temperatures were chosen from the runs above. The enthalpy is measured from the crystal at rest, and errors are from five blocks.

| T set (K) | T found (K) | Enthalpy (meV/atom) | V (Å³/atom) | a (Å) | b (Å) | c (Å) | α (°) | β (°) | γ (°) |
| --- | --- | --- | --- | --- | --- | --- | --- | --- | --- |
| 300 | 300 | 80.2 ± 0.7 | 21.298 ± 0.013 | 7.416 ± 0.008 | 9.081 ± 0.010 | 14.270 ± 0.013 | 77.44 ± 0.18 | 87.73 ± 0.15 | 88.86 ± 0.12 |
| 350 | 345 | 92.2 ± 0.8 | 21.253 ± 0.042 | 7.443 ± 0.005 | 9.037 ± 0.008 | 14.280 ± 0.027 | 77.02 ± 0.19 | 87.95 ± 0.22 | 88.94 ± 0.16 |
| 425 | 428 | 115.7 ± 0.9 | 21.488 ± 0.046 | 7.474 ± 0.008 | 9.076 ± 0.017 | 14.293 ± 0.028 | 77.40 ± 0.32 | 88.09 ± 0.22 | 89.16 ± 0.18 |
| 500 | 502 | 137.4 ± 0.5 | 21.640 ± 0.041 | 7.444 ± 0.007 | 9.173 ± 0.010 | 14.265 ± 0.030 | 78.07 ± 0.31 | 87.77 ± 0.15 | 89.50 ± 0.17 |
| 550 | 543 | 149.1 ± 1.3 | 21.797 ± 0.105 | 7.491 ± 0.019 | 9.117 ± 0.013 | 14.392 ± 0.079 | 77.81 ± 0.25 | 86.91 ± 0.48 | 89.48 ± 0.19 |

A run that is still changing shows a drift. These are successive tenths of each measured stretch, as the enthalpy in meV per atom and V in Å³ per atom.

| Tenth | 300 K | 350 K | 425 K | 500 K | 550 K |
| --- | --- | --- | --- | --- | --- |
| 1 | 82.8, 21.277 | 88.7, 21.203 | 117.2, 21.428 | 139.4, 21.623 | 148.5, 21.291 |
| 2 | 80.8, 21.307 | 91.2, 21.114 | 118.9, 21.441 | 132.1, 21.493 | 146.6, 21.526 |
| 3 | 78.5, 21.324 | 91.8, 21.212 | 112.9, 21.380 | 135.7, 21.742 | 153.7, 21.733 |
| 4 | 82.8, 21.308 | 92.9, 21.224 | 113.4, 21.349 | 140.7, 21.702 | 149.9, 21.792 |
| 5 | 81.2, 21.302 | 93.2, 21.403 | 112.8, 21.577 | 141.8, 21.597 | 150.9, 21.985 |
| 6 | 82.2, 21.203 | 93.8, 21.402 | 115.5, 21.585 | 132.9, 21.636 | 146.1, 21.782 |
| 7 | 79.2, 21.247 | 92.9, 21.257 | 116.3, 21.660 | 140.1, 21.811 | 144.3, 21.844 |
| 8 | 77.1, 21.360 | 88.7, 21.291 | 118.7, 21.555 | 133.7, 21.689 | 146.8, 21.989 |
| 9 | 78.0, 21.332 | 95.6, 21.204 | 115.8, 21.558 | 135.6, 21.494 | 151.3, 21.963 |
| 10 | 79.7, 21.321 | 93.2, 21.222 | 115.5, 21.345 | 141.5, 21.618 | 153.3, 22.060 |

Straight lines were put through the runs at 300, 350, 425, 500 and 550 K. They take the two coldest runs, and further ones for as long as the framework stands, no element diffuses and the relaxed frame stays within 3 meV per atom of the coldest's (below). A line's slope is Σ (T − T̄) y / Σ (T − T̄)², where T is the temperature found and Σ (T − T̄)² = 41877 K². With y = ln V, the volume's expansion is 4.217/41877 = 101 ± 15 × 10⁻⁶/K. The same for a, b and c gives 30 ± 14, 39 ± 22 and 23 ± 17 × 10⁻⁶/K. With y the enthalpy in meV, the heat capacity is 11922/41877 = 0.2847 meV/K per atom, or 3.30 ± 0.05 k. The errors are from the blocks' errors, or from the points' scatter about the line where that is larger. These are means over that range with classical nuclei, and a classical harmonic crystal has exactly 3 k.

### Whether it survives

The last frame of each run was relaxed at 0 K, cell and all. A crystal that only vibrated returns to its starting energy, one that gathered defects ends above it, and an end below it is a lower structure or distortion that this box can hold. The framework counts as standing if the order's mean over the atoms is over 0.2 and some element's is over 0.3.

| T (K) | C order | O order | Sn order | Pb order | Mean order | Relaxed energy (meV/atom) | Relaxed V (Å³/atom) | Atoms off their sites |
| --- | --- | --- | --- | --- | --- | --- | --- | --- |
| 300 | 0.96 | 0.88 | 0.89 | 0.91 | 0.89 | 0.5 | 20.924 | 3 O |
| 350 | 0.94 | 0.86 | 0.90 | 0.93 | 0.89 | 0.3 | 20.875 | 6 O |
| 425 | 0.92 | 0.80 | 0.85 | 0.89 | 0.84 | 0.7 | 20.911 | 11 O |
| 500 | 0.68 | 0.53 | 0.75 | 0.86 | 0.67 | 0.7 | 21.041 | 6 C, 37 O, 20 Sn |
| 550 | 0.76 | 0.64 | 0.73 | 0.83 | 0.71 | 1.3 | 21.074 | 6 C, 28 O, 6 Sn |

The framework stood for 50 ps at 300, 350, 425, 500 and 550 K. That from 550 K ended 1.3 meV per atom above the starting structure, with 40 atoms more than 0.7 Å from any starting site of their element, and 425 and 500 K gave a higher state too. That from 300 K ended level with the starting structure, with 3 atoms more than 0.7 Å from any starting site of their element, and 350 K gave such a state too. No element's own diffusion was resolved while the framework stood.

### Thermal motion

The atoms' paths were followed over the last 40 ps of each run.

The mean squared displacement of C, in Å²:

| Time (ps) | 300 K | 350 K | 425 K | 500 K | 550 K |
| --- | --- | --- | --- | --- | --- |
| 0.05 | 0.026 | 0.030 | 0.036 | 0.044 | 0.047 |
| 0.10 | 0.056 | 0.065 | 0.080 | 0.100 | 0.107 |
| 0.15 | 0.072 | 0.082 | 0.103 | 0.131 | 0.140 |
| 0.25 | 0.098 | 0.110 | 0.136 | 0.180 | 0.197 |
| 0.45 | 0.135 | 0.150 | 0.184 | 0.248 | 0.278 |
| 0.75 | 0.147 | 0.168 | 0.209 | 0.297 | 0.341 |
| 1.35 | 0.154 | 0.154 | 0.216 | 0.322 | 0.372 |
| 2.30 | 0.143 | 0.155 | 0.208 | 0.327 | 0.393 |
| 4.00 | 0.157 | 0.169 | 0.218 | 0.339 | 0.392 |
| 6.00 | 0.159 | 0.180 | 0.246 | 0.366 | 0.415 |
| 8.00 | 0.156 | 0.179 | 0.238 | 0.386 | 0.445 |
| 10.00 | 0.154 | 0.174 | 0.254 | 0.425 | 0.424 |
| 12.00 | 0.162 | 0.172 | 0.246 | 0.452 | 0.465 |
| 14.00 | 0.176 | 0.168 | 0.261 | 0.428 | 0.485 |
| 16.00 | 0.159 | 0.182 | 0.259 | 0.441 | 0.512 |

The mean squared displacement of O, in Å²:

| Time (ps) | 300 K | 350 K | 425 K | 500 K | 550 K |
| --- | --- | --- | --- | --- | --- |
| 0.05 | 0.050 | 0.058 | 0.072 | 0.087 | 0.092 |
| 0.10 | 0.096 | 0.111 | 0.139 | 0.174 | 0.184 |
| 0.15 | 0.116 | 0.133 | 0.168 | 0.216 | 0.228 |
| 0.25 | 0.143 | 0.161 | 0.202 | 0.270 | 0.292 |
| 0.45 | 0.187 | 0.207 | 0.259 | 0.353 | 0.390 |
| 0.75 | 0.199 | 0.226 | 0.288 | 0.415 | 0.463 |
| 1.35 | 0.209 | 0.214 | 0.295 | 0.449 | 0.502 |
| 2.30 | 0.198 | 0.220 | 0.294 | 0.467 | 0.536 |
| 4.00 | 0.219 | 0.236 | 0.313 | 0.502 | 0.558 |
| 6.00 | 0.219 | 0.246 | 0.341 | 0.544 | 0.580 |
| 8.00 | 0.220 | 0.256 | 0.343 | 0.588 | 0.621 |
| 10.00 | 0.219 | 0.251 | 0.359 | 0.651 | 0.620 |
| 12.00 | 0.229 | 0.240 | 0.349 | 0.687 | 0.658 |
| 14.00 | 0.244 | 0.241 | 0.367 | 0.672 | 0.691 |
| 16.00 | 0.220 | 0.266 | 0.378 | 0.686 | 0.722 |

The mean squared displacement of Sn, in Å²:

| Time (ps) | 300 K | 350 K | 425 K | 500 K | 550 K |
| --- | --- | --- | --- | --- | --- |
| 0.05 | 0.015 | 0.017 | 0.021 | 0.025 | 0.027 |
| 0.10 | 0.050 | 0.055 | 0.068 | 0.082 | 0.089 |
| 0.15 | 0.088 | 0.095 | 0.120 | 0.145 | 0.158 |
| 0.25 | 0.143 | 0.155 | 0.195 | 0.242 | 0.266 |
| 0.45 | 0.198 | 0.216 | 0.275 | 0.354 | 0.402 |
| 0.75 | 0.212 | 0.236 | 0.309 | 0.410 | 0.491 |
| 1.35 | 0.226 | 0.235 | 0.336 | 0.450 | 0.544 |
| 2.30 | 0.215 | 0.232 | 0.332 | 0.460 | 0.561 |
| 4.00 | 0.195 | 0.207 | 0.287 | 0.415 | 0.507 |
| 6.00 | 0.214 | 0.231 | 0.340 | 0.457 | 0.519 |
| 8.00 | 0.218 | 0.225 | 0.307 | 0.442 | 0.542 |
| 10.00 | 0.190 | 0.224 | 0.338 | 0.490 | 0.534 |
| 12.00 | 0.219 | 0.226 | 0.308 | 0.475 | 0.549 |
| 14.00 | 0.206 | 0.228 | 0.339 | 0.480 | 0.578 |
| 16.00 | 0.206 | 0.227 | 0.332 | 0.457 | 0.602 |

The mean squared displacement of Pb, in Å²:

| Time (ps) | 300 K | 350 K | 425 K | 500 K | 550 K |
| --- | --- | --- | --- | --- | --- |
| 0.05 | 0.010 | 0.010 | 0.013 | 0.015 | 0.017 |
| 0.10 | 0.036 | 0.038 | 0.049 | 0.056 | 0.063 |
| 0.15 | 0.072 | 0.078 | 0.099 | 0.113 | 0.128 |
| 0.25 | 0.154 | 0.166 | 0.211 | 0.243 | 0.277 |
| 0.45 | 0.275 | 0.300 | 0.380 | 0.447 | 0.528 |
| 0.75 | 0.290 | 0.324 | 0.420 | 0.522 | 0.653 |
| 1.35 | 0.275 | 0.290 | 0.415 | 0.529 | 0.658 |
| 2.30 | 0.274 | 0.293 | 0.428 | 0.557 | 0.679 |
| 4.00 | 0.239 | 0.255 | 0.354 | 0.481 | 0.602 |
| 6.00 | 0.271 | 0.294 | 0.421 | 0.542 | 0.607 |
| 8.00 | 0.262 | 0.285 | 0.364 | 0.528 | 0.613 |
| 10.00 | 0.228 | 0.266 | 0.404 | 0.548 | 0.617 |
| 12.00 | 0.271 | 0.283 | 0.373 | 0.533 | 0.652 |
| 14.00 | 0.244 | 0.292 | 0.441 | 0.525 | 0.648 |
| 16.00 | 0.261 | 0.283 | 0.378 | 0.482 | 0.665 |

U is the variance of an atom's position along one direction, for the atoms that kept to one site, with their mean position over each picosecond within 1 Å of it, and B = 8π²U is the thermal factor that diffraction would measure. Their errors are from the scatter among copies of one site, and from how far the run was off its temperature, and are doubled, since the copies don't move independently. The counts and the furthest move compare an atom's mean position in the last picosecond with that in the first, so they leave out vibration and fast turning. D is a sixth of the slope of the mean squared displacement, between a tenth and four tenths of the run. It is resolved if it's over three times its error, from resampling the atoms, and ten atoms went beyond 2 Å, or if it's over twice its error and five went beyond 6 Å. The element then diffuses if two went beyond 6 Å, and otherwise D is an upper limit. Short of that, it changes place if any atom went beyond 2 Å, and strays if over a quarter of its atoms didn't keep to one site. Otherwise it vibrates, off its site if half its atoms ended over 0.5 Å from any.

| T (K) | Element | Atoms | Kept one site | Median from a site (Å) | U (Å²) | B (Å²) | Over 2 Å | Over 6 Å | Furthest (Å) | D (cm²/s) | Verdict |
| --- | --- | --- | --- | --- | --- | --- | --- | --- | --- | --- | --- |
| 300 | C | 32 | 32 | 0.14 | 0.0267 ± 0.0009 | 2.11 ± 0.07 | 0 | 0 | 0.4 | not resolved | vibrates |
| 300 | O | 128 | 122 | 0.15 | 0.0348 ± 0.0006 | 2.75 ± 0.05 | 0 | 0 | 0.6 | not resolved | vibrates |
| 300 | Sn | 160 | 160 | 0.18 | 0.0347 ± 0.0004 | 2.74 ± 0.03 | 0 | 0 | 0.7 | not resolved | vibrates |
| 300 | Pb | 32 | 32 | 0.21 | 0.0432 ± 0.0012 | 3.41 ± 0.10 | 0 | 0 | 0.6 | not resolved | vibrates |
| 350 | C | 32 | 32 | 0.14 | 0.0289 ± 0.0024 | 2.28 ± 0.19 | 0 | 0 | 0.7 | not resolved | vibrates |
| 350 | O | 128 | 120 | 0.16 | 0.0380 ± 0.0019 | 3.00 ± 0.15 | 0 | 0 | 1.6 | not resolved | vibrates |
| 350 | Sn | 160 | 160 | 0.16 | 0.0376 ± 0.0013 | 2.97 ± 0.10 | 0 | 0 | 0.7 | not resolved | vibrates |
| 350 | Pb | 32 | 32 | 0.20 | 0.0464 ± 0.0021 | 3.66 ± 0.17 | 0 | 0 | 0.6 | not resolved | vibrates |
| 425 | C | 32 | 32 | 0.29 | 0.0403 ± 0.0024 | 3.18 ± 0.19 | 0 | 0 | 0.7 | not resolved | vibrates |
| 425 | O | 128 | 111 | 0.29 | 0.0509 ± 0.0015 | 4.02 ± 0.12 | 0 | 0 | 1.6 | not resolved | vibrates |
| 425 | Sn | 160 | 158 | 0.23 | 0.0526 ± 0.0011 | 4.16 ± 0.09 | 0 | 0 | 0.8 | not resolved | vibrates |
| 425 | Pb | 32 | 32 | 0.24 | 0.0652 ± 0.0023 | 5.15 ± 0.18 | 0 | 0 | 0.7 | not resolved | vibrates |
| 500 | C | 32 | 23 | 0.50 | 0.0518 ± 0.0035 | 4.09 ± 0.28 | 0 | 0 | 1.4 | not resolved | strays |
| 500 | O | 128 | 78 | 0.44 | 0.0666 ± 0.0030 | 5.26 ± 0.24 | 3 | 0 | 3.3 | not resolved | changes place |
| 500 | Sn | 160 | 121 | 0.45 | 0.0733 ± 0.0016 | 5.79 ± 0.13 | 0 | 0 | 1.4 | not resolved | vibrates |
| 500 | Pb | 32 | 30 | 0.40 | 0.0860 ± 0.0041 | 6.79 ± 0.32 | 0 | 0 | 1.3 | not resolved | vibrates |
| 550 | C | 32 | 26 | 0.32 | 0.0622 ± 0.0038 | 4.91 ± 0.30 | 0 | 0 | 1.7 | not resolved | vibrates |
| 550 | O | 128 | 85 | 0.34 | 0.0751 ± 0.0033 | 5.93 ± 0.26 | 4 | 0 | 3.2 | not resolved | changes place |
| 550 | Sn | 160 | 117 | 0.40 | 0.0828 ± 0.0029 | 6.54 ± 0.23 | 0 | 0 | 1.5 | not resolved | strays |
| 550 | Pb | 32 | 25 | 0.40 | 0.1028 ± 0.0056 | 8.12 ± 0.44 | 0 | 0 | 1.4 | not resolved | vibrates |

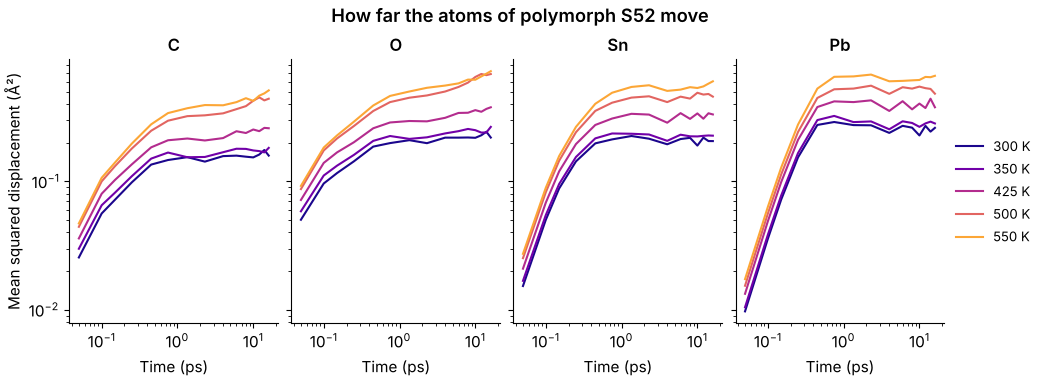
Each element's mean squared displacement against time in polymorph S52, with no defects put in. A level line is bounded motion, such as vibration or a group's turning, and one that keeps rising is hopping, diffusion or the sliding of layers or chains.

### Radial distributions

g(r) is the density of one element's atoms at a distance r from another's, over their mean density. It was gathered in the mean cell in steps of 0.05 Å, and is printed in steps of 0.1 Å from the first that isn't empty.

At 300 K:

| r (Å) | C–C | C–O | C–Sn | C–Pb | O–O | O–Sn | O–Pb | Sn–Sn | Sn–Pb | Pb–Pb |
| --- | --- | --- | --- | --- | --- | --- | --- | --- | --- | --- |
| 1.15 | 0 | 0.06 | 0 | 0 | 0 | 0 | 0 | 0 | 0 | 0 |
| 1.25 | 0 | 57.99 | 0 | 0 | 0 | 0 | 0 | 0 | 0 | 0 |
| 1.35 | 0 | 26.50 | 0 | 0 | 0 | 0 | 0 | 0 | 0 | 0 |
| 1.45 | 0 | 0 | 0 | 0 | 0 | 0 | 0 | 0 | 0 | 0 |
| 1.55 | 0 | 0 | 0 | 0 | 0 | 0 | 0 | 0 | 0 | 0 |
| 1.65 | 0 | 0 | 0 | 0 | 0 | 0 | 0 | 0 | 0 | 0 |
| 1.75 | 0 | 0 | 0 | 0 | 0 | 0 | 0 | 0 | 0 | 0 |
| 1.85 | 0 | 0 | 0 | 0 | 0 | 0.02 | 0 | 0 | 0 | 0 |
| 1.95 | 0 | 0 | 0 | 0 | 0 | 0.88 | 0 | 0 | 0 | 0 |
| 2.05 | 0 | 0 | 0 | 0 | 0.02 | 2.95 | 0 | 0 | 0 | 0 |
| 2.15 | 0 | 0 | 0 | 0 | 3.63 | 3.53 | 0 | 0 | 0 | 0 |
| 2.25 | 0 | 0.01 | 0 | 0 | 9.92 | 2.47 | 0 | 0 | 0 | 0 |
| 2.35 | 0 | 0.09 | 0 | 0 | 0.54 | 1.37 | 0.02 | 0 | 0 | 0 |
| 2.45 | 0 | 0.37 | 0 | 0 | 0.05 | 0.75 | 0.12 | 0 | 0 | 0 |
| 2.55 | 0 | 0.53 | 0.02 | 0 | 0.51 | 0.62 | 0.20 | 0 | 0 | 0 |
| 2.65 | 0 | 0.47 | 0.34 | 0 | 1.87 | 0.66 | 0.23 | 0 | 0 | 0 |
| 2.75 | 0 | 0.52 | 1.59 | 0 | 3.25 | 0.67 | 0.33 | 0.02 | 0 | 0 |
| 2.85 | 0 | 0.66 | 2.38 | 0 | 4.29 | 0.65 | 0.38 | 0.38 | 0.04 | 0 |
| 2.95 | 0.05 | 0.93 | 1.71 | 0 | 4.33 | 0.56 | 0.50 | 1.34 | 0.69 | 0 |
| 3.05 | 0.50 | 1.22 | 1.10 | 0 | 4.02 | 0.42 | 0.56 | 2.25 | 2.60 | 0.12 |
| 3.15 | 1.19 | 1.99 | 1.82 | 0 | 3.20 | 0.37 | 0.59 | 2.51 | 4.28 | 0.21 |
| 3.25 | 1.80 | 2.99 | 2.70 | 0 | 2.38 | 0.38 | 0.56 | 2.38 | 3.97 | 1.17 |
| 3.35 | 3.16 | 3.36 | 2.38 | 0.01 | 1.59 | 0.41 | 0.46 | 2.09 | 2.89 | 2.62 |
| 3.45 | 4.01 | 3.22 | 1.63 | 0.08 | 1.20 | 0.54 | 0.43 | 1.89 | 1.91 | 3.66 |
| 3.55 | 2.87 | 2.33 | 1.06 | 0.18 | 0.88 | 0.69 | 0.43 | 1.81 | 1.21 | 3.83 |
| 3.65 | 1.44 | 2.00 | 0.78 | 0.33 | 0.70 | 0.71 | 0.51 | 1.84 | 1.21 | 3.57 |
| 3.75 | 0.71 | 2.10 | 0.60 | 0.54 | 0.64 | 0.67 | 0.50 | 1.67 | 1.15 | 3.17 |
| 3.85 | 0.33 | 2.58 | 0.57 | 0.75 | 0.64 | 0.69 | 0.56 | 1.42 | 1.06 | 2.57 |
| 3.95 | 0.55 | 2.74 | 0.58 | 1.01 | 0.66 | 0.87 | 0.51 | 1.21 | 1.02 | 2.09 |
| 4.05 | 0.67 | 2.77 | 0.66 | 1.06 | 0.80 | 1.09 | 0.44 | 1.11 | 1.01 | 1.15 |
| 4.15 | 0.65 | 2.33 | 0.67 | 1.35 | 1.02 | 1.09 | 0.36 | 1.05 | 0.92 | 1.10 |
| 4.25 | 1.07 | 1.71 | 0.61 | 1.14 | 1.23 | 1.04 | 0.40 | 0.95 | 0.76 | 0.92 |
| 4.35 | 1.36 | 1.47 | 0.55 | 0.80 | 1.56 | 1.06 | 0.43 | 0.86 | 0.72 | 0.43 |
| 4.45 | 2.32 | 1.24 | 0.50 | 0.64 | 1.99 | 0.97 | 0.49 | 0.71 | 0.81 | 0.22 |
| 4.55 | 4.14 | 1.23 | 0.59 | 0.59 | 2.03 | 0.93 | 0.61 | 0.68 | 0.79 | 0.11 |
| 4.65 | 4.44 | 1.15 | 0.66 | 0.62 | 2.08 | 0.88 | 0.65 | 0.72 | 0.93 | 0.11 |
| 4.75 | 3.86 | 1.07 | 0.69 | 0.74 | 2.08 | 0.89 | 0.77 | 0.67 | 0.95 | 0.07 |
| 4.85 | 2.07 | 0.99 | 0.72 | 0.98 | 1.94 | 0.77 | 0.91 | 0.71 | 1.01 | 0.08 |
| 4.95 | 1.92 | 1.07 | 0.73 | 0.97 | 2.02 | 0.72 | 0.90 | 0.70 | 1.02 | 0.12 |
| 5.05 | 2.77 | 1.16 | 0.85 | 0.94 | 1.98 | 0.69 | 0.93 | 0.72 | 1.11 | 0.47 |
| 5.15 | 2.39 | 1.28 | 0.80 | 0.74 | 1.64 | 0.73 | 0.97 | 0.72 | 1.08 | 0.98 |
| 5.25 | 2.14 | 1.33 | 0.66 | 0.66 | 1.38 | 0.75 | 0.95 | 0.68 | 1.05 | 1.43 |
| 5.35 | 1.37 | 1.51 | 0.57 | 0.62 | 1.12 | 0.73 | 0.87 | 0.71 | 1.01 | 2.06 |
| 5.45 | 1.50 | 1.63 | 0.51 | 0.56 | 1.05 | 0.72 | 0.92 | 0.73 | 0.94 | 2.61 |
| 5.55 | 1.51 | 1.68 | 0.65 | 0.65 | 1.05 | 0.76 | 1.01 | 0.84 | 1.05 | 1.94 |
| 5.65 | 1.40 | 1.64 | 0.78 | 0.61 | 1.14 | 0.79 | 1.08 | 0.97 | 1.14 | 1.28 |
| 5.75 | 0.97 | 1.57 | 0.79 | 0.57 | 1.18 | 0.82 | 1.22 | 1.13 | 1.31 | 0.81 |
| 5.85 | 0.76 | 1.63 | 0.69 | 0.65 | 1.17 | 0.87 | 1.28 | 1.22 | 1.43 | 0.49 |
| 5.95 | 0.63 | 1.57 | 0.58 | 0.71 | 1.12 | 0.91 | 1.14 | 1.26 | 1.46 | 0.21 |

At 350 K:

| r (Å) | C–C | C–O | C–Sn | C–Pb | O–O | O–Sn | O–Pb | Sn–Sn | Sn–Pb | Pb–Pb |
| --- | --- | --- | --- | --- | --- | --- | --- | --- | --- | --- |
| 1.15 | 0 | 0.19 | 0 | 0 | 0 | 0 | 0 | 0 | 0 | 0 |
| 1.25 | 0 | 57.43 | 0 | 0 | 0 | 0 | 0 | 0 | 0 | 0 |
| 1.35 | 0 | 26.70 | 0 | 0 | 0 | 0 | 0 | 0 | 0 | 0 |
| 1.45 | 0 | 0.06 | 0 | 0 | 0 | 0 | 0 | 0 | 0 | 0 |
| 1.55 | 0 | 0 | 0 | 0 | 0 | 0 | 0 | 0 | 0 | 0 |
| 1.65 | 0 | 0 | 0 | 0 | 0 | 0 | 0 | 0 | 0 | 0 |
| 1.75 | 0 | 0 | 0 | 0 | 0 | 0 | 0 | 0 | 0 | 0 |
| 1.85 | 0 | 0 | 0 | 0 | 0 | 0.03 | 0 | 0 | 0 | 0 |
| 1.95 | 0 | 0 | 0 | 0 | 0 | 0.85 | 0 | 0 | 0 | 0 |
| 2.05 | 0 | 0 | 0 | 0 | 0.02 | 2.91 | 0 | 0 | 0 | 0 |
| 2.15 | 0 | 0 | 0 | 0 | 4.05 | 3.46 | 0 | 0 | 0 | 0 |
| 2.25 | 0 | 0 | 0 | 0 | 9.29 | 2.48 | 0 | 0 | 0 | 0 |
| 2.35 | 0 | 0.10 | 0 | 0 | 0.74 | 1.42 | 0.04 | 0 | 0 | 0 |
| 2.45 | 0 | 0.38 | 0 | 0 | 0.10 | 0.81 | 0.13 | 0 | 0 | 0 |
| 2.55 | 0 | 0.51 | 0.03 | 0 | 0.56 | 0.63 | 0.17 | 0 | 0 | 0 |
| 2.65 | 0 | 0.51 | 0.47 | 0 | 1.95 | 0.69 | 0.24 | 0 | 0 | 0 |
| 2.75 | 0 | 0.45 | 1.57 | 0 | 3.44 | 0.64 | 0.34 | 0.04 | 0 | 0 |
| 2.85 | 0.03 | 0.68 | 2.22 | 0 | 4.04 | 0.63 | 0.43 | 0.34 | 0.05 | 0 |
| 2.95 | 0.11 | 0.84 | 1.73 | 0 | 4.25 | 0.51 | 0.51 | 1.39 | 0.70 | 0 |
| 3.05 | 0.32 | 1.25 | 1.18 | 0 | 3.85 | 0.48 | 0.60 | 2.25 | 2.59 | 0.05 |
| 3.15 | 1.17 | 2.10 | 1.84 | 0 | 3.06 | 0.41 | 0.59 | 2.45 | 4.17 | 0.30 |
| 3.25 | 2.16 | 2.90 | 2.61 | 0 | 2.33 | 0.37 | 0.51 | 2.40 | 4.09 | 1.29 |
| 3.35 | 2.94 | 3.35 | 2.34 | 0.05 | 1.64 | 0.42 | 0.43 | 2.13 | 2.89 | 2.17 |
| 3.45 | 3.38 | 3.07 | 1.60 | 0.10 | 1.22 | 0.52 | 0.45 | 1.93 | 1.82 | 3.38 |
| 3.55 | 2.80 | 2.41 | 1.12 | 0.33 | 0.94 | 0.66 | 0.44 | 1.86 | 1.39 | 4.28 |
| 3.65 | 1.45 | 2.10 | 0.80 | 0.31 | 0.81 | 0.70 | 0.50 | 1.82 | 1.28 | 3.32 |
| 3.75 | 1.16 | 2.18 | 0.62 | 0.66 | 0.74 | 0.67 | 0.52 | 1.59 | 1.13 | 2.92 |
| 3.85 | 0.47 | 2.55 | 0.57 | 0.81 | 0.63 | 0.74 | 0.56 | 1.42 | 1.12 | 2.43 |
| 3.95 | 0.63 | 2.79 | 0.64 | 0.97 | 0.73 | 0.89 | 0.53 | 1.21 | 1.05 | 2.17 |
| 4.05 | 0.67 | 2.64 | 0.63 | 1.07 | 0.76 | 1.08 | 0.41 | 1.08 | 0.94 | 1.36 |
| 4.15 | 0.57 | 2.18 | 0.57 | 1.25 | 0.98 | 1.08 | 0.37 | 1.02 | 0.82 | 1.03 |
| 4.25 | 1.12 | 1.79 | 0.58 | 1.02 | 1.29 | 1.06 | 0.43 | 0.95 | 0.77 | 0.88 |
| 4.35 | 1.36 | 1.47 | 0.55 | 0.78 | 1.57 | 1.01 | 0.41 | 0.85 | 0.69 | 0.52 |
| 4.45 | 2.66 | 1.30 | 0.55 | 0.68 | 1.89 | 0.99 | 0.47 | 0.77 | 0.76 | 0.36 |
| 4.55 | 3.96 | 1.19 | 0.56 | 0.57 | 2.14 | 0.92 | 0.64 | 0.69 | 0.84 | 0.29 |
| 4.65 | 3.84 | 1.08 | 0.65 | 0.68 | 2.10 | 0.90 | 0.77 | 0.69 | 0.92 | 0.09 |
| 4.75 | 3.53 | 1.05 | 0.69 | 0.81 | 2.06 | 0.86 | 0.85 | 0.68 | 0.92 | 0.02 |
| 4.85 | 2.69 | 1.05 | 0.70 | 0.78 | 2.01 | 0.80 | 0.83 | 0.67 | 1.03 | 0.03 |
| 4.95 | 2.40 | 1.05 | 0.77 | 0.89 | 1.97 | 0.72 | 0.87 | 0.67 | 1.08 | 0.17 |
| 5.05 | 2.53 | 1.18 | 0.83 | 0.94 | 1.80 | 0.71 | 0.87 | 0.73 | 1.01 | 0.52 |
| 5.15 | 2.33 | 1.25 | 0.82 | 0.74 | 1.60 | 0.70 | 0.97 | 0.70 | 1.03 | 1.07 |
| 5.25 | 2.02 | 1.40 | 0.68 | 0.73 | 1.36 | 0.71 | 0.88 | 0.70 | 1.06 | 1.37 |
| 5.35 | 1.64 | 1.54 | 0.60 | 0.67 | 1.12 | 0.73 | 0.92 | 0.73 | 1.05 | 2.07 |
| 5.45 | 1.44 | 1.64 | 0.60 | 0.69 | 1.07 | 0.75 | 0.93 | 0.74 | 1.04 | 2.43 |
| 5.55 | 1.25 | 1.70 | 0.67 | 0.61 | 1.06 | 0.77 | 1.09 | 0.84 | 1.04 | 2.11 |
| 5.65 | 1.20 | 1.66 | 0.75 | 0.68 | 1.11 | 0.81 | 1.13 | 1.01 | 1.14 | 1.35 |
| 5.75 | 0.97 | 1.65 | 0.72 | 0.62 | 1.18 | 0.83 | 1.16 | 1.11 | 1.26 | 0.79 |
| 5.85 | 0.90 | 1.58 | 0.65 | 0.74 | 1.17 | 0.87 | 1.25 | 1.23 | 1.38 | 0.42 |
| 5.95 | 0.76 | 1.51 | 0.69 | 0.69 | 1.12 | 0.94 | 1.16 | 1.23 | 1.38 | 0.16 |

At 425 K:

| r (Å) | C–C | C–O | C–Sn | C–Pb | O–O | O–Sn | O–Pb | Sn–Sn | Sn–Pb | Pb–Pb |
| --- | --- | --- | --- | --- | --- | --- | --- | --- | --- | --- |
| 1.15 | 0 | 0.36 | 0 | 0 | 0 | 0 | 0 | 0 | 0 | 0 |
| 1.25 | 0 | 55.10 | 0 | 0 | 0 | 0 | 0 | 0 | 0 | 0 |
| 1.35 | 0 | 29.55 | 0 | 0 | 0 | 0 | 0 | 0 | 0 | 0 |
| 1.45 | 0 | 0.14 | 0 | 0 | 0 | 0 | 0 | 0 | 0 | 0 |
| 1.55 | 0 | 0 | 0 | 0 | 0 | 0 | 0 | 0 | 0 | 0 |
| 1.65 | 0 | 0 | 0 | 0 | 0 | 0 | 0 | 0 | 0 | 0 |
| 1.75 | 0 | 0 | 0 | 0 | 0 | 0 | 0 | 0 | 0 | 0 |
| 1.85 | 0 | 0 | 0 | 0 | 0 | 0.03 | 0 | 0 | 0 | 0 |
| 1.95 | 0 | 0 | 0 | 0 | 0 | 0.93 | 0 | 0 | 0 | 0 |
| 2.05 | 0 | 0 | 0 | 0 | 0.06 | 2.95 | 0 | 0 | 0 | 0 |
| 2.15 | 0 | 0 | 0 | 0 | 3.95 | 3.36 | 0 | 0 | 0 | 0 |
| 2.25 | 0 | 0.02 | 0 | 0 | 9.22 | 2.46 | 0 | 0 | 0 | 0 |
| 2.35 | 0 | 0.04 | 0 | 0 | 0.98 | 1.44 | 0.03 | 0 | 0 | 0 |
| 2.45 | 0 | 0.32 | 0 | 0 | 0.12 | 0.85 | 0.12 | 0 | 0 | 0 |
| 2.55 | 0 | 0.55 | 0.05 | 0 | 0.64 | 0.70 | 0.19 | 0 | 0 | 0 |
| 2.65 | 0 | 0.42 | 0.59 | 0 | 1.88 | 0.61 | 0.24 | 0 | 0 | 0 |
| 2.75 | 0 | 0.56 | 1.56 | 0 | 3.31 | 0.63 | 0.33 | 0.06 | 0 | 0 |
| 2.85 | 0.03 | 0.63 | 2.22 | 0 | 4.06 | 0.62 | 0.34 | 0.48 | 0.14 | 0 |
| 2.95 | 0.11 | 1.02 | 1.61 | 0 | 4.14 | 0.55 | 0.46 | 1.38 | 0.89 | 0.03 |
| 3.05 | 0.45 | 1.35 | 1.37 | 0 | 3.67 | 0.50 | 0.49 | 2.17 | 2.67 | 0.20 |
| 3.15 | 1.16 | 1.91 | 1.75 | 0 | 3.16 | 0.38 | 0.54 | 2.37 | 3.79 | 0.71 |
| 3.25 | 1.64 | 2.81 | 2.40 | 0.03 | 2.39 | 0.40 | 0.56 | 2.33 | 3.80 | 1.80 |
| 3.35 | 3.05 | 3.20 | 2.21 | 0.04 | 1.75 | 0.44 | 0.51 | 2.08 | 2.78 | 2.19 |
| 3.45 | 3.32 | 2.96 | 1.66 | 0.11 | 1.27 | 0.54 | 0.48 | 1.82 | 1.97 | 3.14 |
| 3.55 | 2.92 | 2.49 | 1.20 | 0.25 | 0.96 | 0.62 | 0.43 | 1.80 | 1.51 | 2.89 |
| 3.65 | 1.63 | 2.18 | 0.82 | 0.36 | 0.84 | 0.67 | 0.46 | 1.78 | 1.19 | 3.19 |
| 3.75 | 1.06 | 2.30 | 0.60 | 0.57 | 0.73 | 0.71 | 0.53 | 1.66 | 1.21 | 2.93 |
| 3.85 | 0.57 | 2.58 | 0.60 | 0.81 | 0.69 | 0.74 | 0.54 | 1.51 | 1.05 | 2.42 |
| 3.95 | 0.74 | 2.79 | 0.64 | 0.96 | 0.73 | 0.90 | 0.47 | 1.25 | 1.07 | 1.90 |
| 4.05 | 0.69 | 2.56 | 0.64 | 1.05 | 0.83 | 1.00 | 0.47 | 1.11 | 0.99 | 1.54 |
| 4.15 | 0.64 | 2.27 | 0.62 | 1.11 | 0.95 | 1.05 | 0.39 | 1.02 | 0.92 | 1.42 |
| 4.25 | 0.85 | 1.83 | 0.60 | 0.91 | 1.26 | 1.01 | 0.43 | 0.97 | 0.79 | 0.95 |
| 4.35 | 1.35 | 1.44 | 0.59 | 0.99 | 1.54 | 1.02 | 0.48 | 0.87 | 0.81 | 0.66 |
| 4.45 | 2.38 | 1.21 | 0.53 | 0.69 | 1.83 | 0.98 | 0.53 | 0.78 | 0.80 | 0.46 |
| 4.55 | 3.52 | 1.15 | 0.63 | 0.62 | 1.99 | 0.92 | 0.62 | 0.73 | 0.78 | 0.27 |
| 4.65 | 3.95 | 1.09 | 0.67 | 0.68 | 2.15 | 0.89 | 0.71 | 0.71 | 0.90 | 0.19 |
| 4.75 | 3.70 | 1.05 | 0.67 | 0.79 | 2.01 | 0.90 | 0.74 | 0.69 | 0.87 | 0.13 |
| 4.85 | 2.87 | 1.02 | 0.72 | 0.76 | 2.07 | 0.82 | 0.82 | 0.70 | 1.00 | 0.12 |
| 4.95 | 2.50 | 1.10 | 0.74 | 0.87 | 2.02 | 0.75 | 0.90 | 0.70 | 1.04 | 0.31 |
| 5.05 | 2.63 | 1.13 | 0.75 | 0.88 | 1.76 | 0.74 | 0.88 | 0.69 | 1.09 | 0.59 |
| 5.15 | 2.66 | 1.30 | 0.77 | 0.81 | 1.62 | 0.72 | 0.94 | 0.69 | 1.05 | 0.89 |
| 5.25 | 1.78 | 1.39 | 0.65 | 0.76 | 1.40 | 0.70 | 0.94 | 0.71 | 1.08 | 1.44 |
| 5.35 | 1.53 | 1.54 | 0.63 | 0.72 | 1.18 | 0.72 | 0.96 | 0.75 | 1.06 | 2.02 |
| 5.45 | 1.26 | 1.65 | 0.65 | 0.65 | 1.08 | 0.73 | 0.96 | 0.78 | 1.01 | 2.15 |
| 5.55 | 1.31 | 1.67 | 0.68 | 0.58 | 1.07 | 0.77 | 1.03 | 0.85 | 1.11 | 1.79 |
| 5.65 | 1.30 | 1.57 | 0.71 | 0.67 | 1.11 | 0.82 | 1.11 | 0.99 | 1.16 | 1.30 |
| 5.75 | 1.05 | 1.63 | 0.75 | 0.73 | 1.13 | 0.85 | 1.13 | 1.08 | 1.25 | 0.97 |
| 5.85 | 0.92 | 1.63 | 0.71 | 0.64 | 1.16 | 0.87 | 1.17 | 1.15 | 1.29 | 0.52 |
| 5.95 | 0.70 | 1.57 | 0.63 | 0.67 | 1.07 | 0.92 | 1.04 | 1.17 | 1.32 | 0.28 |

At 500 K:

| r (Å) | C–C | C–O | C–Sn | C–Pb | O–O | O–Sn | O–Pb | Sn–Sn | Sn–Pb | Pb–Pb |
| --- | --- | --- | --- | --- | --- | --- | --- | --- | --- | --- |
| 1.15 | 0 | 0.56 | 0 | 0 | 0 | 0 | 0 | 0 | 0 | 0 |
| 1.25 | 0 | 55.88 | 0 | 0 | 0 | 0 | 0 | 0 | 0 | 0 |
| 1.35 | 0 | 28.92 | 0 | 0 | 0 | 0 | 0 | 0 | 0 | 0 |
| 1.45 | 0 | 0.38 | 0 | 0 | 0 | 0 | 0 | 0 | 0 | 0 |
| 1.55 | 0 | 0 | 0 | 0 | 0 | 0 | 0 | 0 | 0 | 0 |
| 1.65 | 0 | 0 | 0 | 0 | 0 | 0 | 0 | 0 | 0 | 0 |
| 1.75 | 0 | 0 | 0 | 0 | 0 | 0 | 0 | 0 | 0 | 0 |
| 1.85 | 0 | 0 | 0 | 0 | 0 | 0.02 | 0 | 0 | 0 | 0 |
| 1.95 | 0 | 0 | 0 | 0 | 0 | 0.77 | 0 | 0 | 0 | 0 |
| 2.05 | 0 | 0 | 0 | 0 | 0.06 | 2.97 | 0 | 0 | 0 | 0 |
| 2.15 | 0 | 0 | 0 | 0 | 4.29 | 3.80 | 0 | 0 | 0 | 0 |
| 2.25 | 0 | 0 | 0 | 0 | 8.82 | 2.43 | 0.01 | 0 | 0 | 0 |
| 2.35 | 0 | 0.02 | 0 | 0 | 1.16 | 1.29 | 0.02 | 0 | 0 | 0 |
| 2.45 | 0 | 0.07 | 0.01 | 0 | 0.18 | 0.79 | 0.06 | 0 | 0 | 0 |
| 2.55 | 0 | 0.18 | 0.09 | 0 | 0.66 | 0.65 | 0.14 | 0 | 0 | 0 |
| 2.65 | 0 | 0.40 | 0.60 | 0 | 1.80 | 0.61 | 0.21 | 0.01 | 0 | 0 |
| 2.75 | 0.03 | 0.47 | 1.45 | 0 | 2.88 | 0.56 | 0.33 | 0.10 | 0.03 | 0 |
| 2.85 | 0.06 | 0.84 | 1.83 | 0 | 3.67 | 0.52 | 0.42 | 0.55 | 0.27 | 0 |
| 2.95 | 0.51 | 1.15 | 1.73 | 0.01 | 3.79 | 0.52 | 0.50 | 1.45 | 1.19 | 0.03 |
| 3.05 | 0.61 | 1.67 | 1.66 | 0.05 | 3.55 | 0.50 | 0.58 | 2.03 | 2.73 | 0.18 |
| 3.15 | 1.67 | 2.09 | 2.08 | 0.14 | 3.22 | 0.46 | 0.66 | 2.29 | 3.57 | 0.78 |
| 3.25 | 1.84 | 2.64 | 2.07 | 0.32 | 2.48 | 0.47 | 0.59 | 2.22 | 3.41 | 1.43 |
| 3.35 | 2.05 | 2.94 | 1.85 | 0.55 | 1.92 | 0.54 | 0.57 | 2.08 | 2.59 | 2.59 |
| 3.45 | 2.31 | 2.79 | 1.29 | 0.44 | 1.42 | 0.57 | 0.62 | 1.93 | 2.03 | 3.20 |
| 3.55 | 2.08 | 2.62 | 1.11 | 0.60 | 1.15 | 0.67 | 0.54 | 1.83 | 1.43 | 3.20 |
| 3.65 | 2.08 | 2.52 | 0.89 | 0.66 | 0.97 | 0.65 | 0.53 | 1.82 | 1.27 | 3.11 |
| 3.75 | 1.69 | 2.42 | 0.78 | 0.68 | 0.89 | 0.68 | 0.50 | 1.71 | 1.02 | 3.00 |
| 3.85 | 1.28 | 2.67 | 0.69 | 0.85 | 0.96 | 0.74 | 0.49 | 1.41 | 1.05 | 2.65 |
| 3.95 | 1.09 | 2.48 | 0.69 | 0.96 | 0.89 | 0.88 | 0.46 | 1.28 | 0.91 | 1.65 |
| 4.05 | 0.88 | 2.38 | 0.72 | 0.84 | 0.90 | 0.98 | 0.48 | 1.10 | 0.95 | 1.63 |
| 4.15 | 0.83 | 2.05 | 0.67 | 1.09 | 1.10 | 1.03 | 0.43 | 1.01 | 0.88 | 1.21 |
| 4.25 | 0.98 | 1.71 | 0.66 | 0.83 | 1.25 | 1.03 | 0.43 | 0.95 | 0.83 | 0.93 |
| 4.35 | 1.31 | 1.46 | 0.66 | 0.87 | 1.44 | 0.96 | 0.52 | 0.89 | 0.83 | 0.79 |
| 4.45 | 1.86 | 1.18 | 0.64 | 0.88 | 1.64 | 0.94 | 0.60 | 0.81 | 0.89 | 0.41 |
| 4.55 | 2.48 | 0.97 | 0.63 | 0.86 | 1.85 | 0.92 | 0.62 | 0.81 | 0.86 | 0.18 |
| 4.65 | 3.25 | 0.89 | 0.65 | 0.84 | 1.94 | 0.89 | 0.65 | 0.75 | 0.90 | 0.25 |
| 4.75 | 2.79 | 0.89 | 0.66 | 0.86 | 1.96 | 0.91 | 0.72 | 0.72 | 0.99 | 0.17 |
| 4.85 | 3.30 | 0.93 | 0.74 | 0.74 | 1.97 | 0.84 | 0.78 | 0.69 | 1.03 | 0.31 |
| 4.95 | 3.27 | 0.96 | 0.72 | 0.82 | 1.84 | 0.78 | 0.77 | 0.67 | 1.07 | 0.42 |
| 5.05 | 2.98 | 1.15 | 0.71 | 0.65 | 1.66 | 0.75 | 0.79 | 0.67 | 1.04 | 0.71 |
| 5.15 | 2.58 | 1.35 | 0.73 | 0.62 | 1.54 | 0.73 | 0.81 | 0.65 | 1.09 | 1.01 |
| 5.25 | 1.48 | 1.50 | 0.75 | 0.63 | 1.40 | 0.74 | 0.83 | 0.66 | 1.11 | 1.49 |
| 5.35 | 1.27 | 1.68 | 0.72 | 0.59 | 1.26 | 0.78 | 0.96 | 0.69 | 1.09 | 1.82 |
| 5.45 | 0.94 | 1.68 | 0.73 | 0.50 | 1.20 | 0.79 | 0.91 | 0.77 | 1.08 | 1.78 |
| 5.55 | 0.76 | 1.67 | 0.70 | 0.54 | 1.18 | 0.82 | 1.02 | 0.86 | 1.15 | 1.56 |
| 5.65 | 0.86 | 1.61 | 0.69 | 0.57 | 1.17 | 0.87 | 1.01 | 0.93 | 1.13 | 1.28 |
| 5.75 | 0.63 | 1.69 | 0.71 | 0.68 | 1.13 | 0.91 | 1.07 | 1.00 | 1.21 | 1.04 |
| 5.85 | 0.73 | 1.59 | 0.70 | 0.62 | 1.14 | 0.96 | 1.13 | 1.09 | 1.23 | 0.51 |
| 5.95 | 0.88 | 1.54 | 0.70 | 0.70 | 1.06 | 0.96 | 1.08 | 1.11 | 1.19 | 0.35 |

At 550 K:

| r (Å) | C–C | C–O | C–Sn | C–Pb | O–O | O–Sn | O–Pb | Sn–Sn | Sn–Pb | Pb–Pb |
| --- | --- | --- | --- | --- | --- | --- | --- | --- | --- | --- |
| 1.15 | 0 | 0.86 | 0 | 0 | 0 | 0 | 0 | 0 | 0 | 0 |
| 1.25 | 0 | 55.29 | 0 | 0 | 0 | 0 | 0 | 0 | 0 | 0 |
| 1.35 | 0 | 29.35 | 0 | 0 | 0 | 0 | 0 | 0 | 0 | 0 |
| 1.45 | 0 | 0.79 | 0 | 0 | 0 | 0 | 0 | 0 | 0 | 0 |
| 1.55 | 0 | 0 | 0 | 0 | 0 | 0 | 0 | 0 | 0 | 0 |
| 1.65 | 0 | 0 | 0 | 0 | 0 | 0 | 0 | 0 | 0 | 0 |
| 1.75 | 0 | 0 | 0 | 0 | 0 | 0 | 0 | 0 | 0 | 0 |
| 1.85 | 0 | 0 | 0 | 0 | 0 | 0.04 | 0 | 0 | 0 | 0 |
| 1.95 | 0 | 0 | 0 | 0 | 0 | 1.03 | 0 | 0 | 0 | 0 |
| 2.05 | 0 | 0 | 0 | 0 | 0.13 | 2.79 | 0 | 0 | 0 | 0 |
| 2.15 | 0 | 0 | 0 | 0 | 4.31 | 3.49 | 0 | 0 | 0 | 0 |
| 2.25 | 0 | 0 | 0 | 0 | 8.53 | 2.57 | 0.01 | 0 | 0 | 0 |
| 2.35 | 0 | 0.06 | 0 | 0 | 1.45 | 1.45 | 0.04 | 0 | 0 | 0 |
| 2.45 | 0 | 0.16 | 0.01 | 0 | 0.19 | 0.84 | 0.08 | 0 | 0 | 0 |
| 2.55 | 0 | 0.33 | 0.09 | 0 | 0.77 | 0.64 | 0.15 | 0 | 0 | 0 |
| 2.65 | 0 | 0.36 | 0.75 | 0 | 1.99 | 0.60 | 0.21 | 0.01 | 0 | 0 |
| 2.75 | 0.06 | 0.53 | 1.56 | 0 | 3.08 | 0.59 | 0.36 | 0.12 | 0.02 | 0 |
| 2.85 | 0.09 | 0.78 | 1.91 | 0.01 | 3.76 | 0.57 | 0.35 | 0.64 | 0.33 | 0 |
| 2.95 | 0.20 | 1.12 | 1.51 | 0.01 | 3.75 | 0.51 | 0.39 | 1.42 | 1.29 | 0.03 |
| 3.05 | 0.54 | 1.37 | 1.64 | 0.14 | 3.58 | 0.48 | 0.52 | 2.11 | 2.68 | 0.28 |
| 3.15 | 1.13 | 2.05 | 1.94 | 0.17 | 2.97 | 0.46 | 0.56 | 2.23 | 3.53 | 1.01 |
| 3.25 | 1.11 | 2.59 | 2.37 | 0.28 | 2.29 | 0.44 | 0.62 | 2.23 | 3.33 | 2.21 |
| 3.35 | 1.55 | 2.83 | 1.66 | 0.40 | 1.83 | 0.50 | 0.50 | 1.97 | 2.72 | 2.31 |
| 3.45 | 2.28 | 2.76 | 1.45 | 0.51 | 1.30 | 0.57 | 0.58 | 1.88 | 2.04 | 3.00 |
| 3.55 | 2.20 | 2.51 | 1.11 | 0.59 | 1.14 | 0.65 | 0.61 | 1.92 | 1.55 | 3.61 |
| 3.65 | 2.65 | 2.45 | 0.89 | 0.78 | 0.92 | 0.70 | 0.56 | 1.78 | 1.25 | 2.78 |
| 3.75 | 1.88 | 2.39 | 0.88 | 0.70 | 0.84 | 0.70 | 0.54 | 1.63 | 1.10 | 2.17 |
| 3.85 | 1.48 | 2.65 | 0.73 | 0.78 | 0.86 | 0.75 | 0.49 | 1.47 | 1.01 | 2.00 |
| 3.95 | 1.10 | 2.50 | 0.62 | 0.73 | 0.81 | 0.90 | 0.54 | 1.20 | 0.98 | 1.72 |
| 4.05 | 0.83 | 2.38 | 0.63 | 0.71 | 0.90 | 0.99 | 0.45 | 1.03 | 0.96 | 1.22 |
| 4.15 | 1.15 | 2.04 | 0.60 | 0.85 | 1.07 | 1.01 | 0.44 | 0.99 | 0.90 | 1.27 |
| 4.25 | 0.98 | 1.79 | 0.65 | 0.72 | 1.24 | 1.01 | 0.48 | 0.90 | 0.83 | 1.03 |
| 4.35 | 1.42 | 1.34 | 0.70 | 0.78 | 1.47 | 0.99 | 0.50 | 0.87 | 0.83 | 0.90 |
| 4.45 | 2.05 | 1.23 | 0.67 | 0.83 | 1.75 | 0.93 | 0.55 | 0.81 | 0.80 | 0.58 |
| 4.55 | 2.88 | 0.98 | 0.62 | 0.79 | 1.91 | 0.90 | 0.53 | 0.80 | 0.86 | 0.51 |
| 4.65 | 2.86 | 1.04 | 0.65 | 0.68 | 2.00 | 0.91 | 0.63 | 0.75 | 0.93 | 0.34 |
| 4.75 | 2.64 | 0.95 | 0.67 | 0.73 | 1.97 | 0.91 | 0.67 | 0.77 | 0.93 | 0.25 |
| 4.85 | 3.30 | 0.97 | 0.69 | 0.86 | 1.89 | 0.86 | 0.76 | 0.72 | 1.04 | 0.32 |
| 4.95 | 2.82 | 1.05 | 0.72 | 0.68 | 1.85 | 0.79 | 0.78 | 0.71 | 0.96 | 0.44 |
| 5.05 | 2.51 | 1.19 | 0.76 | 0.69 | 1.67 | 0.76 | 0.83 | 0.68 | 1.06 | 0.82 |
| 5.15 | 2.21 | 1.36 | 0.75 | 0.62 | 1.58 | 0.74 | 0.88 | 0.73 | 1.15 | 1.02 |
| 5.25 | 1.59 | 1.48 | 0.73 | 0.68 | 1.43 | 0.74 | 0.87 | 0.71 | 1.12 | 1.53 |
| 5.35 | 1.51 | 1.68 | 0.71 | 0.68 | 1.27 | 0.75 | 0.89 | 0.75 | 1.18 | 1.65 |
| 5.45 | 1.04 | 1.58 | 0.68 | 0.65 | 1.20 | 0.75 | 0.94 | 0.83 | 1.12 | 1.82 |
| 5.55 | 0.92 | 1.64 | 0.69 | 0.66 | 1.17 | 0.77 | 0.92 | 0.86 | 1.16 | 1.33 |
| 5.65 | 0.95 | 1.71 | 0.70 | 0.58 | 1.18 | 0.81 | 1.04 | 0.96 | 1.17 | 1.45 |
| 5.75 | 1.02 | 1.64 | 0.71 | 0.73 | 1.20 | 0.87 | 1.01 | 1.03 | 1.16 | 0.93 |
| 5.85 | 1.11 | 1.61 | 0.66 | 0.66 | 1.10 | 0.87 | 1.08 | 1.08 | 1.23 | 0.65 |
| 5.95 | 1.14 | 1.50 | 0.71 | 0.71 | 1.05 | 0.91 | 1.07 | 1.09 | 1.19 | 0.36 |

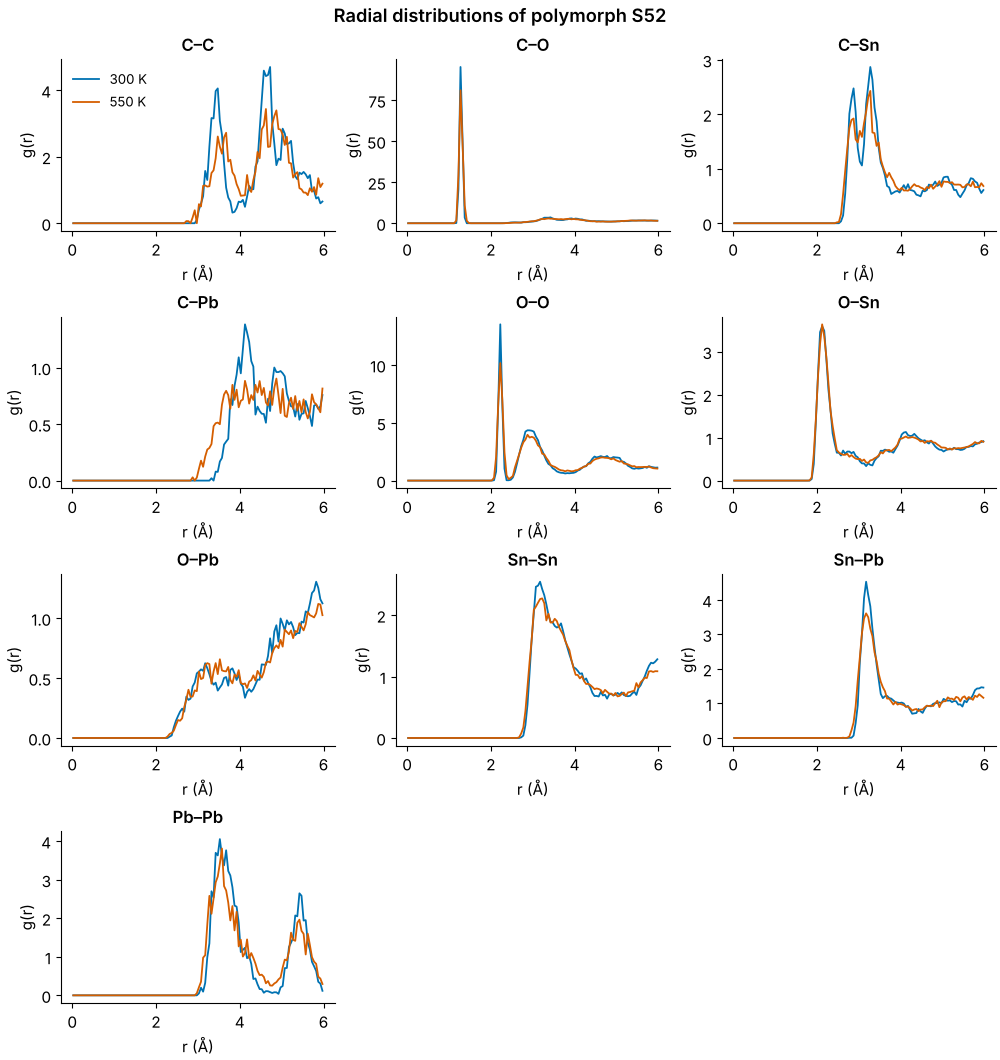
The radial distribution of each pair of elements in polymorph S52, at 300 and 550 K.

The number of neighbours is the integral of 4πr²ρ g(r) out to the minimum after the first peak, on the finer steps. A peak under 0.8 doesn't count, and a pair is left out unless g(r), smoothed, then falls to under 1 and under 0.6 of the peak within the range gathered.

| T (K) | Pair | Peak (Å) | Height | Minimum (Å) | Of the second round the first | Of the first round the second |
| --- | --- | --- | --- | --- | --- | --- |
| 300 | C–C | 3.48 | 4.1 | 3.90 | 1.02 | 1.02 |
| 350 | C–C | 3.43 | 3.5 | 3.90 | 1.02 | 1.02 |
| 425 | C–C | 3.43 | 3.6 | 3.90 | 1.01 | 1.01 |
| 500 | C–C | 3.48 | 2.4 | 4.15 | 1.23 | 1.23 |
| 550 | C–C | 3.68 | 2.7 | 4.05 | 1.10 | 1.10 |
| 300 | C–O | 1.28 | 95.2 | 1.55 | 3.00 | 0.75 |
| 350 | C–O | 1.28 | 91.5 | 1.60 | 3.00 | 0.75 |
| 425 | C–O | 1.28 | 83.0 | 1.60 | 3.00 | 0.75 |
| 500 | C–O | 1.28 | 84.7 | 1.65 | 3.00 | 0.75 |
| 550 | C–O | 1.28 | 81.0 | 1.65 | 3.00 | 0.75 |
| 500 | C–Sn | 3.18 | 2.3 | 4.60 | 7.16 | 1.43 |
| 300 | C–Pb | 4.12 | 1.4 | 4.60 | 0.77 | 0.77 |
| 350 | C–Pb | 4.12 | 1.3 | 4.60 | 0.77 | 0.77 |
| 425 | C–Pb | 4.12 | 1.2 | 5.55 | 1.75 | 1.75 |
| 500 | C–Pb | 4.12 | 1.2 | 5.50 | 1.72 | 1.72 |
| 300 | O–O | 2.23 | 13.5 | 2.50 | 1.51 | 1.51 |
| 350 | O–O | 2.23 | 12.1 | 2.50 | 1.51 | 1.51 |
| 425 | O–O | 2.23 | 11.0 | 2.50 | 1.52 | 1.52 |
| 500 | O–O | 2.23 | 10.7 | 2.50 | 1.52 | 1.52 |
| 550 | O–O | 2.23 | 10.2 | 2.50 | 1.52 | 1.52 |
| 300 | O–Sn | 2.12 | 3.6 | 3.25 | 2.42 | 1.94 |
| 350 | O–Sn | 2.12 | 3.6 | 3.25 | 2.43 | 1.95 |
| 425 | O–Sn | 2.12 | 3.5 | 3.25 | 2.42 | 1.93 |
| 500 | O–Sn | 2.12 | 3.9 | 3.20 | 2.32 | 1.86 |
| 550 | O–Sn | 2.12 | 3.6 | 3.25 | 2.38 | 1.91 |
| 300 | Sn–Sn | 3.18 | 2.5 | 4.80 | 9.95 | 9.95 |
| 350 | Sn–Sn | 3.23 | 2.5 | 4.90 | 10.40 | 10.40 |
| 425 | Sn–Sn | 3.23 | 2.5 | 5.10 | 11.26 | 11.26 |
| 500 | Sn–Sn | 3.18 | 2.3 | 5.20 | 11.70 | 11.70 |
| 550 | Sn–Sn | 3.23 | 2.3 | 5.05 | 10.90 | 10.90 |
| 300 | Sn–Pb | 3.18 | 4.5 | 4.35 | 1.62 | 8.10 |
| 350 | Sn–Pb | 3.18 | 4.3 | 4.40 | 1.66 | 8.31 |
| 425 | Sn–Pb | 3.18 | 3.9 | 4.55 | 1.78 | 8.91 |
| 500 | Sn–Pb | 3.18 | 3.7 | 4.35 | 1.56 | 7.81 |
| 550 | Sn–Pb | 3.18 | 3.6 | 4.45 | 1.65 | 8.27 |
| 300 | Pb–Pb | 3.53 | 4.1 | 4.85 | 2.00 | 2.00 |
| 350 | Pb–Pb | 3.58 | 4.3 | 4.80 | 2.00 | 2.00 |
| 425 | Pb–Pb | 3.73 | 3.3 | 4.80 | 2.00 | 2.00 |
| 500 | Pb–Pb | 3.53 | 3.4 | 4.75 | 2.00 | 2.00 |
| 550 | Pb–Pb | 3.58 | 3.8 | 4.80 | 1.99 | 1.99 |

### Vibrational spectra

Each element's spectrum is the power of the Fourier transform of its velocities, in overlapping windows of 4 ps, with the frequencies corrected for the time step. For comparison the 1056 harmonic modes of the same box were found at 0 K by finite displacements, up to 46.5 THz, and none is imaginary beyond 0.3i THz. The difference between the two is from expansion and anharmonic motion.

The spectrum of C in 1/THz, smoothed by a Gaussian of σ = 0.60 THz, up to 53.5 THz and without the empty rows:

| THz | Harmonic | 300 K | 350 K | 425 K | 500 K | 550 K |
| --- | --- | --- | --- | --- | --- | --- |
| 0.50 | 0.006 | 0.009 | 0.008 | 0.008 | 0.009 | 0.009 |
| 1.50 | 0.013 | 0.017 | 0.016 | 0.017 | 0.019 | 0.016 |
| 2.50 | 0.018 | 0.022 | 0.021 | 0.023 | 0.025 | 0.021 |
| 3.50 | 0.026 | 0.028 | 0.027 | 0.030 | 0.028 | 0.024 |
| 4.50 | 0.029 | 0.031 | 0.030 | 0.032 | 0.028 | 0.025 |
| 5.50 | 0.028 | 0.030 | 0.029 | 0.030 | 0.025 | 0.023 |
| 6.50 | 0.022 | 0.024 | 0.024 | 0.023 | 0.022 | 0.020 |
| 7.50 | 0.019 | 0.022 | 0.021 | 0.019 | 0.019 | 0.017 |
| 8.50 | 0.021 | 0.018 | 0.016 | 0.015 | 0.016 | 0.013 |
| 9.50 | 0.010 | 0.009 | 0.009 | 0.009 | 0.009 | 0.007 |
| 10.50 | 0.004 | 0.004 | 0.004 | 0.004 | 0.004 | 0.003 |
| 11.50 | 0.001 | 0.001 | 0.001 | 0.002 | 0.002 | 0.001 |
| 12.50 | 0.000 | 0.001 | 0.001 | 0.001 | 0.001 | 0.001 |
| 13.50 | 0.000 | 0.001 | 0.001 | 0.001 | 0.001 | 0.001 |
| 14.50 | 0.000 | 0.001 | 0.001 | 0.001 | 0.001 | 0.001 |
| 15.50 | 0.000 | 0.001 | 0.001 | 0.001 | 0.001 | 0.001 |
| 16.50 | 0.001 | 0.001 | 0.001 | 0.001 | 0.001 | 0.001 |
| 17.50 | 0.000 | 0.001 | 0.001 | 0.001 | 0.001 | 0.001 |
| 18.50 | 0.000 | 0.001 | 0.001 | 0.001 | 0.001 | 0.001 |
| 19.50 | 0.005 | 0.004 | 0.007 | 0.006 | 0.007 | 0.006 |
| 20.50 | 0.013 | 0.012 | 0.016 | 0.014 | 0.013 | 0.013 |
| 21.50 | 0.015 | 0.015 | 0.015 | 0.017 | 0.016 | 0.014 |
| 22.50 | 0.012 | 0.012 | 0.012 | 0.013 | 0.013 | 0.013 |
| 23.50 | 0.010 | 0.019 | 0.022 | 0.021 | 0.022 | 0.026 |
| 24.50 | 0.099 | 0.115 | 0.134 | 0.106 | 0.121 | 0.127 |
| 25.50 | 0.134 | 0.105 | 0.119 | 0.080 | 0.100 | 0.096 |
| 26.50 | 0.017 | 0.012 | 0.013 | 0.009 | 0.013 | 0.012 |
| 27.50 | 0.000 | 0.001 | 0.002 | 0.002 | 0.003 | 0.003 |
| 28.50 | 0.000 | 0.001 | 0.001 | 0.001 | 0.002 | 0.002 |
| 29.50 | 0.000 | 0.001 | 0.001 | 0.001 | 0.002 | 0.002 |
| 30.50 | 0.000 | 0.001 | 0.001 | 0.002 | 0.002 | 0.003 |
| 31.50 | 0.002 | 0.003 | 0.003 | 0.003 | 0.003 | 0.004 |
| 32.50 | 0.002 | 0.003 | 0.003 | 0.003 | 0.003 | 0.003 |
| 33.50 | 0.001 | 0.001 | 0.001 | 0.001 | 0.002 | 0.002 |
| 34.50 | 0.000 | 0.001 | 0.001 | 0.001 | 0.002 | 0.002 |
| 35.50 | 0.000 | 0.001 | 0.001 | 0.002 | 0.003 | 0.002 |
| 36.50 | 0.000 | 0.002 | 0.002 | 0.003 | 0.006 | 0.004 |
| 37.50 | 0.000 | 0.003 | 0.003 | 0.006 | 0.009 | 0.010 |
| 38.50 | 0.000 | 0.010 | 0.009 | 0.017 | 0.016 | 0.022 |
| 39.50 | 0.014 | 0.035 | 0.031 | 0.040 | 0.034 | 0.040 |
| 40.50 | 0.064 | 0.068 | 0.066 | 0.068 | 0.054 | 0.060 |
| 41.50 | 0.101 | 0.080 | 0.075 | 0.077 | 0.068 | 0.073 |
| 42.50 | 0.075 | 0.063 | 0.058 | 0.067 | 0.069 | 0.075 |
| 43.50 | 0.050 | 0.052 | 0.052 | 0.065 | 0.066 | 0.070 |
| 44.50 | 0.060 | 0.061 | 0.058 | 0.064 | 0.052 | 0.057 |
| 45.50 | 0.071 | 0.054 | 0.045 | 0.050 | 0.038 | 0.038 |
| 46.50 | 0.043 | 0.030 | 0.022 | 0.025 | 0.021 | 0.019 |
| 47.50 | 0.009 | 0.007 | 0.006 | 0.008 | 0.012 | 0.007 |
| 48.50 | 0.000 | 0.002 | 0.002 | 0.003 | 0.006 | 0.003 |
| 49.50 | 0.000 | 0.001 | 0.001 | 0.002 | 0.003 | 0.002 |
| 50.50 | 0.000 | 0.001 | 0.001 | 0.001 | 0.001 | 0.001 |
| 51.50 | 0.000 | 0.000 | 0.001 | 0.001 | 0.001 | 0.001 |
| 52.50 | 0.000 | 0.000 | 0.001 | 0.001 | 0.001 | 0.001 |

The spectrum of O in 1/THz, smoothed by a Gaussian of σ = 0.60 THz, up to 53.5 THz and without the empty rows:

| THz | Harmonic | 300 K | 350 K | 425 K | 500 K | 550 K |
| --- | --- | --- | --- | --- | --- | --- |
| 0.50 | 0.010 | 0.015 | 0.013 | 0.013 | 0.016 | 0.016 |
| 1.50 | 0.025 | 0.031 | 0.029 | 0.030 | 0.035 | 0.033 |
| 2.50 | 0.041 | 0.048 | 0.044 | 0.048 | 0.052 | 0.049 |
| 3.50 | 0.061 | 0.068 | 0.063 | 0.068 | 0.069 | 0.064 |
| 4.50 | 0.078 | 0.077 | 0.075 | 0.079 | 0.076 | 0.071 |
| 5.50 | 0.069 | 0.076 | 0.072 | 0.076 | 0.070 | 0.069 |
| 6.50 | 0.065 | 0.074 | 0.070 | 0.068 | 0.067 | 0.066 |
| 7.50 | 0.069 | 0.076 | 0.071 | 0.064 | 0.064 | 0.063 |
| 8.50 | 0.075 | 0.064 | 0.061 | 0.056 | 0.056 | 0.054 |
| 9.50 | 0.051 | 0.038 | 0.038 | 0.036 | 0.037 | 0.034 |
| 10.50 | 0.017 | 0.016 | 0.016 | 0.016 | 0.019 | 0.017 |
| 11.50 | 0.006 | 0.012 | 0.013 | 0.015 | 0.017 | 0.014 |
| 12.50 | 0.014 | 0.015 | 0.015 | 0.017 | 0.018 | 0.016 |
| 13.50 | 0.014 | 0.018 | 0.020 | 0.019 | 0.021 | 0.021 |
| 14.50 | 0.022 | 0.019 | 0.020 | 0.018 | 0.022 | 0.021 |
| 15.50 | 0.011 | 0.018 | 0.017 | 0.017 | 0.021 | 0.021 |
| 16.50 | 0.022 | 0.021 | 0.020 | 0.018 | 0.018 | 0.020 |
| 17.50 | 0.014 | 0.016 | 0.016 | 0.014 | 0.013 | 0.014 |
| 18.50 | 0.015 | 0.012 | 0.012 | 0.011 | 0.012 | 0.012 |
| 19.50 | 0.023 | 0.019 | 0.028 | 0.024 | 0.028 | 0.026 |
| 20.50 | 0.052 | 0.044 | 0.056 | 0.050 | 0.045 | 0.049 |
| 21.50 | 0.057 | 0.050 | 0.050 | 0.052 | 0.046 | 0.047 |
| 22.50 | 0.037 | 0.033 | 0.030 | 0.032 | 0.031 | 0.032 |
| 23.50 | 0.007 | 0.008 | 0.008 | 0.008 | 0.008 | 0.009 |
| 24.50 | 0.007 | 0.009 | 0.010 | 0.008 | 0.010 | 0.011 |
| 25.50 | 0.010 | 0.008 | 0.009 | 0.006 | 0.008 | 0.008 |
| 26.50 | 0.001 | 0.001 | 0.001 | 0.001 | 0.002 | 0.002 |
| 27.50 | 0.000 | 0.000 | 0.001 | 0.001 | 0.001 | 0.001 |
| 28.50 | 0.000 | 0.001 | 0.001 | 0.001 | 0.001 | 0.001 |
| 29.50 | 0.000 | 0.001 | 0.001 | 0.001 | 0.001 | 0.002 |
| 30.50 | 0.001 | 0.003 | 0.004 | 0.004 | 0.006 | 0.008 |
| 31.50 | 0.018 | 0.022 | 0.026 | 0.027 | 0.023 | 0.031 |
| 32.50 | 0.044 | 0.033 | 0.038 | 0.040 | 0.031 | 0.033 |
| 33.50 | 0.018 | 0.009 | 0.011 | 0.011 | 0.009 | 0.009 |
| 34.50 | 0.001 | 0.001 | 0.001 | 0.001 | 0.001 | 0.002 |
| 35.50 | 0.000 | 0.000 | 0.001 | 0.001 | 0.001 | 0.001 |
| 36.50 | 0.000 | 0.000 | 0.000 | 0.001 | 0.001 | 0.001 |
| 37.50 | 0.000 | 0.000 | 0.001 | 0.001 | 0.001 | 0.001 |
| 38.50 | 0.000 | 0.001 | 0.001 | 0.002 | 0.002 | 0.002 |
| 39.50 | 0.001 | 0.003 | 0.003 | 0.003 | 0.003 | 0.004 |
| 40.50 | 0.005 | 0.006 | 0.006 | 0.006 | 0.005 | 0.006 |
| 41.50 | 0.009 | 0.007 | 0.006 | 0.006 | 0.006 | 0.007 |
| 42.50 | 0.007 | 0.005 | 0.005 | 0.006 | 0.006 | 0.007 |
| 43.50 | 0.004 | 0.004 | 0.004 | 0.005 | 0.006 | 0.007 |
| 44.50 | 0.005 | 0.005 | 0.005 | 0.005 | 0.005 | 0.006 |
| 45.50 | 0.007 | 0.005 | 0.004 | 0.005 | 0.004 | 0.004 |
| 46.50 | 0.005 | 0.003 | 0.002 | 0.002 | 0.002 | 0.002 |
| 47.50 | 0.001 | 0.001 | 0.001 | 0.001 | 0.001 | 0.001 |
| 48.50 | 0.000 | 0.000 | 0.000 | 0.000 | 0.001 | 0.000 |

The spectrum of Sn in 1/THz, smoothed by a Gaussian of σ = 0.60 THz, up to 53.5 THz and without the empty rows:

| THz | Harmonic | 300 K | 350 K | 425 K | 500 K | 550 K |
| --- | --- | --- | --- | --- | --- | --- |
| 0.50 | 0.110 | 0.132 | 0.127 | 0.127 | 0.141 | 0.148 |
| 1.50 | 0.238 | 0.254 | 0.249 | 0.253 | 0.251 | 0.248 |
| 2.50 | 0.256 | 0.251 | 0.250 | 0.253 | 0.239 | 0.238 |
| 3.50 | 0.205 | 0.178 | 0.176 | 0.173 | 0.170 | 0.167 |
| 4.50 | 0.084 | 0.076 | 0.080 | 0.078 | 0.080 | 0.076 |
| 5.50 | 0.035 | 0.038 | 0.043 | 0.042 | 0.043 | 0.043 |
| 6.50 | 0.025 | 0.024 | 0.025 | 0.023 | 0.023 | 0.024 |
| 7.50 | 0.010 | 0.011 | 0.012 | 0.011 | 0.011 | 0.011 |
| 8.50 | 0.009 | 0.007 | 0.008 | 0.007 | 0.007 | 0.007 |
| 9.50 | 0.006 | 0.004 | 0.005 | 0.004 | 0.004 | 0.004 |
| 10.50 | 0.002 | 0.002 | 0.002 | 0.002 | 0.002 | 0.002 |
| 11.50 | 0.000 | 0.001 | 0.001 | 0.001 | 0.001 | 0.001 |
| 12.50 | 0.000 | 0.001 | 0.001 | 0.001 | 0.001 | 0.001 |
| 13.50 | 0.001 | 0.001 | 0.001 | 0.001 | 0.001 | 0.001 |
| 14.50 | 0.001 | 0.001 | 0.001 | 0.001 | 0.001 | 0.001 |
| 15.50 | 0.001 | 0.001 | 0.001 | 0.001 | 0.001 | 0.001 |
| 16.50 | 0.001 | 0.001 | 0.001 | 0.001 | 0.001 | 0.001 |
| 17.50 | 0.001 | 0.001 | 0.001 | 0.001 | 0.001 | 0.001 |
| 20.50 | 0.001 | 0.000 | 0.000 | 0.000 | 0.000 | 0.000 |

The spectrum of Pb in 1/THz, smoothed by a Gaussian of σ = 0.60 THz, up to 53.5 THz and without the empty rows:

| THz | Harmonic | 300 K | 350 K | 425 K | 500 K | 550 K |
| --- | --- | --- | --- | --- | --- | --- |
| 0.50 | 0.286 | 0.315 | 0.317 | 0.312 | 0.320 | 0.330 |
| 1.50 | 0.415 | 0.393 | 0.392 | 0.392 | 0.381 | 0.368 |
| 2.50 | 0.180 | 0.169 | 0.169 | 0.173 | 0.168 | 0.164 |
| 3.50 | 0.075 | 0.066 | 0.065 | 0.062 | 0.063 | 0.065 |
| 4.50 | 0.010 | 0.012 | 0.013 | 0.013 | 0.015 | 0.016 |
| 5.50 | 0.001 | 0.002 | 0.003 | 0.003 | 0.003 | 0.004 |
| 6.50 | 0.000 | 0.001 | 0.001 | 0.001 | 0.001 | 0.001 |

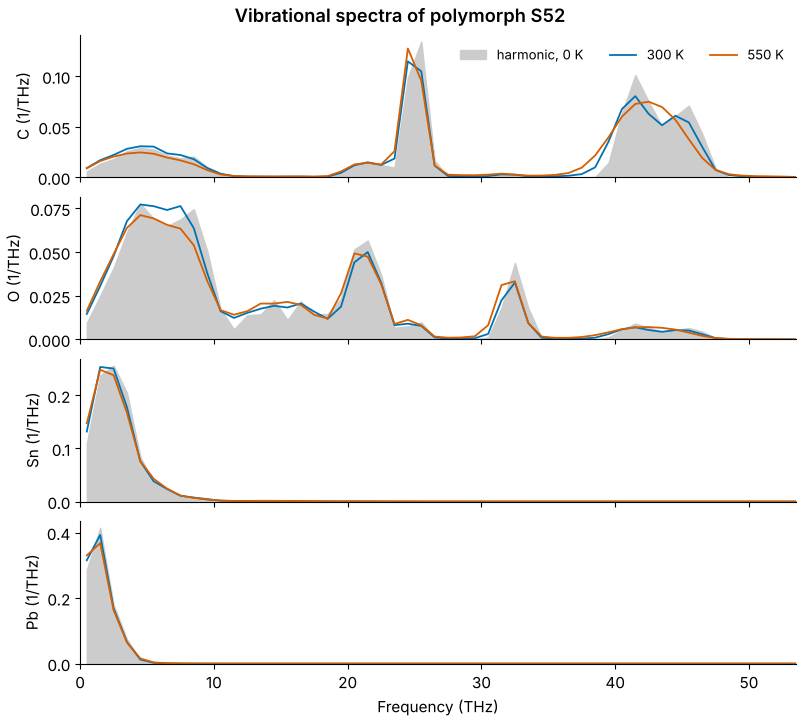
Each element's vibrational spectrum in polymorph S52, from its velocities at 300 and 550 K, over the harmonic spectrum of the same box at 0 K (grey). Each curve has an area of 1.

Each element's mean frequency is the first moment of its spectrum before smoothing, from 0.2 THz to a quarter above the highest harmonic mode. Broad tails count in it, so it can rise while the peaks fall. The table has it in THz, with the error from the scatter between parts of the run, and its change from the harmonic one.

| Element | Harmonic | 300 K | 350 K | 425 K | 500 K | 550 K |
| --- | --- | --- | --- | --- | --- | --- |
| C | 29.86 | 28.93 ± 0.26 (−3.1%) | 28.42 ± 0.38 (−4.8%) | 29.43 ± 0.29 (−1.4%) | 28.86 ± 0.19 (−3.4%) | 29.74 ± 0.13 (−0.4%) |
| O | 13.91 | 13.08 ± 0.14 (−6.0%) | 13.55 ± 0.02 (−2.6%) | 13.64 ± 0.12 (−2.0%) | 13.24 ± 0.13 (−4.8%) | 13.94 ± 0.14 (+0.2%) |
| Sn | 2.84 | 2.73 ± 0.02 (−4.0%) | 2.80 ± 0.01 (−1.5%) | 2.76 ± 0.02 (−2.8%) | 2.73 ± 0.03 (−3.9%) | 2.71 ± 0.02 (−4.6%) |
| Pb | 1.51 | 1.47 ± 0.03 (−3.2%) | 1.46 ± 0.02 (−3.4%) | 1.46 ± 0.01 (−3.3%) | 1.46 ± 0.02 (−3.4%) | 1.44 ± 0.02 (−4.6%) |

Further known sources of error: the dynamics' short sampling or drift.

## Ion migration in Sn5PbCO4, polymorph S52

Barriers to a vacancy's hops by the climbing-image nudged elastic band, in a learned interatomic potential that is given the cell's charge. It asks whether any ion moves easily enough to conduct. Only single vacancies are followed. Interstitials, the cost of making a vacancy, its trapping by dopants, grain boundaries and electronic conduction are left out, and the nuclei are classical. In the r²SCAN+rVV10 relaxation this structure had no gap, though a hybrid functional may open one. In a true metal the charges are only nominal, and a real vacancy would be screened. No run with vacancies was made. No barrier was checked in DFT.

### The cell

The hops below are between the numbered atoms of the cell as the potential relaxed it.

Relaxed again in the learned potential, the cell has 44 atoms, with a = 7.410, b = 8.977 and c = 14.167 Å, α = 77.0°, β = 87.4° and γ = 88.6°. Its volume is 20.846 Å³ per atom, 1.6% less than in r²SCAN+rVV10. This is the smallest cell with its shortest edges, and all directions below refer to it.

(This table is printed above, under “Molecular dynamics of Sn5PbCO4, polymorph S52”.)

### Hops of an O vacancy

Taking out one O ion leaves a cell of charge +2, by the nominal charges, and that was given to the potential. The box was 2×2×1 cells, with 176 sites and a width of 13.8 Å. All energies are differences at one charge. In P1 the cell's 16 O sites are of 16 kinds, with 218 distinct hops of up to 6.5 Å. The shortest, and any others needed to join the sites, were calculated, 48 in all. A longer hop, or a way through another element's sites, can be easier, so the barriers below are upper bounds in that respect.

For each hop both ends were relaxed, and a band of seven images between them was relaxed with its highest image climbing to the saddle, until no nudged force was over 0.03 eV/Å. Each band follows, with the moving ion's fractional coordinates. Energies are measured from the lowest point of all the bands, which is the vacancy's lowest form and can lie between two sites. A band can settle on a ridge or fail to converge, so those that failed, and those within 0.25 eV of the highest crossing, were tried twice more from other starts. The lowest is kept.

Hop 2 takes the ion from the site of atom 16 in cell [0 0 0] to that of atom 10. At the highest image its neighbours are C at 1.24, O at 2.23, C at 2.56, O at 2.65, O at 2.88, O at 2.89 Å.

| Path (Å) | x | y | z | Energy (eV) |
| --- | --- | --- | --- | --- |
| 0.00 | 0.713 | 0.609 | 0.169 | 0.629 |
| 0.67 | 0.738 | 0.607 | 0.162 | 0.639 |
| 1.33 | 0.793 | 0.614 | 0.143 | 0.725 |
| 1.99 | 0.843 | 0.630 | 0.120 | 0.813 |
| 2.64 | 0.876 | 0.648 | 0.089 | 0.916 |
| 3.30 | 0.884 | 0.671 | 0.056 | 1.016 |
| 4.92 | 0.848 | 0.691 | 0.009 | 0.672 |
| 6.53 | 0.881 | 0.752 | -0.003 | 0.912 |
| 8.13 | 0.794 | 0.778 | 0.008 | 0.802 |

Hop 6 takes the ion from the site of atom 16 in cell [0 0 0] to that of atom 6. At the highest image its neighbours are C at 1.28, Sn at 2.17, O at 2.19, O at 2.79, O at 3.15, O at 3.18 Å. The tries that converged had saddles at 1.279, 1.274 and 1.274 eV.

| Path (Å) | x | y | z | Energy (eV) |
| --- | --- | --- | --- | --- |
| 0.00 | 0.667 | 0.669 | 0.163 | 0.435 |
| 0.51 | 0.667 | 0.659 | 0.156 | 0.483 |
| 1.02 | 0.666 | 0.640 | 0.143 | 0.664 |
| 1.53 | 0.657 | 0.618 | 0.127 | 0.984 |
| 2.03 | 0.643 | 0.600 | 0.105 | 1.213 |
| 2.54 | 0.633 | 0.587 | 0.077 | 1.274 |
| 3.14 | 0.638 | 0.573 | 0.048 | 1.138 |
| 3.75 | 0.663 | 0.557 | 0.034 | 0.840 |
| 4.36 | 0.678 | 0.550 | 0.028 | 0.802 |

Hop 7 takes the ion from the site of atom 18 in cell [−1 0 0] to that of atom 8. At the highest image its neighbours are C at 1.30, O at 2.17, Sn at 2.32, Sn at 2.39, O at 2.90, O at 3.01 Å. The tries that converged had saddles at 1.322 and 0.870 eV.

| Path (Å) | x | y | z | Energy (eV) |
| --- | --- | --- | --- | --- |
| 0.00 | -0.027 | 0.246 | -0.009 | 0.398 |
| 1.09 | 0.052 | 0.228 | -0.031 | 0.432 |
| 2.19 | 0.146 | 0.212 | -0.030 | 0.493 |
| 3.30 | 0.243 | 0.200 | -0.002 | 0.713 |
| 4.42 | 0.324 | 0.183 | 0.045 | 0.731 |
| 5.57 | 0.365 | 0.139 | 0.105 | 0.476 |
| 6.72 | 0.327 | 0.110 | 0.131 | 0.529 |
| 7.88 | 0.247 | 0.131 | 0.122 | 0.870 |
| 9.92 | 0.166 | 0.196 | 0.086 | 0.436 |

Hop 8 takes the ion from the site of atom 9 in cell [0 0 0] to that of atom 5. At the highest image its neighbours are C at 1.27, O at 2.22, Sn at 2.39, O at 3.00, O at 3.02, Pb at 3.05 Å.

| Path (Å) | x | y | z | Energy (eV) |
| --- | --- | --- | --- | --- |
| 0.00 | 0.758 | 0.242 | 0.866 | 0.542 |
| 0.80 | 0.711 | 0.202 | 0.868 | 0.519 |
| 1.58 | 0.649 | 0.158 | 0.876 | 0.538 |
| 2.35 | 0.645 | 0.168 | 0.868 | 0.870 |
| 3.11 | 0.627 | 0.161 | 0.867 | 1.781 |
| 3.66 | 0.648 | 0.145 | 0.877 | 1.058 |
| 4.22 | 0.672 | 0.125 | 0.890 | 0.791 |
| 4.77 | 0.697 | 0.103 | 0.914 | 0.653 |
| 5.33 | 0.719 | 0.094 | 0.927 | 0.567 |

Hop 13 takes the ion from the site of atom 20 in cell [0 0 0] to that of atom 12. At the highest image its neighbours are Sn at 2.00, Sn at 2.02, O at 2.84, O at 2.85, Sn at 2.88, O at 3.15 Å. The tries that converged had saddles at 1.109, 1.109 and 1.114 eV.

| Path (Å) | x | y | z | Energy (eV) |
| --- | --- | --- | --- | --- |
| 0.00 | 0.871 | 0.578 | 0.850 | 0.227 |
| 1.65 | 0.876 | 0.592 | 0.844 | 0.064 |
| 3.29 | 0.815 | 0.647 | 0.828 | 0.658 |
| 4.91 | 0.686 | 0.712 | 0.831 | 1.109 |
| 5.58 | 0.628 | 0.752 | 0.837 | 0.914 |
| 6.25 | 0.577 | 0.786 | 0.842 | 0.347 |
| 6.93 | 0.549 | 0.805 | 0.839 | 0.147 |
| 7.60 | 0.530 | 0.820 | 0.835 | 0.040 |
| 8.27 | 0.518 | 0.830 | 0.835 | 0.000 |

Hop 14 takes the ion from the site of atom 18 in cell [−1 0 1] to that of atom 13. At the highest image its neighbours are Sn at 2.09, C at 2.11, Sn at 2.15, C at 2.20, O at 2.61, O at 2.78 Å. The tries that converged had saddles at 4.185, 4.185 and 4.183 eV.

| Path (Å) | x | y | z | Energy (eV) |
| --- | --- | --- | --- | --- |
| 0.00 | -0.021 | 0.271 | 0.994 | 0.666 |
| 1.15 | -0.016 | 0.257 | 1.013 | 0.841 |
| 2.31 | -0.015 | 0.262 | 1.018 | 0.685 |
| 3.49 | 0.056 | 0.308 | 1.025 | 0.667 |
| 4.66 | 0.088 | 0.400 | 1.006 | 4.183 |
| 5.25 | 0.101 | 0.458 | 1.000 | 2.027 |
| 5.84 | 0.110 | 0.494 | 1.000 | 0.718 |
| 6.43 | 0.113 | 0.501 | 1.004 | 0.497 |
| 7.02 | 0.118 | 0.508 | 1.004 | 0.436 |

Hop 18 takes the ion from the site of atom 10 in cell [0 −1 1] to that of atom 5. At the highest image its neighbours are Sn at 1.94, Sn at 1.97, O at 2.70, O at 2.91, O at 3.07, C at 3.11 Å.

| Path (Å) | x | y | z | Energy (eV) |
| --- | --- | --- | --- | --- |
| 0.00 | 0.787 | -0.209 | 1.008 | 0.542 |
| 1.23 | 0.787 | -0.204 | 0.996 | 1.158 |
| 2.45 | 0.837 | -0.129 | 0.955 | 2.702 |
| 3.67 | 0.851 | -0.091 | 0.935 | 3.297 |
| 4.58 | 0.819 | -0.066 | 0.938 | 3.127 |
| 5.50 | 0.781 | -0.046 | 0.935 | 2.019 |
| 6.43 | 0.741 | 0.022 | 0.931 | 1.462 |
| 7.37 | 0.719 | 0.053 | 0.933 | 0.698 |
| 8.31 | 0.702 | 0.073 | 0.931 | 0.630 |

Hop 27 takes the ion from the site of atom 17 in cell [0 0 0] to that of atom 12. At the highest image its neighbours are C at 1.93, Sn at 2.03, Sn at 2.14, O at 2.60, O at 2.64, O at 2.89 Å.

| Path (Å) | x | y | z | Energy (eV) |
| --- | --- | --- | --- | --- |
| 0.00 | 0.206 | 0.749 | 0.917 | 0.212 |
| 1.16 | 0.204 | 0.750 | 0.925 | 0.062 |
| 2.32 | 0.254 | 0.757 | 0.926 | 0.102 |
| 3.48 | 0.310 | 0.749 | 0.921 | 0.385 |
| 4.65 | 0.400 | 0.746 | 0.906 | 2.932 |
| 5.57 | 0.484 | 0.779 | 0.878 | 1.665 |
| 6.49 | 0.563 | 0.807 | 0.858 | 0.957 |
| 7.41 | 0.567 | 0.803 | 0.855 | 0.598 |
| 8.34 | 0.555 | 0.798 | 0.856 | 0.374 |

Hop 37 takes the ion from the site of atom 8 in cell [0 0 0] to that of atom 7. At the highest image its neighbours are Sn at 2.03, Sn at 2.06, O at 2.73, C at 2.84, C at 2.90, Sn at 3.00 Å.

| Path (Å) | x | y | z | Energy (eV) |
| --- | --- | --- | --- | --- |
| 0.00 | 0.213 | 0.173 | 0.089 | 0.571 |
| 1.60 | 0.245 | 0.138 | 0.114 | 1.563 |
| 3.19 | 0.349 | 0.093 | 0.185 | 2.372 |
| 4.79 | 0.386 | 0.133 | 0.128 | 3.117 |
| 6.38 | 0.409 | 0.210 | 0.091 | 3.337 |
| 7.78 | 0.417 | 0.284 | 0.053 | 3.318 |
| 9.20 | 0.526 | 0.266 | 0.002 | 2.111 |
| 10.62 | 0.565 | 0.265 | -0.004 | 0.665 |
| 12.03 | 0.571 | 0.254 | 0.000 | 0.398 |

Hop 41 takes the ion from the site of atom 14 in cell [1 0 1] to that of atom 5. At the highest image its neighbours are Sn at 1.97, Sn at 2.02, O at 2.70, O at 2.96, O at 2.99, O at 3.06 Å.

| Path (Å) | x | y | z | Energy (eV) |
| --- | --- | --- | --- | --- |
| 0.00 | 1.060 | 0.008 | 1.041 | 0.541 |
| 1.77 | 1.046 | 0.008 | 1.031 | 0.870 |
| 3.55 | 1.024 | 0.003 | 1.019 | 2.094 |
| 5.32 | 0.929 | -0.098 | 0.988 | 3.062 |
| 7.10 | 0.916 | -0.065 | 0.944 | 3.459 |
| 8.67 | 0.884 | -0.031 | 0.911 | 3.449 |
| 10.25 | 0.780 | 0.066 | 0.925 | 1.997 |
| 11.84 | 0.728 | 0.069 | 0.931 | 0.632 |
| 13.42 | 0.699 | 0.085 | 0.933 | 0.412 |

A hop's forward barrier is its saddle less its start, and its backward one the saddle less its end. The last column is the furthest that any other atom ends from where it began, which is large when the hop rearranges its surroundings.

| Hop | Length (Å) | Start (eV) | Saddle (eV) | End (eV) | Forward (eV) | Back (eV) | Steps | Others move (Å) |
| --- | --- | --- | --- | --- | --- | --- | --- | --- |
| 1 | 2.18 | did not converge |  |  |  |  |  |  |
| 2 | 2.21 | 0.629 | 1.016 | 0.802 | 0.387 | 0.214 | 285 | 0.37 |
| 3 | 2.21 | did not converge |  |  |  |  |  |  |
| 4 | 2.21 | did not converge |  |  |  |  |  |  |
| 5 | 2.22 | did not converge |  |  |  |  |  |  |
| 6 | 2.23 | 0.435 | 1.274 | 0.802 | 0.838 | 0.472 | 124 | 0.44 |
| 7 | 2.23 | 0.398 | 0.870 | 0.436 | 0.472 | 0.434 | 395 | 0.87 |
| 8 | 2.23 | 0.542 | 1.781 | 0.567 | 1.239 | 1.214 | 115 | 0.56 |
| 9 | 2.23 | did not converge |  |  |  |  |  |  |
| 10 | 2.24 | did not converge |  |  |  |  |  |  |
| 11 | 2.25 | did not converge |  |  |  |  |  |  |
| 12 | 2.26 | did not converge |  |  |  |  |  |  |
| 13 | 2.68 | 0.227 | 1.109 | 0.000 | 0.881 | 1.109 | 232 | 1.73 |
| 14 | 2.70 | 0.666 | 4.183 | 0.436 | 3.517 | 3.747 | 220 | 0.54 |
| 15 | 2.70 | did not converge |  |  |  |  |  |  |
| 16 | 2.71 | did not converge |  |  |  |  |  |  |
| 17 | 2.72 | did not converge |  |  |  |  |  |  |
| 18 | 2.75 | 0.542 | 3.297 | 0.630 | 2.754 | 2.666 | 326 | 0.69 |
| 19 | 2.77 | did not converge |  |  |  |  |  |  |
| 20 | 2.78 | did not converge |  |  |  |  |  |  |
| 21 | 2.81 | did not converge |  |  |  |  |  |  |
| 22 | 2.86 | did not converge |  |  |  |  |  |  |
| 23 | 2.86 | did not converge |  |  |  |  |  |  |
| 24 | 2.87 | did not converge |  |  |  |  |  |  |
| 25 | 2.90 | did not converge |  |  |  |  |  |  |
| 26 | 2.91 | did not converge |  |  |  |  |  |  |
| 27 | 2.92 | 0.212 | 2.932 | 0.374 | 2.720 | 2.558 | 315 | 1.04 |
| 28 | 2.93 | did not converge |  |  |  |  |  |  |
| 29 | 2.93 | did not converge |  |  |  |  |  |  |
| 30 | 2.96 | did not converge |  |  |  |  |  |  |
| 31 | 2.98 | did not converge |  |  |  |  |  |  |
| 32 | 2.98 | did not converge |  |  |  |  |  |  |
| 33 | 2.99 | did not converge |  |  |  |  |  |  |
| 34 | 2.99 | did not converge |  |  |  |  |  |  |
| 35 | 3.01 | did not converge |  |  |  |  |  |  |
| 36 | 3.03 | did not converge |  |  |  |  |  |  |
| 37 | 3.07 | 0.571 | 3.337 | 0.398 | 2.766 | 2.939 | 396 | 0.58 |
| 38 | 3.07 | did not converge |  |  |  |  |  |  |
| 39 | 3.08 | did not converge |  |  |  |  |  |  |
| 40 | 3.09 | did not converge |  |  |  |  |  |  |
| 41 | 3.11 | 0.541 | 3.459 | 0.412 | 2.918 | 3.047 | 397 | 1.10 |
| 42 | 3.11 | did not converge |  |  |  |  |  |  |
| 43 | 3.14 | did not converge |  |  |  |  |  |  |
| 44 | 3.17 | did not converge |  |  |  |  |  |  |
| 45 | 3.19 | did not converge |  |  |  |  |  |  |
| 46 | 3.19 | did not converge |  |  |  |  |  |  |
| 47 | 3.20 | did not converge |  |  |  |  |  |  |
| 48 | 3.22 | did not converge |  |  |  |  |  |  |

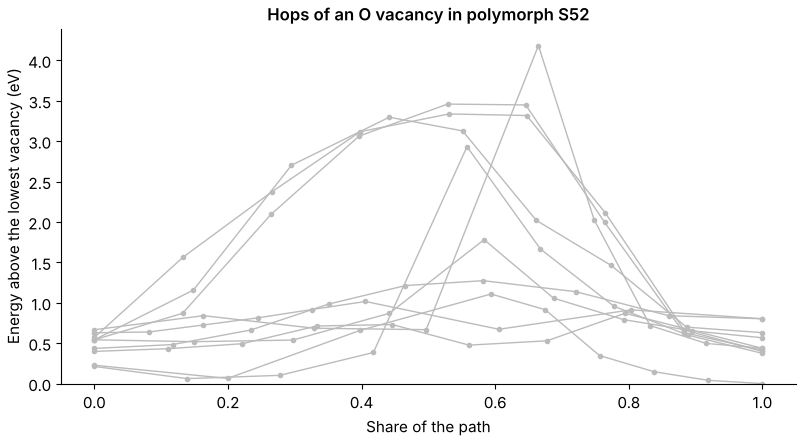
The energy along 10 hops of an O vacancy in polymorph S52, with a point for each image of the band.

The ends also give a vacancy's energy on each kind of site. Where the lowest and highest differ, the vacancy can relax in more than one way.

| Atoms | Lowest end (eV) | Highest end (eV) |
| --- | --- | --- |
| 20 | 0.000 | 0.000 |
| 12 | 0.212 | 0.227 |
| 17 | 0.374 | 0.374 |
| 8 | 0.398 | 0.398 |
| 14 | 0.412 | 0.412 |
| 6 | 0.435 | 0.435 |
| 18 | 0.436 | 0.436 |
| 5 | 0.541 | 0.542 |
| 9 | 0.567 | 0.567 |
| 7 | 0.571 | 0.571 |
| 10 | 0.629 | 0.630 |
| 13 | 0.666 | 0.666 |
| 16 | 0.802 | 0.802 |

An easy hop may only rattle a vacancy between two sites. So the hops and their copies under the symmetry were added in order of their saddles, until they joined a site to its own image in another cell. That saddle, measured from the lowest vacancy, is the barrier to crossing the crystal.

The bands that converged don't join the O sites into any path across the crystal. Of the 48, 38 did not converge, so such a path may exist.

With no vacancies put in, no diffusion of O through the framework was resolved in 40 ps at up to 550 K.

### Hops of an Sn vacancy

Taking out one Sn ion leaves a cell of charge -2, by the nominal charges, and that was given to the potential. The box was 2×2×1 cells, with 176 sites and a width of 13.8 Å. All energies are differences at one charge. In P1 the cell's 20 Sn sites are of 20 kinds, with 247 distinct hops of up to 6.5 Å. The shortest, and any others needed to join the sites, were calculated, 51 in all. A longer hop, or a way through another element's sites, can be easier, so the barriers below are upper bounds in that respect.

For each hop both ends were relaxed, and a band of seven images between them was relaxed with its highest image climbing to the saddle, until no nudged force was over 0.03 eV/Å. Each band follows, with the moving ion's fractional coordinates. Energies are measured from the lowest point of all the bands, which is the vacancy's lowest form and can lie between two sites. A band can settle on a ridge or fail to converge, so those that failed, and those within 0.25 eV of the highest crossing, were tried twice more from other starts. The lowest is kept.

In hop 15 the ends merged: once they were relaxed, no atom differed by 0.5 Å between them. There is then no real hop, since the two sites share one split vacancy, and such a pair counts as joined.

Hop 1 takes the ion from the site of atom 37 in cell [0 0 0] to that of atom 25. At the highest image its neighbours are Sn at 2.92, Sn at 2.94, Sn at 3.05, Sn at 3.14, Sn at 3.23, Sn at 3.48 Å. The tries that converged had saddles at 0.516, 0.516 and 0.512 eV.

| Path (Å) | x | y | z | Energy (eV) |
| --- | --- | --- | --- | --- |
| 0.00 | 0.651 | 0.757 | 0.455 | 0.003 |
| 0.51 | 0.645 | 0.746 | 0.476 | 0.011 |
| 1.02 | 0.636 | 0.731 | 0.501 | 0.089 |
| 1.55 | 0.627 | 0.710 | 0.533 | 0.258 |
| 2.07 | 0.617 | 0.692 | 0.567 | 0.433 |
| 2.59 | 0.609 | 0.676 | 0.601 | 0.512 |
| 3.03 | 0.610 | 0.665 | 0.624 | 0.455 |
| 3.46 | 0.611 | 0.655 | 0.636 | 0.396 |
| 3.88 | 0.611 | 0.648 | 0.641 | 0.374 |

Hop 2 takes the ion from the site of atom 39 in cell [0 0 0] to that of atom 25. At the highest image its neighbours are Sn at 2.92, Sn at 3.15, Sn at 3.20, Sn at 3.27, O at 3.32, Pb at 3.46 Å. The tries that converged had saddles at 0.459, 0.468 and 0.471 eV.

| Path (Å) | x | y | z | Energy (eV) |
| --- | --- | --- | --- | --- |
| 0.00 | 0.917 | 0.511 | 0.569 | 0.002 |
| 0.44 | 0.896 | 0.523 | 0.569 | 0.016 |
| 0.87 | 0.867 | 0.543 | 0.570 | 0.063 |
| 1.30 | 0.836 | 0.566 | 0.576 | 0.168 |
| 1.71 | 0.806 | 0.585 | 0.589 | 0.320 |
| 2.12 | 0.776 | 0.603 | 0.603 | 0.432 |
| 2.51 | 0.744 | 0.619 | 0.616 | 0.459 |
| 3.03 | 0.691 | 0.640 | 0.623 | 0.444 |
| 3.54 | 0.648 | 0.654 | 0.627 | 0.444 |

Hop 3 takes the ion from the site of atom 40 in cell [0 0 0] to that of atom 30. At the highest image its neighbours are Sn at 2.97, Sn at 2.98, Sn at 3.02, Sn at 3.05, Sn at 3.23, Sn at 3.82 Å. The tries that converged had saddles at 0.762, 0.759 and 0.756 eV.

| Path (Å) | x | y | z | Energy (eV) |
| --- | --- | --- | --- | --- |
| 0.00 | 0.189 | 0.765 | 0.452 | 0.163 |
| 0.47 | 0.192 | 0.761 | 0.471 | 0.182 |
| 0.95 | 0.191 | 0.758 | 0.496 | 0.283 |
| 1.44 | 0.194 | 0.749 | 0.527 | 0.485 |
| 1.93 | 0.194 | 0.737 | 0.561 | 0.672 |
| 2.43 | 0.192 | 0.725 | 0.595 | 0.756 |
| 2.86 | 0.187 | 0.716 | 0.623 | 0.660 |
| 3.29 | 0.184 | 0.710 | 0.648 | 0.508 |
| 3.74 | 0.187 | 0.712 | 0.661 | 0.462 |

Hop 4 takes the ion from the site of atom 38 in cell [0 0 0] to that of atom 25. At the highest image its neighbours are Sn at 2.94, Sn at 3.03, Sn at 3.08, Pb at 3.24, Sn at 3.48, Sn at 3.49 Å. The tries that converged had saddles at 0.297, 0.296 and 0.300 eV.

| Path (Å) | x | y | z | Energy (eV) |
| --- | --- | --- | --- | --- |
| 0.00 | 0.406 | 0.474 | 0.563 | 0.003 |
| 0.47 | 0.424 | 0.492 | 0.563 | 0.012 |
| 0.95 | 0.451 | 0.515 | 0.564 | 0.054 |
| 1.43 | 0.480 | 0.542 | 0.569 | 0.142 |
| 1.91 | 0.508 | 0.569 | 0.579 | 0.249 |
| 2.40 | 0.536 | 0.596 | 0.590 | 0.296 |
| 2.74 | 0.556 | 0.614 | 0.598 | 0.284 |
| 3.10 | 0.575 | 0.627 | 0.610 | 0.275 |
| 3.45 | 0.590 | 0.636 | 0.619 | 0.279 |

Hop 5 takes the ion from the site of atom 29 in cell [0 1 0] to that of atom 27. At the highest image its neighbours are Sn at 2.99, Sn at 2.99, Sn at 3.03, Sn at 3.04, Sn at 3.38, Sn at 3.86 Å. The tries that converged had saddles at 0.830, 0.830 and 0.830 eV.

| Path (Å) | x | y | z | Energy (eV) |
| --- | --- | --- | --- | --- |
| 0.00 | 0.915 | 1.030 | 0.328 | 0.546 |
| 0.42 | 0.904 | 1.031 | 0.344 | 0.590 |
| 0.82 | 0.896 | 1.025 | 0.369 | 0.739 |
| 1.22 | 0.889 | 1.017 | 0.395 | 0.830 |
| 1.74 | 0.882 | 1.005 | 0.431 | 0.721 |
| 2.26 | 0.881 | 0.994 | 0.466 | 0.512 |
| 2.76 | 0.887 | 0.982 | 0.497 | 0.316 |
| 3.24 | 0.890 | 0.973 | 0.524 | 0.211 |
| 3.72 | 0.893 | 0.966 | 0.546 | 0.187 |

Hop 6 takes the ion from the site of atom 36 in cell [0 −1 0] to that of atom 31. At the highest image its neighbours are Sn at 2.92, Sn at 2.94, Sn at 2.95, Sn at 3.18, Sn at 3.48, Sn at 3.89 Å. The tries that converged had saddles at 0.672, 0.674 and 0.673 eV.

| Path (Å) | x | y | z | Energy (eV) |
| --- | --- | --- | --- | --- |
| 0.00 | 0.428 | -0.007 | 0.542 | 0.136 |
| 0.50 | 0.433 | 0.005 | 0.523 | 0.141 |
| 1.01 | 0.442 | 0.019 | 0.497 | 0.219 |
| 1.53 | 0.454 | 0.038 | 0.464 | 0.393 |
| 2.07 | 0.460 | 0.053 | 0.428 | 0.577 |
| 2.60 | 0.462 | 0.068 | 0.391 | 0.672 |
| 3.02 | 0.462 | 0.077 | 0.364 | 0.600 |
| 3.45 | 0.461 | 0.081 | 0.341 | 0.461 |
| 3.88 | 0.457 | 0.076 | 0.327 | 0.413 |

Hop 7 takes the ion from the site of atom 30 in cell [1 0 0] to that of atom 27. At the highest image its neighbours are Sn at 2.92, Sn at 3.10, Sn at 3.15, Sn at 3.28, Sn at 3.55, Pb at 3.55 Å. The tries that converged had saddles at 0.699, 0.696 and 0.701 eV.

| Path (Å) | x | y | z | Energy (eV) |
| --- | --- | --- | --- | --- |
| 0.00 | 1.184 | 0.714 | 0.651 | 0.545 |
| 0.55 | 1.148 | 0.736 | 0.644 | 0.559 |
| 1.10 | 1.093 | 0.770 | 0.636 | 0.643 |
| 1.64 | 1.048 | 0.809 | 0.621 | 0.696 |
| 2.05 | 1.021 | 0.838 | 0.606 | 0.634 |
| 2.47 | 0.996 | 0.866 | 0.589 | 0.439 |
| 2.90 | 0.967 | 0.897 | 0.575 | 0.245 |
| 3.34 | 0.937 | 0.924 | 0.568 | 0.170 |
| 3.79 | 0.913 | 0.942 | 0.565 | 0.166 |

Hop 8 takes the ion from the site of atom 36 in cell [0 0 0] to that of atom 30. At the highest image its neighbours are Sn at 2.93, Sn at 3.04, Sn at 3.05, Pb at 3.17, Sn at 3.83, Sn at 3.85 Å. The tries that converged had saddles at 0.711, 0.714 and 0.715 eV.

| Path (Å) | x | y | z | Energy (eV) |
| --- | --- | --- | --- | --- |
| 0.00 | 0.405 | 0.967 | 0.563 | 0.166 |
| 0.44 | 0.385 | 0.950 | 0.567 | 0.171 |
| 0.87 | 0.354 | 0.926 | 0.575 | 0.266 |
| 1.29 | 0.323 | 0.901 | 0.590 | 0.462 |
| 1.71 | 0.294 | 0.874 | 0.607 | 0.645 |
| 2.13 | 0.266 | 0.846 | 0.625 | 0.711 |
| 2.63 | 0.235 | 0.805 | 0.638 | 0.625 |
| 3.13 | 0.205 | 0.764 | 0.645 | 0.449 |
| 3.66 | 0.181 | 0.729 | 0.650 | 0.412 |

Hop 9 takes the ion from the site of atom 31 in cell [0 0 0] to that of atom 26. At the highest image its neighbours are Sn at 2.91, Sn at 3.09, Sn at 3.26, Pb at 3.35, Sn at 3.42, Sn at 3.53 Å. The tries that converged had saddles at 0.505, 0.508 and 0.502 eV.

| Path (Å) | x | y | z | Energy (eV) |
| --- | --- | --- | --- | --- |
| 0.00 | 0.386 | 0.088 | 0.353 | 0.379 |
| 0.42 | 0.369 | 0.098 | 0.362 | 0.370 |
| 0.84 | 0.348 | 0.110 | 0.375 | 0.398 |
| 1.26 | 0.320 | 0.126 | 0.389 | 0.455 |
| 1.67 | 0.290 | 0.148 | 0.401 | 0.502 |
| 2.18 | 0.258 | 0.173 | 0.415 | 0.412 |
| 2.70 | 0.226 | 0.198 | 0.427 | 0.251 |
| 3.22 | 0.194 | 0.221 | 0.430 | 0.158 |
| 3.75 | 0.169 | 0.234 | 0.430 | 0.138 |

Hop 11 takes the ion from the site of atom 40 in cell [1 −1 0] to that of atom 29. At the highest image its neighbours are Sn at 2.92, Sn at 3.13, Sn at 3.13, Sn at 3.22, Pb at 3.50, Sn at 3.79 Å. The tries that converged had saddles at 0.625, 0.626 and 0.629 eV.

| Path (Å) | x | y | z | Energy (eV) |
| --- | --- | --- | --- | --- |
| 0.00 | 1.171 | -0.210 | 0.430 | 0.188 |
| 0.49 | 1.146 | -0.187 | 0.429 | 0.191 |
| 0.96 | 1.115 | -0.157 | 0.426 | 0.240 |
| 1.43 | 1.084 | -0.126 | 0.417 | 0.368 |
| 1.89 | 1.056 | -0.095 | 0.400 | 0.551 |
| 2.35 | 1.028 | -0.064 | 0.383 | 0.625 |
| 2.87 | 0.991 | -0.025 | 0.366 | 0.561 |
| 3.40 | 0.948 | 0.014 | 0.353 | 0.472 |
| 3.95 | 0.908 | 0.037 | 0.344 | 0.461 |

Hop 12 takes the ion from the site of atom 37 in cell [0 −1 0] to that of atom 29. At the highest image its neighbours are Sn at 2.92, Sn at 3.05, Sn at 3.10, Pb at 3.28, Sn at 3.50, Sn at 3.61 Å. The tries that converged had saddles at 0.605, 0.606 and 0.610 eV.

| Path (Å) | x | y | z | Energy (eV) |
| --- | --- | --- | --- | --- |
| 0.00 | 0.675 | -0.209 | 0.420 | 0.190 |
| 0.54 | 0.707 | -0.189 | 0.421 | 0.193 |
| 1.06 | 0.743 | -0.159 | 0.417 | 0.275 |
| 1.58 | 0.778 | -0.121 | 0.404 | 0.478 |
| 2.08 | 0.811 | -0.083 | 0.387 | 0.605 |
| 2.46 | 0.837 | -0.054 | 0.377 | 0.544 |
| 2.83 | 0.862 | -0.026 | 0.366 | 0.440 |
| 3.20 | 0.883 | -0.004 | 0.356 | 0.382 |
| 3.56 | 0.898 | 0.015 | 0.350 | 0.375 |

Hop 13 takes the ion from the site of atom 31 in cell [0 0 0] to that of atom 28. At the highest image its neighbours are Sn at 2.94, Sn at 3.08, Sn at 3.13, Sn at 3.15, Pb at 3.44, Sn at 3.66 Å. The tries that converged had saddles at 0.659, 0.661 and 0.664 eV.

| Path (Å) | x | y | z | Energy (eV) |
| --- | --- | --- | --- | --- |
| 0.00 | 0.457 | 0.072 | 0.347 | 0.573 |
| 0.62 | 0.486 | 0.098 | 0.365 | 0.604 |
| 1.23 | 0.524 | 0.123 | 0.385 | 0.659 |
| 1.68 | 0.552 | 0.146 | 0.399 | 0.624 |
| 2.14 | 0.576 | 0.172 | 0.414 | 0.496 |
| 2.61 | 0.602 | 0.202 | 0.425 | 0.334 |
| 3.09 | 0.630 | 0.235 | 0.428 | 0.225 |
| 3.58 | 0.659 | 0.264 | 0.429 | 0.158 |
| 4.07 | 0.679 | 0.283 | 0.428 | 0.137 |

Hop 14 takes the ion from the site of atom 29 in cell [−1 0 0] to that of atom 26. At the highest image its neighbours are Sn at 2.98, Sn at 3.02, Sn at 3.11, Sn at 3.17, Sn at 3.38, Sn at 3.62 Å. The tries that converged had saddles at 0.625, 0.623 and 0.626 eV.

| Path (Å) | x | y | z | Energy (eV) |
| --- | --- | --- | --- | --- |
| 0.00 | -0.052 | 0.042 | 0.351 | 0.375 |
| 0.59 | -0.028 | 0.068 | 0.362 | 0.419 |
| 1.19 | 0.010 | 0.096 | 0.376 | 0.543 |
| 1.79 | 0.048 | 0.133 | 0.389 | 0.623 |
| 2.21 | 0.065 | 0.157 | 0.403 | 0.567 |
| 2.64 | 0.081 | 0.181 | 0.419 | 0.402 |
| 3.09 | 0.098 | 0.207 | 0.432 | 0.240 |
| 3.54 | 0.118 | 0.230 | 0.436 | 0.185 |
| 4.01 | 0.131 | 0.233 | 0.434 | 0.189 |

Hop 16 takes the ion from the site of atom 39 in cell [−1 0 0] to that of atom 30. At the highest image its neighbours are Sn at 2.96, Sn at 3.01, Sn at 3.07, Sn at 3.16, Sn at 3.44, O at 3.48 Å. The tries that converged had saddles at 0.658, 0.657 and 0.660 eV.

| Path (Å) | x | y | z | Energy (eV) |
| --- | --- | --- | --- | --- |
| 0.00 | -0.057 | 0.501 | 0.559 | 0.166 |
| 0.49 | -0.034 | 0.522 | 0.565 | 0.206 |
| 0.99 | -0.008 | 0.552 | 0.578 | 0.355 |
| 1.48 | 0.016 | 0.577 | 0.599 | 0.571 |
| 1.98 | 0.041 | 0.601 | 0.619 | 0.657 |
| 2.51 | 0.072 | 0.633 | 0.631 | 0.604 |
| 3.03 | 0.106 | 0.667 | 0.638 | 0.498 |
| 3.58 | 0.144 | 0.699 | 0.646 | 0.452 |
| 4.13 | 0.178 | 0.720 | 0.652 | 0.444 |

Hop 17 takes the ion from the site of atom 36 in cell [0 0 0] to that of atom 25. At the highest image its neighbours are Sn at 2.96, Sn at 3.01, Sn at 3.07, Sn at 3.22, Sn at 3.33, Sn at 3.50 Å. The tries that converged had saddles at 0.590, 0.589 and 0.589 eV.

| Path (Å) | x | y | z | Energy (eV) |
| --- | --- | --- | --- | --- |
| 0.00 | 0.438 | 0.973 | 0.565 | 0.003 |
| 0.52 | 0.454 | 0.957 | 0.563 | 0.030 |
| 1.05 | 0.477 | 0.932 | 0.565 | 0.126 |
| 1.58 | 0.505 | 0.893 | 0.572 | 0.302 |
| 2.11 | 0.535 | 0.844 | 0.583 | 0.497 |
| 2.65 | 0.559 | 0.796 | 0.598 | 0.589 |
| 3.25 | 0.578 | 0.751 | 0.613 | 0.515 |
| 3.86 | 0.594 | 0.710 | 0.623 | 0.427 |
| 4.47 | 0.600 | 0.681 | 0.630 | 0.413 |

Hop 18 takes the ion from the site of atom 40 in cell [1 0 0] to that of atom 39. At the highest image its neighbours are Sn at 2.97, Sn at 3.01, Pb at 3.02, Sn at 3.04, Sn at 3.21, Sn at 3.36 Å. The tries that converged had saddles at 0.628, 0.628 and 0.628 eV.

| Path (Å) | x | y | z | Energy (eV) |
| --- | --- | --- | --- | --- |
| 0.00 | 1.164 | 0.773 | 0.437 | 0.444 |
| 0.68 | 1.146 | 0.762 | 0.439 | 0.443 |
| 1.35 | 1.112 | 0.740 | 0.451 | 0.491 |
| 2.01 | 1.071 | 0.710 | 0.472 | 0.535 |
| 2.65 | 1.044 | 0.679 | 0.492 | 0.582 |
| 3.28 | 1.022 | 0.635 | 0.514 | 0.628 |
| 3.89 | 1.008 | 0.584 | 0.533 | 0.561 |
| 4.50 | 0.985 | 0.543 | 0.548 | 0.477 |
| 5.10 | 0.960 | 0.520 | 0.558 | 0.461 |

Hop 19 takes the ion from the site of atom 27 in cell [0 0 0] to that of atom 25. At the highest image its neighbours are Sn at 2.94, Sn at 3.01, Sn at 3.06, Sn at 3.10, O at 3.28, Sn at 3.51 Å. The tries that converged had saddles at 0.623, 0.629 and 0.623 eV.

| Path (Å) | x | y | z | Energy (eV) |
| --- | --- | --- | --- | --- |
| 0.00 | 0.886 | 0.949 | 0.562 | 0.002 |
| 0.52 | 0.864 | 0.921 | 0.564 | 0.046 |
| 1.04 | 0.838 | 0.883 | 0.570 | 0.159 |
| 1.56 | 0.812 | 0.841 | 0.584 | 0.378 |
| 2.07 | 0.787 | 0.802 | 0.602 | 0.571 |
| 2.58 | 0.756 | 0.766 | 0.617 | 0.623 |
| 3.22 | 0.707 | 0.721 | 0.627 | 0.562 |
| 3.87 | 0.656 | 0.686 | 0.631 | 0.549 |
| 4.52 | 0.621 | 0.662 | 0.634 | 0.546 |

Hop 20 takes the ion from the site of atom 33 in cell [0 0 0] to that of atom 21. At the highest image its neighbours are O at 2.05, O at 2.41, O at 2.55, O at 2.71, C at 3.00, Sn at 3.19 Å.

| Path (Å) | x | y | z | Energy (eV) |
| --- | --- | --- | --- | --- |
| 0.00 | 0.620 | 0.662 | 0.856 | 1.252 |
| 1.01 | 0.657 | 0.690 | 0.849 | 1.511 |
| 2.03 | 0.707 | 0.741 | 0.837 | 2.058 |
| 3.02 | 0.776 | 0.811 | 0.829 | 1.761 |
| 4.00 | 0.818 | 0.844 | 0.832 | 1.209 |
| 4.95 | 0.837 | 0.853 | 0.835 | 0.915 |
| 5.89 | 0.861 | 0.862 | 0.840 | 0.487 |
| 6.82 | 0.861 | 0.862 | 0.836 | 0.280 |
| 7.74 | 0.856 | 0.857 | 0.832 | 0.008 |

Hop 21 takes the ion from the site of atom 40 in cell [0 0 0] to that of atom 38. At the highest image its neighbours are Sn at 2.89, Sn at 3.00, Sn at 3.09, Sn at 3.10, Pb at 3.13, Pb at 3.55 Å. The tries that converged had saddles at 0.754, 0.752 and 0.750 eV.

| Path (Å) | x | y | z | Energy (eV) |
| --- | --- | --- | --- | --- |
| 0.00 | 0.202 | 0.779 | 0.438 | 0.278 |
| 0.51 | 0.217 | 0.755 | 0.449 | 0.316 |
| 1.03 | 0.237 | 0.718 | 0.466 | 0.494 |
| 1.54 | 0.257 | 0.675 | 0.482 | 0.692 |
| 2.04 | 0.278 | 0.629 | 0.498 | 0.750 |
| 2.61 | 0.301 | 0.577 | 0.514 | 0.668 |
| 3.17 | 0.328 | 0.531 | 0.528 | 0.534 |
| 3.72 | 0.355 | 0.499 | 0.536 | 0.469 |
| 4.27 | 0.374 | 0.476 | 0.546 | 0.462 |

Hop 22 takes the ion from the site of atom 38 in cell [0 0 0] to that of atom 28. At the highest image its neighbours are Pb at 2.96, Pb at 3.02, Sn at 3.14, Sn at 3.26, Pb at 3.30, Sn at 3.40 Å. The tries that converged had saddles at 0.691, 0.694 and 0.702 eV.

| Path (Å) | x | y | z | Energy (eV) |
| --- | --- | --- | --- | --- |
| 0.00 | 0.421 | 0.439 | 0.557 | 0.572 |
| 0.57 | 0.452 | 0.426 | 0.545 | 0.590 |
| 1.13 | 0.490 | 0.411 | 0.528 | 0.630 |
| 1.69 | 0.534 | 0.401 | 0.509 | 0.672 |
| 2.24 | 0.571 | 0.386 | 0.489 | 0.691 |
| 2.81 | 0.596 | 0.351 | 0.467 | 0.626 |
| 3.38 | 0.627 | 0.320 | 0.448 | 0.446 |
| 3.94 | 0.656 | 0.303 | 0.433 | 0.313 |
| 4.50 | 0.680 | 0.296 | 0.421 | 0.280 |

Hop 23 takes the ion from the site of atom 40 in cell [0 0 0] to that of atom 37. At the highest image its neighbours are Sn at 2.94, Sn at 2.98, Sn at 3.06, Pb at 3.13, Sn at 3.14, Sn at 3.24 Å. The tries that converged had saddles at 0.774, 0.777 and 0.777 eV.

| Path (Å) | x | y | z | Energy (eV) |
| --- | --- | --- | --- | --- |
| 0.00 | 0.220 | 0.774 | 0.436 | 0.374 |
| 0.55 | 0.242 | 0.773 | 0.440 | 0.404 |
| 1.09 | 0.281 | 0.766 | 0.447 | 0.514 |
| 1.63 | 0.338 | 0.758 | 0.452 | 0.623 |
| 2.15 | 0.398 | 0.756 | 0.451 | 0.723 |
| 2.67 | 0.459 | 0.754 | 0.447 | 0.774 |
| 3.29 | 0.528 | 0.753 | 0.435 | 0.665 |
| 3.92 | 0.585 | 0.759 | 0.426 | 0.493 |
| 4.56 | 0.621 | 0.768 | 0.421 | 0.464 |

Hop 24 takes the ion from the site of atom 40 in cell [0 −1 0] to that of atom 31. At the highest image its neighbours are Sn at 2.95, Sn at 3.01, Sn at 3.03, Sn at 3.03, Sn at 3.53, Sn at 3.74 Å. The tries that converged had saddles at 0.729, 0.732 and 0.722 eV.

| Path (Å) | x | y | z | Energy (eV) |
| --- | --- | --- | --- | --- |
| 0.00 | 0.200 | -0.216 | 0.434 | 0.133 |
| 0.52 | 0.213 | -0.190 | 0.432 | 0.154 |
| 1.03 | 0.236 | -0.153 | 0.428 | 0.245 |
| 1.53 | 0.258 | -0.109 | 0.418 | 0.410 |
| 2.04 | 0.279 | -0.068 | 0.402 | 0.634 |
| 2.54 | 0.300 | -0.030 | 0.383 | 0.722 |
| 3.19 | 0.347 | 0.014 | 0.360 | 0.625 |
| 3.86 | 0.402 | 0.056 | 0.347 | 0.471 |
| 4.53 | 0.447 | 0.074 | 0.341 | 0.462 |

Hop 25 takes the ion from the site of atom 39 in cell [−1 0 0] to that of atom 38. At the highest image its neighbours are Sn at 3.05, Pb at 3.09, Sn at 3.09, Sn at 3.24, Sn at 3.25, Pb at 3.33 Å. The tries that converged had saddles at 0.676, 0.678 and 0.683 eV.

| Path (Å) | x | y | z | Energy (eV) |
| --- | --- | --- | --- | --- |
| 0.00 | -0.023 | 0.496 | 0.560 | 0.280 |
| 0.56 | 0.010 | 0.499 | 0.561 | 0.292 |
| 1.13 | 0.055 | 0.497 | 0.563 | 0.377 |
| 1.70 | 0.119 | 0.493 | 0.562 | 0.570 |
| 2.28 | 0.187 | 0.487 | 0.558 | 0.676 |
| 2.83 | 0.243 | 0.481 | 0.554 | 0.627 |
| 3.39 | 0.289 | 0.478 | 0.552 | 0.528 |
| 3.94 | 0.326 | 0.477 | 0.551 | 0.456 |
| 4.50 | 0.355 | 0.474 | 0.553 | 0.442 |

Hop 26 takes the ion from the site of atom 29 in cell [0 0 0] to that of atom 28. At the highest image its neighbours are Sn at 2.96, Sn at 3.07, Sn at 3.08, Sn at 3.26, Sn at 3.47, Sn at 3.48 Å. The tries that converged had saddles at 0.763, 0.763 and 0.773 eV.

| Path (Å) | x | y | z | Energy (eV) |
| --- | --- | --- | --- | --- |
| 0.00 | 0.894 | 0.035 | 0.346 | 0.572 |
| 0.65 | 0.868 | 0.061 | 0.356 | 0.583 |
| 1.30 | 0.835 | 0.091 | 0.373 | 0.682 |
| 1.94 | 0.800 | 0.125 | 0.394 | 0.763 |
| 2.47 | 0.772 | 0.159 | 0.409 | 0.673 |
| 2.99 | 0.744 | 0.199 | 0.421 | 0.468 |
| 3.52 | 0.718 | 0.237 | 0.428 | 0.288 |
| 4.05 | 0.697 | 0.267 | 0.431 | 0.198 |
| 4.58 | 0.690 | 0.282 | 0.429 | 0.189 |

Hop 27 takes the ion from the site of atom 37 in cell [0 0 0] to that of atom 36. At the highest image its neighbours are Sn at 2.83, Sn at 2.87, Sn at 3.01, Sn at 3.08, Sn at 3.21, Sn at 3.50 Å. The tries that converged had saddles at 0.879, 0.873 and 0.880 eV.

| Path (Å) | x | y | z | Energy (eV) |
| --- | --- | --- | --- | --- |
| 0.00 | 0.635 | 0.779 | 0.418 | 0.412 |
| 0.72 | 0.617 | 0.792 | 0.437 | 0.482 |
| 1.42 | 0.597 | 0.820 | 0.464 | 0.711 |
| 2.11 | 0.566 | 0.858 | 0.493 | 0.873 |
| 2.59 | 0.540 | 0.883 | 0.513 | 0.802 |
| 3.07 | 0.516 | 0.910 | 0.531 | 0.609 |
| 3.56 | 0.489 | 0.935 | 0.546 | 0.440 |
| 4.07 | 0.463 | 0.953 | 0.555 | 0.380 |
| 4.58 | 0.445 | 0.969 | 0.561 | 0.377 |

Hop 28 takes the ion from the site of atom 30 in cell [0 0 0] to that of atom 25. At the highest image its neighbours are Sn at 2.95, Sn at 2.96, Sn at 3.05, Sn at 3.06, Sn at 3.38, O at 3.69 Å. The tries that converged had saddles at 0.553, 0.568 and 0.565 eV.

| Path (Å) | x | y | z | Energy (eV) |
| --- | --- | --- | --- | --- |
| 0.00 | 0.186 | 0.712 | 0.651 | 0.004 |
| 0.49 | 0.208 | 0.705 | 0.650 | 0.029 |
| 0.98 | 0.244 | 0.699 | 0.648 | 0.115 |
| 1.47 | 0.297 | 0.694 | 0.645 | 0.293 |
| 1.95 | 0.355 | 0.689 | 0.642 | 0.481 |
| 2.43 | 0.412 | 0.686 | 0.639 | 0.553 |
| 3.17 | 0.498 | 0.677 | 0.635 | 0.392 |
| 3.92 | 0.571 | 0.671 | 0.633 | 0.197 |
| 4.66 | 0.611 | 0.665 | 0.632 | 0.164 |

Hop 29 takes the ion from the site of atom 27 in cell [−1 −1 0] to that of atom 26. At the highest image its neighbours are Sn at 2.96, Pb at 3.04, Sn at 3.08, Sn at 3.09, Sn at 3.18, Sn at 3.37 Å. The tries that converged had saddles at 0.695, 0.697 and 0.696 eV.

| Path (Å) | x | y | z | Energy (eV) |
| --- | --- | --- | --- | --- |
| 0.00 | -0.072 | -0.027 | 0.567 | 0.378 |
| 0.51 | -0.047 | -0.006 | 0.556 | 0.396 |
| 1.02 | -0.016 | 0.018 | 0.543 | 0.450 |
| 1.53 | 0.013 | 0.043 | 0.526 | 0.523 |
| 2.03 | 0.035 | 0.077 | 0.507 | 0.632 |
| 2.53 | 0.047 | 0.118 | 0.488 | 0.695 |
| 3.11 | 0.064 | 0.169 | 0.467 | 0.630 |
| 3.71 | 0.092 | 0.210 | 0.449 | 0.554 |
| 4.31 | 0.123 | 0.230 | 0.436 | 0.544 |

Hop 30 takes the ion from the site of atom 36 in cell [0 −1 0] to that of atom 26. At the highest image its neighbours are Sn at 2.90, Pb at 2.99, Sn at 3.11, Sn at 3.19, Sn at 3.30, Sn at 3.50 Å. The tries that converged had saddles at 0.719, 0.731 and 0.729 eV.

| Path (Å) | x | y | z | Energy (eV) |
| --- | --- | --- | --- | --- |
| 0.00 | 0.376 | 0.006 | 0.567 | 0.376 |
| 0.52 | 0.354 | 0.020 | 0.557 | 0.408 |
| 1.04 | 0.322 | 0.038 | 0.543 | 0.505 |
| 1.57 | 0.282 | 0.054 | 0.527 | 0.592 |
| 2.11 | 0.255 | 0.078 | 0.507 | 0.658 |
| 2.66 | 0.237 | 0.119 | 0.485 | 0.719 |
| 3.21 | 0.224 | 0.167 | 0.465 | 0.621 |
| 3.76 | 0.201 | 0.208 | 0.445 | 0.466 |
| 4.32 | 0.175 | 0.229 | 0.432 | 0.413 |

Hop 31 takes the ion from the site of atom 38 in cell [0 0 0] to that of atom 30. At the highest image its neighbours are Sn at 2.97, Sn at 3.02, Sn at 3.06, Pb at 3.37, Pb at 3.38, Sn at 3.71 Å. The tries that converged had saddles at 0.635, 0.631 and 0.633 eV.

| Path (Å) | x | y | z | Energy (eV) |
| --- | --- | --- | --- | --- |
| 0.00 | 0.383 | 0.457 | 0.554 | 0.164 |
| 0.66 | 0.367 | 0.475 | 0.556 | 0.180 |
| 1.31 | 0.337 | 0.502 | 0.569 | 0.306 |
| 1.95 | 0.305 | 0.528 | 0.596 | 0.549 |
| 2.59 | 0.271 | 0.554 | 0.624 | 0.631 |
| 3.23 | 0.233 | 0.604 | 0.634 | 0.561 |
| 3.87 | 0.205 | 0.653 | 0.642 | 0.408 |
| 4.51 | 0.190 | 0.692 | 0.649 | 0.311 |
| 5.15 | 0.185 | 0.720 | 0.655 | 0.279 |

Hop 32 takes the ion from the site of atom 38 in cell [0 0 0] to that of atom 26. At the highest image its neighbours are Pb at 3.05, Pb at 3.08, Sn at 3.10, Sn at 3.19, Pb at 3.22, Sn at 3.30 Å. The tries that converged had saddles at 0.612, 0.609 and 0.610 eV.

| Path (Å) | x | y | z | Energy (eV) |
| --- | --- | --- | --- | --- |
| 0.00 | 0.369 | 0.443 | 0.548 | 0.376 |
| 0.56 | 0.351 | 0.427 | 0.537 | 0.412 |
| 1.12 | 0.332 | 0.400 | 0.523 | 0.533 |
| 1.69 | 0.311 | 0.363 | 0.507 | 0.609 |
| 2.31 | 0.286 | 0.332 | 0.486 | 0.557 |
| 2.92 | 0.255 | 0.308 | 0.468 | 0.468 |
| 3.53 | 0.214 | 0.284 | 0.452 | 0.369 |
| 4.12 | 0.181 | 0.262 | 0.442 | 0.294 |
| 4.71 | 0.158 | 0.245 | 0.435 | 0.279 |

Hop 33 takes the ion from the site of atom 40 in cell [0 0 0] to that of atom 36. At the highest image its neighbours are Sn at 2.88, Sn at 2.91, Sn at 3.14, Sn at 3.16, Sn at 3.21, Sn at 3.21 Å. The tries that converged had saddles at 0.741, 0.740 and 0.743 eV.

| Path (Å) | x | y | z | Energy (eV) |
| --- | --- | --- | --- | --- |
| 0.00 | 0.214 | 0.795 | 0.437 | 0.412 |
| 0.64 | 0.230 | 0.819 | 0.443 | 0.425 |
| 1.27 | 0.246 | 0.860 | 0.459 | 0.567 |
| 1.89 | 0.262 | 0.900 | 0.478 | 0.699 |
| 2.50 | 0.281 | 0.932 | 0.498 | 0.740 |
| 3.06 | 0.312 | 0.949 | 0.518 | 0.704 |
| 3.61 | 0.352 | 0.963 | 0.536 | 0.602 |
| 4.16 | 0.386 | 0.973 | 0.549 | 0.482 |
| 4.71 | 0.407 | 0.978 | 0.557 | 0.459 |

Hop 34 takes the ion from the site of atom 36 in cell [0 0 0] to that of atom 27. At the highest image its neighbours are Sn at 2.98, Sn at 3.03, Pb at 3.10, Sn at 3.11, Sn at 3.13, Sn at 3.17 Å. The tries that converged had saddles at 0.876, 0.885 and 0.880 eV.

| Path (Å) | x | y | z | Energy (eV) |
| --- | --- | --- | --- | --- |
| 0.00 | 0.449 | 0.977 | 0.559 | 0.542 |
| 0.67 | 0.488 | 0.977 | 0.557 | 0.561 |
| 1.33 | 0.555 | 0.979 | 0.550 | 0.760 |
| 1.98 | 0.632 | 0.979 | 0.541 | 0.876 |
| 2.47 | 0.690 | 0.974 | 0.540 | 0.842 |
| 2.96 | 0.748 | 0.967 | 0.543 | 0.755 |
| 3.46 | 0.800 | 0.957 | 0.552 | 0.590 |
| 3.98 | 0.841 | 0.953 | 0.558 | 0.433 |
| 4.50 | 0.865 | 0.955 | 0.559 | 0.411 |

Hop 35 takes the ion from the site of atom 28 in cell [−1 0 0] to that of atom 26. At the highest image its neighbours are Sn at 3.02, Pb at 3.09, Sn at 3.11, Sn at 3.12, Pb at 3.13, Pb at 3.21 Å. The tries that converged had saddles at 0.874, 0.872 and 0.872 eV.

| Path (Å) | x | y | z | Energy (eV) |
| --- | --- | --- | --- | --- |
| 0.00 | -0.295 | 0.279 | 0.432 | 0.379 |
| 0.60 | -0.268 | 0.279 | 0.437 | 0.410 |
| 1.19 | -0.222 | 0.274 | 0.445 | 0.566 |
| 1.78 | -0.158 | 0.268 | 0.456 | 0.789 |
| 2.37 | -0.087 | 0.259 | 0.463 | 0.872 |
| 2.96 | -0.016 | 0.252 | 0.459 | 0.796 |
| 3.56 | 0.052 | 0.249 | 0.451 | 0.644 |
| 4.16 | 0.092 | 0.253 | 0.443 | 0.572 |
| 4.78 | 0.117 | 0.248 | 0.439 | 0.572 |

Hop 36 takes the ion from the site of atom 40 in cell [1 0 0] to that of atom 27. At the highest image its neighbours are Sn at 2.90, Sn at 2.91, Sn at 3.07, Sn at 3.30, Sn at 3.34, Pb at 3.49 Å. The tries that converged had saddles at 0.774, 0.773 and 0.770 eV.

| Path (Å) | x | y | z | Energy (eV) |
| --- | --- | --- | --- | --- |
| 0.00 | 1.168 | 0.792 | 0.436 | 0.545 |
| 0.64 | 1.149 | 0.804 | 0.437 | 0.534 |
| 1.30 | 1.123 | 0.817 | 0.445 | 0.580 |
| 1.96 | 1.084 | 0.825 | 0.461 | 0.668 |
| 2.63 | 1.032 | 0.827 | 0.485 | 0.725 |
| 3.30 | 0.999 | 0.849 | 0.510 | 0.770 |
| 4.05 | 0.972 | 0.896 | 0.534 | 0.655 |
| 4.81 | 0.938 | 0.928 | 0.553 | 0.496 |
| 5.56 | 0.915 | 0.940 | 0.560 | 0.461 |

Hop 37 takes the ion from the site of atom 37 in cell [0 0 0] to that of atom 27. At the highest image its neighbours are Sn at 2.92, Sn at 2.94, Sn at 3.12, Sn at 3.20, Sn at 3.21, Pb at 3.24 Å. The tries that converged had saddles at 0.802, 0.797 and 0.802 eV.

| Path (Å) | x | y | z | Energy (eV) |
| --- | --- | --- | --- | --- |
| 0.00 | 0.662 | 0.775 | 0.420 | 0.545 |
| 0.53 | 0.690 | 0.781 | 0.430 | 0.560 |
| 1.05 | 0.723 | 0.794 | 0.445 | 0.648 |
| 1.56 | 0.751 | 0.805 | 0.464 | 0.748 |
| 2.07 | 0.780 | 0.816 | 0.484 | 0.797 |
| 2.68 | 0.807 | 0.842 | 0.511 | 0.729 |
| 3.29 | 0.823 | 0.877 | 0.533 | 0.571 |
| 3.88 | 0.841 | 0.910 | 0.551 | 0.415 |
| 4.47 | 0.866 | 0.932 | 0.564 | 0.375 |

Hop 38 takes the ion from the site of atom 39 in cell [−1 0 0] to that of atom 26. At the highest image its neighbours are Pb at 2.99, Pb at 3.05, Sn at 3.07, Sn at 3.08, Pb at 3.26, Pb at 3.45 Å. The tries that converged had saddles at 0.846, 0.837 and 0.844 eV.

| Path (Å) | x | y | z | Energy (eV) |
| --- | --- | --- | --- | --- |
| 0.00 | -0.057 | 0.491 | 0.558 | 0.380 |
| 0.60 | -0.046 | 0.478 | 0.547 | 0.401 |
| 1.20 | -0.032 | 0.457 | 0.532 | 0.484 |
| 1.81 | -0.007 | 0.424 | 0.512 | 0.693 |
| 2.41 | 0.024 | 0.386 | 0.493 | 0.837 |
| 3.06 | 0.057 | 0.337 | 0.473 | 0.690 |
| 3.72 | 0.091 | 0.298 | 0.458 | 0.512 |
| 4.38 | 0.114 | 0.278 | 0.446 | 0.449 |
| 5.04 | 0.129 | 0.260 | 0.438 | 0.444 |

Hop 39 takes the ion from the site of atom 28 in cell [0 1 0] to that of atom 27. At the highest image its neighbours are Sn at 2.90, Pb at 3.01, Sn at 3.04, Sn at 3.09, Sn at 3.14, Pb at 3.68 Å.

| Path (Å) | x | y | z | Energy (eV) |
| --- | --- | --- | --- | --- |
| 0.00 | 0.696 | 1.274 | 0.427 | 0.545 |
| 0.62 | 0.715 | 1.250 | 0.441 | 0.582 |
| 1.23 | 0.744 | 1.211 | 0.456 | 0.737 |
| 1.84 | 0.770 | 1.158 | 0.476 | 0.954 |
| 2.44 | 0.793 | 1.102 | 0.497 | 1.049 |
| 2.97 | 0.815 | 1.055 | 0.517 | 0.956 |
| 3.51 | 0.841 | 1.013 | 0.537 | 0.729 |
| 4.04 | 0.862 | 0.984 | 0.553 | 0.596 |
| 4.58 | 0.873 | 0.965 | 0.562 | 0.574 |

Hop 40 takes the ion from the site of atom 35 in cell [0 0 0] to that of atom 34. At the highest image its neighbours are O at 1.91, O at 2.25, C at 2.91, O at 3.19, Pb at 3.44, Sn at 3.63 Å.

| Path (Å) | x | y | z | Energy (eV) |
| --- | --- | --- | --- | --- |
| 0.00 | 0.253 | 0.867 | 0.142 | 0.686 |
| 0.73 | 0.280 | 0.865 | 0.141 | 0.734 |
| 1.45 | 0.339 | 0.844 | 0.148 | 1.127 |
| 2.16 | 0.417 | 0.832 | 0.162 | 1.469 |
| 2.85 | 0.479 | 0.849 | 0.170 | 1.663 |
| 3.54 | 0.545 | 0.869 | 0.165 | 1.710 |
| 4.27 | 0.609 | 0.904 | 0.137 | 1.629 |
| 4.99 | 0.640 | 0.933 | 0.105 | 1.431 |
| 5.72 | 0.654 | 0.950 | 0.092 | 1.290 |

Hop 41 takes the ion from the site of atom 36 in cell [0 −1 0] to that of atom 28. At the highest image its neighbours are Sn at 2.91, Pb at 3.08, Sn at 3.10, Sn at 3.19, Pb at 3.21, Sn at 3.27 Å. The tries that converged had saddles at 0.779, 0.781 and 0.785 eV.

| Path (Å) | x | y | z | Energy (eV) |
| --- | --- | --- | --- | --- |
| 0.00 | 0.444 | -0.002 | 0.562 | 0.571 |
| 0.53 | 0.461 | 0.013 | 0.555 | 0.578 |
| 1.06 | 0.484 | 0.038 | 0.542 | 0.633 |
| 1.59 | 0.506 | 0.078 | 0.526 | 0.726 |
| 2.10 | 0.521 | 0.125 | 0.510 | 0.779 |
| 2.80 | 0.552 | 0.182 | 0.483 | 0.700 |
| 3.50 | 0.598 | 0.226 | 0.457 | 0.574 |
| 4.20 | 0.641 | 0.259 | 0.440 | 0.442 |
| 4.91 | 0.666 | 0.276 | 0.429 | 0.414 |

Hop 42 takes the ion from the site of atom 31 in cell [0 0 0] to that of atom 24. At the highest image its neighbours are O at 1.99, Sn at 3.11, O at 3.36, O at 3.36, O at 3.46, Pb at 3.57 Å.

| Path (Å) | x | y | z | Energy (eV) |
| --- | --- | --- | --- | --- |
| 0.00 | 0.438 | 0.143 | 0.298 | 0.443 |
| 0.49 | 0.457 | 0.160 | 0.286 | 0.481 |
| 0.99 | 0.484 | 0.182 | 0.269 | 0.603 |
| 1.49 | 0.524 | 0.207 | 0.245 | 0.818 |
| 2.00 | 0.564 | 0.239 | 0.221 | 0.928 |
| 2.63 | 0.597 | 0.288 | 0.191 | 0.737 |
| 3.27 | 0.613 | 0.320 | 0.157 | 0.386 |
| 3.92 | 0.624 | 0.325 | 0.140 | 0.188 |
| 4.57 | 0.632 | 0.333 | 0.136 | 0.138 |

Hop 43 takes the ion from the site of atom 38 in cell [0 0 0] to that of atom 37. At the highest image its neighbours are Sn at 2.81, Pb at 3.07, Sn at 3.08, Sn at 3.16, Pb at 3.20, Sn at 3.28 Å. The tries that converged had saddles at 0.724, 0.723 and 0.720 eV.

| Path (Å) | x | y | z | Energy (eV) |
| --- | --- | --- | --- | --- |
| 0.00 | 0.401 | 0.459 | 0.547 | 0.377 |
| 0.76 | 0.424 | 0.485 | 0.534 | 0.440 |
| 1.52 | 0.480 | 0.524 | 0.513 | 0.660 |
| 2.28 | 0.541 | 0.571 | 0.485 | 0.720 |
| 2.84 | 0.564 | 0.615 | 0.466 | 0.704 |
| 3.40 | 0.579 | 0.668 | 0.448 | 0.589 |
| 3.98 | 0.596 | 0.715 | 0.433 | 0.403 |
| 4.55 | 0.610 | 0.744 | 0.420 | 0.308 |
| 5.12 | 0.624 | 0.761 | 0.409 | 0.279 |

Hop 44 takes the ion from the site of atom 31 in cell [0 0 0] to that of atom 29. At the highest image its neighbours are Sn at 2.95, Sn at 2.96, Sn at 3.04, Sn at 3.08, Sn at 3.66, Sn at 4.10 Å. The tries that converged had saddles at 0.645, 0.664 and 0.661 eV.

| Path (Å) | x | y | z | Energy (eV) |
| --- | --- | --- | --- | --- |
| 0.00 | 0.450 | 0.074 | 0.345 | 0.188 |
| 0.65 | 0.479 | 0.074 | 0.347 | 0.207 |
| 1.30 | 0.523 | 0.070 | 0.354 | 0.315 |
| 1.95 | 0.590 | 0.061 | 0.360 | 0.516 |
| 2.59 | 0.665 | 0.052 | 0.363 | 0.645 |
| 3.26 | 0.746 | 0.048 | 0.362 | 0.500 |
| 3.93 | 0.825 | 0.047 | 0.357 | 0.248 |
| 4.61 | 0.876 | 0.047 | 0.350 | 0.147 |
| 5.28 | 0.909 | 0.037 | 0.345 | 0.136 |

Hop 45 takes the ion from the site of atom 39 in cell [0 0 0] to that of atom 37. At the highest image its neighbours are Sn at 2.86, Pb at 2.98, Sn at 3.10, Sn at 3.10, Sn at 3.17, Sn at 3.20 Å. The tries that converged had saddles at 0.811, 0.810 and 0.810 eV.

| Path (Å) | x | y | z | Energy (eV) |
| --- | --- | --- | --- | --- |
| 0.00 | 0.929 | 0.509 | 0.563 | 0.377 |
| 0.73 | 0.906 | 0.532 | 0.554 | 0.435 |
| 1.45 | 0.874 | 0.583 | 0.534 | 0.670 |
| 2.17 | 0.851 | 0.648 | 0.511 | 0.800 |
| 2.88 | 0.822 | 0.689 | 0.487 | 0.810 |
| 3.55 | 0.781 | 0.720 | 0.463 | 0.789 |
| 4.22 | 0.729 | 0.738 | 0.442 | 0.639 |
| 4.88 | 0.691 | 0.748 | 0.426 | 0.483 |
| 5.54 | 0.664 | 0.759 | 0.416 | 0.443 |

Hop 47 takes the ion from the site of atom 39 in cell [0 0 0] to that of atom 28. At the highest image its neighbours are Pb at 3.01, Pb at 3.06, Sn at 3.10, Sn at 3.19, Pb at 3.25, Sn at 3.29 Å. The tries that converged had saddles at 0.754, 0.751 and 0.752 eV.

| Path (Å) | x | y | z | Energy (eV) |
| --- | --- | --- | --- | --- |
| 0.00 | 0.911 | 0.486 | 0.564 | 0.571 |
| 0.70 | 0.878 | 0.463 | 0.553 | 0.589 |
| 1.41 | 0.837 | 0.439 | 0.535 | 0.649 |
| 2.11 | 0.795 | 0.419 | 0.511 | 0.701 |
| 2.83 | 0.763 | 0.393 | 0.484 | 0.751 |
| 3.37 | 0.752 | 0.357 | 0.465 | 0.686 |
| 3.91 | 0.733 | 0.325 | 0.448 | 0.536 |
| 4.46 | 0.714 | 0.308 | 0.434 | 0.456 |
| 5.01 | 0.700 | 0.298 | 0.425 | 0.443 |

Hop 48 takes the ion from the site of atom 32 in cell [0 0 0] to that of atom 30. At the highest image its neighbours are O at 2.04, Sn at 3.04, O at 3.11, O at 3.50, O at 3.59, Sn at 3.70 Å. The tries that converged had saddles at 0.875, 0.874 and 0.876 eV.

| Path (Å) | x | y | z | Energy (eV) |
| --- | --- | --- | --- | --- |
| 0.00 | 0.017 | 0.434 | 0.861 | 0.164 |
| 0.50 | 0.015 | 0.442 | 0.853 | 0.182 |
| 1.00 | 0.006 | 0.454 | 0.831 | 0.353 |
| 1.48 | 0.003 | 0.470 | 0.802 | 0.542 |
| 1.94 | 0.024 | 0.503 | 0.777 | 0.782 |
| 2.40 | 0.046 | 0.540 | 0.758 | 0.874 |
| 2.90 | 0.054 | 0.587 | 0.737 | 0.787 |
| 3.40 | 0.058 | 0.634 | 0.718 | 0.670 |
| 3.91 | 0.064 | 0.662 | 0.708 | 0.659 |

Hop 49 takes the ion from the site of atom 34 in cell [0 −1 0] to that of atom 24. At the highest image its neighbours are O at 2.13, O at 2.19, O at 2.42, O at 2.68, C at 3.00, O at 3.27 Å.

| Path (Å) | x | y | z | Energy (eV) |
| --- | --- | --- | --- | --- |
| 0.00 | 0.686 | -0.017 | 0.074 | 0.443 |
| 0.83 | 0.669 | 0.014 | 0.067 | 0.515 |
| 1.65 | 0.632 | 0.067 | 0.068 | 0.725 |
| 2.47 | 0.582 | 0.110 | 0.083 | 0.954 |
| 3.29 | 0.542 | 0.146 | 0.094 | 1.047 |
| 4.18 | 0.559 | 0.164 | 0.105 | 0.982 |
| 5.06 | 0.571 | 0.216 | 0.111 | 1.017 |
| 5.94 | 0.614 | 0.287 | 0.109 | 0.755 |
| 6.81 | 0.628 | 0.312 | 0.118 | 0.686 |

Hop 50 takes the ion from the site of atom 24 in cell [−1 0 0] to that of atom 23. At the highest image its neighbours are O at 2.74, Sn at 3.03, Sn at 3.04, Sn at 3.12, O at 3.25, Pb at 3.33 Å.

| Path (Å) | x | y | z | Energy (eV) |
| --- | --- | --- | --- | --- |
| 0.00 | -0.335 | 0.341 | 0.134 | 1.009 |
| 0.97 | -0.324 | 0.336 | 0.137 | 1.102 |
| 1.94 | -0.308 | 0.340 | 0.181 | 1.669 |
| 2.92 | -0.243 | 0.298 | 0.220 | 2.197 |
| 3.95 | -0.158 | 0.285 | 0.239 | 2.099 |
| 5.00 | -0.079 | 0.282 | 0.226 | 2.153 |
| 6.05 | 0.033 | 0.312 | 0.205 | 1.876 |
| 7.08 | 0.098 | 0.355 | 0.171 | 0.635 |
| 8.11 | 0.110 | 0.378 | 0.150 | 0.442 |

A hop's forward barrier is its saddle less its start, and its backward one the saddle less its end. The last column is the furthest that any other atom ends from where it began, which is large when the hop rearranges its surroundings.

| Hop | Length (Å) | Start (eV) | Saddle (eV) | End (eV) | Forward (eV) | Back (eV) | Steps | Others move (Å) |
| --- | --- | --- | --- | --- | --- | --- | --- | --- |
| 1 | 2.98 | 0.003 | 0.512 | 0.374 | 0.510 | 0.138 | 93 | 0.48 |
| 2 | 3.00 | 0.002 | 0.459 | 0.444 | 0.457 | 0.015 | 81 | 0.55 |
| 3 | 3.00 | 0.163 | 0.756 | 0.462 | 0.593 | 0.294 | 72 | 0.24 |
| 4 | 3.01 | 0.003 | 0.296 | 0.279 | 0.294 | 0.017 | 85 | 0.67 |
| 5 | 3.02 | 0.546 | 0.830 | 0.187 | 0.284 | 0.643 | 90 | 0.19 |
| 6 | 3.03 | 0.136 | 0.672 | 0.413 | 0.536 | 0.259 | 73 | 0.22 |
| 7 | 3.05 | 0.545 | 0.696 | 0.166 | 0.150 | 0.529 | 103 | 0.32 |
| 8 | 3.05 | 0.166 | 0.711 | 0.412 | 0.546 | 0.299 | 115 | 0.35 |
| 9 | 3.05 | 0.379 | 0.502 | 0.138 | 0.123 | 0.364 | 114 | 0.52 |
| 10 | 3.07 | did not converge |  |  |  |  |  |  |
| 11 | 3.08 | 0.188 | 0.625 | 0.461 | 0.437 | 0.163 | 80 | 0.31 |
| 12 | 3.10 | 0.190 | 0.605 | 0.375 | 0.415 | 0.230 | 114 | 0.39 |
| 13 | 3.10 | 0.573 | 0.659 | 0.137 | 0.086 | 0.522 | 87 | 0.33 |
| 14 | 3.12 | 0.375 | 0.623 | 0.189 | 0.248 | 0.433 | 115 | 0.44 |
| 15 | 3.16 | 0.003 | ends merged | 0.007 |  |  |  | 0.11 |
| 16 | 3.17 | 0.166 | 0.657 | 0.444 | 0.492 | 0.213 | 63 | 0.31 |
| 17 | 3.17 | 0.003 | 0.589 | 0.413 | 0.586 | 0.176 | 167 | 0.53 |
| 18 | 3.26 | 0.444 | 0.628 | 0.461 | 0.183 | 0.167 | 207 | 0.31 |
| 19 | 3.28 | 0.002 | 0.623 | 0.546 | 0.621 | 0.077 | 86 | 0.48 |
| 20 | 3.28 | 1.252 | 2.058 | 0.008 | 0.806 | 2.050 | 125 | 2.97 |
| 21 | 3.29 | 0.278 | 0.750 | 0.462 | 0.472 | 0.287 | 86 | 0.46 |
| 22 | 3.29 | 0.572 | 0.691 | 0.280 | 0.120 | 0.412 | 98 | 0.64 |
| 23 | 3.30 | 0.374 | 0.774 | 0.464 | 0.400 | 0.310 | 89 | 0.31 |
| 24 | 3.32 | 0.133 | 0.722 | 0.462 | 0.589 | 0.260 | 113 | 0.27 |
| 25 | 3.32 | 0.280 | 0.676 | 0.442 | 0.397 | 0.234 | 121 | 0.43 |
| 26 | 3.33 | 0.572 | 0.763 | 0.189 | 0.191 | 0.574 | 153 | 0.42 |
| 27 | 3.36 | 0.412 | 0.873 | 0.377 | 0.461 | 0.496 | 90 | 0.33 |
| 28 | 3.37 | 0.004 | 0.553 | 0.164 | 0.549 | 0.389 | 116 | 0.52 |
| 29 | 3.38 | 0.378 | 0.695 | 0.544 | 0.317 | 0.151 | 103 | 0.44 |
| 30 | 3.38 | 0.376 | 0.719 | 0.413 | 0.342 | 0.306 | 116 | 0.65 |
| 31 | 3.40 | 0.164 | 0.631 | 0.279 | 0.466 | 0.352 | 137 | 0.46 |
| 32 | 3.40 | 0.376 | 0.609 | 0.279 | 0.233 | 0.330 | 78 | 0.54 |
| 33 | 3.40 | 0.412 | 0.740 | 0.459 | 0.327 | 0.281 | 109 | 0.28 |
| 34 | 3.41 | 0.542 | 0.876 | 0.411 | 0.334 | 0.464 | 77 | 0.26 |
| 35 | 3.41 | 0.379 | 0.872 | 0.572 | 0.493 | 0.300 | 88 | 0.42 |
| 36 | 3.43 | 0.545 | 0.770 | 0.461 | 0.224 | 0.309 | 232 | 0.25 |
| 37 | 3.46 | 0.545 | 0.797 | 0.375 | 0.252 | 0.422 | 104 | 0.32 |
| 38 | 3.50 | 0.380 | 0.837 | 0.444 | 0.457 | 0.394 | 112 | 0.42 |
| 39 | 3.51 | 0.545 | 1.049 | 0.574 | 0.504 | 0.475 | 77 | 0.32 |
| 40 | 3.51 | 0.686 | 1.710 | 1.290 | 1.024 | 0.421 | 151 | 0.86 |
| 41 | 3.52 | 0.571 | 0.779 | 0.414 | 0.208 | 0.365 | 99 | 0.28 |
| 42 | 3.54 | 0.443 | 0.928 | 0.138 | 0.485 | 0.790 | 95 | 0.67 |
| 43 | 3.56 | 0.377 | 0.720 | 0.279 | 0.343 | 0.441 | 93 | 0.51 |
| 44 | 3.58 | 0.188 | 0.645 | 0.136 | 0.457 | 0.509 | 117 | 0.35 |
| 45 | 3.59 | 0.377 | 0.810 | 0.443 | 0.433 | 0.367 | 172 | 0.32 |
| 46 | 3.61 | did not converge |  |  |  |  |  |  |
| 47 | 3.62 | 0.571 | 0.751 | 0.443 | 0.179 | 0.307 | 111 | 0.36 |
| 48 | 3.62 | 0.164 | 0.874 | 0.659 | 0.710 | 0.215 | 113 | 0.49 |
| 49 | 3.63 | 0.443 | 1.047 | 0.686 | 0.604 | 0.360 | 200 | 0.75 |
| 50 | 3.69 | 1.009 | 2.197 | 0.442 | 1.188 | 1.755 | 182 | 0.89 |
| 51 | 3.71 | did not converge |  |  |  |  |  |  |

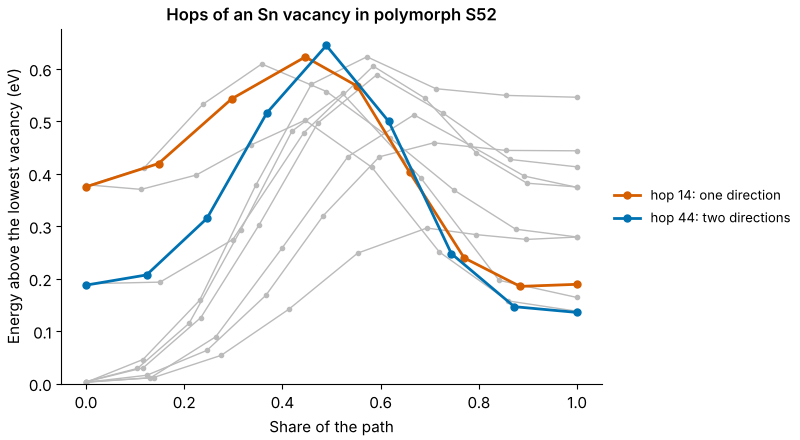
The energy along the ten lowest hops of an Sn vacancy in polymorph S52, and 1 more that opens a way across, with a point for each image of the band. Those whose ends merged are left out. The coloured ones are those that first open a way across the crystal.

The ends also give a vacancy's energy on each kind of site. Where the lowest and highest differ, the vacancy can relax in more than one way.

| Atoms | Lowest end (eV) | Highest end (eV) |
| --- | --- | --- |
| 25 | 0.002 | 0.004 |
| 33 | 0.007 | 0.008 |
| 31 | 0.133 | 0.138 |
| 30 | 0.163 | 0.166 |
| 29 | 0.187 | 0.190 |
| 38 | 0.278 | 0.280 |
| 37 | 0.374 | 0.377 |
| 26 | 0.375 | 0.380 |
| 36 | 0.411 | 0.414 |
| 39 | 0.442 | 0.444 |
| 24 | 0.442 | 0.443 |
| 40 | 0.459 | 0.464 |
| 27 | 0.542 | 0.546 |
| 28 | 0.571 | 0.574 |
| 32 | 0.659 | 0.659 |
| 34 | 0.686 | 0.686 |
| 23 | 1.009 | 1.009 |
| 21 | 1.252 | 1.252 |
| 35 | 1.290 | 1.290 |

An easy hop may only rattle a vacancy between two sites. So the hops and their copies under the symmetry were added in order of their saddles, until they joined a site to its own image in another cell. That saddle, measured from the lowest vacancy, is the barrier to crossing the crystal.

| Crosses | Barrier (eV) | Set by hop |
| --- | --- | --- |
| along [1 1 0] | 0.623 | 14 |
| within the (0 0 1) planes | 0.645 | 44 |

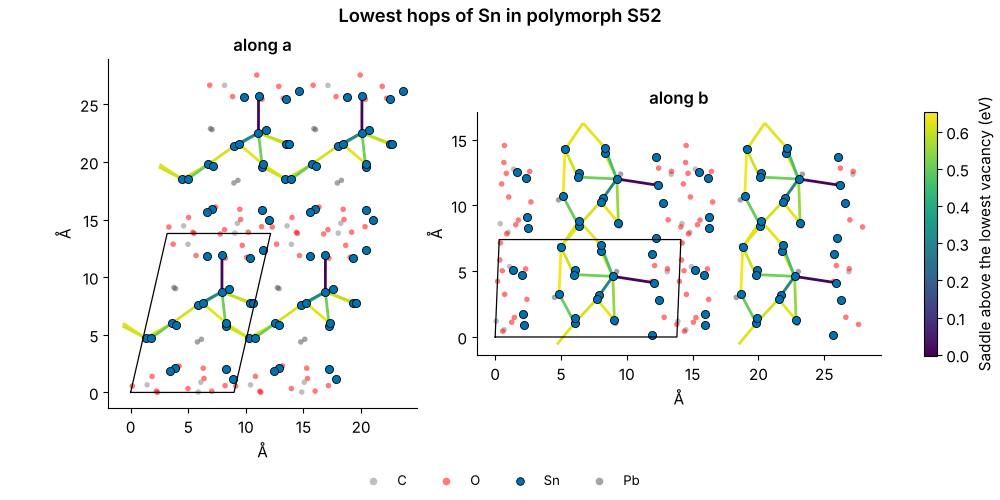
The Sn sites of polymorph S52 (outlined) and the hops between them whose saddles lie at most 0.64 eV above the lowest vacancy, drawn as straight lines and coloured by that height. They cross the crystal within the (0 0 1) planes. The black outline is the smallest cell (a, b, c = 7.41, 8.98, 14.17 Å; α, β, γ = 77°, 87°, 89°), whose axes needn't be the conventional cell's. Hops that overlap in projection may lie at different depths. Some lines join two sites that share one split vacancy.

A vacancy's strain and charge reach its images, so the limiting hops were found again in 3×2×2 cells (528 sites, 17.5 Å wide). The largest of the changes in a hop's forward barrier, its backward barrier and its saddle's height above the band's lowest point is taken as the error, or 0.01 eV if it's less.

| Hop | The band's energies in the larger box (eV) | Forward and back there (eV) | In the first box (eV) |
| --- | --- | --- | --- |
| 14 | 0.000, 0.017, 0.086, 0.174, 0.226, 0.132, -0.083, -0.205, -0.218 | 0.226, 0.444 | 0.248, 0.433 |
| 44 | 0.000, 0.045, 0.183, 0.411, 0.526, 0.395, 0.113, -0.044, -0.070 | 0.526, 0.596 | 0.457, 0.509 |

An Sn vacancy crosses the crystal along [1 1 0] over 0.62 ± 0.02 eV and within the (0 0 1) planes over 0.64 ± 0.09 eV. The error is the change in the limiting hop's own barrier in a larger box,
  though a way in more directions may need an earlier row's hop too, and share its error. It leaves out any change in that hop's height above the lowest vacancy, and the potential's own error. The barrier in the third direction isn't known, as the bands that would join the sites that way did not converge. Of the 51 bands, 3 did not converge and are left out, so an easier way may exist.

With no vacancies put in, no diffusion of Sn through the framework was resolved in 40 ps at up to 550 K.

### Hops of a Pb vacancy

Taking out one Pb ion leaves a cell of charge -2, by the nominal charges, and that was given to the potential. The box was 2×2×1 cells, with 176 sites and a width of 13.8 Å. All energies are differences at one charge. In P1 the cell's 4 Pb sites are of 4 kinds, with 8 distinct hops of up to 6.5 Å. All were calculated. A longer hop, or a way through another element's sites, can be easier, so the barriers below are upper bounds in that respect.

For each hop both ends were relaxed, and a band of seven images between them was relaxed with its highest image climbing to the saddle, until no nudged force was over 0.03 eV/Å. Each band follows, with the moving ion's fractional coordinates. Energies are measured from the lowest point of all the bands, which is the vacancy's lowest form and can lie between two sites. A band can settle on a ridge or fail to converge, so those that failed, and those within 0.25 eV of the highest crossing, were tried twice more from other starts. The lowest is kept.

Hop 1 takes the ion from the site of atom 43 in cell [1 0 0] to that of atom 41. At the highest image its neighbours are Sn at 3.03, Sn at 3.08, Sn at 3.15, Sn at 3.24, O at 3.72, Sn at 3.77 Å. The tries that converged had saddles at 0.377, 0.365 and 0.374 eV.

| Path (Å) | x | y | z | Energy (eV) |
| --- | --- | --- | --- | --- |
| 0.00 | 1.123 | 0.190 | 0.657 | 0.008 |
| 0.54 | 1.087 | 0.193 | 0.655 | 0.027 |
| 1.08 | 1.039 | 0.194 | 0.650 | 0.122 |
| 1.62 | 0.976 | 0.198 | 0.645 | 0.281 |
| 2.15 | 0.911 | 0.203 | 0.642 | 0.365 |
| 2.73 | 0.841 | 0.208 | 0.642 | 0.271 |
| 3.30 | 0.773 | 0.212 | 0.643 | 0.093 |
| 3.88 | 0.722 | 0.210 | 0.647 | 0.015 |
| 4.47 | 0.687 | 0.206 | 0.651 | 0.006 |

Hop 2 takes the ion from the site of atom 44 in cell [1 0 0] to that of atom 42. At the highest image its neighbours are Sn at 3.05, Sn at 3.07, Sn at 3.09, Sn at 3.16, O at 3.38, Sn at 3.44 Å. The tries that converged had saddles at 0.377, 0.379 and 0.374 eV.

| Path (Å) | x | y | z | Energy (eV) |
| --- | --- | --- | --- | --- |
| 0.00 | 1.397 | 0.529 | 0.324 | 0.022 |
| 0.63 | 1.369 | 0.527 | 0.332 | 0.040 |
| 1.26 | 1.322 | 0.530 | 0.343 | 0.128 |
| 1.88 | 1.253 | 0.539 | 0.348 | 0.290 |
| 2.49 | 1.181 | 0.545 | 0.351 | 0.374 |
| 3.11 | 1.107 | 0.551 | 0.352 | 0.287 |
| 3.75 | 1.033 | 0.555 | 0.351 | 0.112 |
| 4.38 | 0.975 | 0.558 | 0.345 | 0.021 |
| 5.02 | 0.939 | 0.561 | 0.340 | 0.000 |

Hop 3 takes the ion from the site of atom 43 in cell [0 0 0] to that of atom 41. At the highest image its neighbours are Sn at 2.99, Sn at 3.05, Sn at 3.16, Sn at 3.24, Sn at 3.74, Sn at 3.94 Å. The tries that converged had saddles at 0.574, 0.579 and 0.575 eV.

| Path (Å) | x | y | z | Energy (eV) |
| --- | --- | --- | --- | --- |
| 0.00 | 0.144 | 0.185 | 0.660 | 0.011 |
| 0.86 | 0.166 | 0.191 | 0.662 | 0.041 |
| 1.73 | 0.212 | 0.205 | 0.662 | 0.173 |
| 2.59 | 0.295 | 0.221 | 0.659 | 0.418 |
| 3.45 | 0.399 | 0.221 | 0.654 | 0.574 |
| 4.32 | 0.504 | 0.216 | 0.653 | 0.411 |
| 5.18 | 0.597 | 0.211 | 0.654 | 0.133 |
| 6.06 | 0.642 | 0.205 | 0.654 | 0.022 |
| 6.92 | 0.665 | 0.204 | 0.652 | 0.007 |

Hop 4 takes the ion from the site of atom 44 in cell [0 0 0] to that of atom 42. At the highest image its neighbours are O at 2.80, Sn at 3.01, Sn at 3.04, Sn at 3.18, Sn at 3.19, Sn at 3.65 Å. The tries that converged had saddles at 0.689, 0.689 and 0.689 eV.

| Path (Å) | x | y | z | Energy (eV) |
| --- | --- | --- | --- | --- |
| 0.00 | 0.412 | 0.534 | 0.320 | 0.016 |
| 0.94 | 0.426 | 0.538 | 0.322 | 0.042 |
| 1.88 | 0.468 | 0.543 | 0.328 | 0.161 |
| 2.82 | 0.564 | 0.537 | 0.335 | 0.441 |
| 3.75 | 0.673 | 0.526 | 0.339 | 0.689 |
| 4.70 | 0.784 | 0.530 | 0.337 | 0.443 |
| 5.66 | 0.869 | 0.549 | 0.334 | 0.206 |
| 6.62 | 0.908 | 0.559 | 0.333 | 0.053 |
| 7.56 | 0.932 | 0.564 | 0.335 | 0.000 |

Hop 5 takes the ion from the site of atom 42 in cell [0 0 0] to that of atom 41. At the highest image its neighbours are Sn at 2.95, Sn at 2.97, Sn at 3.14, Sn at 3.15, Sn at 3.24, Pb at 3.46 Å.

| Path (Å) | x | y | z | Energy (eV) |
| --- | --- | --- | --- | --- |
| 0.00 | 0.930 | 0.562 | 0.334 | 0.010 |
| 1.11 | 0.925 | 0.537 | 0.368 | 0.212 |
| 2.22 | 0.896 | 0.505 | 0.416 | 0.680 |
| 3.33 | 0.838 | 0.455 | 0.464 | 1.068 |
| 4.45 | 0.793 | 0.385 | 0.511 | 1.201 |
| 5.50 | 0.758 | 0.312 | 0.561 | 1.030 |
| 6.56 | 0.719 | 0.259 | 0.604 | 0.532 |
| 7.63 | 0.683 | 0.225 | 0.638 | 0.134 |
| 8.70 | 0.665 | 0.204 | 0.654 | 0.017 |

Hop 6 takes the ion from the site of atom 43 in cell [1 0 0] to that of atom 42. At the highest image its neighbours are Sn at 2.96, Sn at 2.96, Sn at 3.08, Sn at 3.17, Pb at 3.50, Pb at 3.51 Å.

| Path (Å) | x | y | z | Energy (eV) |
| --- | --- | --- | --- | --- |
| 0.00 | 1.130 | 0.194 | 0.658 | 0.017 |
| 1.14 | 1.120 | 0.184 | 0.639 | 0.208 |
| 2.28 | 1.094 | 0.214 | 0.600 | 0.784 |
| 3.42 | 1.069 | 0.262 | 0.549 | 1.230 |
| 4.56 | 1.040 | 0.339 | 0.493 | 1.397 |
| 5.70 | 1.014 | 0.423 | 0.441 | 1.179 |
| 6.85 | 0.992 | 0.484 | 0.398 | 0.700 |
| 8.00 | 0.967 | 0.526 | 0.364 | 0.201 |
| 9.14 | 0.940 | 0.562 | 0.338 | 0.007 |

Hop 7 takes the ion from the site of atom 44 in cell [0 0 0] to that of atom 41. At the highest image its neighbours are Sn at 3.02, Sn at 3.03, Sn at 3.17, Sn at 3.17, Sn at 3.29, Sn at 3.71 Å.

| Path (Å) | x | y | z | Energy (eV) |
| --- | --- | --- | --- | --- |
| 0.00 | 0.408 | 0.530 | 0.320 | 0.009 |
| 1.38 | 0.416 | 0.506 | 0.370 | 0.360 |
| 2.76 | 0.439 | 0.480 | 0.432 | 0.840 |
| 4.13 | 0.509 | 0.425 | 0.484 | 1.090 |
| 5.50 | 0.573 | 0.332 | 0.532 | 1.223 |
| 6.50 | 0.616 | 0.283 | 0.577 | 1.009 |
| 7.50 | 0.645 | 0.248 | 0.614 | 0.541 |
| 8.52 | 0.656 | 0.228 | 0.638 | 0.148 |
| 9.54 | 0.664 | 0.213 | 0.650 | 0.000 |

Hop 8 takes the ion from the site of atom 44 in cell [0 0 0] to that of atom 43. At the highest image its neighbours are Sn at 2.97, Sn at 2.98, Sn at 3.09, Sn at 3.13, Sn at 3.29, Pb at 3.50 Å.

| Path (Å) | x | y | z | Energy (eV) |
| --- | --- | --- | --- | --- |
| 0.00 | 0.406 | 0.532 | 0.322 | 0.008 |
| 1.21 | 0.371 | 0.499 | 0.355 | 0.186 |
| 2.43 | 0.333 | 0.461 | 0.394 | 0.734 |
| 3.66 | 0.293 | 0.403 | 0.443 | 1.260 |
| 4.89 | 0.244 | 0.326 | 0.499 | 1.436 |
| 5.93 | 0.192 | 0.274 | 0.545 | 1.258 |
| 6.98 | 0.162 | 0.234 | 0.592 | 0.771 |
| 8.03 | 0.154 | 0.213 | 0.631 | 0.235 |
| 9.09 | 0.150 | 0.198 | 0.656 | 0.001 |

A hop's forward barrier is its saddle less its start, and its backward one the saddle less its end. The last column is the furthest that any other atom ends from where it began, which is large when the hop rearranges its surroundings.

| Hop | Length (Å) | Start (eV) | Saddle (eV) | End (eV) | Forward (eV) | Back (eV) | Steps | Others move (Å) |
| --- | --- | --- | --- | --- | --- | --- | --- | --- |
| 1 | 3.47 | 0.008 | 0.365 | 0.006 | 0.357 | 0.359 | 97 | 0.25 |
| 2 | 3.50 | 0.022 | 0.374 | 0.000 | 0.352 | 0.374 | 84 | 0.56 |
| 3 | 3.95 | 0.011 | 0.574 | 0.007 | 0.563 | 0.567 | 191 | 0.25 |
| 4 | 3.95 | 0.016 | 0.689 | 0.000 | 0.673 | 0.689 | 250 | 0.52 |
| 5 | 5.27 | 0.010 | 1.201 | 0.017 | 1.191 | 1.184 | 205 | 0.37 |
| 6 | 5.33 | 0.017 | 1.397 | 0.007 | 1.380 | 1.390 | 247 | 0.44 |
| 7 | 5.43 | 0.009 | 1.223 | 0.000 | 1.215 | 1.223 | 228 | 0.57 |
| 8 | 5.45 | 0.008 | 1.436 | 0.001 | 1.428 | 1.435 | 173 | 0.55 |

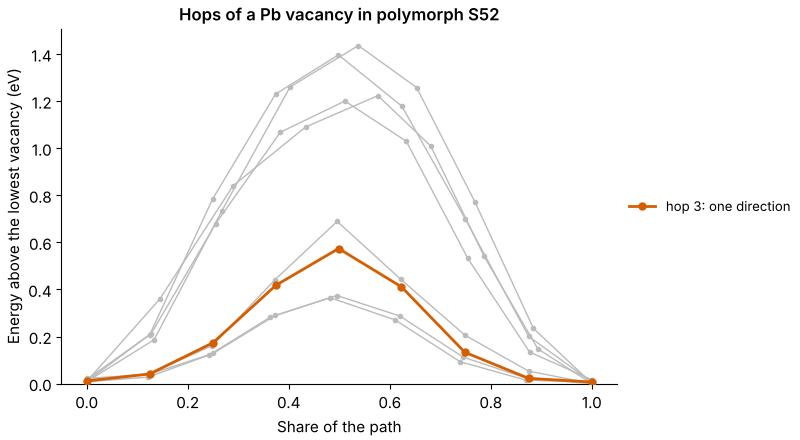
The energy along 8 hops of a Pb vacancy in polymorph S52, with a point for each image of the band. The coloured ones are those that first open a way across the crystal.

The ends also give a vacancy's energy on each kind of site. Where the lowest and highest differ, the vacancy can relax in more than one way.

| Atoms | Lowest end (eV) | Highest end (eV) |
| --- | --- | --- |
| 44 | 0.000 | 0.001 |
| 43 | 0.006 | 0.008 |
| 41 | 0.008 | 0.011 |
| 42 | 0.016 | 0.022 |

An easy hop may only rattle a vacancy between two sites. So the hops and their copies under the symmetry were added in order of their saddles, until they joined a site to its own image in another cell. That saddle, measured from the lowest vacancy, is the barrier to crossing the crystal.

| Crosses | Barrier (eV) | Set by hop |
| --- | --- | --- |
| along [1 0 0] | 0.574 | 3 |

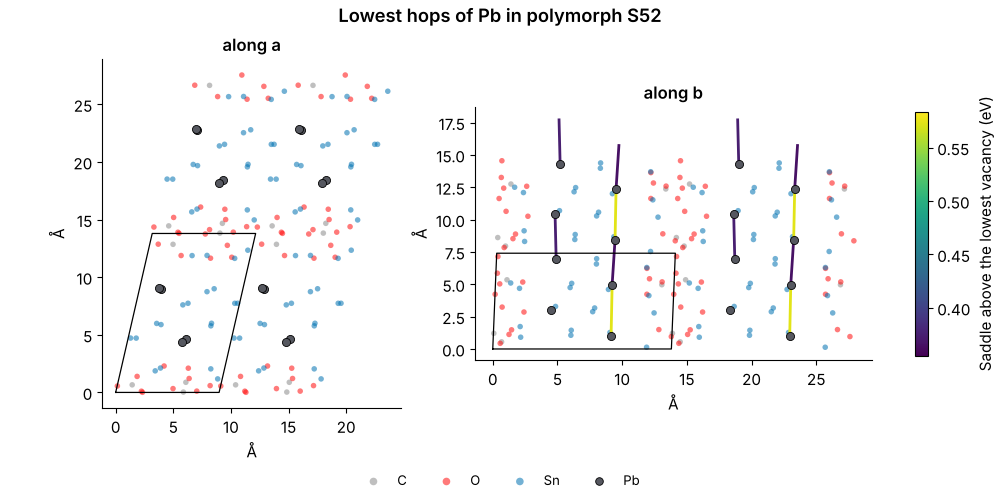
The Pb sites of polymorph S52 (outlined) and the hops between them whose saddles lie at most 0.57 eV above the lowest vacancy, drawn as straight lines and coloured by that height. They cross the crystal along [1 0 0]. The black outline is the smallest cell (a, b, c = 7.41, 8.98, 14.17 Å; α, β, γ = 77°, 87°, 89°), whose axes needn't be the conventional cell's. Hops that overlap in projection may lie at different depths.

A vacancy's strain and charge reach its images, so the limiting hop was found again in 3×2×2 cells (528 sites, 17.5 Å wide). The largest of the changes in a hop's forward barrier, its backward barrier and its saddle's height above the band's lowest point is taken as the error, or 0.01 eV if it's less.

| Hop | The band's energies in the larger box (eV) | Forward and back there (eV) | In the first box (eV) |
| --- | --- | --- | --- |
| 3 | 0.000, 0.058, 0.269, 0.562, 0.702, 0.567, 0.263, 0.043, -0.003 | 0.702, 0.705 | 0.563, 0.567 |

A Pb vacancy crosses the crystal along [1 0 0] over 0.57 ± 0.14 eV. The error is the change in the limiting hop's own barrier in a larger box,
  though a way in more directions may need an earlier row's hop too, and share its error. It leaves out any change in that hop's height above the lowest vacancy, and the potential's own error. No chain of the hops tried crosses it in another direction.

With no vacancies put in, no diffusion of Pb through the framework was resolved in 40 ps at up to 550 K.

